# Simulated properties of Ba3Sr2PbSe6O18, polymorph F1 (part 4 of 7)

The nominal charges in Ba3Sr2PbSe6O18 are Ba +2, Sr +2, Pb +2, Se +4 and O -2. A structure search gave the polymorphs and their orderings their names. Our DFT code, like VASP, is a plane-wave DFT code. These logs supplement a report on the compound, whose other calculations supply the inputs that aren't derived here.

F1-1, one ordering of polymorph F1, as relaxed in r²SCAN+rVV10 with no U, in fractional coordinates:
P1; a 8.670, b 10.691, c 11.109, α 107.1, β 92.4, γ 98.2
Ba 0.334 0.627 0.955
Ba 0.497 0.039 0.208
Ba 0.665 0.294 0.623
Ba 0.828 0.706 0.875
Ba 0.000 0.961 0.290
Ba 0.162 0.371 0.541
Sr 0.323 0.703 0.374
Sr 0.503 0.967 0.794
Sr 0.659 0.368 0.039
Sr 0.838 0.630 0.457
Pb 0.178 0.305 0.125
Pb 0.983 0.029 0.707
Se 0.009 0.609 0.151
Se 0.656 0.715 0.188
Se 0.179 0.947 0.974
Se 0.487 0.391 0.348
Se 0.341 0.276 0.818
Se 0.984 0.384 0.855
Se 0.509 0.615 0.639
Se 0.821 0.058 0.014
Se 0.674 0.942 0.483
Se 0.324 0.047 0.520
Se 0.840 0.284 0.310
Se 0.152 0.725 0.681
O 0.316 0.453 0.349
O 0.353 0.889 0.971
O 0.631 0.602 0.269
O 0.867 0.395 0.228
O 0.191 0.047 0.126
O 0.482 0.772 0.198
O 0.024 0.704 0.305
O 0.476 0.296 0.194
O 0.639 0.614 0.035
O 0.778 0.940 0.089
O 0.182 0.549 0.147
O 0.051 0.726 0.075
O 0.650 0.119 0.017
O 0.683 0.558 0.636
O 0.950 0.274 0.938
O 0.215 0.056 0.890
O 0.521 0.720 0.789
O 0.811 0.443 0.862
O 0.359 0.373 0.973
O 0.805 0.960 0.860
O 0.970 0.286 0.702
O 0.109 0.609 0.757
O 0.512 0.215 0.813
O 0.382 0.395 0.743
O 0.978 0.783 0.680
O 0.014 0.226 0.305
O 0.302 0.932 0.598
O 0.539 0.721 0.552
O 0.855 0.386 0.462
O 0.150 0.105 0.529
O 0.689 0.035 0.639
O 0.141 0.628 0.528
O 0.306 0.947 0.367
O 0.443 0.274 0.423
O 0.844 0.879 0.478
O 0.717 0.061 0.410
Ba has 9 O at 2.73–3.05 Å; Sr has 8 or 9 O at 2.58–3.05 Å; Pb has 7 O at 2.53–2.78 Å; Se has 3 O at 1.69–1.71 Å.
By those neighbours, the Ba polyhedra share corners and edges with one another and form sheets; the Sr polyhedra share corners and edges with one another and form sheets; no two Pb share an anion; no two Se share an anion. All the bonds between cations and anions together form a three-dimensional network.

A calculation below may use another cell or other axes, or relax the structure again.

## The vibrations under pressure: polymorph F1 of Ba3Sr2PbSe6O18

### Ordering F1-1 (P1)

It stands for 42% of the polymorph at 300 K. Its modes are its own, so what follows isn't averaged with other orderings.

The modes are from r²SCAN+rVV10, in our DFT code. The log of the vibrations tells of the occupations.

Pressure shortens bonds and usually raises their frequencies, and a mode that falls instead may point to a coming distortion. The elastic constants and the atoms' shifts under strain, from strained cells, gave the cell and the atoms for a small pressure of each sign. Each of those cells then had its force constants calculated as the relaxed one had, by displacements of 0.015 Å in r²SCAN+rVV10, in our DFT code.

### The squeezed cell

Its vectors, as rows in Å, are:

```
 8.6120  -0.0126  -0.0069
-1.5332  10.5421  -0.0204
-0.4653  -3.3774  10.5392
```

It returned this stress in GPa, positive in tension:

```
-0.7006   0.0007   0.0026
 0.0007  -0.6972  -0.0033
 0.0026  -0.0033  -0.6952
```

So its pressure is +0.6952 GPa from the relaxed cell's 0.0025, at a volume -1.20% from it. The largest force left on an atom is 4.8 meV/Å. Its displaced cells returned these forces in eV/Å, with the shifts in Å:

```
at rest
O1 -0.00126 -0.00028 0.00069
O2 0.00007 -0.00014 -0.00055
O3 -0.00070 0.00318 -0.00097
O4 -0.00014 0.00069 -0.00036
O5 -0.00022 0.00128 0.00083
O6 0.00014 -0.00148 0.00049
O7 -0.00009 0.00059 0.00023
O8 -0.00023 0.00036 0.00110
O9 -0.00068 0.00080 0.00252
O10 0.00011 0.00060 -0.00046
O11 0.00186 -0.00086 -0.00055
O12 0.00014 -0.00040 0.00046
O13 -0.00096 0.00053 0.00003
O14 -0.00053 0.00065 0.00015
O15 0.00008 0.00016 -0.00068
O16 0.00002 -0.00117 0.00113
O17 0.00068 -0.00103 -0.00393
O18 -0.00007 -0.00008 0.00040
O19 -0.00042 0.00020 0.00022
O20 0.00051 -0.00001 -0.00017
O21 0.00003 -0.00009 0.00181
O22 -0.00026 0.00013 0.00012
O23 0.00192 -0.00091 -0.00024
O24 -0.00002 0.00032 0.00034
O25 -0.00150 0.00080 0.00098
O26 -0.00054 0.00009 0.00014
O27 0.00053 0.00017 -0.00012
O28 -0.00032 -0.00389 0.00217
O29 0.00007 0.00035 -0.00094
O30 0.00019 -0.00002 -0.00016
O31 -0.00019 -0.00011 -0.00120
O32 0.00037 -0.00033 0.00015
O33 -0.00019 -0.00050 0.00033
O34 -0.00087 0.00051 0.00007
O35 0.00097 -0.00017 -0.00094
O36 0.00029 -0.00130 0.00079
Se1 -0.00069 0.00014 0.00018
Se2 0.00011 -0.00261 -0.00106
Se3 0.00099 -0.00023 -0.00187
Se4 0.00141 -0.00014 -0.00210
Se5 -0.00152 0.00000 -0.00013
Se6 -0.00086 0.00009 -0.00180
Se7 0.00083 0.00464 0.00108
Se8 0.00038 -0.00094 0.00021
Se9 -0.00007 0.00159 0.00119
Se10 -0.00125 -0.00021 -0.00017
Se11 0.00123 -0.00070 0.00130
Se12 0.00039 0.00004 -0.00162
Sr1 -0.00017 -0.00031 -0.00010
Sr2 -0.00022 0.00008 0.00039
Sr3 0.00009 -0.00044 0.00036
Sr4 0.00035 -0.00019 0.00084
Ba1 0.00068 0.00117 0.00029
Ba2 -0.00050 -0.00079 0.00004
Ba3 0.00095 0.00104 -0.00028
Ba4 -0.00065 -0.00086 -0.00075
Ba5 0.00054 0.00052 0.00065
Ba6 -0.00084 -0.00031 -0.00076
Pb1 0.00068 0.00105 0.00045
Pb2 -0.00064 -0.00126 -0.00022

O1 moved by 0.01500 -0.00002 -0.00001
O1 -0.38247 0.14673 0.02178
O2 -0.00128 -0.00044 -0.00161
O3 0.00117 0.00995 -0.00358
O4 0.00480 0.00077 -0.00023
O5 -0.00246 0.00294 -0.00095
O6 -0.00233 -0.00243 0.00066
O7 0.00205 -0.00049 -0.00036
O8 -0.00235 -0.01493 -0.03223
O9 -0.00068 0.00088 0.00075
O10 0.00138 0.00080 -0.00080
O11 0.00867 -0.00546 0.00650
O12 0.00120 -0.00280 0.00126
O13 0.00266 -0.00072 -0.00161
O14 -0.00174 0.00233 0.00354
O15 0.00312 -0.00143 0.00141
O16 -0.00100 0.00079 0.00220
O17 0.00008 -0.00075 -0.00301
O18 0.00235 -0.00056 0.00078
O19 -0.00435 -0.00102 0.00148
O20 0.00146 -0.00033 -0.00117
O21 0.00271 0.00107 0.00059
O22 0.00022 0.00060 -0.00169
O23 0.00050 -0.00054 -0.00009
O24 -0.00181 0.00061 0.00051
O25 0.00189 -0.00081 -0.00014
O26 0.01053 0.00391 0.00230
O27 -0.00060 -0.00260 -0.00002
O28 -0.00195 -0.00264 0.00223
O29 0.00755 -0.00120 -0.00112
O30 -0.00167 0.00077 0.00035
O31 0.00030 -0.00058 -0.00062
O32 0.00540 -0.00559 -0.01062
O33 -0.00081 -0.00405 0.00066
O34 -0.01503 -0.02935 0.01201
O35 0.00188 -0.00039 -0.00046
O36 0.00135 -0.00318 0.00149
Se1 -0.00674 0.00304 0.00022
Se2 0.00150 -0.00471 0.00187
Se3 0.00192 -0.00143 -0.00087
Se4 0.37405 -0.10079 0.00576
Se5 -0.00018 -0.00084 -0.00156
Se6 -0.00203 0.00236 -0.00217
Se7 0.00511 0.00303 0.00079
Se8 -0.00284 -0.00071 0.00080
Se9 -0.00029 0.00327 0.00018
Se10 0.00148 0.00380 -0.00109
Se11 -0.01071 0.00316 0.00331
Se12 -0.00062 0.00167 0.00409
Sr1 0.00427 0.00663 0.00021
Sr2 0.00059 0.00044 0.00075
Sr3 -0.00407 -0.00423 0.00602
Sr4 -0.00677 -0.00469 -0.00160
Ba1 0.00270 0.00208 0.00020
Ba2 -0.00161 0.00714 0.00323
Ba3 -0.00303 0.00289 -0.00641
Ba4 -0.00237 -0.00082 -0.00082
Ba5 0.00007 0.00087 0.00106
Ba6 0.00169 -0.00539 0.00093
Pb1 0.00860 -0.00554 -0.01402
Pb2 -0.00145 -0.00108 -0.00108

O1 moved by -0.01500 0.00002 0.00001
O1 0.35174 -0.13288 -0.01960
O2 0.00144 0.00015 0.00050
O3 -0.00263 -0.00361 0.00166
O4 -0.00506 0.00062 -0.00054
O5 0.00201 -0.00040 0.00261
O6 0.00260 -0.00057 0.00033
O7 -0.00221 0.00167 0.00082
O8 0.00184 0.01537 0.03380
O9 -0.00070 0.00073 0.00431
O10 -0.00115 0.00038 -0.00011
O11 -0.00489 0.00381 -0.00768
O12 -0.00093 0.00200 -0.00035
O13 -0.00455 0.00177 0.00165
O14 0.00061 -0.00101 -0.00322
O15 -0.00295 0.00173 -0.00275
O16 0.00104 -0.00314 0.00004
O17 0.00126 -0.00135 -0.00492
O18 -0.00249 0.00040 0.00002
O19 0.00352 0.00145 -0.00106
O20 -0.00044 0.00029 0.00081
O21 -0.00264 -0.00124 0.00303
O22 -0.00074 -0.00033 0.00193
O23 0.00332 -0.00128 -0.00040
O24 0.00177 0.00007 0.00017
O25 -0.00491 0.00240 0.00211
O26 -0.01164 -0.00384 -0.00204
O27 0.00166 0.00288 -0.00021
O28 0.00126 -0.00517 0.00204
O29 -0.00733 0.00188 -0.00070
O30 0.00205 -0.00082 -0.00066
O31 -0.00068 0.00035 -0.00177
O32 -0.00464 0.00498 0.01100
O33 0.00044 0.00299 -0.00001
O34 0.01285 0.02994 -0.01163
O35 0.00005 0.00005 -0.00141
O36 -0.00078 0.00053 0.00010
Se1 0.00535 -0.00279 0.00015
Se2 -0.00125 -0.00047 -0.00402
Se3 0.00006 0.00100 -0.00285
Se4 -0.34217 0.08703 -0.01051
Se5 -0.00286 0.00084 0.00131
Se6 0.00032 -0.00217 -0.00145
Se7 -0.00333 0.00623 0.00148
Se8 0.00358 -0.00114 -0.00036
Se9 0.00017 -0.00005 0.00218
Se10 -0.00398 -0.00415 0.00075
Se11 0.01307 -0.00449 -0.00068
Se12 0.00139 -0.00155 -0.00728
Sr1 -0.00470 -0.00715 -0.00042
Sr2 -0.00104 -0.00025 0.00006
Sr3 0.00424 0.00329 -0.00527
Sr4 0.00749 0.00422 0.00325
Ba1 -0.00135 0.00026 0.00038
Ba2 0.00060 -0.00865 -0.00315
Ba3 0.00494 -0.00079 0.00579
Ba4 0.00108 -0.00089 -0.00068
Ba5 0.00100 0.00020 0.00024
Ba6 -0.00352 0.00457 -0.00226
Pb1 -0.00738 0.00754 0.01483
Pb2 0.00019 -0.00144 0.00064

O1 moved by -0.00216 0.01484 -0.00003
O1 0.18514 -0.17605 -0.00621
O2 -0.00010 0.00078 0.00024
O3 0.00490 0.00482 -0.00292
O4 -0.00155 -0.00199 -0.00051
O5 0.00059 0.00185 0.00220
O6 0.00131 0.00115 -0.00125
O7 -0.00239 0.00129 -0.00080
O8 -0.01942 0.00231 0.01879
O9 -0.00056 0.00005 0.00070
O10 -0.00017 0.00214 -0.00051
O11 -0.00551 0.00086 -0.00862
O12 -0.00040 0.00204 -0.00074
O13 -0.00302 0.00176 0.00115
O14 0.00153 -0.00173 -0.00036
O15 0.00114 -0.00121 0.00119
O16 0.00019 -0.00060 0.00159
O17 0.00106 -0.00094 -0.00227
O18 -0.00010 -0.00163 -0.00033
O19 -0.00064 -0.00108 0.00068
O20 0.00031 0.00088 0.00107
O21 -0.00005 0.00054 0.00028
O22 -0.00061 -0.00210 0.00111
O23 0.00230 -0.00042 -0.00021
O24 0.00013 -0.00014 -0.00071
O25 -0.00355 0.00242 0.00236
O26 0.00188 -0.00007 0.00077
O27 0.00069 0.00370 0.00091
O28 0.00225 -0.00458 0.00783
O29 -0.00043 -0.00122 -0.00095
O30 -0.00056 0.00185 -0.00003
O31 -0.00006 0.00128 -0.00066
O32 -0.00457 0.00078 0.00941
O33 -0.00052 0.00653 0.00154
O34 -0.03646 0.02568 -0.01287
O35 0.00062 0.00121 -0.00058
O36 -0.00018 0.00189 0.00030
Se1 0.00300 -0.00163 0.00154
Se2 -0.00065 -0.00547 0.00205
Se3 0.00129 -0.00142 -0.00284
Se4 -0.13056 0.10435 -0.00288
Se5 -0.00195 -0.00068 -0.00016
Se6 -0.00025 0.00260 -0.00105
Se7 -0.00214 0.01012 -0.00340
Se8 0.00164 -0.00263 -0.00045
Se9 -0.00052 -0.00229 0.00142
Se10 -0.00131 -0.00578 -0.00155
Se11 0.00253 0.00226 0.00146
Se12 0.00143 -0.00020 -0.00731
Sr1 -0.00038 0.01466 0.00154
Sr2 -0.00034 -0.00153 -0.00109
Sr3 0.00180 0.00359 -0.00114
Sr4 0.00127 0.00170 0.00059
Ba1 0.00037 0.00137 0.00201
Ba2 0.00068 -0.00801 -0.00276
Ba3 0.00380 0.00097 0.00380
Ba4 -0.00063 -0.00093 -0.00072
Ba5 0.00076 -0.00255 0.00033
Ba6 -0.00069 0.00892 -0.00458
Pb1 -0.00193 0.01364 0.00457
Pb2 -0.00042 -0.00313 -0.00099

O1 moved by 0.00216 -0.01484 0.00003
O1 -0.19618 0.17504 0.00717
O2 0.00024 -0.00105 -0.00133
O3 -0.00622 0.00153 0.00096
O4 0.00123 0.00334 -0.00020
O5 -0.00103 0.00074 -0.00053
O6 -0.00099 -0.00409 0.00219
O7 0.00217 -0.00012 0.00122
O8 0.01936 -0.00143 -0.01672
O9 -0.00081 0.00154 0.00431
O10 0.00040 -0.00092 -0.00041
O11 0.00915 -0.00253 0.00735
O12 0.00067 -0.00281 0.00163
O13 0.00110 -0.00068 -0.00108
O14 -0.00259 0.00300 0.00064
O15 -0.00093 0.00147 -0.00248
O16 -0.00016 -0.00171 0.00068
O17 0.00029 -0.00114 -0.00560
O18 -0.00003 0.00144 0.00113
O19 -0.00021 0.00145 -0.00021
O20 0.00071 -0.00089 -0.00139
O21 0.00012 -0.00071 0.00335
O22 0.00008 0.00234 -0.00086
O23 0.00153 -0.00139 -0.00026
O24 -0.00018 0.00078 0.00140
O25 0.00051 -0.00081 -0.00038
O26 -0.00297 0.00027 -0.00049
O27 0.00036 -0.00334 -0.00110
O28 -0.00285 -0.00323 -0.00340
O29 0.00053 0.00195 -0.00093
O30 0.00090 -0.00186 -0.00027
O31 -0.00031 -0.00149 -0.00172
O32 0.00524 -0.00144 -0.00897
O33 0.00013 -0.00739 -0.00086
O34 0.03594 -0.02549 0.01347
O35 0.00132 -0.00154 -0.00128
O36 0.00078 -0.00448 0.00127
Se1 -0.00436 0.00189 -0.00115
Se2 0.00085 0.00025 -0.00415
Se3 0.00070 0.00093 -0.00091
Se4 0.14083 -0.10589 -0.00157
Se5 -0.00109 0.00068 -0.00014
Se6 -0.00147 -0.00236 -0.00258
Se7 0.00380 -0.00075 0.00550
Se8 -0.00089 0.00073 0.00086
Se9 0.00036 0.00544 0.00094
Se10 -0.00115 0.00531 0.00116
Se11 -0.00007 -0.00367 0.00114
Se12 -0.00063 0.00029 0.00402
Sr1 -0.00024 -0.01320 -0.00151
Sr2 -0.00011 0.00168 0.00185
Sr3 -0.00160 -0.00443 0.00182
Sr4 -0.00053 -0.00202 0.00111
Ba1 0.00099 0.00097 -0.00140
Ba2 -0.00168 0.00635 0.00287
Ba3 -0.00190 0.00109 -0.00436
Ba4 -0.00067 -0.00079 -0.00078
Ba5 0.00034 0.00355 0.00098
Ba6 -0.00114 -0.00958 0.00327
Pb1 0.00321 -0.01141 -0.00376
Pb2 -0.00085 0.00060 0.00051

O1 moved by -0.00063 -0.00457 0.01427
O1 -0.00751 0.03831 -0.07330
O2 -0.00115 0.00039 -0.00003
O3 -0.00470 0.00155 -0.00174
O4 0.00095 0.00234 -0.00281
O5 -0.00134 0.00468 0.00064
O6 0.00030 -0.00218 0.00049
O7 0.00035 -0.00013 -0.00193
O8 -0.03261 0.01385 -0.00254
O9 -0.00062 0.00039 0.00339
O10 0.00059 0.00142 -0.00051
O11 0.01013 -0.00606 0.00347
O12 0.00087 -0.00251 0.00141
O13 -0.00124 0.00149 0.00067
O14 0.00211 0.00104 -0.00020
O15 0.00380 -0.00493 0.00664
O16 -0.00078 0.00088 0.00350
O17 0.00237 0.00157 0.00046
O18 0.00079 -0.00129 0.00223
O19 -0.00263 -0.00093 0.00479
O20 0.00072 0.00088 0.00169
O21 -0.00195 -0.00161 0.00828
O22 -0.00093 0.00061 0.00205
O23 0.00163 -0.00112 0.00108
O24 0.00013 -0.00283 0.00409
O25 -0.00301 0.00191 0.00191
O26 -0.00084 0.00005 -0.00372
O27 0.00044 -0.00051 -0.00013
O28 0.00096 -0.00124 0.00212
O29 -0.00029 -0.00036 -0.00376
O30 0.00067 -0.00240 -0.00023
O31 0.00014 -0.00040 -0.00107
O32 -0.00286 0.00378 0.00307
O33 -0.00015 -0.00215 -0.00101
O34 0.02310 -0.01599 -0.00178
O35 0.00144 -0.00017 -0.00116
O36 0.00079 -0.00215 0.00032
Se1 -0.00489 0.00306 0.00220
Se2 -0.00013 -0.00064 -0.00228
Se3 0.00201 -0.00258 -0.00331
Se4 0.02374 -0.02309 0.05184
Se5 -0.00060 0.00217 -0.00581
Se6 -0.00014 0.00398 -0.00858
Se7 -0.00485 0.00185 0.00075
Se8 -0.00016 -0.00260 -0.00070
Se9 -0.00051 0.00194 0.00146
Se10 -0.00170 0.00228 0.00053
Se11 0.00022 -0.00122 0.00603
Se12 0.00165 -0.00165 -0.00455
Sr1 0.00018 -0.00486 0.00574
Sr2 0.00009 -0.00136 -0.00121
Sr3 0.00100 0.00022 -0.00096
Sr4 -0.00009 -0.00197 0.00288
Ba1 0.00143 0.00267 -0.00301
Ba2 -0.00058 -0.00093 0.00334
Ba3 -0.00093 0.00243 -0.00363
Ba4 -0.00148 -0.00063 -0.00320
Ba5 0.00047 0.00146 0.00252
Ba6 -0.00097 -0.00389 0.00691
Pb1 -0.00283 -0.00126 -0.00094
Pb2 -0.00060 -0.00153 -0.00240

O1 moved by 0.00063 0.00457 -0.01427
O1 0.00744 -0.03836 0.07479
O2 0.00131 -0.00067 -0.00106
O3 0.00335 0.00480 -0.00017
O4 -0.00129 -0.00096 0.00211
O5 0.00093 -0.00215 0.00106
O6 -0.00002 -0.00077 0.00049
O7 -0.00053 0.00131 0.00240
O8 0.03256 -0.01349 0.00479
O9 -0.00075 0.00121 0.00166
O10 -0.00038 -0.00024 -0.00039
O11 -0.00653 0.00441 -0.00465
O12 -0.00060 0.00172 -0.00049
O13 -0.00072 -0.00041 -0.00060
O14 -0.00313 0.00025 0.00043
O15 -0.00368 0.00527 -0.00804
O16 0.00083 -0.00326 -0.00127
O17 -0.00097 -0.00358 -0.00826
O18 -0.00097 0.00113 -0.00144
O19 0.00181 0.00132 -0.00432
O20 0.00029 -0.00090 -0.00203
O21 0.00198 0.00141 -0.00462
O22 0.00040 -0.00032 -0.00181
O23 0.00222 -0.00070 -0.00157
O24 -0.00016 0.00346 -0.00340
O25 -0.00001 -0.00031 0.00005
O26 -0.00025 0.00012 0.00401
O27 0.00063 0.00087 -0.00011
O28 -0.00159 -0.00652 0.00219
O29 0.00034 0.00109 0.00187
O30 -0.00026 0.00235 -0.00009
O31 -0.00052 0.00019 -0.00134
O32 0.00357 -0.00442 -0.00276
O33 -0.00022 0.00116 0.00166
O34 -0.02440 0.01679 0.00166
O35 0.00049 -0.00016 -0.00072
O36 -0.00021 -0.00044 0.00125
Se1 0.00350 -0.00278 -0.00187
Se2 0.00037 -0.00457 0.00014
Se3 -0.00004 0.00215 -0.00044
Se4 -0.02337 0.02351 -0.05626
Se5 -0.00247 -0.00216 0.00554
Se6 -0.00157 -0.00384 0.00497
Se7 0.00639 0.00739 0.00153
Se8 0.00096 0.00074 0.00112
Se9 0.00038 0.00122 0.00093
Se10 -0.00083 -0.00273 -0.00086
Se11 0.00232 -0.00020 -0.00344
Se12 -0.00085 0.00171 0.00133
Sr1 -0.00056 0.00422 -0.00588
Sr2 -0.00054 0.00150 0.00200
Sr3 -0.00078 -0.00106 0.00162
Sr4 0.00084 0.00164 -0.00116
Ba1 -0.00007 -0.00033 0.00358
Ba2 -0.00041 -0.00073 -0.00330
Ba3 0.00288 -0.00036 0.00314
Ba4 0.00017 -0.00108 0.00169
Ba5 0.00060 -0.00042 -0.00123
Ba6 -0.00120 0.00277 -0.00773
Pb1 0.00398 0.00321 0.00133
Pb2 -0.00067 -0.00098 0.00198

O2 moved by 0.01500 -0.00002 -0.00001
O1 -0.00263 -0.00065 -0.00078
O2 -0.36062 0.12004 0.01597
O3 0.00022 0.00131 -0.00014
O4 0.00093 0.00079 -0.00041
O5 -0.00252 -0.01505 -0.02953
O6 0.00408 -0.00539 0.00460
O7 0.00009 0.00084 -0.00079
O8 -0.00206 0.00068 0.00022
O9 0.00135 -0.00014 0.00222
O10 0.00687 0.00106 0.00019
O11 0.00078 -0.00342 -0.00012
O12 0.00021 0.00366 -0.00065
O13 0.01107 0.00649 0.00202
O14 0.00328 -0.00103 -0.00113
O15 0.00119 -0.00115 -0.00017
O16 -0.01017 -0.03175 0.01588
O17 0.00652 -0.00827 -0.01646
O18 0.00044 -0.00030 0.00054
O19 -0.00131 -0.00345 0.00079
O20 0.00717 -0.00119 -0.00158
O21 0.00028 -0.00096 0.00183
O22 -0.00177 0.00130 -0.00036
O23 -0.00045 -0.00001 0.00013
O24 -0.00126 -0.00315 0.00029
O25 -0.00273 0.00239 0.00367
O26 0.00267 -0.00102 -0.00105
O27 -0.00131 0.00093 -0.00044
O28 -0.00013 -0.00283 -0.00011
O29 0.00089 0.00005 -0.00174
O30 -0.00128 0.00015 -0.00005
O31 0.00365 0.00093 -0.00269
O32 -0.00023 -0.00007 0.00064
O33 -0.00199 -0.00047 0.00093
O34 -0.00197 0.00182 0.00046
O35 0.00339 0.00015 0.00020
O36 0.00213 -0.00201 0.00177
Se1 -0.00072 -0.00096 0.00161
Se2 -0.00495 0.00022 -0.00198
Se3 0.35489 -0.07851 0.00267
Se4 0.00223 -0.00056 -0.00094
Se5 0.00215 0.00530 -0.00117
Se6 -0.00099 0.00174 -0.00230
Se7 -0.00029 0.00633 0.00787
Se8 -0.01203 0.00127 0.00266
Se9 -0.00171 0.00283 0.00125
Se10 -0.00003 -0.00127 -0.00063
Se11 -0.00151 -0.00022 0.00153
Se12 0.00459 -0.00185 -0.00153
Sr1 0.00163 0.00027 -0.00012
Sr2 0.00279 -0.00609 0.00449
Sr3 -0.00008 -0.00083 0.00059
Sr4 -0.00118 -0.00051 0.00090
Ba1 0.00397 0.01113 0.00014
Ba2 0.00417 -0.00404 -0.00661
Ba3 0.00055 0.00141 -0.00077
Ba4 -0.00782 -0.00450 -0.00271
Ba5 -0.00344 -0.00307 0.00529
Ba6 -0.00018 0.00036 -0.00019
Pb1 0.00003 0.01094 0.00302
Pb2 -0.00686 0.00034 -0.00719

O2 moved by -0.01500 0.00002 0.00001
O1 0.00009 0.00010 0.00217
O2 0.39014 -0.13411 -0.01808
O3 -0.00162 0.00506 -0.00180
O4 -0.00122 0.00061 -0.00031
O5 0.00219 0.01792 0.03181
O6 -0.00386 0.00241 -0.00361
O7 -0.00026 0.00033 0.00123
O8 0.00161 0.00005 0.00198
O9 -0.00275 0.00174 0.00282
O10 -0.00666 0.00014 -0.00106
O11 0.00294 0.00174 -0.00100
O12 0.00013 -0.00442 0.00153
O13 -0.01297 -0.00533 -0.00195
O14 -0.00433 0.00233 0.00141
O15 -0.00102 0.00150 -0.00120
O16 0.01064 0.02987 -0.01389
O17 -0.00517 0.00614 0.00852
O18 -0.00058 0.00013 0.00026
O19 0.00048 0.00392 -0.00034
O20 -0.00622 0.00119 0.00118
O21 -0.00021 0.00080 0.00179
O22 0.00128 -0.00101 0.00065
O23 0.00428 -0.00179 -0.00062
O24 0.00121 0.00386 0.00041
O25 -0.00020 -0.00083 -0.00173
O26 -0.00378 0.00120 0.00135
O27 0.00236 -0.00062 0.00020
O28 -0.00053 -0.00494 0.00445
O29 -0.00075 0.00067 -0.00012
O30 0.00167 -0.00019 -0.00026
O31 -0.00402 -0.00115 0.00029
O32 0.00100 -0.00057 -0.00027
O33 0.00163 -0.00054 -0.00027
O34 0.00023 -0.00079 -0.00031
O35 -0.00146 -0.00049 -0.00207
O36 -0.00155 -0.00059 -0.00020
Se1 -0.00067 0.00120 -0.00122
Se2 0.00519 -0.00543 -0.00015
Se3 -0.38320 0.09069 -0.00539
Se4 0.00059 0.00027 -0.00327
Se5 -0.00522 -0.00538 0.00089
Se6 -0.00074 -0.00160 -0.00129
Se7 0.00197 0.00290 -0.00577
Se8 0.01287 -0.00322 -0.00225
Se9 0.00158 0.00035 0.00113
Se10 -0.00248 0.00086 0.00028
Se11 0.00398 -0.00119 0.00106
Se12 -0.00393 0.00195 -0.00180
Sr1 -0.00194 -0.00089 -0.00008
Sr2 -0.00300 0.00652 -0.00401
Sr3 0.00027 -0.00008 0.00012
Sr4 0.00185 0.00012 0.00078
Ba1 -0.00251 -0.00882 0.00046
Ba2 -0.00511 0.00251 0.00678
Ba3 0.00135 0.00067 0.00021
Ba4 0.00647 0.00288 0.00124
Ba5 0.00451 0.00416 -0.00403
Ba6 -0.00149 -0.00101 -0.00135
Pb1 0.00133 -0.00895 -0.00212
Pb2 0.00558 -0.00287 0.00682

O2 moved by -0.00216 0.01484 -0.00003
O1 -0.00135 0.00065 0.00172
O2 0.18312 -0.16037 -0.00561
O3 -0.00128 0.00520 -0.00228
O4 -0.00033 0.00205 -0.00046
O5 -0.02048 0.00329 0.01551
O6 -0.00427 -0.00055 -0.00448
O7 0.00006 -0.00006 -0.00129
O8 0.00030 0.00159 0.00251
O9 -0.00348 0.00141 0.00099
O10 -0.00169 -0.00244 -0.00053
O11 0.00256 0.00261 -0.00226
O12 0.00401 0.00110 -0.00165
O13 0.00330 0.00099 0.00085
O14 -0.00240 0.00185 0.00153
O15 -0.00017 0.00306 -0.00118
O16 -0.04145 0.02459 -0.01503
O17 -0.00430 0.00025 0.00540
O18 -0.00036 0.00120 0.00063
O19 -0.00088 0.00776 0.00109
O20 0.00024 -0.00154 -0.00003
O21 0.00023 0.00158 0.00269
O22 0.00159 -0.00152 0.00420
O23 0.00100 0.00146 -0.00029
O24 0.00000 0.00497 0.00185
O25 0.00076 -0.00186 0.00066
O26 -0.00226 0.00111 0.00106
O27 0.00058 -0.00026 -0.00135
O28 -0.00054 -0.00591 0.00354
O29 -0.00007 0.00115 0.00010
O30 0.00099 0.00060 -0.00044
O31 -0.00142 0.00040 -0.00344
O32 0.00078 -0.00026 0.00148
O33 0.00008 -0.00143 -0.00019
O34 -0.00070 0.00100 0.00054
O35 0.00014 -0.00182 -0.00290
O36 0.00046 -0.00152 0.00097
Se1 -0.00096 -0.00231 0.00291
Se2 0.00376 -0.00404 0.00129
Se3 -0.12410 0.09315 -0.00210
Se4 0.00151 -0.00131 -0.00336
Se5 -0.00168 -0.00713 -0.00119
Se6 -0.00110 -0.00333 -0.00180
Se7 0.00149 0.00420 -0.00454
Se8 0.00092 0.00278 -0.00003
Se9 0.00095 0.00288 0.00312
Se10 -0.00174 -0.00073 0.00049
Se11 0.00238 -0.00204 0.00076
Se12 -0.00254 0.00503 -0.00501
Sr1 -0.00051 -0.00013 0.00125
Sr2 0.00014 0.00949 -0.00310
Sr3 0.00031 -0.00339 0.00010
Sr4 0.00042 0.00003 0.00084
Ba1 0.00074 0.01587 0.00144
Ba2 -0.00091 0.00685 0.00518
Ba3 0.00119 -0.00050 -0.00078
Ba4 0.00036 0.00066 -0.00096
Ba5 0.00186 0.00404 -0.00041
Ba6 -0.00099 -0.00186 -0.00224
Pb1 0.00152 -0.00753 -0.00167
Pb2 0.00420 -0.00103 0.00591

O2 moved by 0.00216 -0.01484 0.00003
O1 -0.00117 -0.00121 -0.00034
O2 -0.17543 0.16071 0.00500
O3 -0.00011 0.00114 0.00037
O4 0.00004 -0.00069 -0.00026
O5 0.01967 -0.00094 -0.01381
O6 0.00461 -0.00241 0.00555
O7 -0.00024 0.00124 0.00177
O8 -0.00076 -0.00089 -0.00032
O9 0.00217 0.00019 0.00408
O10 0.00194 0.00366 -0.00038
O11 0.00114 -0.00438 0.00119
O12 -0.00380 -0.00190 0.00259
O13 -0.00520 0.00003 -0.00080
O14 0.00136 -0.00056 -0.00124
O15 0.00032 -0.00278 -0.00017
O16 0.04020 -0.02618 0.01674
O17 0.00573 -0.00229 -0.01338
O18 0.00021 -0.00137 0.00016
O19 0.00005 -0.00751 -0.00065
O20 0.00080 0.00150 -0.00029
O21 -0.00017 -0.00177 0.00092
O22 -0.00215 0.00184 -0.00404
O23 0.00286 -0.00331 -0.00020
O24 -0.00003 -0.00438 -0.00121
O25 -0.00377 0.00348 0.00133
O26 0.00118 -0.00096 -0.00079
O27 0.00048 0.00059 0.00112
O28 -0.00011 -0.00185 0.00078
O29 0.00021 -0.00045 -0.00198
O30 -0.00061 -0.00064 0.00012
O31 0.00104 -0.00061 0.00106
O32 -0.00002 -0.00038 -0.00116
O33 -0.00046 0.00045 0.00084
O34 -0.00104 -0.00001 -0.00042
O35 0.00179 0.00149 0.00102
O36 0.00012 -0.00107 0.00059
Se1 -0.00041 0.00259 -0.00258
Se2 -0.00358 -0.00116 -0.00344
Se3 0.11976 -0.09280 -0.00126
Se4 0.00131 0.00106 -0.00084
Se5 -0.00140 0.00722 0.00096
Se6 -0.00060 0.00354 -0.00179
Se7 0.00016 0.00507 0.00673
Se8 -0.00018 -0.00464 0.00047
Se9 -0.00108 0.00027 -0.00075
Se10 -0.00076 0.00033 -0.00083
Se11 0.00006 0.00066 0.00186
Se12 0.00331 -0.00505 0.00182
Sr1 0.00019 -0.00048 -0.00149
Sr2 -0.00037 -0.00926 0.00362
Sr3 -0.00014 0.00254 0.00060
Sr4 0.00025 -0.00042 0.00083
Ba1 0.00077 -0.01528 -0.00095
Ba2 -0.00005 -0.00858 -0.00512
Ba3 0.00071 0.00260 0.00024
Ba4 -0.00172 -0.00246 -0.00056
Ba5 -0.00082 -0.00305 0.00176
Ba6 -0.00068 0.00124 0.00075
Pb1 -0.00016 0.00975 0.00254
Pb2 -0.00545 -0.00144 -0.00636

O2 moved by -0.00063 -0.00457 0.01427
O1 -0.00212 0.00008 0.00116
O2 -0.00811 0.03507 -0.08512
O3 -0.00004 0.00151 0.00020
O4 0.00000 0.00088 -0.00025
O5 -0.03156 0.01473 -0.00074
O6 0.00500 -0.00546 0.00290
O7 -0.00002 0.00038 0.00169
O8 -0.00066 0.00204 0.00142
O9 0.00013 0.00016 0.00121
O10 0.00175 0.00219 -0.00252
O11 0.00182 -0.00103 -0.00025
O12 -0.00291 -0.00254 0.00042
O13 -0.00159 0.00064 -0.00335
O14 -0.00191 0.00148 0.00106
O15 0.00028 -0.00054 -0.00158
O16 0.02954 -0.01843 0.00071
O17 -0.00295 0.00396 -0.00059
O18 0.00011 -0.00021 -0.00002
O19 0.00009 -0.00174 -0.00162
O20 -0.00023 -0.00045 -0.00288
O21 0.00012 -0.00079 0.00136
O22 0.00062 0.00266 -0.00104
O23 0.00278 -0.00342 -0.00061
O24 0.00008 -0.00107 -0.00030
O25 0.00110 0.00111 0.00052
O26 -0.00086 0.00096 0.00075
O27 0.00091 -0.00270 0.00332
O28 -0.00074 -0.00381 0.00371
O29 0.00025 0.00122 0.00060
O30 -0.00007 -0.00038 0.00114
O31 -0.00132 -0.00133 0.00381
O32 0.00211 0.00193 0.00403
O33 -0.00092 -0.00081 0.00482
O34 -0.00156 0.00201 0.00173
O35 0.00139 -0.00033 0.00122
O36 0.00154 -0.00416 0.00463
Se1 -0.00077 0.00172 -0.00158
Se2 -0.00363 -0.00011 -0.00054
Se3 0.01756 -0.02337 0.05118
Se4 0.00201 -0.00165 -0.00307
Se5 -0.00207 0.00347 0.00097
Se6 -0.00104 0.00060 -0.00110
Se7 0.00174 0.00326 -0.00187
Se8 -0.00008 -0.00212 0.00449
Se9 -0.00001 0.00356 -0.00377
Se10 -0.00091 0.00149 -0.00490
Se11 0.00127 -0.00156 0.00038
Se12 -0.00501 -0.00287 -0.00067
Sr1 0.00038 0.00079 -0.00319
Sr2 -0.00109 -0.00395 0.00910
Sr3 0.00004 0.00036 0.00175
Sr4 -0.00028 -0.00026 -0.00130
Ba1 0.00041 -0.00264 0.00564
Ba2 0.00037 0.00067 0.01096
Ba3 0.00094 0.00121 -0.00147
Ba4 -0.00063 -0.00199 0.00144
Ba5 0.00207 0.00141 -0.00167
Ba6 -0.00063 -0.00141 -0.00203
Pb1 0.00057 -0.00039 0.00347
Pb2 -0.00325 -0.00003 -0.00376

O2 moved by 0.00063 0.00457 -0.01427
O1 -0.00041 -0.00064 0.00021
O2 0.00540 -0.03616 0.08400
O3 -0.00135 0.00484 -0.00213
O4 -0.00028 0.00051 -0.00048
O5 0.03075 -0.01184 0.00232
O6 -0.00465 0.00245 -0.00190
O7 -0.00016 0.00080 -0.00124
O8 0.00019 -0.00132 0.00075
O9 -0.00149 0.00144 0.00380
O10 -0.00147 -0.00099 0.00160
O11 0.00191 -0.00070 -0.00087
O12 0.00314 0.00171 0.00048
O13 -0.00033 0.00042 0.00339
O14 0.00087 -0.00019 -0.00076
O15 -0.00012 0.00084 0.00022
O16 -0.02997 0.01640 0.00180
O17 0.00437 -0.00606 -0.00729
O18 -0.00025 0.00005 0.00081
O19 -0.00094 0.00213 0.00207
O20 0.00132 0.00041 0.00256
O21 -0.00005 0.00061 0.00227
O22 -0.00117 -0.00241 0.00130
O23 0.00103 0.00161 0.00014
O24 -0.00014 0.00169 0.00099
O25 -0.00416 0.00050 0.00150
O26 -0.00019 -0.00080 -0.00048
O27 0.00013 0.00305 -0.00356
O28 0.00010 -0.00398 0.00063
O29 -0.00012 -0.00052 -0.00248
O30 0.00042 0.00035 -0.00145
O31 0.00101 0.00114 -0.00624
O32 -0.00141 -0.00264 -0.00378
O33 0.00053 -0.00018 -0.00414
O34 -0.00020 -0.00098 -0.00158
O35 0.00058 0.00000 -0.00308
O36 -0.00093 0.00154 -0.00303
Se1 -0.00063 -0.00145 0.00193
Se2 0.00383 -0.00509 -0.00155
Se3 -0.01293 0.02215 -0.05478
Se4 0.00081 0.00136 -0.00112
Se5 -0.00095 -0.00343 -0.00126
Se6 -0.00068 -0.00041 -0.00251
Se7 -0.00010 0.00603 0.00402
Se8 0.00076 0.00025 -0.00406
Se9 -0.00014 -0.00036 0.00615
Se10 -0.00157 -0.00193 0.00455
Se11 0.00116 0.00017 0.00224
Se12 0.00591 0.00296 -0.00268
Sr1 -0.00072 -0.00140 0.00299
Sr2 0.00133 0.00475 -0.00916
Sr3 0.00015 -0.00123 -0.00102
Sr4 0.00097 -0.00013 0.00299
Ba1 0.00097 0.00506 -0.00510
Ba2 -0.00099 -0.00195 -0.01011
Ba3 0.00097 0.00087 0.00090
Ba4 -0.00073 0.00022 -0.00297
Ba5 -0.00102 -0.00041 0.00302
Ba6 -0.00105 0.00081 0.00051
Pb1 0.00077 0.00257 -0.00255
Pb2 0.00192 -0.00247 0.00322

O3 moved by 0.01500 -0.00002 -0.00001
O1 0.00061 0.00558 -0.00155
O2 0.00100 -0.00060 0.00004
O3 -0.06784 -0.01390 -0.00353
O4 0.00227 -0.00572 -0.00001
O5 0.00050 0.00158 0.00077
O6 -0.01003 -0.04265 0.01743
O7 0.00612 0.00175 -0.00143
O8 -0.00066 0.00241 0.00201
O9 -0.01150 -0.00392 -0.00006
O10 -0.00005 0.00362 -0.00214
O11 0.00768 -0.00191 0.00035
O12 0.00159 0.00074 -0.00045
O13 -0.00205 0.00057 0.00004
O14 -0.00267 0.00057 0.00037
O15 0.00057 0.00009 -0.00063
O16 0.00039 -0.00119 0.00134
O17 0.00031 -0.00078 -0.00533
O18 0.00011 -0.00026 -0.00009
O19 -0.00040 0.00060 0.00138
O20 0.00040 -0.00002 -0.00098
O21 0.00013 -0.00004 0.00148
O22 0.00014 -0.00012 0.00018
O23 0.00131 -0.00088 -0.00053
O24 -0.00012 0.00034 0.00031
O25 -0.00014 0.00130 0.00250
O26 0.00105 -0.00050 0.00056
O27 0.00091 -0.00009 -0.00070
O28 -0.00060 -0.00230 -0.00234
O29 -0.00004 -0.00083 -0.00024
O30 0.00120 0.00001 -0.00001
O31 -0.00115 -0.00031 -0.00120
O32 0.00291 -0.00003 -0.00047
O33 0.00087 -0.00148 -0.00020
O34 -0.00082 0.00242 -0.00089
O35 -0.00064 0.00218 0.00108
O36 -0.00118 -0.00129 0.00119
Se1 -0.00622 0.00039 0.00399
Se2 0.06986 0.05273 -0.02242
Se3 -0.00002 -0.00017 -0.00189
Se4 0.00509 -0.00455 -0.00044
Se5 -0.00099 -0.00015 -0.00054
Se6 -0.00122 0.00043 -0.00131
Se7 0.00210 0.00192 0.00324
Se8 0.00094 -0.00179 0.00132
Se9 0.00459 0.00170 0.00034
Se10 -0.00197 0.00025 0.00060
Se11 0.00145 0.00255 -0.00091
Se12 -0.00102 0.00050 -0.00160
Sr1 -0.01268 0.00272 0.00505
Sr2 0.00006 0.00037 0.00086
Sr3 0.00423 0.00118 0.00158
Sr4 0.01226 -0.00081 0.00782
Ba1 -0.00028 0.00120 -0.00210
Ba2 0.00059 0.00053 -0.00017
Ba3 0.00182 0.00109 -0.00001
Ba4 -0.00070 -0.00104 0.00061
Ba5 -0.00181 -0.00139 -0.00033
Ba6 -0.00245 -0.00065 -0.00023
Pb1 -0.00270 -0.00004 -0.00111
Pb2 -0.00114 -0.00191 -0.00059

O3 moved by -0.01500 0.00002 0.00001
O1 -0.00318 -0.00621 0.00296
O2 -0.00084 0.00031 -0.00113
O3 0.06704 0.02224 -0.00056
O4 -0.00253 0.00703 -0.00072
O5 -0.00094 0.00097 0.00090
O6 0.01013 0.04029 -0.01668
O7 -0.00617 -0.00053 0.00183
O8 0.00021 -0.00169 0.00014
O9 0.01014 0.00551 0.00546
O10 0.00027 -0.00249 0.00126
O11 -0.00394 0.00020 -0.00149
O12 -0.00132 -0.00148 0.00133
O13 0.00015 0.00049 0.00001
O14 0.00159 0.00072 -0.00005
O15 -0.00042 0.00022 -0.00075
O16 -0.00034 -0.00116 0.00091
O17 0.00106 -0.00127 -0.00248
O18 -0.00028 0.00011 0.00090
O19 -0.00042 -0.00019 -0.00094
O20 0.00062 -0.00002 0.00066
O21 -0.00007 -0.00013 0.00215
O22 -0.00067 0.00037 0.00009
O23 0.00253 -0.00093 0.00005
O24 0.00007 0.00031 0.00039
O25 -0.00287 0.00030 -0.00050
O26 -0.00212 0.00065 -0.00028
O27 0.00014 0.00043 0.00048
O28 -0.00003 -0.00548 0.00671
O29 0.00018 0.00152 -0.00164
O30 -0.00083 -0.00005 -0.00031
O31 0.00078 0.00009 -0.00120
O32 -0.00216 -0.00064 0.00082
O33 -0.00124 0.00051 0.00085
O34 -0.00094 -0.00149 0.00104
O35 0.00256 -0.00249 -0.00295
O36 0.00177 -0.00132 0.00038
Se1 0.00483 -0.00019 -0.00351
Se2 -0.07054 -0.06024 0.02155
Se3 0.00199 -0.00028 -0.00185
Se4 -0.00220 0.00432 -0.00372
Se5 -0.00206 0.00015 0.00027
Se6 -0.00048 -0.00026 -0.00229
Se7 -0.00043 0.00736 -0.00113
Se8 -0.00019 -0.00004 -0.00092
Se9 -0.00472 0.00147 0.00204
Se10 -0.00053 -0.00067 -0.00094
Se11 0.00100 -0.00393 0.00353
Se12 0.00181 -0.00042 -0.00168
Sr1 0.01221 -0.00333 -0.00523
Sr2 -0.00052 -0.00022 -0.00009
Sr3 -0.00402 -0.00215 -0.00087
Sr4 -0.01115 0.00028 -0.00550
Ba1 0.00156 0.00112 0.00266
Ba2 -0.00161 -0.00207 0.00026
Ba3 0.00008 0.00101 -0.00057
Ba4 -0.00056 -0.00064 -0.00219
Ba5 0.00293 0.00243 0.00166
Ba6 0.00078 0.00004 -0.00131
Pb1 0.00406 0.00217 0.00205
Pb2 -0.00012 -0.00062 0.00013

O3 moved by -0.00216 0.01484 -0.00003
O1 0.00514 0.00151 0.00048
O2 -0.00192 0.00169 -0.00190
O3 -0.01038 -0.34795 0.19011
O4 -0.00652 0.00976 -0.00024
O5 -0.00027 0.00307 0.00122
O6 -0.02828 0.02122 -0.01237
O7 -0.00079 -0.00224 0.00259
O8 0.00308 0.00930 0.00345
O9 -0.00401 -0.02423 -0.01805
O10 0.00176 0.00923 -0.00437
O11 0.00135 -0.00387 0.00010
O12 0.00040 -0.00375 0.00097
O13 -0.00325 0.00334 0.00023
O14 0.00046 0.00052 -0.00299
O15 0.00016 -0.00024 0.00062
O16 0.00001 0.00017 0.00103
O17 0.00038 -0.00144 -0.00827
O18 0.00095 -0.00193 0.00000
O19 -0.00047 -0.00171 0.00193
O20 0.00057 0.00052 -0.00165
O21 0.00017 0.00006 0.00089
O22 -0.00035 0.00085 -0.00186
O23 0.00242 -0.00042 0.00053
O24 -0.00013 -0.00025 -0.00088
O25 -0.00169 -0.00013 -0.00170
O26 -0.00338 0.00370 -0.00014
O27 0.00060 0.00010 0.00038
O28 0.00131 -0.00547 -0.00082
O29 -0.00104 0.00240 -0.00220
O30 0.00000 0.00147 0.00054
O31 0.00043 0.00104 0.00085
O32 -0.00150 -0.00148 -0.00157
O33 -0.00082 0.00098 0.00341
O34 0.00387 0.01200 -0.00218
O35 0.00245 -0.00104 0.00138
O36 0.00053 0.00121 0.00249
Se1 -0.00014 0.00661 -0.00304
Se2 0.04109 0.32831 -0.14711
Se3 0.00265 -0.00209 -0.00173
Se4 -0.00668 -0.00807 -0.00163
Se5 -0.00168 0.00010 -0.00076
Se6 -0.00110 0.00180 -0.00183
Se7 -0.00067 0.00517 0.00656
Se8 0.00208 -0.00602 0.00272
Se9 -0.00140 0.00159 -0.00225
Se10 -0.00119 -0.00221 -0.00235
Se11 0.00338 -0.00867 0.00431
Se12 0.00044 -0.00034 0.00102
Sr1 -0.00051 0.00932 -0.00361
Sr2 0.00016 0.00007 0.00106
Sr3 0.00277 -0.00122 -0.01429
Sr4 0.00197 0.00591 0.00351
Ba1 0.00606 0.00393 0.00731
Ba2 0.00218 -0.01261 -0.00212
Ba3 0.00194 -0.00137 0.00216
Ba4 -0.00330 -0.00254 0.00511
Ba5 -0.00331 -0.00345 -0.00213
Ba6 -0.00190 -0.00164 0.00225
Pb1 -0.00230 0.00067 -0.00462
Pb2 -0.00177 -0.00125 -0.00056

O3 moved by 0.00216 -0.01484 0.00003
O1 -0.00775 -0.00204 0.00093
O2 0.00205 -0.00196 0.00077
O3 0.00678 0.33227 -0.17565
O4 0.00635 -0.00844 -0.00048
O5 -0.00018 -0.00051 0.00044
O6 0.02792 -0.02335 0.01284
O7 0.00054 0.00340 -0.00208
O8 -0.00360 -0.00874 -0.00126
O9 0.00256 0.02519 0.02299
O10 -0.00151 -0.00797 0.00343
O11 0.00237 0.00216 -0.00119
O12 -0.00012 0.00289 -0.00004
O13 0.00134 -0.00228 -0.00019
O14 -0.00152 0.00081 0.00328
O15 0.00001 0.00056 -0.00199
O16 0.00002 -0.00250 0.00121
O17 0.00099 -0.00061 0.00038
O18 -0.00108 0.00178 0.00080
O19 -0.00037 0.00212 -0.00148
O20 0.00045 -0.00055 0.00127
O21 -0.00010 -0.00023 0.00273
O22 -0.00018 -0.00057 0.00208
O23 0.00140 -0.00140 -0.00103
O24 0.00008 0.00090 0.00156
O25 -0.00133 0.00172 0.00366
O26 0.00231 -0.00354 0.00044
O27 0.00046 0.00020 -0.00062
O28 -0.00192 -0.00224 0.00505
O29 0.00117 -0.00166 0.00035
O30 0.00038 -0.00151 -0.00084
O31 -0.00081 -0.00128 -0.00328
O32 0.00224 0.00082 0.00186
O33 0.00045 -0.00200 -0.00273
O34 -0.00569 -0.01117 0.00238
O35 -0.00051 0.00063 -0.00332
O36 0.00005 -0.00386 -0.00088
Se1 -0.00122 -0.00629 0.00330
Se2 -0.03788 -0.31133 0.12924
Se3 -0.00065 0.00162 -0.00199
Se4 0.00959 0.00788 -0.00265
Se5 -0.00136 -0.00010 0.00049
Se6 -0.00062 -0.00163 -0.00177
Se7 0.00234 0.00402 -0.00436
Se8 -0.00133 0.00415 -0.00226
Se9 0.00122 0.00173 0.00467
Se10 -0.00132 0.00183 0.00198
Se11 -0.00094 0.00729 -0.00174
Se12 0.00035 0.00042 -0.00423
Sr1 -0.00001 -0.00989 0.00345
Sr2 -0.00061 0.00010 -0.00025
Sr3 -0.00256 0.00020 0.01493
Sr4 -0.00114 -0.00638 -0.00164
Ba1 -0.00470 -0.00155 -0.00670
Ba2 -0.00318 0.01097 0.00218
Ba3 -0.00004 0.00346 -0.00272
Ba4 0.00199 0.00082 -0.00658
Ba5 0.00437 0.00453 0.00337
Ba6 0.00023 0.00101 -0.00379
Pb1 0.00367 0.00138 0.00553
Pb2 0.00052 -0.00126 0.00015

O3 moved by -0.00063 -0.00457 0.01427
O1 -0.00593 -0.00357 -0.00067
O2 0.00139 -0.00182 0.00065
O3 0.00530 0.27455 -0.22515
O4 0.00197 -0.00128 -0.00350
O5 -0.00012 0.00039 0.00053
O6 0.02357 -0.01586 -0.00195
O7 0.00060 0.00175 -0.00523
O8 -0.00151 -0.00215 -0.00495
O9 -0.00631 -0.02077 0.04372
O10 -0.00121 -0.00504 0.00146
O11 0.00186 0.00065 -0.00242
O12 -0.00037 0.00088 -0.00088
O13 -0.00018 0.00035 0.00006
O14 -0.00061 -0.00071 0.00416
O15 -0.00080 0.00089 -0.00097
O16 0.00028 -0.00216 0.00193
O17 0.00137 -0.00152 0.00402
O18 -0.00256 0.00151 0.00234
O19 0.00099 0.00277 0.00156
O20 0.00041 -0.00052 0.00206
O21 -0.00018 0.00069 0.00403
O22 -0.00051 -0.00177 0.00305
O23 0.00170 -0.00047 0.00083
O24 -0.00002 -0.00008 0.00249
O25 -0.00114 0.00162 0.00519
O26 0.00096 -0.00135 -0.00059
O27 0.00019 0.00097 -0.00010
O28 -0.00514 -0.00695 0.01331
O29 0.00111 -0.00274 -0.00196
O30 0.00012 -0.00066 -0.00047
O31 -0.00005 0.00068 0.00004
O32 0.00308 0.00016 0.00316
O33 -0.00002 -0.00085 -0.00240
O34 -0.00494 -0.00882 0.00089
O35 0.00075 0.00530 -0.00015
O36 0.00088 -0.00003 -0.00175
Se1 0.00028 -0.00138 0.00667
Se2 -0.03412 -0.22556 0.16243
Se3 -0.00003 0.00148 -0.00240
Se4 0.00720 0.00726 0.00439
Se5 -0.00127 -0.00023 -0.00198
Se6 0.00079 -0.00175 -0.00337
Se7 0.00168 0.00964 -0.00853
Se8 0.00013 0.00180 -0.00225
Se9 0.00140 -0.00455 0.00294
Se10 -0.00071 0.00030 0.00128
Se11 -0.00079 0.00240 0.00306
Se12 0.00039 0.00129 -0.00609
Sr1 0.00731 -0.00715 0.00525
Sr2 -0.00010 -0.00081 -0.00204
Sr3 0.00145 -0.00929 0.00263
Sr4 0.00326 -0.00249 0.00939
Ba1 -0.00680 0.00123 -0.00706
Ba2 -0.00213 0.00667 0.00262
Ba3 0.00034 0.00248 -0.00346
Ba4 0.00319 0.00319 -0.00870
Ba5 0.00256 0.00244 0.00397
Ba6 0.00006 0.00132 -0.00316
Pb1 0.00192 -0.00002 0.00483
Pb2 -0.00094 -0.00234 -0.00273

O3 moved by 0.00063 0.00457 -0.01427
O1 0.00336 0.00300 0.00201
O2 -0.00124 0.00154 -0.00173
O3 -0.00906 -0.28851 0.23276
O4 -0.00228 0.00274 0.00273
O5 -0.00032 0.00218 0.00115
O6 -0.02346 0.01304 0.00311
O7 -0.00087 -0.00058 0.00567
O8 0.00107 0.00295 0.00709
O9 0.00523 0.02349 -0.04026
O10 0.00143 0.00622 -0.00235
O11 0.00186 -0.00237 0.00132
O12 0.00064 -0.00172 0.00182
O13 -0.00173 0.00072 -0.00001
O14 -0.00045 0.00200 -0.00385
O15 0.00096 -0.00059 -0.00038
O16 -0.00024 -0.00018 0.00033
O17 -0.00002 -0.00053 -0.01185
O18 0.00244 -0.00169 -0.00154
O19 -0.00182 -0.00237 -0.00108
O20 0.00061 0.00051 -0.00238
O21 0.00025 -0.00087 -0.00040
O22 -0.00001 0.00202 -0.00280
O23 0.00213 -0.00134 -0.00131
O24 -0.00003 0.00070 -0.00180
O25 -0.00186 0.00000 -0.00320
O26 -0.00204 0.00153 0.00087
O27 0.00087 -0.00063 -0.00014
O28 0.00440 -0.00082 -0.00881
O29 -0.00098 0.00342 0.00005
O30 0.00025 0.00062 0.00016
O31 -0.00032 -0.00089 -0.00244
O32 -0.00228 -0.00082 -0.00285
O33 -0.00036 -0.00016 0.00305
O34 0.00312 0.00968 -0.00073
O35 0.00120 -0.00562 -0.00174
O36 -0.00029 -0.00258 0.00332
Se1 -0.00160 0.00168 -0.00639
Se2 0.03591 0.23955 -0.17363
Se3 0.00202 -0.00194 -0.00135
Se4 -0.00427 -0.00744 -0.00849
Se5 -0.00177 0.00025 0.00168
Se6 -0.00252 0.00194 -0.00025
Se7 -0.00003 -0.00033 0.01066
Se8 0.00062 -0.00366 0.00265
Se9 -0.00153 0.00770 -0.00056
Se10 -0.00179 -0.00070 -0.00161
Se11 0.00323 -0.00382 -0.00038
Se12 0.00038 -0.00121 0.00283
Sr1 -0.00772 0.00652 -0.00533
Sr2 -0.00034 0.00094 0.00281
Sr3 -0.00122 0.00834 -0.00210
Sr4 -0.00176 0.00191 -0.00684
Ba1 0.00820 0.00113 0.00758
Ba2 0.00112 -0.00825 -0.00253
Ba3 0.00156 -0.00037 0.00289
Ba4 -0.00455 -0.00494 0.00719
Ba5 -0.00147 -0.00136 -0.00266
Ba6 -0.00173 -0.00193 0.00164
Pb1 -0.00056 0.00208 -0.00393
Pb2 -0.00033 -0.00020 0.00228

O4 moved by 0.01500 -0.00002 -0.00001
O1 0.00365 -0.00097 0.00188
O2 0.00116 -0.00017 -0.00036
O3 0.00169 -0.00295 -0.00059
O4 -0.06396 -0.01379 -0.00238
O5 0.00075 -0.00078 0.00040
O6 0.00165 -0.00209 0.00111
O7 -0.00087 0.00264 0.00077
O8 0.00857 0.00173 0.00163
O9 -0.00071 -0.00017 0.00338
O10 -0.00115 0.00082 -0.00013
O11 0.00299 0.00271 -0.00291
O12 0.00023 0.00123 -0.00044
O13 -0.00246 0.00259 0.00170
O14 -0.00029 0.00053 -0.00044
O15 -0.00028 0.00120 -0.00330
O16 0.00041 -0.00168 0.00004
O17 0.00086 -0.00105 -0.00439
O18 -0.00190 -0.00029 0.00065
O19 0.00300 0.00148 -0.00286
O20 -0.00028 -0.00004 0.00015
O21 -0.00034 0.00009 0.00080
O22 -0.00041 0.00005 0.00009
O23 0.00373 -0.00075 0.00101
O24 0.00040 0.00041 -0.00021
O25 -0.00221 0.00078 0.00060
O26 -0.01089 -0.03765 0.01370
O27 0.00087 0.00023 -0.00006
O28 0.00007 -0.00376 0.00188
O29 -0.01112 -0.00435 -0.00323
O30 0.00099 -0.00040 0.00032
O31 -0.00040 -0.00010 -0.00207
O32 0.00031 0.00002 0.00146
O33 0.00057 -0.00021 0.00024
O34 0.00064 0.00184 -0.00062
O35 -0.00016 -0.00017 -0.00109
O36 0.00012 0.00172 -0.00085
Se1 0.00257 -0.00307 0.00183
Se2 0.00037 0.00062 -0.00353
Se3 0.00019 0.00044 -0.00087
Se4 -0.00358 -0.00090 -0.00023
Se5 -0.00296 0.00100 0.00149
Se6 0.00028 -0.00181 -0.00023
Se7 0.00030 0.00478 0.00178
Se8 0.00444 -0.00104 -0.00065
Se9 0.00050 0.00072 0.00241
Se10 -0.00219 -0.00024 -0.00006
Se11 0.06915 0.04980 -0.01552
Se12 0.00102 -0.00007 -0.00197
Sr1 -0.00273 -0.00120 -0.00101
Sr2 -0.00083 -0.00024 0.00026
Sr3 0.00920 -0.00046 0.00522
Sr4 0.00525 0.00136 0.00186
Ba1 -0.00074 0.00058 0.00074
Ba2 -0.00311 -0.00252 -0.00112
Ba3 0.00068 0.00078 0.00122
Ba4 0.00021 -0.00081 -0.00048
Ba5 0.00170 0.00163 0.00037
Ba6 -0.00166 -0.00016 -0.00288
Pb1 -0.01340 0.00310 0.00510
Pb2 0.00009 -0.00098 0.00042

O4 moved by -0.01500 0.00002 0.00001
O1 -0.00621 0.00040 -0.00047
O2 -0.00100 -0.00011 -0.00073
O3 -0.00311 0.00938 -0.00133
O4 0.06324 0.01311 0.00366
O5 -0.00119 0.00329 0.00127
O6 -0.00139 -0.00085 -0.00013
O7 0.00067 -0.00146 -0.00029
O8 -0.00913 -0.00105 0.00063
O9 -0.00066 0.00179 0.00166
O10 0.00137 0.00038 -0.00076
O11 0.00077 -0.00435 0.00178
O12 0.00006 -0.00198 0.00135
O13 0.00056 -0.00154 -0.00164
O14 -0.00074 0.00076 0.00074
O15 0.00043 -0.00089 0.00191
O16 -0.00036 -0.00068 0.00219
O17 0.00051 -0.00101 -0.00348
O18 0.00177 0.00014 0.00012
O19 -0.00382 -0.00106 0.00322
O20 0.00130 0.00002 -0.00049
O21 0.00040 -0.00026 0.00278
O22 -0.00013 0.00021 0.00013
O23 0.00011 -0.00107 -0.00153
O24 -0.00044 0.00026 0.00087
O25 -0.00080 0.00081 0.00136
O26 0.00993 0.03723 -0.01319
O27 0.00018 0.00011 -0.00017
O28 -0.00071 -0.00402 0.00247
O29 0.01122 0.00510 0.00097
O30 -0.00062 0.00037 -0.00064
O31 0.00003 -0.00011 -0.00034
O32 0.00042 -0.00071 -0.00115
O33 -0.00094 -0.00077 0.00042
O34 -0.00237 -0.00091 0.00079
O35 0.00209 -0.00016 -0.00079
O36 0.00047 -0.00426 0.00241
Se1 -0.00397 0.00331 -0.00153
Se2 -0.00014 -0.00585 0.00142
Se3 0.00178 -0.00088 -0.00286
Se4 0.00640 0.00071 -0.00410
Se5 -0.00009 -0.00099 -0.00169
Se6 -0.00201 0.00198 -0.00332
Se7 0.00134 0.00451 0.00037
Se8 -0.00369 -0.00082 0.00106
Se9 -0.00063 0.00242 -0.00001
Se10 -0.00031 -0.00018 -0.00028
Se11 -0.06586 -0.04885 0.01692
Se12 -0.00023 0.00016 -0.00125
Sr1 0.00239 0.00055 0.00077
Sr2 0.00037 0.00040 0.00054
Sr3 -0.00935 -0.00033 -0.00505
Sr4 -0.00458 -0.00165 -0.00016
Ba1 0.00210 0.00174 -0.00013
Ba2 0.00206 0.00093 0.00116
Ba3 0.00117 0.00127 -0.00171
Ba4 -0.00152 -0.00092 -0.00101
Ba5 -0.00060 -0.00064 0.00091
Ba6 0.00007 -0.00045 0.00138
Pb1 0.01472 -0.00097 -0.00415
Pb2 -0.00134 -0.00154 -0.00084

O4 moved by -0.00216 0.01484 -0.00003
O1 -0.00189 -0.00283 0.00139
O2 0.00001 0.00126 0.00006
O3 -0.00740 0.01229 -0.00075
O4 -0.00383 -0.33119 0.16569
O5 -0.00037 0.00187 0.00317
O6 -0.00257 0.00214 0.00006
O7 0.00290 0.01004 0.00176
O8 -0.00093 -0.00224 0.00304
O9 -0.00183 0.00263 0.00108
O10 0.00014 0.00300 0.00120
O11 0.00892 -0.00176 -0.00171
O12 0.00511 0.01134 -0.00214
O13 0.00011 -0.00023 0.00219
O14 0.00013 -0.00121 -0.00001
O15 0.00202 -0.00138 -0.00312
O16 0.00012 -0.00064 0.00139
O17 0.00081 -0.00091 -0.00487
O18 0.00095 -0.00038 -0.00270
O19 -0.00322 -0.00150 0.00051
O20 0.00076 0.00111 0.00159
O21 -0.00028 -0.00033 -0.00253
O22 -0.00040 -0.00054 -0.00108
O23 0.00129 -0.00136 -0.00276
O24 -0.00014 0.00076 -0.00122
O25 -0.00081 0.00141 0.00207
O26 -0.03037 0.01927 -0.00904
O27 0.00054 0.00143 -0.00028
O28 -0.00064 -0.00400 0.00301
O29 -0.00358 -0.02201 -0.02282
O30 -0.00158 0.00178 -0.00124
O31 -0.00033 0.00055 -0.00246
O32 0.00077 -0.00213 0.00171
O33 -0.00005 0.00133 0.00092
O34 -0.00056 -0.00296 0.00056
O35 -0.00157 0.00296 -0.00074
O36 0.00182 0.00737 -0.00297
Se1 -0.01019 -0.00785 0.00128
Se2 0.00230 -0.01067 0.00229
Se3 0.00084 -0.00243 -0.00321
Se4 0.00231 0.00669 -0.00515
Se5 -0.00127 -0.00093 0.00119
Se6 -0.00241 0.00104 0.00339
Se7 0.00071 0.00602 0.00113
Se8 -0.00025 -0.00143 -0.00331
Se9 0.00178 -0.00371 0.00365
Se10 0.00019 -0.00198 -0.00022
Se11 0.03813 0.31143 -0.12261
Se12 0.00017 0.00041 -0.00205
Sr1 -0.00219 -0.00116 -0.00376
Sr2 -0.00095 -0.00012 0.00019
Sr3 0.00230 0.00578 0.00391
Sr4 0.00261 -0.00039 -0.01409
Ba1 -0.00044 0.00024 0.00340
Ba2 -0.00449 -0.00485 -0.00285
Ba3 -0.00183 -0.00074 0.00548
Ba4 0.00040 -0.00311 0.00172
Ba5 0.00328 -0.01101 -0.00159
Ba6 0.00463 0.00233 0.00584
Pb1 0.00035 0.01318 -0.00391
Pb2 -0.00007 -0.00167 0.00032

O4 moved by 0.00216 -0.01484 0.00003
O1 -0.00062 0.00228 -0.00002
O2 0.00014 -0.00153 -0.00117
O3 0.00588 -0.00586 -0.00117
O4 0.00529 0.35592 -0.18266
O5 -0.00006 0.00072 -0.00152
O6 0.00283 -0.00509 0.00090
O7 -0.00301 -0.00869 -0.00130
O8 0.00054 0.00299 -0.00092
O9 0.00046 -0.00106 0.00393
O10 0.00008 -0.00177 -0.00215
O11 -0.00512 0.00001 0.00058
O12 -0.00475 -0.01194 0.00298
O13 -0.00204 0.00137 -0.00209
O14 -0.00121 0.00250 0.00031
O15 -0.00191 0.00162 0.00186
O16 -0.00008 -0.00168 0.00087
O17 0.00055 -0.00114 -0.00298
O18 -0.00109 0.00019 0.00350
O19 0.00240 0.00188 -0.00003
O20 0.00026 -0.00111 -0.00190
O21 0.00035 0.00015 0.00619
O22 -0.00013 0.00081 0.00132
O23 0.00255 -0.00045 0.00229
O24 0.00010 -0.00013 0.00192
O25 -0.00219 0.00019 -0.00009
O26 0.02987 -0.01987 0.00973
O27 0.00052 -0.00110 0.00006
O28 -0.00001 -0.00379 0.00134
O29 0.00377 0.02336 0.02108
O30 0.00197 -0.00182 0.00095
O31 -0.00004 -0.00076 0.00011
O32 -0.00002 0.00146 -0.00141
O33 -0.00031 -0.00232 -0.00024
O34 -0.00118 0.00403 -0.00043
O35 0.00352 -0.00329 -0.00111
O36 -0.00127 -0.01005 0.00459
Se1 0.00868 0.00802 -0.00086
Se2 -0.00206 0.00543 -0.00436
Se3 0.00114 0.00194 -0.00051
Se4 0.00049 -0.00702 0.00106
Se5 -0.00178 0.00093 -0.00150
Se6 0.00069 -0.00079 -0.00703
Se7 0.00096 0.00326 0.00103
Se8 0.00106 -0.00058 0.00370
Se9 -0.00191 0.00689 -0.00132
Se10 -0.00270 0.00157 -0.00014
Se11 -0.03813 -0.33647 0.14076
Se12 0.00061 -0.00033 -0.00119
Sr1 0.00185 0.00058 0.00355
Sr2 0.00050 0.00026 0.00057
Sr3 -0.00222 -0.00657 -0.00335
Sr4 -0.00196 0.00019 0.01592
Ba1 0.00179 0.00211 -0.00279
Ba2 0.00350 0.00321 0.00298
Ba3 0.00375 0.00282 -0.00609
Ba4 -0.00170 0.00139 -0.00321
Ba5 -0.00222 0.01209 0.00290
Ba6 -0.00631 -0.00299 -0.00738
Pb1 0.00118 -0.01111 0.00478
Pb2 -0.00120 -0.00086 -0.00081

O4 moved by -0.00063 -0.00457 0.01427
O1 -0.00134 0.00044 -0.00212
O2 -0.00004 -0.00067 -0.00067
O3 0.00148 0.00104 -0.00409
O4 0.00491 0.28396 -0.22248
O5 -0.00026 0.00217 -0.00103
O6 0.00136 -0.00294 -0.00008
O7 -0.00107 -0.00225 -0.00543
O8 -0.00051 0.00144 -0.00510
O9 0.00035 -0.00214 0.00166
O10 0.00050 0.00159 -0.00269
O11 -0.00251 -0.00168 -0.00090
O12 -0.00383 -0.00949 0.00148
O13 -0.00182 0.00565 0.00032
O14 -0.00291 0.00203 0.00197
O15 -0.00485 -0.00226 0.00797
O16 -0.00008 -0.00087 0.00175
O17 0.00048 -0.00040 -0.00171
O18 -0.00053 -0.00120 0.00436
O19 0.00244 0.00056 0.00297
O20 0.00026 0.00058 0.00128
O21 0.00069 -0.00054 0.00934
O22 -0.00027 -0.00023 0.00230
O23 0.00263 -0.00046 0.00404
O24 -0.00022 -0.00156 0.00324
O25 -0.00186 0.00156 0.00215
O26 0.02359 -0.01223 -0.00334
O27 0.00055 -0.00038 0.00039
O28 -0.00082 -0.00347 0.00206
O29 -0.00532 -0.02579 0.04301
O30 0.00118 -0.00162 0.00087
O31 -0.00001 -0.00064 0.00056
O32 0.00148 0.00203 0.00191
O33 -0.00016 -0.00141 -0.00027
O34 -0.00138 0.00190 -0.00160
O35 0.00194 -0.00015 -0.00068
O36 -0.00093 -0.00659 0.00234
Se1 0.00550 0.00673 0.00629
Se2 -0.00173 0.00048 0.00052
Se3 0.00161 0.00046 -0.00148
Se4 0.00193 -0.00151 0.00572
Se5 -0.00193 0.00134 -0.00429
Se6 0.00032 0.00386 -0.01060
Se7 0.00250 0.00319 -0.00045
Se8 0.00228 -0.00660 0.00142
Se9 -0.00036 0.00431 -0.00086
Se10 -0.00210 0.00106 -0.00032
Se11 -0.02990 -0.23408 0.16246
Se12 0.00085 -0.00037 -0.00381
Sr1 0.00055 -0.00064 0.00302
Sr2 -0.00036 -0.00084 -0.00137
Sr3 0.00160 -0.00213 0.00682
Sr4 0.00125 -0.00878 0.00504
Ba1 0.00150 0.00266 -0.00223
Ba2 0.00163 0.00074 0.00331
Ba3 0.00518 0.00519 -0.00795
Ba4 -0.00131 0.00046 -0.00399
Ba5 -0.00117 0.00751 0.00323
Ba6 -0.00853 -0.00012 -0.00740
Pb1 0.00825 -0.00682 0.00624
Pb2 -0.00067 -0.00208 -0.00311

O4 moved by 0.00063 0.00457 -0.01427
O1 -0.00117 -0.00099 0.00351
O2 0.00019 0.00039 -0.00042
O3 -0.00286 0.00525 0.00220
O4 -0.00336 -0.26324 0.21337
O5 -0.00017 0.00040 0.00270
O6 -0.00108 -0.00003 0.00107
O7 0.00087 0.00337 0.00595
O8 0.00017 -0.00071 0.00731
O9 -0.00172 0.00377 0.00341
O10 -0.00027 -0.00040 0.00179
O11 0.00628 -0.00003 -0.00017
O12 0.00418 0.00885 -0.00059
O13 -0.00010 -0.00461 -0.00026
O14 0.00183 -0.00072 -0.00168
O15 0.00510 0.00256 -0.00947
O16 0.00012 -0.00147 0.00051
O17 0.00088 -0.00166 -0.00616
O18 0.00039 0.00104 -0.00357
O19 -0.00335 -0.00017 -0.00251
O20 0.00076 -0.00061 -0.00162
O21 -0.00061 0.00036 -0.00575
O22 -0.00025 0.00053 -0.00207
O23 0.00118 -0.00138 -0.00456
O24 0.00017 0.00222 -0.00256
O25 -0.00115 0.00003 -0.00020
O26 -0.02458 0.01230 0.00346
O27 0.00051 0.00071 -0.00063
O28 0.00018 -0.00431 0.00227
O29 0.00519 0.02529 -0.04323
O30 -0.00081 0.00158 -0.00119
O31 -0.00036 0.00042 -0.00297
O32 -0.00074 -0.00271 -0.00164
O33 -0.00021 0.00041 0.00092
O34 -0.00035 -0.00085 0.00171
O35 -0.00001 -0.00019 -0.00121
O36 0.00152 0.00400 -0.00079
Se1 -0.00698 -0.00656 -0.00605
Se2 0.00198 -0.00568 -0.00270
Se3 0.00037 -0.00093 -0.00227
Se4 0.00082 0.00120 -0.00987
Se5 -0.00110 -0.00135 0.00402
Se6 -0.00204 -0.00373 0.00703
Se7 -0.00083 0.00607 0.00263
Se8 -0.00153 0.00476 -0.00101
Se9 0.00023 -0.00114 0.00326
Se10 -0.00040 -0.00148 -0.00002
Se11 0.03139 0.21444 -0.15204
Se12 -0.00007 0.00043 0.00060
Sr1 -0.00088 0.00004 -0.00323
Sr2 -0.00008 0.00101 0.00215
Sr3 -0.00216 0.00141 -0.00701
Sr4 -0.00061 0.00852 -0.00312
Ba1 -0.00015 -0.00033 0.00282
Ba2 -0.00265 -0.00237 -0.00325
Ba3 -0.00322 -0.00307 0.00740
Ba4 0.00001 -0.00220 0.00249
Ba5 0.00225 -0.00649 -0.00194
Ba6 0.00681 -0.00051 0.00594
Pb1 -0.00689 0.00896 -0.00547
Pb2 -0.00061 -0.00041 0.00268

O5 moved by 0.01500 -0.00002 -0.00001
O1 -0.00351 0.00022 -0.00045
O2 -0.00220 -0.02110 -0.04040
O3 0.00002 0.00324 -0.00081
O4 0.00084 0.00069 -0.00037
O5 -0.08567 0.01232 0.03439
O6 0.00214 -0.00399 0.00062
O7 -0.00024 0.00154 -0.00007
O8 0.00039 0.00569 0.00395
O9 0.00014 0.00074 0.00194
O10 0.00520 0.00098 -0.00062
O11 0.00204 -0.00277 -0.00068
O12 -0.00054 0.00089 0.00046
O13 0.00607 0.00125 -0.00027
O14 0.00032 0.00056 0.00027
O15 -0.00007 -0.00034 -0.00026
O16 -0.01014 -0.00643 -0.00848
O17 0.00186 -0.00185 -0.00539
O18 0.00018 0.00015 0.00057
O19 -0.00118 -0.00032 0.00132
O20 0.00110 0.00093 0.00186
O21 0.00014 0.00009 0.00227
O22 -0.00103 0.00049 0.00052
O23 0.00174 -0.00062 -0.00004
O24 -0.00017 -0.00001 0.00051
O25 -0.00196 0.00089 0.00253
O26 0.00390 -0.00344 -0.00254
O27 0.00015 -0.00022 0.00045
O28 -0.00023 -0.00375 0.00200
O29 0.00112 0.00009 -0.00177
O30 -0.00164 0.00004 -0.00096
O31 -0.00013 -0.00038 -0.00103
O32 -0.00006 -0.00036 0.00030
O33 -0.00232 -0.00146 0.00360
O34 -0.00126 0.00157 0.00150
O35 0.00365 0.00012 -0.00277
O36 0.00323 -0.00331 0.00388
Se1 -0.00130 -0.00069 0.00022
Se2 -0.00259 -0.00197 -0.00062
Se3 0.06005 0.01367 0.01762
Se4 0.00318 -0.00213 -0.00423
Se5 -0.00125 0.00004 -0.00064
Se6 -0.00101 0.00014 -0.00245
Se7 0.00066 0.00481 0.00186
Se8 -0.00360 -0.00286 -0.00361
Se9 -0.00155 0.00418 0.00048
Se10 0.00043 -0.00100 -0.00216
Se11 -0.00276 0.00017 0.00165
Se12 0.00243 -0.00023 -0.00292
Sr1 0.00066 0.00029 0.00001
Sr2 -0.00196 -0.00173 0.00179
Sr3 -0.00102 -0.00060 0.00091
Sr4 -0.00042 -0.00052 0.00082
Ba1 0.00149 0.00446 0.00042
Ba2 0.01234 -0.00259 0.00151
Ba3 0.00039 0.00082 -0.00095
Ba4 -0.00290 -0.00247 -0.00168
Ba5 0.01003 0.00607 -0.00399
Ba6 0.00007 -0.00025 -0.00055
Pb1 0.00655 0.00059 0.00092
Pb2 0.00021 -0.00032 -0.00043

O5 moved by -0.01500 0.00002 0.00001
O1 0.00095 -0.00076 0.00183
O2 0.00254 0.02035 0.03862
O3 -0.00142 0.00312 -0.00112
O4 -0.00111 0.00072 -0.00036
O5 0.08421 -0.00956 -0.03563
O6 -0.00186 0.00099 0.00034
O7 0.00007 -0.00039 0.00050
O8 -0.00085 -0.00490 -0.00173
O9 -0.00150 0.00085 0.00306
O10 -0.00503 0.00020 -0.00035
O11 0.00169 0.00102 -0.00044
O12 0.00084 -0.00166 0.00043
O13 -0.00807 -0.00018 0.00026
O14 -0.00139 0.00075 0.00005
O15 0.00025 0.00066 -0.00111
O16 0.01005 0.00382 0.01101
O17 -0.00051 -0.00020 -0.00244
O18 -0.00031 -0.00031 0.00022
O19 0.00033 0.00071 -0.00090
O20 -0.00003 -0.00101 -0.00229
O21 -0.00006 -0.00027 0.00136
O22 0.00050 -0.00020 -0.00027
O23 0.00206 -0.00121 -0.00045
O24 0.00011 0.00063 0.00018
O25 -0.00105 0.00071 -0.00053
O26 -0.00501 0.00367 0.00288
O27 0.00089 0.00052 -0.00063
O28 -0.00043 -0.00404 0.00236
O29 -0.00098 0.00064 -0.00007
O30 0.00202 -0.00007 0.00068
O31 -0.00022 0.00016 -0.00131
O32 0.00080 -0.00029 0.00003
O33 0.00193 0.00044 -0.00288
O34 -0.00049 -0.00053 -0.00134
O35 -0.00170 -0.00047 0.00095
O36 -0.00261 0.00064 -0.00220
Se1 -0.00010 0.00095 0.00017
Se2 0.00280 -0.00322 -0.00148
Se3 -0.05811 -0.01317 -0.01906
Se4 -0.00033 0.00182 0.00001
Se5 -0.00176 0.00003 0.00037
Se6 -0.00072 0.00004 -0.00115
Se7 0.00101 0.00446 0.00027
Se8 0.00428 0.00103 0.00420
Se9 0.00143 -0.00094 0.00182
Se10 -0.00293 0.00061 0.00174
Se11 0.00518 -0.00160 0.00094
Se12 -0.00162 0.00029 -0.00037
Sr1 -0.00098 -0.00089 -0.00022
Sr2 0.00160 0.00190 -0.00102
Sr3 0.00121 -0.00031 -0.00018
Sr4 0.00110 0.00013 0.00085
Ba1 -0.00010 -0.00215 0.00018
Ba2 -0.01197 0.00082 -0.00096
Ba3 0.00152 0.00126 0.00036
Ba4 0.00154 0.00074 0.00020
Ba5 -0.00918 -0.00531 0.00565
Ba6 -0.00174 -0.00039 -0.00100
Pb1 -0.00518 0.00150 0.00007
Pb2 -0.00159 -0.00217 -0.00011

O5 moved by -0.00216 0.01484 -0.00003
O1 0.00074 0.00045 0.00478
O2 -0.01582 0.00265 0.01796
O3 -0.00050 0.00502 -0.00132
O4 -0.00233 0.00096 0.00058
O5 0.02261 -0.10463 -0.09888
O6 -0.00093 -0.00020 -0.00009
O7 -0.00124 0.00227 0.00133
O8 0.00379 0.00271 0.00457
O9 -0.00088 0.00179 0.00218
O10 0.00010 -0.00184 -0.00011
O11 -0.00596 0.01473 0.00014
O12 0.00088 0.00927 -0.00154
O13 -0.00299 -0.00162 -0.00090
O14 -0.00110 0.00145 0.00129
O15 -0.00199 0.00156 -0.00506
O16 -0.00389 -0.02509 -0.02509
O17 -0.00001 0.00047 -0.00127
O18 -0.00098 0.00144 0.00010
O19 0.00221 0.00103 -0.00556
O20 0.00145 -0.00237 -0.00158
O21 0.00020 -0.00025 0.00070
O22 -0.00034 0.00154 0.00144
O23 0.00248 -0.00221 -0.00097
O24 -0.00020 0.00083 -0.00038
O25 -0.00110 0.00071 0.00315
O26 -0.00511 0.00002 0.00322
O27 0.00075 0.00001 -0.00073
O28 -0.00029 -0.00376 0.00306
O29 -0.00050 0.00105 0.00096
O30 0.00045 -0.00095 -0.00077
O31 -0.00059 -0.00057 -0.00140
O32 0.00044 0.00080 0.00234
O33 -0.00089 -0.00076 -0.00294
O34 -0.00036 -0.00169 0.00156
O35 0.00173 0.00059 -0.00194
O36 0.00067 -0.00175 -0.00005
Se1 0.00800 -0.00740 0.00264
Se2 0.00100 -0.00427 -0.00045
Se3 0.00048 0.10161 0.10846
Se4 0.00023 0.00080 -0.00582
Se5 -0.00134 0.00190 0.00351
Se6 -0.00051 -0.00319 0.00057
Se7 0.00116 0.00370 -0.00144
Se8 0.00102 0.00534 0.00286
Se9 -0.00073 0.00142 0.00164
Se10 -0.00181 0.00102 0.00137
Se11 0.00386 -0.00014 -0.00022
Se12 0.00084 -0.00106 -0.00540
Sr1 -0.00026 -0.00261 -0.00159
Sr2 0.00150 0.00344 -0.00182
Sr3 -0.00025 -0.00143 0.00142
Sr4 0.00001 -0.00160 -0.00058
Ba1 0.00135 -0.00569 0.00114
Ba2 -0.00608 0.00585 0.00056
Ba3 0.00103 0.00155 -0.00060
Ba4 -0.00303 -0.00343 -0.00120
Ba5 0.00445 0.00882 -0.00376
Ba6 -0.00065 -0.00051 -0.00286
Pb1 -0.00037 -0.00882 0.00248
Pb2 -0.00042 0.00097 0.00030

O5 moved by 0.00216 -0.01484 0.00003
O1 -0.00322 -0.00101 -0.00331
O2 0.01598 -0.00281 -0.01946
O3 -0.00090 0.00137 -0.00062
O4 0.00198 0.00040 -0.00127
O5 -0.02288 0.10527 0.10272
O6 0.00120 -0.00273 0.00106
O7 0.00104 -0.00106 -0.00082
O8 -0.00416 -0.00197 -0.00235
O9 -0.00049 -0.00018 0.00285
O10 0.00012 0.00303 -0.00080
O11 0.00958 -0.01613 -0.00123
O12 -0.00065 -0.01010 0.00238
O13 0.00105 0.00265 0.00094
O14 0.00003 -0.00014 -0.00097
O15 0.00212 -0.00127 0.00363
O16 0.00408 0.02277 0.02725
O17 0.00137 -0.00250 -0.00655
O18 0.00083 -0.00159 0.00068
O19 -0.00301 -0.00065 0.00591
O20 -0.00043 0.00233 0.00122
O21 -0.00012 0.00006 0.00290
O22 -0.00019 -0.00126 -0.00119
O23 0.00137 0.00036 0.00048
O24 0.00014 -0.00019 0.00105
O25 -0.00191 0.00089 -0.00116
O26 0.00395 0.00016 -0.00287
O27 0.00030 0.00031 0.00052
O28 -0.00036 -0.00402 0.00130
O29 0.00062 -0.00034 -0.00280
O30 -0.00007 0.00089 0.00046
O31 0.00023 0.00035 -0.00098
O32 0.00030 -0.00145 -0.00200
O33 0.00053 -0.00022 0.00361
O34 -0.00137 0.00267 -0.00141
O35 0.00021 -0.00091 0.00009
O36 -0.00010 -0.00086 0.00162
Se1 -0.00926 0.00759 -0.00232
Se2 -0.00076 -0.00098 -0.00165
Se3 0.00154 -0.10110 -0.11412
Se4 0.00257 -0.00103 0.00159
Se5 -0.00169 -0.00184 -0.00373
Se6 -0.00121 0.00334 -0.00413
Se7 0.00050 0.00556 0.00356
Se8 -0.00027 -0.00717 -0.00243
Se9 0.00059 0.00175 0.00072
Se10 -0.00070 -0.00141 -0.00173
Se11 -0.00139 -0.00123 0.00280
Se12 -0.00004 0.00112 0.00211
Sr1 -0.00009 0.00196 0.00134
Sr2 -0.00189 -0.00326 0.00256
Sr3 0.00045 0.00055 -0.00068
Sr4 0.00068 0.00120 0.00224
Ba1 -0.00001 0.00794 -0.00050
Ba2 0.00516 -0.00734 -0.00038
Ba3 0.00088 0.00055 0.00003
Ba4 0.00169 0.00167 -0.00030
Ba5 -0.00354 -0.00781 0.00524
Ba6 -0.00102 -0.00011 0.00130
Pb1 0.00156 0.01143 -0.00155
Pb2 -0.00092 -0.00345 -0.00080

O5 moved by -0.00063 -0.00457 0.01427
O1 -0.00338 0.00052 -0.00042
O2 -0.02387 0.01057 -0.00249
O3 -0.00089 0.00298 -0.00107
O4 0.00003 0.00281 -0.00184
O5 0.03240 -0.05536 -0.34330
O6 -0.00005 -0.00291 -0.00104
O7 0.00044 -0.00242 -0.00115
O8 0.00078 0.00361 0.00012
O9 -0.00124 0.00019 0.00001
O10 -0.00037 0.00327 -0.00584
O11 0.00370 -0.00240 -0.00131
O12 0.00060 -0.00207 -0.00380
O13 -0.00158 0.00093 -0.00250
O14 -0.00136 0.00141 0.00152
O15 0.00021 -0.00009 -0.00189
O16 -0.00190 -0.01658 0.04282
O17 -0.00035 0.00072 -0.00076
O18 0.00021 0.00029 0.00030
O19 -0.00011 -0.00018 -0.00196
O20 0.00164 -0.00087 -0.00295
O21 0.00040 -0.00104 0.00234
O22 -0.00018 0.00170 0.00169
O23 0.00084 -0.00272 0.00046
O24 -0.00098 -0.00147 0.00152
O25 -0.00094 0.00170 0.00401
O26 -0.00780 0.00702 0.00211
O27 -0.00045 -0.00408 0.00615
O28 -0.00066 -0.00488 0.00382
O29 -0.00085 0.00208 0.00207
O30 0.00018 -0.00013 0.00449
O31 0.00156 -0.00022 0.00316
O32 0.00067 0.00103 0.00375
O33 0.00344 -0.00270 0.01116
O34 0.00061 0.00319 0.00227
O35 -0.00067 -0.00208 0.00543
O36 -0.00174 -0.00313 0.00440
Se1 -0.00235 0.00202 0.00196
Se2 0.00046 -0.00127 0.00095
Se3 0.00303 0.07566 0.28381
Se4 0.00195 -0.00430 -0.00296
Se5 0.00044 0.00576 -0.00100
Se6 -0.00150 -0.00002 -0.00162
Se7 0.00162 0.00423 -0.00226
Se8 0.00097 -0.00502 0.00677
Se9 0.00144 0.00367 -0.00405
Se10 -0.00131 0.00176 -0.01053
Se11 0.00515 -0.00452 0.00145
Se12 0.00102 -0.00209 -0.00691
Sr1 -0.00045 0.00167 -0.00146
Sr2 0.00654 0.00203 -0.00482
Sr3 0.00066 -0.00007 0.00264
Sr4 -0.00012 -0.00031 -0.00153
Ba1 0.00144 -0.00383 0.00285
Ba2 -0.00457 -0.00068 0.00654
Ba3 0.00106 0.00087 -0.00306
Ba4 -0.00310 -0.00329 0.00074
Ba5 -0.00220 -0.00245 0.00510
Ba6 -0.00085 -0.00255 -0.00470
Pb1 0.00066 -0.00797 0.01103
Pb2 -0.00833 0.00199 -0.01020

O5 moved by 0.00063 0.00457 -0.01427
O1 0.00084 -0.00107 0.00177
O2 0.02421 -0.01103 0.00154
O3 -0.00052 0.00338 -0.00087
O4 -0.00031 -0.00140 0.00109
O5 -0.03402 0.06775 0.36758
O6 0.00032 -0.00005 0.00200
O7 -0.00061 0.00355 0.00155
O8 -0.00127 -0.00291 0.00199
O9 -0.00013 0.00140 0.00501
O10 0.00064 -0.00205 0.00490
O11 0.00009 0.00055 0.00018
O12 -0.00030 0.00129 0.00468
O13 -0.00029 0.00014 0.00257
O14 0.00030 -0.00011 -0.00121
O15 -0.00004 0.00038 0.00058
O16 0.00199 0.01440 -0.04232
O17 0.00170 -0.00277 -0.00707
O18 -0.00035 -0.00045 0.00051
O19 -0.00074 0.00058 0.00248
O20 -0.00061 0.00085 0.00267
O21 -0.00034 0.00088 0.00131
O22 -0.00035 -0.00145 -0.00144
O23 0.00300 0.00092 -0.00093
O24 0.00094 0.00213 -0.00082
O25 -0.00207 -0.00013 -0.00205
O26 0.00664 -0.00678 -0.00183
O27 0.00151 0.00438 -0.00637
O28 0.00001 -0.00292 0.00053
O29 0.00097 -0.00137 -0.00394
O30 0.00020 0.00010 -0.00477
O31 -0.00196 0.00001 -0.00554
O32 0.00008 -0.00171 -0.00345
O33 -0.00374 0.00165 -0.01040
O34 -0.00232 -0.00213 -0.00213
O35 0.00257 0.00171 -0.00727
O36 0.00228 0.00055 -0.00283
Se1 0.00090 -0.00173 -0.00154
Se2 -0.00022 -0.00394 -0.00304
Se3 0.00053 -0.08551 -0.30931
Se4 0.00087 0.00397 -0.00119
Se5 -0.00351 -0.00580 0.00066
Se6 -0.00022 0.00021 -0.00202
Se7 0.00004 0.00505 0.00440
Se8 -0.00031 0.00311 -0.00640
Se9 -0.00154 -0.00050 0.00641
Se10 -0.00120 -0.00219 0.01013
Se11 -0.00270 0.00310 0.00120
Se12 -0.00023 0.00220 0.00367
Sr1 0.00011 -0.00225 0.00128
Sr2 -0.00703 -0.00185 0.00556
Sr3 -0.00048 -0.00080 -0.00193
Sr4 0.00081 -0.00005 0.00323
Ba1 -0.00007 0.00616 -0.00228
Ba2 0.00356 -0.00095 -0.00639
Ba3 0.00084 0.00120 0.00249
Ba4 0.00178 0.00154 -0.00227
Ba5 0.00270 0.00299 -0.00322
Ba6 -0.00082 0.00190 0.00317
Pb1 0.00067 0.01035 -0.01004
Pb2 0.00716 -0.00450 0.00975

O6 moved by 0.01500 -0.00002 -0.00001
O1 -0.00373 0.00052 0.00101
O2 0.00407 -0.00402 0.00345
O3 -0.01096 -0.02691 0.01390
O4 0.00137 -0.00184 0.00019
O5 0.00180 0.00049 0.00048
O6 -0.40145 0.12995 0.02106
O7 0.00742 -0.00071 -0.00071
O8 -0.00111 -0.00341 0.00106
O9 -0.00379 -0.01552 -0.02781
O10 -0.00002 0.00525 -0.00191
O11 0.01410 0.00545 0.00152
O12 0.00674 0.00011 0.00090
O13 -0.00278 -0.00054 0.00044
O14 -0.00177 0.00088 0.00025
O15 0.00106 0.00001 -0.00066
O16 0.00092 -0.00314 0.00211
O17 -0.00105 -0.00095 -0.00329
O18 0.00374 -0.00144 -0.00134
O19 -0.00229 0.00020 -0.00084
O20 0.00061 0.00038 -0.00132
O21 0.00089 -0.00054 0.00082
O22 0.00157 -0.00023 0.00077
O23 0.00103 -0.00138 -0.00116
O24 -0.00108 0.00157 0.00072
O25 0.00054 0.00074 0.00104
O26 0.00012 -0.00021 0.00034
O27 0.00076 0.00087 -0.00237
O28 -0.00245 -0.00318 0.00222
O29 0.00042 -0.00035 -0.00055
O30 0.00419 -0.00169 -0.00145
O31 -0.00071 0.00006 -0.00069
O32 0.00305 0.00098 -0.00184
O33 0.00589 -0.00775 -0.01177
O34 -0.00225 -0.00307 -0.00004
O35 -0.00025 0.00177 0.00239
O36 -0.00127 -0.00032 0.00033
Se1 -0.01343 0.00270 0.00289
Se2 0.39384 -0.09145 -0.00165
Se3 -0.00384 0.00266 -0.00269
Se4 0.00552 0.00559 -0.00293
Se5 -0.00104 -0.00013 0.00109
Se6 -0.00389 0.00090 -0.00147
Se7 0.00210 0.00381 0.00051
Se8 0.00123 -0.00236 0.00184
Se9 0.00445 -0.00027 0.00144
Se10 -0.00250 0.00171 0.00659
Se11 0.00101 0.00150 0.00032
Se12 -0.00105 0.00104 -0.00091
Sr1 0.00249 -0.00638 0.00369
Sr2 0.00144 0.00061 0.00027
Sr3 -0.00114 0.00801 0.00313
Sr4 -0.00432 0.00132 -0.00531
Ba1 0.00535 -0.00236 -0.00624
Ba2 0.00298 0.00905 0.00003
Ba3 0.00164 0.00183 0.00029
Ba4 -0.00459 -0.00489 0.00440
Ba5 -0.00657 -0.00355 -0.00158
Ba6 -0.00120 -0.00019 -0.00130
Pb1 0.00078 0.00032 0.00075
Pb2 -0.00262 -0.00148 -0.00041

O6 moved by -0.01500 0.00002 0.00001
O1 0.00120 -0.00109 0.00037
O2 -0.00387 0.00377 -0.00456
O3 0.00918 0.03278 -0.01555
O4 -0.00166 0.00318 -0.00090
O5 -0.00221 0.00207 0.00119
O6 0.37146 -0.11921 -0.01884
O7 -0.00752 0.00185 0.00120
O8 0.00066 0.00406 0.00112
O9 0.00230 0.01685 0.03226
O10 0.00018 -0.00410 0.00103
O11 -0.01037 -0.00729 -0.00266
O12 -0.00645 -0.00091 -0.00003
O13 0.00086 0.00157 -0.00038
O14 0.00070 0.00042 0.00005
O15 -0.00090 0.00029 -0.00071
O16 -0.00088 0.00079 0.00014
O17 0.00240 -0.00110 -0.00456
O18 -0.00386 0.00127 0.00212
O19 0.00144 0.00019 0.00127
O20 0.00041 -0.00040 0.00099
O21 -0.00082 0.00035 0.00279
O22 -0.00209 0.00049 -0.00052
O23 0.00281 -0.00045 0.00067
O24 0.00103 -0.00093 -0.00005
O25 -0.00355 0.00086 0.00092
O26 -0.00121 0.00037 -0.00005
O27 0.00030 -0.00054 0.00214
O28 0.00181 -0.00457 0.00213
O29 -0.00029 0.00105 -0.00132
O30 -0.00382 0.00166 0.00116
O31 0.00030 -0.00031 -0.00178
O32 -0.00231 -0.00165 0.00216
O33 -0.00625 0.00684 0.01251
O34 0.00050 0.00402 0.00017
O35 0.00211 -0.00207 -0.00424
O36 0.00181 -0.00232 0.00120
Se1 0.01193 -0.00234 -0.00250
Se2 -0.36241 0.07369 -0.00179
Se3 0.00580 -0.00314 -0.00104
Se4 -0.00266 -0.00578 -0.00126
Se5 -0.00201 0.00014 -0.00135
Se6 0.00216 -0.00071 -0.00211
Se7 -0.00043 0.00546 0.00164
Se8 -0.00047 0.00053 -0.00145
Se9 -0.00445 0.00344 0.00103
Se10 -0.00003 -0.00209 -0.00688
Se11 0.00145 -0.00286 0.00228
Se12 0.00185 -0.00097 -0.00235
Sr1 -0.00309 0.00549 -0.00357
Sr2 -0.00190 -0.00046 0.00051
Sr3 0.00132 -0.00882 -0.00241
Sr4 0.00500 -0.00170 0.00694
Ba1 -0.00406 0.00464 0.00672
Ba2 -0.00410 -0.01057 0.00004
Ba3 0.00026 0.00029 -0.00083
Ba4 0.00329 0.00312 -0.00586
Ba5 0.00768 0.00449 0.00283
Ba6 -0.00047 -0.00042 -0.00022
Pb1 0.00057 0.00182 0.00016
Pb2 0.00137 -0.00103 -0.00002

O6 moved by -0.00216 0.01484 -0.00003
O1 -0.00184 0.00211 0.00067
O2 -0.00440 0.00080 -0.00534
O3 -0.03969 0.02347 -0.01447
O4 -0.00097 0.00460 -0.00085
O5 -0.00300 0.00230 -0.00043
O6 0.17491 -0.15283 -0.00629
O7 -0.00078 -0.00110 0.00019
O8 -0.00083 0.00741 0.00212
O9 -0.02075 0.00196 0.01738
O10 0.00392 0.00164 -0.00229
O11 0.00581 0.00020 0.00027
O12 -0.00174 -0.00334 0.00040
O13 0.00047 0.00269 -0.00160
O14 -0.00013 0.00111 -0.00005
O15 -0.00005 0.00151 -0.00081
O16 -0.00053 0.00091 0.00003
O17 0.00098 -0.00192 -0.00439
O18 -0.00229 0.00108 0.00176
O19 0.00038 0.00170 0.00183
O20 0.00079 -0.00067 -0.00167
O21 -0.00018 0.00077 0.00299
O22 -0.00009 -0.00046 0.00053
O23 0.00147 0.00008 0.00040
O24 0.00013 0.00079 0.00081
O25 -0.00164 -0.00049 0.00042
O26 -0.00077 0.00148 0.00015
O27 0.00038 -0.00181 0.00104
O28 -0.00010 -0.00414 0.00069
O29 0.00015 0.00179 -0.00055
O30 -0.00170 0.00121 0.00117
O31 0.00030 0.00002 0.00020
O32 0.00042 -0.00001 -0.00170
O33 -0.00532 0.00086 0.00934
O34 -0.00081 0.00490 0.00143
O35 0.00278 -0.00258 -0.00162
O36 0.00193 -0.00266 0.00464
Se1 0.00066 0.00405 -0.00001
Se2 -0.11731 0.09076 -0.00134
Se3 0.00448 -0.00187 -0.00001
Se4 0.00107 -0.00733 -0.00276
Se5 -0.00113 -0.00130 -0.00156
Se6 0.00058 -0.00134 -0.00240
Se7 0.00035 0.00386 0.00184
Se8 -0.00064 -0.00304 0.00266
Se9 -0.00285 0.00643 -0.00200
Se10 -0.00060 -0.00060 -0.00559
Se11 0.00098 -0.00451 0.00182
Se12 0.00080 0.00161 -0.00029
Sr1 -0.00011 0.00852 -0.00273
Sr2 -0.00051 0.00018 0.00171
Sr3 0.00116 -0.00747 -0.00205
Sr4 0.00357 -0.00037 0.00553
Ba1 -0.00027 0.00881 0.00449
Ba2 -0.00016 0.01131 0.00072
Ba3 0.00079 -0.00051 -0.00173
Ba4 0.00082 0.00304 -0.00227
Ba5 0.00144 0.00199 0.00059
Ba6 -0.00065 -0.00156 -0.00110
Pb1 0.00095 -0.00288 0.00019
Pb2 -0.00064 -0.00112 -0.00012

O6 moved by 0.00216 -0.01484 0.00003
O1 -0.00072 -0.00263 0.00071
O2 0.00448 -0.00107 0.00415
O3 0.03953 -0.01775 0.01299
O4 0.00069 -0.00319 0.00012
O5 0.00251 0.00026 0.00207
O6 -0.18189 0.14916 0.00693
O7 0.00057 0.00229 0.00026
O8 0.00036 -0.00656 0.00009
O9 0.01977 -0.00016 -0.01242
O10 -0.00363 -0.00045 0.00135
O11 -0.00211 -0.00187 -0.00137
O12 0.00198 0.00252 0.00052
O13 -0.00234 -0.00161 0.00162
O14 -0.00094 0.00020 0.00036
O15 0.00021 -0.00117 -0.00057
O16 0.00056 -0.00322 0.00220
O17 0.00038 -0.00015 -0.00345
O18 0.00212 -0.00123 -0.00095
O19 -0.00121 -0.00128 -0.00138
O20 0.00024 0.00064 0.00130
O21 0.00025 -0.00093 0.00065
O22 -0.00043 0.00071 -0.00028
O23 0.00235 -0.00188 -0.00088
O24 -0.00018 -0.00013 -0.00011
O25 -0.00137 0.00208 0.00155
O26 -0.00030 -0.00131 0.00014
O27 0.00067 0.00212 -0.00126
O28 -0.00055 -0.00364 0.00364
O29 -0.00002 -0.00107 -0.00131
O30 0.00205 -0.00123 -0.00147
O31 -0.00069 -0.00026 -0.00262
O32 0.00033 -0.00066 0.00199
O33 0.00487 -0.00185 -0.00856
O34 -0.00094 -0.00384 -0.00125
O35 -0.00084 0.00222 -0.00028
O36 -0.00132 0.00001 -0.00298
Se1 -0.00202 -0.00380 0.00034
Se2 0.12356 -0.09661 -0.00113
Se3 -0.00246 0.00139 -0.00369
Se4 0.00178 0.00698 -0.00148
Se5 -0.00191 0.00127 0.00128
Se6 -0.00228 0.00149 -0.00121
Se7 0.00131 0.00540 0.00031
Se8 0.00136 0.00117 -0.00221
Se9 0.00273 -0.00315 0.00432
Se10 -0.00190 0.00019 0.00521
Se11 0.00146 0.00308 0.00078
Se12 -0.00001 -0.00150 -0.00294
Sr1 -0.00041 -0.00916 0.00274
Sr2 0.00006 -0.00002 -0.00090
Sr3 -0.00097 0.00649 0.00278
Sr4 -0.00287 -0.00005 -0.00382
Ba1 0.00160 -0.00634 -0.00387
Ba2 -0.00097 -0.01138 -0.00058
Ba3 0.00112 0.00260 0.00114
Ba4 -0.00210 -0.00471 0.00072
Ba5 -0.00031 -0.00087 0.00071
Ba6 -0.00102 0.00093 -0.00044
Pb1 0.00043 0.00493 0.00073
Pb2 -0.00062 -0.00140 -0.00031

O6 moved by -0.00063 -0.00457 0.01427
O1 -0.00071 -0.00271 0.00015
O2 0.00496 -0.00431 0.00177
O3 0.02881 -0.01049 -0.00308
O4 0.00056 -0.00060 -0.00091
O5 0.00059 0.00050 -0.00042
O6 -0.00113 0.03089 -0.08247
O7 -0.00072 0.00028 -0.00255
O8 -0.00013 -0.00148 -0.00020
O9 -0.03118 0.01335 -0.00009
O10 -0.00275 -0.00161 -0.00041
O11 0.00122 -0.00090 -0.00389
O12 0.00171 0.00111 -0.00153
O13 -0.00097 0.00013 0.00025
O14 -0.00044 0.00030 0.00135
O15 0.00007 0.00066 -0.00076
O16 0.00083 -0.00311 0.00247
O17 0.00000 -0.00137 0.00040
O18 -0.00095 0.00084 0.00137
O19 -0.00051 0.00203 0.00033
O20 0.00044 -0.00036 0.00145
O21 0.00013 0.00080 0.00327
O22 0.00097 -0.00255 0.00381
O23 0.00115 -0.00042 0.00037
O24 -0.00066 0.00191 0.00195
O25 -0.00144 0.00038 0.00236
O26 -0.00016 -0.00012 -0.00019
O27 -0.00001 0.00049 0.00146
O28 0.00000 -0.00686 0.00568
O29 0.00016 -0.00014 -0.00106
O30 -0.00135 0.00073 0.00072
O31 0.00223 0.00221 0.00313
O32 -0.00140 -0.00161 0.00503
O33 -0.00367 0.00436 0.00325
O34 -0.00074 -0.00068 -0.00044
O35 0.00375 0.00038 -0.00123
O36 0.00132 0.00126 -0.00046
Se1 -0.00124 -0.00114 0.00446
Se2 0.01000 -0.02537 0.05297
Se3 -0.00263 0.00264 -0.00138
Se4 0.00090 0.00298 -0.00142
Se5 -0.00104 -0.00152 -0.00095
Se6 -0.00052 -0.00117 -0.00258
Se7 0.00115 0.00648 -0.00369
Se8 0.00020 0.00065 -0.00166
Se9 -0.00619 -0.00126 0.00248
Se10 -0.00015 -0.00179 -0.00282
Se11 0.00103 0.00019 0.00148
Se12 0.00073 0.00180 -0.00633
Sr1 -0.00207 -0.00462 0.00923
Sr2 0.00038 0.00117 -0.00249
Sr3 0.00015 -0.00161 0.00284
Sr4 -0.00141 0.00075 -0.00176
Ba1 0.00080 0.00187 0.00955
Ba2 -0.00090 -0.00369 0.00561
Ba3 0.00117 -0.00008 -0.00158
Ba4 0.00086 0.00016 -0.00298
Ba5 0.00068 -0.00037 0.00272
Ba6 -0.00086 -0.00023 -0.00194
Pb1 0.00060 0.00182 0.00230
Pb2 -0.00163 -0.00095 -0.00291

O6 moved by 0.00063 0.00457 -0.01427
O1 -0.00179 0.00215 0.00122
O2 -0.00488 0.00409 -0.00288
O3 -0.02974 0.01659 0.00089
O4 -0.00086 0.00200 0.00018
O5 -0.00103 0.00207 0.00211
O6 0.00440 -0.03318 0.08343
O7 0.00046 0.00091 0.00298
O8 -0.00032 0.00222 0.00239
O9 0.03020 -0.01208 0.00524
O10 0.00302 0.00281 -0.00050
O11 0.00251 -0.00081 0.00279
O12 -0.00149 -0.00193 0.00246
O13 -0.00094 0.00093 -0.00019
O14 -0.00060 0.00099 -0.00105
O15 0.00008 -0.00035 -0.00060
O16 -0.00079 0.00078 -0.00022
O17 0.00138 -0.00069 -0.00827
O18 0.00077 -0.00100 -0.00055
O19 -0.00031 -0.00163 0.00014
O20 0.00059 0.00033 -0.00178
O21 -0.00007 -0.00097 0.00037
O22 -0.00153 0.00284 -0.00358
O23 0.00268 -0.00139 -0.00084
O24 0.00063 -0.00129 -0.00127
O25 -0.00160 0.00121 -0.00039
O26 -0.00092 0.00029 0.00048
O27 0.00106 -0.00014 -0.00168
O28 -0.00063 -0.00094 -0.00134
O29 -0.00003 0.00086 -0.00083
O30 0.00171 -0.00077 -0.00105
O31 -0.00255 -0.00238 -0.00546
O32 0.00210 0.00092 -0.00468
O33 0.00325 -0.00531 -0.00257
O34 -0.00099 0.00173 0.00057
O35 -0.00176 -0.00073 -0.00071
O36 -0.00071 -0.00384 0.00200
Se1 -0.00007 0.00140 -0.00413
Se2 -0.01256 0.02089 -0.05516
Se3 0.00464 -0.00312 -0.00239
Se4 0.00189 -0.00331 -0.00276
Se5 -0.00201 0.00153 0.00067
Se6 -0.00116 0.00134 -0.00103
Se7 0.00049 0.00281 0.00585
Se8 0.00057 -0.00252 0.00208
Se9 0.00594 0.00442 0.00001
Se10 -0.00233 0.00135 0.00249
Se11 0.00142 -0.00161 0.00114
Se12 0.00007 -0.00174 0.00308
Sr1 0.00104 0.00342 -0.00860
Sr2 -0.00083 -0.00102 0.00327
Sr3 0.00005 0.00064 -0.00215
Sr4 0.00214 -0.00116 0.00353
Ba1 0.00019 0.00020 -0.00973
Ba2 -0.00013 0.00205 -0.00551
Ba3 0.00074 0.00215 0.00102
Ba4 -0.00215 -0.00183 0.00142
Ba5 0.00045 0.00147 -0.00140
Ba6 -0.00081 -0.00039 0.00044
Pb1 0.00076 0.00026 -0.00141
Pb2 0.00036 -0.00157 0.00246

O7 moved by 0.01500 -0.00002 -0.00001
O1 0.00086 -0.00229 0.00060
O2 0.00024 0.00003 -0.00041
O3 0.00538 0.00340 0.00013
O4 -0.00090 0.00357 -0.00050
O5 -0.00038 0.00010 0.00100
O6 0.00756 -0.00107 0.00030
O7 -0.08750 0.00934 0.03912
O8 0.00080 0.00055 0.00078
O9 -0.00003 0.00190 0.00479
O10 -0.00001 -0.00041 0.00026
O11 0.00340 -0.02458 -0.04307
O12 -0.01017 -0.00476 -0.01196
O13 -0.00070 0.00069 0.00019
O14 0.00215 0.00107 -0.00142
O15 -0.00085 0.00076 -0.00050
O16 -0.00010 -0.00118 0.00076
O17 0.00102 -0.00126 -0.00390
O18 -0.00068 0.00024 0.00234
O19 0.00064 -0.00045 -0.00117
O20 0.00045 0.00006 0.00024
O21 -0.00040 -0.00007 0.00212
O22 -0.00078 -0.00053 0.00095
O23 0.00275 -0.00097 -0.00019
O24 0.00020 0.00052 0.00018
O25 -0.00353 0.00101 0.00017
O26 -0.00167 -0.00057 0.00038
O27 0.00047 0.00057 0.00118
O28 0.00223 -0.00543 0.00466
O29 -0.00042 0.00145 -0.00131
O30 -0.00177 0.00040 -0.00031
O31 0.00083 -0.00065 -0.00259
O32 -0.00114 -0.00165 0.00563
O33 0.00196 0.00560 0.00380
O34 -0.00016 0.00057 0.00023
O35 0.00598 -0.00438 -0.00543
O36 0.00113 -0.00193 0.00081
Se1 0.05936 0.01402 0.02088
Se2 -0.00443 -0.00320 -0.00596
Se3 0.00095 -0.00022 -0.00176
Se4 -0.00121 -0.00019 -0.00183
Se5 -0.00169 0.00004 0.00068
Se6 0.00134 -0.00051 -0.00318
Se7 -0.00076 0.00679 0.00052
Se8 0.00049 -0.00060 -0.00037
Se9 -0.00428 0.00301 0.00174
Se10 0.00042 -0.00157 -0.00276
Se11 0.00200 -0.00210 0.00184
Se12 0.00249 -0.00089 -0.00394
Sr1 0.00500 -0.00029 -0.00134
Sr2 -0.00100 -0.00010 0.00000
Sr3 -0.00201 -0.00234 -0.00070
Sr4 0.01172 0.00493 -0.00309
Ba1 -0.00145 -0.00029 0.00134
Ba2 -0.00198 -0.00075 0.00040
Ba3 0.00012 0.00078 -0.00027
Ba4 0.00001 0.00005 -0.00137
Ba5 0.00650 -0.00185 0.00113
Ba6 -0.00016 0.00031 -0.00075
Pb1 0.00088 0.00651 0.00040
Pb2 0.00082 -0.00118 0.00050

O7 moved by -0.01500 0.00002 0.00001
O1 -0.00340 0.00170 0.00076
O2 -0.00011 -0.00032 -0.00068
O3 -0.00691 0.00295 -0.00212
O4 0.00064 -0.00215 -0.00025
O5 -0.00007 0.00245 0.00066
O6 -0.00738 -0.00189 0.00061
O7 0.08638 -0.00786 -0.04168
O8 -0.00126 0.00017 0.00139
O9 -0.00128 -0.00035 0.00016
O10 0.00025 0.00161 -0.00117
O11 0.00060 0.02232 0.04123
O12 0.01026 0.00374 0.01309
O13 -0.00120 0.00037 -0.00013
O14 -0.00321 0.00020 0.00175
O15 0.00100 -0.00043 -0.00086
O16 0.00013 -0.00118 0.00151
O17 0.00034 -0.00080 -0.00391
O18 0.00054 -0.00039 -0.00150
O19 -0.00149 0.00086 0.00162
O20 0.00058 -0.00009 -0.00057
O21 0.00046 -0.00008 0.00154
O22 0.00024 0.00077 -0.00067
O23 0.00108 -0.00084 -0.00029
O24 -0.00025 0.00012 0.00051
O25 0.00053 0.00058 0.00182
O26 0.00058 0.00073 -0.00010
O27 0.00058 -0.00022 -0.00139
O28 -0.00285 -0.00240 -0.00023
O29 0.00055 -0.00076 -0.00060
O30 0.00213 -0.00042 0.00000
O31 -0.00120 0.00045 0.00022
O32 0.00187 0.00096 -0.00529
O33 -0.00234 -0.00652 -0.00310
O34 -0.00159 0.00044 -0.00009
O35 -0.00407 0.00411 0.00363
O36 -0.00053 -0.00065 0.00077
Se1 -0.06077 -0.01285 -0.01804
Se2 0.00462 -0.00199 0.00401
Se3 0.00106 -0.00019 -0.00200
Se4 0.00403 -0.00005 -0.00237
Se5 -0.00135 -0.00004 -0.00097
Se6 -0.00303 0.00066 -0.00047
Se7 0.00242 0.00253 0.00158
Se8 0.00026 -0.00128 0.00079
Se9 0.00413 0.00013 0.00061
Se10 -0.00290 0.00114 0.00240
Se11 0.00045 0.00070 0.00080
Se12 -0.00170 0.00100 0.00064
Sr1 -0.00399 -0.00043 0.00151
Sr2 0.00056 0.00025 0.00076
Sr3 0.00214 0.00144 0.00143
Sr4 -0.01135 -0.00569 0.00527
Ba1 0.00290 0.00264 -0.00078
Ba2 0.00098 -0.00087 -0.00031
Ba3 0.00177 0.00130 -0.00031
Ba4 -0.00139 -0.00175 -0.00020
Ba5 -0.00539 0.00289 0.00023
Ba6 -0.00150 -0.00092 -0.00078
Pb1 0.00051 -0.00445 0.00052
Pb2 -0.00210 -0.00136 -0.00098

O7 moved by -0.00216 0.01484 -0.00003
O1 -0.00264 0.00057 0.00008
O2 0.00031 -0.00078 -0.00098
O3 -0.00045 0.00049 -0.00071
O4 0.00198 0.00987 -0.00010
O5 0.00077 0.00326 -0.00170
O6 -0.00222 -0.00343 -0.00048
O7 0.02080 -0.11754 -0.09211
O8 -0.00055 0.00101 0.00081
O9 0.00045 -0.00192 0.00082
O10 -0.00083 0.00261 -0.00301
O11 -0.01422 0.00354 0.01966
O12 -0.00192 -0.02115 -0.03076
O13 -0.00152 0.00190 0.00005
O14 0.00039 0.00111 -0.00073
O15 -0.00007 0.00136 0.00066
O16 0.00013 -0.00072 0.00126
O17 0.00035 -0.00155 -0.00404
O18 0.00026 -0.00003 0.00254
O19 -0.00108 0.00125 0.00252
O20 0.00051 0.00005 -0.00031
O21 0.00007 0.00104 0.00356
O22 0.00005 0.00009 -0.00074
O23 0.00139 -0.00008 0.00070
O24 -0.00013 0.00049 0.00091
O25 -0.00071 -0.00025 0.00071
O26 -0.00407 0.00698 -0.00005
O27 0.00090 -0.00165 0.00162
O28 -0.00040 -0.00478 0.00198
O29 -0.00023 0.00143 -0.00172
O30 0.00037 0.00137 0.00229
O31 -0.00083 0.00087 0.00092
O32 -0.00071 -0.00112 -0.00547
O33 0.00531 0.00380 0.00484
O34 -0.00068 0.00229 -0.00033
O35 -0.00499 0.00079 0.00388
O36 -0.00132 -0.00010 0.00145
Se1 -0.00220 0.09763 0.10591
Se2 0.00133 0.00377 0.00187
Se3 0.00071 0.00024 -0.00024
Se4 0.00213 -0.00153 -0.00144
Se5 -0.00119 -0.00098 -0.00233
Se6 -0.00019 -0.00067 -0.00501
Se7 0.00022 0.00513 0.00124
Se8 0.00054 -0.00407 0.00133
Se9 0.00299 0.00096 -0.00004
Se10 -0.00155 -0.00063 -0.00469
Se11 0.00522 -0.00676 0.00431
Se12 -0.00086 0.00173 -0.00028
Sr1 -0.00436 0.00756 0.00044
Sr2 -0.00013 0.00051 -0.00026
Sr3 -0.00235 -0.00207 -0.00067
Sr4 0.00474 0.01019 -0.00379
Ba1 0.00176 0.00403 -0.00109
Ba2 -0.00088 -0.00259 0.00114
Ba3 0.00043 -0.00058 -0.00114
Ba4 -0.00033 0.00055 0.00019
Ba5 -0.00180 0.00678 0.00016
Ba6 -0.00032 -0.00237 -0.00086
Pb1 0.00242 -0.00641 0.00027
Pb2 -0.00078 -0.00149 -0.00305

O7 moved by 0.00216 -0.01484 0.00003
O1 0.00010 -0.00110 0.00129
O2 -0.00016 0.00049 -0.00012
O3 -0.00094 0.00587 -0.00123
O4 -0.00233 -0.00862 -0.00069
O5 -0.00119 -0.00068 0.00332
O6 0.00246 0.00044 0.00144
O7 -0.02060 0.11610 0.09417
O8 0.00008 -0.00028 0.00138
O9 -0.00182 0.00350 0.00420
O10 0.00104 -0.00141 0.00205
O11 0.01801 -0.00512 -0.02119
O12 0.00235 0.02037 0.03151
O13 -0.00039 -0.00083 -0.00001
O14 -0.00145 0.00020 0.00103
O15 0.00023 -0.00103 -0.00201
O16 -0.00009 -0.00163 0.00099
O17 0.00101 -0.00051 -0.00381
O18 -0.00041 -0.00013 -0.00172
O19 0.00024 -0.00084 -0.00206
O20 0.00051 -0.00008 -0.00005
O21 0.00000 -0.00119 0.00010
O22 -0.00058 0.00016 0.00099
O23 0.00243 -0.00173 -0.00118
O24 0.00008 0.00016 -0.00021
O25 -0.00229 0.00183 0.00127
O26 0.00297 -0.00669 0.00033
O27 0.00017 0.00196 -0.00184
O28 -0.00027 -0.00301 0.00235
O29 0.00035 -0.00070 -0.00013
O30 0.00003 -0.00140 -0.00256
O31 0.00045 -0.00108 -0.00329
O32 0.00147 0.00046 0.00579
O33 -0.00560 -0.00477 -0.00415
O34 -0.00106 -0.00125 0.00047
O35 0.00686 -0.00112 -0.00569
O36 0.00187 -0.00252 0.00015
Se1 0.00079 -0.09627 -0.10677
Se2 -0.00109 -0.00894 -0.00397
Se3 0.00128 -0.00066 -0.00346
Se4 0.00071 0.00123 -0.00275
Se5 -0.00185 0.00097 0.00204
Se6 -0.00151 0.00083 0.00137
Se7 0.00144 0.00414 0.00091
Se8 0.00021 0.00217 -0.00088
Se9 -0.00310 0.00224 0.00239
Se10 -0.00097 0.00023 0.00432
Se11 -0.00273 0.00533 -0.00175
Se12 0.00164 -0.00161 -0.00296
Sr1 0.00408 -0.00809 -0.00056
Sr2 -0.00031 -0.00034 0.00104
Sr3 0.00250 0.00115 0.00138
Sr4 -0.00425 -0.01058 0.00570
Ba1 -0.00035 -0.00167 0.00163
Ba2 -0.00011 0.00100 -0.00104
Ba3 0.00148 0.00266 0.00055
Ba4 -0.00102 -0.00224 -0.00172
Ba5 0.00254 -0.00443 0.00108
Ba6 -0.00136 0.00172 -0.00069
Pb1 -0.00106 0.00839 0.00066
Pb2 -0.00050 -0.00103 0.00257

O7 moved by -0.00063 -0.00457 0.01427
O1 -0.00159 -0.00141 -0.00165
O2 -0.00097 -0.00156 0.00048
O3 -0.00282 0.00601 -0.00603
O4 -0.00023 -0.00082 -0.00563
O5 -0.00078 0.00176 0.00058
O6 -0.00067 -0.00109 -0.00205
O7 0.03852 -0.04421 -0.36406
O8 -0.00122 -0.00015 -0.00123
O9 0.00074 -0.00003 -0.00036
O10 0.00079 -0.00060 -0.00071
O11 -0.02280 0.01338 -0.00233
O12 -0.00456 -0.01616 0.04167
O13 -0.00058 0.00066 0.00005
O14 -0.00296 -0.00158 0.00469
O15 -0.00010 0.00186 0.00088
O16 -0.00063 -0.00300 0.00332
O17 0.00099 -0.00097 -0.00008
O18 0.00031 0.00121 0.00392
O19 -0.00125 0.00188 0.00298
O20 0.00062 -0.00046 0.00152
O21 0.00019 0.00168 0.00553
O22 -0.00183 -0.00469 0.00685
O23 0.00109 -0.00018 0.00102
O24 -0.00040 -0.00030 0.00208
O25 -0.00236 0.00164 0.00534
O26 0.00130 -0.00077 -0.00117
O27 0.00167 0.00239 0.00160
O28 -0.00115 -0.00521 0.00442
O29 0.00019 -0.00316 -0.00273
O30 -0.00091 0.00097 -0.00005
O31 -0.00117 0.00147 0.00171
O32 0.00610 -0.00465 0.01711
O33 0.00137 0.00278 -0.00144
O34 -0.00093 0.00061 -0.00044
O35 -0.00794 0.00728 0.00278
O36 0.00039 0.00131 -0.00074
Se1 -0.00062 0.06754 0.29972
Se2 0.00105 -0.00684 0.00603
Se3 0.00296 0.00388 -0.00422
Se4 0.00197 0.00075 0.00004
Se5 -0.00073 -0.00036 -0.00323
Se6 0.00020 -0.00228 -0.00727
Se7 0.00220 0.00535 -0.00305
Se8 -0.00023 -0.00060 -0.00085
Se9 0.00424 -0.00277 0.00174
Se10 -0.00148 -0.00377 -0.00099
Se11 0.00021 0.00200 0.00329
Se12 0.00232 0.00155 -0.01346
Sr1 -0.00787 -0.00035 0.00675
Sr2 -0.00014 -0.00035 -0.00224
Sr3 -0.00240 -0.00312 0.00129
Sr4 -0.00241 -0.00334 0.00660
Ba1 0.00721 0.00285 -0.00558
Ba2 0.00030 -0.00046 0.00242
Ba3 0.00062 0.00115 -0.00255
Ba4 -0.00534 0.00180 -0.00856
Ba5 0.00142 -0.00944 0.01011
Ba6 -0.00140 0.00213 -0.00171
Pb1 0.00235 -0.00708 0.00315
Pb2 -0.00083 -0.00416 -0.00524

O7 moved by 0.00063 0.00457 -0.01427
O1 -0.00094 0.00087 0.00302
O2 0.00113 0.00129 -0.00157
O3 0.00149 0.00038 0.00407
O4 -0.00004 0.00230 0.00488
O5 0.00034 0.00080 0.00114
O6 0.00100 -0.00187 0.00305
O7 -0.03974 0.05506 0.38816
O8 0.00077 0.00088 0.00342
O9 -0.00208 0.00164 0.00546
O10 -0.00057 0.00177 -0.00017
O11 0.02676 -0.01528 0.00143
O12 0.00501 0.01571 -0.04258
O13 -0.00133 0.00040 0.00001
O14 0.00186 0.00285 -0.00435
O15 0.00026 -0.00157 -0.00223
O16 0.00068 0.00068 -0.00106
O17 0.00036 -0.00108 -0.00777
O18 -0.00046 -0.00139 -0.00314
O19 0.00041 -0.00149 -0.00252
O20 0.00040 0.00045 -0.00184
O21 -0.00013 -0.00186 -0.00191
O22 0.00130 0.00493 -0.00660
O23 0.00275 -0.00164 -0.00150
O24 0.00035 0.00094 -0.00139
O25 -0.00065 -0.00004 -0.00336
O26 -0.00237 0.00089 0.00145
O27 -0.00060 -0.00202 -0.00185
O28 0.00047 -0.00255 -0.00011
O29 -0.00006 0.00383 0.00082
O30 0.00130 -0.00101 -0.00028
O31 0.00079 -0.00168 -0.00411
O32 -0.00523 0.00388 -0.01663
O33 -0.00178 -0.00383 0.00201
O34 -0.00081 0.00040 0.00058
O35 0.00980 -0.00755 -0.00467
O36 0.00021 -0.00390 0.00229
Se1 0.00073 -0.07650 -0.32254
Se2 -0.00093 0.00160 -0.00821
Se3 -0.00100 -0.00440 0.00043
Se4 0.00086 -0.00103 -0.00423
Se5 -0.00233 0.00036 0.00296
Se6 -0.00191 0.00249 0.00368
Se7 -0.00051 0.00390 0.00522
Se8 0.00099 -0.00126 0.00125
Se9 -0.00439 0.00593 0.00067
Se10 -0.00105 0.00333 0.00071
Se11 0.00223 -0.00341 -0.00061
Se12 -0.00152 -0.00147 0.01022
Sr1 0.00761 -0.00031 -0.00685
Sr2 -0.00031 0.00049 0.00303
Sr3 0.00259 0.00222 -0.00061
Sr4 0.00224 0.00227 -0.00409
Ba1 -0.00592 -0.00048 0.00613
Ba2 -0.00130 -0.00111 -0.00236
Ba3 0.00130 0.00095 0.00201
Ba4 0.00410 -0.00352 0.00705
Ba5 -0.00038 0.01070 -0.00873
Ba6 -0.00028 -0.00272 0.00021
Pb1 -0.00098 0.00918 -0.00226
Pb2 -0.00044 0.00161 0.00479

O8 moved by 0.01500 -0.00002 -0.00001
O1 -0.00348 -0.02001 -0.03969
O2 -0.00175 0.00013 -0.00099
O3 -0.00115 0.00645 -0.00126
O4 0.00876 0.00125 -0.00010
O5 0.00041 0.00536 0.00324
O6 -0.00074 -0.00221 0.00032
O7 0.00094 0.00042 -0.00081
O8 -0.08159 0.00892 0.04838
O9 -0.00097 0.00180 0.00178
O10 0.00147 0.00060 -0.00064
O11 0.00369 -0.00598 -0.00143
O12 0.00092 -0.00088 0.00075
O13 0.00555 -0.00384 -0.00448
O14 -0.00104 0.00107 0.00274
O15 0.00591 -0.00466 0.00765
O16 -0.00053 -0.00066 0.00203
O17 0.00023 -0.00095 -0.00334
O18 0.00375 -0.00075 -0.00090
O19 -0.00238 -0.00020 0.00462
O20 0.00196 -0.00031 -0.00138
O21 0.00008 -0.00049 0.00350
O22 -0.00016 0.00005 0.00013
O23 -0.00001 -0.00071 -0.00108
O24 -0.00053 -0.00027 0.00117
O25 -0.00076 0.00087 0.00110
O26 0.00734 0.00155 -0.00188
O27 0.00032 0.00000 -0.00001
O28 -0.00129 -0.00341 0.00242
O29 0.00117 0.00128 0.00115
O30 -0.00003 0.00016 0.00012
O31 0.00004 0.00004 -0.00054
O32 0.00140 -0.00084 -0.00101
O33 -0.00064 -0.00103 0.00090
O34 -0.01140 -0.00473 -0.01144
O35 0.00145 0.00003 -0.00051
O36 0.00040 -0.00231 0.00162
Se1 -0.00474 0.00140 0.00090
Se2 0.00045 -0.00411 -0.00011
Se3 0.00286 -0.00138 -0.00368
Se4 0.06416 0.01099 0.00966
Se5 0.00063 -0.00106 -0.00241
Se6 -0.00180 0.00610 -0.00476
Se7 0.00343 0.00386 -0.00067
Se8 -0.00525 -0.00022 0.00070
Se9 -0.00016 0.00196 0.00032
Se10 -0.00095 -0.00009 -0.00077
Se11 -0.00479 -0.00171 -0.00252
Se12 0.00028 0.00024 -0.00114
Sr1 0.00078 0.00260 0.00025
Sr2 0.00065 0.00007 0.00073
Sr3 0.00917 0.00403 -0.00268
Sr4 -0.00226 -0.00230 -0.00017
Ba1 0.00179 0.00208 0.00025
Ba2 0.00446 -0.00099 0.00068
Ba3 0.00089 0.00219 -0.00171
Ba4 -0.00164 -0.00087 -0.00091
Ba5 -0.00058 0.00058 0.00113
Ba6 -0.00225 -0.00153 -0.00019
Pb1 -0.00116 0.00462 -0.00376
Pb2 -0.00132 -0.00217 -0.00126

O8 moved by -0.01500 0.00002 0.00001
O1 0.00073 0.01998 0.04185
O2 0.00192 -0.00041 -0.00010
O3 -0.00029 -0.00015 -0.00065
O4 -0.00893 0.00015 -0.00053
O5 -0.00083 -0.00285 -0.00159
O6 0.00102 -0.00073 0.00066
O7 -0.00112 0.00076 0.00129
O8 0.08173 -0.00859 -0.04352
O9 -0.00041 -0.00018 0.00329
O10 -0.00126 0.00055 -0.00026
O11 0.00006 0.00434 0.00035
O12 -0.00064 0.00010 0.00015
O13 -0.00744 0.00483 0.00447
O14 -0.00003 0.00022 -0.00249
O15 -0.00583 0.00507 -0.00920
O16 0.00058 -0.00170 0.00021
O17 0.00114 -0.00112 -0.00455
O18 -0.00391 0.00063 0.00165
O19 0.00156 0.00061 -0.00422
O20 -0.00095 0.00026 0.00100
O21 -0.00001 0.00032 0.00006
O22 -0.00036 0.00023 0.00010
O23 0.00383 -0.00111 0.00056
O24 0.00050 0.00095 -0.00053
O25 -0.00224 0.00071 0.00086
O26 -0.00832 -0.00139 0.00224
O27 0.00075 0.00036 -0.00024
O28 0.00065 -0.00438 0.00191
O29 -0.00110 -0.00052 -0.00293
O30 0.00043 -0.00018 -0.00044
O31 -0.00042 -0.00026 -0.00186
O32 -0.00064 0.00016 0.00129
O33 0.00029 0.00005 -0.00023
O34 0.00985 0.00599 0.01131
O35 0.00048 -0.00036 -0.00138
O36 0.00017 -0.00030 -0.00003
Se1 0.00337 -0.00119 -0.00055
Se2 -0.00021 -0.00109 -0.00204
Se3 -0.00090 0.00094 -0.00006
Se4 -0.06136 -0.01205 -0.01612
Se5 -0.00367 0.00104 0.00221
Se6 0.00007 -0.00603 0.00126
Se7 -0.00180 0.00544 0.00288
Se8 0.00603 -0.00159 -0.00025
Se9 0.00003 0.00121 0.00206
Se10 -0.00158 -0.00037 0.00045
Se11 0.00729 0.00030 0.00494
Se12 0.00049 -0.00016 -0.00208
Sr1 -0.00114 -0.00318 -0.00047
Sr2 -0.00109 0.00010 0.00008
Sr3 -0.00864 -0.00456 0.00289
Sr4 0.00302 0.00194 0.00185
Ba1 -0.00045 0.00025 0.00034
Ba2 -0.00547 -0.00062 -0.00069
Ba3 0.00110 -0.00014 0.00124
Ba4 0.00034 -0.00085 -0.00057
Ba5 0.00165 0.00048 0.00014
Ba6 0.00047 0.00090 -0.00130
Pb1 0.00149 -0.00248 0.00444
Pb2 0.00004 -0.00033 0.00086

O8 moved by -0.00216 0.01484 -0.00003
O1 -0.01591 0.00223 0.02026
O2 0.00064 0.00111 0.00167
O3 0.00143 0.01208 -0.00045
O4 -0.00005 -0.00180 0.00002
O5 0.00489 0.00378 0.00508
O6 -0.00341 0.00501 0.00049
O7 -0.00005 0.00128 0.00007
O8 0.01969 -0.10808 -0.08700
O9 -0.00096 0.00188 0.00180
O10 -0.00159 0.00150 0.00026
O11 0.00108 -0.00097 -0.00113
O12 0.00042 0.00096 0.00025
O13 -0.00766 0.00147 0.00439
O14 -0.00027 0.00075 0.00220
O15 -0.00060 0.00045 -0.00229
O16 0.00060 -0.00323 0.00241
O17 0.00068 -0.00005 -0.00234
O18 0.00041 0.00067 -0.00046
O19 -0.00164 -0.00072 -0.00492
O20 -0.00046 0.00085 0.00194
O21 -0.00024 -0.00052 0.00127
O22 -0.00034 0.00034 0.00060
O23 0.00258 -0.00182 -0.00047
O24 0.00029 0.00032 -0.00044
O25 -0.00201 0.00153 0.00175
O26 -0.00346 -0.00192 0.00002
O27 0.00056 0.00085 -0.00047
O28 -0.00038 -0.00284 0.00330
O29 0.00097 -0.00212 -0.00236
O30 0.00052 -0.00062 -0.00059
O31 -0.00007 0.00007 -0.00161
O32 -0.00030 0.00062 0.00220
O33 0.00094 0.00076 -0.00225
O34 -0.00300 -0.01874 -0.03118
O35 0.00044 0.00112 -0.00090
O36 -0.00068 0.00060 -0.00163
Se1 -0.00043 -0.00120 0.00053
Se2 0.00391 -0.00865 0.00194
Se3 0.00057 -0.00002 -0.00589
Se4 -0.00114 0.09023 0.09829
Se5 -0.00289 0.00146 0.00127
Se6 -0.00160 -0.00055 -0.00101
Se7 0.00147 0.00394 -0.00178
Se8 0.00406 -0.00146 -0.00100
Se9 0.00011 -0.00134 0.00245
Se10 -0.00172 0.00006 0.00192
Se11 0.00294 0.00527 0.00388
Se12 0.00073 -0.00084 -0.00345
Sr1 0.00097 -0.00517 -0.00024
Sr2 -0.00016 -0.00030 -0.00153
Sr3 0.00514 0.00948 -0.00492
Sr4 -0.00189 -0.00165 0.00000
Ba1 0.00118 -0.00073 0.00005
Ba2 -0.00259 0.00365 -0.00073
Ba3 0.00158 0.00233 0.00091
Ba4 -0.00112 -0.00237 -0.00155
Ba5 0.00010 -0.00085 0.00147
Ba6 -0.00012 0.00237 -0.00193
Pb1 -0.00159 0.01023 0.00261
Pb2 -0.00055 -0.00069 -0.00082

O8 moved by 0.00216 -0.01484 0.00003
O1 0.01331 -0.00290 -0.01840
O2 -0.00052 -0.00140 -0.00281
O3 -0.00277 -0.00559 -0.00141
O4 -0.00025 0.00319 -0.00075
O5 -0.00542 -0.00125 -0.00346
O6 0.00371 -0.00809 0.00048
O7 -0.00013 -0.00011 0.00038
O8 -0.02049 0.11143 0.08788
O9 -0.00039 -0.00030 0.00320
O10 0.00186 -0.00029 -0.00119
O11 0.00265 -0.00079 0.00002
O12 -0.00014 -0.00178 0.00066
O13 0.00583 -0.00041 -0.00440
O14 -0.00079 0.00054 -0.00193
O15 0.00080 -0.00016 0.00097
O16 -0.00057 0.00092 -0.00018
O17 0.00068 -0.00202 -0.00554
O18 -0.00055 -0.00085 0.00125
O19 0.00078 0.00112 0.00534
O20 0.00149 -0.00089 -0.00232
O21 0.00030 0.00035 0.00236
O22 -0.00019 -0.00008 -0.00038
O23 0.00125 0.00002 -0.00002
O24 -0.00033 0.00034 0.00111
O25 -0.00099 0.00005 0.00021
O26 0.00240 0.00212 0.00027
O27 0.00050 -0.00052 0.00025
O28 -0.00027 -0.00496 0.00103
O29 -0.00085 0.00285 0.00051
O30 -0.00014 0.00061 0.00028
O31 -0.00030 -0.00028 -0.00077
O32 0.00106 -0.00131 -0.00192
O33 -0.00133 -0.00176 0.00297
O34 0.00111 0.01975 0.03149
O35 0.00150 -0.00146 -0.00096
O36 0.00128 -0.00322 0.00326
Se1 -0.00098 0.00150 -0.00018
Se2 -0.00373 0.00346 -0.00400
Se3 0.00144 -0.00045 0.00219
Se4 0.00396 -0.09165 -0.10167
Se5 -0.00015 -0.00149 -0.00154
Se6 -0.00012 0.00075 -0.00260
Se7 0.00016 0.00536 0.00398
Se8 -0.00333 -0.00043 0.00146
Se9 -0.00024 0.00454 -0.00012
Se10 -0.00079 -0.00051 -0.00231
Se11 -0.00050 -0.00673 -0.00129
Se12 0.00005 0.00093 0.00024
Sr1 -0.00130 0.00463 0.00001
Sr2 -0.00029 0.00046 0.00235
Sr3 -0.00479 -0.01039 0.00544
Sr4 0.00261 0.00131 0.00169
Ba1 0.00020 0.00309 0.00057
Ba2 0.00191 -0.00650 0.00087
Ba3 0.00036 -0.00027 -0.00145
Ba4 -0.00019 0.00067 0.00007
Ba5 0.00097 0.00189 -0.00019
Ba6 -0.00160 -0.00301 0.00045
Pb1 0.00293 -0.00818 -0.00181
Pb2 -0.00072 -0.00184 0.00038

O8 moved by -0.00063 -0.00457 0.01427
O1 -0.02808 0.01325 -0.00288
O2 -0.00078 0.00069 -0.00049
O3 -0.00043 0.00251 -0.00630
O4 -0.00050 0.00337 -0.00605
O5 0.00086 0.00389 -0.00027
O6 0.00127 -0.00245 -0.00048
O7 -0.00048 0.00007 -0.00208
O8 0.04440 -0.04977 -0.37826
O9 -0.00051 -0.00252 0.00079
O10 0.00039 0.00342 -0.00194
O11 0.00148 -0.00350 -0.00265
O12 0.00015 -0.00080 0.00025
O13 -0.00978 0.00775 0.00285
O14 -0.00003 0.00203 0.00407
O15 -0.00080 -0.00188 0.00360
O16 0.00119 -0.00004 0.00247
O17 0.00091 0.00051 -0.00012
O18 -0.00194 -0.00260 0.00496
O19 0.00656 -0.00255 0.01555
O20 -0.00073 0.00163 0.00341
O21 0.00026 -0.00010 0.00613
O22 -0.00074 -0.00060 0.00188
O23 0.00164 -0.00081 0.00390
O24 -0.00145 -0.00426 0.00666
O25 -0.00258 0.00182 0.00213
O26 0.00020 0.00170 -0.00398
O27 -0.00030 -0.00139 0.00128
O28 -0.00022 -0.00226 0.00368
O29 0.00177 -0.00053 -0.00414
O30 -0.00124 -0.00156 0.00086
O31 0.00039 -0.00049 0.00001
O32 -0.00084 0.00125 0.00305
O33 -0.00061 -0.00109 -0.00034
O34 -0.00557 -0.01756 0.04328
O35 0.00164 0.00001 -0.00064
O36 0.00110 -0.00256 0.00052
Se1 -0.00104 0.00181 0.00205
Se2 -0.00066 -0.00033 0.00117
Se3 0.00095 -0.00265 -0.00303
Se4 0.00130 0.06970 0.31090
Se5 -0.00015 0.00136 -0.01078
Se6 0.00073 0.00190 -0.00662
Se7 0.00206 0.00224 -0.00453
Se8 0.00445 -0.00572 0.00018
Se9 -0.00081 0.00216 0.00049
Se10 0.00064 0.00380 -0.00165
Se11 0.00059 -0.00510 0.00874
Se12 0.00156 -0.00030 -0.00466
Sr1 0.00077 -0.00542 0.00216
Sr2 -0.00037 -0.00232 -0.00326
Sr3 -0.00340 -0.00359 0.00619
Sr4 -0.00258 -0.00304 0.00209
Ba1 0.00040 0.00365 -0.00098
Ba2 -0.00005 -0.00934 0.00947
Ba3 -0.00413 0.00376 -0.00836
Ba4 -0.00117 -0.00067 -0.00321
Ba5 0.00137 0.00093 0.00291
Ba6 0.00628 0.00155 -0.00651
Pb1 -0.01302 0.00283 0.01017
Pb2 -0.00033 -0.00176 -0.00362

O8 moved by 0.00063 0.00457 -0.01427
O1 0.02530 -0.01361 0.00408
O2 0.00093 -0.00096 -0.00058
O3 -0.00098 0.00376 0.00438
O4 0.00013 -0.00200 0.00533
O5 -0.00127 -0.00129 0.00202
O6 -0.00101 -0.00047 0.00147
O7 0.00030 0.00111 0.00253
O8 -0.04391 0.04133 0.35695
O9 -0.00087 0.00416 0.00429
O10 -0.00017 -0.00224 0.00105
O11 0.00224 0.00175 0.00153
O12 0.00012 -0.00001 0.00067
O13 0.00794 -0.00675 -0.00277
O14 -0.00102 -0.00071 -0.00375
O15 0.00103 0.00213 -0.00488
O16 -0.00117 -0.00233 -0.00020
O17 0.00046 -0.00256 -0.00772
O18 0.00185 0.00246 -0.00419
O19 -0.00754 0.00307 -0.01532
O20 0.00176 -0.00166 -0.00375
O21 -0.00018 -0.00009 -0.00250
O22 0.00021 0.00088 -0.00164
O23 0.00219 -0.00101 -0.00439
O24 0.00140 0.00493 -0.00599
O25 -0.00043 -0.00023 -0.00016
O26 -0.00136 -0.00153 0.00425
O27 0.00134 0.00170 -0.00151
O28 -0.00043 -0.00551 0.00066
O29 -0.00167 0.00122 0.00221
O30 0.00161 0.00151 -0.00119
O31 -0.00076 0.00026 -0.00243
O32 0.00158 -0.00192 -0.00275
O33 0.00025 0.00009 0.00095
O34 0.00365 0.01819 -0.04133
O35 0.00030 -0.00034 -0.00124
O36 -0.00051 -0.00003 0.00103
Se1 -0.00035 -0.00153 -0.00170
Se2 0.00091 -0.00488 -0.00336
Se3 0.00106 0.00222 -0.00076
Se4 0.00013 -0.06127 -0.29198
Se5 -0.00291 -0.00134 0.01051
Se6 -0.00247 -0.00166 0.00299
Se7 -0.00041 0.00701 0.00666
Se8 -0.00368 0.00385 0.00021
Se9 0.00067 0.00101 0.00191
Se10 -0.00312 -0.00416 0.00136
Se11 0.00197 0.00369 -0.00606
Se12 -0.00076 0.00039 0.00143
Sr1 -0.00111 0.00481 -0.00235
Sr2 -0.00009 0.00250 0.00404
Sr3 0.00446 0.00338 -0.00631
Sr4 0.00327 0.00267 -0.00037
Ba1 0.00097 -0.00133 0.00154
Ba2 -0.00093 0.00756 -0.00947
Ba3 0.00596 -0.00168 0.00779
Ba4 -0.00015 -0.00107 0.00169
Ba5 -0.00029 0.00010 -0.00160
Ba6 -0.00788 -0.00219 0.00501
Pb1 0.01436 -0.00063 -0.00943
Pb2 -0.00093 -0.00075 0.00316

O9 moved by 0.01500 -0.00002 -0.00001
O1 -0.00124 -0.00014 0.00080
O2 0.00212 -0.00268 -0.00042
O3 -0.01147 -0.00157 -0.00921
O4 -0.00018 -0.00047 0.00036
O5 0.00060 0.00120 0.00027
O6 -0.00302 -0.02226 -0.03831
O7 0.00051 0.00186 0.00218
O8 -0.00050 0.00004 0.00118
O9 -0.08434 0.01398 0.03568
O10 -0.00072 0.00193 -0.00060
O11 0.00960 -0.00040 -0.00058
O12 0.00522 0.00045 0.00020
O13 -0.00151 -0.00003 0.00001
O14 -0.00226 0.00070 -0.00066
O15 0.00110 -0.00042 -0.00055
O16 0.00082 -0.00115 0.00137
O17 -0.00125 -0.00187 -0.00097
O18 0.00580 -0.00435 -0.00460
O19 0.00200 0.00613 0.00335
O20 0.00023 0.00104 -0.00034
O21 0.00122 -0.00063 0.00060
O22 0.00258 -0.00174 0.00300
O23 0.00004 -0.00040 -0.00045
O24 -0.00040 0.00112 0.00179
O25 0.00113 0.00121 -0.00054
O26 -0.00007 0.00031 0.00015
O27 0.00070 0.00033 -0.00028
O28 -0.00069 -0.00423 0.00274
O29 0.00012 0.00040 -0.00048
O30 0.00112 -0.00008 -0.00007
O31 -0.00064 -0.00018 -0.00102
O32 0.00071 -0.00061 0.00039
O33 0.00108 -0.00127 -0.00110
O34 -0.00101 0.00029 -0.00001
O35 0.00038 0.00013 0.00086
O36 -0.00049 -0.00101 0.00109
Se1 -0.00465 -0.00249 -0.00393
Se2 0.05960 0.01035 0.01860
Se3 -0.00165 0.00042 -0.00144
Se4 0.00175 0.00005 -0.00207
Se5 0.00009 -0.00154 -0.00237
Se6 -0.00541 0.00165 -0.00132
Se7 0.00243 0.00395 -0.00079
Se8 0.00052 -0.00185 0.00019
Se9 0.00221 0.00128 -0.00001
Se10 -0.00151 -0.00007 0.00061
Se11 0.00102 -0.00022 0.00067
Se12 -0.00112 0.00248 -0.00238
Sr1 -0.00210 -0.00210 0.00119
Sr2 0.00046 0.00043 0.00031
Sr3 0.00615 -0.00342 0.00080
Sr4 0.00076 0.00053 0.00025
Ba1 0.00956 -0.00004 0.00075
Ba2 0.00019 0.00219 0.00026
Ba3 0.00209 0.00126 0.00001
Ba4 0.00826 0.00384 -0.00466
Ba5 -0.00156 -0.00121 -0.00023
Ba6 -0.00154 -0.00048 -0.00134
Pb1 -0.00128 0.00100 0.00145
Pb2 -0.00155 -0.00166 -0.00036

O9 moved by -0.01500 0.00002 0.00001
O1 -0.00126 -0.00040 0.00058
O2 -0.00198 0.00245 -0.00066
O3 0.01017 0.00815 0.00699
O4 -0.00013 0.00185 -0.00107
O5 -0.00104 0.00136 0.00142
O6 0.00310 0.01976 0.03997
O7 -0.00074 -0.00063 -0.00164
O8 0.00007 0.00070 0.00103
O9 0.08397 -0.01250 -0.02784
O10 0.00093 -0.00077 -0.00028
O11 -0.00578 -0.00134 -0.00047
O12 -0.00489 -0.00125 0.00077
O13 -0.00040 0.00110 0.00005
O14 0.00119 0.00060 0.00093
O15 -0.00095 0.00070 -0.00080
O16 -0.00078 -0.00118 0.00088
O17 0.00263 -0.00017 -0.00694
O18 -0.00592 0.00412 0.00532
O19 -0.00283 -0.00580 -0.00293
O20 0.00078 -0.00105 0.00001
O21 -0.00116 0.00044 0.00300
O22 -0.00315 0.00206 -0.00285
O23 0.00381 -0.00143 -0.00004
O24 0.00036 -0.00050 -0.00113
O25 -0.00415 0.00041 0.00248
O26 -0.00102 -0.00015 0.00014
O27 0.00036 0.00001 0.00003
O28 0.00006 -0.00352 0.00155
O29 0.00001 0.00032 -0.00140
O30 -0.00074 0.00004 -0.00025
O31 0.00027 -0.00004 -0.00140
O32 0.00003 -0.00005 -0.00012
O33 -0.00144 0.00027 0.00174
O34 -0.00072 0.00076 0.00013
O35 0.00155 -0.00048 -0.00278
O36 0.00108 -0.00162 0.00048
Se1 0.00333 0.00272 0.00413
Se2 -0.05934 -0.01647 -0.02296
Se3 0.00365 -0.00092 -0.00231
Se4 0.00103 -0.00039 -0.00212
Se5 -0.00315 0.00156 0.00210
Se6 0.00372 -0.00144 -0.00226
Se7 -0.00077 0.00530 0.00302
Se8 0.00023 -0.00001 0.00021
Se9 -0.00237 0.00193 0.00243
Se10 -0.00099 -0.00035 -0.00092
Se11 0.00144 -0.00118 0.00194
Se12 0.00190 -0.00245 -0.00080
Sr1 0.00168 0.00147 -0.00137
Sr2 -0.00092 -0.00028 0.00048
Sr3 -0.00601 0.00248 -0.00015
Sr4 0.00002 -0.00094 0.00151
Ba1 -0.00945 0.00258 -0.00061
Ba2 -0.00121 -0.00375 -0.00020
Ba3 -0.00018 0.00084 -0.00054
Ba4 -0.00938 -0.00530 0.00283
Ba5 0.00268 0.00226 0.00150
Ba6 -0.00014 -0.00014 -0.00015
Pb1 0.00262 0.00113 -0.00058
Pb2 0.00030 -0.00086 -0.00006

O9 moved by -0.00216 0.01484 -0.00003
O1 -0.00119 -0.00102 0.00002
O2 -0.00115 0.00069 -0.00111
O3 -0.00394 -0.02156 -0.03119
O4 -0.00110 0.00256 -0.00301
O5 -0.00039 0.00227 0.00061
O6 -0.01538 0.00023 0.01844
O7 0.00092 -0.00214 -0.00167
O8 0.00079 0.00163 -0.00192
O9 0.02401 -0.12152 -0.10561
O10 0.00159 0.00763 -0.00149
O11 -0.00081 -0.00277 -0.00169
O12 0.00000 -0.00335 0.00074
O13 -0.00442 0.00711 0.00002
O14 -0.00022 -0.00022 -0.00038
O15 -0.00143 0.00161 -0.00043
O16 0.00034 0.00044 0.00090
O17 0.00011 -0.00158 -0.00662
O18 -0.00797 0.00075 0.00603
O19 0.00575 0.00467 0.00445
O20 0.00020 0.00098 -0.00038
O21 -0.00094 0.00135 0.00417
O22 0.00003 -0.00045 -0.00054
O23 0.00219 0.00061 0.00199
O24 0.00058 -0.00137 0.00192
O25 -0.00069 0.00171 0.00009
O26 -0.00096 0.00154 -0.00019
O27 0.00048 0.00026 0.00059
O28 -0.00002 -0.00420 0.00143
O29 0.00013 0.00040 -0.00155
O30 -0.00032 0.00082 0.00093
O31 -0.00004 0.00089 0.00067
O32 0.00009 -0.00084 -0.00003
O33 -0.00090 0.00076 0.00279
O34 -0.00095 0.00100 -0.00019
O35 0.00135 -0.00007 0.00152
O36 0.00018 -0.00005 0.00210
Se1 0.00039 0.00691 0.00353
Se2 -0.00129 0.10780 0.12002
Se3 0.00178 -0.00151 -0.00143
Se4 0.00143 0.00047 0.00047
Se5 -0.00179 -0.00041 -0.00434
Se6 0.00293 -0.00132 -0.00300
Se7 0.00025 0.00579 0.00239
Se8 0.00386 -0.00652 0.00246
Se9 0.00048 0.00083 -0.00229
Se10 -0.00090 -0.00113 -0.00251
Se11 0.00150 -0.00336 0.00274
Se12 -0.00024 0.00017 -0.00125
Sr1 0.00136 0.00294 -0.00184
Sr2 0.00012 -0.00172 -0.00001
Sr3 -0.00132 0.00450 0.00077
Sr4 0.00068 0.00119 0.00164
Ba1 -0.00619 0.00870 0.00009
Ba2 0.00061 -0.00635 0.00013
Ba3 0.00103 0.00055 -0.00267
Ba4 0.00366 0.00940 -0.00583
Ba5 -0.00197 -0.00160 0.00005
Ba6 -0.00078 0.00014 -0.00128
Pb1 -0.00019 -0.00102 0.00228
Pb2 -0.00132 -0.00322 -0.00151

O9 moved by 0.00216 -0.01484 0.00003
O1 -0.00134 0.00049 0.00137
O2 0.00130 -0.00099 0.00002
O3 0.00239 0.02786 0.02936
O4 0.00083 -0.00118 0.00234
O5 -0.00005 0.00028 0.00107
O6 0.01563 -0.00329 -0.01706
O7 -0.00110 0.00332 0.00214
O8 -0.00126 -0.00091 0.00418
O9 -0.02576 0.12591 0.10814
O10 -0.00133 -0.00639 0.00062
O11 0.00457 0.00108 0.00059
O12 0.00028 0.00256 0.00017
O13 0.00255 -0.00617 0.00003
O14 -0.00085 0.00154 0.00067
O15 0.00163 -0.00130 -0.00095
O16 -0.00030 -0.00280 0.00136
O17 0.00125 -0.00048 -0.00124
O18 0.00792 -0.00092 -0.00532
O19 -0.00667 -0.00430 -0.00404
O20 0.00083 -0.00103 0.00001
O21 0.00102 -0.00154 -0.00058
O22 -0.00054 0.00072 0.00079
O23 0.00162 -0.00244 -0.00252
O24 -0.00065 0.00204 -0.00125
O25 -0.00232 -0.00012 0.00187
O26 -0.00012 -0.00138 0.00048
O27 0.00057 0.00007 -0.00083
O28 -0.00062 -0.00357 0.00289
O29 0.00000 0.00031 -0.00030
O30 0.00071 -0.00086 -0.00126
O31 -0.00034 -0.00112 -0.00309
O32 0.00065 0.00018 0.00033
O33 0.00053 -0.00176 -0.00216
O34 -0.00078 0.00002 0.00033
O35 0.00059 -0.00028 -0.00341
O36 0.00041 -0.00258 -0.00054
Se1 -0.00180 -0.00669 -0.00318
Se2 0.00151 -0.11382 -0.11981
Se3 0.00019 0.00107 -0.00232
Se4 0.00139 -0.00079 -0.00472
Se5 -0.00123 0.00040 0.00410
Se6 -0.00467 0.00149 -0.00057
Se7 0.00141 0.00345 -0.00022
Se8 -0.00315 0.00470 -0.00200
Se9 -0.00062 0.00236 0.00470
Se10 -0.00161 0.00072 0.00220
Se11 0.00095 0.00199 -0.00016
Se12 0.00103 -0.00008 -0.00198
Sr1 -0.00174 -0.00358 0.00167
Sr2 -0.00056 0.00190 0.00082
Sr3 0.00190 -0.00705 -0.00010
Sr4 0.00005 -0.00160 0.00009
Ba1 0.00747 -0.00647 0.00039
Ba2 -0.00161 0.00483 -0.00009
Ba3 0.00088 0.00154 0.00214
Ba4 -0.00481 -0.01109 0.00412
Ba5 0.00307 0.00268 0.00125
Ba6 -0.00090 -0.00077 -0.00024
Pb1 0.00154 0.00311 -0.00141
Pb2 0.00005 0.00072 0.00109

O9 moved by -0.00063 -0.00457 0.01427
O1 -0.00299 -0.00204 0.00104
O2 -0.00001 -0.00171 -0.00218
O3 -0.00145 -0.00891 0.04544
O4 0.00097 -0.00103 -0.00085
O5 -0.00077 0.00058 -0.00169
O6 -0.02345 0.01004 -0.00234
O7 0.00173 0.00001 -0.00261
O8 -0.00124 -0.00078 -0.00003
O9 0.02915 -0.06636 -0.35591
O10 0.00052 -0.00073 -0.00475
O11 0.00148 -0.00065 -0.00300
O12 -0.00028 0.00248 -0.00486
O13 0.00032 -0.00008 -0.00093
O14 0.00013 0.00056 0.00462
O15 -0.00030 0.00304 -0.00271
O16 0.00013 -0.00162 0.00109
O17 0.00383 -0.00292 0.00576
O18 -0.00995 0.00729 0.00424
O19 0.00132 0.00340 -0.00204
O20 0.00080 -0.00307 -0.00120
O21 -0.00115 0.00185 0.00502
O22 -0.00212 -0.00143 0.00340
O23 0.00108 0.00024 0.00001
O24 0.00147 0.00284 0.00242
O25 -0.00365 -0.00171 0.00559
O26 0.00025 0.00023 0.00012
O27 0.00009 -0.00084 0.00157
O28 -0.00174 -0.00809 0.00882
O29 0.00052 -0.00016 0.00035
O30 -0.00079 0.00064 0.00134
O31 0.00039 0.00122 0.00255
O32 0.00044 -0.00026 0.00399
O33 -0.00119 0.00124 0.00356
O34 -0.00200 -0.00170 0.00154
O35 0.00182 0.00153 0.00310
O36 0.00036 0.00017 0.00239
Se1 -0.00039 -0.00427 0.00704
Se2 0.00191 0.07762 0.29402
Se3 0.00127 0.00133 0.00023
Se4 0.00410 0.00566 -0.00380
Se5 -0.00190 -0.00356 -0.00051
Se6 0.00385 -0.00472 -0.00130
Se7 0.00067 0.00710 -0.00913
Se8 -0.00063 0.00067 0.00181
Se9 0.00064 -0.00075 -0.00427
Se10 -0.00045 -0.00059 -0.00355
Se11 0.00047 0.00036 0.00040
Se12 0.00224 0.00173 -0.00609
Sr1 0.00663 0.00161 -0.00561
Sr2 -0.00042 0.00166 -0.00086
Sr3 0.00077 -0.00973 0.00948
Sr4 -0.00555 0.00233 -0.00726
Ba1 -0.00332 0.00142 0.00703
Ba2 0.00021 -0.00548 0.00261
Ba3 0.00083 -0.00102 -0.00456
Ba4 -0.00221 -0.00257 0.00261
Ba5 -0.00196 -0.00193 0.00191
Ba6 -0.00058 -0.00065 -0.00370
Pb1 0.00159 0.00132 0.00409
Pb2 -0.00148 -0.00080 -0.00346

O9 moved by 0.00063 0.00457 -0.01427
O1 0.00045 0.00148 0.00032
O2 0.00017 0.00143 0.00109
O3 -0.00002 0.01509 -0.04548
O4 -0.00126 0.00243 0.00010
O5 0.00033 0.00199 0.00337
O6 0.02355 -0.01283 0.00318
O7 -0.00194 0.00116 0.00301
O8 0.00079 0.00151 0.00217
O9 -0.02961 0.05813 0.33961
O10 -0.00030 0.00190 0.00387
O11 0.00219 -0.00107 0.00188
O12 0.00051 -0.00331 0.00580
O13 -0.00226 0.00118 0.00100
O14 -0.00119 0.00073 -0.00434
O15 0.00045 -0.00274 0.00138
O16 -0.00008 -0.00071 0.00117
O17 -0.00254 0.00090 -0.01370
O18 0.00989 -0.00754 -0.00343
O19 -0.00212 -0.00295 0.00257
O20 0.00022 0.00308 0.00090
O21 0.00124 -0.00203 -0.00140
O22 0.00164 0.00168 -0.00315
O23 0.00275 -0.00205 -0.00048
O24 -0.00155 -0.00224 -0.00173
O25 0.00067 0.00334 -0.00366
O26 -0.00133 -0.00006 0.00016
O27 0.00096 0.00118 -0.00181
O28 0.00109 0.00034 -0.00449
O29 -0.00039 0.00086 -0.00225
O30 0.00117 -0.00068 -0.00166
O31 -0.00076 -0.00143 -0.00495
O32 0.00032 -0.00041 -0.00370
O33 0.00082 -0.00224 -0.00292
O34 0.00025 0.00269 -0.00141
O35 0.00013 -0.00184 -0.00497
O36 0.00023 -0.00277 -0.00081
Se1 -0.00090 0.00458 -0.00663
Se2 -0.00300 -0.07345 -0.27584
Se3 0.00071 -0.00180 -0.00399
Se4 -0.00125 -0.00589 -0.00035
Se5 -0.00113 0.00360 0.00018
Se6 -0.00555 0.00490 -0.00234
Se7 0.00100 0.00219 0.01134
Se8 0.00141 -0.00255 -0.00144
Se9 -0.00078 0.00390 0.00664
Se10 -0.00205 0.00017 0.00323
Se11 0.00198 -0.00177 0.00224
Se12 -0.00148 -0.00164 0.00286
Sr1 -0.00692 -0.00225 0.00545
Sr2 -0.00002 -0.00154 0.00163
Sr3 -0.00056 0.00867 -0.00889
Sr4 0.00618 -0.00272 0.00896
Ba1 0.00466 0.00096 -0.00653
Ba2 -0.00122 0.00391 -0.00254
Ba3 0.00108 0.00313 0.00401
Ba4 0.00144 0.00137 -0.00467
Ba5 0.00304 0.00301 -0.00059
Ba6 -0.00109 0.00005 0.00219
Pb1 -0.00023 0.00074 -0.00317
Pb2 0.00020 -0.00175 0.00301

O10 moved by 0.01500 -0.00002 -0.00001
O1 -0.00001 -0.00039 0.00121
O2 0.00683 -0.00097 0.00116
O3 -0.00087 0.00477 -0.00183
O4 -0.00141 0.00053 -0.00006
O5 0.00492 0.00204 0.00073
O6 0.00003 0.00229 -0.00133
O7 -0.00022 -0.00039 0.00063
O8 0.00113 -0.00117 0.00094
O9 -0.00151 0.00214 0.00333
O10 -0.07218 -0.02906 0.01339
O11 0.00277 -0.00098 -0.00025
O12 0.00133 -0.00379 0.00081
O13 -0.01510 -0.03880 0.01239
O14 -0.00159 0.00065 -0.00057
O15 0.00038 0.00444 -0.00288
O16 0.00136 -0.00065 0.00082
O17 0.00031 -0.00045 -0.00218
O18 -0.00129 -0.00026 0.00041
O19 0.00036 0.00050 -0.00006
O20 -0.00973 -0.00390 -0.00574
O21 -0.00010 -0.00029 0.00075
O22 0.00023 0.00024 -0.00005
O23 0.00299 -0.00144 0.00041
O24 0.00031 0.00039 0.00039
O25 -0.00103 0.00060 0.00046
O26 -0.00206 0.00163 0.00131
O27 0.00094 0.00010 -0.00031
O28 -0.00042 -0.00401 0.00214
O29 -0.00071 0.00010 -0.00108
O30 0.00207 0.00043 0.00145
O31 -0.00070 0.00013 -0.00262
O32 0.00059 -0.00040 -0.00025
O33 0.00267 0.00029 -0.00134
O34 -0.00035 -0.00081 -0.00124
O35 -0.00082 -0.00027 -0.00088
O36 -0.00090 0.00016 -0.00201
Se1 -0.00026 0.00244 -0.00112
Se2 0.00283 -0.00673 0.00029
Se3 -0.00433 0.00024 -0.00046
Se4 0.00062 0.00104 -0.00163
Se5 -0.00255 0.00003 0.00006
Se6 -0.00008 -0.00035 -0.00021
Se7 0.00177 0.00447 0.00057
Se8 0.07741 0.06896 -0.02491
Se9 0.00085 -0.00042 0.00314
Se10 -0.00291 0.00042 0.00078
Se11 0.00509 -0.00050 0.00048
Se12 -0.00033 0.00021 -0.00110
Sr1 -0.00150 -0.00066 0.00041
Sr2 -0.00065 0.00091 -0.00242
Sr3 0.00113 0.00096 0.00004
Sr4 0.00113 0.00000 0.00126
Ba1 -0.00209 -0.00061 -0.00094
Ba2 -0.00516 -0.00034 0.00298
Ba3 0.00150 0.00119 0.00051
Ba4 0.00494 -0.00055 -0.00216
Ba5 0.00956 -0.00103 0.00661
Ba6 -0.00141 -0.00072 -0.00066
Pb1 -0.00251 -0.00086 -0.00098
Pb2 -0.00127 -0.00151 0.00140

O10 moved by -0.01500 0.00002 0.00001
O1 -0.00253 -0.00017 0.00016
O2 -0.00670 0.00071 -0.00229
O3 -0.00055 0.00153 -0.00009
O4 0.00112 0.00084 -0.00066
O5 -0.00531 0.00056 0.00088
O6 0.00024 -0.00529 0.00231
O7 0.00004 0.00155 -0.00018
O8 -0.00159 0.00193 0.00123
O9 0.00014 -0.00056 0.00167
O10 0.07376 0.03131 -0.01576
O11 0.00097 -0.00076 -0.00087
O12 -0.00106 0.00295 0.00009
O13 0.01305 0.04029 -0.01249
O14 0.00053 0.00065 0.00088
O15 -0.00023 -0.00421 0.00154
O16 -0.00133 -0.00162 0.00140
O17 0.00107 -0.00159 -0.00567
O18 0.00117 0.00009 0.00039
O19 -0.00120 -0.00012 0.00050
O20 0.01068 0.00385 0.00578
O21 0.00018 0.00011 0.00289
O22 -0.00077 0.00002 0.00029
O23 0.00086 -0.00039 -0.00089
O24 -0.00035 0.00024 0.00030
O25 -0.00201 0.00101 0.00151
O26 0.00096 -0.00145 -0.00103
O27 0.00011 0.00022 0.00010
O28 -0.00023 -0.00377 0.00221
O29 0.00084 0.00061 -0.00080
O30 -0.00171 -0.00047 -0.00172
O31 0.00033 -0.00035 0.00027
O32 0.00015 -0.00026 0.00057
O33 -0.00305 -0.00129 0.00206
O34 -0.00140 0.00186 0.00140
O35 0.00276 -0.00007 -0.00096
O36 0.00149 -0.00278 0.00363
Se1 -0.00114 -0.00214 0.00149
Se2 -0.00255 0.00159 -0.00237
Se3 0.00633 -0.00079 -0.00319
Se4 0.00222 -0.00134 -0.00257
Se5 -0.00051 -0.00002 -0.00032
Se6 -0.00164 0.00056 -0.00342
Se7 -0.00011 0.00480 0.00158
Se8 -0.07774 -0.07221 0.02590
Se9 -0.00098 0.00360 -0.00083
Se10 0.00043 -0.00084 -0.00119
Se11 -0.00264 -0.00090 0.00214
Se12 0.00113 -0.00014 -0.00214
Sr1 0.00117 0.00006 -0.00064
Sr2 0.00014 -0.00079 0.00320
Sr3 -0.00096 -0.00177 0.00070
Sr4 -0.00044 -0.00038 0.00041
Ba1 0.00346 0.00299 0.00155
Ba2 0.00369 -0.00114 -0.00269
Ba3 0.00040 0.00089 -0.00109
Ba4 -0.00624 -0.00126 0.00063
Ba5 -0.00821 0.00196 -0.00489
Ba6 -0.00025 0.00010 -0.00087
Pb1 0.00392 0.00296 0.00192
Pb2 0.00008 -0.00095 -0.00195

O10 moved by -0.00216 0.01484 -0.00003
O1 -0.00123 0.00130 0.00199
O2 -0.00044 -0.00300 -0.00006
O3 0.00234 0.01193 -0.00364
O4 0.00026 0.00311 0.00144
O5 -0.00058 -0.00121 0.00290
O6 0.00475 -0.00030 -0.00078
O7 -0.00107 0.00261 -0.00050
O8 -0.00040 0.00148 0.00437
O9 0.00076 0.00776 0.00342
O10 -0.02160 -0.33272 0.14871
O11 -0.00067 0.00297 -0.00053
O12 -0.00361 0.00593 -0.00027
O13 -0.02793 0.02806 -0.01145
O14 0.00085 0.00129 0.00216
O15 0.00266 0.01081 -0.00560
O16 0.00010 -0.00421 0.00171
O17 0.00153 -0.00269 -0.00201
O18 -0.00335 0.00411 0.00014
O19 -0.00036 0.00197 0.00035
O20 -0.00138 -0.02042 -0.02635
O21 -0.00026 0.00040 0.00021
O22 -0.00159 0.00008 0.00132
O23 -0.00106 0.00141 -0.00245
O24 0.00000 0.00249 -0.00006
O25 -0.00086 -0.00178 0.00129
O26 0.00072 -0.00124 0.00192
O27 0.00054 0.00064 -0.00192
O28 -0.00029 -0.00444 0.00158
O29 0.00050 0.00161 0.00086
O30 0.00029 -0.00020 -0.00423
O31 -0.00072 -0.00024 -0.00586
O32 0.00054 -0.00014 -0.00037
O33 -0.00248 -0.00165 -0.00153
O34 -0.00074 0.00070 0.00048
O35 0.00149 -0.00057 -0.00435
O36 0.00192 -0.00194 -0.00211
Se1 0.00132 -0.00718 0.00207
Se2 -0.00619 -0.01055 0.00059
Se3 0.00130 0.00546 -0.00408
Se4 0.00100 -0.00238 -0.00442
Se5 0.00046 -0.00238 0.00023
Se6 0.00227 -0.00465 0.00174
Se7 0.00024 0.00490 0.00036
Se8 0.05522 0.30441 -0.10713
Se9 -0.00127 0.00184 0.00652
Se10 -0.00119 -0.00041 0.00254
Se11 -0.00015 -0.00101 -0.00204
Se12 0.00021 0.00170 -0.00214
Sr1 -0.00114 -0.00151 0.00214
Sr2 0.00495 0.00398 0.00658
Sr3 0.00248 -0.01240 -0.00199
Sr4 0.00138 -0.00204 0.00239
Ba1 -0.00203 -0.00084 -0.00294
Ba2 -0.00392 0.01028 -0.00150
Ba3 0.00135 0.00029 0.00057
Ba4 0.00107 0.00016 -0.01061
Ba5 0.00402 0.00596 0.00546
Ba6 -0.00149 -0.00071 -0.00084
Pb1 -0.00319 -0.00331 -0.00253
Pb2 -0.00530 -0.00350 0.00825

O10 moved by 0.00216 -0.01484 0.00003
O1 -0.00130 -0.00186 -0.00060
O2 0.00061 0.00272 -0.00101
O3 -0.00379 -0.00569 0.00176
O4 -0.00055 -0.00177 -0.00212
O5 0.00012 0.00375 -0.00118
O6 -0.00454 -0.00265 0.00178
O7 0.00089 -0.00141 0.00097
O8 -0.00006 -0.00078 -0.00215
O9 -0.00217 -0.00627 0.00164
O10 0.01807 0.31209 -0.13580
O11 0.00441 -0.00471 -0.00057
O12 0.00395 -0.00677 0.00120
O13 0.02545 -0.02599 0.01102
O14 -0.00193 0.00000 -0.00188
O15 -0.00246 -0.01045 0.00422
O16 -0.00005 0.00183 0.00056
O17 -0.00018 0.00065 -0.00584
O18 0.00322 -0.00428 0.00065
O19 -0.00049 -0.00158 0.00009
O20 0.00232 0.01988 0.02586
O21 0.00034 -0.00058 0.00338
O22 0.00108 0.00020 -0.00109
O23 0.00487 -0.00321 0.00193
O24 -0.00006 -0.00183 0.00074
O25 -0.00214 0.00339 0.00066
O26 -0.00180 0.00135 -0.00167
O27 0.00051 -0.00029 0.00167
O28 -0.00036 -0.00333 0.00276
O29 -0.00037 -0.00092 -0.00276
O30 0.00007 0.00015 0.00391
O31 0.00035 0.00003 0.00344
O32 0.00021 -0.00053 0.00067
O33 0.00209 0.00067 0.00216
O34 -0.00100 0.00027 -0.00035
O35 0.00045 0.00026 0.00247
O36 -0.00131 -0.00062 0.00362
Se1 -0.00272 0.00748 -0.00175
Se2 0.00651 0.00539 -0.00277
Se3 0.00068 -0.00587 0.00026
Se4 0.00183 0.00215 0.00019
Se5 -0.00349 0.00237 -0.00049
Se6 -0.00401 0.00486 -0.00534
Se7 0.00143 0.00438 0.00181
Se8 -0.04998 -0.28457 0.09455
Se9 0.00113 0.00127 -0.00412
Se10 -0.00131 -0.00002 -0.00285
Se11 0.00257 -0.00026 0.00468
Se12 0.00056 -0.00164 -0.00109
Sr1 0.00082 0.00089 -0.00236
Sr2 -0.00539 -0.00378 -0.00579
Sr3 -0.00229 0.01147 0.00268
Sr4 -0.00070 0.00166 -0.00070
Ba1 0.00341 0.00316 0.00353
Ba2 0.00273 -0.01187 0.00164
Ba3 0.00055 0.00181 -0.00109
Ba4 -0.00230 -0.00210 0.00891
Ba5 -0.00286 -0.00500 -0.00407
Ba6 -0.00017 0.00010 -0.00065
Pb1 0.00451 0.00543 0.00338
Pb2 0.00402 0.00098 -0.00867

O10 moved by -0.00063 -0.00457 0.01427
O1 -0.00172 -0.00085 0.00014
O2 0.00025 0.00082 -0.00287
O3 -0.00327 -0.00371 0.00050
O4 0.00014 0.00160 -0.00264
O5 -0.00072 0.00228 -0.00508
O6 -0.00271 -0.00414 0.00039
O7 0.00090 -0.00230 -0.00059
O8 -0.00048 0.00081 -0.00119
O9 -0.00122 -0.00252 -0.00251
O10 0.02498 0.23276 -0.18499
O11 0.00330 -0.00266 -0.00119
O12 0.00161 -0.00262 -0.00217
O13 0.01926 -0.01474 -0.00305
O14 -0.00050 0.00096 0.00139
O15 -0.00181 -0.00551 0.00096
O16 -0.00040 0.00014 -0.00043
O17 0.00185 0.00117 -0.00196
O18 0.00099 0.00011 0.00030
O19 -0.00028 -0.00066 -0.00068
O20 -0.01110 -0.02406 0.04213
O21 0.00030 -0.00087 0.00337
O22 -0.00121 0.00028 0.00038
O23 0.00361 -0.00259 0.00113
O24 -0.00002 -0.00073 0.00081
O25 -0.00350 0.00219 0.00244
O26 -0.00098 0.00428 -0.00030
O27 -0.00002 -0.00156 0.00283
O28 -0.00037 -0.00490 0.00413
O29 0.00025 0.00123 0.00056
O30 -0.00066 -0.00025 0.00631
O31 0.00083 -0.00069 0.00653
O32 0.00015 0.00013 0.00224
O33 0.00306 -0.00026 0.00474
O34 -0.00123 0.00147 0.00080
O35 0.00113 -0.00102 0.00355
O36 -0.00288 -0.00446 0.00869
Se1 -0.00252 0.00318 0.00179
Se2 0.00422 0.00458 0.00309
Se3 0.00173 -0.00111 0.00439
Se4 0.00235 0.00011 -0.00114
Se5 -0.00255 0.00176 -0.00004
Se6 -0.00138 0.00203 -0.00384
Se7 0.00098 0.00469 -0.00127
Se8 -0.04104 -0.18671 0.12483
Se9 0.00132 0.00586 -0.00750
Se10 -0.00089 0.00026 -0.00561
Se11 0.00201 -0.00533 0.00255
Se12 0.00216 -0.00102 -0.00315
Sr1 0.00050 0.00130 -0.00241
Sr2 -0.00682 -0.00025 -0.00527
Sr3 -0.00141 0.00653 0.00309
Sr4 -0.00024 0.00074 -0.00208
Ba1 0.00171 0.00132 0.00369
Ba2 0.00481 -0.00647 0.00515
Ba3 0.00080 0.00064 -0.00297
Ba4 -0.00175 -0.00540 0.00768
Ba5 0.00035 -0.00196 0.00517
Ba6 -0.00097 -0.00098 -0.00280
Pb1 0.00252 0.00249 0.00402
Pb2 0.00657 0.00462 -0.01200

O10 moved by 0.00063 0.00457 -0.01427
O1 -0.00082 0.00029 0.00124
O2 -0.00009 -0.00111 0.00178
O3 0.00183 0.00997 -0.00242
O4 -0.00043 -0.00022 0.00190
O5 0.00022 0.00028 0.00671
O6 0.00294 0.00115 0.00057
O7 -0.00107 0.00344 0.00101
O8 0.00002 -0.00009 0.00337
O9 -0.00015 0.00413 0.00748
O10 -0.02776 -0.24788 0.19066
O11 0.00044 0.00093 0.00007
O12 -0.00134 0.00184 0.00304
O13 -0.02124 0.01598 0.00327
O14 -0.00056 0.00035 -0.00107
O15 0.00197 0.00577 -0.00227
O16 0.00044 -0.00251 0.00272
O17 -0.00048 -0.00321 -0.00586
O18 -0.00113 -0.00027 0.00050
O19 -0.00056 0.00106 0.00113
O20 0.01261 0.02523 -0.04393
O21 -0.00023 0.00072 0.00028
O22 0.00067 -0.00003 -0.00012
O23 0.00024 0.00077 -0.00160
O24 -0.00003 0.00137 -0.00011
O25 0.00050 -0.00062 -0.00046
O26 -0.00010 -0.00408 0.00058
O27 0.00109 0.00187 -0.00305
O28 -0.00028 -0.00291 0.00023
O29 -0.00012 -0.00052 -0.00244
O30 0.00106 0.00024 -0.00660
O31 -0.00122 0.00049 -0.00891
O32 0.00060 -0.00080 -0.00193
O33 -0.00337 -0.00073 -0.00406
O34 -0.00051 -0.00045 -0.00067
O35 0.00082 0.00067 -0.00541
O36 0.00341 0.00185 -0.00701
Se1 0.00111 -0.00291 -0.00138
Se2 -0.00394 -0.00972 -0.00512
Se3 0.00030 0.00069 -0.00816
Se4 0.00049 -0.00037 -0.00305
Se5 -0.00050 -0.00176 -0.00024
Se6 -0.00035 -0.00184 0.00019
Se7 0.00068 0.00459 0.00339
Se8 0.04397 0.20016 -0.13029
Se9 -0.00145 -0.00263 0.00983
Se10 -0.00164 -0.00067 0.00524
Se11 0.00044 0.00390 0.00007
Se12 -0.00138 0.00112 -0.00012
Sr1 -0.00083 -0.00189 0.00220
Sr2 0.00639 0.00042 0.00598
Sr3 0.00157 -0.00738 -0.00235
Sr4 0.00093 -0.00111 0.00375
Ba1 -0.00036 0.00100 -0.00309
Ba2 -0.00588 0.00485 -0.00495
Ba3 0.00111 0.00142 0.00239
Ba4 0.00054 0.00348 -0.00941
Ba5 0.00121 0.00287 -0.00327
Ba6 -0.00070 0.00034 0.00126
Pb1 -0.00115 -0.00035 -0.00309
Pb2 -0.00794 -0.00719 0.01156

O11 moved by 0.01500 -0.00002 -0.00001
O1 0.00549 -0.00671 0.00774
O2 -0.00101 0.00043 -0.00046
O3 0.00510 0.00352 -0.00059
O4 0.00099 0.00796 -0.00261
O5 -0.00006 -0.00649 0.00024
O6 0.01237 0.00436 0.00222
O7 0.00133 -0.01541 -0.03061
O8 0.00156 -0.00018 0.00060
O9 0.00695 -0.00078 0.00195
O10 0.00101 -0.00182 0.00031
O11 -0.34443 0.11081 0.01029
O12 -0.01253 -0.03128 0.01372
O13 -0.00049 0.00020 0.00018
O14 0.00152 0.00081 0.00038
O15 -0.00178 0.00264 -0.00175
O16 -0.00079 -0.00416 -0.00029
O17 0.00332 0.00017 -0.00569
O18 -0.00130 0.00202 0.00377
O19 0.00417 -0.00585 -0.01093
O20 0.00064 -0.00079 -0.00033
O21 -0.00041 0.00027 0.00252
O22 -0.00200 0.00087 -0.00027
O23 0.00528 -0.00243 -0.00170
O24 0.00046 0.00104 -0.00151
O25 -0.00243 0.00079 0.00069
O26 -0.00473 -0.00141 0.00208
O27 -0.00017 0.00077 -0.00032
O28 0.00104 -0.00387 0.00261
O29 -0.00004 0.00102 -0.00208
O30 -0.00064 -0.00066 -0.00123
O31 0.00055 -0.00052 -0.00243
O32 -0.00165 0.00016 -0.00068
O33 -0.00215 -0.00100 -0.00090
O34 0.00018 -0.00240 0.00118
O35 0.00436 -0.00172 -0.00286
O36 0.00137 -0.00166 0.00069
Se1 0.33365 -0.07641 0.00933
Se2 -0.01244 0.00053 0.00139
Se3 0.00321 0.00475 -0.00072
Se4 -0.00492 0.00333 -0.00238
Se5 -0.00230 0.00139 0.00653
Se6 0.00301 -0.00282 -0.00208
Se7 -0.00063 0.00540 0.00169
Se8 0.00088 0.00130 -0.00020
Se9 -0.00291 0.00236 0.00175
Se10 -0.00069 0.00006 0.00112
Se11 0.00374 -0.00371 0.00351
Se12 0.00128 -0.00059 -0.00093
Sr1 0.00590 -0.00443 -0.00621
Sr2 -0.00068 0.00029 0.00057
Sr3 -0.00704 -0.00522 -0.00201
Sr4 -0.00442 -0.00469 0.00642
Ba1 0.00397 -0.00354 0.00138
Ba2 -0.00123 -0.00011 -0.00023
Ba3 -0.00072 0.00104 -0.00034
Ba4 -0.00481 0.00122 -0.00651
Ba5 -0.00080 0.00999 0.00306
Ba6 0.00120 0.00023 -0.00130
Pb1 0.00541 0.02155 0.00099
Pb2 0.00025 -0.00063 0.00122

O11 moved by -0.01500 0.00002 0.00001
O1 -0.00807 0.00610 -0.00628
O2 0.00114 -0.00068 -0.00063
O3 -0.00652 0.00284 -0.00131
O4 -0.00124 -0.00655 0.00188
O5 -0.00039 0.00921 0.00146
O6 -0.01210 -0.00721 -0.00122
O7 -0.00150 0.01691 0.03175
O8 -0.00209 0.00088 0.00156
O9 -0.00842 0.00242 0.00304
O10 -0.00079 0.00305 -0.00123
O11 0.37573 -0.12594 -0.01194
O12 0.01318 0.03100 -0.01309
O13 -0.00141 0.00086 -0.00012
O14 -0.00258 0.00048 -0.00008
O15 0.00197 -0.00231 0.00043
O16 0.00083 0.00186 0.00258
O17 -0.00196 -0.00223 -0.00216
O18 0.00122 -0.00221 -0.00301
O19 -0.00500 0.00615 0.01127
O20 0.00039 0.00077 -0.00001
O21 0.00050 -0.00041 0.00116
O22 0.00147 -0.00061 0.00051
O23 -0.00143 0.00061 0.00120
O24 -0.00052 -0.00039 0.00220
O25 -0.00057 0.00080 0.00128
O26 0.00367 0.00160 -0.00180
O27 0.00123 -0.00043 0.00010
O28 -0.00170 -0.00391 0.00173
O29 0.00017 -0.00032 0.00019
O30 0.00101 0.00063 0.00092
O31 -0.00092 0.00031 0.00005
O32 0.00241 -0.00084 0.00098
O33 0.00179 0.00002 0.00156
O34 -0.00193 0.00342 -0.00105
O35 -0.00244 0.00140 0.00100
O36 -0.00079 -0.00094 0.00089
Se1 -0.36346 0.08904 -0.00874
Se2 0.01278 -0.00583 -0.00353
Se3 -0.00123 -0.00530 -0.00308
Se4 0.00775 -0.00357 -0.00182
Se5 -0.00072 -0.00141 -0.00685
Se6 -0.00483 0.00302 -0.00159
Se7 0.00229 0.00387 0.00047
Se8 -0.00014 -0.00321 0.00063
Se9 0.00279 0.00080 0.00060
Se10 -0.00181 -0.00049 -0.00147
Se11 -0.00131 0.00230 -0.00089
Se12 -0.00050 0.00067 -0.00231
Sr1 -0.00615 0.00390 0.00618
Sr2 0.00024 -0.00013 0.00020
Sr3 0.00722 0.00443 0.00276
Sr4 0.00513 0.00436 -0.00478
Ba1 -0.00248 0.00606 -0.00099
Ba2 0.00025 -0.00152 0.00030
Ba3 0.00262 0.00104 -0.00023
Ba4 0.00351 -0.00297 0.00507
Ba5 0.00187 -0.00905 -0.00178
Ba6 -0.00286 -0.00086 -0.00021
Pb1 -0.00375 -0.01959 -0.00008
Pb2 -0.00153 -0.00191 -0.00170

O11 moved by -0.00216 0.01484 -0.00003
O1 -0.00681 0.00165 -0.00556
O2 -0.00229 0.00289 0.00015
O3 -0.00257 -0.00002 -0.00051
O4 0.00316 -0.00071 -0.00086
O5 -0.00207 0.01744 0.00415
O6 0.00469 -0.00038 0.00110
O7 -0.02359 0.00376 0.01894
O8 -0.00555 -0.00038 -0.00203
O9 -0.00131 -0.00083 0.00226
O10 -0.00013 0.00475 -0.00121
O11 0.17417 -0.16024 -0.00460
O12 -0.03755 0.02835 -0.01496
O13 -0.00111 0.00176 0.00030
O14 -0.00089 -0.00066 -0.00073
O15 0.00190 -0.00262 0.00328
O16 -0.00044 0.00303 0.00499
O17 0.00070 -0.00023 -0.00597
O18 0.00169 -0.00281 -0.00046
O19 -0.00445 0.00025 0.00887
O20 0.00080 0.00162 0.00095
O21 0.00019 -0.00020 0.00265
O22 -0.00016 0.00023 -0.00126
O23 0.00031 -0.00004 0.00122
O24 -0.00030 -0.00238 0.00121
O25 -0.00137 0.00177 0.00125
O26 0.00335 0.00251 -0.00319
O27 0.00062 0.00068 0.00089
O28 -0.00004 -0.00473 0.00269
O29 0.00038 -0.00097 -0.00269
O30 -0.00025 0.00100 0.00078
O31 -0.00022 0.00070 0.00028
O32 0.00088 -0.00140 0.00081
O33 0.00072 0.00180 0.00229
O34 -0.00148 0.00321 -0.00159
O35 -0.00110 0.00143 0.00085
O36 -0.00004 0.00033 0.00068
Se1 -0.11492 0.09197 -0.00118
Se2 0.00138 0.00081 -0.00122
Se3 0.00247 -0.00813 -0.00741
Se4 0.00466 -0.00097 0.00085
Se5 -0.00092 0.00056 -0.00643
Se6 -0.00282 0.00583 -0.00444
Se7 0.00134 0.00638 0.00266
Se8 -0.00085 -0.00530 0.00011
Se9 0.00120 -0.00020 0.00032
Se10 -0.00081 -0.00159 -0.00193
Se11 -0.00093 -0.00081 0.00331
Se12 0.00025 -0.00119 -0.00183
Sr1 -0.00269 0.00796 0.00131
Sr2 0.00031 -0.00117 -0.00076
Sr3 0.00183 0.00256 0.00018
Sr4 0.00274 0.00453 -0.00176
Ba1 -0.00014 0.00870 -0.00165
Ba2 0.00081 -0.00503 0.00059
Ba3 0.00127 0.00093 0.00003
Ba4 0.00241 -0.00193 0.00406
Ba5 0.00153 -0.00904 -0.00148
Ba6 -0.00138 -0.00017 0.00136
Pb1 0.00484 0.00744 0.00333
Pb2 -0.00139 -0.00266 -0.00298

O11 moved by 0.00216 -0.01484 0.00003
O1 0.00436 -0.00225 0.00711
O2 0.00249 -0.00321 -0.00126
O3 0.00120 0.00641 -0.00144
O4 -0.00351 0.00214 0.00015
O5 0.00167 -0.01515 -0.00251
O6 -0.00440 -0.00263 -0.00013
O7 0.02302 -0.00280 -0.01842
O8 0.00519 0.00113 0.00427
O9 -0.00002 0.00241 0.00279
O10 0.00034 -0.00360 0.00031
O11 -0.16282 0.15902 0.00407
O12 0.03658 -0.02840 0.01540
O13 -0.00081 -0.00070 -0.00026
O14 -0.00017 0.00197 0.00103
O15 -0.00177 0.00298 -0.00471
O16 0.00049 -0.00542 -0.00283
O17 0.00066 -0.00183 -0.00187
O18 -0.00184 0.00268 0.00129
O19 0.00369 0.00014 -0.00858
O20 0.00021 -0.00166 -0.00132
O21 -0.00011 0.00005 0.00100
O22 -0.00036 0.00003 0.00151
O23 0.00355 -0.00179 -0.00172
O24 0.00025 0.00306 -0.00054
O25 -0.00163 -0.00019 0.00071
O26 -0.00449 -0.00235 0.00353
O27 0.00044 -0.00036 -0.00114
O28 -0.00062 -0.00303 0.00164
O29 -0.00025 0.00169 0.00084
O30 0.00064 -0.00104 -0.00110
O31 -0.00016 -0.00092 -0.00270
O32 -0.00014 0.00075 -0.00054
O33 -0.00110 -0.00283 -0.00164
O34 -0.00025 -0.00223 0.00176
O35 0.00305 -0.00178 -0.00275
O36 0.00063 -0.00296 0.00091
Se1 0.10702 -0.09053 0.00171
Se2 -0.00118 -0.00601 -0.00087
Se3 -0.00054 0.00775 0.00376
Se4 -0.00184 0.00070 -0.00509
Se5 -0.00213 -0.00057 0.00622
Se6 0.00110 -0.00576 0.00086
Se7 0.00032 0.00287 -0.00050
Se8 0.00163 0.00347 0.00032
Se9 -0.00134 0.00340 0.00206
Se10 -0.00169 0.00120 0.00160
Se11 0.00341 -0.00062 -0.00071
Se12 0.00053 0.00129 -0.00138
Sr1 0.00245 -0.00866 -0.00144
Sr2 -0.00077 0.00134 0.00157
Sr3 -0.00172 -0.00354 0.00052
Sr4 -0.00209 -0.00498 0.00351
Ba1 0.00167 -0.00631 0.00201
Ba2 -0.00185 0.00350 -0.00054
Ba3 0.00062 0.00116 -0.00060
Ba4 -0.00373 0.00026 -0.00560
Ba5 -0.00045 0.01020 0.00274
Ba6 -0.00027 -0.00046 -0.00291
Pb1 -0.00329 -0.00719 -0.00268
Pb2 0.00014 0.00014 0.00258

O11 moved by -0.00063 -0.00457 0.01427
O1 0.00667 -0.00707 0.00428
O2 0.00130 -0.00271 -0.00095
O3 0.00028 0.00490 -0.00274
O4 -0.00353 -0.00092 -0.00094
O5 0.00023 -0.00242 -0.00068
O6 -0.00034 -0.00125 -0.00275
O7 -0.03323 0.01494 -0.00209
O8 0.00042 -0.00004 -0.00024
O9 -0.00116 0.00032 -0.00014
O10 0.00040 -0.00042 -0.00088
O11 -0.00980 0.03492 -0.08053
O12 0.02364 -0.01509 -0.00124
O13 -0.00078 0.00037 -0.00043
O14 -0.00053 0.00051 0.00161
O15 0.00059 0.00298 -0.00171
O16 0.00037 -0.00257 0.00027
O17 -0.00096 -0.00242 0.00105
O18 0.00204 0.00064 0.00005
O19 -0.00273 0.00489 0.00171
O20 0.00047 -0.00054 -0.00039
O21 0.00147 0.00220 0.00530
O22 -0.00002 -0.00246 0.00330
O23 0.00086 -0.00019 0.00042
O24 -0.00048 0.00132 0.00173
O25 -0.00175 0.00072 0.00198
O26 -0.00014 -0.00026 0.00025
O27 0.00019 0.00095 0.00106
O28 0.00091 -0.00600 0.00547
O29 0.00012 0.00005 0.00020
O30 -0.00053 0.00020 0.00030
O31 -0.00012 0.00044 -0.00016
O32 -0.00040 -0.00042 0.00420
O33 -0.00042 0.00105 0.00067
O34 -0.00015 -0.00202 0.00123
O35 0.00026 0.00063 -0.00008
O36 0.00041 -0.00119 0.00094
Se1 0.02604 -0.02524 0.05190
Se2 -0.00041 -0.00334 0.00320
Se3 -0.00011 0.00300 -0.00036
Se4 -0.00242 0.00259 -0.00085
Se5 -0.00089 -0.00158 -0.00168
Se6 -0.00576 -0.00315 -0.00135
Se7 0.00095 0.00546 -0.00367
Se8 0.00040 -0.00032 0.00065
Se9 0.00017 0.00090 0.00062
Se10 -0.00074 -0.00123 -0.00121
Se11 0.00094 0.00151 -0.00023
Se12 0.00103 0.00186 -0.00583
Sr1 -0.00076 -0.00050 0.00677
Sr2 -0.00034 0.00029 -0.00035
Sr3 -0.00020 -0.00195 0.00224
Sr4 0.00183 0.00035 -0.00124
Ba1 -0.00053 -0.00313 0.00969
Ba2 -0.00079 0.00036 0.00127
Ba3 0.00035 0.00119 -0.00235
Ba4 -0.00204 0.00034 -0.00323
Ba5 0.00060 0.00025 0.00300
Ba6 -0.00022 0.00092 -0.00388
Pb1 -0.00029 -0.00014 0.00811
Pb2 -0.00037 -0.00246 -0.00126

O11 moved by 0.00063 0.00457 -0.01427
O1 -0.00907 0.00641 -0.00283
O2 -0.00118 0.00245 -0.00013
O3 -0.00164 0.00148 0.00079
O4 0.00319 0.00231 0.00021
O5 -0.00068 0.00498 0.00236
O6 0.00061 -0.00171 0.00374
O7 0.03275 -0.01343 0.00249
O8 -0.00088 0.00076 0.00242
O9 -0.00013 0.00127 0.00520
O10 -0.00017 0.00160 -0.00002
O11 0.01092 -0.03748 0.07920
O12 -0.02382 0.01452 0.00238
O13 -0.00113 0.00069 0.00049
O14 -0.00051 0.00079 -0.00131
O15 -0.00045 -0.00269 0.00036
O16 -0.00034 0.00021 0.00199
O17 0.00237 0.00039 -0.00895
O18 -0.00223 -0.00079 0.00081
O19 0.00194 -0.00454 -0.00130
O20 0.00056 0.00051 0.00006
O21 -0.00144 -0.00241 -0.00172
O22 -0.00052 0.00275 -0.00307
O23 0.00299 -0.00163 -0.00091
O24 0.00043 -0.00070 -0.00105
O25 -0.00127 0.00088 -0.00002
O26 -0.00094 0.00041 0.00003
O27 0.00085 -0.00060 -0.00130
O28 -0.00154 -0.00179 -0.00113
O29 0.00001 0.00066 -0.00208
O30 0.00091 -0.00024 -0.00063
O31 -0.00024 -0.00066 -0.00225
O32 0.00113 -0.00024 -0.00390
O33 0.00003 -0.00205 -0.00004
O34 -0.00159 0.00302 -0.00109
O35 0.00171 -0.00098 -0.00182
O36 0.00018 -0.00142 0.00064
Se1 -0.02504 0.02483 -0.05136
Se2 0.00057 -0.00187 -0.00530
Se3 0.00213 -0.00343 -0.00340
Se4 0.00524 -0.00286 -0.00333
Se5 -0.00217 0.00161 0.00141
Se6 0.00415 0.00335 -0.00236
Se7 0.00070 0.00383 0.00586
Se8 0.00035 -0.00153 -0.00024
Se9 -0.00033 0.00229 0.00177
Se10 -0.00176 0.00081 0.00089
Se11 0.00151 -0.00290 0.00284
Se12 -0.00023 -0.00180 0.00260
Sr1 0.00078 0.00020 -0.00623
Sr2 -0.00011 -0.00014 0.00113
Sr3 0.00033 0.00101 -0.00155
Sr4 -0.00117 -0.00080 0.00299
Ba1 0.00244 0.00601 -0.00988
Ba2 -0.00020 -0.00193 -0.00120
Ba3 0.00156 0.00090 0.00179
Ba4 0.00069 -0.00205 0.00167
Ba5 0.00045 0.00088 -0.00168
Ba6 -0.00145 -0.00153 0.00237
Pb1 0.00169 0.00242 -0.00724
Pb2 -0.00091 -0.00004 0.00082

O12 moved by 0.01500 -0.00002 -0.00001
O1 -0.00021 -0.00065 0.00138
O2 0.00011 0.00383 -0.00246
O3 0.00077 0.00363 -0.00127
O4 -0.00005 0.00571 -0.00298
O5 -0.00092 0.00196 0.00151
O6 0.00674 -0.00240 0.00219
O7 -0.01027 -0.00300 -0.00658
O8 0.00055 0.00076 0.00128
O9 0.00435 0.00137 0.00254
O10 0.00131 -0.00304 -0.00001
O11 -0.01094 -0.04039 0.01132
O12 -0.07311 -0.03418 0.01737
O13 0.00012 0.00018 0.00038
O14 0.00131 0.00109 0.00167
O15 -0.00144 0.00049 -0.00016
O16 -0.00009 0.00040 -0.00013
O17 0.00355 -0.00032 -0.00557
O18 -0.00159 0.00158 0.00181
O19 0.00027 -0.00126 0.00014
O20 0.00039 -0.00109 0.00026
O21 -0.00073 -0.00027 0.00180
O22 -0.00153 0.00159 -0.00274
O23 0.00301 -0.00104 -0.00017
O24 0.00048 -0.00098 -0.00105
O25 -0.00324 0.00065 0.00111
O26 -0.00217 -0.00021 0.00048
O27 0.00039 0.00001 -0.00019
O28 0.00008 -0.00391 0.00190
O29 -0.00011 0.00038 -0.00210
O30 -0.00090 -0.00005 -0.00084
O31 -0.00009 -0.00017 -0.00172
O32 -0.00014 -0.00009 -0.00146
O33 -0.00058 0.00000 0.00207
O34 -0.00051 0.00052 0.00021
O35 0.00146 -0.00045 -0.00171
O36 0.00081 -0.00116 0.00058
Se1 0.07577 0.07192 -0.02529
Se2 -0.00522 -0.00208 0.00020
Se3 0.00359 -0.00430 -0.00018
Se4 0.00035 -0.00029 -0.00211
Se5 -0.00220 0.00103 0.00052
Se6 0.00318 0.00007 -0.00307
Se7 -0.00087 0.00520 0.00204
Se8 0.00076 0.00148 -0.00109
Se9 -0.00078 0.00179 0.00183
Se10 -0.00029 -0.00029 -0.00063
Se11 0.00263 -0.00169 0.00282
Se12 0.00131 -0.00188 0.00047
Sr1 -0.00019 0.00055 -0.00249
Sr2 -0.00158 -0.00022 0.00102
Sr3 -0.00281 -0.00231 -0.00103
Sr4 -0.00043 -0.00058 0.00247
Ba1 -0.00287 0.00169 0.00257
Ba2 -0.00336 -0.00241 -0.00131
Ba3 0.00024 0.00056 -0.00016
Ba4 0.00794 -0.00205 0.00431
Ba5 0.00588 0.00155 -0.00019
Ba6 -0.00020 -0.00019 -0.00001
Pb1 0.00162 0.00398 0.00009
Pb2 0.00048 -0.00102 0.00037

O12 moved by -0.01500 0.00002 0.00001
O1 -0.00234 0.00011 -0.00001
O2 0.00003 -0.00406 0.00136
O3 -0.00214 0.00267 -0.00064
O4 -0.00023 -0.00424 0.00222
O5 0.00047 0.00063 0.00020
O6 -0.00645 -0.00057 -0.00118
O7 0.01015 0.00420 0.00670
O8 -0.00101 -0.00003 0.00092
O9 -0.00576 0.00019 0.00255
O10 -0.00108 0.00427 -0.00089
O11 0.01479 0.03826 -0.01226
O12 0.07197 0.03229 -0.01496
O13 -0.00204 0.00089 -0.00032
O14 -0.00236 0.00021 -0.00140
O15 0.00160 -0.00018 -0.00119
O16 0.00015 -0.00268 0.00237
O17 -0.00218 -0.00172 -0.00233
O18 0.00146 -0.00176 -0.00100
O19 -0.00111 0.00163 0.00033
O20 0.00063 0.00108 -0.00060
O21 0.00080 0.00011 0.00183
O22 0.00099 -0.00131 0.00295
O23 0.00083 -0.00077 -0.00032
O24 -0.00052 0.00159 0.00171
O25 0.00024 0.00095 0.00083
O26 0.00106 0.00038 -0.00020
O27 0.00067 0.00032 -0.00006
O28 -0.00073 -0.00385 0.00241
O29 0.00024 0.00034 0.00021
O30 0.00128 0.00001 0.00052
O31 -0.00028 -0.00004 -0.00068
O32 0.00088 -0.00058 0.00171
O33 0.00019 -0.00100 -0.00141
O34 -0.00123 0.00050 -0.00008
O35 0.00050 0.00010 -0.00018
O36 -0.00021 -0.00144 0.00100
Se1 -0.07602 -0.07026 0.02504
Se2 0.00542 -0.00305 -0.00241
Se3 -0.00165 0.00377 -0.00360
Se4 0.00249 0.00001 -0.00209
Se5 -0.00085 -0.00101 -0.00080
Se6 -0.00491 0.00012 -0.00054
Se7 0.00252 0.00407 0.00018
Se8 0.00000 -0.00338 0.00151
Se9 0.00063 0.00139 0.00055
Se10 -0.00221 -0.00012 0.00030
Se11 -0.00016 0.00026 -0.00017
Se12 -0.00053 0.00196 -0.00364
Sr1 -0.00007 -0.00114 0.00230
Sr2 0.00113 0.00036 -0.00022
Sr3 0.00295 0.00141 0.00171
Sr4 0.00105 0.00016 -0.00072
Ba1 0.00471 0.00054 -0.00221
Ba2 0.00235 0.00079 0.00135
Ba3 0.00165 0.00153 -0.00039
Ba4 -0.00953 0.00045 -0.00624
Ba5 -0.00482 -0.00042 0.00150
Ba6 -0.00146 -0.00043 -0.00149
Pb1 -0.00023 -0.00196 0.00078
Pb2 -0.00175 -0.00151 -0.00079

O12 moved by -0.00216 0.01484 -0.00003
O1 -0.00378 0.00185 -0.00103
O2 0.00410 0.00137 -0.00165
O3 0.00018 -0.00002 -0.00054
O4 0.00143 0.01181 -0.00564
O5 0.00117 0.01112 0.00222
O6 -0.00032 -0.00420 0.00093
O7 -0.00280 -0.01997 -0.02243
O8 -0.00082 0.00161 0.00106
O9 -0.00056 -0.00210 0.00464
O10 -0.00342 0.00700 -0.00111
O11 -0.02683 0.02820 -0.01112
O12 -0.02083 -0.31290 0.14010
O13 -0.00266 0.00360 0.00013
O14 -0.00115 -0.00006 -0.00310
O15 0.00041 0.00215 0.00146
O16 0.00300 0.00799 -0.00085
O17 -0.00161 -0.00200 -0.00566
O18 0.00129 -0.00181 0.00242
O19 -0.00112 0.00117 0.00335
O20 0.00000 0.00207 -0.00112
O21 0.00049 0.00141 0.00394
O22 0.00134 -0.00051 -0.00284
O23 0.00160 0.00050 0.00033
O24 0.00002 0.00048 0.00070
O25 -0.00052 0.00101 -0.00165
O26 -0.00328 0.00369 -0.00047
O27 0.00047 -0.00050 -0.00073
O28 -0.00062 -0.00322 0.00044
O29 -0.00009 0.00072 -0.00319
O30 0.00165 0.00062 0.00159
O31 -0.00030 0.00010 -0.00183
O32 -0.00021 -0.00051 -0.00469
O33 0.00056 -0.00209 0.00212
O34 -0.00084 0.00258 -0.00037
O35 0.00135 -0.00228 -0.00101
O36 -0.00091 -0.00104 0.00171
Se1 0.05371 0.28659 -0.09883
Se2 0.00015 0.00324 -0.00317
Se3 -0.00526 -0.00918 -0.00113
Se4 0.00302 -0.00232 -0.00141
Se5 -0.00151 -0.00227 -0.00250
Se6 -0.00227 0.00043 -0.00546
Se7 0.00138 0.00426 0.00370
Se8 0.00145 -0.00827 0.00215
Se9 0.00006 0.00288 0.00100
Se10 -0.00175 0.00022 -0.00079
Se11 0.00468 -0.00550 0.00480
Se12 -0.00094 0.00029 0.00367
Sr1 0.00486 0.00337 0.00583
Sr2 -0.00109 -0.00109 0.00240
Sr3 -0.00385 -0.00401 -0.00260
Sr4 -0.00294 -0.00148 0.00657
Ba1 -0.00308 0.01182 -0.00093
Ba2 -0.00283 -0.00284 -0.00301
Ba3 0.00018 0.00066 -0.00025
Ba4 0.00261 0.00447 0.00372
Ba5 0.00227 0.00102 -0.00943
Ba6 -0.00031 -0.00093 0.00026
Pb1 0.00460 -0.01554 -0.00234
Pb2 0.00046 -0.00368 0.00167

O12 moved by 0.00216 -0.01484 0.00003
O1 0.00128 -0.00242 0.00245
O2 -0.00388 -0.00166 0.00053
O3 -0.00159 0.00644 -0.00142
O4 -0.00175 -0.01048 0.00494
O5 -0.00158 -0.00844 -0.00056
O6 0.00058 0.00124 0.00002
O7 0.00271 0.02171 0.02303
O8 0.00037 -0.00088 0.00114
O9 -0.00079 0.00372 0.00033
O10 0.00358 -0.00578 0.00018
O11 0.03110 -0.03092 0.01047
O12 0.02501 0.33381 -0.15322
O13 0.00074 -0.00253 -0.00009
O14 0.00010 0.00136 0.00341
O15 -0.00024 -0.00179 -0.00286
O16 -0.00290 -0.01020 0.00305
O17 0.00299 -0.00007 -0.00216
O18 -0.00143 0.00171 -0.00158
O19 0.00029 -0.00074 -0.00293
O20 0.00101 -0.00212 0.00075
O21 -0.00042 -0.00155 -0.00029
O22 -0.00189 0.00072 0.00316
O23 0.00224 -0.00231 -0.00082
O24 -0.00006 0.00020 0.00000
O25 -0.00248 0.00056 0.00362
O26 0.00219 -0.00352 0.00076
O27 0.00059 0.00082 0.00050
O28 -0.00003 -0.00458 0.00391
O29 0.00022 0.00000 0.00135
O30 -0.00125 -0.00066 -0.00188
O31 -0.00008 -0.00031 -0.00056
O32 0.00095 -0.00016 0.00502
O33 -0.00092 0.00109 -0.00147
O34 -0.00090 -0.00158 0.00052
O35 0.00057 0.00194 -0.00086
O36 0.00148 -0.00158 -0.00012
Se1 -0.05970 -0.30799 0.11245
Se2 0.00008 -0.00850 0.00113
Se3 0.00715 0.00865 -0.00255
Se4 -0.00022 0.00205 -0.00280
Se5 -0.00153 0.00222 0.00225
Se6 0.00059 -0.00039 0.00181
Se7 0.00027 0.00502 -0.00158
Se8 -0.00069 0.00637 -0.00168
Se9 -0.00018 0.00031 0.00137
Se10 -0.00077 -0.00063 0.00044
Se11 -0.00221 0.00408 -0.00220
Se12 0.00173 -0.00014 -0.00694
Sr1 -0.00519 -0.00403 -0.00604
Sr2 0.00063 0.00125 -0.00160
Sr3 0.00404 0.00310 0.00336
Sr4 0.00364 0.00109 -0.00491
Ba1 0.00463 -0.00947 0.00144
Ba2 0.00181 0.00128 0.00308
Ba3 0.00172 0.00141 -0.00034
Ba4 -0.00400 -0.00610 -0.00532
Ba5 -0.00127 0.00023 0.01090
Ba6 -0.00136 0.00029 -0.00181
Pb1 -0.00325 0.01772 0.00329
Pb2 -0.00172 0.00116 -0.00211

O12 moved by -0.00063 -0.00457 0.01427
O1 0.00019 -0.00193 0.00182
O2 -0.00218 -0.00312 -0.00082
O3 -0.00195 0.00451 -0.00236
O4 -0.00150 -0.00573 0.00164
O5 -0.00057 -0.00368 -0.00446
O6 0.00015 -0.00056 -0.00178
O7 -0.01052 -0.02488 0.03998
O8 0.00017 -0.00021 0.00085
O9 -0.00140 0.00187 -0.00340
O10 0.00143 -0.00173 -0.00308
O11 0.02466 -0.01942 -0.00366
O12 0.03051 0.25335 -0.19611
O13 0.00000 -0.00082 -0.00070
O14 0.00011 0.00131 0.00488
O15 0.00050 0.00165 -0.00363
O16 -0.00230 -0.00830 0.00209
O17 0.00389 -0.00102 0.00006
O18 -0.00084 0.00419 -0.00028
O19 -0.00007 0.00082 -0.00247
O20 0.00100 -0.00305 -0.00071
O21 0.00034 0.00080 0.00317
O22 -0.00333 -0.00306 0.00805
O23 0.00180 -0.00135 -0.00033
O24 -0.00024 0.00152 0.00096
O25 -0.00203 -0.00063 0.00450
O26 0.00023 0.00035 0.00040
O27 0.00054 -0.00076 0.00188
O28 -0.00023 -0.00597 0.00504
O29 0.00005 0.00003 0.00141
O30 -0.00007 0.00024 0.00125
O31 -0.00015 0.00032 0.00095
O32 0.00138 -0.00101 0.00830
O33 0.00114 0.00190 0.00256
O34 -0.00082 -0.00049 0.00069
O35 -0.00092 0.00122 0.00122
O36 -0.00065 -0.00134 0.00124
Se1 -0.04781 -0.20358 0.13786
Se2 0.00127 -0.00349 0.00532
Se3 0.00485 0.00762 0.00293
Se4 0.00047 0.00137 -0.00266
Se5 -0.00094 0.00020 0.00122
Se6 -0.00057 -0.00529 0.00008
Se7 0.00025 0.00553 -0.00402
Se8 -0.00079 0.00208 0.00161
Se9 0.00142 0.00093 -0.00056
Se10 -0.00102 -0.00035 -0.00266
Se11 0.00055 0.00165 -0.00128
Se12 0.00193 0.00417 -0.01035
Sr1 -0.00741 -0.00046 -0.00625
Sr2 0.00035 0.00170 -0.00158
Sr3 0.00212 0.00094 0.00353
Sr4 0.00527 0.00353 -0.00676
Ba1 0.00590 -0.00432 0.00544
Ba2 0.00025 -0.00061 0.00321
Ba3 0.00086 0.00017 -0.00234
Ba4 -0.00098 -0.00293 0.00356
Ba5 0.00000 -0.00471 0.00804
Ba6 -0.00102 -0.00083 -0.00357
Pb1 -0.00195 0.01138 0.00379
Pb2 -0.00134 0.00030 -0.00373

O12 moved by 0.00063 0.00457 -0.01427
O1 -0.00272 0.00138 -0.00044
O2 0.00237 0.00287 -0.00026
O3 0.00055 0.00188 0.00040
O4 0.00121 0.00717 -0.00241
O5 0.00014 0.00624 0.00620
O6 0.00012 -0.00240 0.00275
O7 0.00989 0.02485 -0.03807
O8 -0.00063 0.00094 0.00134
O9 0.00009 -0.00028 0.00846
O10 -0.00120 0.00290 0.00221
O11 -0.02086 0.01749 0.00238
O12 -0.02709 -0.23731 0.18998
O13 -0.00191 0.00188 0.00076
O14 -0.00119 -0.00003 -0.00461
O15 -0.00034 -0.00134 0.00228
O16 0.00239 0.00607 0.00014
O17 -0.00259 -0.00104 -0.00794
O18 0.00069 -0.00438 0.00108
O19 -0.00077 -0.00042 0.00293
O20 0.00001 0.00306 0.00039
O21 -0.00027 -0.00097 0.00046
O22 0.00285 0.00334 -0.00791
O23 0.00203 -0.00046 -0.00016
O24 0.00019 -0.00088 -0.00027
O25 -0.00099 0.00225 -0.00254
O26 -0.00132 -0.00018 -0.00012
O27 0.00052 0.00111 -0.00213
O28 -0.00042 -0.00179 -0.00071
O29 0.00007 0.00066 -0.00331
O30 0.00044 -0.00028 -0.00158
O31 -0.00023 -0.00053 -0.00336
O32 -0.00062 0.00034 -0.00802
O33 -0.00152 -0.00290 -0.00193
O34 -0.00092 0.00150 -0.00056
O35 0.00284 -0.00153 -0.00311
O36 0.00125 -0.00125 0.00032
Se1 0.04412 0.18809 -0.13118
Se2 -0.00109 -0.00175 -0.00740
Se3 -0.00293 -0.00817 -0.00676
Se4 0.00235 -0.00166 -0.00153
Se5 -0.00211 -0.00021 -0.00150
Se6 -0.00115 0.00550 -0.00370
Se7 0.00142 0.00374 0.00621
Se8 0.00156 -0.00395 -0.00123
Se9 -0.00154 0.00223 0.00296
Se10 -0.00148 -0.00008 0.00235
Se11 0.00192 -0.00306 0.00393
Se12 -0.00115 -0.00414 0.00715
Sr1 0.00705 -0.00017 0.00611
Sr2 -0.00080 -0.00156 0.00236
Sr3 -0.00196 -0.00186 -0.00284
Sr4 -0.00454 -0.00389 0.00847
Ba1 -0.00447 0.00669 -0.00498
Ba2 -0.00125 -0.00096 -0.00315
Ba3 0.00105 0.00193 0.00179
Ba4 -0.00080 0.00135 -0.00563
Ba5 0.00099 0.00592 -0.00654
Ba6 -0.00066 0.00023 0.00207
Pb1 0.00333 -0.00931 -0.00290
Pb2 0.00007 -0.00285 0.00329

O13 moved by 0.01500 -0.00002 -0.00001
O1 0.00234 -0.00184 0.00008
O2 0.01209 0.00585 0.00125
O3 -0.00180 0.00067 -0.00100
O4 -0.00168 0.00154 -0.00109
O5 0.00689 0.00026 0.00017
O6 -0.00168 -0.00033 0.00076
O7 0.00016 0.00005 0.00046
O8 0.00627 -0.00550 -0.00979
O9 -0.00125 -0.00285 0.00268
O10 -0.01417 -0.02864 0.01106
O11 0.00232 -0.00094 -0.00038
O12 0.00121 -0.00198 0.00101
O13 -0.39573 0.14437 0.01852
O14 -0.00142 0.00007 -0.00088
O15 0.00190 0.00599 -0.00238
O16 0.00572 -0.00089 0.00200
O17 -0.00121 -0.00102 -0.00489
O18 -0.00244 -0.00139 0.00081
O19 0.00219 -0.00081 -0.00115
O20 0.00032 -0.01482 -0.03293
O21 -0.00013 0.00046 0.00085
O22 0.00082 -0.00004 -0.00001
O23 0.00910 -0.00738 0.00710
O24 0.00104 -0.00252 0.00125
O25 0.00186 -0.00036 -0.00037
O26 -0.00181 0.00199 0.00260
O27 0.00234 -0.00020 0.00061
O28 -0.00093 -0.00347 0.00205
O29 -0.00064 0.00029 -0.00083
O30 0.00318 0.00054 -0.00084
O31 -0.00211 0.00029 -0.00145
O32 0.00121 -0.00075 -0.00083
O33 0.00277 0.00088 -0.00197
O34 -0.00029 0.00083 -0.00196
O35 -0.00045 0.00002 -0.00125
O36 -0.00148 -0.00020 0.00005
Se1 -0.00065 0.00194 -0.00051
Se2 0.00302 0.00097 -0.00165
Se3 -0.01131 0.00237 0.00043
Se4 0.00030 0.00186 0.00392
Se5 -0.00813 0.00405 -0.00029
Se6 0.00053 -0.00115 0.00016
Se7 0.00141 0.00486 0.00203
Se8 0.38792 -0.10265 0.00458
Se9 0.00105 0.00038 0.00159
Se10 -0.00327 0.00117 0.00082
Se11 0.00554 -0.00232 0.00207
Se12 -0.00251 0.00068 -0.00126
Sr1 -0.00051 -0.00028 -0.00023
Sr2 0.00405 -0.00434 -0.00883
Sr3 0.00429 0.00863 0.00075
Sr4 0.00089 0.00058 0.00157
Ba1 0.00037 0.00125 0.00040
Ba2 0.00142 -0.00659 0.00321
Ba3 0.00293 0.00172 -0.00052
Ba4 -0.00204 0.00705 0.00195
Ba5 -0.00337 0.00190 -0.00456
Ba6 -0.00228 -0.00035 -0.00064
Pb1 -0.00734 -0.00279 -0.00166
Pb2 -0.00683 -0.00705 0.00736

O13 moved by -0.01500 0.00002 0.00001
O1 -0.00487 0.00129 0.00132
O2 -0.01195 -0.00623 -0.00237
O3 0.00040 0.00565 -0.00094
O4 0.00135 -0.00019 0.00030
O5 -0.00725 0.00228 0.00155
O6 0.00195 -0.00264 0.00021
O7 -0.00034 0.00112 -0.00001
O8 -0.00671 0.00629 0.01206
O9 -0.00012 0.00438 0.00233
O10 0.01396 0.02940 -0.01172
O11 0.00140 -0.00077 -0.00073
O12 -0.00094 0.00115 -0.00009
O13 0.36466 -0.12882 -0.01737
O14 0.00036 0.00122 0.00118
O15 -0.00180 -0.00570 0.00103
O16 -0.00567 -0.00144 0.00021
O17 0.00256 -0.00104 -0.00297
O18 0.00229 0.00119 0.00000
O19 -0.00301 0.00121 0.00159
O20 0.00060 0.01454 0.03194
O21 0.00019 -0.00062 0.00279
O22 -0.00135 0.00029 0.00024
O23 -0.00518 0.00560 -0.00763
O24 -0.00108 0.00316 -0.00056
O25 -0.00485 0.00195 0.00232
O26 0.00065 -0.00179 -0.00229
O27 -0.00127 0.00053 -0.00084
O28 0.00028 -0.00432 0.00229
O29 0.00074 0.00038 -0.00110
O30 -0.00280 -0.00056 0.00053
O31 0.00173 -0.00049 -0.00095
O32 -0.00046 0.00007 0.00111
O33 -0.00314 -0.00187 0.00263
O34 -0.00144 0.00018 0.00210
O35 0.00237 -0.00035 -0.00062
O36 0.00207 -0.00238 0.00153
Se1 -0.00072 -0.00162 0.00085
Se2 -0.00278 -0.00613 -0.00045
Se3 0.01319 -0.00276 -0.00414
Se4 0.00250 -0.00211 -0.00808
Se5 0.00507 -0.00406 0.00004
Se6 -0.00223 0.00136 -0.00380
Se7 0.00024 0.00443 0.00014
Se8 -0.35707 0.08727 -0.00494
Se9 -0.00117 0.00279 0.00078
Se10 0.00076 -0.00158 -0.00117
Se11 -0.00297 0.00090 0.00065
Se12 0.00329 -0.00058 -0.00196
Sr1 0.00018 -0.00033 0.00002
Sr2 -0.00462 0.00439 0.00941
Sr3 -0.00421 -0.00942 -0.00004
Sr4 -0.00021 -0.00094 0.00014
Ba1 0.00099 0.00112 0.00019
Ba2 -0.00257 0.00481 -0.00293
Ba3 -0.00104 0.00037 -0.00005
Ba4 0.00073 -0.00869 -0.00345
Ba5 0.00444 -0.00085 0.00579
Ba6 0.00062 -0.00026 -0.00087
Pb1 0.00870 0.00478 0.00252
Pb2 0.00555 0.00446 -0.00775

O13 moved by -0.00216 0.01484 -0.00003
O1 -0.00303 0.00100 0.00205
O2 0.00419 0.00034 0.00000
O3 -0.00050 0.00637 -0.00023
O4 0.00213 0.00005 0.00505
O5 -0.00055 -0.00060 0.00072
O6 -0.00066 0.00037 0.00063
O7 0.00004 0.00206 0.00079
O8 -0.00547 0.00153 0.01018
O9 -0.00116 0.00795 0.00393
O10 -0.03637 0.02570 -0.01273
O11 0.00148 0.00033 -0.00038
O12 -0.00036 0.00284 -0.00008
O13 0.18426 -0.17565 -0.00505
O14 -0.00086 0.00165 0.00107
O15 0.00612 0.00248 -0.00321
O16 -0.00169 -0.00402 0.00119
O17 0.00147 0.00059 -0.00206
O18 0.00118 0.00262 -0.00145
O19 -0.00317 0.00092 -0.00026
O20 -0.02117 0.00188 0.01864
O21 0.00035 -0.00142 -0.00034
O22 -0.00055 0.00155 0.00011
O23 -0.00559 0.00208 -0.00769
O24 -0.00069 0.00298 -0.00085
O25 -0.00349 0.00162 0.00207
O26 0.00131 -0.00239 -0.00023
O27 0.00042 -0.00022 0.00013
O28 -0.00021 -0.00346 0.00280
O29 0.00053 0.00051 0.00080
O30 -0.00092 -0.00163 -0.00028
O31 0.00029 -0.00106 -0.00133
O32 0.00020 0.00055 0.00132
O33 -0.00020 0.00014 -0.00145
O34 -0.00120 -0.00185 0.00101
O35 0.00154 0.00035 -0.00092
O36 0.00042 -0.00175 -0.00035
Se1 -0.00109 -0.00380 0.00044
Se2 0.00013 -0.00797 -0.00250
Se3 0.00181 0.00339 -0.00196
Se4 0.00214 -0.00025 -0.00779
Se5 0.00293 -0.00216 0.00116
Se6 -0.00143 -0.00266 0.00180
Se7 0.00122 0.00338 -0.00049
Se8 -0.13089 0.10181 -0.00071
Se9 -0.00052 0.00106 0.00154
Se10 -0.00027 0.00099 0.00131
Se11 -0.00186 0.00459 -0.00298
Se12 0.00164 -0.00150 -0.00221
Sr1 -0.00007 -0.00163 -0.00065
Sr2 -0.00118 0.00915 0.00430
Sr3 0.00006 0.01578 0.00200
Sr4 0.00031 -0.00187 -0.00069
Ba1 0.00081 -0.00212 0.00002
Ba2 -0.00004 0.00882 -0.00409
Ba3 0.00058 0.00110 0.00148
Ba4 0.00075 -0.00831 -0.00358
Ba5 0.00338 0.00044 0.00474
Ba6 -0.00085 -0.00029 -0.00079
Pb1 0.00197 0.00302 -0.00015
Pb2 0.00239 0.00461 -0.00384

O13 moved by 0.00216 -0.01484 0.00003
O1 0.00047 -0.00154 -0.00066
O2 -0.00405 -0.00058 -0.00110
O3 -0.00091 0.00002 -0.00167
O4 -0.00239 0.00130 -0.00568
O5 0.00008 0.00316 0.00093
O6 0.00090 -0.00330 0.00035
O7 -0.00021 -0.00088 -0.00032
O8 0.00494 -0.00081 -0.00786
O9 -0.00023 -0.00621 0.00113
O10 0.03785 -0.02531 0.01228
O11 0.00226 -0.00206 -0.00073
O12 0.00065 -0.00363 0.00098
O13 -0.19447 0.17598 0.00469
O14 -0.00020 -0.00034 -0.00077
O15 -0.00588 -0.00217 0.00182
O16 0.00171 0.00165 0.00107
O17 -0.00010 -0.00261 -0.00578
O18 -0.00127 -0.00277 0.00221
O19 0.00228 -0.00052 0.00069
O20 0.02255 -0.00171 -0.01907
O21 -0.00027 0.00123 0.00394
O22 0.00003 -0.00126 0.00012
O23 0.00934 -0.00387 0.00706
O24 0.00064 -0.00231 0.00152
O25 0.00047 -0.00002 -0.00009
O26 -0.00239 0.00253 0.00050
O27 0.00064 0.00053 -0.00035
O28 -0.00044 -0.00431 0.00155
O29 -0.00041 0.00018 -0.00269
O30 0.00129 0.00158 -0.00003
O31 -0.00066 0.00083 -0.00104
O32 0.00055 -0.00121 -0.00100
O33 -0.00016 -0.00113 0.00210
O34 -0.00055 0.00284 -0.00086
O35 0.00040 -0.00068 -0.00095
O36 0.00016 -0.00086 0.00192
Se1 -0.00032 0.00405 -0.00009
Se2 0.00013 0.00269 0.00034
Se3 0.00018 -0.00386 -0.00179
Se4 0.00070 -0.00002 0.00354
Se5 -0.00595 0.00215 -0.00141
Se6 -0.00032 0.00285 -0.00539
Se7 0.00044 0.00588 0.00263
Se8 0.13884 -0.10480 0.00086
Se9 0.00040 0.00210 0.00081
Se10 -0.00223 -0.00138 -0.00165
Se11 0.00431 -0.00589 0.00553
Se12 -0.00085 0.00156 -0.00103
Sr1 -0.00026 0.00101 0.00043
Sr2 0.00066 -0.00889 -0.00357
Sr3 -0.00014 -0.01446 -0.00106
Sr4 0.00037 0.00148 0.00235
Ba1 0.00057 0.00443 0.00058
Ba2 -0.00113 -0.01046 0.00439
Ba3 0.00132 0.00098 -0.00202
Ba4 -0.00205 0.00651 0.00210
Ba5 -0.00231 0.00057 -0.00343
Ba6 -0.00081 -0.00034 -0.00072
Pb1 -0.00055 -0.00085 0.00105
Pb2 -0.00363 -0.00707 0.00333

O13 moved by -0.00063 -0.00457 0.01427
O1 -0.00259 0.00032 0.00116
O2 -0.00034 0.00026 -0.00382
O3 -0.00065 0.00263 -0.00109
O4 0.00089 0.00311 -0.00087
O5 -0.00102 0.00102 -0.00193
O6 0.00093 -0.00365 0.00017
O7 0.00000 0.00023 0.00007
O8 -0.00345 0.00414 0.00304
O9 -0.00051 -0.00108 0.00109
O10 0.02479 -0.01397 -0.00325
O11 0.00209 -0.00093 -0.00099
O12 0.00053 -0.00110 -0.00010
O13 -0.00815 0.04086 -0.08077
O14 -0.00122 0.00088 0.00068
O15 -0.00473 -0.00251 -0.00105
O16 0.00135 0.00056 -0.00070
O17 0.00042 0.00062 -0.00349
O18 0.00011 -0.00079 0.00057
O19 0.00052 -0.00047 -0.00233
O20 -0.03361 0.01405 0.00013
O21 0.00015 -0.00040 0.00305
O22 -0.00020 0.00028 0.00023
O23 0.01054 -0.00729 0.00442
O24 0.00070 -0.00225 0.00137
O25 -0.00257 0.00186 0.00176
O26 0.00212 0.00055 -0.00074
O27 0.00160 -0.00193 0.00338
O28 -0.00058 -0.00336 0.00327
O29 0.00172 0.00256 0.00275
O30 -0.00027 -0.00036 0.00163
O31 -0.00093 -0.00017 0.00288
O32 0.00040 0.00035 0.00144
O33 -0.00208 -0.00194 0.00567
O34 -0.00145 0.00129 0.00171
O35 0.00108 -0.00029 0.00043
O36 0.00056 -0.00402 0.00410
Se1 -0.00093 0.00057 0.00070
Se2 -0.00066 -0.00037 -0.00005
Se3 0.00042 -0.00121 0.00238
Se4 0.00242 -0.00169 -0.00407
Se5 -0.00584 0.00336 0.00170
Se6 -0.00135 0.00208 -0.00352
Se7 0.00135 0.00376 -0.00015
Se8 0.02472 -0.02734 0.05236
Se9 0.00030 0.00352 -0.00321
Se10 -0.00091 0.00060 -0.00513
Se11 -0.00447 -0.00335 0.00176
Se12 0.00095 -0.00092 -0.00230
Sr1 -0.00012 -0.00013 -0.00111
Sr2 -0.00184 -0.00119 0.00489
Sr3 -0.00005 -0.00333 0.00651
Sr4 0.00049 -0.00141 -0.00039
Ba1 0.00068 0.00220 0.00180
Ba2 -0.00219 -0.00599 0.01060
Ba3 0.00156 0.00246 -0.00370
Ba4 -0.00074 -0.00145 0.00188
Ba5 -0.00087 0.00147 -0.00184
Ba6 -0.00145 -0.00005 -0.00294
Pb1 0.00076 -0.00068 0.00358
Pb2 0.00159 0.00001 -0.00362

O13 moved by 0.00063 0.00457 -0.01427
O1 0.00005 -0.00087 0.00021
O2 0.00050 -0.00053 0.00272
O3 -0.00074 0.00375 -0.00085
O4 -0.00116 -0.00171 0.00012
O5 0.00051 0.00154 0.00357
O6 -0.00063 0.00067 0.00079
O7 -0.00018 0.00095 0.00037
O8 0.00295 -0.00338 -0.00084
O9 -0.00085 0.00269 0.00393
O10 -0.02413 0.01491 0.00210
O11 0.00164 -0.00079 -0.00012
O12 -0.00026 0.00031 0.00100
O13 0.00899 -0.03923 0.08100
O14 0.00016 0.00042 -0.00037
O15 0.00495 0.00284 -0.00030
O16 -0.00135 -0.00291 0.00296
O17 0.00096 -0.00267 -0.00435
O18 -0.00025 0.00064 0.00023
O19 -0.00136 0.00087 0.00280
O20 0.03499 -0.01445 -0.00042
O21 -0.00008 0.00021 0.00058
O22 -0.00033 -0.00001 0.00001
O23 -0.00682 0.00555 -0.00495
O24 -0.00076 0.00291 -0.00069
O25 -0.00047 -0.00026 0.00022
O26 -0.00316 -0.00039 0.00098
O27 -0.00057 0.00227 -0.00361
O28 -0.00007 -0.00444 0.00107
O29 -0.00155 -0.00180 -0.00458
O30 0.00060 0.00032 -0.00193
O31 0.00058 -0.00005 -0.00527
O32 0.00034 -0.00101 -0.00112
O33 0.00167 0.00091 -0.00495
O34 -0.00030 -0.00026 -0.00156
O35 0.00088 -0.00004 -0.00230
O36 0.00004 0.00139 -0.00250
Se1 -0.00046 -0.00031 -0.00034
Se2 0.00086 -0.00487 -0.00204
Se3 0.00162 0.00075 -0.00612
Se4 0.00042 0.00138 -0.00012
Se5 0.00280 -0.00337 -0.00199
Se6 -0.00036 -0.00190 -0.00009
Se7 0.00031 0.00552 0.00230
Se8 -0.02657 0.02628 -0.05213
Se9 -0.00045 -0.00032 0.00557
Se10 -0.00157 -0.00105 0.00475
Se11 0.00682 0.00192 0.00096
Se12 -0.00014 0.00100 -0.00095
Sr1 -0.00021 -0.00048 0.00091
Sr2 0.00107 0.00106 -0.00478
Sr3 0.00020 0.00240 -0.00573
Sr4 0.00021 0.00101 0.00208
Ba1 0.00068 0.00013 -0.00122
Ba2 0.00064 0.00385 -0.00976
Ba3 0.00035 -0.00038 0.00313
Ba4 -0.00055 -0.00035 -0.00341
Ba5 0.00198 -0.00043 0.00320
Ba6 -0.00022 -0.00057 0.00141
Pb1 0.00064 0.00283 -0.00266
Pb2 -0.00282 -0.00247 0.00309

O14 moved by 0.01500 -0.00002 -0.00001
O1 -0.00240 0.00163 0.00400
O2 0.00386 -0.00149 -0.00227
O3 -0.00283 0.00387 -0.00093
O4 0.00008 0.00140 -0.00261
O5 0.00063 0.00084 -0.00014
O6 -0.00109 -0.00125 0.00059
O7 0.00259 0.00190 -0.00178
O8 -0.00071 0.00057 0.00169
O9 -0.00241 0.00087 0.00315
O10 -0.00095 0.00185 -0.00007
O11 0.00391 -0.00093 -0.00049
O12 0.00197 -0.00076 0.00110
O13 -0.00185 0.00007 -0.00089
O14 -0.37185 0.11844 0.01933
O15 0.00098 -0.00181 0.00030
O16 0.00100 -0.00130 0.00115
O17 -0.00229 -0.01709 -0.03366
O18 0.00387 -0.00399 0.00441
O19 -0.00032 0.00058 -0.00094
O20 -0.00135 0.00000 -0.00122
O21 0.00202 -0.00088 0.00146
O22 0.00632 0.00064 0.00061
O23 0.00010 -0.00195 0.00016
O24 -0.00009 0.00502 -0.00114
O25 0.01073 0.00723 0.00308
O26 0.00347 -0.00159 -0.00117
O27 0.00205 -0.00232 0.00042
O28 -0.01021 -0.03348 0.01677
O29 0.00613 -0.00698 -0.01312
O30 0.00086 -0.00031 0.00004
O31 -0.00107 -0.00380 -0.00123
O32 0.00780 -0.00159 -0.00083
O33 0.00017 -0.00119 0.00071
O34 -0.00239 0.00152 -0.00034
O35 -0.00150 0.00064 -0.00062
O36 -0.00108 -0.00482 0.00069
Se1 -0.00215 0.00114 0.00090
Se2 0.00137 -0.00343 -0.00162
Se3 -0.00202 0.00056 -0.00156
Se4 0.00580 -0.00199 -0.00195
Se5 -0.00068 -0.00147 0.00153
Se6 -0.00567 0.00300 -0.00263
Se7 0.36335 -0.07171 0.00191
Se8 0.00086 -0.00108 0.00143
Se9 0.00401 0.00723 0.00035
Se10 -0.00148 0.00195 -0.00115
Se11 0.00001 0.00118 0.00801
Se12 -0.01222 0.00251 0.00106
Sr1 -0.00483 0.00120 -0.00620
Sr2 -0.00145 0.00846 0.00315
Sr3 0.00177 0.00009 0.00023
Sr4 0.00327 -0.00599 0.00432
Ba1 -0.00326 -0.00281 0.00540
Ba2 0.00020 -0.00004 0.00058
Ba3 0.00455 0.01082 -0.00028
Ba4 0.00408 -0.00433 -0.00717
Ba5 0.00017 0.00063 0.00010
Ba6 -0.00798 -0.00428 -0.00294
Pb1 -0.00133 0.00082 0.00025
Pb2 -0.00053 -0.00203 0.00007

O14 moved by -0.01500 0.00002 0.00001
O1 -0.00005 -0.00221 -0.00264
O2 -0.00374 0.00122 0.00119
O3 0.00142 0.00248 -0.00102
O4 -0.00038 -0.00002 0.00189
O5 -0.00107 0.00173 0.00183
O6 0.00137 -0.00171 0.00039
O7 -0.00277 -0.00072 0.00221
O8 0.00030 0.00019 0.00058
O9 0.00105 0.00072 0.00188
O10 0.00117 -0.00065 -0.00083
O11 -0.00018 -0.00080 -0.00061
O12 -0.00170 -0.00004 -0.00020
O13 -0.00007 0.00100 0.00095
O14 0.40106 -0.13083 -0.02027
O15 -0.00082 0.00212 -0.00166
O16 -0.00096 -0.00102 0.00111
O17 0.00378 0.01531 0.02639
O18 -0.00407 0.00380 -0.00360
O19 -0.00052 -0.00019 0.00137
O20 0.00238 -0.00002 0.00089
O21 -0.00198 0.00070 0.00217
O22 -0.00687 -0.00037 -0.00032
O23 0.00374 0.00016 -0.00066
O24 0.00011 -0.00433 0.00180
O25 -0.01374 -0.00552 -0.00109
O26 -0.00454 0.00176 0.00144
O27 -0.00098 0.00269 -0.00066
O28 0.00994 0.02620 -0.01272
O29 -0.00601 0.00761 0.01116
O30 -0.00047 0.00027 -0.00035
O31 0.00070 0.00366 -0.00116
O32 -0.00714 0.00096 0.00109
O33 -0.00054 0.00021 -0.00005
O34 0.00069 -0.00048 0.00053
O35 0.00343 -0.00096 -0.00125
O36 0.00167 0.00227 0.00090
Se1 0.00075 -0.00087 -0.00053
Se2 -0.00115 -0.00178 -0.00049
Se3 0.00402 -0.00104 -0.00220
Se4 -0.00310 0.00173 -0.00236
Se5 -0.00238 0.00143 -0.00176
Se6 0.00397 -0.00281 -0.00098
Se7 -0.39290 0.09352 0.00156
Se8 -0.00010 -0.00081 -0.00101
Se9 -0.00417 -0.00414 0.00201
Se10 -0.00103 -0.00241 0.00081
Se11 0.00248 -0.00262 -0.00546
Se12 0.01312 -0.00252 -0.00433
Sr1 0.00450 -0.00183 0.00605
Sr2 0.00100 -0.00837 -0.00238
Sr3 -0.00157 -0.00097 0.00048
Sr4 -0.00232 0.00588 -0.00296
Ba1 0.00462 0.00520 -0.00485
Ba2 -0.00119 -0.00158 -0.00053
Ba3 -0.00253 -0.00880 -0.00027
Ba4 -0.00532 0.00267 0.00577
Ba5 0.00090 0.00041 0.00119
Ba6 0.00627 0.00376 0.00146
Pb1 0.00266 0.00127 0.00064
Pb2 -0.00073 -0.00053 -0.00052

O14 moved by -0.00216 0.01484 -0.00003
O1 0.00055 -0.00266 0.00003
O2 -0.00212 0.00101 0.00080
O3 -0.00047 0.00293 -0.00244
O4 -0.00029 -0.00127 0.00078
O5 -0.00044 0.00212 0.00200
O6 0.00055 -0.00103 0.00028
O7 -0.00005 0.00091 -0.00161
O8 0.00027 0.00052 0.00252
O9 -0.00039 -0.00007 0.00204
O10 0.00027 0.00105 0.00000
O11 0.00173 -0.00214 -0.00112
O12 0.00030 -0.00098 0.00085
O13 -0.00139 0.00150 0.00066
O14 0.18155 -0.15007 -0.00622
O15 -0.00046 0.00220 -0.00176
O16 -0.00011 0.00016 0.00101
O17 -0.01979 -0.00005 0.01100
O18 -0.00448 0.00084 -0.00430
O19 -0.00015 -0.00045 -0.00125
O20 0.00130 0.00146 0.00143
O21 -0.00269 0.00093 0.00057
O22 -0.00211 -0.00278 0.00006
O23 0.00330 0.00123 -0.00184
O24 0.00372 0.00137 -0.00146
O25 0.00247 0.00181 0.00180
O26 -0.00240 0.00130 0.00146
O27 -0.00030 0.00404 -0.00060
O28 -0.04057 0.01707 -0.01183
O29 -0.00499 0.00171 0.00796
O30 -0.00006 0.00137 -0.00016
O31 -0.00077 0.00681 -0.00019
O32 -0.00028 -0.00203 0.00012
O33 -0.00010 0.00093 0.00070
O34 0.00074 -0.00081 0.00384
O35 0.00042 0.00219 -0.00096
O36 0.00036 0.00304 0.00211
Se1 -0.00029 0.00168 0.00150
Se2 -0.00037 -0.00338 -0.00028
Se3 0.00241 -0.00164 -0.00246
Se4 -0.00139 0.00461 -0.00523
Se5 -0.00251 -0.00211 0.00229
Se6 0.00259 -0.00153 0.00002
Se7 -0.12263 0.09865 0.00111
Se8 0.00077 -0.00221 -0.00120
Se9 -0.00044 -0.00553 0.00056
Se10 -0.00148 -0.00398 0.00035
Se11 0.00187 -0.00110 -0.00408
Se12 0.00172 0.00398 -0.00178
Sr1 0.00305 -0.00045 0.00456
Sr2 0.00084 -0.00686 -0.00202
Sr3 -0.00019 -0.00034 0.00165
Sr4 0.00058 0.00866 -0.00199
Ba1 0.00212 0.00502 -0.00118
Ba2 -0.00066 -0.00235 -0.00138
Ba3 0.00142 0.01165 0.00034
Ba4 -0.00157 0.00666 0.00341
Ba5 0.00072 -0.00072 0.00032
Ba6 0.00002 0.00108 -0.00083
Pb1 0.00066 0.00119 0.00054
Pb2 -0.00038 -0.00514 -0.00050

O14 moved by 0.00216 -0.01484 0.00003
O1 -0.00308 0.00214 0.00138
O2 0.00229 -0.00131 -0.00191
O3 -0.00093 0.00343 0.00051
O4 0.00000 0.00267 -0.00151
O5 0.00000 0.00043 -0.00035
O6 -0.00027 -0.00194 0.00069
O7 -0.00014 0.00026 0.00208
O8 -0.00071 0.00023 -0.00030
O9 -0.00098 0.00169 0.00298
O10 -0.00004 0.00013 -0.00093
O11 0.00200 0.00043 0.00001
O12 -0.00003 0.00019 0.00004
O13 -0.00051 -0.00045 -0.00061
O14 -0.17536 0.15206 0.00685
O15 0.00063 -0.00193 0.00042
O16 0.00015 -0.00252 0.00125
O17 0.02077 -0.00221 -0.01879
O18 0.00440 -0.00102 0.00519
O19 -0.00070 0.00086 0.00172
O20 -0.00029 -0.00151 -0.00178
O21 0.00282 -0.00111 0.00308
O22 0.00161 0.00307 0.00018
O23 0.00049 -0.00307 0.00139
O24 -0.00383 -0.00072 0.00218
O25 -0.00546 -0.00027 0.00016
O26 0.00134 -0.00114 -0.00118
O27 0.00135 -0.00374 0.00038
O28 0.03867 -0.02420 0.01572
O29 0.00520 -0.00100 -0.00995
O30 0.00042 -0.00141 -0.00016
O31 0.00042 -0.00716 -0.00222
O32 0.00106 0.00135 0.00019
O33 -0.00027 -0.00194 -0.00005
O34 -0.00251 0.00187 -0.00378
O35 0.00154 -0.00256 -0.00092
O36 0.00023 -0.00570 -0.00057
Se1 -0.00110 -0.00143 -0.00115
Se2 0.00059 -0.00183 -0.00182
Se3 -0.00044 0.00120 -0.00127
Se4 0.00420 -0.00498 0.00108
Se5 -0.00051 0.00211 -0.00259
Se6 -0.00435 0.00173 -0.00366
Se7 0.11828 -0.08875 0.00140
Se8 -0.00002 0.00036 0.00163
Se9 0.00028 0.00879 0.00184
Se10 -0.00100 0.00360 -0.00069
Se11 0.00057 -0.00031 0.00672
Se12 -0.00095 -0.00387 -0.00144
Sr1 -0.00340 -0.00013 -0.00479
Sr2 -0.00129 0.00710 0.00279
Sr3 0.00038 -0.00054 -0.00096
Sr4 0.00029 -0.00902 0.00347
Ba1 -0.00079 -0.00273 0.00181
Ba2 -0.00033 0.00076 0.00148
Ba3 0.00062 -0.01108 -0.00096
Ba4 0.00030 -0.00850 -0.00495
Ba5 0.00035 0.00177 0.00099
Ba6 -0.00174 -0.00178 -0.00070
Pb1 0.00068 0.00091 0.00034
Pb2 -0.00091 0.00267 0.00004

O14 moved by -0.00063 -0.00457 0.01427
O1 0.00147 0.00029 0.00046
O2 -0.00076 0.00077 0.00040
O3 -0.00040 0.00023 0.00254
O4 -0.00068 0.00099 0.00121
O5 -0.00012 0.00216 0.00228
O6 0.00020 -0.00182 0.00169
O7 -0.00182 -0.00067 0.00506
O8 0.00214 0.00264 0.00536
O9 -0.00138 0.00046 0.00686
O10 -0.00054 0.00220 0.00116
O11 0.00196 -0.00128 0.00082
O12 0.00140 -0.00311 0.00416
O13 -0.00172 0.00101 0.00063
O14 -0.00495 0.03242 -0.08281
O15 0.00090 -0.00180 0.00067
O16 0.00002 -0.00067 0.00104
O17 -0.03018 0.01185 -0.00667
O18 0.00489 -0.00431 0.00274
O19 -0.00050 -0.00014 0.00183
O20 0.00040 0.00181 -0.00009
O21 0.00085 -0.00088 0.00053
O22 0.00137 0.00166 -0.00189
O23 0.00190 -0.00131 -0.00003
O24 -0.00294 -0.00190 0.00039
O25 -0.00215 0.00075 -0.00236
O26 -0.00206 0.00083 0.00103
O27 0.00124 -0.00114 -0.00066
O28 0.02874 -0.01734 0.00035
O29 -0.00337 0.00517 0.00197
O30 0.00057 -0.00022 -0.00049
O31 -0.00010 -0.00196 -0.00249
O32 -0.00017 -0.00066 -0.00260
O33 -0.00009 -0.00100 0.00022
O34 0.00013 0.00304 -0.00114
O35 0.00149 -0.00259 -0.00147
O36 0.00041 -0.00253 0.00029
Se1 -0.00037 0.00191 -0.00452
Se2 0.00045 -0.00079 -0.00583
Se3 0.00129 -0.00148 -0.00264
Se4 -0.00459 -0.00297 -0.00093
Se5 -0.00171 0.00158 -0.00200
Se6 -0.00451 0.00298 -0.00128
Se7 0.01359 -0.01889 0.05519
Se8 0.00086 -0.00247 -0.00059
Se9 -0.00054 0.00476 0.00184
Se10 -0.00145 0.00070 -0.00001
Se11 0.00230 -0.00226 -0.00136
Se12 -0.00023 -0.00123 0.00269
Sr1 -0.00197 0.00065 -0.00279
Sr2 -0.00019 -0.00100 0.00290
Sr3 0.00069 0.00065 -0.00252
Sr4 -0.00085 -0.00391 0.00933
Ba1 0.00217 0.00213 -0.00188
Ba2 -0.00029 -0.00190 -0.00127
Ba3 0.00058 -0.00180 0.00526
Ba4 -0.00016 0.00012 0.00927
Ba5 0.00052 0.00060 -0.00055
Ba6 -0.00075 -0.00126 0.00129
Pb1 -0.00031 0.00136 -0.00224
Pb2 -0.00072 -0.00047 0.00163

O14 moved by 0.00063 0.00457 -0.01427
O1 -0.00404 -0.00083 0.00098
O2 0.00095 -0.00107 -0.00152
O3 -0.00102 0.00615 -0.00448
O4 0.00039 0.00037 -0.00193
O5 -0.00032 0.00039 -0.00062
O6 0.00005 -0.00113 -0.00071
O7 0.00168 0.00187 -0.00465
O8 -0.00264 -0.00196 -0.00323
O9 0.00000 0.00115 -0.00181
O10 0.00075 -0.00099 -0.00206
O11 0.00180 -0.00045 -0.00193
O12 -0.00110 0.00229 -0.00323
O13 -0.00019 0.00004 -0.00058
O14 0.00089 -0.03180 0.08313
O15 -0.00073 0.00209 -0.00203
O16 0.00003 -0.00167 0.00120
O17 0.03116 -0.01357 -0.00130
O18 -0.00496 0.00409 -0.00192
O19 -0.00035 0.00055 -0.00140
O20 0.00060 -0.00184 -0.00028
O21 -0.00077 0.00069 0.00307
O22 -0.00184 -0.00138 0.00211
O23 0.00193 -0.00051 -0.00047
O24 0.00284 0.00253 0.00029
O25 -0.00086 0.00084 0.00432
O26 0.00100 -0.00067 -0.00074
O27 -0.00018 0.00145 0.00043
O28 -0.02987 0.00983 0.00425
O29 0.00355 -0.00450 -0.00386
O30 -0.00019 0.00019 0.00018
O31 -0.00029 0.00174 0.00010
O32 0.00100 -0.00002 0.00293
O33 -0.00028 0.00000 0.00045
O34 -0.00190 -0.00205 0.00131
O35 0.00041 0.00227 -0.00039
O36 0.00016 -0.00011 0.00129
Se1 -0.00103 -0.00162 0.00489
Se2 -0.00021 -0.00445 0.00371
Se3 0.00066 0.00103 -0.00109
Se4 0.00753 0.00271 -0.00340
Se5 -0.00135 -0.00158 0.00174
Se6 0.00276 -0.00278 -0.00229
Se7 -0.00915 0.02742 -0.05295
Se8 -0.00011 0.00059 0.00103
Se9 0.00044 -0.00153 0.00050
Se10 -0.00106 -0.00110 -0.00035
Se11 0.00013 0.00088 0.00395
Se12 0.00094 0.00131 -0.00591
Sr1 0.00159 -0.00126 0.00251
Sr2 -0.00028 0.00124 -0.00208
Sr3 -0.00051 -0.00153 0.00324
Sr4 0.00224 0.00411 -0.00848
Ba1 -0.00083 0.00016 0.00252
Ba2 -0.00071 0.00033 0.00134
Ba3 0.00135 0.00394 -0.00586
Ba4 -0.00078 -0.00156 -0.01001
Ba5 0.00056 0.00044 0.00183
Ba6 -0.00098 0.00058 -0.00284
Pb1 0.00168 0.00074 0.00314
Pb2 -0.00055 -0.00203 -0.00207

O15 moved by 0.01500 -0.00002 -0.00001
O1 0.00178 0.00123 0.00526
O2 0.00118 -0.00023 -0.00032
O3 -0.00020 0.00333 -0.00182
O4 -0.00049 0.00262 -0.00497
O5 -0.00038 -0.00083 0.00028
O6 0.00112 -0.00147 0.00052
O7 -0.00102 0.00030 -0.00010
O8 0.00565 0.00050 0.00046
O9 0.00034 -0.00059 0.00171
O10 0.00040 0.00316 -0.00158
O11 -0.00002 0.00073 0.00042
O12 -0.00138 -0.00030 0.00086
O13 0.00088 0.00682 -0.00293
O14 0.00038 0.00022 0.00091
O15 -0.06448 -0.03106 0.01200
O16 0.00085 -0.00371 0.00112
O17 0.00148 -0.00060 -0.00364
O18 -0.01057 -0.04258 0.01745
O19 0.00346 0.00021 -0.00029
O20 -0.00038 0.00200 0.00151
O21 -0.01006 -0.00554 -0.00225
O22 -0.00039 0.00306 -0.00138
O23 0.00760 -0.00179 0.00113
O24 0.00131 0.00063 0.00003
O25 -0.00231 0.00021 0.00113
O26 -0.00405 -0.00064 0.00109
O27 0.00091 0.00032 -0.00016
O28 0.00004 -0.00385 0.00247
O29 -0.00041 0.00067 -0.00223
O30 0.00034 -0.00022 -0.00043
O31 -0.00073 0.00042 0.00018
O32 0.00025 -0.00024 -0.00050
O33 -0.00005 -0.00045 -0.00001
O34 -0.00039 -0.00048 0.00055
O35 -0.00005 -0.00014 -0.00182
O36 0.00014 -0.00133 0.00076
Se1 0.00384 0.00053 -0.00054
Se2 -0.00063 -0.00227 0.00023
Se3 0.00124 0.00146 -0.00239
Se4 -0.00116 0.00116 -0.00275
Se5 -0.00625 0.00075 0.00174
Se6 0.07247 0.07095 -0.03069
Se7 -0.00025 0.00465 0.00062
Se8 0.00355 -0.00649 0.00159
Se9 0.00071 0.00124 0.00069
Se10 -0.00162 0.00003 0.00017
Se11 0.00293 -0.00409 0.00382
Se12 0.00068 -0.00083 -0.00074
Sr1 -0.00044 -0.00134 -0.00016
Sr2 -0.00277 -0.00129 -0.00108
Sr3 -0.01114 0.00175 0.00609
Sr4 0.00059 -0.00002 0.00143
Ba1 -0.00186 -0.00038 -0.00080
Ba2 -0.00229 -0.00071 0.00105
Ba3 0.00013 0.00141 -0.00344
Ba4 0.00051 0.00031 -0.00124
Ba5 0.00139 0.00072 0.00122
Ba6 -0.00084 -0.00020 -0.00009
Pb1 0.00640 0.00194 0.00062
Pb2 0.00406 0.00035 -0.00079

O15 moved by -0.01500 0.00002 0.00001
O1 -0.00430 -0.00176 -0.00383
O2 -0.00103 -0.00005 -0.00078
O3 -0.00120 0.00305 -0.00010
O4 0.00022 -0.00124 0.00429
O5 -0.00005 0.00337 0.00138
O6 -0.00085 -0.00149 0.00045
O7 0.00084 0.00087 0.00055
O8 -0.00609 0.00022 0.00178
O9 -0.00171 0.00222 0.00331
O10 -0.00021 -0.00207 0.00068
O11 0.00373 -0.00243 -0.00152
O12 0.00166 -0.00051 0.00004
O13 -0.00282 -0.00583 0.00301
O14 -0.00143 0.00107 -0.00060
O15 0.06582 0.03274 -0.01507
O16 -0.00080 0.00134 0.00112
O17 -0.00012 -0.00147 -0.00422
O18 0.01028 0.04293 -0.01685
O19 -0.00423 0.00022 0.00070
O20 0.00140 -0.00204 -0.00191
O21 0.01012 0.00536 0.00625
O22 -0.00015 -0.00284 0.00164
O23 -0.00378 -0.00001 -0.00165
O24 -0.00137 0.00008 0.00063
O25 -0.00070 0.00140 0.00083
O26 0.00295 0.00080 -0.00076
O27 0.00014 0.00001 -0.00008
O28 -0.00069 -0.00394 0.00187
O29 0.00055 0.00004 0.00041
O30 0.00002 0.00019 0.00012
O31 0.00037 -0.00062 -0.00258
O32 0.00049 -0.00043 0.00082
O33 -0.00032 -0.00054 0.00069
O34 -0.00136 0.00148 -0.00039
O35 0.00200 -0.00019 -0.00005
O36 0.00045 -0.00128 0.00084
Se1 -0.00522 -0.00027 0.00091
Se2 0.00086 -0.00296 -0.00235
Se3 0.00074 -0.00191 -0.00134
Se4 0.00398 -0.00143 -0.00151
Se5 0.00322 -0.00083 -0.00191
Se6 -0.07528 -0.07257 0.02806
Se7 0.00190 0.00464 0.00153
Se8 -0.00270 0.00471 -0.00111
Se9 -0.00085 0.00194 0.00167
Se10 -0.00087 -0.00045 -0.00052
Se11 -0.00047 0.00269 -0.00126
Se12 0.00012 0.00094 -0.00252
Sr1 0.00012 0.00072 -0.00006
Sr2 0.00234 0.00148 0.00189
Sr3 0.01099 -0.00257 -0.00527
Sr4 0.00009 -0.00037 0.00024
Ba1 0.00326 0.00273 0.00142
Ba2 0.00129 -0.00087 -0.00100
Ba3 0.00170 0.00065 0.00286
Ba4 -0.00184 -0.00197 -0.00024
Ba5 -0.00032 0.00033 0.00005
Ba6 -0.00078 -0.00038 -0.00150
Pb1 -0.00477 0.00012 0.00058
Pb2 -0.00532 -0.00297 0.00036

O15 moved by -0.00216 0.01484 -0.00003
O1 -0.00328 -0.00209 -0.00586
O2 -0.00139 0.00260 -0.00047
O3 -0.00084 0.00274 -0.00021
O4 0.00095 -0.00091 -0.00265
O5 -0.00069 0.00297 0.00111
O6 -0.00014 -0.00016 0.00142
O7 0.00063 0.00190 0.00247
O8 -0.00592 -0.00005 -0.00126
O9 -0.00138 0.00237 0.00607
O10 0.00433 0.01139 -0.00233
O11 0.00457 -0.00355 0.00155
O12 0.00069 0.00158 0.00263
O13 0.00452 0.00279 -0.00104
O14 -0.00261 0.00249 -0.00151
O15 -0.02403 -0.33801 0.17744
O16 -0.00255 0.00296 0.00200
O17 0.00058 0.00053 -0.00393
O18 -0.02939 0.02750 -0.01512
O19 -0.00088 -0.00209 0.00386
O20 0.00103 0.00735 0.00330
O21 -0.00367 -0.02425 -0.02194
O22 0.00130 0.00904 -0.00410
O23 0.00137 -0.00357 0.00049
O24 0.00026 -0.00268 0.00085
O25 -0.00435 0.00465 0.00059
O26 0.00094 0.00008 -0.00249
O27 -0.00001 0.00060 0.00031
O28 -0.00039 -0.00256 0.00152
O29 -0.00036 0.00008 -0.00525
O30 -0.00040 -0.00240 0.00052
O31 0.00040 -0.00218 -0.00082
O32 0.00039 0.00010 -0.00154
O33 -0.00004 -0.00022 -0.00044
O34 -0.00107 0.00212 -0.00254
O35 0.00304 0.00067 0.00167
O36 0.00019 -0.00215 -0.00038
Se1 -0.00355 0.00050 -0.00346
Se2 0.00023 -0.00437 -0.00382
Se3 0.00267 -0.00528 -0.00088
Se4 0.00293 -0.00157 0.00179
Se5 -0.00134 0.00537 -0.00350
Se6 0.04932 0.31534 -0.13556
Se7 0.00262 0.00284 0.00191
Se8 -0.00572 -0.00804 -0.00042
Se9 -0.00129 0.00256 0.00118
Se10 -0.00082 0.00039 0.00010
Se11 0.00015 0.00027 0.00622
Se12 0.00275 -0.00510 0.00146
Sr1 -0.00108 0.00023 -0.00023
Sr2 -0.00231 -0.00075 -0.00260
Sr3 -0.00011 0.01019 -0.00382
Sr4 0.00095 -0.00036 0.00155
Ba1 -0.00317 -0.00259 -0.00269
Ba2 -0.00165 -0.00267 0.00239
Ba3 0.00678 0.00399 0.00756
Ba4 0.00212 -0.01314 -0.00270
Ba5 0.00160 -0.00164 0.00228
Ba6 -0.00413 -0.00218 0.00582
Pb1 0.00926 0.00777 0.00862
Pb2 0.00201 -0.00140 -0.01513

O15 moved by 0.00216 -0.01484 0.00003
O1 0.00074 0.00152 0.00724
O2 0.00154 -0.00289 -0.00061
O3 -0.00056 0.00360 -0.00173
O4 -0.00122 0.00235 0.00184
O5 0.00025 -0.00034 0.00060
O6 0.00042 -0.00280 -0.00044
O7 -0.00082 -0.00075 -0.00205
O8 0.00544 0.00078 0.00341
O9 0.00002 -0.00079 -0.00102
O10 -0.00418 -0.01038 0.00149
O11 -0.00086 0.00180 -0.00271
O12 -0.00041 -0.00243 -0.00169
O13 -0.00653 -0.00172 0.00112
O14 0.00154 -0.00119 0.00179
O15 0.02124 0.31722 -0.16313
O16 0.00266 -0.00535 0.00026
O17 0.00077 -0.00259 -0.00394
O18 0.02859 -0.02672 0.01533
O19 0.00002 0.00248 -0.00338
O20 -0.00007 -0.00754 -0.00364
O21 0.00365 0.02352 0.02545
O22 -0.00180 -0.00872 0.00431
O23 0.00248 0.00176 -0.00096
O24 -0.00031 0.00329 -0.00015
O25 0.00135 -0.00307 0.00136
O26 -0.00200 0.00012 0.00276
O27 0.00108 -0.00026 -0.00056
O28 -0.00026 -0.00521 0.00281
O29 0.00049 0.00064 0.00334
O30 0.00080 0.00238 -0.00085
O31 -0.00078 0.00197 -0.00156
O32 0.00036 -0.00078 0.00181
O33 -0.00033 -0.00077 0.00109
O34 -0.00067 -0.00108 0.00266
O35 -0.00113 -0.00101 -0.00358
O36 0.00039 -0.00045 0.00195
Se1 0.00214 -0.00009 0.00387
Se2 0.00000 -0.00082 0.00169
Se3 -0.00069 0.00484 -0.00292
Se4 -0.00011 0.00129 -0.00595
Se5 -0.00171 -0.00533 0.00317
Se6 -0.04710 -0.29410 0.11696
Se7 -0.00095 0.00643 0.00027
Se8 0.00654 0.00621 0.00077
Se9 0.00118 0.00061 0.00119
Se10 -0.00169 -0.00082 -0.00044
Se11 0.00230 -0.00174 -0.00358
Se12 -0.00197 0.00520 -0.00467
Sr1 0.00075 -0.00083 0.00005
Sr2 0.00188 0.00087 0.00339
Sr3 0.00008 -0.01105 0.00460
Sr4 -0.00026 -0.00001 0.00017
Ba1 0.00453 0.00496 0.00323
Ba2 0.00066 0.00106 -0.00233
Ba3 -0.00487 -0.00187 -0.00810
Ba4 -0.00342 0.01138 0.00118
Ba5 -0.00054 0.00269 -0.00099
Ba6 0.00245 0.00156 -0.00730
Pb1 -0.00779 -0.00587 -0.00761
Pb2 -0.00328 -0.00116 0.01475

O15 moved by -0.00063 -0.00457 0.01427
O1 0.00109 0.00223 0.01044
O2 0.00091 -0.00139 -0.00160
O3 -0.00064 0.00457 -0.00102
O4 -0.00296 -0.00171 0.00853
O5 0.00033 -0.00318 -0.00175
O6 0.00016 -0.00200 0.00008
O7 -0.00006 0.00152 0.00154
O8 0.00910 0.00009 0.00636
O9 -0.00044 0.00069 -0.00047
O10 -0.00337 -0.00809 0.00015
O11 0.00016 0.00353 -0.00120
O12 0.00059 0.00111 -0.00250
O13 -0.00447 -0.00338 -0.00070
O14 0.00097 -0.00079 0.00170
O15 0.02436 0.25914 -0.20494
O16 0.00075 -0.00138 -0.00240
O17 0.00087 -0.00173 -0.00404
O18 0.02380 -0.01786 -0.00044
O19 -0.00042 0.00130 -0.00703
O20 0.00065 -0.00266 -0.00718
O21 -0.00707 -0.01813 0.04244
O22 -0.00193 -0.00491 0.00183
O23 0.00245 0.00016 -0.00232
O24 -0.00051 0.00172 -0.00120
O25 -0.00192 0.00322 0.00131
O26 -0.00180 -0.00129 0.00372
O27 -0.00036 0.00012 0.00036
O28 -0.00013 -0.00435 0.00314
O29 0.00095 -0.00005 0.00681
O30 -0.00166 0.00089 0.00156
O31 0.00055 0.00187 0.00039
O32 0.00002 -0.00039 0.00294
O33 -0.00036 0.00004 0.00279
O34 -0.00106 -0.00294 0.00415
O35 0.00145 0.00017 0.00096
O36 0.00036 -0.00208 0.00315
Se1 0.00069 -0.00557 0.00240
Se2 0.00054 -0.00246 0.00065
Se3 -0.00075 0.00125 0.00184
Se4 -0.00026 0.00221 -0.00945
Se5 -0.00031 -0.00084 0.00683
Se6 -0.04202 -0.21104 0.14964
Se7 -0.00039 0.00582 0.00009
Se8 0.00440 0.00633 0.00701
Se9 -0.00025 0.00176 -0.00103
Se10 0.00022 -0.00089 -0.00232
Se11 0.00161 0.00303 -0.00726
Se12 0.00169 0.00208 -0.00435
Sr1 -0.00007 -0.00224 -0.00217
Sr2 0.00053 -0.00033 0.00349
Sr3 0.00547 -0.00747 0.00741
Sr4 -0.00002 -0.00147 -0.00219
Ba1 0.00289 0.00294 0.00384
Ba2 0.00004 0.00198 -0.00216
Ba3 -0.00700 0.00112 -0.00837
Ba4 -0.00254 0.00675 0.00212
Ba5 0.00010 0.00204 -0.00251
Ba6 0.00391 0.00381 -0.00953
Pb1 -0.00894 -0.00050 -0.00266
Pb2 0.00006 -0.01239 0.00310

O15 moved by 0.00063 0.00457 -0.01427
O1 -0.00360 -0.00275 -0.00898
O2 -0.00077 0.00111 0.00050
O3 -0.00076 0.00180 -0.00092
O4 0.00260 0.00310 -0.00911
O5 -0.00078 0.00572 0.00338
O6 0.00011 -0.00096 0.00089
O7 -0.00012 -0.00034 -0.00109
O8 -0.00941 0.00064 -0.00413
O9 -0.00093 0.00090 0.00549
O10 0.00352 0.00913 -0.00104
O11 0.00357 -0.00522 0.00008
O12 -0.00032 -0.00191 0.00340
O13 0.00251 0.00442 0.00071
O14 -0.00203 0.00209 -0.00139
O15 -0.02686 -0.27864 0.21319
O16 -0.00071 -0.00091 0.00462
O17 0.00049 -0.00032 -0.00381
O18 -0.02414 0.01792 0.00143
O19 -0.00046 -0.00089 0.00742
O20 0.00037 0.00270 0.00677
O21 0.00750 0.01904 -0.04024
O22 0.00140 0.00517 -0.00156
O23 0.00139 -0.00198 0.00184
O24 0.00045 -0.00110 0.00191
O25 -0.00110 -0.00161 0.00066
O26 0.00073 0.00147 -0.00345
O27 0.00141 0.00021 -0.00058
O28 -0.00052 -0.00342 0.00121
O29 -0.00083 0.00076 -0.00866
O30 0.00205 -0.00096 -0.00186
O31 -0.00092 -0.00208 -0.00276
O32 0.00072 -0.00026 -0.00261
O33 -0.00001 -0.00103 -0.00212
O34 -0.00068 0.00394 -0.00399
O35 0.00050 -0.00049 -0.00280
O36 0.00022 -0.00056 -0.00156
Se1 -0.00207 0.00582 -0.00204
Se2 -0.00031 -0.00276 -0.00275
Se3 0.00271 -0.00173 -0.00552
Se4 0.00306 -0.00249 0.00519
Se5 -0.00270 0.00088 -0.00713
Se6 0.04267 0.22979 -0.16211
Se7 0.00205 0.00345 0.00205
Se8 -0.00356 -0.00812 -0.00647
Se9 0.00011 0.00143 0.00337
Se10 -0.00273 0.00048 0.00195
Se11 0.00082 -0.00438 0.00985
Se12 -0.00089 -0.00199 0.00109
Sr1 -0.00026 0.00161 0.00196
Sr2 -0.00099 0.00046 -0.00271
Sr3 -0.00541 0.00658 -0.00655
Sr4 0.00071 0.00106 0.00386
Ba1 -0.00151 -0.00057 -0.00323
Ba2 -0.00104 -0.00355 0.00223
Ba3 0.00895 0.00099 0.00775
Ba4 0.00122 -0.00846 -0.00361
Ba5 0.00097 -0.00098 0.00379
Ba6 -0.00562 -0.00446 0.00801
Pb1 0.01048 0.00248 0.00392
Pb2 -0.00129 0.00978 -0.00373

O16 moved by 0.01500 -0.00002 -0.00001
O1 -0.00229 -0.00025 -0.00020
O2 -0.01027 -0.04315 0.01669
O3 -0.00033 0.00323 -0.00067
O4 0.00025 0.00085 -0.00040
O5 -0.01030 -0.00416 -0.00360
O6 0.00103 -0.00189 0.00124
O7 -0.00021 0.00068 -0.00044
O8 -0.00079 0.00087 0.00248
O9 0.00012 0.00124 0.00280
O10 0.00146 0.00084 -0.00074
O11 0.00106 -0.00146 -0.00041
O12 0.00003 0.00257 -0.00107
O13 0.00474 -0.00036 0.00143
O14 0.00046 0.00066 0.00019
O15 0.00090 -0.00235 -0.00068
O16 -0.06569 -0.03371 0.01548
O17 0.00170 -0.00245 -0.00472
O18 0.00103 -0.00017 0.00063
O19 -0.00131 0.00223 0.00196
O20 0.00433 -0.00003 -0.00065
O21 -0.00013 -0.00217 0.00127
O22 -0.00179 0.00024 0.00054
O23 0.00378 0.00545 -0.00322
O24 0.00030 0.00299 -0.00079
O25 -0.00338 0.00236 0.00195
O26 -0.00037 -0.00013 -0.00013
O27 0.00017 0.00210 -0.00476
O28 0.00017 -0.00375 0.00131
O29 0.00020 0.00039 -0.00129
O30 -0.00330 -0.00074 0.00075
O31 0.00568 0.00004 -0.00188
O32 -0.00055 -0.00062 -0.00017
O33 -0.00067 -0.00018 -0.00101
O34 -0.00103 0.00048 0.00002
O35 0.00400 0.00132 0.00358
O36 0.00078 -0.00228 0.00125
Se1 -0.00042 -0.00076 0.00108
Se2 -0.00095 -0.00261 -0.00151
Se3 0.07540 0.07238 -0.03168
Se4 0.00220 -0.00049 -0.00259
Se5 0.00155 -0.00564 0.00119
Se6 -0.00061 0.00177 -0.00233
Se7 0.00008 0.00498 0.00237
Se8 -0.00437 -0.00010 0.00199
Se9 -0.00263 0.00288 0.00059
Se10 0.00044 -0.00360 0.00239
Se11 0.00084 -0.00046 0.00165
Se12 0.00491 0.00045 -0.00235
Sr1 0.00009 -0.00013 0.00050
Sr2 -0.01112 0.00221 0.00602
Sr3 -0.00247 -0.00184 -0.00114
Sr4 0.00006 -0.00122 0.00080
Ba1 0.00187 0.00228 -0.00022
Ba2 -0.00125 -0.00040 -0.00311
Ba3 -0.00084 0.00111 0.00075
Ba4 -0.00323 -0.00242 -0.00188
Ba5 0.00048 0.00060 0.00138
Ba6 0.00002 -0.00012 -0.00016
Pb1 0.00537 0.00276 -0.00013
Pb2 0.00480 -0.00032 -0.00036

O16 moved by -0.01500 0.00002 0.00001
O1 -0.00024 -0.00030 0.00158
O2 0.01057 0.04235 -0.01759
O3 -0.00107 0.00314 -0.00127
O4 -0.00053 0.00053 -0.00032
O5 0.00988 0.00673 0.00489
O6 -0.00077 -0.00105 -0.00028
O7 0.00003 0.00049 0.00088
O8 0.00032 -0.00016 -0.00028
O9 -0.00149 0.00037 0.00223
O10 -0.00122 0.00029 -0.00015
O11 0.00267 -0.00027 -0.00070
O12 0.00026 -0.00332 0.00196
O13 -0.00664 0.00141 -0.00134
O14 -0.00151 0.00064 0.00011
O15 -0.00075 0.00269 -0.00067
O16 0.06456 0.03000 -0.01153
O17 -0.00034 0.00036 -0.00312
O18 -0.00118 0.00001 0.00017
O19 0.00047 -0.00181 -0.00146
O20 -0.00337 -0.00003 0.00034
O21 0.00020 0.00202 0.00237
O22 0.00126 0.00003 -0.00028
O23 0.00008 -0.00720 0.00271
O24 -0.00031 -0.00224 0.00146
O25 0.00038 -0.00080 0.00002
O26 -0.00069 0.00028 0.00041
O27 0.00087 -0.00176 0.00450
O28 -0.00082 -0.00404 0.00302
O29 -0.00007 0.00031 -0.00059
O30 0.00370 0.00071 -0.00110
O31 -0.00606 -0.00025 -0.00056
O32 0.00130 -0.00004 0.00048
O33 0.00029 -0.00081 0.00162
O34 -0.00072 0.00053 0.00010
O35 -0.00208 -0.00167 -0.00551
O36 -0.00019 -0.00031 0.00031
Se1 -0.00098 0.00100 -0.00070
Se2 0.00119 -0.00262 -0.00060
Se3 -0.07232 -0.07104 0.02697
Se4 0.00063 0.00021 -0.00161
Se5 -0.00470 0.00556 -0.00152
Se6 -0.00110 -0.00160 -0.00128
Se7 0.00157 0.00430 -0.00021
Se8 0.00510 -0.00168 -0.00166
Se9 0.00250 0.00029 0.00183
Se10 -0.00296 0.00318 -0.00268
Se11 0.00160 -0.00093 0.00096
Se12 -0.00414 -0.00036 -0.00091
Sr1 -0.00041 -0.00049 -0.00069
Sr2 0.01101 -0.00212 -0.00534
Sr3 0.00264 0.00093 0.00183
Sr4 0.00062 0.00084 0.00090
Ba1 -0.00049 0.00000 0.00078
Ba2 0.00033 -0.00116 0.00320
Ba3 0.00274 0.00096 -0.00130
Ba4 0.00188 0.00069 0.00034
Ba5 0.00054 0.00041 -0.00002
Ba6 -0.00169 -0.00051 -0.00134
Pb1 -0.00402 -0.00056 0.00102
Pb2 -0.00635 -0.00215 -0.00039

O16 moved by -0.00216 0.01484 -0.00003
O1 0.00084 0.00057 0.00334
O2 -0.02859 0.02649 -0.01547
O3 -0.00076 0.00451 -0.00161
O4 -0.00070 0.00111 0.00008
O5 -0.00383 -0.02232 -0.02282
O6 -0.00193 0.00036 -0.00115
O7 -0.00007 0.00103 -0.00143
O8 0.00037 -0.00172 0.00146
O9 -0.00078 0.00236 0.00253
O10 0.00040 -0.00237 0.00004
O11 -0.00099 0.00302 -0.00094
O12 0.00168 0.00846 -0.00374
O13 -0.00152 -0.00214 0.00074
O14 -0.00081 0.00197 0.00108
O15 -0.00256 0.00434 0.00019
O16 -0.02110 -0.31822 0.16348
O17 -0.00002 0.00057 -0.00039
O18 -0.00154 0.00266 0.00046
O19 0.00016 0.00773 0.00369
O20 0.00007 -0.00229 0.00343
O21 -0.00044 0.00153 0.00205
O22 0.00029 0.00216 0.00227
O23 0.00749 0.00134 -0.00134
O24 0.00427 0.01130 -0.00160
O25 0.00122 -0.00186 0.00314
O26 -0.00115 -0.00231 0.00084
O27 0.00160 -0.00149 -0.00231
O28 -0.00046 -0.00431 0.00293
O29 0.00021 0.00063 -0.00170
O30 0.00165 -0.00005 -0.00277
O31 -0.00585 -0.00053 -0.00351
O32 0.00110 0.00100 0.00243
O33 -0.00062 -0.00078 -0.00395
O34 -0.00097 -0.00035 -0.00109
O35 -0.00104 -0.00196 -0.00748
O36 0.00009 0.00028 -0.00180
Se1 0.00168 -0.00503 0.00323
Se2 0.00189 -0.00440 -0.00025
Se3 0.04720 0.29395 -0.12054
Se4 0.00017 0.00085 -0.00211
Se5 -0.00769 -0.00715 -0.00068
Se6 0.00082 -0.00498 -0.00075
Se7 0.00095 0.00285 -0.00167
Se8 0.00056 0.00440 -0.00309
Se9 0.00145 0.00016 0.00503
Se10 -0.00233 0.00084 0.00471
Se11 0.00167 -0.00009 0.00157
Se12 -0.00244 0.00026 -0.00531
Sr1 0.00044 -0.00049 0.00057
Sr2 -0.00021 0.01068 -0.00386
Sr3 -0.00201 -0.00124 -0.00264
Sr4 -0.00057 0.00033 0.00069
Ba1 0.00345 -0.01107 -0.00164
Ba2 0.00533 0.00212 0.00786
Ba3 -0.00021 -0.00081 0.00209
Ba4 -0.00450 -0.00465 -0.00369
Ba5 -0.00275 -0.00135 0.00719
Ba6 0.00024 -0.00248 0.00087
Pb1 0.00333 0.00094 -0.01453
Pb2 0.00783 0.00566 0.00784

O16 moved by 0.00216 -0.01484 0.00003
O1 -0.00334 -0.00111 -0.00192
O2 0.02940 -0.02772 0.01495
O3 -0.00063 0.00185 -0.00032
O4 0.00040 0.00026 -0.00079
O5 0.00348 0.02544 0.02461
O6 0.00222 -0.00332 0.00215
O7 -0.00011 0.00015 0.00192
O8 -0.00081 0.00244 0.00072
O9 -0.00058 -0.00075 0.00252
O10 -0.00017 0.00360 -0.00096
O11 0.00472 -0.00472 -0.00017
O12 -0.00143 -0.00931 0.00467
O13 -0.00041 0.00320 -0.00071
O14 -0.00025 -0.00067 -0.00079
O15 0.00265 -0.00397 -0.00155
O16 0.02409 0.33698 -0.17689
O17 0.00138 -0.00260 -0.00748
O18 0.00139 -0.00282 0.00032
O19 -0.00094 -0.00717 -0.00325
O20 0.00097 0.00228 -0.00381
O21 0.00051 -0.00178 0.00154
O22 -0.00081 -0.00185 -0.00206
O23 -0.00356 -0.00317 0.00082
O24 -0.00424 -0.01047 0.00222
O25 -0.00422 0.00349 -0.00112
O26 0.00005 0.00247 -0.00054
O27 -0.00057 0.00176 0.00217
O28 -0.00019 -0.00344 0.00141
O29 -0.00008 0.00008 -0.00017
O30 -0.00129 -0.00002 0.00248
O31 0.00551 0.00031 0.00116
O32 -0.00035 -0.00165 -0.00209
O33 0.00024 -0.00022 0.00464
O34 -0.00077 0.00135 0.00124
O35 0.00298 0.00164 0.00561
O36 0.00049 -0.00291 0.00340
Se1 -0.00305 0.00528 -0.00290
Se2 -0.00167 -0.00081 -0.00189
Se3 -0.04915 -0.31547 0.13179
Se4 0.00264 -0.00112 -0.00210
Se5 0.00458 0.00710 0.00049
Se6 -0.00253 0.00513 -0.00279
Se7 0.00071 0.00639 0.00384
Se8 0.00019 -0.00631 0.00358
Se9 -0.00158 0.00302 -0.00271
Se10 -0.00018 -0.00118 -0.00509
Se11 0.00080 -0.00130 0.00103
Se12 0.00325 -0.00032 0.00202
Sr1 -0.00077 -0.00014 -0.00081
Sr2 -0.00002 -0.01055 0.00458
Sr3 0.00218 0.00038 0.00335
Sr4 0.00126 -0.00073 0.00097
Ba1 -0.00209 0.01345 0.00224
Ba2 -0.00633 -0.00375 -0.00780
Ba3 0.00210 0.00292 -0.00263
Ba4 0.00320 0.00290 0.00223
Ba5 0.00383 0.00239 -0.00593
Ba6 -0.00190 0.00185 -0.00239
Pb1 -0.00197 0.00120 0.01537
Pb2 -0.00921 -0.00798 -0.00840

O16 moved by -0.00063 -0.00457 0.01427
O1 -0.00080 0.00005 0.00256
O2 0.02413 -0.01812 -0.00159
O3 -0.00051 0.00272 -0.00001
O4 -0.00103 0.00065 0.00011
O5 -0.00769 -0.01787 0.04288
O6 0.00163 -0.00292 0.00202
O7 -0.00044 0.00052 0.00299
O8 0.00051 0.00233 0.00266
O9 -0.00049 0.00009 0.00239
O10 -0.00036 0.00202 -0.00202
O11 0.00146 0.00154 -0.00023
O12 -0.00152 -0.00544 0.00213
O13 -0.00043 0.00161 -0.00206
O14 -0.00051 0.00013 -0.00025
O15 0.00082 -0.00010 -0.00418
O16 0.02691 0.27751 -0.21261
O17 0.00092 -0.00113 -0.00690
O18 0.00077 -0.00134 -0.00065
O19 -0.00028 -0.00252 -0.00672
O20 0.00055 0.00107 -0.00737
O21 0.00059 -0.00453 -0.00074
O22 0.00019 0.00164 -0.00282
O23 -0.00155 -0.00479 -0.00093
O24 -0.00343 -0.00821 0.00092
O25 -0.00321 0.00515 0.00035
O26 -0.00240 0.00102 0.00185
O27 -0.00222 -0.00224 0.00862
O28 -0.00027 -0.00251 0.00213
O29 -0.00011 0.00089 0.00151
O30 -0.00109 -0.00140 0.00344
O31 0.00900 -0.00038 0.00403
O32 0.00041 0.00059 0.00147
O33 0.00071 -0.00090 0.00806
O34 -0.00080 -0.00024 0.00242
O35 0.00331 0.00230 0.00874
O36 0.00010 -0.00473 0.00485
Se1 0.00059 0.00217 -0.00253
Se2 -0.00110 -0.00143 -0.00203
Se3 -0.04248 -0.22982 0.15832
Se4 0.00124 0.00002 -0.00429
Se5 0.00242 0.00718 0.00655
Se6 -0.00258 0.00159 0.00185
Se7 0.00125 0.00479 0.00277
Se8 0.00155 -0.00181 0.00721
Se9 -0.00172 0.00394 -0.00610
Se10 -0.00084 0.00347 -0.00871
Se11 0.00270 -0.00139 -0.00082
Se12 0.00177 -0.00564 0.00060
Sr1 -0.00053 -0.00156 -0.00312
Sr2 0.00528 -0.00694 0.00730
Sr3 0.00086 -0.00082 0.00346
Sr4 0.00044 -0.00211 -0.00122
Ba1 -0.00120 0.00877 0.00315
Ba2 -0.00850 -0.00074 -0.00800
Ba3 0.00149 0.00380 -0.00248
Ba4 0.00154 0.00088 0.00277
Ba5 0.00532 0.00467 -0.00812
Ba6 -0.00127 0.00119 -0.00390
Pb1 0.00133 -0.00999 0.00397
Pb2 -0.01044 -0.00269 -0.00369

O16 moved by 0.00063 0.00457 -0.01427
O1 -0.00175 -0.00061 -0.00120
O2 -0.02379 0.01762 0.00030
O3 -0.00090 0.00365 -0.00194
O4 0.00075 0.00074 -0.00084
O5 0.00688 0.01934 -0.03979
O6 -0.00136 -0.00004 -0.00106
O7 0.00026 0.00064 -0.00256
O8 -0.00097 -0.00161 -0.00050
O9 -0.00088 0.00150 0.00263
O10 0.00059 -0.00080 0.00109
O11 0.00228 -0.00329 -0.00088
O12 0.00180 0.00464 -0.00125
O13 -0.00149 -0.00054 0.00210
O14 -0.00055 0.00117 0.00056
O15 -0.00065 0.00036 0.00285
O16 -0.02422 -0.26006 0.20525
O17 0.00044 -0.00092 -0.00095
O18 -0.00091 0.00117 0.00145
O19 -0.00056 0.00285 0.00723
O20 0.00051 -0.00111 0.00708
O21 -0.00052 0.00437 0.00440
O22 -0.00072 -0.00138 0.00307
O23 0.00543 0.00300 0.00048
O24 0.00346 0.00901 -0.00026
O25 0.00021 -0.00359 0.00163
O26 0.00131 -0.00083 -0.00158
O27 0.00334 0.00257 -0.00900
O28 -0.00038 -0.00528 0.00222
O29 0.00024 -0.00018 -0.00339
O30 0.00144 0.00136 -0.00373
O31 -0.00951 0.00017 -0.00646
O32 0.00034 -0.00126 -0.00116
O33 -0.00108 -0.00009 -0.00741
O34 -0.00094 0.00128 -0.00229
O35 -0.00139 -0.00268 -0.01069
O36 0.00048 0.00215 -0.00329
Se1 -0.00200 -0.00190 0.00291
Se2 0.00133 -0.00379 -0.00007
Se3 0.04210 0.21080 -0.15320
Se4 0.00159 -0.00031 0.00011
Se5 -0.00555 -0.00726 -0.00693
Se6 0.00088 -0.00139 -0.00551
Se7 0.00041 0.00448 -0.00062
Se8 -0.00084 -0.00010 -0.00675
Se9 0.00161 -0.00076 0.00853
Se10 -0.00164 -0.00393 0.00840
Se11 -0.00024 -0.00002 0.00345
Se12 -0.00099 0.00574 -0.00384
Sr1 0.00020 0.00097 0.00293
Sr2 -0.00561 0.00710 -0.00666
Sr3 -0.00067 -0.00004 -0.00274
Sr4 0.00025 0.00174 0.00291
Ba1 0.00257 -0.00644 -0.00258
Ba2 0.00746 -0.00087 0.00813
Ba3 0.00041 -0.00173 0.00191
Ba4 -0.00286 -0.00263 -0.00430
Ba5 -0.00420 -0.00360 0.00942
Ba6 -0.00040 -0.00183 0.00239
Pb1 -0.00002 0.01217 -0.00288
Pb2 0.00898 0.00029 0.00289

O17 moved by 0.01500 -0.00002 -0.00001
O1 -0.00185 0.00004 0.00253
O2 0.00591 -0.00434 -0.00546
O3 -0.00108 0.00281 -0.00035
O4 0.00003 0.00085 -0.00051
O5 0.00097 0.00075 -0.00035
O6 -0.00159 -0.00143 -0.00029
O7 0.00025 0.00030 0.00050
O8 -0.00068 0.00030 0.00130
O9 -0.00263 -0.00006 0.00553
O10 -0.00027 0.00142 0.00102
O11 0.00451 -0.00047 -0.00205
O12 0.00302 -0.00233 0.00342
O13 -0.00285 0.00105 -0.00018
O14 -0.00348 -0.02060 -0.03932
O15 0.00089 0.00017 -0.00044
O16 0.00105 -0.00172 0.00125
O17 -0.08395 0.01232 0.02647
O18 0.00198 -0.00267 0.00051
O19 -0.00069 0.00124 0.00004
O20 0.00292 0.00598 0.00298
O21 0.00085 -0.00017 0.00122
O22 0.00476 0.00098 -0.00019
O23 0.00136 -0.00147 -0.00027
O24 -0.00084 0.00169 0.00017
O25 0.00614 0.00127 0.00090
O26 0.00039 0.00003 0.00024
O27 0.00051 -0.00100 0.00060
O28 -0.01119 -0.00886 -0.00579
O29 0.00132 -0.00041 -0.00235
O30 0.00067 0.00021 -0.00015
O31 -0.00048 -0.00045 -0.00113
O32 0.00102 0.00089 0.00203
O33 -0.00013 -0.00046 0.00079
O34 -0.00166 0.00082 0.00038
O35 0.00097 -0.00004 -0.00083
O36 0.00014 -0.00155 0.00073
Se1 -0.00220 0.00263 -0.00064
Se2 0.00171 -0.00327 -0.00300
Se3 -0.00359 0.00130 -0.00141
Se4 0.00371 -0.00048 -0.00334
Se5 -0.00138 -0.00092 -0.00013
Se6 -0.00352 0.00078 -0.00136
Se7 0.06029 0.01849 0.02293
Se8 0.00200 -0.00249 -0.00202
Se9 0.00032 0.00184 0.00121
Se10 -0.00147 0.00028 -0.00081
Se11 0.00097 -0.00056 0.00206
Se12 -0.00363 -0.00255 -0.00558
Sr1 0.00017 0.00044 -0.00077
Sr2 0.00587 -0.00285 0.00090
Sr3 0.00079 -0.00008 0.00027
Sr4 -0.00150 -0.00197 0.00212
Ba1 0.00938 0.00560 -0.00327
Ba2 0.00063 -0.00059 0.00030
Ba3 0.00166 0.00400 -0.00004
Ba4 0.00945 -0.00226 0.00014
Ba5 -0.00016 0.00035 0.00004
Ba6 -0.00298 -0.00205 -0.00162
Pb1 -0.00025 0.00065 0.00028
Pb2 -0.00258 -0.00134 0.00081

O17 moved by -0.01500 0.00002 0.00001
O1 -0.00067 -0.00057 -0.00110
O2 -0.00579 0.00413 0.00445
O3 -0.00034 0.00353 -0.00154
O4 -0.00032 0.00052 -0.00020
O5 -0.00140 0.00182 0.00205
O6 0.00187 -0.00153 0.00129
O7 -0.00043 0.00087 -0.00001
O8 0.00023 0.00044 0.00092
O9 0.00125 0.00164 -0.00044
O10 0.00049 -0.00020 -0.00191
O11 -0.00077 -0.00127 0.00097
O12 -0.00271 0.00147 -0.00242
O13 0.00092 0.00002 0.00023
O14 0.00261 0.02145 0.03893
O15 -0.00072 0.00013 -0.00092
O16 -0.00100 -0.00059 0.00100
O17 0.08431 -0.01426 -0.03713
O18 -0.00212 0.00245 0.00027
O19 -0.00014 -0.00086 0.00039
O20 -0.00191 -0.00594 -0.00330
O21 -0.00078 -0.00001 0.00237
O22 -0.00534 -0.00072 0.00038
O23 0.00248 -0.00035 -0.00022
O24 0.00081 -0.00101 0.00049
O25 -0.00925 0.00033 0.00100
O26 -0.00148 0.00015 0.00006
O27 0.00057 0.00133 -0.00084
O28 0.01044 0.00086 0.01043
O29 -0.00120 0.00113 0.00050
O30 -0.00029 -0.00025 -0.00016
O31 0.00009 0.00021 -0.00128
O32 -0.00022 -0.00161 -0.00180
O33 -0.00024 -0.00054 -0.00013
O34 -0.00009 0.00021 -0.00023
O35 0.00094 -0.00030 -0.00105
O36 0.00043 -0.00108 0.00087
Se1 0.00082 -0.00230 0.00094
Se2 -0.00148 -0.00192 0.00081
Se3 0.00554 -0.00179 -0.00235
Se4 -0.00086 0.00017 -0.00091
Se5 -0.00167 0.00092 -0.00011
Se6 0.00178 -0.00056 -0.00223
Se7 -0.05865 -0.00831 -0.01852
Se8 -0.00123 0.00060 0.00244
Se9 -0.00040 0.00140 0.00115
Se10 -0.00104 -0.00069 0.00046
Se11 0.00149 -0.00084 0.00052
Se12 0.00435 0.00268 0.00250
Sr1 -0.00058 -0.00103 0.00049
Sr2 -0.00628 0.00306 -0.00004
Sr3 -0.00060 -0.00079 0.00044
Sr4 0.00228 0.00160 -0.00045
Ba1 -0.00822 -0.00351 0.00418
Ba2 -0.00164 -0.00101 -0.00025
Ba3 0.00027 -0.00194 -0.00050
Ba4 -0.00951 0.00034 -0.00121
Ba5 0.00124 0.00069 0.00123
Ba6 0.00126 0.00142 0.00011
Pb1 0.00159 0.00144 0.00059
Pb2 0.00132 -0.00122 -0.00122

O17 moved by -0.00216 0.01484 -0.00003
O1 -0.00088 -0.00017 0.00317
O2 -0.00791 0.00069 0.00517
O3 -0.00041 0.00286 -0.00168
O4 -0.00019 0.00078 0.00036
O5 -0.00121 0.00273 0.00323
O6 0.00046 -0.00237 -0.00004
O7 -0.00037 0.00007 0.00005
O8 -0.00008 0.00137 0.00299
O9 -0.00125 0.00026 -0.00017
O10 0.00074 -0.00112 0.00114
O11 0.00268 0.00006 -0.00144
O12 0.00042 -0.00099 -0.00022
O13 -0.00065 0.00206 0.00230
O14 -0.01604 0.00247 0.01770
O15 0.00040 0.00178 -0.00091
O16 -0.00153 0.00028 0.00139
O17 0.02580 -0.12622 -0.10967
O18 -0.00130 0.00077 -0.00018
O19 -0.00074 0.00121 0.00004
O20 0.00676 0.00449 0.00409
O21 -0.00014 0.00091 0.00158
O22 -0.00041 -0.00283 0.00041
O23 -0.00159 0.00580 -0.00025
O24 0.00142 0.00730 -0.00073
O25 -0.00422 -0.00114 -0.00017
O26 -0.00106 0.00093 0.00125
O27 -0.00045 0.00204 -0.00282
O28 -0.00341 -0.02859 -0.02809
O29 -0.00065 0.00162 0.00156
O30 -0.00024 0.00145 -0.00049
O31 0.00084 0.00117 -0.00428
O32 0.00139 -0.00307 -0.00176
O33 -0.00012 -0.00046 -0.00030
O34 -0.00099 0.00178 0.00140
O35 0.00104 -0.00093 -0.00162
O36 0.00020 -0.00082 0.00053
Se1 -0.00133 0.00026 0.00053
Se2 -0.00047 -0.00143 0.00024
Se3 0.00480 -0.00164 -0.00310
Se4 0.00197 -0.00091 -0.00562
Se5 0.00201 -0.00563 0.00208
Se6 -0.00006 -0.00121 -0.00135
Se7 -0.00058 0.11594 0.11988
Se8 0.00009 -0.00133 -0.00402
Se9 -0.00004 0.00224 0.00380
Se10 -0.00098 -0.00290 0.00130
Se11 0.00158 -0.00163 -0.00107
Se12 0.00150 0.00687 0.00174
Sr1 0.00012 0.00110 0.00065
Sr2 -0.00204 0.00671 0.00085
Sr3 0.00042 -0.00226 -0.00007
Sr4 0.00192 0.00308 -0.00093
Ba1 0.00482 0.01139 -0.00457
Ba2 -0.00042 -0.00129 -0.00239
Ba3 0.00206 -0.00459 -0.00015
Ba4 -0.00744 0.00678 -0.00085
Ba5 0.00060 0.00098 0.00012
Ba6 -0.00337 -0.00247 -0.00136
Pb1 -0.00001 -0.00093 -0.00087
Pb2 -0.00150 -0.00332 0.00163

O17 moved by 0.00216 -0.01484 0.00003
O1 -0.00165 -0.00037 -0.00177
O2 0.00797 -0.00097 -0.00618
O3 -0.00100 0.00349 -0.00023
O4 -0.00010 0.00060 -0.00106
O5 0.00076 -0.00015 -0.00153
O6 -0.00018 -0.00061 0.00102
O7 0.00019 0.00110 0.00041
O8 -0.00037 -0.00064 -0.00077
O9 -0.00011 0.00135 0.00521
O10 -0.00050 0.00229 -0.00203
O11 0.00105 -0.00177 0.00034
O12 -0.00016 0.00018 0.00112
O13 -0.00123 -0.00099 -0.00221
O14 0.01500 -0.00107 -0.01780
O15 -0.00024 -0.00145 -0.00045
O16 0.00154 -0.00262 0.00087
O17 -0.02406 0.12140 0.10435
O18 0.00115 -0.00092 0.00096
O19 -0.00011 -0.00080 0.00043
O20 -0.00566 -0.00449 -0.00440
O21 0.00020 -0.00107 0.00204
O22 -0.00012 0.00308 -0.00017
O23 0.00539 -0.00749 -0.00023
O24 -0.00150 -0.00671 0.00138
O25 0.00117 0.00270 0.00212
O26 -0.00003 -0.00075 -0.00095
O27 0.00149 -0.00170 0.00253
O28 0.00292 0.02088 0.03233
O29 0.00078 -0.00090 -0.00340
O30 0.00061 -0.00147 0.00017
O31 -0.00120 -0.00138 0.00183
O32 -0.00064 0.00239 0.00205
O33 -0.00025 -0.00054 0.00095
O34 -0.00076 -0.00075 -0.00124
O35 0.00090 0.00058 -0.00027
O36 0.00038 -0.00179 0.00105
Se1 -0.00006 0.00001 -0.00019
Se2 0.00069 -0.00376 -0.00236
Se3 -0.00280 0.00118 -0.00066
Se4 0.00086 0.00062 0.00138
Se5 -0.00501 0.00559 -0.00238
Se6 -0.00165 0.00137 -0.00224
Se7 0.00225 -0.10587 -0.12005
Se8 0.00064 -0.00053 0.00442
Se9 -0.00008 0.00098 -0.00139
Se10 -0.00152 0.00246 -0.00161
Se11 0.00087 0.00022 0.00365
Se12 -0.00070 -0.00674 -0.00497
Sr1 -0.00050 -0.00169 -0.00090
Sr2 0.00120 -0.00489 -0.00002
Sr3 -0.00025 0.00135 0.00076
Sr4 -0.00118 -0.00345 0.00258
Ba1 -0.00362 -0.00908 0.00535
Ba2 -0.00058 -0.00030 0.00243
Ba3 -0.00016 0.00660 -0.00038
Ba4 0.00621 -0.00839 -0.00055
Ba5 0.00048 0.00007 0.00116
Ba6 0.00167 0.00181 -0.00016
Pb1 0.00137 0.00301 0.00174
Pb2 0.00023 0.00081 -0.00205

O17 moved by -0.00063 -0.00457 0.01427
O1 -0.00043 0.00140 0.00473
O2 -0.00988 0.00731 0.00329
O3 -0.00211 -0.00104 0.00569
O4 -0.00058 -0.00032 0.00133
O5 -0.00142 0.00322 0.00405
O6 0.00079 -0.00156 0.00497
O7 -0.00003 0.00067 0.00408
O8 0.00035 0.00169 0.00485
O9 0.00253 -0.00113 0.01229
O10 0.00163 0.00316 0.00162
O11 -0.00031 -0.00340 0.00408
O12 -0.00176 -0.00194 0.00372
O13 -0.00179 0.00167 0.00026
O14 -0.02393 0.01199 -0.00256
O15 0.00018 -0.00030 -0.00072
O16 -0.00035 0.00173 -0.00093
O17 0.02962 -0.05845 -0.34074
O18 -0.00016 -0.00165 -0.00124
O19 -0.00013 -0.00289 -0.00084
O20 0.00221 0.00314 -0.00251
O21 -0.00052 -0.00079 -0.00073
O22 -0.00064 0.00304 -0.00523
O23 0.00322 -0.00156 -0.00121
O24 0.00039 -0.00098 -0.00398
O25 -0.00183 0.00101 -0.00145
O26 -0.00152 0.00075 0.00164
O27 0.00164 -0.00157 -0.00057
O28 -0.00103 -0.01576 0.04665
O29 -0.00094 0.00210 0.00231
O30 0.00098 0.00012 -0.00017
O31 -0.00120 -0.00125 -0.00227
O32 0.00221 -0.00090 -0.00263
O33 0.00027 -0.00100 0.00164
O34 -0.00081 0.00197 0.00167
O35 -0.00074 -0.00193 -0.00057
O36 -0.00083 -0.00349 0.00227
Se1 0.00118 0.00181 -0.00431
Se2 -0.00005 -0.00016 -0.01132
Se3 0.00568 -0.00504 -0.00133
Se4 0.00212 -0.00246 -0.00756
Se5 -0.00256 0.00161 0.00152
Se6 -0.00058 0.00166 0.00032
Se7 0.00391 0.07552 0.27567
Se8 -0.00002 -0.00453 -0.00011
Se9 0.00260 0.00734 -0.00057
Se10 -0.00200 0.00086 -0.00111
Se11 0.00202 -0.00108 -0.00209
Se12 0.00061 -0.00441 0.00519
Sr1 -0.00600 0.00223 -0.00821
Sr2 0.00043 -0.00904 0.00962
Sr3 -0.00011 0.00117 -0.00088
Sr4 0.00710 0.00175 -0.00471
Ba1 -0.00139 -0.00104 0.00419
Ba2 -0.00062 -0.00288 -0.00425
Ba3 0.00167 -0.00366 0.00229
Ba4 -0.00464 -0.00065 0.00606
Ba5 0.00079 0.00017 -0.00230
Ba6 -0.00334 -0.00279 0.00048
Pb1 -0.00016 0.00154 -0.00278
Pb2 0.00027 -0.00095 0.00340

O17 moved by 0.00063 0.00457 -0.01427
O1 -0.00212 -0.00197 -0.00334
O2 0.00995 -0.00751 -0.00439
O3 0.00072 0.00738 -0.00761
O4 0.00029 0.00169 -0.00205
O5 0.00097 -0.00066 -0.00238
O6 -0.00052 -0.00139 -0.00398
O7 -0.00016 0.00051 -0.00361
O8 -0.00080 -0.00097 -0.00265
O9 -0.00384 0.00270 -0.00717
O10 -0.00138 -0.00192 -0.00253
O11 0.00400 0.00165 -0.00515
O12 0.00200 0.00117 -0.00282
O13 -0.00012 -0.00061 -0.00023
O14 0.02304 -0.01086 0.00300
O15 -0.00002 0.00060 -0.00064
O16 0.00040 -0.00406 0.00316
O17 -0.02917 0.06624 0.35419
O18 0.00002 0.00149 0.00203
O19 -0.00071 0.00325 0.00125
O20 -0.00123 -0.00322 0.00209
O21 0.00059 0.00061 0.00433
O22 0.00016 -0.00274 0.00543
O23 0.00064 -0.00031 0.00072
O24 -0.00043 0.00165 0.00463
O25 -0.00112 0.00058 0.00343
O26 0.00044 -0.00058 -0.00135
O27 -0.00059 0.00188 0.00038
O28 0.00045 0.00816 -0.04421
O29 0.00107 -0.00139 -0.00416
O30 -0.00060 -0.00016 -0.00013
O31 0.00082 0.00103 -0.00007
O32 -0.00145 0.00025 0.00299
O33 -0.00064 0.00002 -0.00096
O34 -0.00094 -0.00097 -0.00153
O35 0.00269 0.00160 -0.00129
O36 0.00142 0.00090 -0.00068
Se1 -0.00254 -0.00156 0.00465
Se2 0.00028 -0.00507 0.00915
Se3 -0.00372 0.00457 -0.00237
Se4 0.00071 0.00221 0.00335
Se5 -0.00051 -0.00160 -0.00173
Se6 -0.00114 -0.00147 -0.00390
Se7 -0.00092 -0.07563 -0.29378
Se8 0.00075 0.00262 0.00059
Se9 -0.00275 -0.00421 0.00288
Se10 -0.00050 -0.00126 0.00073
Se11 0.00043 -0.00031 0.00468
Se12 0.00008 0.00445 -0.00848
Sr1 0.00573 -0.00283 0.00799
Sr2 -0.00090 0.00938 -0.00872
Sr3 0.00029 -0.00203 0.00161
Sr4 -0.00646 -0.00211 0.00635
Ba1 0.00222 0.00286 -0.00305
Ba2 -0.00037 0.00126 0.00432
Ba3 0.00025 0.00573 -0.00286
Ba4 0.00335 -0.00112 -0.00749
Ba5 0.00028 0.00086 0.00359
Ba6 0.00166 0.00214 -0.00203
Pb1 0.00152 0.00059 0.00369
Pb2 -0.00154 -0.00153 -0.00386

O18 moved by 0.01500 -0.00002 -0.00001
O1 0.00116 0.00005 0.00182
O2 0.00058 -0.00035 -0.00041
O3 -0.00050 0.00423 -0.00325
O4 -0.00197 0.00147 -0.00068
O5 0.00002 0.00040 0.00086
O6 0.00394 -0.00316 -0.00078
O7 -0.00072 0.00082 0.00065
O8 0.00360 0.00140 -0.00038
O9 0.00517 -0.00637 -0.00993
O10 -0.00112 -0.00294 -0.00053
O11 0.00056 0.00076 0.00216
O12 -0.00141 0.00074 -0.00008
O13 -0.00332 0.00142 0.00040
O14 0.00347 -0.00324 0.00425
O15 -0.01054 -0.03088 0.01434
O16 0.00112 -0.00251 0.00165
O17 0.00275 -0.00197 -0.00423
O18 -0.39016 0.13396 0.01789
O19 0.00631 -0.00101 -0.00113
O20 -0.00038 -0.00374 0.00039
O21 -0.00238 -0.01673 -0.02915
O22 -0.00025 0.00415 -0.00096
O23 0.01393 0.00495 0.00173
O24 0.00674 0.00078 0.00094
O25 -0.00258 -0.00181 0.00142
O26 -0.00202 0.00025 0.00025
O27 0.00161 0.00025 -0.00017
O28 0.00060 -0.00577 0.00300
O29 -0.00175 0.00040 -0.00033
O30 0.00343 -0.00114 -0.00136
O31 -0.00202 0.00020 -0.00208
O32 0.00055 -0.00007 -0.00085
O33 0.00063 -0.00081 -0.00049
O34 0.00097 -0.00021 0.00106
O35 -0.00039 -0.00055 -0.00242
O36 -0.00081 0.00000 0.00117
Se1 0.00363 -0.00177 0.00036
Se2 -0.00103 -0.00088 0.00580
Se3 0.00088 0.00146 -0.00238
Se4 -0.00023 0.00110 -0.00205
Se5 -0.01402 0.00229 0.00233
Se6 0.38336 -0.09089 0.00174
Se7 -0.00425 0.00745 0.00017
Se8 0.00407 0.00445 -0.00081
Se9 0.00075 0.00118 0.00235
Se10 -0.00400 0.00028 0.00008
Se11 0.00246 -0.00176 0.00085
Se12 0.00037 -0.00102 -0.00022
Sr1 -0.00168 -0.00062 -0.00004
Sr2 -0.00040 -0.00028 0.00063
Sr3 0.00286 -0.00688 0.00476
Sr4 0.00212 0.00039 0.00082
Ba1 -0.00645 -0.00257 -0.00170
Ba2 -0.00090 -0.00042 -0.00046
Ba3 0.00556 -0.00226 -0.00702
Ba4 0.00253 0.00913 -0.00092
Ba5 0.00119 0.00122 0.00123
Ba6 -0.00481 -0.00395 0.00392
Pb1 -0.00554 0.00266 -0.00659
Pb2 -0.00129 0.00874 0.00235

O18 moved by -0.01500 0.00002 0.00001
O1 -0.00369 -0.00060 -0.00044
O2 -0.00044 0.00008 -0.00069
O3 -0.00090 0.00213 0.00132
O4 0.00169 -0.00007 -0.00004
O5 -0.00046 0.00215 0.00081
O6 -0.00367 0.00020 0.00177
O7 0.00051 0.00032 -0.00026
O8 -0.00406 -0.00068 0.00259
O9 -0.00653 0.00804 0.01505
O10 0.00134 0.00407 -0.00040
O11 0.00309 -0.00246 -0.00324
O12 0.00165 -0.00157 0.00094
O13 0.00141 -0.00037 -0.00035
O14 -0.00447 0.00456 -0.00396
O15 0.01028 0.03073 -0.01544
O16 -0.00109 0.00013 0.00062
O17 -0.00136 -0.00008 -0.00363
O18 0.36064 -0.12032 -0.01608
O19 -0.00708 0.00137 0.00163
O20 0.00140 0.00363 -0.00074
O21 0.00234 0.01625 0.03217
O22 -0.00034 -0.00392 0.00123
O23 -0.01011 -0.00687 -0.00224
O24 -0.00678 -0.00014 -0.00030
O25 -0.00043 0.00336 0.00055
O26 0.00093 -0.00008 0.00004
O27 -0.00055 0.00007 -0.00007
O28 -0.00124 -0.00202 0.00134
O29 0.00187 0.00032 -0.00154
O30 -0.00303 0.00109 0.00103
O31 0.00164 -0.00042 -0.00032
O32 0.00020 -0.00059 0.00117
O33 -0.00101 -0.00019 0.00114
O34 -0.00270 0.00122 -0.00091
O35 0.00233 0.00021 0.00053
O36 0.00140 -0.00262 0.00040
Se1 -0.00489 0.00203 0.00009
Se2 0.00123 -0.00430 -0.00785
Se3 0.00112 -0.00189 -0.00137
Se4 0.00306 -0.00138 -0.00217
Se5 0.01088 -0.00220 -0.00258
Se6 -0.35479 0.07841 -0.00636
Se7 0.00589 0.00181 0.00200
Se8 -0.00329 -0.00624 0.00125
Se9 -0.00089 0.00201 0.00002
Se10 0.00149 -0.00068 -0.00040
Se11 0.00001 0.00036 0.00176
Se12 0.00042 0.00114 -0.00305
Sr1 0.00136 0.00001 -0.00016
Sr2 -0.00005 0.00047 0.00016
Sr3 -0.00292 0.00573 -0.00375
Sr4 -0.00145 -0.00077 0.00086
Ba1 0.00784 0.00481 0.00225
Ba2 -0.00010 -0.00117 0.00053
Ba3 -0.00372 0.00429 0.00636
Ba4 -0.00394 -0.01082 -0.00060
Ba5 -0.00012 -0.00015 0.00008
Ba6 0.00314 0.00328 -0.00540
Pb1 0.00690 -0.00055 0.00742
Pb2 0.00002 -0.01115 -0.00279

O18 moved by -0.00216 0.01484 -0.00003
O1 -0.00209 -0.00193 -0.00127
O2 -0.00021 0.00115 -0.00031
O3 -0.00091 0.00114 0.00042
O4 -0.00010 0.00027 -0.00160
O5 -0.00002 0.00297 0.00173
O6 -0.00176 -0.00027 0.00188
O7 0.00030 0.00063 0.00154
O8 -0.00145 0.00087 -0.00116
O9 -0.00574 0.00206 0.01197
O10 0.00012 0.00530 0.00110
O11 0.00413 -0.00354 -0.00090
O12 0.00202 -0.00211 0.00461
O13 -0.00190 0.00294 -0.00002
O14 -0.00500 0.00158 -0.00492
O15 -0.04010 0.02517 -0.01631
O16 -0.00022 0.00176 0.00062
O17 -0.00218 -0.00042 -0.00549
O18 0.17549 -0.16100 -0.00512
O19 -0.00071 -0.00131 0.00035
O20 0.00004 0.00770 0.00070
O21 -0.01986 0.00215 0.01646
O22 0.00368 0.00163 -0.00202
O23 0.00616 -0.00041 0.00058
O24 -0.00185 -0.00274 0.00027
O25 -0.00078 0.00431 -0.00076
O26 0.00025 0.00071 -0.00014
O27 0.00035 0.00155 -0.00022
O28 -0.00091 -0.00185 0.00083
O29 0.00034 -0.00059 -0.00145
O30 -0.00154 0.00102 0.00077
O31 0.00035 0.00115 0.00022
O32 0.00052 -0.00099 -0.00139
O33 -0.00033 0.00031 0.00138
O34 -0.00070 0.00028 0.00027
O35 0.00088 0.00077 0.00010
O36 0.00046 -0.00079 0.00128
Se1 -0.00361 0.00522 -0.00327
Se2 0.00078 -0.00304 -0.00671
Se3 0.00073 -0.00368 -0.00188
Se4 0.00243 0.00118 -0.00017
Se5 -0.00097 0.00370 -0.00039
Se6 -0.11967 0.09269 -0.00242
Se7 0.00453 0.00319 0.00347
Se8 0.00025 -0.00815 -0.00088
Se9 0.00003 0.00039 -0.00008
Se10 -0.00009 -0.00157 -0.00072
Se11 0.00074 -0.00124 0.00196
Se12 0.00011 -0.00241 0.00114
Sr1 -0.00008 -0.00009 -0.00009
Sr2 0.00001 -0.00291 0.00015
Sr3 0.00024 0.00889 -0.00287
Sr4 -0.00001 -0.00002 0.00223
Ba1 0.00174 0.00277 0.00010
Ba2 -0.00026 -0.00235 -0.00048
Ba3 0.00051 0.00883 0.00487
Ba4 -0.00075 0.01560 0.00049
Ba5 0.00038 -0.00103 -0.00086
Ba6 0.00052 0.00326 -0.00187
Pb1 0.00550 0.00123 0.00659
Pb2 0.00021 -0.00996 -0.00231

O18 moved by 0.00216 -0.01484 0.00003
O1 -0.00043 0.00137 0.00266
O2 0.00036 -0.00142 -0.00078
O3 -0.00049 0.00520 -0.00234
O4 -0.00019 0.00112 0.00087
O5 -0.00042 -0.00039 -0.00005
O6 0.00201 -0.00268 -0.00090
O7 -0.00050 0.00052 -0.00110
O8 0.00101 -0.00014 0.00334
O9 0.00430 -0.00047 -0.00681
O10 0.00009 -0.00406 -0.00197
O11 -0.00040 0.00180 -0.00023
O12 -0.00172 0.00126 -0.00362
O13 -0.00004 -0.00183 0.00008
O14 0.00388 -0.00028 0.00511
O15 0.04155 -0.02561 0.01549
O16 0.00027 -0.00408 0.00162
O17 0.00348 -0.00164 -0.00240
O18 -0.18319 0.16020 0.00544
O19 -0.00015 0.00172 0.00008
O20 0.00097 -0.00758 -0.00104
O21 0.02030 -0.00211 -0.01286
O22 -0.00414 -0.00137 0.00223
O23 -0.00234 -0.00137 -0.00106
O24 0.00177 0.00336 0.00042
O25 -0.00220 -0.00268 0.00269
O26 -0.00134 -0.00053 0.00043
O27 0.00071 -0.00120 -0.00002
O28 0.00026 -0.00590 0.00349
O29 -0.00020 0.00128 -0.00041
O30 0.00190 -0.00105 -0.00108
O31 -0.00072 -0.00134 -0.00261
O32 0.00023 0.00031 0.00167
O33 -0.00005 -0.00130 -0.00070
O34 -0.00104 0.00072 -0.00011
O35 0.00106 -0.00109 -0.00197
O36 0.00012 -0.00180 0.00032
Se1 0.00224 -0.00485 0.00357
Se2 -0.00054 -0.00217 0.00457
Se3 0.00123 0.00319 -0.00186
Se4 0.00040 -0.00143 -0.00403
Se5 -0.00206 -0.00372 0.00011
Se6 0.12428 -0.09332 -0.00156
Se7 -0.00282 0.00607 -0.00126
Se8 0.00053 0.00619 0.00127
Se9 -0.00017 0.00276 0.00244
Se10 -0.00241 0.00113 0.00037
Se11 0.00172 -0.00017 0.00064
Se12 0.00066 0.00249 -0.00435
Sr1 -0.00025 -0.00053 -0.00010
Sr2 -0.00044 0.00302 0.00065
Sr3 -0.00027 -0.00985 0.00384
Sr4 0.00068 -0.00037 -0.00051
Ba1 -0.00033 -0.00035 0.00050
Ba2 -0.00074 0.00075 0.00053
Ba3 0.00136 -0.00661 -0.00542
Ba4 -0.00072 -0.01557 -0.00190
Ba5 0.00069 0.00207 0.00213
Ba6 -0.00216 -0.00383 0.00030
Pb1 -0.00416 0.00082 -0.00569
Pb2 -0.00148 0.00732 0.00189

O18 moved by -0.00063 -0.00457 0.01427
O1 -0.00087 -0.00044 0.00283
O2 0.00025 -0.00027 -0.00097
O3 -0.00112 0.00327 0.00058
O4 0.00025 -0.00219 0.00308
O5 -0.00014 0.00059 0.00038
O6 -0.00126 -0.00064 0.00139
O7 0.00169 0.00289 0.00416
O8 -0.00142 -0.00089 0.00614
O9 -0.00437 0.00583 0.00587
O10 0.00023 -0.00077 -0.00110
O11 0.00452 -0.00056 -0.00107
O12 0.00105 0.00215 -0.00073
O13 -0.00007 -0.00199 -0.00036
O14 0.00426 -0.00328 0.00254
O15 0.03009 -0.01743 -0.00134
O16 0.00022 -0.00185 0.00023
O17 0.00149 -0.00166 -0.00521
O18 -0.00546 0.03596 -0.08413
O19 -0.00122 -0.00023 -0.00251
O20 0.00103 -0.00194 -0.00202
O21 -0.03092 0.01304 0.00032
O22 -0.00326 -0.00198 0.00009
O23 0.00129 -0.00079 -0.00361
O24 0.00156 0.00191 -0.00171
O25 -0.00155 0.00064 0.00130
O26 -0.00077 -0.00029 0.00144
O27 0.00066 0.00035 0.00000
O28 0.00033 -0.00555 0.00334
O29 -0.00065 0.00004 0.00354
O30 -0.00016 0.00087 0.00047
O31 -0.00060 0.00157 -0.00085
O32 0.00044 -0.00055 0.00162
O33 0.00000 0.00037 0.00187
O34 0.00035 -0.00233 0.00389
O35 0.00011 0.00019 -0.00045
O36 -0.00038 0.00018 0.00244
Se1 -0.00621 -0.00279 0.00124
Se2 0.00105 -0.00400 -0.00400
Se3 0.00081 0.00027 -0.00116
Se4 0.00149 0.00180 -0.00706
Se5 -0.00191 -0.00118 0.00413
Se6 0.01309 -0.02230 0.05111
Se7 -0.00289 0.00712 0.00157
Se8 -0.00020 0.00249 0.00134
Se9 0.00053 0.00009 0.00020
Se10 -0.00118 -0.00107 -0.00110
Se11 0.00155 0.00102 -0.00342
Se12 0.00033 0.00163 -0.00338
Sr1 -0.00080 -0.00037 -0.00225
Sr2 -0.00028 0.00087 0.00177
Sr3 -0.00145 -0.00510 0.00990
Sr4 0.00089 0.00090 -0.00225
Ba1 0.00076 0.00009 0.00251
Ba2 -0.00052 -0.00062 -0.00114
Ba3 0.00144 0.00219 0.00987
Ba4 -0.00095 -0.00475 0.00464
Ba5 0.00075 -0.00060 -0.00062
Ba6 0.00072 0.00062 -0.00313
Pb1 -0.00188 0.00226 -0.00300
Pb2 -0.00073 -0.00278 0.00277

O18 moved by 0.00063 0.00457 -0.01427
O1 -0.00169 -0.00011 -0.00146
O2 -0.00011 -0.00001 -0.00013
O3 -0.00028 0.00310 -0.00251
O4 -0.00053 0.00356 -0.00380
O5 -0.00031 0.00198 0.00129
O6 0.00152 -0.00231 -0.00043
O7 -0.00183 -0.00167 -0.00365
O8 0.00091 0.00159 -0.00390
O9 0.00295 -0.00418 -0.00082
O10 0.00001 0.00199 0.00019
O11 -0.00074 -0.00118 -0.00009
O12 -0.00075 -0.00293 0.00161
O13 -0.00181 0.00304 0.00040
O14 -0.00539 0.00463 -0.00226
O15 -0.02945 0.01743 -0.00027
O16 -0.00018 -0.00048 0.00202
O17 -0.00013 -0.00038 -0.00262
O18 0.00817 -0.03532 0.08496
O19 0.00032 0.00064 0.00293
O20 0.00000 0.00192 0.00167
O21 0.03136 -0.01354 0.00340
O22 0.00279 0.00227 0.00015
O23 0.00255 -0.00102 0.00313
O24 -0.00166 -0.00127 0.00241
O25 -0.00146 0.00097 0.00068
O26 -0.00029 0.00045 -0.00115
O27 0.00039 -0.00002 -0.00023
O28 -0.00098 -0.00222 0.00100
O29 0.00080 0.00067 -0.00542
O30 0.00050 -0.00089 -0.00077
O31 0.00024 -0.00179 -0.00152
O32 0.00031 -0.00012 -0.00131
O33 -0.00037 -0.00136 -0.00121
O34 -0.00211 0.00337 -0.00377
O35 0.00183 -0.00052 -0.00141
O36 0.00098 -0.00281 -0.00087
Se1 0.00471 0.00304 -0.00077
Se2 -0.00080 -0.00123 0.00189
Se3 0.00117 -0.00074 -0.00257
Se4 0.00136 -0.00211 0.00285
Se5 -0.00107 0.00118 -0.00441
Se6 -0.01745 0.02325 -0.05485
Se7 0.00458 0.00214 0.00057
Se8 0.00092 -0.00441 -0.00090
Se9 -0.00067 0.00310 0.00216
Se10 -0.00129 0.00065 0.00075
Se11 0.00088 -0.00240 0.00603
Se12 0.00047 -0.00155 0.00013
Sr1 0.00046 -0.00024 0.00205
Sr2 -0.00017 -0.00072 -0.00100
Sr3 0.00096 0.00358 -0.00834
Sr4 -0.00020 -0.00129 0.00393
Ba1 0.00065 0.00230 -0.00190
Ba2 -0.00049 -0.00097 0.00123
Ba3 0.00009 -0.00042 -0.01120
Ba4 -0.00038 0.00296 -0.00610
Ba5 0.00033 0.00162 0.00192
Ba6 -0.00237 -0.00120 0.00156
Pb1 0.00330 -0.00018 0.00399
Pb2 -0.00053 0.00018 -0.00324

O19 moved by 0.01500 -0.00002 -0.00001
O1 -0.00519 -0.00107 -0.00204
O2 -0.00082 -0.00076 -0.00024
O3 -0.00069 0.00315 0.00049
O4 0.00327 -0.00167 0.00212
O5 -0.00097 0.00380 0.00193
O6 -0.00174 -0.00095 0.00047
O7 0.00098 0.00008 -0.00075
O8 -0.00219 -0.00114 0.00796
O9 0.00173 0.00747 0.00657
O10 0.00089 0.00077 -0.00021
O11 0.00643 -0.00429 -0.00389
O12 0.00084 -0.00100 0.00066
O13 0.00165 -0.00186 0.00036
O14 -0.00044 0.00094 0.00017
O15 0.00389 0.00025 -0.00048
O16 -0.00086 -0.00073 0.00136
O17 0.00040 -0.00139 -0.00375
O18 0.00659 0.00061 0.00007
O19 -0.08575 0.00490 0.02695
O20 0.00152 0.00012 -0.00060
O21 0.00063 0.00092 0.00332
O22 -0.00037 -0.00039 0.00047
O23 0.00187 -0.02338 -0.04380
O24 -0.01033 -0.00312 -0.01351
O25 -0.00138 0.00111 0.00104
O26 0.00575 0.00247 -0.00454
O27 -0.00026 0.00031 -0.00037
O28 -0.00044 -0.00386 0.00208
O29 0.00074 -0.00027 -0.00185
O30 -0.00054 0.00044 0.00135
O31 0.00127 -0.00088 -0.00269
O32 0.00031 -0.00034 0.00027
O33 -0.00078 -0.00061 0.00025
O34 -0.00148 0.00018 0.00062
O35 0.00192 -0.00023 -0.00069
O36 0.00070 -0.00085 0.00043
Se1 -0.00482 0.00174 0.00019
Se2 0.00174 -0.00390 -0.00421
Se3 0.00161 -0.00051 -0.00334
Se4 0.00442 -0.00174 -0.00481
Se5 0.05742 0.01857 0.03545
Se6 -0.00443 -0.00130 -0.00527
Se7 0.00095 0.00439 0.00106
Se8 -0.00258 -0.00067 0.00020
Se9 -0.00039 0.00159 0.00206
Se10 0.00126 -0.00075 -0.00073
Se11 -0.00267 0.00281 0.00138
Se12 0.00052 0.00024 -0.00188
Sr1 0.00092 0.00020 0.00016
Sr2 0.00007 0.00383 0.00047
Sr3 0.00437 -0.00021 -0.00163
Sr4 -0.00050 -0.00003 0.00060
Ba1 0.00681 -0.00349 0.00085
Ba2 0.00016 -0.00049 -0.00004
Ba3 -0.00155 -0.00076 0.00184
Ba4 -0.00199 -0.00128 -0.00028
Ba5 -0.00014 -0.00049 0.00074
Ba6 0.00016 0.00031 0.00008
Pb1 0.01425 0.00609 -0.00141
Pb2 -0.00275 -0.00286 -0.00099

O19 moved by -0.01500 0.00002 0.00001
O1 0.00268 0.00052 0.00348
O2 0.00096 0.00047 -0.00086
O3 -0.00071 0.00324 -0.00242
O4 -0.00354 0.00301 -0.00276
O5 0.00053 -0.00127 -0.00030
O6 0.00199 -0.00200 0.00051
O7 -0.00116 0.00111 0.00123
O8 0.00174 0.00184 -0.00571
O9 -0.00310 -0.00579 -0.00150
O10 -0.00066 0.00042 -0.00070
O11 -0.00276 0.00263 0.00286
O12 -0.00055 0.00023 0.00024
O13 -0.00356 0.00288 -0.00033
O14 -0.00064 0.00035 0.00013
O15 -0.00380 0.00005 -0.00094
O16 0.00093 -0.00156 0.00086
O17 0.00095 -0.00068 -0.00411
O18 -0.00680 -0.00077 0.00066
O19 0.08360 -0.00418 -0.02935
O20 -0.00050 -0.00015 0.00022
O21 -0.00051 -0.00115 0.00023
O22 -0.00014 0.00067 -0.00023
O23 0.00219 0.02106 0.04260
O24 0.01009 0.00354 0.01443
O25 -0.00163 0.00049 0.00092
O26 -0.00685 -0.00233 0.00487
O27 0.00131 0.00004 0.00014
O28 -0.00022 -0.00394 0.00228
O29 -0.00061 0.00098 0.00003
O30 0.00092 -0.00046 -0.00162
O31 -0.00164 0.00068 0.00031
O32 0.00044 -0.00032 0.00005
O33 0.00041 -0.00036 0.00044
O34 -0.00027 0.00079 -0.00044
O35 0.00002 -0.00010 -0.00117
O36 -0.00012 -0.00176 0.00116
Se1 0.00341 -0.00150 0.00015
Se2 -0.00150 -0.00134 0.00209
Se3 0.00037 0.00004 -0.00035
Se4 -0.00161 0.00149 0.00054
Se5 -0.06017 -0.01774 -0.03342
Se6 0.00265 0.00151 0.00183
Se7 0.00073 0.00493 0.00108
Se8 0.00332 -0.00115 0.00024
Se9 0.00027 0.00158 0.00029
Se10 -0.00373 0.00031 0.00034
Se11 0.00513 -0.00416 0.00118
Se12 0.00026 -0.00016 -0.00136
Sr1 -0.00125 -0.00084 -0.00040
Sr2 -0.00050 -0.00371 0.00033
Sr3 -0.00283 -0.00081 0.00271
Sr4 0.00120 -0.00036 0.00106
Ba1 -0.00540 0.00584 -0.00018
Ba2 -0.00115 -0.00108 0.00010
Ba3 0.00355 0.00287 -0.00242
Ba4 0.00069 -0.00046 -0.00120
Ba5 0.00120 0.00153 0.00054
Ba6 -0.00190 -0.00090 -0.00168
Pb1 -0.01318 -0.00433 0.00277
Pb2 0.00142 0.00032 0.00056

O19 moved by -0.00216 0.01484 -0.00003
O1 -0.00193 -0.00162 -0.00061
O2 -0.00345 0.00713 -0.00048
O3 -0.00031 0.00132 0.00092
O4 0.00062 -0.00048 -0.00077
O5 -0.00063 0.00171 0.00053
O6 0.00043 -0.00006 0.00289
O7 -0.00089 0.00162 0.00241
O8 -0.00036 -0.00040 -0.00316
O9 0.00492 0.00521 0.00724
O10 0.00031 0.00240 -0.00079
O11 -0.00476 -0.00117 0.00435
O12 -0.00141 0.00043 0.00126
O13 -0.00234 0.00146 -0.00059
O14 -0.00016 0.00000 -0.00039
O15 -0.00048 -0.00216 -0.00030
O16 0.00213 0.00644 0.00084
O17 0.00177 0.00018 -0.00676
O18 -0.00223 -0.00189 -0.00060
O19 0.01620 -0.11753 -0.08551
O20 0.00050 0.00083 -0.00045
O21 0.00091 -0.00245 0.00002
O22 -0.00133 0.00215 -0.00256
O23 -0.01248 0.00204 0.01985
O24 -0.00236 -0.01992 -0.03025
O25 -0.00230 0.00228 0.00088
O26 0.00187 0.00166 -0.00211
O27 0.00062 0.00126 0.00089
O28 -0.00031 -0.00337 0.00181
O29 -0.00016 -0.00032 -0.00144
O30 0.00046 0.00027 0.00172
O31 -0.00068 0.00084 0.00099
O32 0.00046 -0.00026 -0.00032
O33 -0.00013 0.00058 0.00206
O34 -0.00063 0.00059 -0.00071
O35 0.00053 0.00069 0.00022
O36 0.00026 -0.00102 0.00135
Se1 0.00227 -0.00024 -0.00110
Se2 -0.00021 -0.00298 -0.00576
Se3 0.00485 -0.00562 0.00103
Se4 0.00100 0.00111 -0.00146
Se5 -0.00111 0.09329 0.10026
Se6 0.00046 0.00575 0.00129
Se7 0.00040 0.00520 0.00332
Se8 0.00120 -0.00234 0.00060
Se9 0.00021 0.00064 -0.00086
Se10 -0.00070 -0.00117 -0.00310
Se11 -0.00038 0.00010 0.00186
Se12 0.00075 -0.00291 -0.00012
Sr1 -0.00007 -0.00055 -0.00224
Sr2 0.00075 -0.00529 0.00034
Sr3 -0.00478 0.00720 0.00072
Sr4 0.00032 0.00047 0.00031
Ba1 -0.00222 0.00917 -0.00058
Ba2 -0.00026 -0.00287 -0.00040
Ba3 0.00207 0.00389 -0.00150
Ba4 -0.00112 -0.00256 0.00037
Ba5 0.00020 -0.00132 -0.00036
Ba6 -0.00033 0.00101 0.00063
Pb1 0.00688 0.01470 -0.00474
Pb2 -0.00283 -0.00308 -0.00096

O19 moved by 0.00216 -0.01484 0.00003
O1 -0.00060 0.00105 0.00200
O2 0.00357 -0.00726 -0.00061
O3 -0.00108 0.00502 -0.00284
O4 -0.00092 0.00185 0.00004
O5 0.00018 0.00088 0.00118
O6 -0.00013 -0.00289 -0.00187
O7 0.00070 -0.00043 -0.00192
O8 -0.00009 0.00112 0.00538
O9 -0.00620 -0.00358 -0.00217
O10 -0.00008 -0.00119 -0.00012
O11 0.00839 -0.00053 -0.00538
O12 0.00165 -0.00123 -0.00033
O13 0.00041 -0.00037 0.00062
O14 -0.00090 0.00128 0.00069
O15 0.00064 0.00246 -0.00107
O16 -0.00214 -0.00890 0.00133
O17 -0.00038 -0.00223 -0.00115
O18 0.00205 0.00169 0.00139
O19 -0.01658 0.11517 0.08752
O20 0.00052 -0.00085 0.00009
O21 -0.00083 0.00227 0.00358
O22 0.00078 -0.00187 0.00275
O23 0.01637 -0.00373 -0.02075
O24 0.00246 0.02057 0.03076
O25 -0.00072 -0.00067 0.00108
O26 -0.00293 -0.00148 0.00238
O27 0.00044 -0.00091 -0.00112
O28 -0.00034 -0.00442 0.00253
O29 0.00029 0.00102 -0.00043
O30 -0.00008 -0.00029 -0.00201
O31 0.00030 -0.00104 -0.00336
O32 0.00029 -0.00042 0.00061
O33 -0.00024 -0.00156 -0.00137
O34 -0.00112 0.00042 0.00087
O35 0.00140 -0.00101 -0.00208
O36 0.00032 -0.00159 0.00024
Se1 -0.00363 0.00053 0.00143
Se2 0.00042 -0.00222 0.00362
Se3 -0.00281 0.00512 -0.00483
Se4 0.00183 -0.00135 -0.00275
Se5 -0.00203 -0.09223 -0.10169
Se6 -0.00216 -0.00552 -0.00487
Se7 0.00126 0.00411 -0.00111
Se8 -0.00043 0.00044 -0.00017
Se9 -0.00033 0.00253 0.00320
Se10 -0.00179 0.00073 0.00271
Se11 0.00282 -0.00149 0.00075
Se12 0.00004 0.00295 -0.00308
Sr1 -0.00027 -0.00007 0.00200
Sr2 -0.00121 0.00536 0.00047
Sr3 0.00502 -0.00799 0.00009
Sr4 0.00037 -0.00085 0.00137
Ba1 0.00321 -0.00543 0.00108
Ba2 -0.00075 0.00126 0.00045
Ba3 -0.00011 -0.00178 0.00090
Ba4 -0.00018 0.00084 -0.00186
Ba5 0.00088 0.00234 0.00163
Ba6 -0.00137 -0.00161 -0.00217
Pb1 -0.00572 -0.01254 0.00585
Pb2 0.00155 0.00052 0.00052

O19 moved by -0.00063 -0.00457 0.01427
O1 0.00048 0.00082 0.00613
O2 0.00178 -0.00142 -0.00213
O3 0.00030 0.00559 0.00026
O4 -0.00360 0.00112 0.00211
O5 0.00103 -0.00445 -0.00308
O6 -0.00079 -0.00057 0.00024
O7 -0.00126 0.00233 0.00298
O8 0.00425 -0.00364 0.01617
O9 0.00036 0.00335 -0.00006
O10 -0.00029 0.00011 -0.00127
O11 -0.00710 0.00643 0.00147
O12 0.00047 0.00240 -0.00157
O13 -0.00207 -0.00019 -0.00265
O14 -0.00175 -0.00076 0.00138
O15 -0.00053 0.00428 -0.00699
O16 0.00108 0.00002 -0.00459
O17 0.00020 -0.00158 -0.00418
O18 -0.00129 0.00034 -0.00206
O19 0.02799 -0.04010 -0.33002
O20 0.00003 -0.00061 -0.00394
O21 0.00170 -0.00051 -0.00081
O22 0.00048 -0.00128 0.00013
O23 -0.02434 0.01366 0.00060
O24 -0.00383 -0.01880 0.04450
O25 -0.00142 0.00139 0.00112
O26 -0.00935 -0.00583 0.01077
O27 0.00088 0.00154 0.00161
O28 -0.00110 -0.00556 0.00399
O29 -0.00024 0.00113 0.00483
O30 0.00118 0.00144 0.00373
O31 -0.00128 0.00156 0.00240
O32 0.00074 -0.00042 0.00197
O33 0.00024 0.00105 0.00446
O34 -0.00231 -0.00479 0.00712
O35 0.00008 0.00063 0.00085
O36 -0.00049 -0.00275 0.00308
Se1 0.00424 -0.00522 0.00142
Se2 -0.00011 -0.00586 -0.00113
Se3 -0.00065 0.00125 0.00317
Se4 0.00222 0.00208 -0.01297
Se5 0.00426 0.05905 0.26368
Se6 -0.00144 -0.00482 0.00483
Se7 0.00267 0.00879 -0.00112
Se8 0.00194 0.00060 0.00372
Se9 0.00086 0.00162 -0.00268
Se10 -0.00051 -0.00251 -0.00633
Se11 0.00683 -0.00212 -0.00438
Se12 0.00016 0.00059 -0.00280
Sr1 -0.00039 -0.00312 -0.00397
Sr2 0.00076 -0.00630 0.00262
Sr3 -0.00386 -0.00101 0.01012
Sr4 0.00059 -0.00140 -0.00237
Ba1 0.00100 -0.00629 0.01019
Ba2 -0.00091 0.00211 -0.00084
Ba3 0.00871 0.00367 -0.00795
Ba4 0.00019 0.00003 0.00172
Ba5 0.00002 0.00211 -0.00196
Ba6 -0.00653 0.00249 -0.01113
Pb1 0.00315 0.00330 -0.00164
Pb2 -0.00345 -0.00498 0.00121

O19 moved by 0.00063 0.00457 -0.01427
O1 -0.00303 -0.00137 -0.00476
O2 -0.00161 0.00109 0.00102
O3 -0.00168 0.00083 -0.00222
O4 0.00324 0.00030 -0.00284
O5 -0.00145 0.00696 0.00470
O6 0.00107 -0.00240 0.00071
O7 0.00107 -0.00115 -0.00253
O8 -0.00458 0.00422 -0.01374
O9 -0.00178 -0.00182 0.00499
O10 0.00051 0.00107 0.00035
O11 0.01072 -0.00807 -0.00258
O12 -0.00018 -0.00319 0.00244
O13 0.00014 0.00127 0.00269
O14 0.00070 0.00207 -0.00107
O15 0.00073 -0.00393 0.00559
O16 -0.00101 -0.00230 0.00681
O17 0.00115 -0.00047 -0.00363
O18 0.00117 -0.00050 0.00287
O19 -0.02929 0.04923 0.35232
O20 0.00099 0.00058 0.00358
O21 -0.00160 0.00035 0.00448
O22 -0.00101 0.00154 0.00015
O23 0.02838 -0.01567 -0.00091
O24 0.00391 0.01978 -0.04569
O25 -0.00159 0.00021 0.00085
O26 0.00819 0.00592 -0.01039
O27 0.00018 -0.00122 -0.00184
O28 0.00046 -0.00220 0.00035
O29 0.00035 -0.00040 -0.00669
O30 -0.00081 -0.00149 -0.00405
O31 0.00091 -0.00178 -0.00479
O32 0.00000 -0.00024 -0.00164
O33 -0.00061 -0.00205 -0.00380
O34 0.00057 0.00578 -0.00697
O35 0.00186 -0.00096 -0.00272
O36 0.00107 0.00013 -0.00149
Se1 -0.00563 0.00548 -0.00102
Se2 0.00031 0.00061 -0.00091
Se3 0.00260 -0.00172 -0.00683
Se4 0.00064 -0.00237 0.00876
Se5 -0.00648 -0.06739 -0.28521
Se6 -0.00036 0.00496 -0.00848
Se7 -0.00104 0.00043 0.00323
Se8 -0.00116 -0.00247 -0.00327
Se9 -0.00100 0.00156 0.00504
Se10 -0.00199 0.00212 0.00599
Se11 -0.00433 0.00069 0.00697
Se12 0.00063 -0.00050 -0.00048
Sr1 0.00006 0.00249 0.00377
Sr2 -0.00119 0.00643 -0.00185
Sr3 0.00415 0.00007 -0.00929
Sr4 0.00010 0.00099 0.00405
Ba1 0.00031 0.00885 -0.00952
Ba2 -0.00009 -0.00367 0.00093
Ba3 -0.00686 -0.00156 0.00735
Ba4 -0.00150 -0.00172 -0.00324
Ba5 0.00106 -0.00104 0.00326
Ba6 0.00491 -0.00310 0.00960
Pb1 -0.00247 -0.00171 0.00325
Pb2 0.00218 0.00245 -0.00168

O20 moved by 0.01500 -0.00002 -0.00001
O1 -0.00031 -0.00034 0.00092
O2 0.00681 0.00055 -0.00081
O3 -0.00080 0.00323 -0.00108
O4 -0.00093 0.00082 -0.00062
O5 0.00032 0.00234 0.00241
O6 0.00025 -0.00118 0.00050
O7 -0.00016 0.00058 0.00033
O8 0.00123 -0.00042 -0.00042
O9 -0.00096 0.00045 0.00270
O10 -0.01000 -0.00262 -0.01454
O11 0.00199 -0.00055 -0.00050
O12 0.00001 -0.00094 0.00081
O13 -0.00123 -0.02143 -0.04281
O14 -0.00238 0.00117 0.00013
O15 -0.00083 0.00054 -0.00041
O16 0.00391 -0.00107 0.00138
O17 0.00310 0.00556 0.00009
O18 -0.00096 -0.00069 0.00071
O19 0.00059 0.00034 -0.00017
O20 -0.08351 0.00437 0.02938
O21 -0.00072 0.00246 0.00294
O22 0.00042 -0.00050 0.00033
O23 0.00452 -0.00326 0.00011
O24 0.00075 0.00050 0.00058
O25 0.00311 -0.00269 -0.00242
O26 -0.00127 0.00053 0.00161
O27 0.00392 -0.00215 0.00228
O28 -0.00032 -0.00395 0.00362
O29 -0.00053 0.00022 -0.00105
O30 0.00650 0.00240 -0.00488
O31 -0.00216 -0.00159 0.00562
O32 0.00144 -0.00086 -0.00085
O33 0.00049 -0.00112 -0.00063
O34 -0.00046 0.00097 -0.00030
O35 -0.00298 -0.00097 -0.00373
O36 -0.00031 -0.00159 0.00130
Se1 -0.00056 0.00034 -0.00008
Se2 0.00021 -0.00290 -0.00106
Se3 -0.00252 -0.00165 -0.00550
Se4 0.00108 -0.00013 -0.00120
Se5 -0.00447 0.00022 -0.00016
Se6 -0.00024 -0.00018 -0.00332
Se7 0.00244 0.00337 -0.00207
Se8 0.05903 0.01681 0.03351
Se9 0.00296 -0.00004 -0.00145
Se10 -0.00516 0.00326 -0.00004
Se11 0.00371 -0.00121 0.00079
Se12 -0.00371 0.00168 -0.00160
Sr1 -0.00102 -0.00014 -0.00032
Sr2 0.00270 0.00044 -0.00196
Sr3 0.00037 0.00335 0.00042
Sr4 0.00143 0.00034 0.00114
Ba1 -0.00067 0.00077 0.00074
Ba2 -0.00310 -0.00262 0.00218
Ba3 0.00160 0.00133 -0.00035
Ba4 0.00542 -0.00552 -0.00028
Ba5 0.00160 0.00111 0.00157
Ba6 -0.00150 -0.00132 -0.00065
Pb1 -0.00138 -0.00053 -0.00033
Pb2 0.01323 0.00411 -0.00255

O20 moved by -0.01500 0.00002 0.00001
O1 -0.00221 -0.00022 0.00044
O2 -0.00658 -0.00083 -0.00022
O3 -0.00059 0.00315 -0.00088
O4 0.00064 0.00055 -0.00011
O5 -0.00081 0.00027 -0.00067
O6 0.00004 -0.00177 0.00046
O7 -0.00003 0.00060 0.00011
O8 -0.00168 0.00114 0.00259
O9 -0.00040 0.00116 0.00233
O10 0.01042 0.00404 0.01340
O11 0.00174 -0.00118 -0.00061
O12 0.00025 0.00013 0.00011
O13 -0.00091 0.02300 0.04359
O14 0.00134 0.00012 0.00017
O15 0.00096 -0.00028 -0.00092
O16 -0.00379 -0.00127 0.00093
O17 -0.00173 -0.00769 -0.00798
O18 0.00082 0.00053 0.00009
O19 -0.00143 0.00006 0.00065
O20 0.08584 -0.00471 -0.02689
O21 0.00078 -0.00261 0.00072
O22 -0.00096 0.00073 -0.00008
O23 -0.00069 0.00149 -0.00058
O24 -0.00080 0.00015 0.00010
O25 -0.00607 0.00422 0.00431
O26 0.00018 -0.00038 -0.00136
O27 -0.00289 0.00252 -0.00260
O28 -0.00033 -0.00385 0.00071
O29 0.00066 0.00047 -0.00085
O30 -0.00611 -0.00240 0.00453
O31 0.00177 0.00140 -0.00806
O32 -0.00069 0.00018 0.00113
O33 -0.00086 0.00013 0.00124
O34 -0.00128 0.00006 0.00043
O35 0.00490 0.00062 0.00180
O36 0.00090 -0.00098 0.00024
Se1 -0.00082 -0.00007 0.00044
Se2 -0.00001 -0.00236 -0.00104
Se3 0.00457 0.00115 0.00160
Se4 0.00174 -0.00014 -0.00297
Se5 0.00144 -0.00026 -0.00012
Se6 -0.00148 0.00037 -0.00033
Se7 -0.00080 0.00593 0.00424
Se8 -0.05857 -0.01950 -0.03537
Se9 -0.00308 0.00318 0.00389
Se10 0.00265 -0.00371 -0.00025
Se11 -0.00128 -0.00016 0.00186
Se12 0.00452 -0.00156 -0.00163
Sr1 0.00068 -0.00047 0.00014
Sr2 -0.00451 -0.00016 0.00238
Sr3 -0.00020 -0.00419 0.00028
Sr4 -0.00074 -0.00071 0.00058
Ba1 0.00202 0.00159 -0.00018
Ba2 0.00201 0.00101 -0.00208
Ba3 0.00030 0.00074 -0.00021
Ba4 -0.00678 0.00380 -0.00131
Ba5 -0.00046 -0.00010 -0.00019
Ba6 -0.00016 0.00070 -0.00085
Pb1 0.00279 0.00265 0.00122
Pb2 -0.01421 -0.00630 0.00163

O20 moved by -0.00216 0.01484 -0.00003
O1 -0.00170 0.00057 0.00183
O2 -0.00205 -0.00191 -0.00154
O3 -0.00068 0.00371 -0.00132
O4 -0.00006 0.00177 0.00064
O5 0.00065 -0.00108 -0.00094
O6 0.00050 -0.00211 -0.00005
O7 -0.00001 0.00067 -0.00023
O8 -0.00071 0.00130 0.00326
O9 0.00038 0.00200 -0.00026
O10 -0.00237 -0.01964 -0.03088
O11 0.00108 0.00061 -0.00065
O12 -0.00091 0.00161 -0.00217
O13 -0.01541 0.00335 0.02053
O14 -0.00026 0.00206 0.00251
O15 0.00224 0.00788 -0.00089
O16 -0.00053 -0.00347 0.00151
O17 0.00619 0.00336 0.00076
O18 -0.00356 0.00704 0.00046
O19 -0.00043 0.00103 -0.00004
O20 0.01667 -0.11497 -0.08745
O21 -0.00037 0.00031 0.00147
O22 -0.00178 0.00097 0.00091
O23 0.00055 0.00000 -0.00084
O24 0.00017 0.00211 0.00001
O25 -0.00803 0.00047 0.00581
O26 -0.00027 0.00036 0.00200
O27 0.00130 -0.00100 -0.00051
O28 0.00006 -0.00573 0.00404
O29 0.00012 0.00142 0.00076
O30 0.00258 0.00154 -0.00240
O31 -0.00032 -0.00086 -0.00548
O32 -0.00042 0.00068 0.00230
O33 -0.00041 -0.00117 -0.00018
O34 -0.00090 0.00079 0.00061
O35 0.00030 -0.00149 -0.00224
O36 0.00054 -0.00121 -0.00001
Se1 -0.00034 -0.00278 0.00164
Se2 -0.00032 -0.00208 0.00114
Se3 0.00229 0.00538 0.00120
Se4 0.00168 -0.00108 -0.00412
Se5 -0.00072 -0.00138 0.00025
Se6 0.00294 -0.00527 0.00116
Se7 0.00053 0.00425 -0.00359
Se8 0.00089 0.09128 0.10175
Se9 -0.00048 0.00280 0.00183
Se10 -0.00284 0.00058 0.00038
Se11 0.00177 -0.00164 -0.00158
Se12 0.00333 -0.00036 -0.00287
Sr1 -0.00019 0.00035 -0.00063
Sr2 -0.00515 0.00763 0.00066
Sr3 0.00108 -0.00573 0.00028
Sr4 0.00045 -0.00043 -0.00126
Ba1 0.00021 -0.00053 0.00139
Ba2 0.00056 0.00203 -0.00114
Ba3 0.00120 -0.00101 -0.00069
Ba4 -0.00319 0.00574 -0.00154
Ba5 0.00107 0.00182 0.00206
Ba6 -0.00118 -0.00213 -0.00174
Pb1 -0.00150 -0.00073 -0.00029
Pb2 0.00576 0.01233 -0.00563

O20 moved by 0.00216 -0.01484 0.00003
O1 -0.00082 -0.00113 -0.00046
O2 0.00224 0.00166 0.00045
O3 -0.00072 0.00266 -0.00061
O4 -0.00023 -0.00041 -0.00137
O5 -0.00109 0.00365 0.00262
O6 -0.00024 -0.00083 0.00103
O7 -0.00017 0.00051 0.00070
O8 0.00027 -0.00059 -0.00109
O9 -0.00177 -0.00041 0.00535
O10 0.00245 0.02084 0.03015
O11 0.00266 -0.00235 -0.00045
O12 0.00120 -0.00242 0.00314
O13 0.01344 -0.00241 -0.02006
O14 -0.00083 -0.00077 -0.00225
O15 -0.00203 -0.00745 -0.00040
O16 0.00058 0.00114 0.00074
O17 -0.00492 -0.00543 -0.00865
O18 0.00345 -0.00735 0.00033
O19 -0.00041 -0.00065 0.00050
O20 -0.01610 0.11770 0.08553
O21 0.00044 -0.00051 0.00211
O22 0.00129 -0.00069 -0.00069
O23 0.00330 -0.00184 0.00037
O24 -0.00022 -0.00148 0.00068
O25 0.00512 0.00111 -0.00392
O26 -0.00081 -0.00020 -0.00173
O27 -0.00024 0.00134 0.00029
O28 -0.00071 -0.00203 0.00028
O29 0.00001 -0.00072 -0.00266
O30 -0.00222 -0.00159 0.00209
O31 -0.00006 0.00066 0.00306
O32 0.00118 -0.00136 -0.00203
O33 0.00004 0.00018 0.00084
O34 -0.00084 0.00022 -0.00049
O35 0.00163 0.00118 0.00036
O36 0.00005 -0.00138 0.00157
Se1 -0.00105 0.00308 -0.00132
Se2 0.00055 -0.00317 -0.00329
Se3 -0.00033 -0.00589 -0.00496
Se4 0.00114 0.00081 -0.00005
Se5 -0.00234 0.00141 -0.00052
Se6 -0.00471 0.00548 -0.00470
Se7 0.00116 0.00501 0.00578
Se8 -0.00004 -0.09421 -0.10017
Se9 0.00035 0.00034 0.00054
Se10 0.00036 -0.00100 -0.00072
Se11 0.00067 0.00026 0.00423
Se12 -0.00257 0.00042 -0.00034
Sr1 -0.00014 -0.00097 0.00043
Sr2 0.00465 -0.00756 0.00003
Sr3 -0.00088 0.00493 0.00041
Sr4 0.00025 0.00005 0.00298
Ba1 0.00114 0.00287 -0.00083
Ba2 -0.00162 -0.00364 0.00126
Ba3 0.00072 0.00312 0.00016
Ba4 0.00225 -0.00885 0.00012
Ba5 0.00003 -0.00080 -0.00074
Ba6 -0.00049 0.00153 0.00025
Pb1 0.00288 0.00287 0.00119
Pb2 -0.00683 -0.01491 0.00497

O20 moved by -0.00063 -0.00457 0.01427
O1 -0.00215 0.00052 0.00247
O2 -0.00117 0.00028 -0.00302
O3 -0.00148 0.00149 0.00085
O4 0.00021 0.00207 0.00137
O5 0.00142 0.00084 -0.00183
O6 -0.00109 -0.00290 0.00170
O7 0.00028 0.00049 0.00202
O8 -0.00132 0.00203 0.00469
O9 -0.00116 0.00025 0.00221
O10 -0.00382 -0.01887 0.04558
O11 0.00195 -0.00027 -0.00042
O12 0.00088 -0.00181 0.00043
O13 -0.02742 0.01529 0.00069
O14 -0.00146 0.00157 -0.00007
O15 0.00111 0.00129 -0.00637
O16 -0.00063 0.00291 -0.00514
O17 0.00178 0.00160 -0.00639
O18 0.00162 -0.00131 -0.00117
O19 -0.00090 -0.00039 -0.00353
O20 0.02937 -0.04903 -0.35228
O21 0.00126 -0.00577 -0.00205
O22 0.00005 0.00292 -0.00187
O23 0.00082 -0.00165 -0.00291
O24 -0.00042 -0.00015 -0.00046
O25 -0.01036 0.00801 0.00301
O26 0.00046 0.00156 0.00404
O27 -0.00286 0.00055 0.00237
O28 0.00065 -0.00154 0.00342
O29 0.00049 0.00191 0.00320
O30 -0.00854 -0.00586 0.01038
O31 0.00417 -0.00396 0.01365
O32 -0.00079 0.00141 0.00291
O33 -0.00047 0.00026 0.00608
O34 -0.00165 -0.00092 0.00235
O35 0.00273 0.00093 0.00452
O36 -0.00115 -0.00657 0.00783
Se1 -0.00094 0.00067 -0.00097
Se2 0.00198 0.00160 -0.00320
Se3 0.00049 -0.00510 0.00481
Se4 0.00234 -0.00011 -0.00596
Se5 0.00001 0.00153 0.00335
Se6 -0.00247 0.00157 0.00316
Se7 0.00063 0.00142 0.00093
Se8 0.00534 0.06645 0.28528
Se9 0.00071 0.00382 -0.00968
Se10 0.00430 -0.00160 -0.00584
Se11 0.00196 -0.00303 -0.00486
Se12 0.00533 -0.00530 -0.00042
Sr1 0.00008 -0.00149 -0.00331
Sr2 -0.00428 -0.00044 0.01004
Sr3 0.00106 -0.00680 0.00260
Sr4 0.00012 -0.00299 -0.00303
Ba1 0.00152 0.00204 0.00278
Ba2 0.00731 0.00181 -0.00759
Ba3 0.00055 0.00392 -0.00117
Ba4 -0.00028 -0.00854 0.00906
Ba5 -0.00521 0.00331 -0.00971
Ba6 -0.00136 0.00126 -0.00338
Pb1 -0.00214 -0.00266 0.00191
Pb2 0.00251 0.00150 -0.00303

O20 moved by 0.00063 0.00457 -0.01427
O1 -0.00038 -0.00107 -0.00109
O2 0.00129 -0.00056 0.00191
O3 0.00007 0.00485 -0.00279
O4 -0.00049 -0.00068 -0.00209
O5 -0.00188 0.00170 0.00345
O6 0.00136 -0.00007 -0.00075
O7 -0.00046 0.00067 -0.00159
O8 0.00087 -0.00131 -0.00251
O9 -0.00021 0.00136 0.00277
O10 0.00392 0.01972 -0.04462
O11 0.00178 -0.00145 -0.00069
O12 -0.00061 0.00102 0.00045
O13 0.02530 -0.01404 -0.00082
O14 0.00039 -0.00026 0.00040
O15 -0.00098 -0.00104 0.00504
O16 0.00063 -0.00529 0.00743
O17 -0.00037 -0.00358 -0.00136
O18 -0.00178 0.00120 0.00198
O19 0.00006 0.00080 0.00399
O20 -0.02789 0.04028 0.33008
O21 -0.00121 0.00565 0.00572
O22 -0.00059 -0.00267 0.00214
O23 0.00303 -0.00018 0.00244
O24 0.00038 0.00081 0.00115
O25 0.00746 -0.00649 -0.00104
O26 -0.00153 -0.00137 -0.00374
O27 0.00398 -0.00026 -0.00258
O28 -0.00132 -0.00629 0.00094
O29 -0.00036 -0.00120 -0.00507
O30 0.00900 0.00589 -0.01078
O31 -0.00467 0.00389 -0.01628
O32 0.00155 -0.00208 -0.00260
O33 0.00012 -0.00127 -0.00544
O34 -0.00009 0.00195 -0.00222
O35 -0.00078 -0.00127 -0.00638
O36 0.00173 0.00399 -0.00626
Se1 -0.00046 -0.00041 0.00135
Se2 -0.00173 -0.00676 0.00114
Se3 0.00158 0.00468 -0.00850
Se4 0.00049 -0.00017 0.00176
Se5 -0.00309 -0.00154 -0.00364
Se6 0.00078 -0.00139 -0.00684
Se7 0.00105 0.00788 0.00115
Se8 -0.00541 -0.05998 -0.26360
Se9 -0.00087 -0.00063 0.01206
Se10 -0.00686 0.00121 0.00551
Se11 0.00049 0.00161 0.00746
Se12 -0.00454 0.00540 -0.00286
Sr1 -0.00041 0.00090 0.00311
Sr2 0.00373 0.00064 -0.00937
Sr3 -0.00089 0.00593 -0.00187
Sr4 0.00057 0.00262 0.00472
Ba1 -0.00016 0.00028 -0.00218
Ba2 -0.00826 -0.00343 0.00771
Ba3 0.00136 -0.00186 0.00059
Ba4 -0.00098 0.00660 -0.01065
Ba5 0.00623 -0.00228 0.01102
Ba6 -0.00032 -0.00190 0.00185
Pb1 0.00349 0.00477 -0.00099
Pb2 -0.00311 -0.00351 0.00187

O21 moved by 0.01500 -0.00002 -0.00001
O1 0.00140 0.00003 -0.00119
O2 0.00032 0.00009 -0.00037
O3 -0.00060 0.00333 -0.00116
O4 -0.00051 0.00034 0.00016
O5 -0.00012 0.00146 0.00129
O6 0.00099 -0.00158 0.00059
O7 -0.00052 0.00055 0.00035
O8 -0.00019 0.00010 0.00121
O9 0.00051 -0.00003 0.00103
O10 -0.00002 0.00028 -0.00030
O11 0.00141 -0.00077 0.00096
O12 -0.00063 -0.00007 0.00084
O13 -0.00110 0.00083 0.00023
O14 0.00147 -0.00182 0.00030
O15 -0.00994 -0.00484 -0.01057
O16 -0.00015 -0.00168 0.00156
O17 0.00150 -0.00108 -0.00447
O18 -0.00254 -0.02057 -0.03876
O19 0.00012 0.00120 0.00234
O20 -0.00024 -0.00052 0.00095
O21 -0.08440 0.01076 0.03824
O22 -0.00097 0.00139 0.00015
O23 0.00904 -0.00020 -0.00047
O24 0.00511 0.00072 0.00024
O25 -0.00133 -0.00109 0.00087
O26 -0.00237 0.00014 -0.00070
O27 0.00149 0.00013 -0.00012
O28 0.00039 -0.00383 0.00232
O29 -0.00205 -0.00058 0.00228
O30 0.00466 -0.00360 -0.00290
O31 0.00044 0.00516 0.00163
O32 0.00021 0.00064 -0.00012
O33 0.00086 -0.00078 -0.00054
O34 0.00204 -0.00144 0.00306
O35 -0.00125 0.00032 -0.00207
O36 -0.00009 -0.00027 0.00219
Se1 0.00132 -0.00011 -0.00108
Se2 -0.00006 -0.00244 -0.00025
Se3 0.00085 -0.00018 -0.00252
Se4 -0.00008 0.00239 -0.00274
Se5 -0.00543 -0.00197 -0.00412
Se6 0.05826 0.01304 0.01541
Se7 -0.00186 0.00524 0.00150
Se8 0.00061 -0.00096 -0.00029
Se9 0.00168 -0.00037 -0.00093
Se10 -0.00521 0.00069 0.00019
Se11 0.00291 -0.00151 -0.00061
Se12 -0.00020 -0.00078 -0.00161
Sr1 -0.00092 -0.00063 -0.00011
Sr2 -0.00134 -0.00005 0.00093
Sr3 -0.00174 -0.00226 0.00177
Sr4 0.00116 0.00039 0.00096
Ba1 -0.00151 -0.00043 -0.00066
Ba2 -0.00107 -0.00101 -0.00061
Ba3 0.01242 -0.00057 0.00072
Ba4 0.00013 0.00246 -0.00064
Ba5 0.00144 0.00060 0.00089
Ba6 0.00887 0.00551 -0.00575
Pb1 0.00164 0.00196 0.00033
Pb2 0.00522 -0.00171 0.00016

O21 moved by -0.01500 0.00002 0.00001
O1 -0.00394 -0.00056 0.00253
O2 -0.00017 -0.00038 -0.00072
O3 -0.00080 0.00304 -0.00080
O4 0.00023 0.00108 -0.00092
O5 -0.00032 0.00111 0.00038
O6 -0.00072 -0.00139 0.00037
O7 0.00034 0.00061 0.00008
O8 -0.00028 0.00063 0.00093
O9 -0.00187 0.00162 0.00398
O10 0.00026 0.00093 -0.00063
O11 0.00232 -0.00096 -0.00211
O12 0.00091 -0.00075 0.00006
O13 -0.00078 0.00024 -0.00018
O14 -0.00253 0.00317 0.00001
O15 0.01025 0.00541 0.00893
O16 0.00018 -0.00067 0.00071
O17 -0.00014 -0.00097 -0.00336
O18 0.00221 0.02088 0.04023
O19 -0.00101 -0.00075 -0.00181
O20 0.00127 0.00051 -0.00127
O21 0.08549 -0.01114 -0.03171
O22 0.00042 -0.00116 0.00012
O23 -0.00512 -0.00162 0.00005
O24 -0.00511 -0.00006 0.00051
O25 -0.00168 0.00270 0.00110
O26 0.00129 0.00003 0.00095
O27 -0.00046 0.00017 -0.00010
O28 -0.00104 -0.00394 0.00202
O29 0.00220 0.00132 -0.00421
O30 -0.00425 0.00351 0.00253
O31 -0.00081 -0.00544 -0.00406
O32 0.00052 -0.00129 0.00045
O33 -0.00124 -0.00023 0.00117
O34 -0.00381 0.00251 -0.00302
O35 0.00322 -0.00066 0.00021
O36 0.00068 -0.00237 -0.00064
Se1 -0.00274 0.00041 0.00148
Se2 0.00029 -0.00278 -0.00184
Se3 0.00114 -0.00028 -0.00122
Se4 0.00290 -0.00273 -0.00140
Se5 0.00245 0.00193 0.00369
Se6 -0.05994 -0.01382 -0.02130
Se7 0.00353 0.00399 0.00064
Se8 0.00010 -0.00098 0.00072
Se9 -0.00183 0.00358 0.00331
Se10 0.00273 -0.00107 -0.00052
Se11 -0.00045 0.00009 0.00329
Se12 0.00101 0.00086 -0.00166
Sr1 0.00060 0.00002 -0.00008
Sr2 0.00089 0.00023 -0.00016
Sr3 0.00183 0.00136 -0.00104
Sr4 -0.00048 -0.00079 0.00074
Ba1 0.00292 0.00279 0.00122
Ba2 0.00007 -0.00057 0.00071
Ba3 -0.01188 0.00284 -0.00176
Ba4 -0.00146 -0.00415 -0.00088
Ba5 -0.00037 0.00046 0.00044
Ba6 -0.01033 -0.00585 0.00387
Pb1 -0.00017 0.00011 0.00066
Pb2 -0.00651 -0.00079 -0.00069

O21 moved by -0.00216 0.01484 -0.00003
O1 -0.00051 0.00047 -0.00033
O2 -0.00082 0.00137 -0.00083
O3 -0.00067 0.00331 -0.00009
O4 0.00009 0.00054 -0.00100
O5 -0.00006 0.00113 -0.00026
O6 -0.00042 -0.00069 0.00161
O7 -0.00002 0.00170 0.00238
O8 -0.00064 -0.00009 0.00088
O9 -0.00137 0.00228 0.00514
O10 -0.00006 0.00111 -0.00117
O11 0.00227 -0.00095 0.00159
O12 0.00006 0.00099 0.00177
O13 -0.00040 -0.00074 -0.00069
O14 -0.00159 0.00190 -0.00042
O15 -0.00398 -0.02380 -0.02678
O16 -0.00201 0.00025 -0.00318
O17 0.00049 -0.00005 -0.00426
O18 -0.01598 0.00260 0.01931
O19 0.00052 -0.00215 -0.00117
O20 0.00310 0.00083 -0.00586
O21 0.02271 -0.10411 -0.10004
O22 0.00053 0.00983 -0.00181
O23 -0.00009 -0.00303 -0.00116
O24 -0.00003 -0.00211 0.00068
O25 -0.00922 0.01607 0.00166
O26 -0.00028 -0.00083 -0.00047
O27 -0.00160 0.00046 0.00080
O28 -0.00013 -0.00207 0.00182
O29 -0.00065 0.00007 -0.00421
O30 -0.00431 -0.00009 0.00286
O31 0.00375 0.00223 0.00225
O32 -0.00075 0.00132 0.00120
O33 -0.00074 0.00020 0.00220
O34 -0.00048 0.00006 -0.00076
O35 0.00292 0.00057 0.00307
O36 0.00079 -0.00346 0.00227
Se1 -0.00026 -0.00094 -0.00356
Se2 0.00044 -0.00354 -0.00354
Se3 0.00134 -0.00348 0.00046
Se4 0.00075 -0.00030 -0.00164
Se5 -0.00088 0.00624 0.00251
Se6 -0.00140 0.10099 0.11039
Se7 0.00170 0.00301 0.00167
Se8 0.00055 0.00091 0.00381
Se9 -0.00122 0.00248 -0.00251
Se10 0.00137 0.00033 -0.00167
Se11 0.00067 0.00050 0.00286
Se12 0.00896 -0.00742 0.00088
Sr1 -0.00050 -0.00170 -0.00150
Sr2 -0.00058 -0.00092 0.00143
Sr3 0.00176 0.00289 -0.00181
Sr4 0.00027 -0.00246 -0.00060
Ba1 -0.00167 -0.00136 -0.00016
Ba2 -0.00042 -0.00030 -0.00027
Ba3 -0.00470 0.00759 0.00014
Ba4 0.00003 -0.00763 0.00005
Ba5 0.00072 0.00032 -0.00141
Ba6 0.00323 0.00802 -0.00535
Pb1 0.00096 0.00324 0.00103
Pb2 -0.00152 -0.01163 0.00178

O21 moved by 0.00216 -0.01484 0.00003
O1 -0.00203 -0.00104 0.00170
O2 0.00098 -0.00166 -0.00025
O3 -0.00073 0.00305 -0.00186
O4 -0.00037 0.00085 0.00025
O5 -0.00038 0.00144 0.00195
O6 0.00070 -0.00228 -0.00065
O7 -0.00016 -0.00054 -0.00196
O8 0.00017 0.00082 0.00130
O9 0.00001 -0.00069 -0.00014
O10 0.00029 0.00009 0.00026
O11 0.00146 -0.00078 -0.00272
O12 0.00021 -0.00181 -0.00087
O13 -0.00151 0.00183 0.00076
O14 0.00054 -0.00063 0.00073
O15 0.00400 0.02408 0.02552
O16 0.00209 -0.00258 0.00551
O17 0.00088 -0.00202 -0.00359
O18 0.01582 -0.00288 -0.01811
O19 -0.00136 0.00255 0.00163
O20 -0.00212 -0.00085 0.00561
O21 -0.02280 0.10588 0.10149
O22 -0.00101 -0.00954 0.00211
O23 0.00395 0.00124 0.00068
O24 -0.00002 0.00276 0.00000
O25 0.00632 -0.01481 0.00029
O26 -0.00080 0.00101 0.00075
O27 0.00271 -0.00011 -0.00106
O28 -0.00052 -0.00573 0.00252
O29 0.00077 0.00062 0.00233
O30 0.00475 0.00005 -0.00323
O31 -0.00420 -0.00246 -0.00467
O32 0.00153 -0.00202 -0.00095
O33 0.00038 -0.00120 -0.00157
O34 -0.00125 0.00096 0.00091
O35 -0.00104 -0.00090 -0.00503
O36 -0.00022 0.00089 -0.00070
Se1 -0.00114 0.00123 0.00396
Se2 -0.00022 -0.00167 0.00146
Se3 0.00064 0.00305 -0.00424
Se4 0.00208 0.00003 -0.00256
Se5 -0.00216 -0.00628 -0.00278
Se6 -0.00036 -0.10178 -0.11206
Se7 -0.00006 0.00629 0.00048
Se8 0.00020 -0.00284 -0.00344
Se9 0.00112 0.00065 0.00490
Se10 -0.00389 -0.00077 0.00135
Se11 0.00178 -0.00193 -0.00024
Se12 -0.00831 0.00758 -0.00409
Sr1 0.00016 0.00110 0.00132
Sr2 0.00012 0.00106 -0.00068
Sr3 -0.00163 -0.00380 0.00258
Sr4 0.00044 0.00210 0.00233
Ba1 0.00305 0.00375 0.00074
Ba2 -0.00058 -0.00130 0.00036
Ba3 0.00654 -0.00561 -0.00080
Ba4 -0.00133 0.00600 -0.00160
Ba5 0.00035 0.00072 0.00275
Ba6 -0.00474 -0.00861 0.00364
Pb1 0.00046 -0.00118 -0.00007
Pb2 0.00042 0.00860 -0.00225

O21 moved by -0.00063 -0.00457 0.01427
O1 -0.00287 -0.00215 0.00702
O2 0.00035 0.00023 -0.00066
O3 -0.00104 0.00221 0.00068
O4 -0.00113 -0.00353 0.00590
O5 0.00015 0.00031 0.00133
O6 -0.00070 -0.00072 0.00185
O7 0.00021 0.00196 0.00383
O8 0.00155 0.00024 0.00544
O9 -0.00171 0.00254 0.00566
O10 -0.00085 -0.00121 0.00071
O11 0.00243 0.00007 0.00248
O12 0.00022 0.00118 0.00202
O13 -0.00204 -0.00129 0.00071
O14 -0.00071 -0.00078 -0.00136
O15 -0.00190 -0.01540 0.04277
O16 0.00014 -0.00139 -0.00013
O17 0.00012 -0.00163 -0.00642
O18 -0.02420 0.01080 -0.00170
O19 0.00070 -0.00067 -0.00262
O20 0.00083 -0.00039 -0.00243
O21 0.03379 -0.06651 -0.36459
O22 0.00017 -0.00156 -0.00411
O23 0.00125 -0.00052 -0.00279
O24 -0.00055 0.00297 -0.00501
O25 0.00027 -0.00061 0.00025
O26 -0.00055 -0.00003 0.00476
O27 0.00069 0.00226 -0.00157
O28 -0.00051 -0.00409 0.00207
O29 0.00362 -0.00180 0.00979
O30 -0.00699 0.00685 0.00181
O31 0.00085 0.00317 -0.00209
O32 0.00089 -0.00330 -0.00117
O33 -0.00109 0.00123 0.00334
O34 -0.00286 -0.00135 0.00369
O35 -0.00114 0.00063 -0.00201
O36 0.00175 0.00133 0.00299
Se1 -0.00007 -0.00203 -0.00511
Se2 0.00091 -0.00302 -0.00438
Se3 0.00035 -0.00035 -0.00165
Se4 0.00289 0.00195 -0.00733
Se5 -0.00084 -0.00405 0.00648
Se6 -0.00038 0.08531 0.30531
Se7 0.00116 0.00596 0.00306
Se8 0.00236 0.00487 -0.00058
Se9 0.00048 -0.00252 0.00027
Se10 0.00268 -0.00400 -0.00007
Se11 0.00117 0.00128 -0.00900
Se12 -0.00120 0.00190 0.00010
Sr1 -0.00063 -0.00045 -0.00249
Sr2 0.00034 0.00044 0.00268
Sr3 0.00690 0.00149 -0.00481
Sr4 0.00007 0.00175 -0.00054
Ba1 -0.00176 -0.00123 0.00181
Ba2 -0.00039 -0.00095 -0.00273
Ba3 -0.00311 0.00120 0.00615
Ba4 0.00009 -0.00584 0.00181
Ba5 0.00052 -0.00169 -0.00328
Ba6 -0.00299 -0.00277 0.00310
Pb1 -0.00712 0.00429 -0.00952
Pb2 -0.00063 -0.01057 0.01027

O21 moved by 0.00063 0.00457 -0.01427
O1 0.00038 0.00163 -0.00567
O2 -0.00021 -0.00051 -0.00045
O3 -0.00036 0.00417 -0.00262
O4 0.00083 0.00494 -0.00663
O5 -0.00059 0.00224 0.00030
O6 0.00097 -0.00224 -0.00088
O7 -0.00039 -0.00078 -0.00337
O8 -0.00198 0.00048 -0.00326
O9 0.00034 -0.00094 -0.00065
O10 0.00106 0.00238 -0.00163
O11 0.00130 -0.00177 -0.00358
O12 0.00006 -0.00197 -0.00112
O13 0.00013 0.00234 -0.00068
O14 -0.00034 0.00208 0.00168
O15 0.00200 0.01555 -0.04238
O16 -0.00011 -0.00093 0.00234
O17 0.00124 -0.00041 -0.00142
O18 0.02386 -0.01078 0.00234
O19 -0.00155 0.00106 0.00300
O20 0.00020 0.00036 0.00201
O21 -0.03254 0.05652 0.34562
O22 -0.00072 0.00180 0.00438
O23 0.00254 -0.00130 0.00229
O24 0.00046 -0.00235 0.00573
O25 -0.00334 0.00233 0.00174
O26 -0.00053 0.00019 -0.00450
O27 0.00035 -0.00195 0.00136
O28 -0.00014 -0.00368 0.00227
O29 -0.00356 0.00256 -0.01177
O30 0.00745 -0.00695 -0.00212
O31 -0.00120 -0.00335 -0.00023
O32 -0.00016 0.00268 0.00153
O33 0.00073 -0.00222 -0.00268
O34 0.00116 0.00233 -0.00354
O35 0.00309 -0.00096 0.00018
O36 -0.00119 -0.00399 -0.00141
Se1 -0.00132 0.00226 0.00547
Se2 -0.00067 -0.00220 0.00228
Se3 0.00163 -0.00013 -0.00205
Se4 -0.00009 -0.00222 0.00313
Se5 -0.00212 0.00408 -0.00669
Se6 -0.00292 -0.07574 -0.28718
Se7 0.00049 0.00330 -0.00092
Se8 -0.00159 -0.00669 0.00107
Se9 -0.00060 0.00574 0.00204
Se10 -0.00517 0.00361 -0.00031
Se11 0.00128 -0.00267 0.01166
Se12 0.00205 -0.00184 -0.00340
Sr1 0.00029 -0.00019 0.00227
Sr2 -0.00079 -0.00030 -0.00189
Sr3 -0.00667 -0.00240 0.00557
Sr4 0.00063 -0.00217 0.00221
Ba1 0.00313 0.00360 -0.00120
Ba2 -0.00061 -0.00063 0.00281
Ba3 0.00502 0.00092 -0.00678
Ba4 -0.00142 0.00414 -0.00331
Ba5 0.00055 0.00276 0.00459
Ba6 0.00189 0.00266 -0.00520
Pb1 0.00837 -0.00220 0.01043
Pb2 -0.00062 0.00777 -0.01080

O22 moved by 0.01500 -0.00002 -0.00001
O1 -0.00080 -0.00054 -0.00007
O2 -0.00146 0.00154 0.00085
O3 -0.00029 0.00315 -0.00121
O4 -0.00028 0.00053 -0.00042
O5 -0.00099 0.00109 0.00082
O6 0.00197 -0.00103 0.00204
O7 -0.00059 0.00083 -0.00133
O8 -0.00013 0.00030 0.00058
O9 0.00218 0.00150 0.00092
O10 0.00061 -0.00067 -0.00182
O11 0.00012 -0.00101 -0.00040
O12 -0.00112 0.00104 -0.00237
O13 0.00013 0.00039 0.00010
O14 0.00606 -0.00025 0.00181
O15 -0.00005 0.00166 -0.00193
O16 -0.00150 -0.00084 0.00164
O17 0.00575 -0.00041 -0.00396
O18 -0.00003 0.00384 -0.00151
O19 -0.00054 -0.00089 0.00065
O20 0.00120 -0.00145 -0.00028
O21 -0.00066 0.00056 0.00245
O22 -0.07209 -0.03256 0.01554
O23 0.00300 -0.00127 0.00010
O24 0.00117 -0.00335 0.00078
O25 -0.01443 -0.03832 0.01269
O26 -0.00163 0.00006 -0.00054
O27 0.00061 0.00509 -0.00269
O28 0.00112 -0.00338 0.00184
O29 -0.00031 0.00086 0.00080
O30 -0.00142 -0.00032 0.00018
O31 0.00060 0.00028 -0.00102
O32 -0.00986 -0.00394 -0.00632
O33 -0.00036 -0.00048 -0.00081
O34 -0.00036 0.00064 -0.00014
O35 0.00204 -0.00056 -0.00024
O36 0.00065 -0.00130 0.00094
Se1 0.00023 -0.00178 0.00220
Se2 -0.00158 -0.00204 -0.00016
Se3 0.00504 -0.00026 -0.00313
Se4 0.00071 0.00006 -0.00146
Se5 -0.00115 0.00244 -0.00143
Se6 0.00178 -0.00391 -0.00007
Se7 -0.00448 0.00508 0.00243
Se8 -0.00030 0.00007 0.00088
Se9 -0.00114 0.00144 0.00117
Se10 0.00013 -0.00116 0.00130
Se11 0.00218 -0.00079 0.00083
Se12 0.07571 0.07043 -0.02648
Sr1 -0.00088 -0.00066 0.00146
Sr2 -0.00308 -0.00177 -0.00096
Sr3 -0.00126 -0.00072 0.00097
Sr4 0.00025 0.00063 -0.00156
Ba1 0.00956 -0.00014 0.00578
Ba2 -0.00120 -0.00128 0.00014
Ba3 -0.00190 -0.00054 -0.00159
Ba4 -0.00469 -0.00023 0.00175
Ba5 0.00116 0.00064 0.00138
Ba6 0.00452 0.00063 -0.00162
Pb1 0.00179 0.00130 0.00102
Pb2 0.00028 0.00175 -0.00055

O22 moved by -0.01500 0.00002 0.00001
O1 -0.00176 0.00000 0.00146
O2 0.00159 -0.00180 -0.00196
O3 -0.00111 0.00321 -0.00070
O4 0.00000 0.00085 -0.00029
O5 0.00055 0.00147 0.00084
O6 -0.00170 -0.00192 -0.00103
O7 0.00043 0.00034 0.00184
O8 -0.00033 0.00043 0.00162
O9 -0.00355 0.00009 0.00417
O10 -0.00039 0.00190 0.00094
O11 0.00360 -0.00072 -0.00068
O12 0.00141 -0.00186 0.00332
O13 -0.00205 0.00067 -0.00005
O14 -0.00713 0.00157 -0.00155
O15 0.00019 -0.00142 0.00058
O16 0.00154 -0.00150 0.00060
O17 -0.00435 -0.00160 -0.00395
O18 -0.00011 -0.00405 0.00231
O19 -0.00030 0.00127 -0.00021
O20 -0.00018 0.00145 -0.00009
O21 0.00073 -0.00076 0.00113
O22 0.07299 0.03392 -0.01679
O23 0.00084 -0.00056 -0.00060
O24 -0.00122 0.00396 -0.00010
O25 0.01130 0.04032 -0.01089
O26 0.00055 0.00011 0.00083
O27 0.00044 -0.00486 0.00250
O28 -0.00179 -0.00433 0.00247
O29 0.00046 -0.00014 -0.00267
O30 0.00181 0.00028 -0.00049
O31 -0.00097 -0.00050 -0.00138
O32 0.01055 0.00325 0.00696
O33 -0.00001 -0.00052 0.00150
O34 -0.00139 0.00036 0.00027
O35 -0.00009 0.00021 -0.00163
O36 -0.00006 -0.00132 0.00065
Se1 -0.00161 0.00206 -0.00191
Se2 0.00181 -0.00317 -0.00201
Se3 -0.00305 -0.00021 -0.00060
Se4 0.00213 -0.00034 -0.00274
Se5 -0.00191 -0.00242 0.00117
Se6 -0.00346 0.00416 -0.00349
Se7 0.00617 0.00411 -0.00018
Se8 0.00105 -0.00196 -0.00045
Se9 0.00100 0.00174 0.00120
Se10 -0.00265 0.00078 -0.00169
Se11 0.00027 -0.00061 0.00177
Se12 -0.07607 -0.07174 0.02385
Sr1 0.00060 0.00007 -0.00173
Sr2 0.00268 0.00194 0.00178
Sr3 0.00145 -0.00015 -0.00027
Sr4 0.00036 -0.00105 0.00323
Ba1 -0.00791 0.00236 -0.00477
Ba2 0.00021 -0.00031 -0.00008
Ba3 0.00381 0.00266 0.00106
Ba4 0.00289 -0.00138 -0.00304
Ba5 -0.00010 0.00040 -0.00010
Ba6 -0.00618 -0.00134 0.00008
Pb1 -0.00044 0.00081 -0.00014
Pb2 -0.00158 -0.00420 0.00014

O22 moved by -0.00216 0.01484 -0.00003
O1 -0.00087 -0.00238 0.00061
O2 0.00144 -0.00193 0.00143
O3 -0.00100 0.00387 -0.00271
O4 -0.00021 0.00003 -0.00098
O5 0.00023 0.00275 0.00293
O6 -0.00049 -0.00219 -0.00277
O7 -0.00067 0.00042 -0.00464
O8 -0.00033 0.00056 0.00046
O9 -0.00299 -0.00016 0.00075
O10 0.00015 0.00072 -0.00011
O11 0.00284 -0.00062 -0.00319
O12 0.00177 -0.00099 -0.00258
O13 -0.00127 0.00193 0.00061
O14 -0.00097 -0.00207 0.00062
O15 0.00300 0.00918 -0.00261
O16 0.00035 0.00078 0.00330
O17 0.00079 -0.00395 -0.00175
O18 0.00389 0.00143 -0.00068
O19 -0.00092 0.00231 -0.00070
O20 -0.00020 0.00093 0.00298
O21 0.00139 0.00964 0.00321
O22 -0.02514 -0.33411 0.15381
O23 0.00022 0.00215 -0.00012
O24 -0.00349 0.00670 -0.00029
O25 -0.03075 0.03085 -0.01003
O26 0.00090 0.00072 0.00187
O27 0.00214 0.01134 -0.00542
O28 0.00056 -0.00714 0.00262
O29 0.00080 -0.00123 0.00086
O30 -0.00254 0.00359 -0.00078
O31 -0.00079 0.00113 -0.00124
O32 -0.00243 -0.02145 -0.02266
O33 -0.00034 -0.00014 -0.00195
O34 -0.00206 0.00078 0.00098
O35 -0.00157 0.00197 -0.00270
O36 0.00032 0.00078 0.00034
Se1 -0.00203 0.00032 0.00550
Se2 0.00067 -0.00299 0.00160
Se3 -0.00046 0.00025 -0.00548
Se4 0.00153 0.00114 -0.00229
Se5 -0.00046 -0.00730 0.00176
Se6 -0.00701 -0.00879 -0.00113
Se7 0.00087 0.01053 -0.00111
Se8 0.00039 -0.00316 -0.00217
Se9 0.00156 -0.00060 0.00188
Se10 0.00219 -0.00498 0.00333
Se11 0.00074 -0.00027 0.00069
Se12 0.05941 0.30821 -0.11390
Sr1 -0.00346 -0.00159 0.00565
Sr2 -0.00417 -0.00346 -0.00261
Sr3 -0.00076 -0.00162 0.00235
Sr4 0.00537 0.00353 0.00678
Ba1 0.00403 0.00641 0.00486
Ba2 -0.00127 -0.00117 0.00010
Ba3 -0.00136 -0.00103 -0.00332
Ba4 -0.00461 0.00979 -0.00190
Ba5 0.00106 -0.00008 0.00170
Ba6 0.00097 -0.00002 -0.01101
Pb1 0.00176 -0.00137 0.00234
Pb2 0.00329 -0.01793 -0.00306

O22 moved by 0.00216 -0.01484 0.00003
O1 -0.00165 0.00184 0.00077
O2 -0.00129 0.00159 -0.00258
O3 -0.00040 0.00251 0.00076
O4 -0.00008 0.00136 0.00025
O5 -0.00067 -0.00021 -0.00130
O6 0.00076 -0.00077 0.00374
O7 0.00049 0.00076 0.00507
O8 -0.00012 0.00016 0.00173
O9 0.00161 0.00177 0.00425
O10 0.00007 0.00044 -0.00081
O11 0.00088 -0.00108 0.00208
O12 -0.00147 0.00024 0.00342
O13 -0.00064 -0.00088 -0.00055
O14 -0.00007 0.00337 -0.00029
O15 -0.00290 -0.00900 0.00130
O16 -0.00030 -0.00316 -0.00101
O17 0.00055 0.00188 -0.00605
O18 -0.00410 -0.00159 0.00150
O19 0.00009 -0.00189 0.00117
O20 0.00121 -0.00098 -0.00330
O21 -0.00136 -0.00993 0.00043
O22 0.02071 0.31265 -0.13953
O23 0.00362 -0.00398 -0.00035
O24 0.00351 -0.00608 0.00100
O25 0.02719 -0.02825 0.01155
O26 -0.00200 -0.00056 -0.00160
O27 -0.00104 -0.01096 0.00517
O28 -0.00120 -0.00069 0.00174
O29 -0.00068 0.00195 -0.00273
O30 0.00292 -0.00363 0.00046
O31 0.00041 -0.00135 -0.00116
O32 0.00308 0.02023 0.02281
O33 -0.00003 -0.00086 0.00258
O34 0.00034 0.00024 -0.00085
O35 0.00348 -0.00229 0.00079
O36 0.00026 -0.00338 0.00123
Se1 0.00064 -0.00012 -0.00511
Se2 -0.00044 -0.00223 -0.00367
Se3 0.00241 -0.00058 0.00179
Se4 0.00129 -0.00143 -0.00191
Se5 -0.00260 0.00733 -0.00207
Se6 0.00539 0.00904 -0.00253
Se7 0.00079 -0.00121 0.00319
Se8 0.00037 0.00133 0.00258
Se9 -0.00168 0.00376 0.00050
Se10 -0.00470 0.00460 -0.00367
Se11 0.00172 -0.00113 0.00192
Se12 -0.05401 -0.28646 0.09740
Sr1 0.00312 0.00098 -0.00583
Sr2 0.00372 0.00365 0.00335
Sr3 0.00096 0.00072 -0.00165
Sr4 -0.00468 -0.00387 -0.00509
Ba1 -0.00258 -0.00416 -0.00418
Ba2 0.00027 -0.00041 0.00000
Ba3 0.00328 0.00309 0.00277
Ba4 0.00310 -0.01151 0.00047
Ba5 0.00001 0.00114 -0.00037
Ba6 -0.00257 -0.00081 0.00932
Pb1 -0.00041 0.00347 -0.00145
Pb2 -0.00456 0.01533 0.00256

O22 moved by -0.00063 -0.00457 0.01427
O1 -0.00314 0.00109 0.00287
O2 -0.00069 0.00416 -0.00124
O3 -0.00060 0.00109 0.00192
O4 -0.00013 -0.00026 0.00165
O5 0.00009 0.00216 0.00219
O6 0.00080 -0.00080 0.00525
O7 0.00090 -0.00008 0.00840
O8 -0.00018 0.00078 0.00326
O9 0.00259 0.00081 0.00653
O10 -0.00010 0.00180 0.00016
O11 0.00135 -0.00231 0.00297
O12 -0.00298 -0.00360 0.00849
O13 -0.00107 0.00008 -0.00006
O14 -0.00052 0.00157 -0.00211
O15 -0.00229 -0.00709 0.00031
O16 0.00045 0.00033 -0.00184
O17 -0.00010 0.00005 -0.00987
O18 -0.00237 -0.00310 0.00011
O19 0.00008 -0.00287 -0.00034
O20 0.00086 0.00061 -0.00288
O21 -0.00032 -0.00505 -0.00355
O22 0.02697 0.23706 -0.18942
O23 0.00287 -0.00226 -0.00098
O24 0.00129 -0.00198 -0.00232
O25 0.02122 -0.01755 -0.00195
O26 -0.00080 0.00035 0.00157
O27 -0.00082 -0.00631 0.00193
O28 -0.00157 -0.00259 0.00080
O29 0.00140 0.00276 0.00133
O30 0.00097 0.00025 0.00011
O31 0.00021 -0.00068 -0.00144
O32 -0.00961 -0.02460 0.03846
O33 -0.00019 -0.00080 0.00271
O34 -0.00182 0.00046 0.00053
O35 0.00242 -0.00182 0.00020
O36 0.00034 -0.00230 0.00142
Se1 0.00085 0.00431 -0.00859
Se2 -0.00048 -0.00171 -0.00618
Se3 0.00128 -0.00564 0.00003
Se4 0.00289 -0.00078 -0.00388
Se5 -0.00271 0.00302 0.00131
Se6 0.00306 0.00803 0.00309
Se7 0.00203 0.00378 0.00741
Se8 0.00096 -0.00073 0.00158
Se9 -0.00100 0.00311 0.00061
Se10 -0.00194 0.00216 -0.00280
Se11 0.00146 -0.00083 -0.00122
Se12 -0.04442 -0.18793 0.12973
Sr1 0.00472 0.00339 -0.00773
Sr2 0.00183 0.00150 0.00359
Sr3 0.00067 0.00120 -0.00162
Sr4 -0.00687 -0.00033 -0.00537
Ba1 0.00083 -0.00104 0.00518
Ba2 -0.00060 -0.00168 -0.00203
Ba3 0.00170 0.00121 0.00291
Ba4 0.00450 -0.00638 0.00452
Ba5 0.00036 -0.00002 -0.00218
Ba6 -0.00129 -0.00570 0.00643
Pb1 -0.00003 0.00264 -0.00307
Pb2 -0.00329 0.00910 0.00313

O22 moved by 0.00063 0.00457 -0.01427
O1 0.00062 -0.00166 -0.00147
O2 0.00084 -0.00441 0.00013
O3 -0.00080 0.00526 -0.00384
O4 -0.00016 0.00161 -0.00236
O5 -0.00052 0.00039 -0.00052
O6 -0.00051 -0.00214 -0.00425
O7 -0.00110 0.00126 -0.00792
O8 -0.00026 -0.00006 -0.00105
O9 -0.00390 0.00080 -0.00148
O10 0.00033 -0.00060 -0.00107
O11 0.00239 0.00057 -0.00407
O12 0.00321 0.00279 -0.00747
O13 -0.00084 0.00097 0.00011
O14 -0.00054 -0.00027 0.00241
O15 0.00240 0.00728 -0.00165
O16 -0.00040 -0.00266 0.00407
O17 0.00139 -0.00210 0.00198
O18 0.00218 0.00290 0.00067
O19 -0.00091 0.00324 0.00076
O20 0.00016 -0.00063 0.00252
O21 0.00039 0.00488 0.00711
O22 -0.03064 -0.25364 0.19668
O23 0.00096 0.00044 0.00048
O24 -0.00134 0.00265 0.00296
O25 -0.02430 0.01935 0.00408
O26 -0.00029 -0.00017 -0.00126
O27 0.00188 0.00658 -0.00211
O28 0.00092 -0.00522 0.00357
O29 -0.00126 -0.00204 -0.00316
O30 -0.00058 -0.00028 -0.00041
O31 -0.00059 0.00047 -0.00095
O32 0.01081 0.02514 -0.03961
O33 -0.00017 -0.00017 -0.00201
O34 0.00007 0.00055 -0.00038
O35 -0.00048 0.00149 -0.00206
O36 0.00024 -0.00031 0.00017
Se1 -0.00223 -0.00399 0.00891
Se2 0.00069 -0.00350 0.00404
Se3 0.00070 0.00515 -0.00375
Se4 -0.00007 0.00052 -0.00036
Se5 -0.00035 -0.00302 -0.00153
Se6 -0.00472 -0.00776 -0.00660
Se7 -0.00033 0.00552 -0.00529
Se8 -0.00021 -0.00113 -0.00115
Se9 0.00087 0.00007 0.00174
Se10 -0.00058 -0.00255 0.00241
Se11 0.00100 -0.00055 0.00379
Se12 0.04751 0.20377 -0.13929
Sr1 -0.00509 -0.00403 0.00750
Sr2 -0.00225 -0.00131 -0.00278
Sr3 -0.00048 -0.00207 0.00233
Sr4 0.00759 -0.00004 0.00699
Ba1 0.00101 0.00324 -0.00402
Ba2 -0.00041 0.00008 0.00210
Ba3 0.00020 0.00086 -0.00345
Ba4 -0.00587 0.00464 -0.00590
Ba5 0.00072 0.00104 0.00346
Ba6 -0.00030 0.00492 -0.00815
Pb1 0.00138 -0.00051 0.00395
Pb2 0.00199 -0.01159 -0.00356

O23 moved by 0.01500 -0.00002 -0.00001
O1 -0.00267 -0.00009 0.00038
O2 -0.00229 -0.00141 -0.00015
O3 -0.00131 0.00361 -0.00108
O4 0.00166 0.00033 0.00036
O5 -0.00038 0.00181 -0.00015
O6 -0.00076 -0.00205 -0.00054
O7 0.00074 0.00019 -0.00073
O8 -0.00214 0.00075 0.00085
O9 -0.00257 0.00081 0.00156
O10 0.00117 -0.00224 0.00045
O11 0.00521 -0.00201 -0.00189
O12 0.00123 -0.00056 0.00033
O13 0.00614 -0.00597 0.00741
O14 -0.00235 0.00181 0.00042
O15 0.00577 0.00042 0.00024
O16 0.00190 0.00469 -0.00058
O17 0.00012 -0.00461 -0.00375
O18 0.01195 0.00601 0.00222
O19 -0.00051 -0.01435 -0.03189
O20 0.00310 -0.00103 -0.00154
O21 0.00706 -0.00109 0.00110
O22 0.00082 -0.00141 0.00067
O23 -0.36375 0.12847 0.01714
O24 -0.01387 -0.02848 0.01161
O25 -0.00104 0.00071 0.00116
O26 0.00244 0.00063 -0.00054
O27 -0.00096 0.00104 -0.00078
O28 -0.00143 -0.00636 0.00214
O29 0.00302 0.00173 -0.00324
O30 -0.00101 0.00186 0.00227
O31 0.00629 -0.00603 -0.01216
O32 0.00062 -0.00086 0.00039
O33 -0.00086 -0.00052 0.00050
O34 -0.00265 0.00159 -0.00067
O35 0.00458 -0.00173 -0.00157
O36 0.00087 -0.00098 -0.00124
Se1 -0.00359 0.00076 0.00052
Se2 0.00070 -0.00240 -0.00011
Se3 0.00236 -0.00151 0.00013
Se4 0.00252 -0.00135 -0.00170
Se5 0.35598 -0.08823 0.00503
Se6 -0.01306 0.00262 0.00047
Se7 0.00372 0.00816 0.00048
Se8 -0.00621 0.00313 0.00004
Se9 -0.00115 0.00355 0.00716
Se10 0.00294 -0.00181 0.00049
Se11 -0.00079 0.00067 0.00230
Se12 0.00042 0.00180 -0.00229
Sr1 0.00038 0.00044 0.00060
Sr2 0.00408 0.00906 0.00078
Sr3 0.00449 -0.00476 -0.00867
Sr4 0.00000 -0.00017 0.00072
Ba1 -0.00070 0.00901 0.00299
Ba2 0.00149 -0.00012 -0.00019
Ba3 0.00303 -0.00456 0.00269
Ba4 -0.00096 -0.00081 -0.00065
Ba5 -0.00092 0.00047 0.00076
Ba6 -0.00474 0.00106 -0.00591
Pb1 -0.00551 -0.00467 0.00798
Pb2 -0.00865 -0.00499 -0.00229

O23 moved by -0.01500 0.00002 0.00001
O1 0.00015 -0.00046 0.00101
O2 0.00244 0.00117 -0.00096
O3 -0.00009 0.00276 -0.00085
O4 -0.00195 0.00106 -0.00109
O5 -0.00006 0.00074 0.00179
O6 0.00102 -0.00090 0.00152
O7 -0.00092 0.00100 0.00121
O8 0.00170 -0.00004 0.00135
O9 0.00121 0.00080 0.00348
O10 -0.00095 0.00344 -0.00136
O11 -0.00150 0.00030 0.00080
O12 -0.00095 -0.00023 0.00058
O13 -0.00813 0.00700 -0.00732
O14 0.00128 -0.00050 -0.00012
O15 -0.00562 -0.00013 -0.00156
O16 -0.00180 -0.00700 0.00283
O17 0.00124 0.00262 -0.00409
O18 -0.01209 -0.00608 -0.00140
O19 -0.00023 0.01501 0.03299
O20 -0.00210 0.00100 0.00120
O21 -0.00708 0.00093 0.00248
O22 -0.00134 0.00171 -0.00044
O23 0.39675 -0.14477 -0.01872
O24 0.01426 0.02957 -0.01118
O25 -0.00196 0.00088 0.00081
O26 -0.00353 -0.00047 0.00083
O27 0.00206 -0.00068 0.00062
O28 0.00078 -0.00138 0.00220
O29 -0.00289 -0.00102 0.00137
O30 0.00146 -0.00192 -0.00261
O31 -0.00668 0.00575 0.00969
O32 0.00013 0.00021 -0.00008
O33 0.00052 -0.00044 0.00023
O34 0.00090 -0.00059 0.00081
O35 -0.00263 0.00140 -0.00033
O36 -0.00029 -0.00163 0.00282
Se1 0.00221 -0.00050 -0.00018
Se2 -0.00047 -0.00283 -0.00201
Se3 -0.00040 0.00101 -0.00383
Se4 0.00030 0.00107 -0.00251
Se5 -0.38913 0.10174 -0.00451
Se6 0.01144 -0.00251 -0.00410
Se7 -0.00207 0.00105 0.00167
Se8 0.00699 -0.00498 0.00037
Se9 0.00105 -0.00041 -0.00483
Se10 -0.00556 0.00141 -0.00094
Se11 0.00324 -0.00207 0.00032
Se12 0.00035 -0.00176 -0.00094
Sr1 -0.00071 -0.00108 -0.00083
Sr2 -0.00442 -0.00900 0.00000
Sr3 -0.00419 0.00398 0.00958
Sr4 0.00069 -0.00022 0.00097
Ba1 0.00207 -0.00674 -0.00241
Ba2 -0.00248 -0.00147 0.00028
Ba3 -0.00096 0.00684 -0.00345
Ba4 -0.00034 -0.00094 -0.00086
Ba5 0.00198 0.00056 0.00053
Ba6 0.00307 -0.00169 0.00444
Pb1 0.00688 0.00684 -0.00714
Pb2 0.00738 0.00258 0.00188

O23 moved by -0.00216 0.01484 -0.00003
O1 -0.00069 0.00023 0.00070
O2 0.00128 0.00254 -0.00236
O3 -0.00059 0.00361 -0.00035
O4 -0.00025 0.00032 -0.00013
O5 0.00009 -0.00004 -0.00129
O6 -0.00019 -0.00049 0.00140
O7 -0.00027 0.00146 0.00138
O8 0.00025 -0.00058 0.00094
O9 0.00010 0.00239 0.00437
O10 -0.00055 0.00323 -0.00163
O11 -0.00011 -0.00005 0.00052
O12 -0.00015 0.00100 0.00045
O13 -0.00838 0.00349 -0.00728
O14 -0.00130 0.00247 0.00029
O15 -0.00161 -0.00267 -0.00063
O16 0.00598 0.00115 -0.00137
O17 0.00023 0.00599 -0.00253
O18 0.00405 0.00036 0.00095
O19 -0.02246 0.00190 0.01912
O20 -0.00219 0.00071 -0.00064
O21 -0.00027 -0.00197 0.00171
O22 -0.00077 0.00336 -0.00041
O23 0.19546 -0.17639 -0.00489
O24 -0.03776 0.02623 -0.01240
O25 -0.00190 0.00200 0.00116
O26 -0.00165 -0.00152 0.00001
O27 0.00277 -0.00044 0.00520
O28 -0.00012 -0.00073 0.00287
O29 0.00004 0.00099 -0.00270
O30 0.00204 -0.00246 -0.00051
O31 -0.00535 0.00106 0.00776
O32 0.00049 0.00113 0.00070
O33 0.00029 -0.00032 0.00208
O34 -0.00074 0.00006 -0.00106
O35 -0.00077 0.00110 0.00042
O36 -0.00003 -0.00364 0.00172
Se1 0.00055 -0.00139 -0.00041
Se2 0.00050 -0.00385 -0.00261
Se3 0.00045 -0.00299 0.00172
Se4 0.00095 -0.00065 -0.00172
Se5 -0.14002 0.10387 -0.00079
Se6 -0.00005 0.00372 -0.00188
Se7 0.00081 -0.00066 -0.00032
Se8 0.00481 -0.00308 0.00149
Se9 0.00065 0.00147 -0.00446
Se10 -0.00434 0.00498 -0.00440
Se11 0.00221 0.00048 0.00279
Se12 0.00002 -0.00387 -0.00135
Sr1 -0.00019 -0.00198 -0.00161
Sr2 0.00001 0.01412 0.00182
Sr3 -0.00079 0.00853 0.00432
Sr4 0.00044 -0.00151 0.00031
Ba1 0.00208 -0.00620 -0.00256
Ba2 -0.00087 -0.00073 0.00177
Ba3 0.00159 0.01070 -0.00464
Ba4 -0.00054 -0.00412 -0.00104
Ba5 0.00051 0.00055 0.00060
Ba6 0.00201 -0.00036 0.00332
Pb1 0.00367 0.00686 -0.00311
Pb2 0.00060 0.00064 -0.00082

O23 moved by 0.00216 -0.01484 0.00003
O1 -0.00183 -0.00079 0.00067
O2 -0.00118 -0.00285 0.00130
O3 -0.00081 0.00275 -0.00160
O4 -0.00004 0.00107 -0.00060
O5 -0.00053 0.00261 0.00298
O6 0.00047 -0.00248 -0.00044
O7 0.00009 -0.00029 -0.00094
O8 -0.00070 0.00132 0.00123
O9 -0.00147 -0.00081 0.00065
O10 0.00078 -0.00207 0.00073
O11 0.00385 -0.00168 -0.00164
O12 0.00043 -0.00182 0.00046
O13 0.00655 -0.00245 0.00747
O14 0.00027 -0.00120 0.00001
O15 0.00179 0.00300 -0.00074
O16 -0.00602 -0.00349 0.00365
O17 0.00115 -0.00819 -0.00535
O18 -0.00418 -0.00057 -0.00016
O19 0.02126 -0.00170 -0.01859
O20 0.00326 -0.00073 0.00031
O21 0.00036 0.00179 0.00192
O22 0.00023 -0.00311 0.00065
O23 -0.18333 0.17530 0.00482
O24 0.03646 -0.02478 0.01263
O25 -0.00112 -0.00040 0.00081
O26 0.00056 0.00170 0.00027
O27 -0.00175 0.00081 -0.00552
O28 -0.00052 -0.00707 0.00144
O29 0.00008 -0.00028 0.00084
O30 -0.00166 0.00245 0.00022
O31 0.00506 -0.00128 -0.01028
O32 0.00025 -0.00181 -0.00041
O33 -0.00065 -0.00065 -0.00141
O34 -0.00100 0.00095 0.00120
O35 0.00273 -0.00144 -0.00230
O36 0.00062 0.00105 -0.00015
Se1 -0.00194 0.00168 0.00077
Se2 -0.00028 -0.00135 0.00051
Se3 0.00156 0.00252 -0.00547
Se4 0.00187 0.00039 -0.00246
Se5 0.12976 -0.10274 0.00079
Se6 -0.00168 -0.00353 -0.00171
Se7 0.00081 0.00999 0.00253
Se8 -0.00408 0.00123 -0.00109
Se9 -0.00079 0.00170 0.00687
Se10 0.00183 -0.00549 0.00411
Se11 0.00024 -0.00190 -0.00018
Se12 0.00079 0.00398 -0.00188
Sr1 -0.00014 0.00136 0.00143
Sr2 -0.00019 -0.01617 -0.00125
Sr3 0.00105 -0.00951 -0.00355
Sr4 0.00024 0.00113 0.00139
Ba1 -0.00072 0.00862 0.00312
Ba2 -0.00012 -0.00086 -0.00173
Ba3 0.00050 -0.00857 0.00385
Ba4 -0.00078 0.00244 -0.00048
Ba5 0.00055 0.00050 0.00068
Ba6 -0.00368 -0.00023 -0.00486
Pb1 -0.00235 -0.00482 0.00407
Pb2 -0.00193 -0.00324 0.00037

O23 moved by -0.00063 -0.00457 0.01427
O1 -0.00118 -0.00040 0.00206
O2 0.00025 -0.00086 -0.00038
O3 -0.00096 0.00373 0.00013
O4 0.00095 -0.00141 0.00314
O5 -0.00011 0.00098 0.00206
O6 -0.00056 -0.00125 0.00101
O7 -0.00006 0.00126 0.00150
O8 -0.00099 0.00031 0.00517
O9 -0.00097 0.00244 0.00293
O10 0.00085 -0.00199 0.00058
O11 0.00083 0.00020 0.00021
O12 0.00021 -0.00026 0.00056
O13 0.00778 -0.00593 0.00474
O14 0.00024 -0.00150 -0.00015
O15 0.00145 0.00190 -0.00252
O16 -0.00484 -0.00385 0.00075
O17 0.00085 -0.00291 -0.00534
O18 -0.00050 0.00031 -0.00287
O19 -0.03490 0.01463 0.00047
O20 0.00146 -0.00069 -0.00275
O21 -0.00070 -0.00035 -0.00093
O22 0.00013 -0.00058 -0.00043
O23 -0.00805 0.03887 -0.08121
O24 0.02423 -0.01399 -0.00221
O25 -0.00128 0.00073 0.00055
O26 -0.00096 -0.00025 0.00192
O27 0.00154 0.00256 -0.00060
O28 -0.00028 -0.00446 0.00206
O29 -0.00179 -0.00105 0.00434
O30 0.00281 0.00046 -0.00099
O31 -0.00336 0.00363 0.00074
O32 0.00047 -0.00069 0.00001
O33 0.00143 0.00166 0.00397
O34 -0.00062 -0.00219 0.00336
O35 -0.00034 0.00042 -0.00046
O36 -0.00028 -0.00054 0.00242
Se1 -0.00016 -0.00082 -0.00050
Se2 0.00064 -0.00350 -0.00227
Se3 0.00049 0.00176 -0.00358
Se4 0.00180 0.00177 -0.00649
Se5 0.02544 -0.02722 0.05221
Se6 -0.00149 -0.00089 0.00245
Se7 0.00009 0.00689 0.00206
Se8 -0.00395 0.00243 0.00207
Se9 0.00093 0.00007 -0.00080
Se10 -0.00684 -0.00283 0.00017
Se11 0.00154 0.00014 -0.00362
Se12 0.00016 0.00049 -0.00110
Sr1 -0.00003 -0.00151 -0.00134
Sr2 -0.00033 -0.00277 0.00648
Sr3 -0.00120 -0.00142 0.00553
Sr4 0.00039 -0.00002 -0.00017
Ba1 0.00058 0.00066 0.00295
Ba2 0.00010 0.00063 -0.00338
Ba3 -0.00019 -0.00360 0.00952
Ba4 -0.00066 0.00018 0.00076
Ba5 -0.00007 0.00078 -0.00152
Ba6 -0.00228 0.00065 -0.00331
Pb1 0.00286 0.00226 -0.00287
Pb2 -0.00060 -0.00304 0.00288

O23 moved by 0.00063 0.00457 -0.01427
O1 -0.00137 -0.00015 -0.00068
O2 -0.00011 0.00057 -0.00072
O3 -0.00045 0.00265 -0.00207
O4 -0.00122 0.00279 -0.00385
O5 -0.00034 0.00159 -0.00040
O6 0.00083 -0.00171 -0.00005
O7 -0.00012 -0.00009 -0.00106
O8 0.00052 0.00043 -0.00298
O9 -0.00042 -0.00084 0.00208
O10 -0.00061 0.00317 -0.00149
O11 0.00293 -0.00193 -0.00134
O12 0.00007 -0.00055 0.00034
O13 -0.00958 0.00691 -0.00463
O14 -0.00133 0.00282 0.00047
O15 -0.00125 -0.00157 0.00114
O16 0.00483 0.00150 0.00149
O17 0.00051 0.00085 -0.00250
O18 0.00035 -0.00048 0.00367
O19 0.03370 -0.01387 -0.00007
O20 -0.00043 0.00066 0.00238
O21 0.00084 0.00017 0.00458
O22 -0.00066 0.00083 0.00067
O23 0.00913 -0.04126 0.08054
O24 -0.02471 0.01489 0.00314
O25 -0.00173 0.00087 0.00142
O26 -0.00009 0.00042 -0.00164
O27 -0.00051 -0.00225 0.00039
O28 -0.00037 -0.00334 0.00229
O29 0.00196 0.00179 -0.00627
O30 -0.00248 -0.00048 0.00073
O31 0.00303 -0.00389 -0.00314
O32 0.00028 0.00002 0.00031
O33 -0.00183 -0.00270 -0.00336
O34 -0.00114 0.00323 -0.00324
O35 0.00230 -0.00076 -0.00141
O36 0.00087 -0.00209 -0.00085
Se1 -0.00125 0.00110 0.00086
Se2 -0.00041 -0.00173 0.00017
Se3 0.00148 -0.00222 -0.00015
Se4 0.00104 -0.00207 0.00229
Se5 -0.02589 0.02641 -0.05228
Se6 -0.00029 0.00107 -0.00605
Se7 0.00160 0.00240 0.00008
Se8 0.00470 -0.00430 -0.00162
Se9 -0.00108 0.00314 0.00315
Se10 0.00445 0.00245 -0.00062
Se11 0.00089 -0.00151 0.00626
Se12 0.00063 -0.00039 -0.00215
Sr1 -0.00031 0.00091 0.00113
Sr2 -0.00008 0.00297 -0.00576
Sr3 0.00171 0.00083 -0.00414
Sr4 0.00030 -0.00037 0.00185
Ba1 0.00076 0.00176 -0.00234
Ba2 -0.00110 -0.00221 0.00346
Ba3 0.00265 0.00624 -0.01085
Ba4 -0.00065 -0.00189 -0.00226
Ba5 0.00116 0.00026 0.00282
Ba6 0.00057 -0.00125 0.00173
Pb1 -0.00154 -0.00023 0.00385
Pb2 -0.00072 0.00047 -0.00335

O24 moved by 0.01500 -0.00002 -0.00001
O1 -0.00305 -0.00038 0.00071
O2 -0.00116 -0.00031 -0.00054
O3 -0.00080 0.00306 -0.00101
O4 0.00028 0.00064 -0.00058
O5 -0.00036 0.00109 -0.00024
O6 -0.00093 -0.00148 -0.00024
O7 0.00013 0.00052 -0.00019
O8 -0.00075 0.00060 -0.00037
O9 -0.00107 0.00137 0.00427
O10 0.00044 0.00068 -0.00041
O11 0.00237 -0.00107 -0.00108
O12 0.00065 -0.00029 0.00029
O13 0.00010 0.00002 0.00067
O14 -0.00063 0.00446 -0.00167
O15 0.00143 0.00061 -0.00095
O16 0.00034 0.00319 -0.00110
O17 -0.00015 0.00033 -0.00308
O18 0.00670 -0.00093 0.00214
O19 -0.01059 -0.00367 -0.00573
O20 0.00129 0.00030 -0.00045
O21 0.00512 0.00063 0.00177
O22 0.00093 -0.00322 0.00049
O23 -0.01209 -0.04067 0.01228
O24 -0.07368 -0.03040 0.01565
O25 -0.00061 0.00069 0.00130
O26 0.00136 0.00054 0.00170
O27 -0.00073 0.00001 0.00019
O28 -0.00047 -0.00224 0.00129
O29 0.00293 0.00115 -0.00267
O30 -0.00132 0.00152 0.00102
O31 0.00118 -0.00167 -0.00133
O32 0.00024 -0.00129 0.00056
O33 -0.00096 -0.00075 0.00019
O34 -0.00207 0.00198 -0.00277
O35 0.00224 -0.00027 -0.00041
O36 0.00082 -0.00266 -0.00054
Se1 -0.00143 0.00031 0.00070
Se2 0.00106 -0.00277 -0.00155
Se3 0.00178 -0.00070 -0.00025
Se4 0.00232 -0.00215 -0.00009
Se5 0.07659 0.07129 -0.02583
Se6 -0.00620 0.00065 -0.00048
Se7 0.00350 0.00044 0.00240
Se8 -0.00064 -0.00092 0.00040
Se9 -0.00087 0.00279 0.00165
Se10 0.00261 0.00000 -0.00101
Se11 -0.00045 -0.00007 0.00232
Se12 0.00083 0.00232 -0.00293
Sr1 0.00062 -0.00012 0.00033
Sr2 0.00083 0.00141 0.00005
Sr3 -0.00027 0.00042 -0.00245
Sr4 -0.00099 -0.00056 0.00138
Ba1 0.00627 0.00157 -0.00109
Ba2 0.00005 -0.00065 0.00085
Ba3 -0.00324 0.00139 0.00245
Ba4 -0.00344 -0.00268 -0.00201
Ba5 -0.00005 0.00011 0.00076
Ba6 0.00791 -0.00175 0.00478
Pb1 -0.00004 0.00074 0.00218
Pb2 -0.00387 -0.00317 -0.00169

O24 moved by -0.01500 0.00002 0.00001
O1 0.00053 -0.00017 0.00063
O2 0.00129 0.00004 -0.00056
O3 -0.00060 0.00330 -0.00094
O4 -0.00056 0.00076 -0.00017
O5 -0.00008 0.00148 0.00190
O6 0.00120 -0.00148 0.00121
O7 -0.00031 0.00066 0.00063
O8 0.00028 0.00013 0.00252
O9 -0.00032 0.00022 0.00077
O10 -0.00022 0.00053 -0.00050
O11 0.00139 -0.00066 -0.00003
O12 -0.00036 -0.00051 0.00063
O13 -0.00203 0.00106 -0.00063
O14 -0.00043 -0.00313 0.00197
O15 -0.00126 -0.00037 -0.00038
O16 -0.00028 -0.00546 0.00332
O17 0.00150 -0.00237 -0.00474
O18 -0.00683 0.00075 -0.00131
O19 0.00981 0.00409 0.00579
O20 -0.00027 -0.00032 0.00011
O21 -0.00510 -0.00084 0.00191
O22 -0.00146 0.00352 -0.00024
O23 0.01607 0.03842 -0.01261
O24 0.07227 0.02999 -0.01351
O25 -0.00241 0.00092 0.00067
O26 -0.00242 -0.00036 -0.00147
O27 0.00179 0.00032 -0.00041
O28 -0.00015 -0.00547 0.00303
O29 -0.00279 -0.00043 0.00074
O30 0.00170 -0.00156 -0.00132
O31 -0.00155 0.00143 -0.00105
O32 0.00050 0.00064 -0.00025
O33 0.00059 -0.00024 0.00047
O34 0.00032 -0.00095 0.00287
O35 -0.00029 -0.00006 -0.00146
O36 -0.00023 0.00002 0.00210
Se1 0.00003 -0.00003 -0.00034
Se2 -0.00082 -0.00245 -0.00055
Se3 0.00022 0.00021 -0.00346
Se4 0.00049 0.00186 -0.00406
Se5 -0.07856 -0.06991 0.02500
Se6 0.00446 -0.00038 -0.00321
Se7 -0.00189 0.00876 -0.00027
Se8 0.00140 -0.00097 0.00002
Se9 0.00073 0.00041 0.00072
Se10 -0.00512 -0.00041 0.00065
Se11 0.00289 -0.00133 0.00035
Se12 -0.00004 -0.00226 -0.00032
Sr1 -0.00095 -0.00050 -0.00052
Sr2 -0.00126 -0.00132 0.00071
Sr3 0.00052 -0.00127 0.00317
Sr4 0.00168 0.00016 0.00033
Ba1 -0.00491 0.00087 0.00170
Ba2 -0.00105 -0.00095 -0.00075
Ba3 0.00561 0.00059 -0.00322
Ba4 0.00212 0.00093 0.00048
Ba5 0.00111 0.00093 0.00055
Ba6 -0.00986 0.00124 -0.00672
Pb1 0.00131 0.00130 -0.00117
Pb2 0.00256 0.00065 0.00121

O24 moved by -0.00216 0.01484 -0.00003
O1 -0.00075 -0.00070 -0.00271
O2 -0.00321 0.00406 -0.00080
O3 -0.00067 0.00262 -0.00156
O4 -0.00012 0.00114 -0.00214
O5 -0.00052 0.00178 -0.00073
O6 0.00154 -0.00083 0.00252
O7 0.00007 0.00079 -0.00029
O8 -0.00076 0.00022 -0.00354
O9 0.00018 -0.00087 0.00443
O10 0.00014 0.00275 -0.00085
O11 0.00250 -0.00346 -0.00024
O12 -0.00121 -0.00047 0.00166
O13 -0.00391 0.00283 -0.00214
O14 0.00415 0.00182 -0.00114
O15 0.00015 -0.00284 -0.00011
O16 0.00256 0.00944 -0.00378
O17 0.00216 0.00604 -0.00305
O18 -0.00060 -0.00294 0.00086
O19 -0.00223 -0.01970 -0.02581
O20 0.00058 0.00177 -0.00004
O21 -0.00031 -0.00256 0.00382
O22 -0.00407 0.00650 -0.00062
O23 -0.02449 0.02561 -0.01124
O24 -0.01799 -0.31120 0.13574
O25 -0.00405 0.00464 0.00100
O26 -0.00043 -0.00008 -0.00392
O27 0.00093 0.00262 0.00165
O28 0.00277 0.00498 -0.00056
O29 -0.00221 -0.00081 -0.00276
O30 0.00145 -0.00128 0.00165
O31 -0.00036 0.00103 0.00205
O32 -0.00061 0.00167 -0.00059
O33 0.00024 0.00078 0.00215
O34 0.00074 -0.00018 -0.00276
O35 0.00100 0.00141 0.00035
O36 0.00042 -0.00107 0.00121
Se1 -0.00087 0.00181 -0.00035
Se2 -0.00049 -0.00235 -0.00179
Se3 0.00414 -0.00500 0.00167
Se4 0.00021 0.00018 0.00320
Se5 0.04884 0.28369 -0.09452
Se6 -0.00055 0.00573 -0.00393
Se7 -0.00556 -0.00336 0.00279
Se8 0.00234 -0.00331 0.00057
Se9 -0.00048 -0.00070 -0.00111
Se10 -0.00259 -0.00064 -0.00355
Se11 0.00128 -0.00089 0.00398
Se12 0.00242 -0.00730 0.00031
Sr1 0.00088 -0.00216 0.00144
Sr2 0.00216 -0.01184 -0.00193
Sr3 0.00525 0.00341 0.00654
Sr4 -0.00065 -0.00139 0.00310
Ba1 0.00232 0.00241 -0.00937
Ba2 -0.00010 -0.00156 0.00085
Ba3 -0.00228 0.01212 -0.00188
Ba4 -0.00338 -0.00285 -0.00399
Ba5 -0.00013 0.00011 0.00054
Ba6 0.00256 0.00521 0.00396
Pb1 -0.00397 -0.00119 0.00890
Pb2 -0.00447 -0.00564 -0.00315

O24 moved by 0.00216 -0.01484 0.00003
O1 -0.00179 0.00012 0.00410
O2 0.00336 -0.00433 -0.00029
O3 -0.00073 0.00373 -0.00038
O4 -0.00016 0.00022 0.00144
O5 0.00008 0.00079 0.00243
O6 -0.00124 -0.00212 -0.00153
O7 -0.00025 0.00039 0.00075
O8 0.00031 0.00050 0.00576
O9 -0.00153 0.00247 0.00060
O10 0.00009 -0.00157 -0.00005
O11 0.00122 0.00172 -0.00086
O12 0.00147 -0.00035 -0.00074
O13 0.00202 -0.00179 0.00223
O14 -0.00514 -0.00053 0.00142
O15 0.00001 0.00319 -0.00126
O16 -0.00256 -0.01183 0.00604
O17 -0.00077 -0.00799 -0.00483
O18 0.00044 0.00277 -0.00009
O19 0.00147 0.02061 0.02640
O20 0.00045 -0.00179 -0.00030
O21 0.00040 0.00241 -0.00026
O22 0.00348 -0.00620 0.00084
O23 0.02890 -0.02843 0.01124
O24 0.02170 0.33369 -0.14887
O25 0.00103 -0.00304 0.00095
O26 -0.00064 0.00027 0.00421
O27 0.00012 -0.00225 -0.00191
O28 -0.00337 -0.01263 0.00485
O29 0.00236 0.00151 0.00092
O30 -0.00107 0.00131 -0.00193
O31 -0.00002 -0.00122 -0.00447
O32 0.00135 -0.00235 0.00088
O33 -0.00062 -0.00175 -0.00146
O34 -0.00250 0.00114 0.00297
O35 0.00094 -0.00174 -0.00224
O36 0.00016 -0.00150 0.00038
Se1 -0.00051 -0.00153 0.00069
Se2 0.00070 -0.00287 -0.00033
Se3 -0.00214 0.00451 -0.00541
Se4 0.00261 -0.00039 -0.00744
Se5 -0.05638 -0.30539 0.10726
Se6 -0.00116 -0.00560 0.00040
Se7 0.00714 0.01257 -0.00057
Se8 -0.00161 0.00144 -0.00015
Se9 0.00035 0.00383 0.00350
Se10 0.00013 0.00011 0.00317
Se11 0.00116 -0.00050 -0.00141
Se12 -0.00162 0.00735 -0.00351
Sr1 -0.00120 0.00154 -0.00165
Sr2 -0.00261 0.01203 0.00274
Sr3 -0.00508 -0.00435 -0.00584
Sr4 0.00133 0.00101 -0.00140
Ba1 -0.00104 0.00016 0.01015
Ba2 -0.00090 -0.00004 -0.00081
Ba3 0.00437 -0.01004 0.00126
Ba4 0.00206 0.00116 0.00248
Ba5 0.00120 0.00092 0.00073
Ba6 -0.00431 -0.00575 -0.00557
Pb1 0.00534 0.00329 -0.00802
Pb2 0.00323 0.00310 0.00276

O24 moved by -0.00063 -0.00457 0.01427
O1 -0.00111 -0.00112 0.00516
O2 0.00113 0.00005 -0.00065
O3 -0.00074 0.00221 0.00097
O4 -0.00070 -0.00102 0.00257
O5 0.00004 0.00047 0.00237
O6 0.00016 -0.00118 0.00170
O7 -0.00032 0.00105 0.00231
O8 0.00080 -0.00023 0.00881
O9 0.00047 0.00299 0.00445
O10 0.00012 -0.00045 0.00000
O11 -0.00015 0.00055 0.00089
O12 -0.00080 -0.00024 0.00070
O13 0.00072 -0.00114 0.00138
O14 -0.00334 -0.00198 0.00007
O15 -0.00034 0.00150 -0.00227
O16 -0.00187 -0.00679 0.00271
O17 0.00015 -0.00436 -0.00889
O18 0.00009 0.00088 -0.00193
O19 -0.01252 -0.02504 0.04398
O20 0.00065 -0.00088 -0.00108
O21 -0.00040 0.00091 -0.00407
O22 0.00121 -0.00211 -0.00247
O23 0.02221 -0.01637 -0.00348
O24 0.02786 0.24887 -0.19082
O25 -0.00008 -0.00100 0.00036
O26 -0.00141 -0.00017 0.00658
O27 0.00081 0.00107 -0.00238
O28 -0.00286 -0.01067 0.00363
O29 0.00325 0.00059 0.00346
O30 -0.00026 0.00415 -0.00059
O31 -0.00043 0.00035 -0.00347
O32 0.00136 -0.00319 -0.00063
O33 0.00000 0.00038 0.00183
O34 -0.00399 -0.00264 0.00787
O35 0.00052 -0.00074 -0.00148
O36 -0.00007 -0.00035 0.00153
Se1 0.00108 -0.00095 -0.00133
Se2 0.00026 -0.00256 -0.00337
Se3 0.00048 0.00170 -0.00386
Se4 0.00279 0.00408 -0.01075
Se5 -0.04513 -0.20116 0.13042
Se6 -0.00017 -0.00083 0.00449
Se7 0.00488 0.01174 0.00514
Se8 -0.00064 0.00082 0.00032
Se9 0.00086 0.00182 0.00214
Se10 -0.00046 -0.00481 0.00106
Se11 0.00161 -0.00024 -0.00411
Se12 -0.00141 0.00309 -0.00006
Sr1 -0.00075 0.00061 -0.00301
Sr2 -0.00170 0.00701 0.00310
Sr3 -0.00652 -0.00078 -0.00523
Sr4 0.00101 0.00139 -0.00146
Ba1 -0.00051 -0.00317 0.00895
Ba2 -0.00066 -0.00117 -0.00263
Ba3 0.00633 -0.00460 0.00470
Ba4 0.00038 -0.00069 0.00263
Ba5 0.00041 -0.00013 -0.00138
Ba6 -0.00151 -0.00266 0.00316
Pb1 0.00799 0.00698 -0.01134
Pb2 0.00119 0.00014 0.00332

O24 moved by 0.00063 0.00457 -0.01427
O1 -0.00143 0.00058 -0.00380
O2 -0.00099 -0.00033 -0.00045
O3 -0.00065 0.00419 -0.00293
O4 0.00041 0.00242 -0.00330
O5 -0.00048 0.00207 -0.00073
O6 0.00010 -0.00179 -0.00075
O7 0.00013 0.00012 -0.00186
O8 -0.00124 0.00095 -0.00663
O9 -0.00185 -0.00140 0.00055
O10 0.00011 0.00165 -0.00092
O11 0.00386 -0.00225 -0.00201
O12 0.00109 -0.00055 0.00020
O13 -0.00265 0.00221 -0.00134
O14 0.00232 0.00331 0.00025
O15 0.00050 -0.00115 0.00088
O16 0.00192 0.00450 -0.00051
O17 0.00122 0.00229 0.00110
O18 -0.00024 -0.00105 0.00272
O19 0.01119 0.02424 -0.04208
O20 0.00037 0.00085 0.00073
O21 0.00053 -0.00109 0.00773
O22 -0.00174 0.00235 0.00275
O23 -0.01830 0.01437 0.00283
O24 -0.02490 -0.23191 0.18493
O25 -0.00294 0.00260 0.00162
O26 0.00030 0.00031 -0.00632
O27 0.00024 -0.00075 0.00216
O28 0.00225 0.00300 0.00069
O29 -0.00318 0.00012 -0.00534
O30 0.00063 -0.00421 0.00029
O31 0.00006 -0.00056 0.00109
O32 -0.00062 0.00255 0.00097
O33 -0.00037 -0.00137 -0.00117
O34 0.00230 0.00366 -0.00783
O35 0.00142 0.00041 -0.00038
O36 0.00065 -0.00226 0.00006
Se1 -0.00246 0.00120 0.00171
Se2 -0.00004 -0.00267 0.00129
Se3 0.00151 -0.00217 0.00017
Se4 0.00003 -0.00441 0.00659
Se5 0.03990 0.18584 -0.12480
Se6 -0.00160 0.00097 -0.00806
Se7 -0.00328 -0.00255 -0.00307
Se8 0.00140 -0.00270 0.00012
Se9 -0.00100 0.00134 0.00022
Se10 -0.00204 0.00442 -0.00142
Se11 0.00086 -0.00116 0.00675
Se12 0.00222 -0.00301 -0.00323
Sr1 0.00042 -0.00124 0.00282
Sr2 0.00128 -0.00690 -0.00234
Sr3 0.00669 -0.00012 0.00602
Sr4 -0.00033 -0.00180 0.00316
Ba1 0.00178 0.00571 -0.00814
Ba2 -0.00035 -0.00039 0.00273
Ba3 -0.00436 0.00672 -0.00539
Ba4 -0.00169 -0.00100 -0.00415
Ba5 0.00067 0.00119 0.00268
Ba6 -0.00065 0.00218 -0.00528
Pb1 -0.00652 -0.00483 0.01223
Pb2 -0.00248 -0.00270 -0.00379

O25 moved by 0.01500 -0.00002 -0.00001
O1 0.00215 -0.00185 -0.00125
O2 -0.00122 0.00199 0.00286
O3 0.00067 0.00320 -0.00053
O4 -0.00085 0.00128 -0.00058
O5 -0.00069 0.00161 0.00149
O6 0.00219 -0.00131 0.00071
O7 -0.00213 0.00110 -0.00060
O8 0.00051 -0.00006 -0.00015
O9 0.00196 0.00201 0.00075
O10 0.00061 0.00131 -0.00231
O11 0.00093 -0.00087 -0.00085
O12 -0.00160 0.00034 0.00007
O13 0.00239 -0.00099 -0.00141
O14 0.01170 0.00638 0.00186
O15 -0.00073 -0.00288 -0.00213
O16 -0.00187 0.00130 0.00002
O17 0.00842 -0.00265 -0.00445
O18 -0.00114 0.00046 0.00048
O19 -0.00030 -0.00059 0.00006
O20 0.00509 -0.00596 -0.01122
O21 0.00021 -0.00802 0.00118
O22 -0.01331 -0.03127 0.01366
O23 0.00237 -0.00124 -0.00009
O24 0.00087 -0.00213 0.00111
O25 -0.37535 0.12586 0.01234
O26 -0.00136 -0.00057 -0.00094
O27 0.00163 0.00741 -0.00235
O28 0.00550 -0.00355 0.00251
O29 -0.00191 -0.00016 -0.00216
O30 -0.00402 -0.00153 0.00179
O31 0.00168 -0.00062 -0.00166
O32 0.00180 -0.01666 -0.03137
O33 -0.00029 0.00018 -0.00079
O34 0.00021 0.00014 -0.00003
O35 0.00777 -0.00654 0.00603
O36 0.00135 -0.00421 0.00191
Se1 0.00020 -0.00050 0.00087
Se2 -0.00134 -0.00184 -0.00045
Se3 0.00496 -0.00316 -0.00208
Se4 -0.00144 0.00065 -0.00152
Se5 -0.00101 0.00227 -0.00056
Se6 0.00136 0.00515 -0.00059
Se7 -0.01184 0.00786 0.00356
Se8 -0.00042 0.00048 0.00693
Se9 -0.00641 0.00502 0.00090
Se10 0.00128 -0.00320 0.00202
Se11 0.00178 -0.00041 0.00260
Se12 0.36314 -0.08884 0.00734
Sr1 -0.00495 -0.00487 0.00552
Sr2 -0.00735 -0.00479 -0.00201
Sr3 -0.00037 -0.00023 0.00055
Sr4 0.00632 -0.00440 -0.00545
Ba1 -0.00349 0.00328 -0.00553
Ba2 -0.00217 -0.00079 -0.00002
Ba3 0.00021 0.00176 -0.00055
Ba4 0.00251 -0.00575 0.00053
Ba5 0.00257 0.00107 0.00010
Ba6 -0.00217 0.00926 0.00167
Pb1 0.00157 0.00170 0.00193
Pb2 0.00379 0.01938 0.00030

O25 moved by -0.01500 0.00002 0.00001
O1 -0.00465 0.00128 0.00261
O2 0.00131 -0.00224 -0.00392
O3 -0.00206 0.00316 -0.00141
O4 0.00056 0.00009 -0.00015
O5 0.00022 0.00092 0.00013
O6 -0.00191 -0.00164 0.00026
O7 0.00193 0.00009 0.00106
O8 -0.00096 0.00077 0.00232
O9 -0.00333 -0.00040 0.00428
O10 -0.00038 -0.00012 0.00140
O11 0.00279 -0.00086 -0.00026
O12 0.00188 -0.00113 0.00085
O13 -0.00431 0.00205 0.00148
O14 -0.01276 -0.00519 -0.00158
O15 0.00089 0.00314 0.00074
O16 0.00188 -0.00365 0.00220
O17 -0.00696 0.00056 -0.00336
O18 0.00101 -0.00065 0.00031
O19 -0.00055 0.00097 0.00038
O20 -0.00407 0.00603 0.01098
O21 -0.00013 0.00768 0.00240
O22 0.01240 0.03102 -0.01315
O23 0.00146 -0.00058 -0.00039
O24 -0.00093 0.00274 -0.00042
O25 0.34477 -0.11085 -0.00983
O26 0.00028 0.00073 0.00122
O27 -0.00061 -0.00710 0.00213
O28 -0.00612 -0.00423 0.00179
O29 0.00203 0.00086 0.00029
O30 0.00437 0.00148 -0.00209
O31 -0.00197 0.00044 -0.00070
O32 -0.00106 0.01567 0.03099
O33 -0.00008 -0.00116 0.00147
O34 -0.00195 0.00086 0.00017
O35 -0.00578 0.00626 -0.00799
O36 -0.00076 0.00160 -0.00032
Se1 -0.00158 0.00077 -0.00051
Se2 0.00158 -0.00338 -0.00167
Se3 -0.00287 0.00268 -0.00159
Se4 0.00426 -0.00091 -0.00267
Se5 -0.00203 -0.00223 0.00028
Se6 -0.00308 -0.00489 -0.00296
Se7 0.01338 0.00150 -0.00137
Se8 0.00115 -0.00233 -0.00645
Se9 0.00627 -0.00188 0.00146
Se10 -0.00377 0.00280 -0.00238
Se11 0.00067 -0.00097 0.00001
Se12 -0.33393 0.07656 -0.01080
Sr1 0.00460 0.00419 -0.00568
Sr2 0.00691 0.00485 0.00276
Sr3 0.00055 -0.00065 0.00018
Sr4 -0.00572 0.00392 0.00695
Ba1 0.00484 -0.00091 0.00605
Ba2 0.00118 -0.00080 0.00009
Ba3 0.00168 0.00036 -0.00002
Ba4 -0.00395 0.00385 -0.00184
Ba5 -0.00150 -0.00002 0.00119
Ba6 0.00050 -0.00978 -0.00318
Pb1 -0.00021 0.00042 -0.00100
Pb2 -0.00537 -0.02176 -0.00076

O25 moved by -0.00216 0.01484 -0.00003
O1 -0.00335 0.00134 0.00251
O2 0.00184 -0.00290 -0.00145
O3 -0.00041 0.00232 -0.00044
O4 -0.00005 0.00122 0.00067
O5 -0.00007 0.00114 0.00165
O6 -0.00022 -0.00280 -0.00040
O7 0.00042 -0.00050 0.00092
O8 -0.00025 0.00118 0.00260
O9 -0.00066 0.00160 0.00046
O10 -0.00016 -0.00214 0.00043
O11 0.00199 0.00012 -0.00028
O12 0.00024 -0.00029 -0.00093
O13 -0.00259 0.00141 0.00151
O14 0.00401 0.00180 0.00077
O15 -0.00039 0.00440 0.00327
O16 0.00187 -0.00400 0.00516
O17 0.00001 -0.00264 -0.00420
O18 -0.00249 0.00299 0.00111
O19 -0.00012 0.00184 0.00137
O20 -0.00360 0.00004 0.00863
O21 -0.00186 0.01635 0.00517
O22 -0.03670 0.02813 -0.01483
O23 0.00177 0.00032 0.00004
O24 -0.00025 0.00451 -0.00042
O25 0.16315 -0.15906 -0.00362
O26 -0.00099 0.00111 0.00109
O27 0.00390 -0.00128 -0.00062
O28 -0.00222 -0.00712 0.00264
O29 0.00098 0.00269 0.00103
O30 0.00414 0.00242 -0.00354
O31 -0.00560 -0.00088 -0.00437
O32 -0.02275 0.00305 0.01880
O33 0.00013 -0.00183 -0.00144
O34 -0.00121 0.00216 -0.00005
O35 -0.00465 0.00181 -0.00736
O36 -0.00033 0.00143 -0.00090
Se1 -0.00083 -0.00111 -0.00006
Se2 0.00063 -0.00084 0.00053
Se3 -0.00097 0.00562 -0.00453
Se4 0.00269 -0.00195 -0.00298
Se5 -0.00278 -0.00440 -0.00025
Se6 0.00068 -0.00789 -0.00744
Se7 0.00212 0.00804 0.00089
Se8 0.00098 -0.00037 -0.00614
Se9 0.00319 0.00075 0.00418
Se10 -0.00343 -0.00029 0.00184
Se11 0.00167 -0.00211 -0.00047
Se12 -0.10730 0.09069 -0.00316
Sr1 0.00227 0.00447 -0.00277
Sr2 0.00158 0.00318 0.00023
Sr3 0.00063 -0.00170 -0.00082
Sr4 -0.00227 0.00816 0.00217
Ba1 0.00375 0.00005 0.00514
Ba2 -0.00017 -0.00091 0.00036
Ba3 0.00230 -0.00325 0.00030
Ba4 -0.00164 0.00662 -0.00248
Ba5 -0.00002 0.00067 0.00280
Ba6 0.00015 -0.00999 -0.00285
Pb1 -0.00009 -0.00035 -0.00235
Pb2 0.00333 0.00698 0.00291

O25 moved by 0.00216 -0.01484 0.00003
O1 0.00080 -0.00187 -0.00110
O2 -0.00169 0.00259 0.00031
O3 -0.00099 0.00402 -0.00148
O4 -0.00023 0.00018 -0.00137
O5 -0.00038 0.00139 0.00000
O6 0.00050 -0.00017 0.00137
O7 -0.00060 0.00166 -0.00043
O8 -0.00020 -0.00044 -0.00038
O9 -0.00070 0.00001 0.00456
O10 0.00039 0.00330 -0.00132
O11 0.00173 -0.00183 -0.00082
O12 0.00003 -0.00050 0.00184
O13 0.00065 -0.00034 -0.00144
O14 -0.00508 -0.00045 -0.00047
O15 0.00054 -0.00404 -0.00454
O16 -0.00179 0.00161 -0.00283
O17 0.00130 0.00060 -0.00367
O18 0.00230 -0.00311 -0.00030
O19 -0.00071 -0.00143 -0.00090
O20 0.00454 -0.00006 -0.00882
O21 0.00189 -0.01625 -0.00151
O22 0.03742 -0.02861 0.01553
O23 0.00207 -0.00214 -0.00052
O24 0.00022 -0.00383 0.00109
O25 -0.17378 0.16015 0.00501
O26 -0.00010 -0.00093 -0.00079
O27 -0.00277 0.00157 0.00039
O28 0.00154 -0.00069 0.00171
O29 -0.00084 -0.00194 -0.00290
O30 -0.00370 -0.00244 0.00318
O31 0.00514 0.00064 0.00193
O32 0.02388 -0.00350 -0.01856
O33 -0.00050 0.00082 0.00208
O34 -0.00054 -0.00113 0.00018
O35 0.00651 -0.00209 0.00532
O36 0.00090 -0.00401 0.00245
Se1 -0.00055 0.00136 0.00039
Se2 -0.00039 -0.00435 -0.00264
Se3 0.00295 -0.00597 0.00076
Se4 0.00015 0.00165 -0.00124
Se5 -0.00030 0.00437 -0.00003
Se6 -0.00234 0.00798 0.00375
Se7 -0.00044 0.00121 0.00124
Se8 -0.00023 -0.00149 0.00651
Se9 -0.00331 0.00242 -0.00176
Se10 0.00090 -0.00009 -0.00218
Se11 0.00079 0.00069 0.00306
Se12 0.11459 -0.09178 -0.00025
Sr1 -0.00256 -0.00503 0.00250
Sr2 -0.00196 -0.00293 0.00057
Sr3 -0.00044 0.00081 0.00151
Sr4 0.00287 -0.00846 -0.00057
Ba1 -0.00239 0.00224 -0.00452
Ba2 -0.00081 -0.00068 -0.00027
Ba3 -0.00036 0.00528 -0.00083
Ba4 0.00017 -0.00839 0.00119
Ba5 0.00108 0.00038 -0.00147
Ba6 -0.00183 0.00926 0.00136
Pb1 0.00143 0.00245 0.00320
Pb2 -0.00479 -0.00764 -0.00311

O25 moved by -0.00063 -0.00457 0.01427
O1 -0.00201 0.00054 0.00157
O2 0.00223 0.00057 -0.00096
O3 0.00051 0.00108 0.00233
O4 -0.00047 0.00146 0.00082
O5 0.00125 0.00360 0.00437
O6 0.00011 -0.00162 0.00195
O7 -0.00084 0.00050 0.00428
O8 -0.00017 0.00091 0.00215
O9 -0.00237 -0.00062 0.00755
O10 -0.00035 0.00162 0.00094
O11 0.00163 -0.00094 0.00045
O12 0.00040 -0.00301 0.00364
O13 -0.00203 0.00125 0.00069
O14 -0.00100 0.00088 -0.00310
O15 0.00044 -0.00122 -0.00155
O16 0.00055 0.00167 0.00009
O17 0.00013 -0.00150 -0.00661
O18 0.00119 -0.00268 -0.00002
O19 -0.00047 -0.00032 -0.00001
O20 -0.00185 0.00472 0.00135
O21 0.00049 -0.00379 0.00028
O22 0.02369 -0.01479 -0.00180
O23 0.00209 -0.00106 -0.00071
O24 0.00026 -0.00068 -0.00009
O25 -0.01058 0.03742 -0.07877
O26 -0.00126 0.00031 0.00061
O27 -0.00280 -0.00145 -0.00068
O28 0.00061 -0.00219 0.00041
O29 -0.00015 0.00191 -0.00057
O30 0.00059 -0.00035 -0.00005
O31 0.00047 -0.00051 -0.00252
O32 -0.03246 0.01368 -0.00211
O33 -0.00013 -0.00081 0.00148
O34 -0.00076 0.00062 0.00022
O35 0.00878 -0.00686 0.00258
O36 0.00101 -0.00381 0.00195
Se1 -0.00007 0.00197 -0.00404
Se2 0.00025 -0.00180 -0.00583
Se3 -0.00401 -0.00349 -0.00131
Se4 0.00168 -0.00084 -0.00268
Se5 -0.00150 0.00060 0.00032
Se6 -0.00200 0.00329 -0.00026
Se7 0.00038 0.00390 0.00533
Se8 0.00102 -0.00254 -0.00134
Se9 -0.00389 0.00431 0.00241
Se10 -0.00153 0.00200 -0.00171
Se11 0.00174 -0.00171 0.00024
Se12 0.02477 -0.02466 0.04992
Sr1 0.00135 0.00030 -0.00225
Sr2 -0.00046 -0.00138 0.00230
Sr3 -0.00002 -0.00022 -0.00038
Sr4 -0.00060 -0.00071 0.00696
Ba1 -0.00067 0.00236 -0.00213
Ba2 -0.00110 -0.00066 -0.00204
Ba3 0.00066 0.00218 0.00095
Ba4 -0.00241 -0.00570 0.00942
Ba5 0.00116 0.00174 -0.00249
Ba6 -0.00075 -0.00067 0.00157
Pb1 0.00095 -0.00017 -0.00059
Pb2 -0.00165 -0.00263 0.00746

O25 moved by 0.00063 0.00457 -0.01427
O1 -0.00056 -0.00107 -0.00017
O2 -0.00204 -0.00086 -0.00020
O3 -0.00193 0.00529 -0.00427
O4 0.00019 -0.00009 -0.00154
O5 -0.00166 -0.00100 -0.00265
O6 0.00013 -0.00134 -0.00097
O7 0.00068 0.00067 -0.00382
O8 -0.00029 -0.00018 0.00006
O9 0.00096 0.00219 -0.00246
O10 0.00056 -0.00040 -0.00184
O11 0.00211 -0.00078 -0.00155
O12 -0.00010 0.00219 -0.00272
O13 0.00010 -0.00019 -0.00064
O14 -0.00005 0.00043 0.00339
O15 -0.00027 0.00155 0.00018
O16 -0.00049 -0.00400 0.00216
O17 0.00116 -0.00055 -0.00127
O18 -0.00130 0.00249 0.00080
O19 -0.00038 0.00072 0.00044
O20 0.00282 -0.00471 -0.00166
O21 -0.00041 0.00362 0.00332
O22 -0.02376 0.01482 0.00181
O23 0.00174 -0.00075 0.00022
O24 -0.00032 0.00134 0.00077
O25 0.01018 -0.03500 0.08096
O26 0.00018 -0.00013 -0.00031
O27 0.00392 0.00178 0.00047
O28 -0.00130 -0.00561 0.00394
O29 0.00030 -0.00119 -0.00128
O30 -0.00021 0.00032 -0.00027
O31 -0.00083 0.00030 0.00014
O32 0.03352 -0.01468 0.00247
O33 -0.00024 -0.00019 -0.00081
O34 -0.00099 0.00040 -0.00008
O35 -0.00697 0.00662 -0.00453
O36 -0.00043 0.00122 -0.00037
Se1 -0.00133 -0.00168 0.00439
Se2 0.00000 -0.00344 0.00370
Se3 0.00589 0.00301 -0.00232
Se4 0.00118 0.00055 -0.00153
Se5 -0.00155 -0.00062 -0.00057
Se6 0.00025 -0.00314 -0.00331
Se7 0.00135 0.00537 -0.00318
Se8 -0.00026 0.00065 0.00176
Se9 0.00377 -0.00114 -0.00007
Se10 -0.00097 -0.00242 0.00136
Se11 0.00072 0.00032 0.00235
Se12 -0.02637 0.02542 -0.05334
Sr1 -0.00165 -0.00086 0.00198
Sr2 0.00007 0.00158 -0.00149
Sr3 0.00021 -0.00066 0.00110
Sr4 0.00094 0.00000 -0.00602
Ba1 0.00206 -0.00003 0.00277
Ba2 0.00010 -0.00094 0.00210
Ba3 0.00125 -0.00011 -0.00151
Ba4 0.00056 0.00345 -0.01015
Ba5 -0.00008 -0.00071 0.00377
Ba6 -0.00090 -0.00004 -0.00312
Pb1 0.00041 0.00225 0.00149
Pb2 0.00033 -0.00007 -0.00788

O26 moved by 0.01500 -0.00002 -0.00001
O1 0.00984 0.00384 0.00219
O2 0.00331 -0.00141 -0.00117
O3 0.00088 0.00055 -0.00017
O4 -0.01038 -0.03101 0.01416
O5 0.00424 -0.00271 -0.00788
O6 0.00081 -0.00162 0.00087
O7 -0.00122 -0.00310 0.00093
O8 0.00755 -0.00144 0.00165
O9 -0.00021 0.00045 0.00325
O10 -0.00138 0.00166 -0.00062
O11 -0.00233 0.00251 0.00076
O12 -0.00148 -0.00337 0.00024
O13 -0.00215 0.00222 0.00328
O14 0.00346 -0.00066 -0.00170
O15 -0.00343 0.00113 -0.00187
O16 0.00018 -0.00175 -0.00101
O17 0.00161 -0.00141 -0.00504
O18 -0.00155 0.00051 0.00026
O19 0.00590 0.00353 -0.00766
O20 -0.00021 0.00017 0.00092
O21 -0.00179 -0.00010 0.00171
O22 -0.00135 0.00145 0.00022
O23 0.00491 -0.00159 -0.00079
O24 0.00186 0.00071 -0.00037
O25 -0.00233 0.00023 0.00001
O26 -0.36143 0.12164 0.01765
O27 0.00133 -0.00151 0.00043
O28 0.00069 -0.00393 0.00214
O29 -0.00217 -0.01674 -0.03208
O30 0.00383 -0.00374 0.00332
O31 -0.00042 0.00019 -0.00262
O32 -0.00157 -0.00045 -0.00113
O33 0.00174 -0.00126 -0.00029
O34 0.00575 0.00090 0.00041
O35 -0.00090 -0.00116 -0.00086
O36 0.00045 0.00402 -0.00102
Se1 0.00492 0.00542 -0.00102
Se2 -0.00001 -0.00050 -0.00251
Se3 -0.00001 0.00183 0.00273
Se4 -0.01104 0.00257 -0.00022
Se5 -0.00299 0.00246 0.00426
Se6 0.00044 -0.00156 -0.00129
Se7 -0.00234 0.00532 0.00157
Se8 0.00458 -0.00270 -0.00033
Se9 0.00079 -0.00025 0.00331
Se10 -0.00580 0.00231 -0.00039
Se11 0.35901 -0.07470 -0.00054
Se12 0.00094 -0.00015 -0.00017
Sr1 -0.00051 -0.00046 -0.00013
Sr2 -0.00174 0.00035 0.00036
Sr3 -0.00491 0.00121 -0.00665
Sr4 -0.00089 0.00897 0.00394
Ba1 0.00041 0.00019 -0.00022
Ba2 -0.00741 -0.00514 -0.00236
Ba3 -0.00349 -0.00330 0.00581
Ba4 -0.00001 -0.00043 -0.00013
Ba5 0.00391 0.00818 0.00079
Ba6 0.00458 -0.00318 -0.00455
Pb1 -0.00216 -0.01314 0.00970
Pb2 0.00170 -0.00007 -0.00006

O26 moved by -0.01500 0.00002 0.00001
O1 -0.01234 -0.00429 -0.00079
O2 -0.00315 0.00113 0.00006
O3 -0.00228 0.00585 -0.00177
O4 0.01043 0.03288 -0.01514
O5 -0.00466 0.00519 0.00946
O6 -0.00053 -0.00133 0.00011
O7 0.00104 0.00436 -0.00045
O8 -0.00811 0.00219 0.00047
O9 -0.00116 0.00117 0.00178
O10 0.00164 -0.00045 -0.00023
O11 0.00605 -0.00420 -0.00186
O12 0.00176 0.00263 0.00068
O13 0.00031 -0.00118 -0.00325
O14 -0.00455 0.00197 0.00202
O15 0.00356 -0.00083 0.00047
O16 -0.00014 -0.00059 0.00326
O17 -0.00025 -0.00063 -0.00281
O18 0.00141 -0.00067 0.00053
O19 -0.00670 -0.00312 0.00808
O20 0.00125 -0.00016 -0.00119
O21 0.00187 -0.00009 0.00190
O22 0.00083 -0.00116 0.00002
O23 -0.00107 -0.00023 0.00030
O24 -0.00192 -0.00006 0.00103
O25 -0.00068 0.00138 0.00196
O26 0.39044 -0.13522 -0.01911
O27 -0.00028 0.00185 -0.00066
O28 -0.00134 -0.00383 0.00221
O29 0.00245 0.01770 0.03078
O30 -0.00351 0.00368 -0.00363
O31 0.00005 -0.00041 0.00020
O32 0.00233 -0.00021 0.00144
O33 -0.00214 0.00027 0.00095
O34 -0.00751 0.00010 -0.00023
O35 0.00283 0.00085 -0.00103
O36 0.00021 -0.00656 0.00256
Se1 -0.00633 -0.00524 0.00136
Se2 0.00023 -0.00475 0.00040
Se3 0.00202 -0.00232 -0.00650
Se4 0.01396 -0.00292 -0.00399
Se5 -0.00006 -0.00246 -0.00451
Se6 -0.00217 0.00173 -0.00229
Se7 0.00401 0.00393 0.00058
Se8 -0.00394 0.00084 0.00065
Se9 -0.00093 0.00338 -0.00090
Se10 0.00331 -0.00271 0.00004
Se11 -0.38748 0.08609 0.00467
Se12 -0.00015 0.00022 -0.00307
Sr1 0.00018 -0.00019 -0.00008
Sr2 0.00127 -0.00020 0.00042
Sr3 0.00509 -0.00211 0.00741
Sr4 0.00158 -0.00943 -0.00226
Ba1 0.00095 0.00214 0.00081
Ba2 0.00636 0.00364 0.00247
Ba3 0.00539 0.00544 -0.00640
Ba4 -0.00129 -0.00132 -0.00140
Ba5 -0.00273 -0.00722 0.00050
Ba6 -0.00618 0.00264 0.00318
Pb1 0.00369 0.01530 -0.00884
Pb2 -0.00295 -0.00245 -0.00038

O26 moved by -0.00216 0.01484 -0.00003
O1 0.00098 -0.00049 0.00074
O2 -0.00147 0.00091 0.00068
O3 -0.00150 0.00709 -0.00147
O4 -0.03632 0.01975 -0.01249
O5 -0.00433 0.00127 0.00885
O6 -0.00025 -0.00011 0.00064
O7 -0.00055 0.00780 0.00139
O8 0.00012 -0.00119 0.00219
O9 -0.00053 0.00234 0.00304
O10 0.00184 -0.00061 0.00360
O11 0.00100 0.00086 -0.00045
O12 0.00009 0.00357 0.00187
O13 0.00108 -0.00189 -0.00056
O14 -0.00275 0.00181 0.00143
O15 -0.00013 -0.00011 -0.00202
O16 -0.00021 -0.00349 0.00160
O17 0.00049 -0.00015 -0.00283
O18 0.00031 0.00047 0.00024
O19 0.00105 0.00162 -0.00404
O20 0.00107 0.00032 0.00133
O21 0.00035 -0.00099 0.00140
O22 -0.00013 0.00057 0.00057
O23 0.00203 -0.00233 -0.00098
O24 0.00014 0.00017 0.00016
O25 -0.00202 0.00180 0.00162
O26 0.18394 -0.14779 -0.01162
O27 0.00003 0.00214 -0.00131
O28 -0.00044 -0.00240 0.00199
O29 -0.02043 0.00183 0.01495
O30 -0.00399 0.00095 -0.00483
O31 0.00001 -0.00074 -0.00277
O32 0.00106 0.00111 0.00185
O33 -0.00289 0.00006 -0.00103
O34 -0.00278 -0.00252 0.00002
O35 0.00201 0.00193 -0.00274
O36 0.00439 0.00016 -0.00123
Se1 -0.00095 -0.00660 -0.00064
Se2 -0.00010 -0.00655 -0.00056
Se3 0.00170 -0.00017 -0.00697
Se4 0.00313 0.00340 -0.00310
Se5 -0.00109 0.00204 0.00276
Se6 -0.00131 -0.00066 -0.00104
Se7 0.00226 0.00313 0.00058
Se8 -0.00269 0.00388 -0.00325
Se9 -0.00080 -0.00080 0.00382
Se10 0.00210 -0.00162 0.00191
Se11 -0.12820 0.09432 0.00341
Se12 0.00082 -0.00125 -0.00298
Sr1 0.00010 -0.00318 -0.00036
Sr2 -0.00037 0.00016 0.00042
Sr3 0.00246 -0.00043 0.00478
Sr4 0.00135 -0.00736 -0.00169
Ba1 0.00098 -0.00038 -0.00018
Ba2 0.00009 0.00079 -0.00022
Ba3 0.00232 0.00492 -0.00156
Ba4 -0.00079 -0.00248 -0.00226
Ba5 0.00093 0.01144 0.00125
Ba6 -0.00134 0.00714 0.00462
Pb1 -0.00119 0.00779 -0.00002
Pb2 -0.00067 -0.00127 0.00147

O26 moved by 0.00216 -0.01484 0.00003
O1 -0.00349 -0.00010 0.00064
O2 0.00165 -0.00120 -0.00179
O3 0.00009 -0.00075 -0.00046
O4 0.03481 -0.01781 0.01142
O5 0.00397 0.00128 -0.00731
O6 0.00051 -0.00285 0.00033
O7 0.00039 -0.00676 -0.00096
O8 -0.00054 0.00190 0.00001
O9 -0.00085 -0.00075 0.00198
O10 -0.00164 0.00184 -0.00460
O11 0.00277 -0.00262 -0.00067
O12 0.00020 -0.00443 -0.00100
O13 -0.00300 0.00297 0.00064
O14 0.00171 -0.00053 -0.00114
O15 0.00030 0.00041 0.00067
O16 0.00025 0.00118 0.00064
O17 0.00088 -0.00192 -0.00505
O18 -0.00045 -0.00065 0.00055
O19 -0.00191 -0.00124 0.00453
O20 -0.00004 -0.00033 -0.00165
O21 -0.00028 0.00083 0.00221
O22 -0.00040 -0.00032 -0.00034
O23 0.00180 0.00053 0.00050
O24 -0.00020 0.00049 0.00052
O25 -0.00098 -0.00022 0.00034
O26 -0.17746 0.14857 0.01210
O27 0.00103 -0.00183 0.00110
O28 -0.00021 -0.00540 0.00236
O29 0.02019 -0.00134 -0.01674
O30 0.00443 -0.00100 0.00462
O31 -0.00039 0.00053 0.00040
O32 -0.00032 -0.00181 -0.00154
O33 0.00257 -0.00105 0.00172
O34 0.00107 0.00355 0.00011
O35 -0.00011 -0.00229 0.00090
O36 -0.00387 -0.00276 0.00284
Se1 -0.00047 0.00695 0.00103
Se2 0.00035 0.00136 -0.00155
Se3 0.00027 -0.00030 0.00328
Se4 -0.00033 -0.00366 -0.00108
Se5 -0.00197 -0.00207 -0.00306
Se6 -0.00042 0.00086 -0.00255
Se7 -0.00061 0.00617 0.00159
Se8 0.00344 -0.00585 0.00372
Se9 0.00069 0.00398 -0.00148
Se10 -0.00465 0.00122 -0.00230
Se11 0.12434 -0.09487 -0.00046
Se12 -0.00004 0.00136 -0.00025
Sr1 -0.00045 0.00260 0.00015
Sr2 -0.00008 -0.00001 0.00035
Sr3 -0.00228 -0.00042 -0.00408
Sr4 -0.00066 0.00707 0.00336
Ba1 0.00038 0.00274 0.00079
Ba2 -0.00115 -0.00246 0.00028
Ba3 -0.00044 -0.00289 0.00104
Ba4 -0.00051 0.00077 0.00079
Ba5 0.00031 -0.01191 -0.00004
Ba6 -0.00030 -0.00790 -0.00618
Pb1 0.00267 -0.00564 0.00075
Pb2 -0.00059 -0.00125 -0.00196

O26 moved by -0.00063 -0.00457 0.01427
O1 -0.00085 0.00033 -0.00293
O2 -0.00085 0.00037 -0.00007
O3 -0.00019 0.00197 -0.00166
O4 0.02427 -0.00942 -0.00293
O5 -0.00188 0.00417 0.00176
O6 0.00039 -0.00186 0.00009
O7 0.00038 -0.00149 -0.00154
O8 -0.00291 0.00057 -0.00360
O9 -0.00077 0.00003 0.00217
O10 0.00081 0.00276 -0.00147
O11 0.00431 -0.00464 -0.00145
O12 0.00061 -0.00194 0.00014
O13 0.00082 0.00113 -0.00080
O14 -0.00141 0.00149 0.00108
O15 0.00132 -0.00224 0.00270
O16 -0.00018 0.00021 0.00306
O17 0.00075 -0.00020 -0.00233
O18 0.00003 -0.00056 0.00167
O19 -0.00584 -0.00328 0.01163
O20 0.00180 0.00186 0.00385
O21 -0.00070 -0.00050 0.00632
O22 -0.00086 0.00147 0.00186
O23 0.00099 -0.00063 0.00171
O24 0.00128 -0.00334 0.00579
O25 -0.00230 0.00129 0.00153
O26 -0.00775 0.02549 -0.07546
O27 0.00107 -0.00129 0.00094
O28 -0.00023 -0.00366 0.00214
O29 -0.03186 0.01351 -0.00216
O30 0.00450 -0.00408 0.00235
O31 0.00004 -0.00031 0.00032
O32 0.00017 0.00154 0.00058
O33 0.00066 -0.00112 -0.00077
O34 0.00099 0.00234 -0.00205
O35 0.00129 -0.00055 -0.00038
O36 -0.00295 -0.00399 0.00102
Se1 -0.00254 0.00324 0.00088
Se2 -0.00002 -0.00159 -0.00065
Se3 0.00169 -0.00189 -0.00313
Se4 0.00027 -0.00147 0.00340
Se5 -0.00109 0.00029 -0.00881
Se6 -0.00059 0.00191 -0.00688
Se7 0.00116 0.00368 0.00020
Se8 -0.00479 -0.00376 0.00107
Se9 -0.00050 0.00354 -0.00080
Se10 -0.00460 0.00205 0.00013
Se11 0.01862 -0.02409 0.05265
Se12 0.00097 -0.00141 -0.00276
Sr1 -0.00024 0.00045 0.00155
Sr2 -0.00062 -0.00024 -0.00146
Sr3 -0.00030 0.00025 -0.00160
Sr4 0.00057 -0.00157 0.00352
Ba1 0.00049 0.00231 -0.00099
Ba2 -0.00041 -0.00182 0.00207
Ba3 0.00292 0.00220 -0.00300
Ba4 -0.00042 -0.00167 -0.00208
Ba5 0.00017 -0.00097 0.00579
Ba6 -0.00031 0.00130 0.00903
Pb1 0.00473 0.00388 0.00280
Pb2 -0.00010 -0.00003 -0.00407

O26 moved by 0.00063 0.00457 -0.01427
O1 -0.00168 -0.00088 0.00432
O2 0.00102 -0.00065 -0.00101
O3 -0.00120 0.00438 -0.00027
O4 -0.02499 0.01097 0.00248
O5 0.00148 -0.00163 -0.00010
O6 -0.00011 -0.00110 0.00089
O7 -0.00057 0.00266 0.00200
O8 0.00258 0.00013 0.00585
O9 -0.00059 0.00157 0.00287
O10 -0.00061 -0.00158 0.00059
O11 -0.00064 0.00294 0.00036
O12 -0.00035 0.00110 0.00078
O13 -0.00277 -0.00005 0.00092
O14 0.00039 -0.00020 -0.00080
O15 -0.00118 0.00254 -0.00404
O16 0.00022 -0.00258 -0.00081
O17 0.00062 -0.00186 -0.00553
O18 -0.00019 0.00040 -0.00088
O19 0.00510 0.00375 -0.01133
O20 -0.00082 -0.00193 -0.00424
O21 0.00074 0.00033 -0.00268
O22 0.00032 -0.00118 -0.00162
O23 0.00288 -0.00120 -0.00221
O24 -0.00130 0.00399 -0.00511
O25 -0.00071 0.00030 0.00043
O26 0.00401 -0.02568 0.07528
O27 0.00000 0.00161 -0.00117
O28 -0.00041 -0.00412 0.00220
O29 0.03158 -0.01246 0.00018
O30 -0.00406 0.00400 -0.00265
O31 -0.00041 0.00010 -0.00273
O32 0.00055 -0.00221 -0.00030
O33 -0.00102 0.00012 0.00141
O34 -0.00268 -0.00132 0.00217
O35 0.00065 0.00021 -0.00151
O36 0.00348 0.00137 0.00055
Se1 0.00120 -0.00291 -0.00055
Se2 0.00025 -0.00361 -0.00148
Se3 0.00028 0.00145 -0.00063
Se4 0.00248 0.00120 -0.00761
Se5 -0.00197 -0.00025 0.00860
Se6 -0.00110 -0.00174 0.00326
Se7 0.00047 0.00560 0.00197
Se8 0.00564 0.00190 -0.00078
Se9 0.00035 -0.00037 0.00318
Se10 0.00207 -0.00245 -0.00045
Se11 -0.01345 0.02200 -0.04995
Se12 -0.00018 0.00149 -0.00046
Sr1 -0.00009 -0.00106 -0.00175
Sr2 0.00018 0.00040 0.00225
Sr3 0.00043 -0.00112 0.00223
Sr4 0.00010 0.00127 -0.00180
Ba1 0.00087 0.00001 0.00156
Ba2 -0.00065 0.00018 -0.00202
Ba3 -0.00104 -0.00016 0.00250
Ba4 -0.00089 -0.00004 0.00057
Ba5 0.00093 0.00205 -0.00452
Ba6 -0.00096 -0.00163 -0.00977
Pb1 -0.00308 -0.00155 -0.00230
Pb2 -0.00116 -0.00248 0.00364

O27 moved by 0.01500 -0.00002 -0.00001
O1 -0.00238 -0.00028 0.00054
O2 -0.00177 -0.00036 -0.00027
O3 -0.00032 0.00331 -0.00127
O4 0.00020 0.00075 -0.00030
O5 -0.00059 0.00145 -0.00013
O6 0.00035 -0.00159 -0.00010
O7 -0.00014 0.00096 0.00153
O8 -0.00044 0.00036 0.00024
O9 -0.00051 0.00078 0.00207
O10 0.00053 0.00066 -0.00098
O11 0.00116 -0.00087 -0.00093
O12 0.00000 -0.00048 0.00044
O13 0.00085 0.00069 0.00132
O14 0.00099 0.00003 0.00077
O15 0.00047 -0.00033 -0.00175
O16 -0.00033 -0.00013 -0.00146
O17 0.00065 -0.00202 -0.00307
O18 0.00100 -0.00011 0.00058
O19 -0.00121 0.00017 0.00054
O20 0.00391 0.00124 -0.00317
O21 0.00100 -0.00210 0.00137
O22 -0.00018 0.00171 -0.00077
O23 0.00040 0.00116 0.00142
O24 -0.00129 0.00054 0.00065
O25 -0.00041 0.00429 -0.00135
O26 0.00027 -0.00031 0.00062
O27 -0.06287 -0.01225 -0.00415
O28 0.00208 -0.01007 0.00253
O29 0.00082 0.00063 -0.00103
O30 -0.01028 -0.03716 0.01318
O31 0.00872 0.00131 -0.00073
O32 -0.00039 0.00171 0.00067
O33 -0.01134 -0.00524 -0.00157
O34 -0.00105 0.00346 -0.00155
O35 0.00592 -0.00084 0.00023
O36 0.00179 0.00011 0.00007
Se1 -0.00007 0.00001 -0.00019
Se2 -0.00039 -0.00248 -0.00035
Se3 0.00214 -0.00212 -0.00035
Se4 0.00197 -0.00097 -0.00091
Se5 0.00254 -0.00011 -0.00098
Se6 -0.00165 0.00074 -0.00081
Se7 0.00108 0.00788 -0.00139
Se8 -0.00106 0.00006 0.00176
Se9 -0.00505 0.00074 0.00318
Se10 0.06584 0.04794 -0.01578
Se11 0.00028 -0.00072 0.00142
Se12 0.00367 -0.00313 0.00009
Sr1 0.00476 0.00115 0.00091
Sr2 0.00922 -0.00004 0.00581
Sr3 -0.00050 -0.00077 0.00021
Sr4 -0.00221 -0.00105 -0.00003
Ba1 0.00154 0.00123 0.00055
Ba2 -0.00071 -0.00102 0.00147
Ba3 -0.00160 -0.00068 -0.00140
Ba4 -0.00207 -0.00143 -0.00033
Ba5 -0.00037 0.00066 -0.00149
Ba6 0.00030 0.00085 -0.00102
Pb1 0.00139 0.00133 0.00107
Pb2 -0.01468 0.00076 0.00437

O27 moved by -0.01500 0.00002 0.00001
O1 -0.00013 -0.00027 0.00085
O2 0.00190 0.00007 -0.00080
O3 -0.00109 0.00305 -0.00067
O4 -0.00049 0.00063 -0.00041
O5 0.00015 0.00110 0.00185
O6 -0.00011 -0.00136 0.00108
O7 -0.00003 0.00023 -0.00108
O8 -0.00001 0.00036 0.00197
O9 -0.00086 0.00082 0.00298
O10 -0.00031 0.00051 0.00010
O11 0.00257 -0.00085 -0.00017
O12 0.00028 -0.00032 0.00048
O13 -0.00277 0.00038 -0.00123
O14 -0.00205 0.00126 -0.00047
O15 -0.00031 0.00067 0.00041
O16 0.00038 -0.00222 0.00374
O17 0.00071 -0.00005 -0.00479
O18 -0.00116 -0.00005 0.00021
O19 0.00037 0.00022 -0.00010
O20 -0.00291 -0.00130 0.00291
O21 -0.00093 0.00198 0.00224
O22 -0.00035 -0.00150 0.00102
O23 0.00342 -0.00296 -0.00192
O24 0.00124 0.00010 0.00002
O25 -0.00263 -0.00277 0.00334
O26 -0.00134 0.00047 -0.00033
O27 0.06435 0.01465 0.00192
O28 -0.00271 0.00223 0.00180
O29 -0.00069 0.00007 -0.00085
O30 0.01054 0.03772 -0.01371
O31 -0.00898 -0.00147 -0.00173
O32 0.00115 -0.00239 -0.00040
O33 0.01100 0.00421 0.00262
O34 -0.00070 -0.00252 0.00171
O35 -0.00394 0.00052 -0.00212
O36 -0.00122 -0.00264 0.00148
Se1 -0.00132 0.00025 0.00053
Se2 0.00064 -0.00275 -0.00176
Se3 -0.00015 0.00167 -0.00344
Se4 0.00085 0.00073 -0.00333
Se5 -0.00559 0.00011 0.00073
Se6 -0.00006 -0.00058 -0.00281
Se7 0.00057 0.00141 0.00355
Se8 0.00181 -0.00193 -0.00141
Se9 0.00493 0.00236 -0.00069
Se10 -0.06918 -0.05069 0.01665
Se11 0.00216 -0.00067 0.00119
Se12 -0.00287 0.00324 -0.00327
Sr1 -0.00507 -0.00186 -0.00112
Sr2 -0.00933 0.00009 -0.00448
Sr3 0.00069 -0.00012 0.00049
Sr4 0.00291 0.00069 0.00175
Ba1 -0.00019 0.00112 0.00002
Ba2 -0.00023 -0.00053 -0.00147
Ba3 0.00356 0.00277 0.00088
Ba4 0.00076 -0.00027 -0.00120
Ba5 0.00136 0.00037 0.00277
Ba6 -0.00200 -0.00142 -0.00048
Pb1 -0.00004 0.00077 -0.00019
Pb2 0.01344 -0.00331 -0.00487

O27 moved by -0.00216 0.01484 -0.00003
O1 -0.00381 0.00285 0.00087
O2 0.00110 -0.00041 -0.00365
O3 -0.00101 0.00308 -0.00014
O4 -0.00013 0.00196 -0.00053
O5 -0.00054 0.00104 -0.00354
O6 0.00081 -0.00333 0.00033
O7 0.00030 -0.00121 0.00179
O8 -0.00037 0.00102 -0.00021
O9 -0.00055 0.00092 0.00157
O10 -0.00001 0.00105 -0.00203
O11 0.00255 -0.00025 0.00052
O12 0.00000 -0.00107 -0.00075
O13 -0.00159 0.00007 -0.00251
O14 -0.00322 0.00426 -0.00026
O15 0.00018 0.00066 -0.00043
O16 0.00201 -0.00264 -0.00142
O17 -0.00047 0.00083 -0.00534
O18 -0.00014 0.00131 0.00102
O19 -0.00017 0.00130 0.00195
O20 -0.00231 -0.00169 0.00008
O21 -0.00012 0.00047 0.00417
O22 0.00463 0.01167 -0.00240
O23 0.00300 -0.00175 0.00187
O24 0.00001 0.00269 0.00203
O25 0.00548 -0.00008 -0.00015
O26 -0.00232 0.00189 -0.00096
O27 -0.00491 -0.35495 0.18213
O28 -0.00690 0.00514 0.00238
O29 0.00019 0.00217 -0.00036
O30 -0.03023 0.01994 -0.00974
O31 -0.00095 -0.00273 0.00082
O32 0.00330 0.00894 0.00168
O33 -0.00389 -0.02350 -0.02169
O34 0.00069 0.00925 -0.00373
O35 0.00032 -0.00272 -0.00022
O36 0.00061 -0.00483 0.00129
Se1 -0.00091 0.00051 -0.00025
Se2 -0.00001 -0.00124 -0.00100
Se3 -0.00055 0.00064 0.00336
Se4 0.00326 -0.00544 0.00040
Se5 -0.00220 -0.00036 -0.00362
Se6 -0.00101 -0.00208 -0.00316
Se7 0.00301 -0.00340 0.00437
Se8 0.00063 -0.00187 0.00158
Se9 0.00086 0.00847 -0.00197
Se10 0.03809 0.33546 -0.13957
Se11 0.00268 -0.00247 0.00128
Se12 -0.00898 -0.00784 -0.00059
Sr1 0.00214 -0.00069 -0.01518
Sr2 0.00209 0.00621 0.00410
Sr3 -0.00063 -0.00062 0.00018
Sr4 -0.00167 -0.00108 -0.00281
Ba1 0.00172 -0.00108 0.00275
Ba2 -0.00330 -0.00258 0.00584
Ba3 -0.00305 -0.00296 -0.00322
Ba4 -0.00176 -0.00180 0.00233
Ba5 0.00601 0.00320 0.00727
Ba6 0.00192 -0.01188 -0.00301
Pb1 0.00125 0.00065 0.00104
Pb2 -0.00113 0.01090 -0.00455

O27 moved by 0.00216 -0.01484 0.00003
O1 0.00128 -0.00340 0.00050
O2 -0.00095 0.00016 0.00255
O3 -0.00039 0.00330 -0.00181
O4 -0.00016 -0.00057 -0.00020
O5 0.00010 0.00152 0.00517
O6 -0.00053 0.00038 0.00065
O7 -0.00049 0.00239 -0.00133
O8 -0.00008 -0.00029 0.00236
O9 -0.00082 0.00068 0.00346
O10 0.00023 0.00016 0.00111
O11 0.00116 -0.00147 -0.00164
O12 0.00027 0.00027 0.00165
O13 -0.00033 0.00098 0.00255
O14 0.00217 -0.00297 0.00057
O15 -0.00002 -0.00038 -0.00094
O16 -0.00192 0.00036 0.00357
O17 0.00183 -0.00286 -0.00249
O18 -0.00001 -0.00148 -0.00021
O19 -0.00067 -0.00092 -0.00154
O20 0.00331 0.00168 -0.00046
O21 0.00019 -0.00068 -0.00052
O22 -0.00524 -0.01161 0.00271
O23 0.00085 -0.00014 -0.00241
O24 -0.00006 -0.00208 -0.00131
O25 -0.00857 0.00170 0.00213
O26 0.00123 -0.00171 0.00123
O27 0.00422 0.33193 -0.16612
O28 0.00637 -0.01298 0.00195
O29 -0.00007 -0.00147 -0.00152
O30 0.03002 -0.01921 0.00903
O31 0.00052 0.00250 -0.00314
O32 -0.00262 -0.00979 -0.00138
O33 0.00346 0.02187 0.02221
O34 -0.00240 -0.00817 0.00383
O35 0.00159 0.00239 -0.00163
O36 -0.00002 0.00216 0.00030
Se1 -0.00047 -0.00023 0.00061
Se2 0.00024 -0.00399 -0.00111
Se3 0.00254 -0.00119 -0.00706
Se4 -0.00043 0.00516 -0.00457
Se5 -0.00090 0.00050 0.00339
Se6 -0.00071 0.00229 -0.00046
Se7 -0.00136 0.01269 -0.00226
Se8 0.00012 0.00000 -0.00111
Se9 -0.00096 -0.00524 0.00424
Se10 -0.03814 -0.31223 0.12370
Se11 -0.00022 0.00108 0.00135
Se12 0.00989 0.00802 -0.00272
Sr1 -0.00243 -0.00011 0.01484
Sr2 -0.00243 -0.00615 -0.00316
Sr3 0.00082 -0.00025 0.00056
Sr4 0.00237 0.00066 0.00450
Ba1 -0.00037 0.00342 -0.00218
Ba2 0.00228 0.00099 -0.00573
Ba3 0.00494 0.00510 0.00261
Ba4 0.00047 0.00007 -0.00386
Ba5 -0.00492 -0.00212 -0.00595
Ba6 -0.00358 0.01122 0.00148
Pb1 0.00011 0.00146 -0.00010
Pb2 -0.00032 -0.01339 0.00413

O27 moved by -0.00063 -0.00457 0.01427
O1 -0.00029 -0.00025 0.00096
O2 -0.00039 -0.00126 0.00342
O3 -0.00120 0.00360 -0.00107
O4 -0.00012 0.00014 0.00016
O5 0.00042 0.00083 0.00839
O6 -0.00222 -0.00011 0.00232
O7 0.00102 0.00296 0.00202
O8 -0.00006 -0.00016 0.00287
O9 -0.00088 0.00143 0.00475
O10 -0.00008 -0.00130 0.00244
O11 0.00151 -0.00009 0.00063
O12 0.00013 -0.00079 0.00264
O13 -0.00021 0.00100 0.00434
O14 0.00068 -0.00080 -0.00043
O15 -0.00002 0.00045 -0.00007
O16 -0.00500 -0.00357 0.00991
O17 0.00172 -0.00400 -0.00482
O18 -0.00019 -0.00062 0.00027
O19 -0.00067 0.00079 0.00167
O20 0.00344 0.00036 0.00256
O21 -0.00001 0.00080 -0.00006
O22 -0.00430 -0.00912 0.00116
O23 0.00106 0.00423 0.00004
O24 0.00036 0.00132 -0.00190
O25 -0.00592 -0.00004 0.00060
O26 0.00045 -0.00152 0.00118
O27 0.00374 0.26401 -0.21382
O28 0.00184 -0.00595 -0.00100
O29 0.00009 -0.00055 -0.00153
O30 0.02423 -0.01224 -0.00347
O31 -0.00058 0.00097 -0.00742
O32 -0.00059 -0.00311 -0.00557
O33 -0.00531 -0.02543 0.04262
O34 -0.00210 -0.00480 0.00165
O35 0.00087 0.00054 -0.00376
O36 -0.00023 0.00005 -0.00085
Se1 -0.00023 -0.00026 -0.00204
Se2 0.00178 -0.00404 -0.00261
Se3 0.00217 0.00358 -0.01070
Se4 0.00112 0.00259 -0.00418
Se5 0.00038 -0.00569 0.00108
Se6 -0.00024 0.00079 -0.00140
Se7 -0.00103 0.00771 0.00273
Se8 -0.00005 0.00041 -0.00394
Se9 0.00053 0.00025 0.00895
Se10 -0.03141 -0.21527 0.15314
Se11 0.00038 0.00057 0.00115
Se12 0.00668 0.00674 0.00461
Sr1 0.00079 -0.00902 0.00386
Sr2 0.00204 -0.00177 0.00776
Sr3 -0.00005 -0.00138 -0.00140
Sr4 0.00106 -0.00054 0.00397
Ba1 0.00001 0.00251 -0.00295
Ba2 0.00368 0.00332 -0.00764
Ba3 0.00310 0.00262 0.00301
Ba4 0.00017 0.00064 -0.00328
Ba5 -0.00711 0.00073 -0.00605
Ba6 -0.00255 0.00670 0.00183
Pb1 0.00065 0.00020 -0.00245
Pb2 0.00693 -0.00917 0.00570

O27 moved by 0.00063 0.00457 -0.01427
O1 -0.00224 -0.00029 0.00043
O2 0.00054 0.00097 -0.00451
O3 -0.00020 0.00276 -0.00085
O4 -0.00016 0.00124 -0.00087
O5 -0.00087 0.00174 -0.00670
O6 0.00251 -0.00286 -0.00134
O7 -0.00120 -0.00178 -0.00153
O8 -0.00040 0.00090 -0.00066
O9 -0.00048 0.00017 0.00029
O10 0.00031 0.00248 -0.00335
O11 0.00222 -0.00162 -0.00172
O12 0.00014 -0.00003 -0.00172
O13 -0.00167 0.00008 -0.00426
O14 -0.00175 0.00211 0.00072
O15 0.00018 -0.00014 -0.00130
O16 0.00495 0.00124 -0.00752
O17 -0.00035 0.00192 -0.00307
O18 0.00005 0.00044 0.00052
O19 -0.00017 -0.00040 -0.00123
O20 -0.00235 -0.00038 -0.00292
O21 0.00008 -0.00098 0.00367
O22 0.00371 0.00923 -0.00090
O23 0.00278 -0.00602 -0.00054
O24 -0.00041 -0.00067 0.00258
O25 0.00287 0.00162 0.00133
O26 -0.00154 0.00169 -0.00088
O27 -0.00452 -0.28301 0.22197
O28 -0.00250 -0.00176 0.00529
O29 0.00004 0.00126 -0.00034
O30 -0.02395 0.01229 0.00332
O31 0.00010 -0.00118 0.00500
O32 0.00135 0.00250 0.00581
O33 0.00520 0.02564 -0.04361
O34 0.00036 0.00579 -0.00148
O35 0.00104 -0.00088 0.00188
O36 0.00080 -0.00269 0.00246
Se1 -0.00115 0.00054 0.00237
Se2 -0.00156 -0.00116 0.00047
Se3 -0.00019 -0.00400 0.00693
Se4 0.00171 -0.00286 -0.00006
Se5 -0.00343 0.00567 -0.00134
Se6 -0.00148 -0.00060 -0.00219
Se7 0.00267 0.00155 -0.00050
Se8 0.00078 -0.00227 0.00437
Se9 -0.00058 0.00296 -0.00664
Se10 0.02987 0.23309 -0.16130
Se11 0.00207 -0.00197 0.00145
Se12 -0.00580 -0.00655 -0.00774
Sr1 -0.00107 0.00828 -0.00430
Sr2 -0.00174 0.00177 -0.00607
Sr3 0.00023 0.00048 0.00212
Sr4 -0.00038 0.00013 -0.00228
Ba1 0.00134 -0.00015 0.00353
Ba2 -0.00473 -0.00494 0.00771
Ba3 -0.00118 -0.00049 -0.00355
Ba4 -0.00147 -0.00235 0.00177
Ba5 0.00823 0.00033 0.00728
Ba6 0.00087 -0.00730 -0.00334
Pb1 0.00071 0.00187 0.00333
Pb2 -0.00820 0.00661 -0.00601

O28 moved by 0.01500 -0.00002 -0.00001
O1 -0.00286 0.00206 0.00271
O2 0.00029 -0.00033 -0.00105
O3 -0.00100 0.00477 -0.00551
O4 0.00024 0.00042 -0.00096
O5 -0.00012 0.00132 0.00049
O6 -0.00199 -0.00155 0.00068
O7 0.00245 0.00090 -0.00044
O8 -0.00119 0.00016 0.00110
O9 -0.00106 0.00105 0.00107
O10 0.00001 0.00061 -0.00051
O11 0.00324 -0.00037 0.00093
O12 0.00055 -0.00064 0.00049
O13 -0.00156 0.00055 -0.00027
O14 -0.01053 -0.04113 0.01735
O15 0.00045 0.00015 -0.00047
O16 0.00052 -0.00124 0.00119
O17 -0.01013 -0.00574 -0.00689
O18 0.00084 -0.00054 0.00098
O19 -0.00053 0.00020 -0.00061
O20 0.00051 0.00037 0.00099
O21 0.00075 0.00022 0.00175
O22 0.00120 0.00120 -0.00075
O23 0.00081 -0.00087 -0.00023
O24 -0.00018 0.00342 -0.00137
O25 0.00430 -0.00026 0.00192
O26 0.00048 0.00011 0.00029
O27 0.00291 -0.00617 0.00024
O28 -0.06814 -0.02303 0.00182
O29 0.00112 -0.00065 -0.00145
O30 0.00177 -0.00059 0.00027
O31 -0.00062 0.00195 -0.00024
O32 0.00646 0.00078 -0.00145
O33 -0.00030 -0.00166 0.00103
O34 -0.00235 0.00053 0.00048
O35 0.00288 0.00577 -0.00320
O36 0.00037 0.00069 -0.00018
Se1 -0.00211 0.00060 0.00024
Se2 0.00138 -0.00533 0.00115
Se3 0.00062 0.00012 -0.00138
Se4 0.00607 -0.00003 -0.00296
Se5 -0.00096 -0.00089 0.00100
Se6 -0.00186 0.00014 -0.00182
Se7 0.07154 0.06235 -0.02161
Se8 0.00091 -0.00108 -0.00019
Se9 0.00355 -0.00288 0.00280
Se10 -0.00102 0.00303 -0.00239
Se11 0.00050 -0.00023 0.00207
Se12 -0.00513 0.00038 0.00207
Sr1 0.01134 -0.00079 0.00624
Sr2 0.00387 0.00179 0.00162
Sr3 0.00039 -0.00015 0.00084
Sr4 -0.01202 0.00282 0.00597
Ba1 0.00058 0.00095 0.00173
Ba2 0.00037 -0.00076 0.00033
Ba3 0.00207 0.00231 -0.00051
Ba4 -0.00153 -0.00081 -0.00312
Ba5 -0.00108 0.00017 0.00120
Ba6 -0.00323 -0.00222 -0.00177
Pb1 0.00016 0.00041 0.00009
Pb2 -0.00402 -0.00238 -0.00183

O28 moved by -0.01500 0.00002 0.00001
O1 0.00034 -0.00263 -0.00133
O2 -0.00011 0.00004 -0.00006
O3 -0.00042 0.00160 0.00354
O4 -0.00053 0.00095 0.00023
O5 -0.00032 0.00123 0.00116
O6 0.00227 -0.00140 0.00026
O7 -0.00263 0.00029 0.00085
O8 0.00074 0.00056 0.00110
O9 -0.00031 0.00056 0.00392
O10 0.00021 0.00057 -0.00042
O11 0.00050 -0.00136 -0.00207
O12 -0.00027 -0.00015 0.00040
O13 -0.00035 0.00050 0.00031
O14 0.00964 0.04184 -0.01682
O15 -0.00029 0.00017 -0.00090
O16 -0.00047 -0.00111 0.00107
O17 0.01149 0.00370 -0.00132
O18 -0.00100 0.00038 -0.00019
O19 -0.00031 0.00020 0.00103
O20 0.00049 -0.00041 -0.00132
O21 -0.00068 -0.00038 0.00188
O22 -0.00171 -0.00100 0.00102
O23 0.00301 -0.00095 -0.00026
O24 0.00014 -0.00271 0.00203
O25 -0.00731 0.00185 0.00007
O26 -0.00155 0.00006 0.00000
O27 -0.00188 0.00656 -0.00046
O28 0.06689 0.01327 0.00466
O29 -0.00100 0.00134 -0.00041
O30 -0.00140 0.00056 -0.00058
O31 0.00024 -0.00215 -0.00212
O32 -0.00584 -0.00149 0.00181
O33 -0.00008 0.00069 -0.00037
O34 0.00060 0.00049 -0.00033
O35 -0.00091 -0.00603 0.00131
O36 0.00025 -0.00322 0.00175
Se1 0.00072 -0.00033 0.00016
Se2 -0.00116 0.00011 -0.00321
Se3 0.00135 -0.00057 -0.00236
Se4 -0.00325 -0.00024 -0.00126
Se5 -0.00209 0.00086 -0.00124
Se6 0.00015 0.00003 -0.00178
Se7 -0.06897 -0.05079 0.02253
Se8 -0.00016 -0.00078 0.00062
Se9 -0.00375 0.00600 -0.00048
Se10 -0.00147 -0.00346 0.00204
Se11 0.00194 -0.00116 0.00053
Se12 0.00592 -0.00022 -0.00543
Sr1 -0.01209 0.00031 -0.00708
Sr2 -0.00435 -0.00155 -0.00084
Sr3 -0.00019 -0.00074 -0.00011
Sr4 0.01285 -0.00322 -0.00430
Ba1 0.00072 0.00135 -0.00108
Ba2 -0.00137 -0.00084 -0.00024
Ba3 -0.00014 -0.00028 -0.00008
Ba4 0.00030 -0.00089 0.00164
Ba5 0.00215 0.00086 0.00011
Ba6 0.00151 0.00160 0.00022
Pb1 0.00118 0.00170 0.00082
Pb2 0.00274 -0.00017 0.00134

O28 moved by -0.00216 0.01484 -0.00003
O1 0.00022 -0.00107 0.00307
O2 0.00109 -0.00199 -0.00095
O3 0.00090 0.00153 -0.00385
O4 -0.00007 0.00065 0.00014
O5 -0.00009 0.00143 -0.00008
O6 0.00113 -0.00164 -0.00265
O7 -0.00196 -0.00057 -0.00148
O8 0.00040 0.00153 0.00318
O9 -0.00099 0.00039 -0.00179
O10 0.00001 0.00002 -0.00167
O11 0.00169 -0.00178 -0.00323
O12 0.00005 0.00030 -0.00151
O13 -0.00044 0.00102 0.00081
O14 -0.02830 0.02255 -0.01225
O15 0.00008 0.00148 -0.00076
O16 0.00009 -0.00158 0.00244
O17 -0.00257 -0.02545 -0.02436
O18 -0.00205 0.00174 -0.00093
O19 -0.00036 0.00073 -0.00122
O20 0.00046 -0.00193 0.00153
O21 0.00000 0.00171 0.00221
O22 0.00000 -0.00316 0.00062
O23 -0.00038 0.00190 -0.00003
O24 0.00160 0.00888 -0.00354
O25 -0.00201 -0.00222 0.00162
O26 -0.00073 0.00158 0.00083
O27 -0.00595 0.00929 0.00001
O28 -0.00788 -0.33267 0.17686
O29 -0.00057 0.00186 0.00212
O30 -0.00266 0.00361 -0.00045
O31 0.00319 0.00899 0.00117
O32 -0.00026 -0.00314 0.00246
O33 -0.00129 0.00152 -0.00096
O34 -0.00063 0.00307 0.00173
O35 0.00745 0.00161 -0.00118
O36 0.00512 0.01038 -0.00153
Se1 -0.00065 -0.00024 0.00279
Se2 -0.00140 -0.00199 0.00439
Se3 0.00075 0.00149 -0.00190
Se4 0.00012 -0.00028 -0.00558
Se5 0.00018 -0.00508 0.00234
Se6 0.00079 -0.00176 -0.00168
Se7 0.03888 0.31303 -0.12923
Se8 0.00022 -0.00084 -0.00041
Se9 -0.00824 -0.00644 0.00173
Se10 0.00091 -0.00819 0.00287
Se11 0.00129 -0.00273 -0.00085
Se12 0.00092 0.00646 -0.00474
Sr1 0.00131 0.00588 0.00238
Sr2 0.00243 -0.00057 -0.01418
Sr3 0.00048 -0.00046 0.00100
Sr4 0.00018 0.00940 -0.00271
Ba1 -0.00196 -0.00051 0.00611
Ba2 0.00049 -0.00322 0.00248
Ba3 0.00363 -0.01072 -0.00242
Ba4 0.00472 0.00186 0.00624
Ba5 -0.00053 -0.00080 0.00368
Ba6 -0.00467 -0.00432 -0.00348
Pb1 -0.00047 0.00105 0.00008
Pb2 -0.00363 -0.00160 -0.00531

O28 moved by 0.00216 -0.01484 0.00003
O1 -0.00275 0.00060 -0.00163
O2 -0.00095 0.00171 -0.00015
O3 -0.00234 0.00476 0.00202
O4 -0.00022 0.00075 -0.00086
O5 -0.00035 0.00114 0.00176
O6 -0.00085 -0.00135 0.00363
O7 0.00179 0.00174 0.00195
O8 -0.00085 -0.00079 -0.00096
O9 -0.00038 0.00121 0.00686
O10 0.00022 0.00117 0.00076
O11 0.00205 0.00007 0.00213
O12 0.00023 -0.00112 0.00243
O13 -0.00146 0.00004 -0.00074
O14 0.02787 -0.02208 0.01305
O15 0.00009 -0.00118 -0.00058
O16 -0.00006 -0.00078 -0.00017
O17 0.00401 0.02403 0.01660
O18 0.00192 -0.00191 0.00174
O19 -0.00048 -0.00033 0.00170
O20 0.00057 0.00190 -0.00188
O21 0.00008 -0.00188 0.00143
O22 -0.00053 0.00347 -0.00039
O23 0.00421 -0.00372 -0.00045
O24 -0.00167 -0.00830 0.00426
O25 -0.00100 0.00380 0.00032
O26 -0.00035 -0.00140 -0.00055
O27 0.00689 -0.00889 -0.00024
O28 0.00943 0.34686 -0.18891
O29 0.00070 -0.00113 -0.00402
O30 0.00302 -0.00363 0.00013
O31 -0.00349 -0.00904 -0.00356
O32 0.00108 0.00249 -0.00221
O33 0.00092 -0.00254 0.00159
O34 -0.00111 -0.00201 -0.00163
O35 -0.00544 -0.00196 -0.00072
O36 -0.00445 -0.01280 0.00304
Se1 -0.00074 0.00052 -0.00247
Se2 0.00162 -0.00314 -0.00654
Se3 0.00123 -0.00194 -0.00184
Se4 0.00276 -0.00015 0.00133
Se5 -0.00322 0.00508 -0.00264
Se6 -0.00252 0.00195 -0.00194
Se7 -0.04021 -0.32591 0.14713
Se8 0.00053 -0.00104 0.00083
Se9 0.00803 0.00952 0.00072
Se10 -0.00341 0.00776 -0.00317
Se11 0.00116 0.00131 0.00348
Se12 -0.00015 -0.00643 0.00160
Sr1 -0.00179 -0.00641 -0.00276
Sr2 -0.00290 0.00085 0.01503
Sr3 -0.00029 -0.00044 -0.00032
Sr4 0.00071 -0.00983 0.00435
Ba1 0.00332 0.00284 -0.00557
Ba2 -0.00148 0.00162 -0.00240
Ba3 -0.00173 0.01286 0.00188
Ba4 -0.00603 -0.00362 -0.00777
Ba5 0.00160 0.00186 -0.00237
Ba6 0.00301 0.00366 0.00202
Pb1 0.00182 0.00104 0.00078
Pb2 0.00234 -0.00088 0.00485

O28 moved by -0.00063 -0.00457 0.01427
O1 -0.00149 0.00518 0.00150
O2 -0.00243 0.00147 0.00138
O3 -0.00543 0.00011 0.01001
O4 -0.00048 0.00149 -0.00034
O5 -0.00044 0.00206 0.00305
O6 0.00006 -0.00283 0.00449
O7 0.00256 0.00108 0.00323
O8 -0.00009 0.00115 0.00234
O9 0.00002 0.00030 0.01044
O10 0.00012 0.00022 0.00168
O11 0.00222 -0.00006 0.00363
O12 -0.00011 -0.00229 0.00338
O13 -0.00117 0.00096 0.00109
O14 0.02308 -0.01392 -0.00244
O15 0.00034 -0.00084 0.00012
O16 -0.00086 -0.00042 0.00082
O17 -0.00525 -0.02365 0.03882
O18 0.00125 -0.00176 0.00158
O19 -0.00052 -0.00033 0.00243
O20 0.00191 0.00255 0.00113
O21 0.00013 -0.00099 0.00150
O22 -0.00077 0.00146 -0.00125
O23 0.00269 -0.00109 -0.00021
O24 -0.00135 -0.00530 0.00224
O25 -0.00150 0.00231 -0.00089
O26 -0.00060 -0.00056 -0.00017
O27 0.00266 -0.00187 -0.00321
O28 0.00814 0.28772 -0.23168
O29 0.00023 0.00002 -0.00366
O30 0.00169 -0.00146 -0.00088
O31 -0.00148 -0.00268 -0.00719
O32 0.00115 0.00083 -0.00530
O33 0.00086 -0.00357 -0.00066
O34 -0.00028 0.00178 -0.00247
O35 -0.00366 -0.00345 -0.00226
O36 -0.00370 -0.01049 0.00159
Se1 -0.00068 0.00139 -0.00428
Se2 0.00097 0.00236 -0.01064
Se3 0.00265 -0.00209 -0.00342
Se4 0.00288 -0.00626 -0.00035
Se5 -0.00177 0.00273 -0.00258
Se6 -0.00189 0.00180 -0.00232
Se7 -0.03507 -0.23747 0.17379
Se8 0.00063 -0.00118 -0.00160
Se9 0.00562 0.00889 0.00758
Se10 -0.00325 0.00291 0.00152
Se11 0.00177 -0.00021 0.00275
Se12 0.00131 -0.00151 0.00494
Sr1 0.00194 -0.00241 0.00758
Sr2 0.00110 -0.00870 0.00283
Sr3 0.00021 -0.00130 -0.00206
Sr4 0.00790 -0.00703 0.00608
Ba1 0.00457 0.00525 -0.00765
Ba2 -0.00111 0.00062 -0.00314
Ba3 -0.00067 0.00850 0.00229
Ba4 -0.00818 -0.00082 -0.00805
Ba5 0.00143 0.00214 -0.00176
Ba6 0.00117 0.00157 0.00255
Pb1 0.00037 -0.00001 -0.00206
Pb2 0.00061 -0.00230 0.00415

O28 moved by 0.00063 0.00457 -0.01427
O1 -0.00105 -0.00575 -0.00010
O2 0.00256 -0.00173 -0.00249
O3 0.00411 0.00624 -0.01211
O4 0.00020 -0.00011 -0.00038
O5 0.00000 0.00050 -0.00139
O6 0.00022 -0.00012 -0.00352
O7 -0.00280 0.00009 -0.00278
O8 -0.00036 -0.00042 -0.00014
O9 -0.00138 0.00130 -0.00543
O10 0.00011 0.00100 -0.00260
O11 0.00150 -0.00169 -0.00476
O12 0.00039 0.00150 -0.00247
O13 -0.00074 0.00009 -0.00105
O14 -0.02398 0.01508 0.00255
O15 -0.00017 0.00115 -0.00149
O16 0.00090 -0.00191 0.00141
O17 0.00632 0.02047 -0.04511
O18 -0.00139 0.00160 -0.00080
O19 -0.00032 0.00071 -0.00201
O20 -0.00090 -0.00259 -0.00151
O21 -0.00006 0.00081 0.00212
O22 0.00025 -0.00115 0.00146
O23 0.00114 -0.00073 -0.00028
O24 0.00130 0.00596 -0.00158
O25 -0.00150 -0.00072 0.00285
O26 -0.00048 0.00073 0.00046
O27 -0.00158 0.00212 0.00302
O28 -0.00642 -0.27517 0.22647
O29 -0.00010 0.00070 0.00180
O30 -0.00131 0.00142 0.00058
O31 0.00109 0.00240 0.00486
O32 -0.00031 -0.00150 0.00562
O33 -0.00123 0.00260 0.00135
O34 -0.00146 -0.00077 0.00262
O35 0.00564 0.00313 0.00043
O36 0.00436 0.00803 -0.00003
Se1 -0.00069 -0.00112 0.00465
Se2 -0.00074 -0.00762 0.00856
Se3 -0.00066 0.00161 -0.00030
Se4 -0.00005 0.00600 -0.00386
Se5 -0.00128 -0.00273 0.00234
Se6 0.00017 -0.00162 -0.00126
Se7 0.03516 0.22752 -0.16252
Se8 0.00012 -0.00070 0.00205
Se9 -0.00585 -0.00582 -0.00532
Se10 0.00077 -0.00330 -0.00193
Se11 0.00068 -0.00120 -0.00015
Se12 -0.00058 0.00156 -0.00811
Sr1 -0.00308 0.00199 -0.00865
Sr2 -0.00159 0.00893 -0.00186
Sr3 -0.00003 0.00044 0.00279
Sr4 -0.00713 0.00665 -0.00452
Ba1 -0.00316 -0.00287 0.00825
Ba2 0.00012 -0.00223 0.00321
Ba3 0.00258 -0.00643 -0.00286
Ba4 0.00682 -0.00091 0.00660
Ba5 -0.00036 -0.00111 0.00305
Ba6 -0.00286 -0.00223 -0.00408
Pb1 0.00098 0.00213 0.00296
Pb2 -0.00187 -0.00019 -0.00460

O29 moved by 0.01500 -0.00002 -0.00001
O1 0.00614 0.00033 0.00085
O2 0.00089 -0.00016 -0.00032
O3 -0.00080 0.00205 -0.00024
O4 -0.01136 -0.00472 -0.00791
O5 0.00083 0.00086 -0.00021
O6 0.00050 -0.00134 0.00065
O7 -0.00058 0.00022 0.00023
O8 0.00093 0.00143 0.00327
O9 -0.00063 0.00087 0.00303
O10 -0.00066 0.00092 -0.00019
O11 0.00174 -0.00055 -0.00040
O12 -0.00004 -0.00060 0.00038
O13 -0.00164 0.00091 0.00184
O14 0.00554 -0.00360 -0.00456
O15 -0.00041 -0.00035 0.00009
O16 0.00016 -0.00101 0.00100
O17 0.00195 -0.00157 -0.00509
O18 -0.00188 -0.00007 -0.00043
O19 0.00026 0.00007 -0.00008
O20 -0.00009 -0.00004 0.00025
O21 -0.00210 -0.00111 0.00519
O22 -0.00065 0.00084 0.00173
O23 0.00487 -0.00051 -0.00194
O24 0.00285 -0.00158 0.00329
O25 -0.00348 0.00143 0.00085
O26 -0.00277 -0.02109 -0.04037
O27 0.00128 0.00040 0.00002
O28 0.00074 -0.00437 0.00224
O29 -0.08618 0.01259 0.02657
O30 0.00213 -0.00252 0.00002
O31 -0.00065 0.00096 -0.00134
O32 0.00252 0.00552 0.00377
O33 0.00064 -0.00047 -0.00027
O34 0.00404 0.00132 -0.00021
O35 0.00035 -0.00061 -0.00107
O36 -0.00055 0.00008 0.00065
Se1 -0.00018 0.00046 0.00024
Se2 0.00003 -0.00222 -0.00177
Se3 0.00074 -0.00017 -0.00141
Se4 -0.00234 -0.00272 -0.00603
Se5 -0.00315 0.00274 -0.00064
Se6 0.00091 -0.00049 -0.00383
Se7 -0.00395 0.00607 0.00147
Se8 0.00279 -0.00146 -0.00105
Se9 0.00013 0.00056 0.00119
Se10 -0.00381 0.00027 0.00030
Se11 0.06040 0.01431 0.02643
Se12 0.00209 -0.00170 -0.00432
Sr1 -0.00158 -0.00043 0.00054
Sr2 -0.00098 -0.00023 0.00024
Sr3 0.00025 0.00039 -0.00035
Sr4 0.00668 -0.00339 0.00162
Ba1 -0.00003 0.00092 -0.00036
Ba2 -0.00266 -0.00255 -0.00079
Ba3 0.01054 0.00633 -0.00469
Ba4 0.00049 -0.00067 -0.00053
Ba5 0.00115 0.00336 0.00094
Ba6 0.01005 -0.00172 0.00011
Pb1 -0.00184 -0.00125 0.00173
Pb2 0.00042 -0.00091 -0.00032

O29 moved by -0.01500 0.00002 0.00001
O1 -0.00876 -0.00088 0.00046
O2 -0.00075 -0.00011 -0.00076
O3 -0.00058 0.00432 -0.00171
O4 0.01098 0.00588 0.00751
O5 -0.00127 0.00170 0.00190
O6 -0.00022 -0.00161 0.00033
O7 0.00039 0.00094 0.00022
O8 -0.00134 -0.00075 -0.00116
O9 -0.00074 0.00072 0.00202
O10 0.00089 0.00028 -0.00071
O11 0.00196 -0.00117 -0.00071
O12 0.00031 -0.00023 0.00054
O13 -0.00027 0.00017 -0.00175
O14 -0.00663 0.00497 0.00494
O15 0.00055 0.00064 -0.00141
O16 -0.00012 -0.00134 0.00127
O17 -0.00058 -0.00047 -0.00273
O18 0.00174 -0.00009 0.00126
O19 -0.00110 0.00032 0.00058
O20 0.00110 0.00003 -0.00056
O21 0.00215 0.00092 -0.00151
O22 0.00012 -0.00055 -0.00147
O23 -0.00103 -0.00133 0.00148
O24 -0.00286 0.00218 -0.00250
O25 0.00045 0.00017 0.00111
O26 0.00187 0.02082 0.03999
O27 -0.00022 -0.00007 -0.00025
O28 -0.00138 -0.00338 0.00210
O29 0.08519 -0.01169 -0.03131
O30 -0.00175 0.00243 -0.00034
O31 0.00028 -0.00119 -0.00108
O32 -0.00178 -0.00612 -0.00344
O33 -0.00101 -0.00053 0.00090
O34 -0.00583 -0.00031 0.00029
O35 0.00159 0.00026 -0.00082
O36 0.00116 -0.00265 0.00090
Se1 -0.00116 -0.00013 0.00010
Se2 0.00019 -0.00300 -0.00035
Se3 0.00124 -0.00029 -0.00235
Se4 0.00509 0.00249 0.00198
Se5 0.00011 -0.00268 0.00031
Se6 -0.00262 0.00069 0.00016
Se7 0.00558 0.00317 0.00067
Se8 -0.00201 -0.00044 0.00143
Se9 -0.00027 0.00261 0.00121
Se10 0.00129 -0.00065 -0.00062
Se11 -0.05790 -0.01485 -0.02156
Se12 -0.00128 0.00176 0.00107
Sr1 0.00125 -0.00021 -0.00072
Sr2 0.00053 0.00039 0.00052
Sr3 -0.00014 -0.00125 0.00098
Sr4 -0.00594 0.00305 0.00014
Ba1 0.00140 0.00141 0.00091
Ba2 0.00161 0.00095 0.00088
Ba3 -0.00885 -0.00454 0.00449
Ba4 -0.00180 -0.00106 -0.00101
Ba5 -0.00006 -0.00235 0.00038
Ba6 -0.01041 0.00090 -0.00120
Pb1 0.00329 0.00337 -0.00084
Pb2 -0.00168 -0.00159 -0.00014

O29 moved by -0.00216 0.01484 -0.00003
O1 -0.00388 -0.00218 -0.00073
O2 -0.00035 0.00063 0.00056
O3 -0.00186 0.00520 -0.00376
O4 -0.00319 -0.02191 -0.03366
O5 -0.00064 0.00200 0.00299
O6 -0.00061 -0.00016 0.00034
O7 0.00108 0.00186 -0.00300
O8 0.00049 -0.00216 -0.00085
O9 -0.00065 0.00084 0.00192
O10 -0.00003 0.00178 0.00080
O11 0.00254 -0.00214 -0.00127
O12 0.00018 -0.00001 0.00025
O13 -0.00090 0.00064 0.00209
O14 -0.00864 0.00157 0.00567
O15 0.00046 -0.00001 -0.00127
O16 0.00004 -0.00091 0.00180
O17 -0.00026 0.00021 -0.00160
O18 0.00023 -0.00102 -0.00011
O19 -0.00113 -0.00055 0.00079
O20 0.00047 0.00105 0.00172
O21 -0.00061 -0.00035 -0.00113
O22 0.00029 -0.00150 0.00193
O23 0.00286 -0.00013 -0.00116
O24 0.00034 -0.00045 -0.00014
O25 -0.00171 0.00296 0.00333
O26 -0.01715 0.00227 0.01820
O27 0.00070 0.00201 -0.00047
O28 -0.00148 -0.00248 0.00220
O29 0.02432 -0.12334 -0.09832
O30 -0.00085 0.00079 -0.00072
O31 -0.00066 0.00093 -0.00142
O32 0.00611 0.00400 0.00501
O33 -0.00027 0.00033 -0.00001
O34 -0.00100 -0.00240 0.00037
O35 -0.00244 0.00641 -0.00071
O36 0.00173 0.00559 -0.00011
Se1 -0.00130 0.00081 0.00275
Se2 0.00052 -0.00538 0.00049
Se3 0.00133 -0.00110 -0.00394
Se4 0.00249 0.00646 0.00115
Se5 -0.00238 -0.00004 -0.00022
Se6 -0.00152 0.00123 -0.00069
Se7 0.00466 0.00332 0.00005
Se8 0.00113 -0.00181 -0.00311
Se9 0.00328 -0.00396 0.00356
Se10 -0.00059 -0.00158 0.00040
Se11 0.00139 0.10516 0.11602
Se12 0.00049 -0.00072 -0.00638
Sr1 -0.00071 -0.00192 0.00112
Sr2 -0.00069 -0.00159 -0.00064
Sr3 0.00066 0.00090 0.00133
Sr4 -0.00159 0.00759 0.00101
Ba1 0.00070 0.00185 -0.00034
Ba2 -0.00300 -0.00286 -0.00062
Ba3 0.00590 0.01160 -0.00572
Ba4 -0.00058 -0.00129 -0.00318
Ba5 0.00168 -0.00484 0.00068
Ba6 -0.00798 0.00731 -0.00093
Pb1 0.00264 0.00529 -0.00141
Pb2 -0.00008 -0.00380 -0.00089

O29 moved by 0.00216 -0.01484 0.00003
O1 0.00131 0.00161 0.00211
O2 0.00050 -0.00090 -0.00164
O3 0.00044 0.00117 0.00177
O4 0.00305 0.02335 0.03281
O5 0.00020 0.00057 -0.00129
O6 0.00087 -0.00279 0.00063
O7 -0.00124 -0.00068 0.00339
O8 -0.00094 0.00287 0.00303
O9 -0.00071 0.00076 0.00310
O10 0.00025 -0.00057 -0.00170
O11 0.00119 0.00040 0.00015
O12 0.00009 -0.00080 0.00066
O13 -0.00102 0.00043 -0.00202
O14 0.00748 -0.00027 -0.00530
O15 -0.00031 0.00030 -0.00007
O16 0.00000 -0.00143 0.00047
O17 0.00162 -0.00225 -0.00622
O18 -0.00036 0.00084 0.00092
O19 0.00029 0.00094 -0.00033
O20 0.00054 -0.00106 -0.00203
O21 0.00068 0.00018 0.00476
O22 -0.00080 0.00175 -0.00167
O23 0.00098 -0.00168 0.00068
O24 -0.00040 0.00109 0.00082
O25 -0.00128 -0.00135 -0.00133
O26 0.01610 -0.00198 -0.01830
O27 0.00036 -0.00165 0.00024
O28 0.00080 -0.00531 0.00215
O29 -0.02375 0.12110 0.09861
O30 0.00122 -0.00081 0.00040
O31 0.00028 -0.00113 -0.00095
O32 -0.00528 -0.00464 -0.00467
O33 -0.00011 -0.00131 0.00066
O34 -0.00075 0.00340 -0.00024
O35 0.00434 -0.00661 -0.00115
O36 -0.00117 -0.00826 0.00165
Se1 -0.00009 -0.00049 -0.00235
Se2 -0.00029 0.00013 -0.00257
Se3 0.00065 0.00063 0.00017
Se4 0.00035 -0.00670 -0.00534
Se5 -0.00067 0.00003 -0.00006
Se6 -0.00020 -0.00103 -0.00292
Se7 -0.00298 0.00596 0.00208
Se8 -0.00037 -0.00008 0.00350
Se9 -0.00337 0.00709 -0.00122
Se10 -0.00190 0.00115 -0.00074
Se11 0.00104 -0.10567 -0.11532
Se12 0.00028 0.00081 0.00311
Sr1 0.00038 0.00131 -0.00131
Sr2 0.00025 0.00173 0.00140
Sr3 -0.00051 -0.00177 -0.00065
Sr4 0.00188 -0.00622 0.00067
Ba1 0.00066 0.00050 0.00092
Ba2 0.00197 0.00123 0.00068
Ba3 -0.00417 -0.00954 0.00537
Ba4 -0.00073 -0.00043 0.00164
Ba5 -0.00060 0.00581 0.00064
Ba6 0.00638 -0.00781 -0.00049
Pb1 -0.00124 -0.00318 0.00227
Pb2 -0.00120 0.00125 0.00041

O29 moved by -0.00063 -0.00457 0.01427
O1 -0.00128 0.00021 -0.00171
O2 -0.00064 0.00052 0.00089
O3 0.00033 0.00151 -0.00150
O4 -0.00019 -0.01305 0.04573
O5 -0.00099 0.00279 0.00379
O6 0.00070 -0.00148 0.00056
O7 -0.00075 -0.00059 -0.00081
O8 0.00140 -0.00005 -0.00191
O9 -0.00026 0.00025 0.00381
O10 0.00009 0.00192 0.00119
O11 0.00059 -0.00234 0.00016
O12 -0.00096 -0.00283 0.00209
O13 -0.00078 0.00216 0.00345
O14 -0.01014 0.00771 0.00348
O15 -0.00124 -0.00407 0.00575
O16 -0.00033 -0.00205 0.00312
O17 -0.00049 0.00084 -0.00066
O18 0.00057 -0.00020 0.00501
O19 -0.00116 -0.00017 0.00561
O20 0.00049 0.00130 0.00387
O21 0.00354 -0.00262 0.01253
O22 0.00127 0.00257 0.00237
O23 -0.00084 -0.00321 0.00477
O24 -0.00202 -0.00126 0.00392
O25 -0.00243 0.00179 0.00112
O26 -0.02500 0.01204 -0.00095
O27 0.00033 0.00012 -0.00045
O28 -0.00056 -0.00141 0.00032
O29 0.02687 -0.04979 -0.34388
O30 -0.00026 -0.00145 -0.00157
O31 0.00053 -0.00297 -0.00253
O32 0.00170 0.00260 -0.00174
O33 -0.00080 -0.00117 -0.00232
O34 -0.00112 0.00356 -0.00541
O35 0.00239 -0.00096 -0.00194
O36 0.00074 -0.00261 -0.00354
Se1 0.00185 0.00578 -0.00164
Se2 -0.00054 -0.00157 -0.00195
Se3 0.00179 -0.00044 -0.00525
Se4 0.00138 -0.00470 0.00496
Se5 0.00056 0.00112 -0.00558
Se6 -0.00064 0.00257 -0.01229
Se7 0.00541 0.00045 0.00151
Se8 0.00154 -0.00337 -0.00527
Se9 -0.00130 0.00324 0.00302
Se10 -0.00074 0.00091 0.00206
Se11 0.00668 0.06611 0.27780
Se12 0.00001 -0.00365 -0.00229
Sr1 0.00055 0.00013 0.00265
Sr2 -0.00064 0.00006 -0.00196
Sr3 -0.00511 0.00183 -0.00793
Sr4 0.00116 -0.00985 0.01099
Ba1 0.00090 0.00104 -0.00283
Ba2 -0.00298 -0.00335 0.00131
Ba3 -0.00195 -0.00191 0.00430
Ba4 -0.00076 -0.00292 -0.00515
Ba5 0.00125 -0.00395 0.00318
Ba6 -0.00508 -0.00006 0.00596
Pb1 0.00813 0.00405 -0.00620
Pb2 -0.00079 0.00084 -0.00205

O29 moved by 0.00063 0.00457 -0.01427
O1 -0.00119 -0.00076 0.00312
O2 0.00079 -0.00079 -0.00198
O3 -0.00172 0.00483 -0.00041
O4 -0.00005 0.01472 -0.04843
O5 0.00055 -0.00023 -0.00211
O6 -0.00042 -0.00148 0.00042
O7 0.00056 0.00176 0.00132
O8 -0.00183 0.00079 0.00416
O9 -0.00111 0.00136 0.00124
O10 0.00013 -0.00074 -0.00209
O11 0.00315 0.00063 -0.00125
O12 0.00125 0.00205 -0.00117
O13 -0.00114 -0.00112 -0.00340
O14 0.00900 -0.00634 -0.00320
O15 0.00142 0.00435 -0.00709
O16 0.00037 -0.00030 -0.00086
O17 0.00184 -0.00289 -0.00719
O18 -0.00071 0.00004 -0.00420
O19 0.00030 0.00057 -0.00514
O20 0.00053 -0.00133 -0.00421
O21 -0.00340 0.00239 -0.00881
O22 -0.00177 -0.00225 -0.00214
O23 0.00463 0.00137 -0.00522
O24 0.00193 0.00194 -0.00325
O25 -0.00057 -0.00021 0.00082
O26 0.02408 -0.01204 0.00136
O27 0.00073 0.00020 0.00021
O28 -0.00009 -0.00637 0.00400
O29 -0.02732 0.06007 0.36401
O30 0.00063 0.00143 0.00125
O31 -0.00090 0.00271 0.00010
O32 -0.00099 -0.00332 0.00195
O33 0.00042 0.00017 0.00297
O34 -0.00058 -0.00252 0.00552
O35 -0.00044 0.00058 0.00004
O36 -0.00015 0.00003 0.00509
Se1 -0.00326 -0.00556 0.00194
Se2 0.00077 -0.00364 -0.00019
Se3 0.00019 -0.00002 0.00150
Se4 0.00136 0.00438 -0.00923
Se5 -0.00358 -0.00114 0.00530
Se6 -0.00108 -0.00239 0.00865
Se7 -0.00378 0.00882 0.00068
Se8 -0.00078 0.00152 0.00569
Se9 0.00114 -0.00006 -0.00060
Se10 -0.00175 -0.00132 -0.00239
Se11 -0.00315 -0.07672 -0.29610
Se12 0.00075 0.00370 -0.00088
Sr1 -0.00088 -0.00072 -0.00286
Sr2 0.00019 0.00011 0.00275
Sr3 0.00535 -0.00271 0.00863
Sr4 -0.00051 0.00968 -0.00918
Ba1 0.00045 0.00129 0.00341
Ba2 0.00197 0.00172 -0.00126
Ba3 0.00328 0.00345 -0.00429
Ba4 -0.00055 0.00118 0.00363
Ba5 -0.00016 0.00497 -0.00189
Ba6 0.00341 -0.00061 -0.00741
Pb1 -0.00683 -0.00192 0.00704
Pb2 -0.00050 -0.00332 0.00162

O30 moved by 0.01500 -0.00002 -0.00001
O1 -0.00313 -0.00130 0.00078
O2 -0.00141 0.00045 -0.00068
O3 0.00031 0.00313 -0.00101
O4 0.00066 -0.00099 0.00019
O5 -0.00205 0.00128 0.00075
O6 0.00415 -0.00280 -0.00138
O7 -0.00205 0.00047 -0.00106
O8 -0.00046 0.00067 -0.00030
O9 0.00025 0.00041 0.00139
O10 0.00201 0.00097 -0.00115
O11 0.00104 -0.00144 -0.00154
O12 -0.00095 0.00090 0.00055
O13 0.00203 -0.00015 -0.00052
O14 0.00013 0.00050 0.00053
O15 0.00024 -0.00043 -0.00281
O16 -0.00346 -0.00019 -0.00003
O17 0.00116 -0.00139 -0.00319
O18 0.00315 -0.00135 -0.00021
O19 -0.00116 0.00035 0.00124
O20 0.00679 0.00330 -0.00803
O21 0.00448 -0.00400 -0.00682
O22 -0.00189 -0.00290 -0.00011
O23 0.00065 0.00080 0.00303
O24 -0.00155 0.00137 0.00012
O25 -0.00569 0.00413 0.00229
O26 0.00316 -0.00362 0.00362
O27 -0.01005 -0.03202 0.01466
O28 0.00125 -0.00655 0.00298
O29 0.00202 -0.00041 -0.00156
O30 -0.39082 0.13530 0.01911
O31 0.00770 -0.00194 -0.00057
O32 -0.00076 -0.00410 0.00083
O33 -0.00257 -0.01784 -0.03138
O34 -0.00079 0.00577 -0.00170
O35 0.01204 0.00385 0.00054
O36 0.00693 -0.00090 0.00108
Se1 -0.00015 -0.00004 0.00162
Se2 -0.00307 -0.00190 -0.00055
Se3 0.00230 -0.00187 -0.00138
Se4 0.00227 -0.00193 -0.00002
Se5 0.00279 -0.00178 -0.00057
Se6 -0.00188 0.00218 0.00283
Se7 0.00071 0.00678 -0.00037
Se8 -0.00109 0.00153 0.00459
Se9 -0.01262 0.00437 0.00307
Se10 0.38749 -0.08701 -0.00355
Se11 -0.00334 0.00181 0.00109
Se12 0.00603 0.00542 -0.00280
Sr1 -0.00140 0.00893 0.00300
Sr2 -0.00523 0.00174 -0.00666
Sr3 -0.00140 -0.00016 0.00033
Sr4 -0.00001 -0.00031 0.00082
Ba1 0.00131 0.00163 0.00094
Ba2 -0.00494 -0.00519 0.00616
Ba3 -0.00591 -0.00339 -0.00272
Ba4 -0.00092 -0.00183 -0.00127
Ba5 0.00588 -0.00243 -0.00329
Ba6 0.00243 0.00743 -0.00061
Pb1 0.00299 0.00224 0.00061
Pb2 -0.00366 -0.01551 0.00906

O30 moved by -0.01500 0.00002 0.00001
O1 0.00060 0.00072 0.00061
O2 0.00155 -0.00073 -0.00041
O3 -0.00171 0.00322 -0.00093
O4 -0.00095 0.00236 -0.00090
O5 0.00161 0.00129 0.00094
O6 -0.00386 -0.00017 0.00234
O7 0.00186 0.00070 0.00151
O8 0.00001 0.00007 0.00252
O9 -0.00162 0.00119 0.00363
O10 -0.00177 0.00021 0.00026
O11 0.00269 -0.00029 0.00042
O12 0.00123 -0.00171 0.00035
O13 -0.00395 0.00122 0.00057
O14 -0.00120 0.00079 -0.00023
O15 -0.00008 0.00074 0.00146
O16 0.00353 -0.00214 0.00232
O17 0.00020 -0.00068 -0.00466
O18 -0.00330 0.00119 0.00102
O19 0.00030 0.00002 -0.00087
O20 -0.00581 -0.00335 0.00772
O21 -0.00442 0.00390 0.01053
O22 0.00135 0.00311 0.00033
O23 0.00311 -0.00260 -0.00350
O24 0.00147 -0.00074 0.00051
O25 0.00269 -0.00257 -0.00033
O26 -0.00419 0.00381 -0.00334
O27 0.01076 0.03186 -0.01464
O28 -0.00191 -0.00126 0.00138
O29 -0.00186 0.00112 -0.00031
O30 0.36112 -0.12158 -0.01768
O31 -0.00796 0.00170 -0.00175
O32 0.00151 0.00336 -0.00055
O33 0.00205 0.01660 0.03147
O34 -0.00103 -0.00482 0.00188
O35 -0.01013 -0.00429 -0.00244
O36 -0.00633 -0.00170 0.00045
Se1 -0.00124 0.00033 -0.00127
Se2 0.00329 -0.00330 -0.00154
Se3 -0.00031 0.00142 -0.00238
Se4 0.00055 0.00169 -0.00423
Se5 -0.00572 0.00176 0.00041
Se6 0.00014 -0.00198 -0.00640
Se7 0.00095 0.00253 0.00253
Se8 0.00184 -0.00339 -0.00418
Se9 0.01239 -0.00112 -0.00070
Se10 -0.35907 0.07381 0.00168
Se11 0.00577 -0.00321 0.00152
Se12 -0.00522 -0.00525 -0.00042
Sr1 0.00107 -0.00948 -0.00320
Sr2 0.00478 -0.00158 0.00740
Sr3 0.00161 -0.00072 0.00039
Sr4 0.00069 -0.00004 0.00087
Ba1 0.00004 0.00074 -0.00033
Ba2 0.00394 0.00355 -0.00605
Ba3 0.00786 0.00539 0.00212
Ba4 -0.00039 0.00012 -0.00024
Ba5 -0.00488 0.00339 0.00444
Ba6 -0.00421 -0.00797 -0.00090
Pb1 -0.00166 -0.00014 0.00029
Pb2 0.00221 0.01293 -0.00948

O30 moved by -0.00216 0.01484 -0.00003
O1 -0.00019 0.00185 -0.00115
O2 0.00045 0.00042 -0.00070
O3 -0.00082 0.00469 -0.00116
O4 -0.00065 0.00269 -0.00157
O5 0.00010 0.00036 0.00044
O6 -0.00210 -0.00030 0.00178
O7 0.00060 0.00206 0.00192
O8 -0.00002 -0.00028 -0.00050
O9 -0.00088 0.00169 0.00363
O10 0.00029 0.00043 -0.00063
O11 0.00134 0.00015 0.00009
O12 0.00027 0.00006 0.00092
O13 -0.00084 -0.00091 -0.00072
O14 -0.00091 0.00202 0.00031
O15 -0.00015 -0.00219 -0.00019
O16 -0.00020 -0.00143 -0.00022
O17 0.00085 0.00053 -0.00339
O18 -0.00165 0.00098 0.00164
O19 0.00013 0.00051 0.00171
O20 0.00200 0.00142 -0.00448
O21 -0.00415 -0.00009 0.00995
O22 -0.00032 0.00416 0.00158
O23 0.00396 -0.00335 -0.00085
O24 0.00173 -0.00092 0.00448
O25 -0.00241 0.00256 0.00109
O26 -0.00478 0.00106 -0.00463
O27 -0.03443 0.01866 -0.01189
O28 -0.00111 0.00004 0.00166
O29 -0.00269 0.00091 -0.00232
O30 0.17713 -0.14851 -0.01211
O31 0.00013 -0.00164 -0.00011
O32 -0.00011 0.00702 0.00134
O33 -0.02032 0.00120 0.01613
O34 0.00329 0.00196 -0.00198
O35 0.00319 -0.00035 -0.00088
O36 -0.00165 -0.00435 0.00075
Se1 -0.00027 -0.00118 -0.00119
Se2 0.00156 -0.00415 -0.00156
Se3 0.00055 -0.00100 -0.00112
Se4 0.00065 -0.00253 0.00056
Se5 -0.00458 0.00491 -0.00364
Se6 -0.00014 0.00015 -0.00694
Se7 0.00059 0.00067 0.00157
Se8 0.00082 0.00114 0.00314
Se9 0.00167 0.00510 0.00017
Se10 -0.12439 0.09396 0.00160
Se11 0.00462 -0.00212 0.00343
Se12 0.00017 -0.00678 -0.00247
Sr1 0.00084 -0.00757 -0.00262
Sr2 0.00215 0.00006 0.00483
Sr3 -0.00005 -0.00036 0.00040
Sr4 0.00063 -0.00310 0.00059
Ba1 0.00054 -0.00046 -0.00125
Ba2 0.00089 0.00314 -0.00128
Ba3 0.00160 0.00271 -0.00053
Ba4 -0.00035 -0.00243 -0.00125
Ba5 0.00001 0.00811 0.00607
Ba6 -0.00061 0.01211 -0.00008
Pb1 0.00064 0.00104 0.00218
Pb2 -0.00263 0.00543 -0.00053

O30 moved by 0.00216 -0.01484 0.00003
O1 -0.00231 -0.00238 0.00249
O2 -0.00031 -0.00069 -0.00039
O3 -0.00058 0.00170 -0.00079
O4 0.00035 -0.00128 0.00083
O5 -0.00054 0.00218 0.00124
O6 0.00236 -0.00264 -0.00079
O7 -0.00078 -0.00086 -0.00147
O8 -0.00043 0.00099 0.00267
O9 -0.00049 -0.00008 0.00141
O10 -0.00005 0.00075 -0.00027
O11 0.00238 -0.00186 -0.00119
O12 0.00001 -0.00084 0.00001
O13 -0.00107 0.00195 0.00077
O14 -0.00014 -0.00072 0.00000
O15 0.00031 0.00248 -0.00116
O16 0.00023 -0.00091 0.00246
O17 0.00052 -0.00257 -0.00445
O18 0.00148 -0.00114 -0.00083
O19 -0.00098 -0.00013 -0.00128
O20 -0.00096 -0.00144 0.00409
O21 0.00414 -0.00008 -0.00621
O22 -0.00022 -0.00384 -0.00130
O23 -0.00012 0.00151 0.00034
O24 -0.00175 0.00152 -0.00372
O25 -0.00064 -0.00092 0.00088
O26 0.00364 -0.00088 0.00482
O27 0.03670 -0.01889 0.01202
O28 0.00047 -0.00779 0.00267
O29 0.00277 -0.00020 0.00042
O30 -0.18431 0.14785 0.01161
O31 -0.00053 0.00144 -0.00229
O32 0.00083 -0.00755 -0.00101
O33 0.02032 -0.00197 -0.01556
O34 -0.00497 -0.00095 0.00209
O35 -0.00127 0.00005 -0.00099
O36 0.00220 0.00172 0.00084
Se1 -0.00112 0.00143 0.00154
Se2 -0.00131 -0.00110 -0.00055
Se3 0.00144 0.00052 -0.00263
Se4 0.00214 0.00225 -0.00474
Se5 0.00154 -0.00481 0.00333
Se6 -0.00157 0.00003 0.00329
Se7 0.00105 0.00857 0.00058
Se8 -0.00006 -0.00297 -0.00269
Se9 -0.00178 -0.00195 0.00219
Se10 0.12820 -0.09523 -0.00228
Se11 -0.00212 0.00071 -0.00078
Se12 0.00065 0.00677 -0.00080
Sr1 -0.00117 0.00686 0.00243
Sr2 -0.00259 0.00006 -0.00403
Sr3 0.00024 -0.00053 0.00033
Sr4 0.00008 0.00268 0.00110
Ba1 0.00081 0.00279 0.00180
Ba2 -0.00187 -0.00467 0.00131
Ba3 0.00036 -0.00054 -0.00002
Ba4 -0.00095 0.00069 -0.00028
Ba5 0.00104 -0.00693 -0.00473
Ba6 -0.00123 -0.01123 -0.00136
Pb1 0.00071 0.00106 -0.00124
Pb2 0.00123 -0.00800 0.00026

O30 moved by -0.00063 -0.00457 0.01427
O1 -0.00095 -0.00065 0.00126
O2 0.00019 -0.00062 0.00073
O3 -0.00061 0.00341 -0.00100
O4 0.00039 -0.00076 0.00070
O5 -0.00093 0.00087 0.00533
O6 -0.00078 -0.00063 0.00144
O7 -0.00027 0.00246 0.00068
O8 0.00000 0.00015 0.00263
O9 -0.00062 0.00163 0.00412
O10 0.00139 -0.00307 0.00500
O11 0.00107 -0.00036 0.00000
O12 -0.00045 0.00091 0.00219
O13 -0.00192 0.00083 0.00199
O14 -0.00029 0.00027 -0.00025
O15 -0.00012 0.00157 0.00126
O16 0.00128 -0.00356 0.00448
O17 0.00059 -0.00180 -0.00429
O18 -0.00101 0.00043 0.00086
O19 0.00091 0.00211 0.00429
O20 -0.00501 -0.00356 0.01138
O21 -0.00166 0.00283 0.00275
O22 0.00022 -0.00137 -0.00021
O23 0.00373 -0.00033 -0.00113
O24 0.00070 0.00250 -0.00071
O25 0.00100 -0.00300 0.00007
O26 0.00371 -0.00393 0.00264
O27 0.02537 -0.01011 -0.00296
O28 0.00018 -0.00508 0.00147
O29 0.00090 -0.00026 -0.00201
O30 -0.00435 0.02575 -0.07529
O31 -0.00299 0.00013 -0.00595
O32 0.00085 -0.00240 -0.00162
O33 -0.03170 0.01232 -0.00078
O34 -0.00406 -0.00217 0.00031
O35 0.00139 0.00044 -0.00457
O36 0.00210 0.00052 -0.00131
Se1 -0.00012 -0.00131 -0.00098
Se2 0.00048 -0.00357 -0.00194
Se3 0.00123 0.00160 -0.00693
Se4 0.00099 0.00182 -0.00410
Se5 -0.00678 -0.00283 0.00086
Se6 -0.00015 -0.00159 -0.00305
Se7 0.00069 0.00564 0.00150
Se8 0.00083 -0.00069 -0.00852
Se9 -0.00114 0.00025 0.00670
Se10 0.01342 -0.02291 0.05108
Se11 -0.00209 0.00154 0.00158
Se12 -0.00150 0.00309 -0.00089
Sr1 0.00008 -0.00178 0.00254
Sr2 -0.00056 0.00076 -0.00148
Sr3 -0.00031 -0.00077 -0.00150
Sr4 0.00026 0.00055 0.00249
Ba1 0.00091 0.00035 -0.00103
Ba2 0.00149 0.00041 -0.00275
Ba3 0.00110 0.00006 0.00178
Ba4 -0.00085 0.00031 -0.00202
Ba5 0.00066 0.00184 0.00965
Ba6 -0.00123 -0.00184 0.00440
Pb1 0.00121 0.00227 -0.00341
Pb2 0.00312 0.00133 0.00253

O30 moved by 0.00063 0.00457 -0.01427
O1 -0.00158 0.00011 0.00013
O2 -0.00003 0.00034 -0.00183
O3 -0.00080 0.00295 -0.00094
O4 -0.00068 0.00215 -0.00142
O5 0.00051 0.00169 -0.00368
O6 0.00101 -0.00232 -0.00045
O7 0.00011 -0.00129 -0.00020
O8 -0.00045 0.00057 -0.00042
O9 -0.00076 -0.00003 0.00092
O10 -0.00119 0.00426 -0.00590
O11 0.00266 -0.00135 -0.00110
O12 0.00074 -0.00174 -0.00129
O13 -0.00003 0.00025 -0.00193
O14 -0.00078 0.00103 0.00055
O15 0.00028 -0.00122 -0.00261
O16 -0.00121 0.00122 -0.00226
O17 0.00077 -0.00026 -0.00358
O18 0.00086 -0.00059 -0.00008
O19 -0.00171 -0.00168 -0.00380
O20 0.00593 0.00347 -0.01158
O21 0.00170 -0.00298 0.00089
O22 -0.00073 0.00167 0.00044
O23 0.00014 -0.00150 0.00059
O24 -0.00072 -0.00184 0.00136
O25 -0.00395 0.00457 0.00188
O26 -0.00485 0.00415 -0.00236
O27 -0.02389 0.01028 0.00246
O28 -0.00084 -0.00268 0.00287
O29 -0.00078 0.00098 0.00016
O30 0.00738 -0.02542 0.07545
O31 0.00250 -0.00031 0.00350
O32 -0.00009 0.00174 0.00192
O33 0.03174 -0.01365 0.00155
O34 0.00237 0.00319 -0.00017
O35 0.00056 -0.00078 0.00268
O36 -0.00157 -0.00313 0.00291
Se1 -0.00127 0.00159 0.00132
Se2 -0.00021 -0.00165 -0.00018
Se3 0.00072 -0.00205 0.00321
Se4 0.00185 -0.00210 -0.00012
Se5 0.00364 0.00283 -0.00100
Se6 -0.00156 0.00175 -0.00053
Se7 0.00097 0.00362 0.00067
Se8 -0.00006 -0.00123 0.00888
Se9 0.00108 0.00292 -0.00432
Se10 -0.01864 0.02318 -0.05152
Se11 0.00457 -0.00296 0.00101
Se12 0.00224 -0.00307 -0.00233
Sr1 -0.00039 0.00107 -0.00278
Sr2 0.00017 -0.00062 0.00235
Sr3 0.00049 -0.00012 0.00221
Sr4 0.00042 -0.00095 -0.00081
Ba1 0.00045 0.00198 0.00162
Ba2 -0.00247 -0.00195 0.00276
Ba3 0.00086 0.00207 -0.00231
Ba4 -0.00046 -0.00200 0.00053
Ba5 0.00001 -0.00109 -0.00914
Ba6 -0.00047 0.00118 -0.00590
Pb1 0.00015 -0.00018 0.00430
Pb2 -0.00469 -0.00409 -0.00258

O31 moved by 0.01500 -0.00002 -0.00001
O1 -0.00077 -0.00008 0.00113
O2 0.00392 -0.00085 -0.00181
O3 -0.00167 0.00367 -0.00071
O4 -0.00037 0.00050 -0.00024
O5 -0.00018 0.00087 0.00259
O6 -0.00037 -0.00104 0.00313
O7 0.00092 0.00009 -0.00091
O8 0.00001 0.00051 0.00176
O9 -0.00114 0.00089 0.00314
O10 -0.00041 -0.00003 0.00042
O11 0.00260 -0.00078 -0.00043
O12 0.00023 -0.00050 0.00048
O13 -0.00287 0.00073 -0.00077
O14 -0.00142 -0.00010 -0.00003
O15 -0.00048 0.00069 0.00024
O16 0.00594 -0.00608 0.00965
O17 0.00040 -0.00005 -0.00470
O18 -0.00191 0.00019 -0.00005
O19 0.00104 -0.00008 -0.00095
O20 -0.00147 -0.00043 0.00427
O21 0.00065 0.00405 0.00424
O22 0.00052 -0.00037 0.00042
O23 0.00840 -0.00520 -0.00468
O24 0.00135 0.00037 0.00015
O25 0.00030 -0.00440 0.00008
O26 -0.00079 0.00025 0.00043
O27 0.00932 0.00071 0.00005
O28 -0.00074 -0.00056 0.00185
O29 -0.00041 -0.00019 -0.00037
O30 0.00797 0.00146 -0.00226
O31 -0.08215 0.00883 0.04339
O32 0.00141 -0.00051 -0.00091
O33 0.00098 0.00037 0.00233
O34 -0.00074 -0.00050 0.00089
O35 -0.00103 -0.02042 -0.04210
O36 -0.01043 -0.00679 -0.01045
Se1 -0.00079 0.00033 0.00064
Se2 0.00275 -0.00342 -0.00285
Se3 0.00006 0.00589 -0.00493
Se4 0.00131 0.00024 -0.00298
Se5 -0.00718 0.00066 0.00033
Se6 0.00103 -0.00109 -0.00361
Se7 0.00116 0.00312 0.00206
Se8 0.00253 -0.00197 -0.00213
Se9 0.06271 0.01351 0.01523
Se10 -0.00732 -0.00121 -0.00381
Se11 0.00156 -0.00053 0.00069
Se12 -0.00367 0.00137 -0.00089
Sr1 -0.00284 -0.00244 -0.00111
Sr2 0.00852 0.00420 -0.00215
Sr3 0.00096 -0.00047 0.00067
Sr4 0.00132 0.00267 0.00121
Ba1 -0.00032 0.00116 0.00011
Ba2 -0.00065 0.00039 -0.00148
Ba3 0.00593 0.00087 0.00045
Ba4 0.00047 0.00006 -0.00080
Ba5 -0.00077 -0.00069 0.00118
Ba6 -0.00195 -0.00027 -0.00025
Pb1 0.00001 0.00012 -0.00063
Pb2 -0.00144 0.00226 -0.00421

O31 moved by -0.01500 0.00002 0.00001
O1 -0.00175 -0.00047 0.00026
O2 -0.00375 0.00052 0.00075
O3 0.00026 0.00271 -0.00121
O4 0.00007 0.00086 -0.00047
O5 -0.00027 0.00168 -0.00085
O6 0.00064 -0.00190 -0.00210
O7 -0.00111 0.00109 0.00139
O8 -0.00045 0.00021 0.00044
O9 -0.00023 0.00073 0.00193
O10 0.00062 0.00119 -0.00128
O11 0.00112 -0.00093 -0.00067
O12 0.00004 -0.00031 0.00045
O13 0.00097 0.00033 0.00086
O14 0.00035 0.00138 0.00032
O15 0.00063 -0.00036 -0.00159
O16 -0.00580 0.00365 -0.00720
O17 0.00097 -0.00203 -0.00319
O18 0.00175 -0.00035 0.00084
O19 -0.00187 0.00049 0.00143
O20 0.00247 0.00039 -0.00457
O21 -0.00059 -0.00417 -0.00060
O22 -0.00104 0.00062 -0.00018
O23 -0.00458 0.00346 0.00426
O24 -0.00138 0.00032 0.00053
O25 -0.00333 0.00592 0.00185
O26 -0.00032 -0.00009 -0.00013
O27 -0.00838 -0.00039 -0.00037
O28 0.00013 -0.00715 0.00246
O29 0.00052 0.00088 -0.00150
O30 -0.00770 -0.00148 0.00187
O31 0.08120 -0.00865 -0.04846
O32 -0.00066 -0.00017 0.00119
O33 -0.00129 -0.00142 -0.00175
O34 -0.00098 0.00152 -0.00076
O35 0.00318 0.01957 0.03945
O36 0.01082 0.00393 0.01230
Se1 -0.00058 -0.00006 -0.00031
Se2 -0.00248 -0.00183 0.00069
Se3 0.00194 -0.00624 0.00109
Se4 0.00151 -0.00051 -0.00123
Se5 0.00410 -0.00072 -0.00062
Se6 -0.00273 0.00124 0.00001
Se7 0.00050 0.00614 0.00014
Se8 -0.00178 0.00013 0.00249
Se9 -0.06281 -0.00956 -0.01060
Se10 0.00476 0.00080 0.00366
Se11 0.00092 -0.00081 0.00190
Se12 0.00444 -0.00123 -0.00234
Sr1 0.00244 0.00180 0.00091
Sr2 -0.00931 -0.00440 0.00344
Sr3 -0.00078 -0.00044 0.00002
Sr4 -0.00060 -0.00310 0.00049
Ba1 0.00166 0.00118 0.00045
Ba2 -0.00044 -0.00194 0.00147
Ba3 -0.00401 0.00123 -0.00093
Ba4 -0.00176 -0.00177 -0.00071
Ba5 0.00195 0.00174 0.00008
Ba6 0.00028 -0.00037 -0.00124
Pb1 0.00136 0.00196 0.00149
Pb2 0.00119 -0.00482 0.00398

O31 moved by -0.00216 0.01484 -0.00003
O1 -0.00180 0.00102 0.00072
O2 0.00055 0.00063 -0.00140
O3 -0.00076 0.00425 0.00017
O4 -0.00011 0.00137 -0.00072
O5 -0.00049 0.00084 0.00028
O6 0.00039 -0.00136 0.00257
O7 -0.00078 0.00156 0.00230
O8 -0.00011 0.00053 0.00067
O9 -0.00068 0.00179 0.00413
O10 0.00042 0.00058 -0.00122
O11 0.00135 -0.00012 0.00022
O12 0.00006 -0.00019 0.00095
O13 -0.00029 -0.00040 -0.00019
O14 -0.00410 0.00727 0.00016
O15 0.00067 -0.00193 0.00063
O16 -0.00070 -0.00086 -0.00053
O17 0.00039 0.00007 -0.00461
O18 0.00052 0.00117 0.00265
O19 -0.00140 0.00107 0.00237
O20 -0.00069 -0.00094 -0.00529
O21 0.00523 0.00244 0.00610
O22 0.00001 0.00151 -0.00009
O23 -0.00486 0.00003 0.00418
O24 -0.00177 0.00121 0.00108
O25 -0.00230 0.00073 0.00040
O26 -0.00021 -0.00054 -0.00030
O27 0.00063 -0.00234 0.00027
O28 0.00175 0.00488 0.00261
O29 0.00121 0.00162 -0.00357
O30 -0.00276 -0.00205 -0.00028
O31 0.02007 -0.11113 -0.08797
O32 0.00041 0.00037 0.00000
O33 0.00073 -0.00299 -0.00112
O34 -0.00186 0.00242 -0.00240
O35 -0.01361 0.00246 0.01816
O36 -0.00169 -0.02055 -0.03063
Se1 -0.00035 -0.00075 -0.00168
Se2 0.00078 -0.00333 -0.00395
Se3 0.00025 -0.00090 -0.00107
Se4 0.00159 -0.00309 -0.00080
Se5 0.00219 -0.00050 -0.00138
Se6 -0.00131 0.00031 -0.00586
Se7 0.00467 -0.00143 0.00403
Se8 -0.00099 0.00056 0.00162
Se9 -0.00260 0.09309 0.10073
Se10 0.00047 0.00582 0.00242
Se11 0.00076 -0.00039 0.00344
Se12 0.00068 -0.00133 -0.00126
Sr1 -0.00243 -0.00181 -0.00095
Sr2 0.00466 0.01003 -0.00470
Sr3 0.00016 -0.00082 -0.00160
Sr4 0.00148 -0.00513 0.00073
Ba1 0.00022 -0.00036 -0.00053
Ba2 0.00009 0.00052 0.00120
Ba3 -0.00146 0.00673 -0.00111
Ba4 -0.00017 -0.00278 -0.00103
Ba5 0.00130 0.00322 -0.00056
Ba6 -0.00127 -0.00168 0.00008
Pb1 0.00077 0.00163 -0.00015
Pb2 -0.00289 0.00797 0.00203

O31 moved by 0.00216 -0.01484 0.00003
O1 -0.00074 -0.00156 0.00066
O2 -0.00041 -0.00089 0.00031
O3 -0.00065 0.00213 -0.00209
O4 -0.00018 0.00001 0.00000
O5 0.00006 0.00171 0.00138
O6 -0.00012 -0.00158 -0.00156
O7 0.00059 -0.00037 -0.00182
O8 -0.00034 0.00019 0.00151
O9 -0.00069 -0.00017 0.00093
O10 -0.00020 0.00060 0.00032
O11 0.00237 -0.00159 -0.00132
O12 0.00021 -0.00061 -0.00003
O13 -0.00162 0.00144 0.00025
O14 0.00301 -0.00584 0.00014
O15 -0.00050 0.00222 -0.00197
O16 0.00070 -0.00147 0.00273
O17 0.00096 -0.00211 -0.00321
O18 -0.00064 -0.00133 -0.00182
O19 0.00055 -0.00067 -0.00189
O20 0.00173 0.00090 0.00498
O21 -0.00508 -0.00259 -0.00243
O22 -0.00054 -0.00122 0.00033
O23 0.00861 -0.00185 -0.00460
O24 0.00168 -0.00058 -0.00037
O25 -0.00072 0.00090 0.00156
O26 -0.00087 0.00069 0.00058
O27 0.00043 0.00266 -0.00050
O28 -0.00246 -0.01278 0.00165
O29 -0.00106 -0.00090 0.00164
O30 0.00310 0.00199 -0.00004
O31 -0.02009 0.10830 0.08687
O32 0.00033 -0.00102 0.00031
O33 -0.00109 0.00198 0.00176
O34 0.00010 -0.00140 0.00249
O35 0.01561 -0.00267 -0.02051
O36 0.00242 0.01793 0.03203
Se1 -0.00103 0.00101 0.00201
Se2 -0.00053 -0.00191 0.00180
Se3 0.00173 0.00040 -0.00266
Se4 0.00124 0.00278 -0.00337
Se5 -0.00521 0.00053 0.00108
Se6 -0.00044 -0.00012 0.00221
Se7 -0.00296 0.01068 -0.00192
Se8 0.00174 -0.00239 -0.00119
Se9 0.00247 -0.08877 -0.09919
Se10 -0.00296 -0.00618 -0.00275
Se11 0.00169 -0.00097 -0.00078
Se12 0.00013 0.00138 -0.00197
Sr1 0.00207 0.00115 0.00074
Sr2 -0.00527 -0.00984 0.00567
Sr3 0.00003 -0.00007 0.00228
Sr4 -0.00079 0.00467 0.00098
Ba1 0.00114 0.00268 0.00109
Ba2 -0.00113 -0.00208 -0.00116
Ba3 0.00305 -0.00339 0.00049
Ba4 -0.00115 0.00104 -0.00051
Ba5 -0.00018 -0.00216 0.00182
Ba6 -0.00039 0.00106 -0.00158
Pb1 0.00060 0.00048 0.00105
Pb2 0.00164 -0.01044 -0.00238

O31 moved by -0.00063 -0.00457 0.01427
O1 -0.00060 -0.00010 0.00100
O2 -0.00185 -0.00268 0.00404
O3 -0.00060 0.00480 0.00054
O4 -0.00096 -0.00084 0.00104
O5 -0.00001 0.00128 0.00514
O6 0.00062 -0.00012 0.00439
O7 -0.00130 0.00217 0.00313
O8 0.00034 -0.00001 0.00233
O9 -0.00046 0.00233 0.00631
O10 -0.00131 -0.00402 0.00588
O11 0.00079 0.00017 0.00059
O12 -0.00034 -0.00114 0.00221
O13 -0.00123 0.00063 0.00418
O14 0.00061 -0.00036 -0.00083
O15 0.00127 0.00132 0.00065
O16 -0.00093 -0.00314 0.00533
O17 0.00086 -0.00440 -0.00570
O18 -0.00093 0.00074 0.00043
O19 -0.00167 0.00185 0.00380
O20 0.00763 -0.00288 0.01538
O21 0.00109 0.00249 0.00063
O22 -0.00025 -0.00026 -0.00009
O23 -0.00698 0.00637 0.00255
O24 0.00026 0.00316 -0.00116
O25 -0.00188 -0.00182 -0.00110
O26 -0.00196 -0.00145 0.00117
O27 0.00025 0.00286 -0.00581
O28 -0.00004 -0.00446 -0.00318
O29 -0.00037 -0.00023 -0.00156
O30 0.00101 0.00160 -0.00427
O31 0.04348 -0.04107 -0.35706
O32 -0.00002 -0.00085 -0.00215
O33 0.00155 -0.00137 -0.00282
O34 -0.00007 -0.00076 -0.00017
O35 -0.02560 0.01317 -0.00432
O36 -0.00423 -0.01899 0.04218
Se1 0.00046 -0.00021 -0.00287
Se2 0.00135 -0.00498 -0.00664
Se3 0.00260 0.00152 -0.00666
Se4 0.00068 0.00045 -0.00283
Se5 0.00253 -0.00478 -0.00013
Se6 -0.00093 -0.00236 -0.00291
Se7 0.00004 0.00691 0.00339
Se8 0.00176 0.00041 -0.01043
Se9 0.00123 0.06271 0.29106
Se10 -0.00200 -0.00460 0.00719
Se11 0.00309 0.00325 -0.00022
Se12 0.00005 0.00171 0.00026
Sr1 -0.00309 -0.00317 0.00111
Sr2 -0.00460 -0.00375 0.00707
Sr3 -0.00004 -0.00286 -0.00329
Sr4 0.00129 -0.00531 0.00309
Ba1 0.00017 0.00138 -0.00215
Ba2 -0.00551 0.00193 -0.00803
Ba3 0.00138 -0.00731 0.00922
Ba4 -0.00095 0.00164 -0.00200
Ba5 0.00758 0.00241 -0.00512
Ba6 -0.00001 0.00011 0.00149
Pb1 0.00097 0.00053 -0.00294
Pb2 -0.01431 0.00041 0.00966

O31 moved by 0.00063 0.00457 -0.01427
O1 -0.00193 -0.00045 0.00039
O2 0.00194 0.00238 -0.00511
O3 -0.00080 0.00155 -0.00247
O4 0.00068 0.00225 -0.00175
O5 -0.00044 0.00129 -0.00349
O6 -0.00036 -0.00286 -0.00344
O7 0.00112 -0.00099 -0.00267
O8 -0.00080 0.00074 -0.00011
O9 -0.00091 -0.00073 -0.00129
O10 0.00154 0.00518 -0.00678
O11 0.00294 -0.00189 -0.00170
O12 0.00062 0.00033 -0.00130
O13 -0.00068 0.00043 -0.00412
O14 -0.00167 0.00162 0.00112
O15 -0.00109 -0.00097 -0.00202
O16 0.00090 0.00086 -0.00315
O17 0.00050 0.00230 -0.00219
O18 0.00079 -0.00091 0.00034
O19 0.00082 -0.00145 -0.00336
O20 -0.00647 0.00273 -0.01550
O21 -0.00104 -0.00269 0.00292
O22 -0.00028 0.00053 0.00032
O23 0.01073 -0.00813 -0.00306
O24 -0.00030 -0.00250 0.00183
O25 -0.00112 0.00343 0.00308
O26 0.00089 0.00163 -0.00087
O27 0.00089 -0.00251 0.00557
O28 -0.00060 -0.00323 0.00750
O29 0.00049 0.00094 -0.00026
O30 -0.00056 -0.00163 0.00397
O31 -0.04480 0.05002 0.37817
O32 0.00077 0.00019 0.00246
O33 -0.00190 0.00038 0.00354
O34 -0.00168 0.00176 0.00034
O35 0.02779 -0.01369 0.00262
O36 0.00498 0.01676 -0.04241
Se1 -0.00186 0.00048 0.00322
Se2 -0.00112 -0.00021 0.00455
Se3 -0.00060 -0.00205 0.00295
Se4 0.00215 -0.00071 -0.00140
Se5 -0.00559 0.00478 -0.00010
Se6 -0.00082 0.00251 -0.00064
Se7 0.00160 0.00235 -0.00116
Se8 -0.00100 -0.00229 0.01086
Se9 0.00003 -0.06824 -0.31181
Se10 -0.00062 0.00420 -0.00761
Se11 -0.00067 -0.00471 0.00279
Se12 0.00074 -0.00164 -0.00349
Sr1 0.00276 0.00254 -0.00135
Sr2 0.00328 0.00323 -0.00545
Sr3 0.00024 0.00195 0.00401
Sr4 -0.00059 0.00492 -0.00141
Ba1 0.00119 0.00098 0.00274
Ba2 0.00458 -0.00352 0.00812
Ba3 0.00050 0.00959 -0.00971
Ba4 -0.00037 -0.00334 0.00052
Ba5 -0.00658 -0.00134 0.00640
Ba6 -0.00167 -0.00071 -0.00303
Pb1 0.00037 0.00155 0.00384
Pb2 0.01306 -0.00304 -0.00995

O32 moved by 0.01500 -0.00002 -0.00001
O1 0.00377 -0.00455 -0.00387
O2 -0.00054 0.00017 0.00135
O3 0.00182 0.00169 0.00143
O4 -0.00020 0.00108 0.00092
O5 -0.00065 0.00128 0.00111
O6 0.00282 -0.00103 -0.00111
O7 -0.00158 -0.00071 0.00566
O8 0.00079 -0.00019 -0.00032
O9 -0.00035 0.00057 0.00250
O10 0.00034 0.00080 -0.00063
O11 -0.00017 -0.00065 -0.00139
O12 -0.00036 -0.00104 0.00125
O13 -0.00012 0.00047 0.00007
O14 0.00698 0.00106 0.00003
O15 -0.00003 0.00017 -0.00107
O16 -0.00090 -0.00059 0.00130
O17 0.00128 0.00012 -0.00157
O18 0.00011 0.00010 0.00053
O19 -0.00049 0.00028 0.00062
O20 0.00158 -0.00067 -0.00157
O21 -0.00012 -0.00126 0.00199
O22 -0.01038 -0.00400 -0.01252
O23 0.00216 -0.00075 -0.00008
O24 -0.00016 -0.00069 0.00106
O25 -0.00023 -0.02239 -0.04080
O26 -0.00248 0.00049 -0.00001
O27 -0.00026 0.00301 -0.00023
O28 0.00589 -0.00366 0.00331
O29 0.00222 0.00638 0.00250
O30 -0.00094 -0.00066 0.00009
O31 0.00085 0.00009 -0.00149
O32 -0.08607 0.00812 0.04210
O33 -0.00067 0.00061 -0.00001
O34 -0.00005 -0.00015 0.00009
O35 0.00310 -0.00214 -0.00101
O36 0.00101 -0.00123 0.00095
Se1 0.00140 -0.00082 -0.00208
Se2 -0.00148 -0.00051 -0.00155
Se3 0.00316 -0.00080 -0.00320
Se4 -0.00278 0.00132 -0.00153
Se5 -0.00141 0.00034 -0.00071
Se6 -0.00093 0.00005 -0.00167
Se7 -0.00368 0.00401 -0.00399
Se8 0.00020 -0.00090 0.00105
Se9 -0.00268 0.00150 0.00145
Se10 -0.00048 -0.00160 0.00033
Se11 0.00287 -0.00204 -0.00127
Se12 0.06046 0.01301 0.01658
Sr1 0.01153 0.00519 -0.00453
Sr2 -0.00227 -0.00180 -0.00068
Sr3 -0.00069 -0.00062 -0.00001
Sr4 0.00414 -0.00007 -0.00077
Ba1 0.00141 0.00206 -0.00026
Ba2 -0.00132 -0.00105 0.00007
Ba3 -0.00053 0.00112 0.00007
Ba4 -0.00287 -0.00233 0.00032
Ba5 0.00120 0.00113 0.00066
Ba6 0.00509 -0.00268 -0.00035
Pb1 0.00214 0.00115 0.00121
Pb2 -0.00047 0.00424 -0.00029

O32 moved by -0.01500 0.00002 0.00001
O1 -0.00627 0.00393 0.00518
O2 0.00069 -0.00046 -0.00249
O3 -0.00325 0.00472 -0.00345
O4 -0.00009 0.00029 -0.00165
O5 0.00021 0.00127 0.00053
O6 -0.00254 -0.00190 0.00205
O7 0.00142 0.00190 -0.00525
O8 -0.00125 0.00090 0.00249
O9 -0.00103 0.00103 0.00249
O10 -0.00011 0.00040 -0.00030
O11 0.00389 -0.00108 0.00026
O12 0.00065 0.00027 -0.00038
O13 -0.00179 0.00059 -0.00003
O14 -0.00796 0.00024 0.00033
O15 0.00020 0.00017 -0.00031
O16 0.00095 -0.00177 0.00094
O17 0.00003 -0.00212 -0.00620
O18 -0.00024 -0.00026 0.00026
O19 -0.00036 0.00013 -0.00019
O20 -0.00055 0.00064 0.00122
O21 0.00020 0.00110 0.00164
O22 0.01005 0.00448 0.01254
O23 0.00167 -0.00107 -0.00040
O24 0.00010 0.00133 -0.00037
O25 -0.00305 0.02452 0.04350
O26 0.00142 -0.00033 0.00030
O27 0.00128 -0.00272 0.00002
O28 -0.00641 -0.00411 0.00108
O29 -0.00208 -0.00574 -0.00440
O30 0.00132 0.00064 -0.00040
O31 -0.00122 -0.00029 -0.00088
O32 0.08775 -0.00909 -0.03878
O33 0.00030 -0.00159 0.00070
O34 -0.00170 0.00114 0.00005
O35 -0.00116 0.00185 -0.00085
O36 -0.00042 -0.00136 0.00063
Se1 -0.00279 0.00107 0.00249
Se2 0.00170 -0.00476 -0.00050
Se3 -0.00121 0.00037 -0.00050
Se4 0.00563 -0.00156 -0.00266
Se5 -0.00163 -0.00034 0.00045
Se6 -0.00082 0.00008 -0.00191
Se7 0.00538 0.00524 0.00599
Se8 0.00054 -0.00097 -0.00061
Se9 0.00256 0.00164 0.00091
Se10 -0.00202 0.00120 -0.00070
Se11 -0.00044 0.00067 0.00389
Se12 -0.05966 -0.01384 -0.02231
Sr1 -0.01154 -0.00543 0.00383
Sr2 0.00188 0.00198 0.00145
Sr3 0.00087 -0.00026 0.00075
Sr4 -0.00479 -0.00021 0.00209
Ba1 0.00002 0.00026 0.00091
Ba2 0.00033 -0.00053 0.00003
Ba3 0.00243 0.00099 -0.00065
Ba4 0.00148 0.00060 -0.00180
Ba5 -0.00014 -0.00010 0.00064
Ba6 -0.00680 0.00206 -0.00125
Pb1 -0.00078 0.00096 -0.00027
Pb2 -0.00083 -0.00673 -0.00017

O32 moved by -0.00216 0.01484 -0.00003
O1 -0.00716 0.00068 0.00545
O2 0.00041 -0.00009 0.00157
O3 -0.00076 0.00230 -0.00115
O4 0.00022 -0.00110 0.00136
O5 -0.00019 0.00239 0.00255
O6 0.00105 -0.00103 -0.00039
O7 -0.00119 -0.00020 -0.00541
O8 -0.00086 0.00133 0.00319
O9 -0.00102 0.00028 0.00240
O10 0.00001 0.00076 0.00010
O11 0.00265 -0.00189 -0.00084
O12 0.00046 -0.00043 -0.00042
O13 -0.00147 0.00135 0.00096
O14 -0.00285 -0.00127 -0.00081
O15 0.00020 0.00061 -0.00055
O16 -0.00013 0.00002 0.00245
O17 0.00182 -0.00373 -0.00561
O18 0.00016 -0.00071 -0.00003
O19 -0.00042 0.00027 0.00010
O20 -0.00015 0.00102 0.00211
O21 0.00100 0.00187 -0.00067
O22 -0.00247 -0.02064 -0.03094
O23 0.00136 0.00045 -0.00021
O24 -0.00095 0.00233 -0.00216
O25 -0.01765 0.00505 0.02161
O26 -0.00039 0.00146 0.00255
O27 0.00271 0.00948 0.00022
O28 -0.00009 -0.00657 0.00243
O29 0.00548 0.00463 0.00354
O30 -0.00332 0.00675 -0.00034
O31 -0.00050 0.00053 -0.00148
O32 0.02088 -0.11584 -0.09378
O33 -0.00047 0.00056 -0.00048
O34 -0.00245 0.00172 0.00070
O35 -0.00040 0.00066 -0.00154
O36 0.00048 0.00045 0.00039
Se1 -0.00194 0.00179 0.00152
Se2 -0.00049 -0.00211 -0.00089
Se3 0.00164 -0.00097 -0.00504
Se4 0.00445 -0.00079 -0.00331
Se5 -0.00136 -0.00310 0.00096
Se6 -0.00115 0.00052 -0.00021
Se7 0.00203 0.01096 0.00400
Se8 0.00070 -0.00190 -0.00196
Se9 0.00063 0.00022 0.00184
Se10 0.00270 -0.00624 0.00288
Se11 0.00095 -0.00114 -0.00319
Se12 -0.00110 0.09645 0.10532
Sr1 0.00443 0.01008 -0.00496
Sr2 -0.00264 -0.00151 -0.00063
Sr3 0.00018 -0.00002 -0.00029
Sr4 -0.00389 0.00759 0.00130
Ba1 0.00104 0.00255 0.00126
Ba2 -0.00103 -0.00241 -0.00079
Ba3 0.00056 -0.00075 0.00080
Ba4 0.00038 0.00199 -0.00209
Ba5 0.00106 -0.00151 0.00058
Ba6 -0.00284 0.00463 -0.00119
Pb1 0.00054 0.00082 -0.00234
Pb2 0.00110 -0.00860 -0.00043

O32 moved by 0.00216 -0.01484 0.00003
O1 0.00470 -0.00123 -0.00413
O2 -0.00026 -0.00019 -0.00269
O3 -0.00063 0.00407 -0.00078
O4 -0.00051 0.00250 -0.00210
O5 -0.00025 0.00016 -0.00091
O6 -0.00078 -0.00194 0.00136
O7 0.00100 0.00138 0.00585
O8 0.00041 -0.00061 -0.00102
O9 -0.00036 0.00132 0.00263
O10 0.00021 0.00043 -0.00102
O11 0.00107 0.00019 -0.00028
O12 -0.00018 -0.00036 0.00131
O13 -0.00043 -0.00030 -0.00092
O14 0.00183 0.00260 0.00112
O15 -0.00003 -0.00030 -0.00082
O16 0.00017 -0.00238 -0.00021
O17 -0.00046 0.00169 -0.00223
O18 -0.00030 0.00056 0.00083
O19 -0.00042 0.00013 0.00036
O20 0.00117 -0.00106 -0.00247
O21 -0.00095 -0.00207 0.00435
O22 0.00179 0.02089 0.03134
O23 0.00248 -0.00228 -0.00027
O24 0.00092 -0.00170 0.00290
O25 0.01459 -0.00361 -0.01923
O26 -0.00073 -0.00130 -0.00231
O27 -0.00159 -0.00902 -0.00037
O28 -0.00057 -0.00120 0.00191
O29 -0.00543 -0.00394 -0.00545
O30 0.00372 -0.00692 0.00003
O31 0.00013 -0.00076 -0.00091
O32 -0.02052 0.11779 0.09247
O33 0.00011 -0.00157 0.00111
O34 0.00075 -0.00070 -0.00059
O35 0.00235 -0.00101 -0.00032
O36 0.00010 -0.00308 0.00119
Se1 0.00056 -0.00155 -0.00116
Se2 0.00073 -0.00310 -0.00121
Se3 0.00032 0.00053 0.00134
Se4 -0.00164 0.00049 -0.00087
Se5 -0.00169 0.00313 -0.00125
Se6 -0.00058 -0.00038 -0.00342
Se7 -0.00039 -0.00174 -0.00185
Se8 0.00005 0.00004 0.00241
Se9 -0.00078 0.00298 0.00052
Se10 -0.00524 0.00585 -0.00318
Se11 0.00153 -0.00027 0.00583
Se12 0.00191 -0.09746 -0.10734
Sr1 -0.00456 -0.01069 0.00453
Sr2 0.00222 0.00171 0.00142
Sr3 0.00000 -0.00087 0.00101
Sr4 0.00453 -0.00806 0.00030
Ba1 0.00035 -0.00024 -0.00065
Ba2 0.00003 0.00083 0.00089
Ba3 0.00134 0.00284 -0.00138
Ba4 -0.00174 -0.00372 0.00063
Ba5 0.00002 0.00258 0.00075
Ba6 0.00150 -0.00656 -0.00027
Pb1 0.00082 0.00128 0.00328
Pb2 -0.00237 0.00620 -0.00005

O32 moved by -0.00063 -0.00457 0.01427
O1 -0.01010 0.00711 0.00443
O2 0.00047 0.00117 0.00299
O3 -0.00150 0.00184 0.00131
O4 0.00098 0.00288 0.00137
O5 -0.00005 0.00305 0.00456
O6 -0.00226 -0.00368 0.00499
O7 0.00551 -0.00363 0.01701
O8 -0.00120 0.00194 0.00401
O9 -0.00036 0.00085 0.00636
O10 -0.00026 -0.00002 0.00128
O11 0.00101 -0.00002 0.00379
O12 -0.00142 -0.00520 0.00717
O13 -0.00179 0.00126 0.00128
O14 -0.00139 0.00104 -0.00241
O15 -0.00058 -0.00170 0.00151
O16 -0.00016 0.00055 0.00268
O17 0.00208 -0.00187 -0.00687
O18 -0.00112 -0.00152 0.00141
O19 -0.00031 -0.00026 0.00189
O20 -0.00032 0.00167 0.00257
O21 -0.00052 0.00040 0.00150
O22 -0.00514 -0.01598 0.04316
O23 0.00229 -0.00078 -0.00023
O24 0.00066 -0.00086 0.00005
O25 -0.02640 0.01521 -0.00101
O26 -0.00165 0.00108 0.00027
O27 0.00043 -0.00144 -0.00536
O28 -0.00251 -0.00108 -0.00287
O29 0.00166 0.00369 -0.00262
O30 0.00202 -0.00083 -0.00146
O31 -0.00118 -0.00062 -0.00352
O32 0.04006 -0.05479 -0.38774
O33 -0.00006 -0.00398 -0.00142
O34 -0.00078 0.00310 -0.00144
O35 0.00064 -0.00131 -0.00327
O36 0.00023 -0.00120 0.00028
Se1 0.00122 0.00165 -0.01166
Se2 0.00145 -0.00187 -0.00519
Se3 0.00204 -0.00263 -0.00735
Se4 0.00573 -0.00448 -0.00159
Se5 -0.00213 0.00032 -0.00117
Se6 0.00113 0.00426 -0.00410
Se7 0.00187 0.00042 0.00824
Se8 0.00118 -0.00129 -0.00288
Se9 0.00048 0.00248 0.00331
Se10 -0.00226 0.00250 0.00174
Se11 0.00102 -0.00423 0.00043
Se12 -0.00105 0.07667 0.32105
Sr1 -0.00206 -0.00277 0.00483
Sr2 -0.00272 -0.00258 0.00136
Sr3 0.00018 -0.00085 -0.00228
Sr4 -0.00743 -0.00019 0.00759
Ba1 -0.00407 0.00383 -0.00751
Ba2 -0.00084 -0.00070 -0.00225
Ba3 0.00176 0.00136 0.00212
Ba4 0.00595 0.00079 -0.00659
Ba5 -0.00002 0.00293 -0.00032
Ba6 0.00008 -0.01048 0.00862
Pb1 0.00048 -0.00182 -0.00457
Pb2 0.00102 -0.00939 0.00248

O32 moved by 0.00063 0.00457 -0.01427
O1 0.00764 -0.00773 -0.00302
O2 -0.00031 -0.00143 -0.00407
O3 0.00012 0.00450 -0.00322
O4 -0.00129 -0.00154 -0.00208
O5 -0.00038 -0.00049 -0.00288
O6 0.00258 0.00075 -0.00406
O7 -0.00581 0.00491 -0.01673
O8 0.00076 -0.00122 -0.00181
O9 -0.00099 0.00075 -0.00133
O10 0.00049 0.00122 -0.00219
O11 0.00272 -0.00171 -0.00491
O12 0.00170 0.00442 -0.00627
O13 -0.00012 -0.00020 -0.00123
O14 0.00028 0.00026 0.00269
O15 0.00073 0.00198 -0.00288
O16 0.00020 -0.00287 -0.00043
O17 -0.00074 -0.00020 -0.00105
O18 0.00097 0.00134 -0.00064
O19 -0.00053 0.00065 -0.00147
O20 0.00134 -0.00170 -0.00293
O21 0.00060 -0.00057 0.00207
O22 0.00444 0.01590 -0.04110
O23 0.00154 -0.00104 -0.00026
O24 -0.00070 0.00152 0.00060
O25 0.02316 -0.01345 0.00276
O26 0.00056 -0.00090 0.00004
O27 0.00061 0.00168 0.00515
O28 0.00180 -0.00672 0.00724
O29 -0.00149 -0.00292 0.00083
O30 -0.00165 0.00083 0.00116
O31 0.00081 0.00041 0.00113
O32 -0.03827 0.04445 0.36440
O33 -0.00031 0.00302 0.00213
O34 -0.00097 -0.00210 0.00160
O35 0.00129 0.00097 0.00140
O36 0.00036 -0.00140 0.00130
Se1 -0.00262 -0.00137 0.01202
Se2 -0.00125 -0.00332 0.00308
Se3 -0.00007 0.00213 0.00360
Se4 -0.00289 0.00422 -0.00266
Se5 -0.00092 -0.00033 0.00093
Se6 -0.00283 -0.00402 0.00055
Se7 -0.00011 0.00886 -0.00602
Se8 -0.00042 -0.00058 0.00331
Se9 -0.00062 0.00070 -0.00096
Se10 -0.00023 -0.00291 -0.00216
Se11 0.00145 0.00287 0.00212
Se12 0.00034 -0.06735 -0.30111
Sr1 0.00259 0.00284 -0.00586
Sr2 0.00227 0.00276 -0.00054
Sr3 0.00001 -0.00002 0.00299
Sr4 0.00805 -0.00016 -0.00601
Ba1 0.00536 -0.00149 0.00810
Ba2 -0.00016 -0.00090 0.00231
Ba3 0.00016 0.00071 -0.00266
Ba4 -0.00719 -0.00254 0.00512
Ba5 0.00110 -0.00191 0.00159
Ba6 -0.00172 0.00964 -0.01022
Pb1 0.00087 0.00395 0.00547
Pb2 -0.00231 0.00687 -0.00292

O33 moved by 0.01500 -0.00002 -0.00001
O1 -0.00188 -0.00070 0.00057
O2 -0.00174 -0.00013 -0.00141
O3 0.00035 0.00268 -0.00090
O4 0.00061 0.00093 -0.00022
O5 -0.00234 0.00028 0.00416
O6 0.00623 -0.00579 -0.00430
O7 0.00207 0.00637 0.00382
O8 -0.00069 0.00145 0.00098
O9 0.00057 0.00025 0.00132
O10 0.00295 -0.00126 0.00239
O11 -0.00009 -0.00024 -0.00068
O12 -0.00024 0.00028 0.00204
O13 0.00200 0.00095 -0.00170
O14 -0.00017 0.00078 0.00031
O15 0.00022 0.00032 -0.00082
O16 -0.00045 -0.00165 0.00186
O17 0.00073 -0.00095 -0.00343
O18 0.00075 -0.00011 0.00061
O19 -0.00101 0.00016 0.00061
O20 0.00119 -0.00014 -0.00053
O21 0.00109 -0.00051 0.00075
O22 -0.00043 -0.00004 0.00003
O23 0.00123 -0.00054 0.00153
O24 -0.00080 0.00064 0.00060
O25 -0.00160 0.00111 0.00114
O26 0.00140 -0.00237 0.00033
O27 -0.01060 -0.00502 -0.00799
O28 -0.00045 -0.00503 0.00291
O29 0.00089 0.00039 -0.00151
O30 -0.00222 -0.02076 -0.04000
O31 0.00092 0.00101 0.00106
O32 -0.00011 -0.00068 0.00016
O33 -0.08531 0.01155 0.03070
O34 -0.00174 0.00185 -0.00005
O35 0.00846 0.00043 -0.00071
O36 0.00525 -0.00049 0.00057
Se1 0.00098 -0.00158 -0.00251
Se2 -0.00463 -0.00114 -0.00064
Se3 0.00276 -0.00083 -0.00383
Se4 0.00162 -0.00116 -0.00213
Se5 0.00086 -0.00050 -0.00135
Se6 -0.00111 0.00015 -0.00132
Se7 0.00075 0.00502 0.00037
Se8 -0.00126 0.00175 -0.00023
Se9 -0.00374 -0.00104 -0.00290
Se10 0.05787 0.01395 0.02270
Se11 -0.00132 -0.00026 0.00176
Se12 0.00086 0.00030 -0.00154
Sr1 0.00612 -0.00356 0.00060
Sr2 0.00001 0.00089 -0.00023
Sr3 -0.00066 -0.00075 0.00023
Sr4 -0.00107 -0.00029 0.00146
Ba1 0.00182 0.00137 0.00055
Ba2 0.00930 0.00479 -0.00473
Ba3 -0.00115 -0.00070 -0.00112
Ba4 -0.00137 -0.00110 -0.00137
Ba5 0.01010 -0.00068 0.00108
Ba6 -0.00024 0.00256 -0.00049
Pb1 0.00172 0.00138 0.00037
Pb2 -0.00325 -0.00358 0.00107

O33 moved by -0.01500 0.00002 0.00001
O1 -0.00065 0.00016 0.00082
O2 0.00188 -0.00015 0.00028
O3 -0.00177 0.00366 -0.00103
O4 -0.00090 0.00046 -0.00050
O5 0.00191 0.00231 -0.00254
O6 -0.00593 0.00277 0.00520
O7 -0.00224 -0.00526 -0.00339
O8 0.00023 -0.00071 0.00124
O9 -0.00195 0.00134 0.00368
O10 -0.00276 0.00250 -0.00340
O11 0.00384 -0.00149 -0.00043
O12 0.00052 -0.00111 -0.00115
O13 -0.00391 0.00013 0.00172
O14 -0.00089 0.00051 -0.00001
O15 -0.00005 0.00000 -0.00056
O16 0.00051 -0.00066 0.00035
O17 0.00062 -0.00110 -0.00444
O18 -0.00089 -0.00006 0.00017
O19 0.00018 0.00023 -0.00020
O20 -0.00017 0.00012 0.00013
O21 -0.00101 0.00033 0.00285
O22 -0.00008 0.00033 0.00019
O23 0.00261 -0.00129 -0.00206
O24 0.00075 0.00000 0.00008
O25 -0.00138 0.00049 0.00083
O26 -0.00248 0.00258 -0.00003
O27 0.01174 0.00558 0.00744
O28 -0.00023 -0.00276 0.00144
O29 -0.00076 0.00032 -0.00033
O30 0.00242 0.02116 0.04036
O31 -0.00135 -0.00117 -0.00337
O32 0.00087 0.00004 0.00015
O33 0.08605 -0.01273 -0.02717
O34 -0.00003 -0.00088 0.00021
O35 -0.00643 -0.00077 -0.00109
O36 -0.00462 -0.00211 0.00107
Se1 -0.00239 0.00188 0.00287
Se2 0.00489 -0.00404 -0.00145
Se3 -0.00077 0.00035 0.00016
Se4 0.00122 0.00089 -0.00211
Se5 -0.00394 0.00052 0.00113
Se6 -0.00061 0.00002 -0.00226
Se7 0.00091 0.00424 0.00180
Se8 0.00201 -0.00367 0.00072
Se9 0.00369 0.00417 0.00511
Se10 -0.06042 -0.01522 -0.02530
Se11 0.00379 -0.00117 0.00083
Se12 -0.00012 -0.00029 -0.00168
Sr1 -0.00650 0.00290 -0.00088
Sr2 -0.00038 -0.00075 0.00110
Sr3 0.00085 -0.00013 0.00051
Sr4 0.00176 -0.00007 0.00020
Ba1 -0.00046 0.00098 0.00007
Ba2 -0.01008 -0.00609 0.00445
Ba3 0.00311 0.00280 0.00054
Ba4 0.00006 -0.00061 -0.00010
Ba5 -0.01034 0.00193 -0.00022
Ba6 -0.00145 -0.00315 -0.00105
Pb1 -0.00038 0.00070 0.00055
Pb2 0.00188 0.00104 -0.00150

O33 moved by -0.00216 0.01484 -0.00003
O1 -0.00464 0.00617 0.00090
O2 0.00037 -0.00107 -0.00107
O3 -0.00182 0.00460 -0.00095
O4 0.00003 0.00251 -0.00071
O5 -0.00086 0.00101 -0.00211
O6 -0.00788 -0.00056 0.00593
O7 0.00556 0.00490 0.00505
O8 -0.00069 0.00138 0.00085
O9 -0.00162 0.00202 0.00481
O10 0.00049 -0.00017 -0.00093
O11 0.00164 0.00129 0.00176
O12 0.00068 -0.00201 0.00224
O13 -0.00002 0.00130 -0.00089
O14 -0.00127 0.00196 0.00001
O15 0.00010 0.00042 -0.00003
O16 0.00041 -0.00132 0.00051
O17 0.00071 -0.00099 -0.00451
O18 -0.00049 0.00068 0.00149
O19 -0.00045 0.00125 0.00208
O20 -0.00020 -0.00075 0.00038
O21 -0.00038 0.00063 0.00394
O22 -0.00021 0.00053 -0.00008
O23 0.00198 -0.00081 0.00180
O24 -0.00016 0.00149 0.00158
O25 -0.00083 -0.00047 0.00028
O26 -0.00157 0.00088 -0.00041
O27 -0.00267 -0.02249 -0.03328
O28 -0.00146 -0.00187 -0.00057
O29 -0.00002 0.00117 -0.00127
O30 -0.01646 0.00205 0.01829
O31 0.00053 -0.00262 -0.00313
O32 0.00152 0.00094 -0.00301
O33 0.02363 -0.12126 -0.09924
O34 0.00060 0.00747 -0.00079
O35 -0.00161 -0.00205 -0.00235
O36 0.00017 -0.00420 0.00110
Se1 -0.00058 -0.00063 -0.00455
Se2 0.00392 -0.00393 -0.00206
Se3 0.00033 0.00089 -0.00075
Se4 0.00472 -0.00565 0.00031
Se5 -0.00078 -0.00086 -0.00342
Se6 -0.00052 -0.00078 -0.00384
Se7 0.00123 0.00189 0.00259
Se8 -0.00047 -0.00097 0.00014
Se9 0.00100 0.00815 0.00442
Se10 -0.00106 0.10477 0.11647
Se11 0.00187 -0.00205 0.00187
Se12 -0.00021 0.00067 0.00091
Sr1 -0.00171 0.00573 0.00008
Sr2 0.00038 0.00140 0.00140
Sr3 -0.00038 -0.00210 -0.00065
Sr4 -0.00020 -0.00181 0.00205
Ba1 0.00075 0.00074 -0.00210
Ba2 0.00463 0.00979 -0.00561
Ba3 -0.00152 -0.00099 -0.00093
Ba4 -0.00064 -0.00019 -0.00138
Ba5 -0.00668 0.00803 0.00038
Ba6 0.00031 -0.00560 -0.00076
Pb1 0.00124 -0.00146 -0.00018
Pb2 0.00128 0.00297 -0.00205

O33 moved by 0.00216 -0.01484 0.00003
O1 0.00214 -0.00686 0.00047
O2 -0.00022 0.00080 -0.00004
O3 0.00045 0.00177 -0.00100
O4 -0.00032 -0.00115 0.00000
O5 0.00042 0.00154 0.00377
O6 0.00825 -0.00240 -0.00503
O7 -0.00583 -0.00375 -0.00463
O8 0.00024 -0.00068 0.00132
O9 0.00026 -0.00043 0.00019
O10 -0.00025 0.00137 0.00003
O11 0.00206 -0.00302 -0.00290
O12 -0.00041 0.00123 -0.00135
O13 -0.00190 -0.00025 0.00094
O14 0.00022 -0.00067 0.00030
O15 0.00006 -0.00011 -0.00135
O16 -0.00036 -0.00101 0.00172
O17 0.00065 -0.00106 -0.00333
O18 0.00036 -0.00085 -0.00071
O19 -0.00038 -0.00087 -0.00167
O20 0.00122 0.00073 -0.00074
O21 0.00046 -0.00081 -0.00034
O22 -0.00031 -0.00026 0.00033
O23 0.00186 -0.00102 -0.00230
O24 0.00012 -0.00086 -0.00091
O25 -0.00218 0.00208 0.00170
O26 0.00050 -0.00072 0.00071
O27 0.00358 0.02276 0.03318
O28 0.00083 -0.00591 0.00496
O29 0.00015 -0.00047 -0.00059
O30 0.01680 -0.00221 -0.01821
O31 -0.00091 0.00241 0.00075
O32 -0.00080 -0.00161 0.00338
O33 -0.02444 0.12322 0.09774
O34 -0.00231 -0.00639 0.00097
O35 0.00358 0.00174 0.00049
O36 0.00042 0.00161 0.00048
Se1 -0.00079 0.00090 0.00494
Se2 -0.00372 -0.00129 -0.00003
Se3 0.00165 -0.00138 -0.00298
Se4 -0.00193 0.00541 -0.00448
Se5 -0.00228 0.00088 0.00319
Se6 -0.00120 0.00096 0.00027
Se7 0.00043 0.00741 -0.00047
Se8 0.00123 -0.00090 0.00030
Se9 -0.00115 -0.00501 -0.00206
Se10 -0.00141 -0.10607 -0.11492
Se11 0.00056 0.00068 0.00073
Se12 0.00100 -0.00063 -0.00419
Sr1 0.00177 -0.00811 -0.00028
Sr2 -0.00079 -0.00127 -0.00058
Sr3 0.00056 0.00123 0.00139
Sr4 0.00089 0.00142 -0.00038
Ba1 0.00061 0.00161 0.00272
Ba2 -0.00545 -0.01135 0.00548
Ba3 0.00345 0.00311 0.00037
Ba4 -0.00068 -0.00154 -0.00012
Ba5 0.00768 -0.00710 0.00081
Ba6 -0.00198 0.00505 -0.00079
Pb1 0.00012 0.00359 0.00112
Pb2 -0.00260 -0.00551 0.00164

O33 moved by -0.00063 -0.00457 0.01427
O1 0.00014 -0.00103 -0.00029
O2 0.00071 -0.00026 0.00404
O3 -0.00094 0.00566 -0.00279
O4 -0.00034 0.00065 -0.00068
O5 0.00321 -0.00120 0.01145
O6 -0.00940 0.00551 0.00384
O7 0.00128 0.00358 -0.00157
O8 0.00049 -0.00246 -0.00021
O9 -0.00184 0.00266 0.00578
O10 -0.00185 -0.00102 0.00313
O11 0.00093 0.00015 -0.00039
O12 0.00165 0.00198 0.00271
O13 -0.00367 -0.00174 0.00500
O14 0.00003 0.00065 0.00021
O15 -0.00027 -0.00072 0.00131
O16 -0.00132 -0.00536 0.00754
O17 0.00111 -0.00159 -0.00265
O18 -0.00078 0.00057 0.00183
O19 -0.00044 0.00152 0.00426
O20 -0.00021 -0.00038 0.00519
O21 -0.00073 0.00143 0.00475
O22 -0.00137 -0.00232 0.00175
O23 0.00210 0.00074 0.00318
O24 -0.00004 0.00166 0.00198
O25 -0.00279 -0.00069 0.00168
O26 -0.00098 -0.00136 -0.00126
O27 0.00044 -0.01386 0.04795
O28 0.00070 -0.00553 0.00161
O29 -0.00054 -0.00031 -0.00358
O30 -0.02443 0.01210 -0.00137
O31 0.00142 -0.00054 -0.00426
O32 -0.00028 -0.00151 -0.00094
O33 0.02719 -0.06023 -0.36465
O34 -0.00043 -0.00083 -0.00423
O35 0.00089 0.00032 -0.00336
O36 0.00000 0.00172 -0.00466
Se1 -0.00105 -0.00352 -0.00056
Se2 0.00472 -0.00679 -0.00067
Se3 0.00121 0.00225 -0.01232
Se4 0.00020 0.00151 -0.00032
Se5 -0.00036 -0.00246 -0.00561
Se6 -0.00006 -0.00013 -0.00517
Se7 0.00017 0.00566 0.00022
Se8 0.00243 0.00020 -0.00522
Se9 -0.00001 -0.00294 0.00831
Se10 0.00313 0.07584 0.29727
Se11 0.00173 0.00042 0.00352
Se12 0.00296 0.00573 -0.00338
Sr1 0.00069 -0.01019 0.00992
Sr2 -0.00548 0.00234 -0.00789
Sr3 -0.00032 -0.00048 -0.00200
Sr4 0.00106 0.00022 0.00361
Ba1 0.00057 -0.00087 -0.00409
Ba2 -0.00283 -0.00320 0.00405
Ba3 -0.00152 -0.00148 0.00102
Ba4 -0.00043 -0.00098 -0.00387
Ba5 -0.00372 0.00082 0.00730
Ba6 -0.00013 -0.00476 0.00177
Pb1 0.00054 0.00311 -0.00139
Pb2 0.00688 0.00171 -0.00681

O33 moved by 0.00063 0.00457 -0.01427
O1 -0.00269 0.00052 0.00169
O2 -0.00057 -0.00003 -0.00516
O3 -0.00047 0.00070 0.00088
O4 0.00006 0.00074 -0.00003
O5 -0.00372 0.00381 -0.00989
O6 0.00974 -0.00854 -0.00284
O7 -0.00142 -0.00235 0.00212
O8 -0.00095 0.00322 0.00243
O9 0.00049 -0.00106 -0.00075
O10 0.00211 0.00218 -0.00403
O11 0.00279 -0.00186 -0.00069
O12 -0.00140 -0.00283 -0.00180
O13 0.00180 0.00283 -0.00499
O14 -0.00109 0.00065 0.00008
O15 0.00043 0.00103 -0.00268
O16 0.00134 0.00305 -0.00530
O17 0.00026 -0.00048 -0.00522
O18 0.00064 -0.00074 -0.00104
O19 -0.00040 -0.00112 -0.00382
O20 0.00125 0.00035 -0.00556
O21 0.00080 -0.00160 -0.00114
O22 0.00083 0.00256 -0.00152
O23 0.00174 -0.00254 -0.00367
O24 0.00000 -0.00100 -0.00130
O25 -0.00023 0.00228 0.00027
O26 -0.00009 0.00152 0.00156
O27 0.00057 0.01390 -0.04621
O28 -0.00135 -0.00222 0.00270
O29 0.00068 0.00103 0.00172
O30 0.02464 -0.01197 0.00093
O31 -0.00181 0.00031 0.00181
O32 0.00103 0.00085 0.00120
O33 -0.02699 0.04967 0.34330
O34 -0.00132 0.00182 0.00440
O35 0.00098 -0.00066 0.00146
O36 0.00054 -0.00436 0.00627
Se1 -0.00031 0.00382 0.00085
Se2 -0.00447 0.00157 -0.00148
Se3 0.00077 -0.00271 0.00862
Se4 0.00265 -0.00180 -0.00394
Se5 -0.00268 0.00243 0.00534
Se6 -0.00166 0.00030 0.00158
Se7 0.00148 0.00360 0.00197
Se8 -0.00170 -0.00205 0.00566
Se9 -0.00003 0.00615 -0.00588
Se10 -0.00670 -0.06704 -0.27671
Se11 0.00071 -0.00182 -0.00093
Se12 -0.00215 -0.00560 0.00020
Sr1 -0.00099 0.00936 -0.01025
Sr2 0.00498 -0.00219 0.00868
Sr3 0.00050 -0.00043 0.00271
Sr4 -0.00037 -0.00063 -0.00191
Ba1 0.00078 0.00323 0.00469
Ba2 0.00240 0.00216 -0.00454
Ba3 0.00343 0.00359 -0.00155
Ba4 -0.00087 -0.00073 0.00237
Ba5 0.00479 0.00027 -0.00608
Ba6 -0.00155 0.00416 -0.00329
Pb1 0.00083 -0.00105 0.00228
Pb2 -0.00809 -0.00426 0.00642

O34 moved by 0.01500 -0.00002 -0.00001
O1 -0.01527 -0.03869 0.01262
O2 -0.00103 -0.00013 -0.00131
O3 -0.00064 0.00796 -0.00362
O4 0.00135 0.00126 -0.00068
O5 -0.00059 0.00175 0.00250
O6 -0.00122 -0.00162 0.00052
O7 0.00063 0.00088 0.00028
O8 -0.01087 -0.00324 -0.00519
O9 -0.00083 0.00069 0.00130
O10 0.00063 0.00080 -0.00075
O11 0.00293 -0.00134 0.00011
O12 0.00050 -0.00033 0.00055
O13 -0.00039 0.00029 -0.00063
O14 -0.00207 0.00208 0.00159
O15 0.00057 0.00001 -0.00088
O16 -0.00014 -0.00129 0.00116
O17 -0.00011 -0.00126 -0.00397
O18 0.00177 0.00036 0.00193
O19 -0.00102 0.00036 -0.00124
O20 0.00092 0.00001 -0.00095
O21 0.00295 0.00072 0.00012
O22 0.00024 -0.00099 -0.00121
O23 0.00014 -0.00103 -0.00007
O24 -0.00121 0.00178 -0.00253
O25 -0.00043 0.00061 0.00109
O26 0.00608 -0.00088 0.00203
O27 0.00034 0.00166 -0.00091
O28 -0.00180 -0.00387 0.00273
O29 0.00502 0.00097 -0.00084
O30 0.00031 0.00415 -0.00218
O31 -0.00007 -0.00109 -0.00066
O32 0.00120 -0.00182 -0.00020
O33 -0.00104 0.00083 0.00117
O34 -0.07400 -0.03422 0.01605
O35 0.00204 -0.00050 -0.00047
O36 0.00148 -0.00478 0.00121
Se1 -0.00181 0.00000 0.00025
Se2 0.00118 -0.00328 0.00060
Se3 0.00199 -0.00034 -0.00230
Se4 0.07946 0.07368 -0.02692
Se5 -0.00059 -0.00193 0.00181
Se6 -0.00252 0.00077 -0.00090
Se7 0.00490 0.00487 -0.00008
Se8 -0.00039 -0.00067 0.00101
Se9 0.00028 0.00393 -0.00024
Se10 0.00147 -0.00428 0.00107
Se11 -0.00393 -0.00040 0.00222
Se12 -0.00032 0.00111 -0.00090
Sr1 0.00095 0.00099 -0.00045
Sr2 0.00051 0.00025 0.00079
Sr3 -0.00049 -0.00067 0.00181
Sr4 -0.00261 -0.00201 -0.00060
Ba1 0.00130 0.00131 0.00113
Ba2 0.00509 -0.00038 -0.00113
Ba3 0.00991 -0.00045 0.00559
Ba4 -0.00132 -0.00137 -0.00060
Ba5 -0.00228 -0.00118 -0.00060
Ba6 -0.00534 0.00004 0.00199
Pb1 0.00060 0.00170 -0.00262
Pb2 -0.00240 -0.00175 0.00040

O34 moved by -0.01500 0.00002 0.00001
O1 0.01262 0.03853 -0.01138
O2 0.00118 -0.00015 0.00022
O3 -0.00077 -0.00168 0.00172
O4 -0.00166 0.00019 -0.00007
O5 0.00017 0.00083 -0.00083
O6 0.00151 -0.00134 0.00046
O7 -0.00081 0.00029 0.00016
O8 0.01037 0.00392 0.00774
O9 -0.00054 0.00091 0.00375
O10 -0.00042 0.00039 -0.00017
O11 0.00082 -0.00040 -0.00120
O12 -0.00022 -0.00049 0.00036
O13 -0.00155 0.00078 0.00069
O14 0.00100 -0.00076 -0.00131
O15 -0.00040 0.00028 -0.00045
O16 0.00018 -0.00105 0.00111
O17 0.00147 -0.00080 -0.00389
O18 -0.00191 -0.00052 -0.00110
O19 0.00019 0.00004 0.00174
O20 0.00010 -0.00004 0.00063
O21 -0.00289 -0.00091 0.00356
O22 -0.00077 0.00129 0.00147
O23 0.00368 -0.00079 -0.00039
O24 0.00118 -0.00114 0.00325
O25 -0.00259 0.00098 0.00088
O26 -0.00717 0.00107 -0.00178
O27 0.00069 -0.00139 0.00069
O28 0.00115 -0.00392 0.00160
O29 -0.00485 -0.00022 -0.00109
O30 0.00006 -0.00422 0.00187
O31 -0.00030 0.00086 -0.00174
O32 -0.00045 0.00118 0.00049
O33 0.00067 -0.00184 -0.00055
O34 0.07369 0.03623 -0.01732
O35 -0.00010 0.00016 -0.00140
O36 -0.00089 0.00214 0.00036
Se1 0.00041 0.00028 0.00011
Se2 -0.00096 -0.00190 -0.00275
Se3 -0.00001 -0.00012 -0.00145
Se4 -0.07779 -0.07523 0.02324
Se5 -0.00244 0.00194 -0.00214
Se6 0.00080 -0.00058 -0.00276
Se7 -0.00324 0.00439 0.00225
Se8 0.00116 -0.00121 -0.00059
Se9 -0.00042 -0.00073 0.00261
Se10 -0.00391 0.00394 -0.00137
Se11 0.00641 -0.00110 0.00047
Se12 0.00111 -0.00104 -0.00233
Sr1 -0.00130 -0.00154 0.00028
Sr2 -0.00096 -0.00008 -0.00003
Sr3 0.00073 -0.00018 -0.00116
Sr4 0.00336 0.00163 0.00232
Ba1 0.00005 0.00104 -0.00056
Ba2 -0.00608 -0.00131 0.00118
Ba3 -0.00773 0.00242 -0.00573
Ba4 0.00002 -0.00035 -0.00092
Ba5 0.00337 0.00226 0.00193
Ba6 0.00319 -0.00054 -0.00329
Pb1 0.00065 0.00038 0.00348
Pb2 0.00113 -0.00075 -0.00087

O34 moved by -0.00216 0.01484 -0.00003
O1 -0.02887 0.02710 -0.01279
O2 0.00152 0.00055 0.00138
O3 0.00125 0.01437 -0.00633
O4 0.00100 -0.00271 0.00013
O5 0.00087 -0.00081 0.00276
O6 -0.00316 0.00239 0.00030
O7 -0.00013 0.00232 0.00089
O8 -0.00407 -0.01938 -0.02337
O9 -0.00090 0.00126 0.00053
O10 -0.00127 0.00059 0.00053
O11 -0.00118 0.00152 -0.00268
O12 0.00010 0.00167 0.00007
O13 -0.00071 -0.00173 0.00020
O14 0.00068 -0.00078 0.00223
O15 -0.00096 0.00164 -0.00382
O16 0.00002 -0.00200 0.00005
O17 0.00110 0.00030 -0.00198
O18 -0.00105 -0.00048 -0.00294
O19 -0.00064 0.00021 -0.00509
O20 0.00090 0.00033 -0.00143
O21 -0.00236 -0.00093 -0.00020
O22 -0.00020 0.00057 0.00036
O23 0.00325 -0.00117 -0.00314
O24 0.00161 -0.00031 -0.00266
O25 -0.00201 0.00241 0.00158
O26 -0.00110 -0.00275 0.00085
O27 0.00350 0.00902 -0.00242
O28 -0.00009 -0.00137 0.00426
O29 0.00015 -0.00252 0.00139
O30 0.00537 0.00160 -0.00170
O31 -0.00120 0.00181 -0.00206
O32 -0.00038 0.00099 0.00325
O33 0.00128 0.00638 0.00119
O34 -0.02766 -0.33762 0.14989
O35 -0.00101 0.00280 -0.00103
O36 -0.00327 0.00469 0.00023
Se1 0.00149 -0.00252 0.00036
Se2 0.00355 -0.00764 0.00261
Se3 0.00032 0.00034 -0.00228
Se4 0.06055 0.30831 -0.10980
Se5 -0.00325 0.00060 0.00575
Se6 -0.00049 -0.00135 0.00138
Se7 -0.00046 0.00455 -0.00249
Se8 0.00083 0.00087 0.00032
Se9 0.00138 -0.00563 0.00304
Se10 -0.00758 -0.00808 0.00125
Se11 0.00130 0.00571 -0.00108
Se12 0.00047 -0.00238 -0.00363
Sr1 0.00235 -0.01182 -0.00272
Sr2 0.00066 -0.00173 0.00195
Sr3 -0.00300 -0.00169 0.00589
Sr4 -0.00382 -0.00400 -0.00223
Ba1 0.00113 0.00034 0.00125
Ba2 0.00124 0.00015 -0.01009
Ba3 0.00454 0.00664 0.00434
Ba4 -0.00142 -0.00131 -0.00070
Ba5 -0.00212 -0.00128 -0.00268
Ba6 -0.00466 0.01032 -0.00210
Pb1 0.00825 0.00470 0.01036
Pb2 -0.00165 -0.00307 0.00287

O34 moved by 0.00216 -0.01484 0.00003
O1 0.02578 -0.02666 0.01368
O2 -0.00139 -0.00083 -0.00250
O3 -0.00262 -0.00796 0.00437
O4 -0.00128 0.00404 -0.00083
O5 -0.00132 0.00337 -0.00108
O6 0.00344 -0.00535 0.00066
O7 -0.00006 -0.00115 -0.00045
O8 0.00353 0.01959 0.02540
O9 -0.00047 0.00033 0.00447
O10 0.00152 0.00061 -0.00145
O11 0.00488 -0.00322 0.00153
O12 0.00017 -0.00247 0.00083
O13 -0.00119 0.00280 -0.00015
O14 -0.00174 0.00202 -0.00198
O15 0.00112 -0.00131 0.00244
O16 0.00002 -0.00033 0.00220
O17 0.00026 -0.00238 -0.00591
O18 0.00090 0.00031 0.00372
O19 -0.00020 0.00019 0.00551
O20 0.00012 -0.00036 0.00108
O21 0.00241 0.00077 0.00379
O22 -0.00033 -0.00034 -0.00013
O23 0.00059 -0.00062 0.00264
O24 -0.00164 0.00101 0.00327
O25 -0.00100 -0.00083 0.00039
O26 0.00003 0.00292 -0.00054
O27 -0.00249 -0.00883 0.00224
O28 -0.00056 -0.00645 0.00012
O29 -0.00004 0.00321 -0.00320
O30 -0.00508 -0.00163 0.00141
O31 0.00083 -0.00200 -0.00032
O32 0.00112 -0.00168 -0.00293
O33 -0.00168 -0.00748 -0.00051
O34 0.02177 0.31655 -0.13596
O35 0.00296 -0.00314 -0.00083
O36 0.00391 -0.00733 0.00137
Se1 -0.00286 0.00278 0.00001
Se2 -0.00333 0.00246 -0.00471
Se3 0.00167 -0.00079 -0.00145
Se4 -0.05289 -0.28663 0.09261
Se5 0.00020 -0.00068 -0.00598
Se6 -0.00122 0.00152 -0.00494
Se7 0.00208 0.00485 0.00469
Se8 -0.00008 -0.00275 0.00011
Se9 -0.00152 0.00884 -0.00071
Se10 0.00516 0.00773 -0.00166
Se11 0.00114 -0.00706 0.00361
Se12 0.00032 0.00250 0.00038
Sr1 -0.00268 0.01117 0.00250
Sr2 -0.00111 0.00189 -0.00117
Sr3 0.00318 0.00081 -0.00516
Sr4 0.00450 0.00364 0.00387
Ba1 0.00022 0.00202 -0.00063
Ba2 -0.00216 -0.00196 0.00997
Ba3 -0.00255 -0.00464 -0.00480
Ba4 0.00012 -0.00040 -0.00077
Ba5 0.00321 0.00229 0.00398
Ba6 0.00279 -0.01094 0.00065
Pb1 -0.00688 -0.00254 -0.00942
Pb2 0.00039 0.00054 -0.00333

O34 moved by -0.00063 -0.00457 0.01427
O1 0.01955 -0.01615 -0.00093
O2 0.00009 0.00016 0.00076
O3 -0.00223 -0.00303 0.00096
O4 -0.00131 0.00205 -0.00203
O5 0.00083 0.00352 0.00289
O6 0.00118 -0.00139 0.00044
O7 0.00000 -0.00034 -0.00060
O8 -0.00876 -0.02435 0.04013
O9 -0.00067 0.00042 0.00463
O10 -0.00076 0.00079 0.00002
O11 0.00377 -0.00300 0.00078
O12 0.00025 -0.00146 0.00106
O13 -0.00300 0.00186 0.00178
O14 -0.00118 0.00458 -0.00072
O15 0.00081 -0.00273 0.00362
O16 -0.00001 -0.00204 0.00346
O17 0.00092 -0.00011 -0.00250
O18 0.00102 0.00034 0.00528
O19 0.00020 -0.00049 0.00885
O20 0.00001 0.00036 0.00272
O21 0.00344 -0.00027 0.00621
O22 -0.00052 0.00095 0.00088
O23 0.00096 -0.00201 0.00353
O24 -0.00313 -0.00273 0.00828
O25 -0.00154 0.00018 0.00089
O26 -0.00065 0.00103 -0.00233
O27 -0.00196 -0.00663 0.00094
O28 0.00012 -0.00301 -0.00051
O29 -0.00066 0.00144 -0.00706
O30 -0.00316 -0.00310 -0.00005
O31 0.00090 -0.00286 -0.00193
O32 0.00055 0.00000 -0.00209
O33 -0.00070 -0.00361 -0.00464
O34 0.02750 0.23549 -0.18442
O35 0.00215 -0.00142 -0.00151
O36 0.00169 -0.00334 -0.00195
Se1 -0.00223 0.00211 0.00000
Se2 -0.00049 -0.00021 -0.00359
Se3 0.00132 -0.00024 -0.00446
Se4 -0.04168 -0.18530 0.12404
Se5 0.00033 0.00364 -0.00940
Se6 -0.00126 0.00210 -0.00752
Se7 0.00131 -0.00012 0.00277
Se8 0.00176 -0.00215 -0.00197
Se9 -0.00159 0.00450 0.00275
Se10 0.00284 0.00671 0.00421
Se11 0.00222 -0.00179 0.00805
Se12 0.00096 0.00039 -0.00083
Sr1 -0.00168 0.00649 0.00291
Sr2 -0.00067 0.00106 -0.00246
Sr3 0.00465 0.00303 -0.00690
Sr4 0.00248 0.00132 0.00411
Ba1 0.00057 0.00082 -0.00253
Ba2 -0.00137 -0.00584 0.00782
Ba3 0.00082 -0.00161 0.00473
Ba4 -0.00073 -0.00169 -0.00286
Ba5 0.00149 0.00051 0.00403
Ba6 0.00438 -0.00565 0.00447
Pb1 -0.00923 0.00186 -0.00890
Pb2 0.00007 0.00096 -0.00330

O34 moved by 0.00063 0.00457 -0.01427
O1 -0.02213 0.01580 0.00250
O2 0.00006 -0.00044 -0.00184
O3 0.00082 0.00934 -0.00284
O4 0.00101 -0.00069 0.00134
O5 -0.00126 -0.00095 -0.00119
O6 -0.00090 -0.00157 0.00053
O7 -0.00019 0.00151 0.00106
O8 0.00875 0.02628 -0.03934
O9 -0.00070 0.00120 0.00043
O10 0.00098 0.00039 -0.00091
O11 -0.00003 0.00128 -0.00188
O12 0.00002 0.00065 -0.00015
O13 0.00110 -0.00082 -0.00171
O14 0.00012 -0.00325 0.00101
O15 -0.00064 0.00302 -0.00497
O16 0.00004 -0.00033 -0.00119
O17 0.00044 -0.00195 -0.00536
O18 -0.00114 -0.00048 -0.00445
O19 -0.00106 0.00089 -0.00837
O20 0.00101 -0.00039 -0.00304
O21 -0.00331 0.00010 -0.00256
O22 -0.00001 -0.00068 -0.00064
O23 0.00288 0.00018 -0.00400
O24 0.00303 0.00337 -0.00749
O25 -0.00147 0.00140 0.00107
O26 -0.00045 -0.00087 0.00262
O27 0.00297 0.00685 -0.00116
O28 -0.00076 -0.00477 0.00484
O29 0.00073 -0.00072 0.00515
O30 0.00349 0.00303 -0.00028
O31 -0.00127 0.00262 -0.00049
O32 0.00019 -0.00067 0.00239
O33 0.00032 0.00263 0.00523
O34 -0.03243 -0.25079 0.19100
O35 -0.00021 0.00109 -0.00038
O36 -0.00111 0.00076 0.00349
Se1 0.00084 -0.00183 0.00035
Se2 0.00070 -0.00499 0.00143
Se3 0.00067 -0.00021 0.00069
Se4 0.04682 0.20028 -0.13403
Se5 -0.00337 -0.00359 0.00909
Se6 -0.00047 -0.00191 0.00389
Se7 0.00035 0.00936 -0.00060
Se8 -0.00101 0.00029 0.00237
Se9 0.00144 -0.00132 -0.00033
Se10 -0.00529 -0.00705 -0.00447
Se11 0.00029 0.00042 -0.00547
Se12 -0.00017 -0.00030 -0.00240
Sr1 0.00133 -0.00707 -0.00309
Sr2 0.00022 -0.00088 0.00323
Sr3 -0.00450 -0.00394 0.00759
Sr4 -0.00176 -0.00167 -0.00239
Ba1 0.00079 0.00150 0.00309
Ba2 0.00046 0.00408 -0.00796
Ba3 0.00157 0.00355 -0.00470
Ba4 -0.00058 -0.00004 0.00134
Ba5 -0.00042 0.00051 -0.00272
Ba6 -0.00612 0.00500 -0.00587
Pb1 0.01064 0.00026 0.00972
Pb2 -0.00134 -0.00345 0.00285

O35 moved by 0.01500 -0.00002 -0.00001
O1 -0.00035 -0.00049 0.00116
O2 0.00250 -0.00062 -0.00017
O3 -0.00228 0.00446 -0.00084
O4 -0.00127 -0.00203 -0.00026
O5 0.00246 0.00243 -0.00039
O6 -0.00100 0.00018 0.00385
O7 0.00492 -0.00473 -0.01062
O8 0.00026 -0.00010 0.00167
O9 -0.00126 0.00112 0.00350
O10 -0.00168 0.00085 -0.00028
O11 0.00527 -0.00247 -0.00169
O12 0.00062 0.00006 -0.00135
O13 -0.00236 0.00090 0.00019
O14 -0.00299 -0.00026 0.00031
O15 -0.00094 0.00212 0.00041
O16 0.00305 -0.00274 0.00320
O17 0.00069 -0.00096 -0.00572
O18 -0.00144 -0.00037 -0.00065
O19 0.00053 -0.00011 -0.00076
O20 -0.00343 -0.00126 0.00111
O21 -0.00219 0.00159 0.00003
O22 0.00080 -0.00227 0.00093
O23 0.00551 -0.00215 -0.00186
O24 0.00124 0.00054 0.00000
O25 0.00525 -0.00388 0.00811
O26 -0.00240 0.00089 0.00065
O27 0.00544 0.00023 0.00006
O28 0.00160 0.00291 -0.00046
O29 -0.00056 -0.00313 -0.00060
O30 0.01129 0.00391 0.00202
O31 -0.00225 -0.01511 -0.03391
O32 0.00249 -0.00142 -0.00044
O33 0.00721 -0.00202 0.00009
O34 0.00020 -0.00133 0.00076
O35 -0.35206 0.13242 0.01939
O36 -0.01342 -0.03074 0.01249
Se1 -0.00169 0.00173 0.00584
Se2 0.00428 -0.00421 -0.00146
Se3 -0.00019 0.00202 -0.00222
Se4 0.00118 0.00150 -0.00310
Se5 -0.00473 0.00021 0.00044
Se6 0.00007 -0.00114 -0.00082
Se7 0.00220 0.00250 0.00404
Se8 0.00171 -0.00177 -0.00123
Se9 0.34352 -0.08557 0.00957
Se10 -0.01309 0.00358 0.00181
Se11 0.00395 0.00324 0.00038
Se12 -0.00565 0.00297 -0.00159
Sr1 -0.00731 -0.00472 -0.00251
Sr2 -0.00438 -0.00366 0.00602
Sr3 0.00091 -0.00011 0.00069
Sr4 0.00488 0.00665 0.00116
Ba1 -0.00106 0.00120 0.00022
Ba2 -0.00448 0.00104 -0.00604
Ba3 -0.00015 0.00890 0.00291
Ba4 0.00138 0.00005 -0.00084
Ba5 0.00322 -0.00436 0.00214
Ba6 -0.00130 0.00001 -0.00035
Pb1 -0.00014 0.00123 -0.00041
Pb2 0.00743 -0.00776 -0.01460

O35 moved by -0.01500 0.00002 0.00001
O1 -0.00217 -0.00005 0.00022
O2 -0.00235 0.00034 -0.00093
O3 0.00092 0.00194 -0.00102
O4 0.00099 0.00345 -0.00045
O5 -0.00289 0.00013 0.00205
O6 0.00135 -0.00316 -0.00290
O7 -0.00512 0.00584 0.01100
O8 -0.00071 0.00084 0.00052
O9 -0.00008 0.00052 0.00160
O10 0.00190 0.00031 -0.00062
O11 -0.00153 0.00075 0.00057
O12 -0.00034 -0.00087 0.00227
O13 0.00046 0.00016 -0.00013
O14 0.00194 0.00160 -0.00002
O15 0.00110 -0.00180 -0.00175
O16 -0.00302 0.00041 -0.00097
O17 0.00067 -0.00110 -0.00216
O18 0.00128 0.00022 0.00146
O19 -0.00137 0.00051 0.00122
O20 0.00444 0.00121 -0.00143
O21 0.00227 -0.00175 0.00360
O22 -0.00133 0.00253 -0.00069
O23 -0.00170 0.00035 0.00139
O24 -0.00129 0.00012 0.00069
O25 -0.00831 0.00540 -0.00608
O26 0.00132 -0.00071 -0.00036
O27 -0.00442 0.00008 -0.00025
O28 -0.00219 -0.01066 0.00478
O29 0.00069 0.00391 -0.00126
O30 -0.01088 -0.00384 -0.00231
O31 0.00194 0.01518 0.03214
O32 -0.00176 0.00074 0.00074
O33 -0.00767 0.00105 0.00051
O34 -0.00193 0.00238 -0.00063
O35 0.38220 -0.14716 -0.02207
O36 0.01444 0.02855 -0.01115
Se1 0.00032 -0.00149 -0.00554
Se2 -0.00417 -0.00100 -0.00077
Se3 0.00216 -0.00250 -0.00151
Se4 0.00163 -0.00182 -0.00110
Se5 0.00169 -0.00022 -0.00072
Se6 -0.00178 0.00129 -0.00279
Se7 -0.00056 0.00674 -0.00185
Se8 -0.00096 -0.00009 0.00164
Se9 -0.37272 0.10222 -0.00665
Se10 0.01069 -0.00406 -0.00218
Se11 -0.00151 -0.00470 0.00222
Se12 0.00644 -0.00287 -0.00166
Sr1 0.00695 0.00419 0.00234
Sr2 0.00394 0.00387 -0.00527
Sr3 -0.00072 -0.00081 0.00000
Sr4 -0.00409 -0.00713 0.00054
Ba1 0.00240 0.00113 0.00035
Ba2 0.00349 -0.00264 0.00617
Ba3 0.00206 -0.00689 -0.00348
Ba4 -0.00267 -0.00177 -0.00067
Ba5 -0.00199 0.00560 -0.00103
Ba6 -0.00037 -0.00066 -0.00117
Pb1 0.00149 0.00087 0.00131
Pb2 -0.00856 0.00533 0.01425

O35 moved by -0.00216 0.01484 -0.00003
O1 -0.00162 0.00110 0.00104
O2 0.00003 -0.00166 -0.00128
O3 0.00182 0.00252 0.00459
O4 0.00002 0.00420 0.00063
O5 -0.00031 0.00191 -0.00071
O6 0.00219 -0.00383 0.00000
O7 -0.00496 0.00170 0.00935
O8 -0.00011 0.00174 0.00162
O9 -0.00030 0.00091 0.00419
O10 0.00027 0.00014 -0.00151
O11 -0.00015 0.00074 0.00081
O12 -0.00020 -0.00260 0.00143
O13 -0.00057 0.00101 0.00005
O14 0.00059 0.00326 -0.00155
O15 0.00026 0.00070 -0.00024
O16 0.00103 -0.00248 0.00292
O17 0.00081 -0.00177 -0.00572
O18 -0.00024 0.00083 0.00118
O19 -0.00062 0.00108 0.00144
O20 0.00030 -0.00127 0.00027
O21 0.00085 0.00045 0.00317
O22 -0.00079 0.00254 -0.00106
O23 -0.00014 0.00031 0.00087
O24 -0.00031 0.00184 0.00030
O25 -0.00879 0.00247 -0.00693
O26 -0.00125 0.00193 0.00026
O27 -0.00085 -0.00249 -0.00027
O28 0.00520 -0.00223 0.00024
O29 -0.00026 0.00725 0.00026
O30 0.00262 -0.00020 0.00048
O31 -0.01977 0.00168 0.01662
O32 -0.00188 0.00037 -0.00084
O33 -0.00065 -0.00209 0.00032
O34 -0.00136 0.00368 -0.00041
O35 0.19587 -0.17547 -0.00741
O36 -0.03653 0.02471 -0.01261
Se1 0.00033 -0.00011 -0.00546
Se2 -0.00286 0.00277 -0.00548
Se3 0.00160 0.00222 -0.00109
Se4 0.00098 -0.00399 -0.00186
Se5 -0.00026 -0.00166 -0.00078
Se6 -0.00056 -0.00107 -0.00276
Se7 0.00009 0.00178 0.00417
Se8 -0.00006 -0.00161 0.00022
Se9 -0.13946 0.10733 0.00066
Se10 0.00004 0.00277 -0.00001
Se11 0.00113 -0.00622 -0.00003
Se12 0.00406 -0.00172 -0.00029
Sr1 0.00071 0.00151 -0.00037
Sr2 0.00147 0.00407 -0.00107
Sr3 -0.00002 -0.00204 -0.00110
Sr4 0.00042 0.01270 0.00225
Ba1 0.00070 0.00110 0.00032
Ba2 0.00235 -0.00084 0.00411
Ba3 0.00213 -0.00610 -0.00311
Ba4 -0.00096 -0.00066 0.00094
Ba5 0.00084 0.00980 -0.00338
Ba6 -0.00064 -0.00334 -0.00109
Pb1 0.00089 -0.00081 -0.00028
Pb2 -0.00317 0.01119 0.00398

O35 moved by 0.00216 -0.01484 0.00003
O1 -0.00092 -0.00165 0.00034
O2 0.00010 0.00141 0.00018
O3 -0.00326 0.00387 -0.00662
O4 -0.00030 -0.00284 -0.00139
O5 -0.00013 0.00065 0.00237
O6 -0.00193 0.00090 0.00100
O7 0.00485 -0.00052 -0.00903
O8 -0.00035 -0.00103 0.00056
O9 -0.00106 0.00071 0.00086
O10 -0.00004 0.00106 0.00060
O11 0.00391 -0.00248 -0.00193
O12 0.00048 0.00183 -0.00054
O13 -0.00134 0.00004 -0.00001
O14 -0.00170 -0.00198 0.00188
O15 -0.00009 -0.00041 -0.00115
O16 -0.00103 0.00020 -0.00074
O17 0.00055 -0.00027 -0.00211
O18 0.00011 -0.00100 -0.00039
O19 -0.00022 -0.00069 -0.00102
O20 0.00073 0.00126 -0.00063
O21 -0.00077 -0.00066 0.00045
O22 0.00027 -0.00231 0.00132
O23 0.00398 -0.00214 -0.00136
O24 0.00026 -0.00122 0.00040
O25 0.00587 -0.00092 0.00905
O26 0.00020 -0.00179 0.00002
O27 0.00193 0.00284 0.00004
O28 -0.00593 -0.00554 0.00412
O29 0.00040 -0.00667 -0.00215
O30 -0.00224 0.00013 -0.00078
O31 0.01901 -0.00205 -0.01889
O32 0.00267 -0.00104 0.00117
O33 0.00031 0.00108 0.00035
O34 -0.00040 -0.00269 0.00056
O35 -0.18543 0.17561 0.00596
O36 0.03590 -0.02649 0.01373
Se1 -0.00173 0.00037 0.00586
Se2 0.00309 -0.00809 0.00342
Se3 0.00038 -0.00274 -0.00262
Se4 0.00186 0.00374 -0.00234
Se5 -0.00279 0.00170 0.00052
Se6 -0.00116 0.00128 -0.00083
Se7 0.00159 0.00749 -0.00204
Se8 0.00080 -0.00025 0.00023
Se9 0.13189 -0.10289 0.00195
Se10 -0.00256 -0.00316 -0.00032
Se11 0.00128 0.00488 0.00268
Se12 -0.00330 0.00181 -0.00298
Sr1 -0.00109 -0.00220 0.00015
Sr2 -0.00193 -0.00395 0.00189
Sr3 0.00021 0.00116 0.00184
Sr4 0.00056 -0.01517 -0.00080
Ba1 0.00065 0.00124 0.00026
Ba2 -0.00334 -0.00072 -0.00404
Ba3 -0.00022 0.00826 0.00252
Ba4 -0.00034 -0.00106 -0.00247
Ba5 0.00038 -0.00871 0.00447
Ba6 -0.00105 0.00276 -0.00044
Pb1 0.00046 0.00292 0.00121
Pb2 0.00197 -0.01384 -0.00434

O35 moved by -0.00063 -0.00457 0.01427
O1 -0.00078 -0.00028 0.00047
O2 0.00097 -0.00135 0.00129
O3 0.00057 0.00581 -0.00099
O4 -0.00025 -0.00001 -0.00037
O5 -0.00217 -0.00022 0.00727
O6 0.00273 -0.00108 0.00020
O7 -0.00329 0.00467 0.00314
O8 0.00011 0.00006 0.00124
O9 0.00096 0.00335 0.00685
O10 0.00025 -0.00254 0.00328
O11 0.00037 0.00025 0.00038
O12 -0.00052 0.00006 0.00238
O13 -0.00126 0.00032 0.00135
O14 -0.00037 -0.00006 0.00014
O15 -0.00073 0.00224 0.00171
O16 0.00378 -0.00628 0.00848
O17 0.00074 -0.00144 -0.00307
O18 -0.00131 0.00045 0.00091
O19 -0.00020 0.00109 0.00208
O20 -0.00172 -0.00114 0.00438
O21 -0.00111 0.00335 0.00159
O22 0.00047 -0.00199 0.00107
O23 0.00168 0.00004 0.00039
O24 0.00046 0.00116 0.00028
O25 0.00689 -0.00448 0.00508
O26 -0.00009 -0.00229 0.00008
O27 0.00167 0.00182 -0.00259
O28 -0.00438 -0.00552 0.00137
O29 0.00010 -0.00130 -0.00226
O30 -0.00010 -0.00005 -0.00402
O31 -0.03298 0.01375 -0.00487
O32 0.00081 -0.00106 -0.00202
O33 -0.00046 -0.00123 -0.00247
O34 -0.00037 -0.00035 -0.00039
O35 -0.00769 0.03793 -0.07504
O36 0.02382 -0.01759 -0.00080
Se1 0.00055 -0.00154 -0.00277
Se2 -0.00545 -0.00536 -0.00151
Se3 0.00170 0.00370 -0.00864
Se4 0.00096 0.00023 -0.00184
Se5 -0.00210 -0.00167 -0.00104
Se6 0.00017 -0.00229 -0.00323
Se7 0.00057 0.00660 -0.00012
Se8 0.00132 0.00122 -0.00546
Se9 0.02469 -0.02205 0.05534
Se10 -0.00234 -0.00071 0.00457
Se11 0.00081 0.00182 0.00199
Se12 -0.00380 0.00296 0.00043
Sr1 -0.00066 -0.00214 0.00190
Sr2 0.00065 0.00070 -0.00087
Sr3 0.00041 -0.00186 -0.00125
Sr4 0.00073 -0.00473 0.00663
Ba1 -0.00014 0.00140 -0.00215
Ba2 -0.00242 0.00061 -0.00338
Ba3 0.00086 0.00098 0.00306
Ba4 0.00010 0.00064 -0.00404
Ba5 0.00090 -0.00256 0.00763
Ba6 -0.00090 0.00063 0.00111
Pb1 0.00071 0.00077 -0.00175
Pb2 -0.00394 -0.00342 -0.00111

O35 moved by 0.00063 0.00457 -0.01427
O1 -0.00174 -0.00027 0.00092
O2 -0.00079 0.00106 -0.00238
O3 -0.00198 0.00053 -0.00091
O4 -0.00005 0.00137 -0.00034
O5 0.00177 0.00281 -0.00564
O6 -0.00251 -0.00187 0.00084
O7 0.00314 -0.00353 -0.00269
O8 -0.00056 0.00066 0.00097
O9 -0.00237 -0.00180 -0.00187
O10 -0.00004 0.00375 -0.00421
O11 0.00337 -0.00197 -0.00148
O12 0.00081 -0.00088 -0.00148
O13 -0.00067 0.00074 -0.00130
O14 -0.00069 0.00135 0.00015
O15 0.00088 -0.00189 -0.00305
O16 -0.00370 0.00391 -0.00620
O17 0.00062 -0.00062 -0.00481
O18 0.00116 -0.00062 -0.00013
O19 -0.00063 -0.00070 -0.00164
O20 0.00272 0.00112 -0.00474
O21 0.00116 -0.00349 0.00200
O22 -0.00099 0.00225 -0.00083
O23 0.00220 -0.00187 -0.00089
O24 -0.00050 -0.00050 0.00040
O25 -0.00978 0.00600 -0.00304
O26 -0.00102 0.00247 0.00022
O27 -0.00057 -0.00148 0.00234
O28 0.00368 -0.00226 0.00294
O29 0.00003 0.00200 0.00040
O30 0.00049 0.00001 0.00370
O31 0.03221 -0.01359 0.00243
O32 -0.00007 0.00039 0.00231
O33 0.00017 0.00021 0.00315
O34 -0.00137 0.00135 0.00054
O35 0.00717 -0.03876 0.07306
O36 -0.02369 0.01520 0.00264
Se1 -0.00196 0.00183 0.00311
Se2 0.00579 0.00018 -0.00073
Se3 0.00027 -0.00412 0.00491
Se4 0.00186 -0.00049 -0.00237
Se5 -0.00098 0.00167 0.00078
Se6 -0.00188 0.00244 -0.00036
Se7 0.00108 0.00267 0.00230
Se8 -0.00055 -0.00310 0.00589
Se9 -0.02237 0.02453 -0.05276
Se10 -0.00024 0.00031 -0.00490
Se11 0.00168 -0.00319 0.00060
Se12 0.00459 -0.00288 -0.00364
Sr1 0.00027 0.00147 -0.00214
Sr2 -0.00113 -0.00058 0.00171
Sr3 -0.00022 0.00099 0.00196
Sr4 0.00000 0.00436 -0.00500
Ba1 0.00151 0.00095 0.00274
Ba2 0.00138 -0.00218 0.00339
Ba3 0.00103 0.00118 -0.00358
Ba4 -0.00141 -0.00236 0.00255
Ba5 0.00068 0.00411 -0.00704
Ba6 -0.00077 -0.00125 -0.00263
Pb1 0.00064 0.00132 0.00263
Pb2 0.00288 0.00105 0.00117

O36 moved by 0.01500 -0.00002 -0.00001
O1 -0.00020 -0.00060 0.00116
O2 0.00192 0.00030 0.00095
O3 -0.00217 0.00321 -0.00040
O4 -0.00031 0.00225 -0.00117
O5 0.00271 0.00210 -0.00091
O6 -0.00140 -0.00007 0.00194
O7 0.00073 -0.00092 -0.00011
O8 -0.00011 -0.00060 0.00164
O9 -0.00147 0.00057 0.00248
O10 -0.00109 0.00206 -0.00336
O11 0.00295 -0.00104 -0.00045
O12 0.00065 -0.00156 -0.00090
O13 -0.00272 0.00041 0.00017
O14 -0.00191 0.00051 0.00018
O15 -0.00008 0.00004 -0.00066
O16 0.00050 -0.00129 0.00089
O17 0.00054 -0.00114 -0.00516
O18 -0.00118 -0.00007 -0.00037
O19 -0.00001 0.00022 -0.00058
O20 -0.00010 0.00014 -0.00169
O21 -0.00036 0.00036 0.00348
O22 0.00009 0.00022 0.00021
O23 0.00251 -0.00116 -0.00091
O24 0.00051 0.00053 0.00005
O25 -0.00046 0.00034 0.00163
O26 -0.00042 0.00429 -0.00188
O27 0.00205 0.00067 -0.00041
O28 -0.00026 0.00098 -0.00052
O29 -0.00079 0.00170 -0.00006
O30 0.00682 -0.00100 0.00177
O31 -0.01079 -0.00367 -0.00783
O32 0.00109 -0.00003 0.00022
O33 0.00473 0.00008 0.00049
O34 0.00031 -0.00294 0.00049
O35 -0.01291 -0.03899 0.01114
O36 -0.07428 -0.03700 0.01816
Se1 -0.00141 0.00122 0.00089
Se2 0.00419 -0.00237 -0.00223
Se3 -0.00067 0.00044 -0.00091
Se4 0.00176 0.00218 -0.00353
Se5 -0.00231 0.00027 0.00067
Se6 0.00014 -0.00002 -0.00222
Se7 0.00191 0.00393 0.00278
Se8 0.00129 -0.00287 0.00222
Se9 0.07914 0.07666 -0.02415
Se10 -0.00644 0.00019 0.00066
Se11 0.00389 -0.00485 0.00250
Se12 -0.00071 -0.00011 -0.00155
Sr1 -0.00318 -0.00213 -0.00158
Sr2 -0.00086 -0.00018 0.00191
Sr3 0.00083 -0.00028 0.00078
Sr4 0.00148 0.00104 0.00046
Ba1 0.00000 0.00066 0.00046
Ba2 0.00819 -0.00217 0.00549
Ba3 0.00654 0.00156 -0.00142
Ba4 -0.00002 -0.00072 0.00010
Ba5 -0.00349 0.00075 0.00318
Ba6 -0.00367 -0.00205 -0.00204
Pb1 -0.00109 0.00054 0.00110
Pb2 -0.00060 -0.00059 -0.00326

O36 moved by -0.01500 0.00002 0.00001
O1 -0.00234 0.00006 0.00023
O2 -0.00177 -0.00058 -0.00208
O3 0.00077 0.00316 -0.00152
O4 0.00004 -0.00080 0.00044
O5 -0.00314 0.00048 0.00253
O6 0.00168 -0.00290 -0.00096
O7 -0.00092 0.00207 0.00058
O8 -0.00035 0.00135 0.00056
O9 0.00010 0.00104 0.00256
O10 0.00130 -0.00086 0.00242
O11 0.00079 -0.00068 -0.00066
O12 -0.00037 0.00072 0.00178
O13 0.00082 0.00066 -0.00015
O14 0.00083 0.00079 0.00012
O15 0.00024 0.00028 -0.00072
O16 -0.00047 -0.00103 0.00133
O17 0.00082 -0.00092 -0.00272
O18 0.00103 -0.00009 0.00116
O19 -0.00083 0.00017 0.00100
O20 0.00111 -0.00017 0.00129
O21 0.00041 -0.00056 0.00015
O22 -0.00062 0.00006 0.00002
O23 0.00135 -0.00067 0.00041
O24 -0.00055 0.00012 0.00063
O25 -0.00257 0.00127 0.00032
O26 -0.00066 -0.00408 0.00217
O27 -0.00097 -0.00041 0.00020
O28 -0.00038 -0.00867 0.00483
O29 0.00092 -0.00097 -0.00178
O30 -0.00644 0.00094 -0.00204
O31 0.01045 0.00349 0.00509
O32 -0.00034 -0.00062 0.00010
O33 -0.00514 -0.00111 0.00023
O34 -0.00206 0.00399 -0.00035
O35 0.01497 0.03825 -0.01287
O36 0.07344 0.03340 -0.01517
Se1 0.00002 -0.00093 -0.00054
Se2 -0.00396 -0.00284 0.00010
Se3 0.00265 -0.00091 -0.00277
Se4 0.00107 -0.00248 -0.00068
Se5 -0.00075 -0.00026 -0.00093
Se6 -0.00186 0.00020 -0.00137
Se7 -0.00024 0.00531 -0.00058
Se8 -0.00055 0.00100 -0.00174
Se9 -0.07812 -0.07221 0.02599
Se10 0.00390 -0.00051 -0.00109
Se11 -0.00149 0.00338 0.00007
Se12 0.00151 0.00018 -0.00169
Sr1 0.00279 0.00151 0.00134
Sr2 0.00036 0.00031 -0.00106
Sr3 -0.00064 -0.00061 -0.00004
Sr4 -0.00077 -0.00149 0.00119
Ba1 0.00135 0.00168 0.00014
Ba2 -0.00946 0.00070 -0.00584
Ba3 -0.00464 0.00063 0.00089
Ba4 -0.00127 -0.00100 -0.00159
Ba5 0.00504 0.00017 -0.00211
Ba6 0.00198 0.00139 0.00049
Pb1 0.00244 0.00154 -0.00017
Pb2 -0.00056 -0.00191 0.00285

O36 moved by -0.00216 0.01484 -0.00003
O1 -0.00326 0.00270 0.00059
O2 -0.00090 -0.00053 -0.00387
O3 -0.00047 0.00574 0.00108
O4 0.00288 0.00968 -0.00272
O5 -0.00259 0.00042 -0.00114
O6 0.00135 -0.00285 0.00262
O7 -0.00084 0.00194 0.00331
O8 -0.00124 0.00226 0.00022
O9 -0.00027 0.00216 0.00450
O10 0.00173 -0.00009 -0.00338
O11 0.00135 0.00077 0.00004
O12 0.00021 0.00007 0.00070
O13 0.00038 0.00025 -0.00286
O14 -0.00384 0.00453 -0.00002
O15 0.00008 -0.00068 -0.00175
O16 -0.00102 0.00030 -0.00199
O17 0.00047 -0.00056 -0.00588
O18 0.00139 0.00061 0.00235
O19 -0.00003 0.00054 -0.00103
O20 0.00029 -0.00001 -0.00546
O21 0.00113 -0.00218 0.00373
O22 -0.00030 0.00220 -0.00026
O23 0.00215 -0.00318 -0.00006
O24 -0.00143 0.00031 0.00133
O25 -0.00452 0.00316 -0.00111
O26 0.00472 0.00170 -0.00142
O27 0.00166 -0.00318 0.00036
O28 0.00160 0.00726 -0.00318
O29 0.00156 0.00734 -0.00009
O30 -0.00038 -0.00285 0.00052
O31 -0.00395 -0.01933 -0.02550
O32 0.00034 0.00141 0.00083
O33 -0.00008 -0.00336 0.00260
O34 -0.00449 0.00654 -0.00051
O35 -0.02608 0.02622 -0.01392
O36 -0.02233 -0.31727 0.13678
Se1 -0.00062 -0.00233 -0.00182
Se2 -0.00114 -0.00283 -0.00466
Se3 0.00135 -0.00166 0.00127
Se4 0.00287 -0.00739 -0.00021
Se5 -0.00107 0.00182 -0.00003
Se6 -0.00154 0.00065 -0.00222
Se7 0.00427 -0.00042 0.00474
Se8 -0.00135 -0.00026 0.00606
Se9 0.05421 0.28799 -0.09348
Se10 -0.00117 0.00615 -0.00248
Se11 -0.00519 -0.00863 0.00279
Se12 0.00256 -0.00261 -0.00145
Sr1 -0.00432 -0.00414 -0.00313
Sr2 -0.00331 -0.00117 0.00591
Sr3 0.00098 -0.00225 0.00191
Sr4 0.00286 -0.01167 -0.00176
Ba1 -0.00009 0.00071 0.00031
Ba2 0.00300 0.00488 0.00456
Ba3 0.00262 0.00220 -0.01022
Ba4 -0.00020 -0.00171 0.00017
Ba5 -0.00309 0.01116 -0.00077
Ba6 -0.00351 -0.00208 -0.00409
Pb1 -0.00035 -0.00075 0.00356
Pb2 0.00692 0.00234 0.00965

O36 moved by 0.00216 -0.01484 0.00003
O1 0.00072 -0.00324 0.00078
O2 0.00105 0.00026 0.00279
O3 -0.00093 0.00067 -0.00305
O4 -0.00312 -0.00817 0.00195
O5 0.00217 0.00212 0.00285
O6 -0.00108 -0.00005 -0.00159
O7 0.00066 -0.00073 -0.00287
O8 0.00078 -0.00155 0.00195
O9 -0.00110 -0.00053 0.00057
O10 -0.00152 0.00123 0.00254
O11 0.00237 -0.00248 -0.00115
O12 0.00007 -0.00084 0.00022
O13 -0.00229 0.00079 0.00292
O14 0.00277 -0.00323 0.00033
O15 0.00008 0.00099 0.00040
O16 0.00107 -0.00266 0.00427
O17 0.00089 -0.00149 -0.00194
O18 -0.00152 -0.00077 -0.00153
O19 -0.00081 -0.00014 0.00148
O20 0.00073 -0.00003 0.00514
O21 -0.00105 0.00200 -0.00011
O22 -0.00022 -0.00194 0.00051
O23 0.00167 0.00135 -0.00042
O24 0.00136 0.00032 -0.00064
O25 0.00154 -0.00158 0.00311
O26 -0.00573 -0.00154 0.00168
O27 -0.00062 0.00356 -0.00060
O28 -0.00228 -0.01509 0.00753
O29 -0.00140 -0.00653 -0.00180
O30 0.00075 0.00281 -0.00087
O31 0.00366 0.01963 0.02327
O32 0.00041 -0.00207 -0.00052
O33 -0.00027 0.00238 -0.00200
O34 0.00269 -0.00549 0.00063
O35 0.02858 -0.02755 0.01255
O36 0.02706 0.33675 -0.14899
Se1 -0.00077 0.00256 0.00219
Se2 0.00140 -0.00252 0.00251
Se3 0.00062 0.00121 -0.00505
Se4 -0.00003 0.00708 -0.00395
Se5 -0.00197 -0.00180 -0.00024
Se6 -0.00019 -0.00048 -0.00139
Se7 -0.00260 0.00967 -0.00260
Se8 0.00210 -0.00154 -0.00567
Se9 -0.05918 -0.30677 0.10883
Se10 -0.00133 -0.00662 0.00221
Se11 0.00756 0.00718 -0.00012
Se12 -0.00179 0.00269 -0.00180
Sr1 0.00400 0.00349 0.00297
Sr2 0.00287 0.00133 -0.00514
Sr3 -0.00079 0.00136 -0.00120
Sr4 -0.00217 0.01132 0.00347
Ba1 0.00144 0.00162 0.00024
Ba2 -0.00408 -0.00639 -0.00458
Ba3 -0.00079 0.00011 0.00985
Ba4 -0.00111 -0.00002 -0.00171
Ba5 0.00436 -0.01011 0.00199
Ba6 0.00182 0.00149 0.00257
Pb1 0.00169 0.00286 -0.00264
Pb2 -0.00821 -0.00491 -0.01013

O36 moved by -0.00063 -0.00457 0.01427
O1 -0.00009 -0.00153 0.00013
O2 0.00114 0.00026 0.00430
O3 -0.00026 0.00407 -0.00363
O4 -0.00258 -0.00599 0.00068
O5 0.00312 0.00110 0.00521
O6 -0.00051 0.00242 -0.00037
O7 0.00009 0.00093 -0.00201
O8 0.00085 -0.00236 0.00039
O9 -0.00045 0.00172 0.00395
O10 -0.00294 -0.00245 0.00738
O11 0.00183 -0.00147 -0.00064
O12 -0.00012 0.00041 0.00122
O13 -0.00192 -0.00055 0.00378
O14 0.00050 0.00074 0.00010
O15 0.00006 -0.00069 0.00163
O16 0.00074 -0.00404 0.00541
O17 0.00069 -0.00143 -0.00184
O18 -0.00006 0.00022 0.00169
O19 -0.00092 0.00058 0.00309
O20 0.00115 -0.00070 0.00842
O21 0.00108 0.00214 0.00384
O22 -0.00015 -0.00092 0.00072
O23 -0.00014 0.00044 0.00150
O24 -0.00089 0.00053 0.00080
O25 0.00039 -0.00134 0.00231
O26 -0.00384 -0.00296 0.00026
O27 -0.00062 0.00155 -0.00181
O28 -0.00185 -0.01005 0.00405
O29 -0.00044 -0.00277 -0.00584
O30 0.00009 0.00094 -0.00263
O31 -0.00916 -0.02602 0.03924
O32 0.00047 -0.00126 -0.00068
O33 -0.00085 0.00058 -0.00576
O34 0.00053 -0.00155 -0.00263
O35 0.02184 -0.01624 -0.00275
O36 0.03183 0.24992 -0.19010
Se1 -0.00013 0.00047 0.00096
Se2 0.00060 -0.00733 0.00062
Se3 0.00060 0.00177 -0.00756
Se4 -0.00009 0.00277 -0.00059
Se5 -0.00013 -0.00122 -0.00229
Se6 -0.00053 0.00007 -0.00436
Se7 0.00024 0.00702 -0.00141
Se8 0.00223 0.00266 -0.00901
Se9 -0.04546 -0.19876 0.13308
Se10 -0.00031 -0.00132 0.00660
Se11 0.00527 0.00614 0.00560
Se12 -0.00114 0.00201 -0.00179
Sr1 0.00193 0.00116 0.00313
Sr2 0.00437 0.00357 -0.00685
Sr3 -0.00035 0.00051 -0.00248
Sr4 -0.00115 0.00657 0.00383
Ba1 0.00060 0.00036 -0.00180
Ba2 -0.00111 -0.00330 0.00446
Ba3 -0.00001 -0.00383 0.00771
Ba4 -0.00077 -0.00119 -0.00355
Ba5 0.00582 -0.00479 0.00576
Ba6 0.00012 -0.00030 0.00261
Pb1 0.00138 0.00324 -0.00262
Pb2 -0.01060 -0.00047 -0.00949

O36 moved by 0.00063 0.00457 -0.01427
O1 -0.00245 0.00098 0.00126
O2 -0.00101 -0.00056 -0.00543
O3 -0.00114 0.00230 0.00171
O4 0.00234 0.00749 -0.00142
O5 -0.00363 0.00146 -0.00356
O6 0.00078 -0.00541 0.00136
O7 -0.00027 0.00025 0.00247
O8 -0.00132 0.00312 0.00183
O9 -0.00092 -0.00012 0.00108
O10 0.00322 0.00365 -0.00839
O11 0.00190 -0.00025 -0.00046
O12 0.00040 -0.00122 -0.00031
O13 0.00001 0.00163 -0.00374
O14 -0.00158 0.00056 0.00019
O15 0.00011 0.00102 -0.00301
O16 -0.00071 0.00171 -0.00317
O17 0.00067 -0.00065 -0.00604
O18 -0.00009 -0.00038 -0.00092
O19 0.00008 -0.00018 -0.00266
O20 -0.00011 0.00067 -0.00880
O21 -0.00102 -0.00233 -0.00025
O22 -0.00038 0.00119 -0.00049
O23 0.00396 -0.00224 -0.00200
O24 0.00085 0.00013 -0.00013
O25 -0.00341 0.00294 -0.00035
O26 0.00281 0.00316 0.00004
O27 0.00169 -0.00119 0.00155
O28 0.00120 0.00233 0.00024
O29 0.00058 0.00347 0.00403
O30 0.00029 -0.00097 0.00231
O31 0.00834 0.02461 -0.04022
O32 0.00028 0.00059 0.00098
O33 0.00054 -0.00158 0.00646
O34 -0.00227 0.00254 0.00281
O35 -0.01985 0.01571 0.00069
O36 -0.02805 -0.23622 0.18525
Se1 -0.00126 -0.00021 -0.00061
Se2 -0.00036 0.00214 -0.00274
Se3 0.00140 -0.00224 0.00385
Se4 0.00293 -0.00305 -0.00367
Se5 -0.00291 0.00121 0.00205
Se6 -0.00119 0.00010 0.00079
Se7 0.00143 0.00224 0.00361
Se8 -0.00148 -0.00457 0.00948
Se9 0.04301 0.18668 -0.12493
Se10 -0.00225 0.00089 -0.00692
Se11 -0.00287 -0.00762 -0.00308
Se12 0.00193 -0.00193 -0.00144
Sr1 -0.00230 -0.00182 -0.00337
Sr2 -0.00478 -0.00339 0.00765
Sr3 0.00054 -0.00142 0.00321
Sr4 0.00186 -0.00699 -0.00217
Ba1 0.00076 0.00200 0.00240
Ba2 -0.00037 0.00186 -0.00498
Ba3 0.00182 0.00609 -0.00806
Ba4 -0.00054 -0.00051 0.00207
Ba5 -0.00468 0.00586 -0.00459
Ba6 -0.00179 -0.00030 -0.00414
Pb1 -0.00003 -0.00117 0.00353
Pb2 0.00927 -0.00207 0.00913

Se1 moved by 0.01500 -0.00002 -0.00001
O1 -0.00734 0.00260 -0.00310
O2 0.00008 -0.00043 -0.00071
O3 -0.00625 0.00294 -0.00034
O4 0.00310 -0.00829 0.00338
O5 -0.00080 0.00998 0.00188
O6 -0.01261 -0.00203 -0.00086
O7 0.06026 0.00724 0.00331
O8 -0.00430 0.00006 0.00044
O9 -0.00474 0.00133 0.00276
O10 0.00053 0.00270 -0.00167
O11 0.36554 -0.06861 0.02215
O12 0.07583 0.06729 -0.02243
O13 -0.00094 0.00016 -0.00034
O14 -0.00200 0.00085 0.00049
O15 0.00461 -0.00210 0.00025
O16 0.00033 0.00131 0.00328
O17 -0.00085 -0.00190 -0.00230
O18 0.00414 -0.00244 -0.00588
O19 -0.00453 0.00263 0.00604
O20 0.00063 0.00037 -0.00029
O21 0.00205 0.00064 0.00277
O22 0.00067 -0.00109 0.00139
O23 -0.00099 -0.00006 0.00048
O24 -0.00075 0.00005 0.00210
O25 -0.00061 0.00079 0.00168
O26 0.00507 0.00069 -0.00140
O27 0.00116 0.00004 0.00035
O28 -0.00175 -0.00405 0.00205
O29 0.00055 -0.00019 0.00158
O30 0.00075 0.00050 0.00065
O31 -0.00030 0.00022 0.00012
O32 0.00250 -0.00131 0.00198
O33 0.00154 -0.00014 0.00013
O34 -0.00198 0.00257 -0.00096
O35 -0.00008 0.00074 0.00063
O36 -0.00044 -0.00132 0.00134
Se1 -0.53926 0.01415 -0.00595
Se2 0.02007 -0.00869 -0.00231
Se3 0.00043 -0.00429 -0.00406
Se4 0.00645 -0.00142 -0.00145
Se5 0.00000 -0.00154 -0.00547
Se6 -0.01345 0.00339 0.00020
Se7 0.00186 0.00416 0.00015
Se8 -0.00075 -0.00229 0.00098
Se9 0.00159 0.00088 -0.00058
Se10 -0.00196 -0.00090 -0.00094
Se11 -0.00334 0.00387 -0.00310
Se12 -0.00007 0.00092 -0.00335
Sr1 0.01003 0.00609 0.02191
Sr2 0.00039 0.00012 0.00003
Sr3 0.01189 0.00970 0.00566
Sr4 0.00462 0.00362 -0.00988
Ba1 0.01766 0.01323 -0.01523
Ba2 0.00150 -0.00205 0.00078
Ba3 0.00238 0.00127 -0.00027
Ba4 0.00068 -0.00641 0.00584
Ba5 -0.00131 -0.00872 -0.00031
Ba6 -0.00251 -0.00078 -0.00070
Pb1 0.00658 -0.03408 -0.00100
Pb2 -0.00157 -0.00195 -0.00194

Se1 moved by -0.01500 0.00002 0.00001
O1 0.00476 -0.00308 0.00445
O2 0.00013 0.00013 -0.00038
O3 0.00480 0.00346 -0.00165
O4 -0.00343 0.00978 -0.00420
O5 0.00038 -0.00731 -0.00019
O6 0.01277 -0.00103 0.00180
O7 -0.05982 -0.00675 -0.00437
O8 0.00382 0.00068 0.00174
O9 0.00321 0.00030 0.00224
O10 -0.00035 -0.00153 0.00077
O11 -0.33168 0.05492 -0.02284
O12 -0.07595 -0.06843 0.02355
O13 -0.00100 0.00092 0.00040
O14 0.00091 0.00045 -0.00020
O15 -0.00444 0.00232 -0.00165
O16 -0.00024 -0.00357 -0.00103
O17 0.00217 -0.00018 -0.00553
O18 -0.00436 0.00227 0.00672
O19 0.00369 -0.00217 -0.00553
O20 0.00037 -0.00039 -0.00004
O21 -0.00202 -0.00084 0.00079
O22 -0.00116 0.00134 -0.00115
O23 0.00481 -0.00174 -0.00095
O24 0.00071 0.00061 -0.00138
O25 -0.00240 0.00080 0.00029
O26 -0.00616 -0.00047 0.00168
O27 -0.00008 0.00030 -0.00058
O28 0.00108 -0.00372 0.00226
O29 -0.00043 0.00088 -0.00347
O30 -0.00035 -0.00053 -0.00094
O31 -0.00009 -0.00044 -0.00252
O32 -0.00170 0.00062 -0.00164
O33 -0.00184 -0.00085 0.00052
O34 0.00024 -0.00151 0.00107
O35 0.00194 -0.00107 -0.00251
O36 0.00100 -0.00128 0.00023
Se1 0.50742 -0.00071 0.00715
Se2 -0.01994 0.00351 0.00023
Se3 0.00144 0.00369 0.00033
Se4 -0.00358 0.00108 -0.00272
Se5 -0.00305 0.00150 0.00512
Se6 0.01184 -0.00309 -0.00352
Se7 -0.00019 0.00509 0.00201
Se8 0.00152 0.00041 -0.00057
Se9 -0.00168 0.00230 0.00298
Se10 -0.00057 0.00046 0.00059
Se11 0.00580 -0.00529 0.00575
Se12 0.00085 -0.00083 0.00010
Sr1 -0.01030 -0.00659 -0.02152
Sr2 -0.00084 0.00004 0.00076
Sr3 -0.01174 -0.01077 -0.00504
Sr4 -0.00375 -0.00394 0.01155
Ba1 -0.01611 -0.01065 0.01533
Ba2 -0.00252 0.00050 -0.00071
Ba3 -0.00044 0.00080 -0.00028
Ba4 -0.00182 0.00470 -0.00730
Ba5 0.00250 0.00950 0.00151
Ba6 0.00081 0.00014 -0.00080
Pb1 -0.00520 0.03580 0.00183
Pb2 0.00030 -0.00056 0.00149

Se1 moved by -0.00216 0.01484 -0.00003
O1 0.00250 -0.00206 0.00397
O2 -0.00101 -0.00269 0.00025
O3 0.00038 0.00971 -0.00056
O4 -0.00379 -0.00640 0.00316
O5 -0.00097 -0.00759 0.00019
O6 0.00443 0.00291 0.00083
O7 0.00500 0.09825 0.10710
O8 0.00164 -0.00077 0.00259
O9 -0.00277 0.00715 -0.00023
O10 0.00233 -0.00672 0.00076
O11 -0.12629 0.08685 -0.00823
O12 0.06280 0.30865 -0.10520
O13 0.00080 -0.00308 -0.00055
O14 0.00068 0.00231 0.00254
O15 -0.00019 0.00078 -0.00660
O16 -0.00090 -0.00680 0.00121
O17 0.00334 -0.00041 -0.00214
O18 -0.00256 0.00500 -0.00028
O19 0.00177 -0.00034 -0.00617
O20 0.00069 -0.00297 -0.00049
O21 -0.00053 -0.00133 -0.00093
O22 -0.00231 0.00024 0.00417
O23 0.00297 -0.00248 -0.00178
O24 0.00025 0.00205 -0.00047
O25 -0.00227 -0.00052 0.00235
O26 0.00388 -0.00599 0.00186
O27 0.00032 0.00056 -0.00048
O28 0.00034 -0.00419 0.00343
O29 0.00029 0.00111 0.00477
O30 -0.00010 -0.00142 -0.00223
O31 0.00002 -0.00100 -0.00200
O32 -0.00085 0.00132 0.00197
O33 -0.00215 -0.00154 -0.00388
O34 -0.00085 -0.00246 0.00140
O35 0.00268 -0.00027 -0.00283
O36 0.00147 -0.00355 0.00036
Se1 0.07451 -0.53138 0.00871
Se2 -0.00776 -0.01293 -0.00112
Se3 0.00328 0.01207 -0.00448
Se4 -0.00064 0.00193 -0.00466
Se5 -0.00216 0.00121 0.00521
Se6 0.00275 -0.00576 0.00912
Se7 0.00002 0.00437 -0.00149
Se8 -0.00027 0.00757 -0.00072
Se9 -0.00202 0.00251 0.00215
Se10 -0.00160 0.00041 0.00232
Se11 -0.00316 0.01324 -0.01058
Se12 0.00133 0.00197 -0.00478
Sr1 0.00030 -0.01117 -0.00794
Sr2 0.00006 0.00177 0.00011
Sr3 0.00761 0.00290 0.00628
Sr4 -0.00010 -0.00660 -0.00223
Ba1 0.00961 -0.01233 0.00164
Ba2 0.00117 0.00383 0.00167
Ba3 0.00180 0.00164 -0.00081
Ba4 -0.01311 0.00163 -0.01684
Ba5 -0.00620 0.02710 0.01830
Ba6 -0.00165 -0.00022 -0.00345
Pb1 -0.01384 0.03171 0.00461
Pb2 -0.00101 0.00219 0.00110

Se1 moved by 0.00216 -0.01484 0.00003
O1 -0.00501 0.00144 -0.00257
O2 0.00114 0.00244 -0.00133
O3 -0.00179 -0.00337 -0.00136
O4 0.00348 0.00777 -0.00390
O5 0.00051 0.01013 0.00155
O6 -0.00420 -0.00581 0.00014
O7 -0.00469 -0.09749 -0.10450
O8 -0.00209 0.00147 -0.00043
O9 0.00121 -0.00553 0.00520
O10 -0.00207 0.00789 -0.00164
O11 0.13712 -0.08959 0.00686
O12 -0.05705 -0.28691 0.09288
O13 -0.00270 0.00415 0.00063
O14 -0.00173 -0.00103 -0.00223
O15 0.00032 -0.00055 0.00528
O16 0.00095 0.00448 0.00106
O17 -0.00197 -0.00163 -0.00572
O18 0.00242 -0.00521 0.00108
O19 -0.00261 0.00068 0.00659
O20 0.00033 0.00295 0.00019
O21 0.00058 0.00113 0.00453
O22 0.00176 0.00001 -0.00392
O23 0.00089 0.00065 0.00129
O24 -0.00030 -0.00142 0.00115
O25 -0.00076 0.00212 -0.00036
O26 -0.00505 0.00618 -0.00160
O27 0.00074 -0.00019 0.00026
O28 -0.00098 -0.00361 0.00094
O29 -0.00017 -0.00044 -0.00677
O30 0.00044 0.00139 0.00188
O31 -0.00039 0.00080 -0.00038
O32 0.00161 -0.00203 -0.00160
O33 0.00176 0.00059 0.00450
O34 -0.00088 0.00346 -0.00127
O35 -0.00077 0.00000 0.00097
O36 -0.00086 0.00101 0.00118
Se1 -0.08872 0.51070 0.00291
Se2 0.00822 0.00759 -0.00106
Se3 -0.00129 -0.01257 0.00064
Se4 0.00342 -0.00215 0.00048
Se5 -0.00090 -0.00120 -0.00547
Se6 -0.00444 0.00610 -0.01274
Se7 0.00163 0.00493 0.00364
Se8 0.00103 -0.00943 0.00109
Se9 0.00190 0.00061 0.00023
Se10 -0.00089 -0.00087 -0.00265
Se11 0.00567 -0.01496 0.01351
Se12 -0.00053 -0.00189 0.00149
Sr1 -0.00082 0.01054 0.00753
Sr2 -0.00051 -0.00163 0.00065
Sr3 -0.00758 -0.00373 -0.00566
Sr4 0.00086 0.00639 0.00381
Ba1 -0.00828 0.01454 -0.00092
Ba2 -0.00217 -0.00547 -0.00159
Ba3 0.00009 0.00044 0.00028
Ba4 0.01175 -0.00341 0.01528
Ba5 0.00713 -0.02570 -0.01664
Ba6 0.00002 -0.00038 0.00197
Pb1 0.01550 -0.02965 -0.00376
Pb2 -0.00026 -0.00473 -0.00158

Se1 moved by -0.00063 -0.00457 0.01427
O1 -0.00186 0.00132 0.00249
O2 0.00177 0.00350 -0.00157
O3 0.00302 -0.00135 0.00475
O4 0.00228 0.00488 0.00493
O5 0.00009 0.00564 0.00347
O6 0.00249 -0.00256 0.00497
O7 0.01156 0.08049 0.32472
O8 0.00026 0.00119 0.00275
O9 -0.00352 0.00146 0.01084
O10 -0.00184 0.00433 0.00134
O11 0.02028 -0.02237 0.05183
O12 -0.04764 -0.19456 0.12974
O13 -0.00215 0.00184 0.00078
O14 -0.00008 0.00149 -0.00486
O15 -0.00093 -0.00345 0.00207
O16 0.00114 0.00345 -0.00080
O17 -0.00076 -0.00091 -0.00906
O18 0.00041 -0.00473 0.00101
O19 -0.00071 -0.00107 0.00248
O20 0.00020 0.00224 -0.00079
O21 -0.00119 -0.00357 -0.00400
O22 0.00223 0.00557 -0.00817
O23 0.00219 -0.00102 -0.00067
O24 0.00045 -0.00061 -0.00120
O25 -0.00069 0.00106 -0.00373
O26 -0.00355 0.00095 0.00011
O27 0.00019 -0.00042 -0.00242
O28 -0.00036 -0.00126 -0.00186
O29 0.00003 0.00265 -0.00393
O30 0.00160 -0.00074 -0.00103
O31 0.00020 -0.00158 -0.00464
O32 -0.00163 0.00018 -0.01225
O33 -0.00231 -0.00515 -0.00076
O34 -0.00071 0.00142 -0.00037
O35 0.00593 -0.00488 -0.00468
O36 0.00067 -0.00243 0.00110
Se1 0.01271 0.14719 -0.54895
Se2 -0.00113 0.00109 -0.01747
Se3 -0.00201 -0.01268 0.00134
Se4 0.00106 -0.00206 -0.00250
Se5 -0.00288 0.00048 -0.00015
Se6 0.00039 0.01237 0.00627
Se7 0.00053 0.00301 0.00712
Se8 0.00156 -0.00417 0.00023
Se9 -0.00367 0.00483 0.00260
Se10 -0.00167 0.00178 0.00261
Se11 0.00266 -0.01204 0.00837
Se12 -0.00150 -0.00384 0.00999
Sr1 0.02439 0.00151 0.01019
Sr2 -0.00057 -0.00070 0.00324
Sr3 0.00057 0.00251 -0.00444
Sr4 -0.01487 -0.00916 0.02333
Ba1 -0.02021 0.00258 0.00854
Ba2 -0.00226 -0.00217 -0.00405
Ba3 0.00172 0.00128 0.00376
Ba4 0.01311 -0.00951 0.01874
Ba5 0.00143 0.01098 -0.01411
Ba6 -0.00016 -0.00196 0.00349
Pb1 0.00400 -0.00266 -0.00570
Pb2 -0.00028 0.00034 0.00498

Se1 moved by 0.00063 0.00457 -0.01427
O1 -0.00066 -0.00187 -0.00105
O2 -0.00159 -0.00379 0.00046
O3 -0.00440 0.00768 -0.00664
O4 -0.00260 -0.00359 -0.00553
O5 -0.00052 -0.00312 -0.00181
O6 -0.00217 -0.00039 -0.00400
O7 -0.01290 -0.06949 -0.30059
O8 -0.00067 -0.00045 -0.00053
O9 0.00222 0.00010 -0.00583
O10 0.00206 -0.00313 -0.00226
O11 -0.01801 0.02145 -0.05286
O12 0.05044 0.21018 -0.13485
O13 0.00023 -0.00077 -0.00073
O14 -0.00095 -0.00018 0.00515
O15 0.00108 0.00381 -0.00348
O16 -0.00108 -0.00574 0.00301
O17 0.00213 -0.00114 0.00119
O18 -0.00064 0.00455 -0.00042
O19 -0.00010 0.00145 -0.00211
O20 0.00082 -0.00228 0.00043
O21 0.00127 0.00341 0.00761
O22 -0.00278 -0.00531 0.00841
O23 0.00167 -0.00080 0.00017
O24 -0.00049 0.00128 0.00187
O25 -0.00231 0.00050 0.00567
O26 0.00243 -0.00076 0.00020
O27 0.00086 0.00073 0.00218
O28 -0.00028 -0.00652 0.00619
O29 0.00011 -0.00188 0.00205
O30 -0.00122 0.00071 0.00072
O31 -0.00058 0.00136 0.00224
O32 0.00234 -0.00084 0.01241
O33 0.00192 0.00413 0.00143
O34 -0.00103 -0.00041 0.00052
O35 -0.00397 0.00451 0.00280
O36 -0.00009 -0.00019 0.00049
Se1 -0.01409 -0.17385 0.53153
Se2 0.00143 -0.00623 0.01541
Se3 0.00391 0.01216 -0.00502
Se4 0.00174 0.00178 -0.00173
Se5 -0.00018 -0.00050 -0.00006
Se6 -0.00213 -0.01229 -0.00983
Se7 0.00111 0.00626 -0.00495
Se8 -0.00078 0.00229 0.00021
Se9 0.00351 -0.00163 -0.00024
Se10 -0.00083 -0.00218 -0.00295
Se11 -0.00023 0.01034 -0.00568
Se12 0.00227 0.00397 -0.01314
Sr1 -0.02439 -0.00206 -0.01045
Sr2 0.00012 0.00087 -0.00244
Sr3 -0.00046 -0.00342 0.00512
Sr4 0.01532 0.00871 -0.02136
Ba1 0.02172 -0.00028 -0.00787
Ba2 0.00124 0.00057 0.00411
Ba3 0.00017 0.00080 -0.00431
Ba4 -0.01451 0.00792 -0.02032
Ba5 -0.00033 -0.00995 0.01530
Ba6 -0.00149 0.00131 -0.00502
Pb1 -0.00268 0.00509 0.00658
Pb2 -0.00099 -0.00285 -0.00540

Se2 moved by 0.01500 -0.00002 -0.00001
O1 0.00007 -0.00082 0.00030
O2 -0.00497 0.00280 -0.00372
O3 0.06955 0.05345 -0.01887
O4 0.00013 0.00295 -0.00158
O5 -0.00291 0.00177 0.00123
O6 0.36189 -0.06254 0.00799
O7 -0.00454 0.00113 0.00126
O8 0.00009 0.00424 0.00153
O9 0.05844 0.00815 0.01030
O10 0.00281 -0.00542 0.00203
O11 -0.01070 -0.00135 -0.00178
O12 -0.00516 -0.00116 0.00124
O13 0.00193 0.00093 -0.00050
O14 0.00073 0.00035 0.00046
O15 -0.00065 0.00017 -0.00026
O16 -0.00105 0.00046 0.00034
O17 0.00226 -0.00138 -0.00414
O18 -0.00117 0.00042 0.00149
O19 0.00117 0.00012 0.00006
O20 0.00062 -0.00043 0.00164
O21 -0.00013 0.00023 0.00274
O22 -0.00195 0.00044 -0.00046
O23 0.00249 -0.00043 0.00048
O24 0.00090 -0.00014 0.00040
O25 -0.00295 0.00109 0.00115
O26 -0.00065 -0.00016 -0.00009
O27 0.00001 -0.00004 0.00154
O28 0.00092 -0.00523 0.00270
O29 -0.00001 0.00075 -0.00151
O30 -0.00298 0.00096 0.00037
O31 0.00245 0.00095 0.00059
O32 -0.00121 -0.00117 0.00122
O33 -0.00493 0.00265 0.00592
O34 0.00018 0.00409 0.00066
O35 0.00522 -0.00257 -0.00743
O36 0.00436 -0.00196 0.00129
Se1 0.01936 -0.00503 -0.00195
Se2 -0.52984 0.00507 -0.00479
Se3 0.00572 -0.00213 -0.00178
Se4 -0.00177 -0.00499 -0.00252
Se5 -0.00213 -0.00042 -0.00073
Se6 0.00077 -0.00059 -0.00334
Se7 -0.00020 0.00581 0.00085
Se8 -0.00096 0.00144 -0.00202
Se9 -0.01404 0.00342 0.00150
Se10 0.00056 -0.00232 -0.00510
Se11 0.00092 -0.00213 0.00232
Se12 0.00141 -0.00061 -0.00208
Sr1 0.01668 0.01138 -0.01495
Sr2 -0.00130 -0.00040 0.00025
Sr3 -0.00141 -0.00791 -0.00152
Sr4 0.00234 -0.00539 0.00842
Ba1 0.01241 0.00720 0.02363
Ba2 0.00109 -0.02115 -0.00056
Ba3 0.00055 0.00009 -0.00101
Ba4 0.00251 0.00292 -0.01010
Ba5 0.01474 0.01318 0.00653
Ba6 -0.00049 -0.00029 -0.00038
Pb1 0.00209 0.00030 0.00048
Pb2 0.00065 -0.00078 0.00028

Se2 moved by -0.01500 0.00002 0.00001
O1 -0.00269 0.00030 0.00107
O2 0.00517 -0.00313 0.00267
O3 -0.07083 -0.04587 0.01622
O4 -0.00037 -0.00155 0.00086
O5 0.00248 0.00078 0.00045
O6 -0.39442 0.07162 -0.00617
O7 0.00450 0.00002 -0.00078
O8 -0.00059 -0.00359 0.00065
O9 -0.06044 -0.00582 -0.00392
O10 -0.00257 0.00659 -0.00290
O11 0.01454 -0.00025 0.00071
O12 0.00549 0.00032 -0.00028
O13 -0.00385 0.00008 0.00057
O14 -0.00180 0.00095 -0.00016
O15 0.00084 0.00014 -0.00109
O16 0.00109 -0.00283 0.00194
O17 -0.00094 -0.00067 -0.00371
O18 0.00110 -0.00060 -0.00069
O19 -0.00207 0.00028 0.00039
O20 0.00040 0.00041 -0.00199
O21 0.00022 -0.00040 0.00089
O22 0.00145 -0.00018 0.00072
O23 0.00132 -0.00139 -0.00098
O24 -0.00098 0.00079 0.00029
O25 -0.00003 0.00050 0.00082
O26 -0.00041 0.00032 0.00037
O27 0.00104 0.00037 -0.00180
O28 -0.00162 -0.00255 0.00165
O29 0.00015 -0.00005 -0.00038
O30 0.00338 -0.00102 -0.00071
O31 -0.00279 -0.00115 -0.00293
O32 0.00198 0.00052 -0.00095
O33 0.00458 -0.00371 -0.00537
O34 -0.00198 -0.00318 -0.00051
O35 -0.00321 0.00224 0.00554
O36 -0.00378 -0.00058 0.00034
Se1 -0.02065 0.00527 0.00226
Se2 0.56333 -0.02446 0.00124
Se3 -0.00379 0.00172 -0.00199
Se4 0.00476 0.00489 -0.00172
Se5 -0.00089 0.00043 0.00046
Se6 -0.00252 0.00076 -0.00028
Se7 0.00187 0.00345 0.00130
Se8 0.00174 -0.00329 0.00243
Se9 0.01385 -0.00035 0.00058
Se10 -0.00307 0.00195 0.00484
Se11 0.00151 0.00075 0.00030
Se12 -0.00064 0.00071 -0.00114
Sr1 -0.01725 -0.01223 0.01524
Sr2 0.00089 0.00057 0.00052
Sr3 0.00149 0.00724 0.00232
Sr4 -0.00181 0.00499 -0.00675
Ba1 -0.01111 -0.00494 -0.02361
Ba2 -0.00202 0.01976 0.00067
Ba3 0.00135 0.00200 0.00045
Ba4 -0.00398 -0.00469 0.00862
Ba5 -0.01359 -0.01189 -0.00512
Ba6 -0.00118 -0.00034 -0.00114
Pb1 -0.00070 0.00172 0.00043
Pb2 -0.00196 -0.00174 -0.00074

Se2 moved by -0.00216 0.01484 -0.00003
O1 -0.00355 -0.00338 0.00168
O2 0.00360 -0.00157 0.00229
O3 0.04366 0.31247 -0.12519
O4 0.00298 -0.00720 0.00072
O5 0.00078 -0.00034 0.00170
O6 -0.13898 0.09023 -0.00183
O7 0.00007 0.00674 -0.00230
O8 -0.00176 -0.00645 0.00130
O9 0.00402 0.11248 0.11434
O10 -0.00441 -0.00709 0.00369
O11 0.00686 0.00305 0.00023
O12 0.00139 0.00566 0.00135
O13 0.00216 -0.00435 0.00106
O14 -0.00153 -0.00020 0.00168
O15 0.00052 -0.00159 -0.00111
O16 0.00018 -0.00320 0.00190
O17 -0.00021 0.00011 -0.00103
O18 0.00179 -0.00036 -0.00119
O19 -0.00191 -0.00037 -0.00333
O20 0.00023 0.00057 0.00412
O21 0.00023 -0.00104 0.00096
O22 0.00053 -0.00021 0.00105
O23 0.00205 -0.00220 -0.00163
O24 -0.00032 0.00061 0.00045
O25 -0.00054 0.00263 0.00244
O26 0.00156 -0.00353 0.00014
O27 0.00074 0.00159 -0.00139
O28 -0.00319 -0.00351 0.00723
O29 0.00046 -0.00241 -0.00064
O30 0.00131 -0.00158 -0.00166
O31 -0.00134 -0.00107 -0.00421
O32 0.00270 0.00058 0.00111
O33 0.00192 -0.00204 -0.00511
O34 -0.00171 -0.00516 0.00078
O35 -0.00122 0.00540 -0.00128
O36 -0.00005 -0.00130 -0.00426
Se1 -0.00974 -0.01019 0.00050
Se2 0.09766 -0.54401 0.01253
Se3 -0.00138 0.00153 -0.00334
Se4 0.00491 0.01579 -0.00843
Se5 -0.00201 0.00074 0.00203
Se6 -0.00308 0.00085 -0.00082
Se7 0.00214 0.00683 -0.00263
Se8 -0.00181 0.00984 -0.00818
Se9 0.00443 -0.00404 0.01197
Se10 -0.00213 0.00094 0.00460
Se11 -0.00007 0.00711 -0.00061
Se12 -0.00021 -0.00022 -0.00338
Sr1 0.00635 -0.01392 0.00363
Sr2 -0.00077 -0.00037 -0.00119
Sr3 -0.00500 0.02042 0.01710
Sr4 -0.01209 0.00219 -0.01489
Ba1 0.00050 -0.00807 -0.00910
Ba2 -0.00974 0.02260 0.00223
Ba3 0.00068 0.00408 0.00053
Ba4 -0.00113 -0.00650 -0.00364
Ba5 0.01074 0.00761 0.00625
Ba6 -0.00068 0.00144 -0.00160
Pb1 0.00280 0.00457 0.00275
Pb2 0.00063 -0.00121 -0.00040

Se2 moved by 0.00216 -0.01484 0.00003
O1 0.00107 0.00280 -0.00031
O2 -0.00345 0.00135 -0.00339
O3 -0.04887 -0.32917 0.13909
O4 -0.00334 0.00863 -0.00146
O5 -0.00122 0.00291 -0.00001
O6 0.13255 -0.09267 0.00327
O7 -0.00007 -0.00562 0.00284
O8 0.00135 0.00723 0.00085
O9 -0.00583 -0.11096 -0.11263
O10 0.00462 0.00831 -0.00459
O11 -0.00307 -0.00485 -0.00134
O12 -0.00111 -0.00645 -0.00045
O13 -0.00403 0.00540 -0.00098
O14 0.00047 0.00149 -0.00141
O15 -0.00037 0.00185 -0.00022
O16 -0.00014 0.00087 0.00036
O17 0.00157 -0.00214 -0.00688
O18 -0.00190 0.00015 0.00196
O19 0.00109 0.00073 0.00382
O20 0.00078 -0.00057 -0.00437
O21 -0.00015 0.00086 0.00264
O22 -0.00107 0.00049 -0.00085
O23 0.00180 0.00037 0.00117
O24 0.00027 -0.00001 0.00021
O25 -0.00248 -0.00102 -0.00049
O26 -0.00267 0.00370 0.00013
O27 0.00032 -0.00125 0.00117
O28 0.00256 -0.00426 -0.00292
O29 -0.00033 0.00311 -0.00126
O30 -0.00097 0.00155 0.00134
O31 0.00098 0.00088 0.00183
O32 -0.00197 -0.00127 -0.00080
O33 -0.00230 0.00111 0.00581
O34 -0.00002 0.00619 -0.00067
O35 0.00315 -0.00571 -0.00059
O36 0.00065 -0.00125 0.00579
Se1 0.00811 0.01061 -0.00010
Se2 -0.08672 0.56134 -0.02770
Se3 0.00339 -0.00203 -0.00041
Se4 -0.00214 -0.01609 0.00432
Se5 -0.00104 -0.00069 -0.00232
Se6 0.00135 -0.00062 -0.00278
Se7 -0.00049 0.00244 0.00485
Se8 0.00255 -0.01152 0.00840
Se9 -0.00460 0.00708 -0.00960
Se10 -0.00036 -0.00138 -0.00496
Se11 0.00253 -0.00855 0.00328
Se12 0.00101 0.00027 0.00015
Sr1 -0.00672 0.01344 -0.00394
Sr2 0.00030 0.00051 0.00194
Sr3 0.00532 -0.02161 -0.01678
Sr4 0.01290 -0.00254 0.01671
Ba1 0.00105 0.01042 0.00992
Ba2 0.00855 -0.02414 -0.00213
Ba3 0.00123 -0.00199 -0.00105
Ba4 -0.00024 0.00463 0.00225
Ba5 -0.00949 -0.00662 -0.00489
Ba6 -0.00100 -0.00206 0.00012
Pb1 -0.00147 -0.00241 -0.00189
Pb2 -0.00188 -0.00130 -0.00007

Se2 moved by -0.00063 -0.00457 0.01427
O1 0.00212 0.00412 0.00042
O2 -0.00144 0.00220 -0.00001
O3 -0.04287 -0.24545 0.16922
O4 -0.00348 0.00579 0.00183
O5 0.00010 0.00237 0.00275
O6 0.01037 -0.02438 0.05464
O7 -0.00448 0.00078 0.00855
O8 0.00114 0.00513 0.00426
O9 0.01332 0.07964 0.28027
O10 0.00256 0.00536 0.00274
O11 0.00375 -0.00186 0.00372
O12 0.00145 -0.00407 0.00590
O13 -0.00272 0.00055 0.00026
O14 -0.00088 0.00160 -0.00493
O15 0.00124 -0.00178 0.00037
O16 -0.00037 0.00004 0.00019
O17 -0.00099 -0.00038 -0.01478
O18 0.00594 -0.00452 -0.00331
O19 -0.00310 -0.00456 -0.00049
O20 0.00058 0.00196 -0.00313
O21 0.00074 -0.00213 -0.00205
O22 0.00051 0.00287 -0.00434
O23 0.00272 -0.00193 -0.00150
O24 -0.00049 -0.00050 -0.00230
O25 -0.00111 0.00180 -0.00370
O26 -0.00256 0.00149 0.00060
O27 0.00118 -0.00012 -0.00132
O28 0.00255 0.00167 -0.00719
O29 -0.00072 0.00255 -0.00145
O30 0.00057 -0.00004 -0.00074
O31 -0.00175 -0.00292 -0.00705
O32 -0.00072 -0.00047 -0.00436
O33 -0.00006 -0.00119 0.00169
O34 0.00089 0.00568 -0.00143
O35 0.00099 -0.00601 -0.00195
O36 -0.00106 -0.00487 0.00279
Se1 -0.00093 0.00352 -0.01634
Se2 0.01514 0.19958 -0.54038
Se3 0.00146 -0.00271 -0.00279
Se4 -0.00377 -0.01767 0.00234
Se5 -0.00176 0.00189 0.00219
Se6 -0.00509 0.00443 -0.00019
Se7 0.00031 0.00023 0.01292
Se8 0.00116 -0.00793 0.00522
Se9 0.00057 0.01434 0.00978
Se10 -0.00263 0.00035 0.00041
Se11 0.00281 -0.00484 0.00195
Se12 -0.00039 -0.00240 0.00413
Sr1 -0.01949 0.00219 0.00522
Sr2 -0.00017 -0.00073 0.00407
Sr3 0.00015 0.01171 -0.01329
Sr4 0.01560 -0.00904 0.02119
Ba1 0.02489 0.00125 0.01187
Ba2 0.00192 -0.00485 -0.00528
Ba3 0.00105 0.00209 0.00443
Ba4 -0.01412 -0.01124 0.01994
Ba5 0.00100 0.00249 -0.00385
Ba6 -0.00126 -0.00116 0.00266
Pb1 -0.00115 0.00109 -0.00550
Pb2 0.00083 -0.00100 0.00513

Se2 moved by 0.00063 0.00457 -0.01427
O1 -0.00467 -0.00465 0.00097
O2 0.00158 -0.00248 -0.00112
O3 0.03980 0.23195 -0.16236
O4 0.00320 -0.00440 -0.00254
O5 -0.00057 0.00018 -0.00109
O6 -0.00832 0.02043 -0.05378
O7 0.00424 0.00042 -0.00805
O8 -0.00160 -0.00440 -0.00206
O9 -0.01372 -0.08816 -0.29595
O10 -0.00231 -0.00403 -0.00376
O11 -0.00006 0.00012 -0.00483
O12 -0.00118 0.00328 -0.00502
O13 0.00083 0.00051 -0.00022
O14 -0.00019 -0.00028 0.00524
O15 -0.00107 0.00210 -0.00175
O16 0.00041 -0.00238 0.00206
O17 0.00237 -0.00168 0.00698
O18 -0.00608 0.00438 0.00410
O19 0.00227 0.00498 0.00093
O20 0.00044 -0.00202 0.00278
O21 -0.00067 0.00195 0.00566
O22 -0.00105 -0.00260 0.00458
O23 0.00111 0.00011 0.00101
O24 0.00045 0.00116 0.00298
O25 -0.00192 -0.00022 0.00568
O26 0.00148 -0.00133 -0.00031
O27 -0.00012 0.00043 0.00110
O28 -0.00316 -0.00941 0.01148
O29 0.00086 -0.00182 -0.00041
O30 -0.00022 0.00001 0.00043
O31 0.00137 0.00270 0.00466
O32 0.00145 -0.00020 0.00468
O33 -0.00034 0.00023 -0.00096
O34 -0.00265 -0.00470 0.00159
O35 0.00104 0.00565 0.00029
O36 0.00165 0.00221 -0.00117
Se1 -0.00053 -0.00330 0.01661
Se2 -0.01585 -0.17384 0.55032
Se3 0.00055 0.00225 -0.00093
Se4 0.00667 0.01743 -0.00657
Se5 -0.00129 -0.00191 -0.00245
Se6 0.00340 -0.00426 -0.00340
Se7 0.00136 0.00898 -0.01077
Se8 -0.00040 0.00621 -0.00484
Se9 -0.00071 -0.01105 -0.00745
Se10 0.00014 -0.00076 -0.00080
Se11 -0.00037 0.00344 0.00065
Se12 0.00118 0.00249 -0.00737
Sr1 0.01899 -0.00273 -0.00552
Sr2 -0.00029 0.00091 -0.00327
Sr3 0.00004 -0.01262 0.01403
Sr4 -0.01475 0.00850 -0.01936
Ba1 -0.02379 0.00104 -0.01122
Ba2 -0.00290 0.00306 0.00537
Ba3 0.00085 -0.00002 -0.00499
Ba4 0.01299 0.00957 -0.02162
Ba5 0.00007 -0.00149 0.00514
Ba6 -0.00041 0.00053 -0.00419
Pb1 0.00252 0.00102 0.00640
Pb2 -0.00210 -0.00150 -0.00558

Se3 moved by 0.01500 -0.00002 -0.00001
O1 -0.00032 0.00017 0.00197
O2 0.38511 -0.07612 0.00911
O3 -0.00171 0.00473 -0.00161
O4 -0.00095 0.00043 0.00017
O5 0.05915 0.00878 0.00619
O6 -0.00471 0.00135 -0.00268
O7 -0.00015 0.00029 0.00221
O8 0.00168 0.00020 0.00107
O9 -0.00335 0.00123 0.00282
O10 -0.00525 0.00015 -0.00011
O11 0.00407 0.00105 -0.00105
O12 0.00274 -0.00625 0.00274
O13 -0.01327 -0.00049 -0.00147
O14 -0.00356 0.00167 0.00069
O15 0.00031 0.00188 -0.00194
O16 0.07371 0.05733 -0.02064
O17 -0.00389 0.00220 0.00190
O18 -0.00020 -0.00034 0.00012
O19 0.00022 0.00420 -0.00019
O20 -0.00310 0.00079 -0.00063
O21 -0.00012 0.00025 0.00124
O22 0.00378 -0.00076 0.00031
O23 0.00334 -0.00129 -0.00082
O24 0.00079 0.00367 0.00088
O25 0.00238 -0.00063 -0.00449
O26 -0.00160 0.00067 0.00103
O27 0.00169 -0.00124 0.00073
O28 -0.00069 -0.00419 0.00382
O29 -0.00019 0.00066 -0.00001
O30 0.00150 -0.00029 0.00009
O31 -0.00115 -0.00100 0.00017
O32 0.00254 0.00065 0.00166
O33 0.00160 -0.00091 0.00051
O34 0.00014 -0.00003 0.00029
O35 -0.00023 0.00027 -0.00010
O36 -0.00138 -0.00117 0.00033
Se1 -0.00119 0.00233 -0.00222
Se2 0.00490 -0.00435 -0.00090
Se3 -0.55682 0.01370 -0.00247
Se4 0.00055 -0.00038 -0.00283
Se5 -0.00402 -0.00482 0.00012
Se6 -0.00128 -0.00114 -0.00076
Se7 0.00247 0.00260 -0.00401
Se8 0.01900 -0.00544 -0.00002
Se9 0.00067 0.00107 0.00038
Se10 -0.00240 0.00113 -0.00068
Se11 0.00286 -0.00110 -0.00017
Se12 -0.01221 0.00189 -0.00016
Sr1 -0.00150 -0.00094 -0.00046
Sr2 0.01693 0.01296 -0.01568
Sr3 0.00124 -0.00092 0.00044
Sr4 0.00143 -0.00007 0.00081
Ba1 0.00206 -0.02008 -0.00027
Ba2 0.01116 0.00551 0.02446
Ba3 0.00127 0.00117 0.00004
Ba4 0.01370 0.01097 0.00512
Ba5 0.00449 0.00439 -0.00910
Ba6 -0.00122 -0.00109 -0.00162
Pb1 -0.00101 -0.00827 -0.00054
Pb2 -0.00002 -0.00700 0.00623

Se3 moved by -0.01500 0.00002 0.00001
O1 -0.00218 -0.00072 -0.00056
O2 -0.35304 0.06368 -0.01077
O3 0.00030 0.00168 -0.00034
O4 0.00064 0.00094 -0.00090
O5 -0.05896 -0.00686 -0.00598
O6 0.00493 -0.00425 0.00361
O7 -0.00004 0.00088 -0.00175
O8 -0.00208 0.00052 0.00112
O9 0.00196 0.00039 0.00221
O10 0.00541 0.00109 -0.00084
O11 -0.00036 -0.00267 -0.00007
O12 -0.00249 0.00549 -0.00187
O13 0.01124 0.00145 0.00150
O14 0.00248 -0.00035 -0.00037
O15 -0.00019 -0.00159 0.00058
O16 -0.07397 -0.06058 0.02346
O17 0.00522 -0.00418 -0.00964
O18 0.00004 0.00019 0.00068
O19 -0.00103 -0.00373 0.00064
O20 0.00397 -0.00080 0.00031
O21 0.00018 -0.00042 0.00239
O22 -0.00430 0.00095 -0.00012
O23 0.00058 -0.00056 0.00034
O24 -0.00078 -0.00292 -0.00021
O25 -0.00545 0.00222 0.00648
O26 0.00044 -0.00050 -0.00074
O27 -0.00060 0.00157 -0.00096
O28 0.00004 -0.00359 0.00055
O29 0.00030 0.00004 -0.00187
O30 -0.00112 0.00023 -0.00040
O31 0.00073 0.00076 -0.00254
O32 -0.00183 -0.00134 -0.00140
O33 -0.00193 -0.00009 0.00015
O34 -0.00185 0.00104 -0.00015
O35 0.00213 -0.00061 -0.00178
O36 0.00194 -0.00142 0.00123
Se1 -0.00020 -0.00210 0.00259
Se2 -0.00461 -0.00092 -0.00119
Se3 0.52652 -0.00021 0.00015
Se4 0.00224 0.00010 -0.00138
Se5 0.00082 0.00465 -0.00034
Se6 -0.00042 0.00130 -0.00285
Se7 -0.00081 0.00663 0.00607
Se8 -0.01829 0.00358 0.00042
Se9 -0.00079 0.00208 0.00199
Se10 -0.00010 -0.00154 0.00034
Se11 -0.00038 -0.00028 0.00280
Se12 0.01308 -0.00170 -0.00280
Sr1 0.00113 0.00031 0.00026
Sr2 -0.01711 -0.01254 0.01594
Sr3 -0.00107 0.00009 0.00028
Sr4 -0.00071 -0.00031 0.00088
Ba1 -0.00079 0.02220 0.00083
Ba2 -0.01210 -0.00701 -0.02380
Ba3 0.00063 0.00092 -0.00060
Ba4 -0.01509 -0.01293 -0.00674
Ba5 -0.00326 -0.00330 0.01037
Ba6 -0.00045 0.00047 0.00010
Pb1 0.00246 0.01006 0.00137
Pb2 -0.00106 0.00452 -0.00666

Se3 moved by -0.00216 0.01484 -0.00003
O1 -0.00263 -0.00169 -0.00246
O2 -0.13295 0.09036 -0.00375
O3 -0.00050 0.00111 0.00031
O4 0.00063 -0.00133 -0.00037
O5 0.00499 0.10332 0.11810
O6 0.00370 -0.00311 0.00367
O7 -0.00009 0.00107 0.00435
O8 -0.00166 0.00046 -0.00148
O9 0.00036 -0.00046 0.00373
O10 0.00140 0.00639 0.00041
O11 0.00649 -0.00833 0.00076
O12 -0.00423 -0.00905 0.00510
O13 0.00331 0.00469 0.00060
O14 0.00071 -0.00081 -0.00161
O15 0.00172 -0.00491 -0.00043
O16 0.06324 0.31630 -0.12858
O17 0.00286 -0.00271 -0.01009
O18 0.00160 -0.00324 0.00001
O19 -0.00079 -0.00580 0.00008
O20 -0.00044 0.00531 -0.00357
O21 0.00010 -0.00340 0.00074
O22 -0.00087 0.00063 -0.00537
O23 0.00045 -0.00379 0.00092
O24 -0.00061 -0.00498 0.00072
O25 -0.00495 0.00636 -0.00002
O26 0.00164 0.00040 -0.00151
O27 -0.00151 0.00100 0.00386
O28 0.00007 -0.00209 0.00059
O29 0.00016 -0.00054 -0.00155
O30 -0.00164 -0.00097 0.00134
O31 0.00596 0.00025 0.00081
O32 -0.00053 -0.00132 -0.00283
O33 -0.00101 0.00060 0.00325
O34 -0.00112 0.00116 0.00021
O35 0.00339 0.00257 0.00403
O36 0.00120 -0.00268 0.00257
Se1 -0.00455 0.01145 -0.00870
Se2 -0.00249 -0.00084 -0.00325
Se3 0.07877 -0.53984 0.01878
Se4 0.00200 -0.00032 -0.00034
Se5 0.00078 0.01477 -0.00542
Se6 -0.00199 0.00637 -0.00218
Se7 -0.00007 0.00558 0.00650
Se8 -0.00725 -0.01049 0.00059
Se9 -0.00192 0.00223 -0.00223
Se10 -0.00002 0.00118 -0.00359
Se11 -0.00101 0.00038 0.00196
Se12 0.00543 -0.00560 0.00937
Sr1 -0.00082 -0.00061 -0.00165
Sr2 0.00626 -0.01405 0.00503
Sr3 0.00155 0.00243 0.00180
Sr4 0.00125 -0.00059 0.00087
Ba1 -0.00866 0.02640 0.00246
Ba2 -0.00167 -0.01021 -0.01056
Ba3 0.00097 0.00337 -0.00074
Ba4 0.00895 0.00586 0.00483
Ba5 0.00080 -0.00405 -0.00330
Ba6 -0.00116 0.00257 0.00035
Pb1 -0.00406 0.02376 0.01724
Pb2 -0.01956 -0.00051 -0.02037

Se3 moved by 0.00216 -0.01484 0.00003
O1 0.00006 0.00115 0.00380
O2 0.14002 -0.09135 0.00222
O3 -0.00089 0.00524 -0.00226
O4 -0.00090 0.00277 -0.00038
O5 -0.00498 -0.10101 -0.11356
O6 -0.00343 0.00011 -0.00270
O7 -0.00009 0.00008 -0.00399
O8 0.00118 0.00031 0.00365
O9 -0.00173 0.00204 0.00128
O10 -0.00117 -0.00523 -0.00131
O11 -0.00279 0.00661 -0.00189
O12 0.00453 0.00823 -0.00421
O13 -0.00529 -0.00357 -0.00055
O14 -0.00174 0.00210 0.00191
O15 -0.00153 0.00522 -0.00093
O16 -0.05841 -0.29682 0.11581
O17 -0.00149 0.00060 0.00220
O18 -0.00174 0.00308 0.00079
O19 -0.00005 0.00618 0.00040
O20 0.00129 -0.00530 0.00315
O21 -0.00003 0.00323 0.00290
O22 0.00034 -0.00043 0.00566
O23 0.00335 0.00199 -0.00139
O24 0.00055 0.00562 -0.00002
O25 0.00195 -0.00480 0.00198
O26 -0.00274 -0.00017 0.00180
O27 0.00256 -0.00069 -0.00407
O28 -0.00072 -0.00569 0.00374
O29 -0.00003 0.00126 -0.00031
O30 0.00200 0.00094 -0.00162
O31 -0.00633 -0.00045 -0.00321
O32 0.00126 0.00063 0.00312
O33 0.00064 -0.00162 -0.00253
O34 -0.00062 -0.00010 -0.00005
O35 -0.00144 -0.00293 -0.00589
O36 -0.00061 0.00005 -0.00095
Se1 0.00317 -0.01138 0.00927
Se2 0.00268 -0.00434 0.00115
Se3 -0.08877 0.51864 -0.00979
Se4 0.00084 -0.00001 -0.00384
Se5 -0.00379 -0.01474 0.00505
Se6 0.00028 -0.00618 -0.00146
Se7 0.00172 0.00371 -0.00433
Se8 0.00822 0.00850 -0.00020
Se9 0.00179 0.00099 0.00459
Se10 -0.00248 -0.00160 0.00319
Se11 0.00348 -0.00182 0.00065
Se12 -0.00461 0.00583 -0.01262
Sr1 0.00051 0.00001 0.00147
Sr2 -0.00665 0.01407 -0.00415
Sr3 -0.00136 -0.00335 -0.00107
Sr4 -0.00057 0.00020 0.00083
Ba1 0.01022 -0.02412 -0.00191
Ba2 0.00048 0.00860 0.01040
Ba3 0.00094 -0.00129 0.00015
Ba4 -0.01043 -0.00752 -0.00640
Ba5 0.00034 0.00523 0.00449
Ba6 -0.00051 -0.00320 -0.00190
Pb1 0.00532 -0.02144 -0.01601
Pb2 0.01819 -0.00205 0.01984

Se3 moved by -0.00063 -0.00457 0.01427
O1 0.00001 -0.00067 -0.00009
O2 0.01331 -0.02136 0.05275
O3 -0.00069 0.00381 -0.00180
O4 0.00063 0.00018 -0.00033
O5 0.01040 0.08450 0.30815
O6 -0.00132 0.00044 0.00080
O7 0.00003 0.00204 -0.00304
O8 -0.00168 -0.00379 -0.00064
O9 -0.00035 0.00165 0.00440
O10 0.00148 -0.00305 0.00499
O11 0.00134 -0.00390 -0.00101
O12 0.00288 0.00364 0.00408
O13 0.00097 -0.00041 0.00440
O14 -0.00033 0.00048 -0.00028
O15 -0.00094 0.00249 0.00329
O16 -0.05183 -0.21618 0.15079
O17 0.00086 -0.00191 -0.00238
O18 -0.00106 0.00084 0.00119
O19 -0.00177 0.00432 0.00608
O20 -0.00226 0.00075 0.00819
O21 -0.00059 0.00306 0.00305
O22 -0.00163 -0.00360 0.00244
O23 0.00415 0.00373 -0.00099
O24 0.00163 0.00532 -0.00062
O25 -0.00105 -0.00339 0.00134
O26 0.00324 -0.00436 -0.00185
O27 0.00252 0.00522 -0.00847
O28 0.00005 -0.00437 0.00098
O29 0.00050 -0.00131 -0.00479
O30 0.00111 0.00107 -0.00544
O31 -0.00486 0.00020 -0.00676
O32 -0.00083 -0.00337 -0.00564
O33 -0.00200 -0.00003 -0.01091
O34 -0.00129 -0.00012 -0.00273
O35 -0.00001 -0.00037 -0.00911
O36 0.00105 0.00226 -0.00437
Se1 -0.00154 -0.00642 0.00538
Se2 0.00059 -0.00440 -0.00177
Se3 0.02039 0.15944 -0.55461
Se4 0.00077 0.00180 0.00086
Se5 -0.00571 -0.01798 0.00239
Se6 0.00053 -0.00195 -0.00380
Se7 -0.00049 0.00525 0.00164
Se8 -0.00023 0.00211 -0.01537
Se9 0.00026 -0.00155 0.00852
Se10 -0.00194 -0.00365 0.01128
Se11 -0.00195 0.00173 0.00342
Se12 0.00172 0.01237 0.00646
Sr1 0.00027 -0.00110 0.00442
Sr2 -0.02017 0.00207 0.00582
Sr3 -0.00130 -0.00116 -0.00365
Sr4 0.00117 0.00085 0.00492
Ba1 0.00335 -0.00251 -0.00560
Ba2 0.02460 -0.00013 0.01224
Ba3 0.00066 -0.00043 0.00281
Ba4 -0.00019 0.00139 -0.00555
Ba5 -0.01374 -0.00929 0.02217
Ba6 -0.00083 0.00072 0.00357
Pb1 0.00158 0.01901 -0.01607
Pb2 0.02052 -0.00999 0.02481

Se3 moved by 0.00063 0.00457 -0.01427
O1 -0.00253 0.00012 0.00149
O2 -0.01490 0.02211 -0.05377
O3 -0.00071 0.00256 -0.00014
O4 -0.00093 0.00119 -0.00038
O5 -0.01201 -0.07183 -0.28432
O6 0.00160 -0.00339 0.00021
O7 -0.00021 -0.00083 0.00351
O8 0.00123 0.00450 0.00285
O9 -0.00100 -0.00004 0.00064
O10 -0.00125 0.00422 -0.00586
O11 0.00235 0.00223 -0.00008
O12 -0.00263 -0.00454 -0.00307
O13 -0.00285 0.00148 -0.00434
O14 -0.00070 0.00082 0.00058
O15 0.00109 -0.00217 -0.00467
O16 0.05441 0.23305 -0.15703
O17 0.00053 -0.00017 -0.00554
O18 0.00091 -0.00099 -0.00040
O19 0.00094 -0.00392 -0.00564
O20 0.00332 -0.00081 -0.00856
O21 0.00066 -0.00327 0.00055
O22 0.00111 0.00392 -0.00224
O23 -0.00028 -0.00557 0.00050
O24 -0.00165 -0.00463 0.00127
O25 -0.00202 0.00496 0.00044
O26 -0.00434 0.00449 0.00215
O27 -0.00149 -0.00491 0.00827
O28 -0.00070 -0.00339 0.00334
O29 -0.00037 0.00203 0.00293
O30 -0.00073 -0.00113 0.00511
O31 0.00450 -0.00042 0.00436
O32 0.00159 0.00272 0.00593
O33 0.00160 -0.00096 0.01150
O34 -0.00046 0.00110 0.00287
O35 0.00197 0.00005 0.00723
O36 -0.00045 -0.00487 0.00594
Se1 0.00017 0.00652 -0.00498
Se2 -0.00038 -0.00082 -0.00036
Se3 -0.01821 -0.19014 0.53714
Se4 0.00205 -0.00206 -0.00507
Se5 0.00258 0.01795 -0.00263
Se6 -0.00223 0.00211 0.00023
Se7 0.00214 0.00402 0.00056
Se8 0.00103 -0.00393 0.01585
Se9 -0.00041 0.00473 -0.00615
Se10 -0.00057 0.00330 -0.01159
Se11 0.00438 -0.00311 -0.00083
Se12 -0.00096 -0.01240 -0.00967
Sr1 -0.00059 0.00045 -0.00465
Sr2 0.01994 -0.00198 -0.00495
Sr3 0.00147 0.00026 0.00437
Sr4 -0.00049 -0.00125 -0.00323
Ba1 -0.00200 0.00504 0.00617
Ba2 -0.02530 -0.00140 -0.01222
Ba3 0.00125 0.00253 -0.00336
Ba4 -0.00112 -0.00308 0.00405
Ba5 0.01462 0.01028 -0.02068
Ba6 -0.00084 -0.00133 -0.00509
Pb1 -0.00019 -0.01703 0.01686
Pb2 -0.02195 0.00764 -0.02540

Se4 moved by 0.01500 -0.00002 -0.00001
O1 0.34147 -0.07908 0.01393
O2 0.00088 0.00008 0.00018
O3 0.00296 -0.00454 0.00279
O4 -0.00511 0.00086 0.00008
O5 0.00151 0.00035 0.00118
O6 0.00422 -0.00126 0.00023
O7 -0.00270 0.00092 0.00080
O8 0.06221 0.00703 0.00691
O9 -0.00032 0.00088 0.00536
O10 -0.00068 0.00007 0.00032
O11 -0.00445 0.00148 -0.00408
O12 -0.00093 0.00106 -0.00010
O13 -0.00203 0.00110 0.00122
O14 0.00395 -0.00154 -0.00674
O15 -0.00247 0.00131 -0.00216
O16 0.00079 -0.00231 0.00061
O17 0.00299 -0.00012 -0.00276
O18 -0.00170 0.00070 0.00065
O19 0.00257 0.00022 0.00119
O20 0.00019 0.00022 0.00087
O21 -0.00144 -0.00096 0.00301
O22 -0.00097 0.00015 0.00164
O23 0.00302 -0.00121 0.00011
O24 0.00088 -0.00075 0.00149
O25 -0.00434 0.00166 0.00139
O26 -0.01303 0.00004 -0.00158
O27 0.00107 0.00208 0.00023
O28 0.00432 -0.00451 0.00373
O29 -0.00356 0.00087 -0.00090
O30 0.00101 -0.00063 -0.00077
O31 -0.00028 0.00006 -0.00193
O32 -0.00382 0.00212 0.00525
O33 0.00001 0.00286 0.00014
O34 0.07793 0.06888 -0.02095
O35 0.00075 -0.00065 -0.00157
O36 0.00066 0.00022 -0.00030
Se1 0.00430 -0.00116 -0.00039
Se2 -0.00314 0.00047 -0.00571
Se3 0.00016 0.00024 -0.00243
Se4 -0.52317 0.00888 -0.01289
Se5 -0.00225 0.00094 -0.00060
Se6 -0.00014 -0.00167 -0.00198
Se7 -0.01314 0.00711 0.00179
Se8 0.00223 -0.00113 -0.00150
Se9 -0.00063 0.00076 0.00242
Se10 -0.00224 -0.00274 0.00016
Se11 0.02199 -0.00749 0.00070
Se12 0.00203 -0.00169 -0.00585
Sr1 0.00227 -0.01991 -0.00106
Sr2 -0.00076 -0.00053 -0.00027
Sr3 0.00351 0.00231 -0.00962
Sr4 0.01222 0.00987 0.00639
Ba1 -0.00080 0.00058 -0.00017
Ba2 -0.00263 -0.00779 -0.00138
Ba3 0.00180 -0.00433 0.00627
Ba4 0.00060 -0.00063 -0.00077
Ba5 0.00199 -0.00009 0.00076
Ba6 0.01674 0.01166 -0.01618
Pb1 0.01341 0.00980 0.03260
Pb2 0.00007 -0.00107 0.00025

Se4 moved by -0.01500 0.00002 0.00001
O1 -0.37479 0.09173 -0.01256
O2 -0.00076 -0.00037 -0.00130
O3 -0.00434 0.01080 -0.00463
O4 0.00486 0.00049 -0.00076
O5 -0.00201 0.00220 0.00047
O6 -0.00394 -0.00175 0.00076
O7 0.00253 0.00024 -0.00034
O8 -0.06328 -0.00566 -0.00327
O9 -0.00104 0.00074 -0.00033
O10 0.00093 0.00112 -0.00122
O11 0.00824 -0.00323 0.00303
O12 0.00121 -0.00190 0.00102
O13 0.00019 -0.00005 -0.00117
O14 -0.00494 0.00284 0.00701
O15 0.00266 -0.00101 0.00082
O16 -0.00077 -0.00003 0.00164
O17 -0.00159 -0.00191 -0.00505
O18 0.00159 -0.00087 0.00015
O19 -0.00348 0.00018 -0.00076
O20 0.00085 -0.00024 -0.00121
O21 0.00155 0.00081 0.00058
O22 0.00044 0.00011 -0.00143
O23 0.00080 -0.00060 -0.00059
O24 -0.00096 0.00141 -0.00080
O25 0.00136 -0.00009 0.00056
O26 0.01199 0.00020 0.00191
O27 -0.00006 -0.00183 -0.00045
O28 -0.00500 -0.00320 0.00064
O29 0.00385 -0.00019 -0.00094
O30 -0.00071 0.00062 0.00046
O31 -0.00008 -0.00028 -0.00048
O32 0.00458 -0.00284 -0.00504
O33 -0.00041 -0.00393 0.00052
O34 -0.07931 -0.06765 0.02092
O35 0.00121 0.00030 -0.00031
O36 -0.00003 -0.00282 0.00188
Se1 -0.00573 0.00149 0.00073
Se2 0.00337 -0.00565 0.00355
Se3 0.00184 -0.00069 -0.00130
Se4 0.55703 -0.02325 0.00763
Se5 -0.00079 -0.00095 0.00033
Se6 -0.00160 0.00187 -0.00162
Se7 0.01473 0.00204 0.00009
Se8 -0.00151 -0.00075 0.00191
Se9 0.00047 0.00243 -0.00004
Se10 -0.00015 0.00245 -0.00054
Se11 -0.01938 0.00604 0.00189
Se12 -0.00124 0.00181 0.00269
Sr1 -0.00258 0.01955 0.00089
Sr2 0.00031 0.00069 0.00106
Sr3 -0.00349 -0.00325 0.01035
Sr4 -0.01148 -0.01007 -0.00461
Ba1 0.00219 0.00178 0.00073
Ba2 0.00151 0.00645 0.00155
Ba3 -0.00006 0.00641 -0.00689
Ba4 -0.00194 -0.00108 -0.00074
Ba5 -0.00089 0.00110 0.00055
Ba6 -0.01861 -0.01252 0.01514
Pb1 -0.01204 -0.00783 -0.03241
Pb2 -0.00134 -0.00144 -0.00071

Se4 moved by -0.00216 0.01484 -0.00003
O1 -0.14938 0.10427 -0.00014
O2 -0.00044 -0.00142 -0.00262
O3 -0.00563 -0.00431 0.00320
O4 -0.00022 0.00743 0.00028
O5 -0.00241 0.00202 -0.00338
O6 0.00521 -0.00786 0.00203
O7 0.00021 -0.00084 0.00063
O8 0.00205 0.09227 0.09695
O9 -0.00051 0.00148 0.00841
O10 0.00139 -0.00145 -0.00092
O11 0.00618 -0.00149 0.00283
O12 0.00014 -0.00281 0.00140
O13 0.00117 0.00060 -0.00160
O14 -0.00301 0.00552 -0.00045
O15 0.00172 -0.00123 0.00161
O16 -0.00044 -0.00010 0.00165
O17 0.00004 -0.00195 -0.00678
O18 0.00139 0.00130 0.00293
O19 -0.00244 0.00123 0.00262
O20 0.00056 -0.00099 -0.00059
O21 0.00278 0.00025 0.00399
O22 0.00003 0.00145 -0.00034
O23 0.00057 -0.00156 0.00143
O24 -0.00213 0.00049 0.00451
O25 -0.00034 -0.00102 -0.00031
O26 0.00399 0.00399 0.00038
O27 -0.00040 -0.00555 0.00088
O28 -0.00088 -0.00382 -0.00449
O29 -0.00188 0.00646 -0.00377
O30 -0.00172 -0.00260 0.00103
O31 0.00019 -0.00303 -0.00142
O32 0.00240 -0.00111 -0.00518
O33 -0.00123 -0.00666 0.00018
O34 0.05915 0.28749 -0.08927
O35 0.00263 -0.00373 -0.00157
O36 0.00252 -0.00842 0.00185
Se1 -0.00262 0.00216 -0.00120
Se2 -0.00432 0.01234 -0.01418
Se3 0.00087 -0.00046 0.00013
Se4 0.10095 -0.51232 0.00058
Se5 0.00011 0.00175 -0.00431
Se6 -0.00146 0.00086 -0.00489
Se7 0.00469 -0.00111 0.01257
Se8 -0.00209 -0.00029 0.00102
Se9 -0.00081 0.01005 0.00016
Se10 0.00140 0.01165 -0.00398
Se11 -0.00685 -0.01112 0.00144
Se12 -0.00053 0.00114 0.00259
Sr1 -0.01109 0.02228 0.00355
Sr2 -0.00066 0.00280 0.00120
Sr3 -0.00022 -0.00639 -0.00251
Sr4 0.00872 0.00309 0.00672
Ba1 -0.00039 0.00125 -0.00226
Ba2 -0.00724 0.02500 0.01833
Ba3 -0.01177 0.00332 -0.01681
Ba4 0.00039 -0.00028 -0.00134
Ba5 0.00260 0.00469 0.00274
Ba6 0.00825 -0.01333 0.00017
Pb1 0.00106 -0.01241 -0.01445
Pb2 -0.00024 0.00105 -0.00128

Se4 moved by 0.00216 -0.01484 0.00003
O1 0.13884 -0.10353 0.00179
O2 0.00063 0.00113 0.00155
O3 0.00421 0.01069 -0.00509
O4 -0.00007 -0.00601 -0.00100
O5 0.00200 0.00050 0.00509
O6 -0.00485 0.00487 -0.00102
O7 -0.00041 0.00204 -0.00015
O8 -0.00307 -0.09109 -0.09654
O9 -0.00086 0.00016 -0.00324
O10 -0.00119 0.00257 0.00004
O11 -0.00247 -0.00014 -0.00394
O12 0.00013 0.00202 -0.00049
O13 -0.00305 0.00041 0.00164
O14 0.00194 -0.00417 0.00074
O15 -0.00159 0.00159 -0.00305
O16 0.00047 -0.00229 0.00058
O17 0.00134 -0.00008 -0.00108
O18 -0.00155 -0.00144 -0.00215
O19 0.00160 -0.00078 -0.00227
O20 0.00046 0.00095 0.00023
O21 -0.00272 -0.00043 -0.00038
O22 -0.00056 -0.00117 0.00059
O23 0.00328 -0.00027 -0.00194
O24 0.00211 0.00019 -0.00385
O25 -0.00269 0.00261 0.00227
O26 -0.00503 -0.00388 -0.00008
O27 0.00146 0.00586 -0.00114
O28 0.00025 -0.00389 0.00875
O29 0.00218 -0.00577 0.00197
O30 0.00212 0.00253 -0.00137
O31 -0.00057 0.00280 -0.00102
O32 -0.00165 0.00049 0.00551
O33 0.00087 0.00567 0.00042
O34 -0.06659 -0.30927 0.10234
O35 -0.00072 0.00338 -0.00033
O36 -0.00198 0.00582 -0.00029
Se1 0.00129 -0.00195 0.00154
Se2 0.00450 -0.01720 0.01169
Se3 0.00109 0.00005 -0.00389
Se4 -0.08418 0.53289 -0.01618
Se5 -0.00317 -0.00174 0.00412
Se6 -0.00025 -0.00074 0.00132
Se7 -0.00305 0.01020 -0.01036
Se8 0.00283 -0.00150 -0.00060
Se9 0.00067 -0.00687 0.00226
Se10 -0.00391 -0.01202 0.00373
Se11 0.00907 0.00983 0.00122
Se12 0.00133 -0.00107 -0.00583
Sr1 0.01051 -0.02280 -0.00371
Sr2 0.00020 -0.00262 -0.00039
Sr3 0.00035 0.00534 0.00332
Sr4 -0.00784 -0.00354 -0.00493
Ba1 0.00170 0.00106 0.00280
Ba2 0.00638 -0.02695 -0.01863
Ba3 0.01374 -0.00118 0.01631
Ba4 -0.00167 -0.00143 -0.00019
Ba5 -0.00152 -0.00360 -0.00146
Ba6 -0.00991 0.01282 -0.00180
Pb1 0.00060 0.01447 0.01565
Pb2 -0.00102 -0.00356 0.00087

Se4 moved by -0.00063 -0.00457 0.01427
O1 0.02080 -0.02485 0.05434
O2 0.00127 -0.00082 -0.00124
O3 0.00208 0.00694 0.00411
O4 0.00214 -0.00408 0.00639
O5 -0.00171 -0.00273 -0.00011
O6 -0.00255 -0.00027 0.00043
O7 0.00029 0.00167 0.00241
O8 0.00677 0.06562 0.29240
O9 -0.00074 0.00306 -0.00044
O10 0.00023 -0.00089 -0.00009
O11 0.00081 0.00197 0.00081
O12 0.00022 0.00088 -0.00014
O13 0.00417 -0.00415 -0.00278
O14 0.00008 -0.00364 0.00132
O15 -0.00080 0.00411 -0.00745
O16 -0.00037 -0.00148 -0.00124
O17 -0.00049 -0.00437 -0.00978
O18 -0.00034 0.00128 -0.00476
O19 -0.00257 0.00013 -0.01147
O20 0.00136 -0.00158 -0.00455
O21 -0.00133 0.00022 -0.00410
O22 0.00031 -0.00038 -0.00162
O23 0.00262 -0.00027 -0.00502
O24 0.00245 0.00575 -0.00791
O25 -0.00109 0.00053 0.00055
O26 0.00092 -0.00182 0.00558
O27 0.00191 0.00429 -0.00163
O28 -0.00136 -0.00730 0.00472
O29 -0.00282 0.00102 0.00771
O30 0.00270 0.00366 -0.00146
O31 -0.00112 0.00189 -0.00146
O32 0.00063 -0.00139 0.00160
O33 0.00011 0.00341 0.00293
O34 -0.05224 -0.20578 0.12984
O35 -0.00048 0.00106 -0.00044
O36 -0.00178 0.00236 0.00255
Se1 0.00008 -0.00277 -0.00047
Se2 0.00138 -0.01347 0.00575
Se3 0.00041 0.00140 0.00100
Se4 0.00940 0.17787 -0.52272
Se5 -0.00323 -0.00374 0.01131
Se6 -0.00149 -0.00339 0.00538
Se7 0.00131 0.01666 0.00944
Se8 -0.00290 0.00312 0.00216
Se9 0.00137 -0.00178 0.00094
Se10 -0.00423 -0.01189 0.00278
Se11 0.00139 0.00380 -0.01562
Se12 -0.00114 0.00053 -0.00101
Sr1 0.00246 -0.00395 -0.00585
Sr2 -0.00008 0.00170 0.00439
Sr3 -0.01362 -0.00842 0.02127
Sr4 0.00120 0.00315 -0.00418
Ba1 0.00113 -0.00070 0.00479
Ba2 0.00084 0.00864 -0.01503
Ba3 0.01524 -0.00782 0.01997
Ba4 0.00022 -0.00080 0.00350
Ba5 -0.00142 -0.00092 -0.00347
Ba6 -0.02211 0.00082 0.00741
Pb1 0.03497 0.00010 0.01435
Pb2 -0.00126 -0.00220 0.00389

Se4 moved by 0.00063 0.00457 -0.01427
O1 -0.02180 0.02328 -0.05306
O2 -0.00112 0.00054 0.00014
O3 -0.00345 -0.00046 -0.00617
O4 -0.00245 0.00549 -0.00716
O5 0.00128 0.00529 0.00177
O6 0.00284 -0.00270 0.00053
O7 -0.00050 -0.00050 -0.00197
O8 -0.00610 -0.07420 -0.31385
O9 -0.00063 -0.00151 0.00548
O10 0.00000 0.00209 -0.00083
O11 0.00290 -0.00368 -0.00198
O12 0.00006 -0.00168 0.00105
O13 -0.00610 0.00525 0.00284
O14 -0.00106 0.00497 -0.00080
O15 0.00095 -0.00380 0.00609
O16 0.00042 -0.00085 0.00349
O17 0.00184 0.00229 0.00193
O18 0.00017 -0.00145 0.00556
O19 0.00180 0.00029 0.01201
O20 -0.00034 0.00155 0.00420
O21 0.00138 -0.00040 0.00774
O22 -0.00084 0.00063 0.00188
O23 0.00121 -0.00152 0.00456
O24 -0.00248 -0.00509 0.00858
O25 -0.00195 0.00107 0.00142
O26 -0.00204 0.00199 -0.00530
O27 -0.00087 -0.00400 0.00143
O28 0.00072 -0.00052 -0.00032
O29 0.00288 -0.00028 -0.00955
O30 -0.00235 -0.00370 0.00116
O31 0.00075 -0.00210 -0.00092
O32 0.00008 0.00073 -0.00122
O33 -0.00049 -0.00441 -0.00228
O34 0.04795 0.19085 -0.12419
O35 0.00242 -0.00141 -0.00144
O36 0.00237 -0.00497 -0.00096
Se1 -0.00145 0.00304 0.00084
Se2 -0.00112 0.00853 -0.00793
Se3 0.00156 -0.00186 -0.00474
Se4 -0.00650 -0.15218 0.53672
Se5 0.00019 0.00370 -0.01163
Se6 -0.00021 0.00356 -0.00899
Se7 0.00036 -0.00729 -0.00731
Se8 0.00369 -0.00501 -0.00173
Se9 -0.00152 0.00497 0.00142
Se10 0.00180 0.01156 -0.00316
Se11 0.00099 -0.00527 0.01818
Se12 0.00195 -0.00044 -0.00227
Sr1 -0.00278 0.00315 0.00567
Sr2 -0.00037 -0.00155 -0.00362
Sr3 0.01402 0.00758 -0.02083
Sr4 -0.00044 -0.00351 0.00590
Ba1 0.00021 0.00307 -0.00419
Ba2 -0.00188 -0.01020 0.01522
Ba3 -0.01324 0.00978 -0.02045
Ba4 -0.00152 -0.00091 -0.00500
Ba5 0.00251 0.00198 0.00478
Ba6 0.02030 -0.00140 -0.00902
Pb1 -0.03401 0.00196 -0.01331
Pb2 0.00000 -0.00033 -0.00435

Se5 moved by 0.01500 -0.00002 -0.00001
O1 0.00008 -0.00052 0.00166
O2 0.00375 0.00030 -0.00086
O3 -0.00015 0.00311 -0.00070
O4 -0.00160 0.00074 -0.00085
O5 0.00003 0.00148 0.00298
O6 0.00063 -0.00100 0.00118
O7 -0.00027 0.00090 0.00116
O8 0.00195 -0.00072 0.00232
O9 0.00097 0.00076 0.00217
O10 -0.00091 0.00247 -0.00099
O11 0.00103 -0.00035 0.00025
O12 -0.00055 -0.00048 0.00101
O13 -0.00761 0.00409 -0.00372
O14 0.00035 -0.00025 -0.00029
O15 -0.00469 -0.00033 0.00017
O16 0.00315 -0.00684 0.00354
O17 0.00085 0.00258 -0.00385
O18 -0.01259 -0.00140 -0.00102
O19 0.05855 0.00868 0.01033
O20 -0.00245 0.00039 0.00145
O21 -0.00398 0.00000 0.00232
O22 0.00009 0.00128 -0.00074
O23 0.39041 -0.08998 0.01670
O24 0.07740 0.06413 -0.02009
O25 -0.00101 -0.00036 0.00066
O26 -0.00204 0.00030 0.00063
O27 0.00461 0.00007 0.00205
O28 0.00027 -0.00204 0.00251
O29 -0.00159 -0.00075 0.00083
O30 0.00440 -0.00251 -0.00623
O31 -0.00583 0.00285 0.00382
O32 0.00048 -0.00014 -0.00041
O33 0.00220 0.00061 0.00200
O34 0.00007 -0.00111 0.00155
O35 -0.00224 0.00065 -0.00139
O36 -0.00048 -0.00096 0.00235
Se1 0.00086 -0.00029 -0.00130
Se2 -0.00052 -0.00320 -0.00153
Se3 -0.00143 0.00168 -0.00566
Se4 0.00068 0.00142 -0.00344
Se5 -0.56383 0.02520 -0.00858
Se6 0.01775 -0.00500 -0.00325
Se7 -0.00058 0.00216 0.00108
Se8 0.00552 -0.00316 -0.00057
Se9 0.00180 -0.00065 -0.00296
Se10 -0.01507 0.00235 -0.00011
Se11 0.00222 -0.00154 0.00030
Se12 -0.00072 -0.00080 -0.00071
Sr1 -0.00047 -0.00129 -0.00097
Sr2 0.00261 -0.02145 -0.00058
Sr3 0.01207 0.00576 0.02409
Sr4 0.00068 0.00013 0.00097
Ba1 -0.00102 -0.00640 -0.00103
Ba2 -0.00181 -0.00133 -0.00017
Ba3 0.01929 0.01398 -0.01750
Ba4 0.00057 -0.00125 -0.00059
Ba5 0.00148 0.00060 0.00070
Ba6 0.00038 -0.00526 0.00543
Pb1 0.00473 0.00402 -0.01087
Pb2 0.01152 0.00869 0.00475

Se5 moved by -0.01500 0.00002 0.00001
O1 -0.00260 -0.00004 -0.00028
O2 -0.00360 -0.00051 -0.00025
O3 -0.00123 0.00327 -0.00123
O4 0.00128 0.00065 0.00011
O5 -0.00048 0.00106 -0.00131
O6 -0.00033 -0.00194 -0.00019
O7 0.00007 0.00028 -0.00071
O8 -0.00236 0.00142 -0.00010
O9 -0.00228 0.00084 0.00286
O10 0.00113 -0.00123 0.00006
O11 0.00262 -0.00136 -0.00136
O12 0.00080 -0.00032 -0.00011
O13 0.00560 -0.00295 0.00370
O14 -0.00135 0.00153 0.00059
O15 0.00478 0.00068 -0.00160
O16 -0.00310 0.00461 -0.00140
O17 0.00054 -0.00456 -0.00400
O18 0.01232 0.00113 0.00178
O19 -0.05896 -0.00895 -0.01117
O20 0.00345 -0.00040 -0.00180
O21 0.00389 -0.00014 0.00128
O22 -0.00066 -0.00101 0.00098
O23 -0.35476 0.07499 -0.01736
O24 -0.07773 -0.06381 0.02099
O25 -0.00203 0.00199 0.00131
O26 0.00090 -0.00015 -0.00033
O27 -0.00353 0.00019 -0.00230
O28 -0.00087 -0.00566 0.00182
O29 0.00168 0.00144 -0.00267
O30 -0.00410 0.00247 0.00593
O31 0.00544 -0.00301 -0.00611
O32 0.00025 -0.00051 0.00073
O33 -0.00260 -0.00162 -0.00138
O34 -0.00178 0.00211 -0.00140
O35 0.00417 -0.00097 -0.00046
O36 0.00107 -0.00165 -0.00073
Se1 -0.00220 0.00055 0.00167
Se2 0.00072 -0.00204 -0.00059
Se3 0.00339 -0.00219 0.00198
Se4 0.00214 -0.00168 -0.00077
Se5 0.52863 -0.01102 0.00952
Se6 -0.01953 0.00519 -0.00032
Se7 0.00212 0.00698 0.00110
Se8 -0.00469 0.00122 0.00103
Se9 -0.00193 0.00379 0.00524
Se10 0.01262 -0.00264 0.00003
Se11 0.00027 0.00011 0.00230
Se12 0.00155 0.00086 -0.00254
Sr1 0.00014 0.00067 0.00075
Sr2 -0.00310 0.02132 0.00132
Sr3 -0.01179 -0.00653 -0.02276
Sr4 0.00000 -0.00053 0.00071
Ba1 0.00249 0.00848 0.00152
Ba2 0.00077 -0.00026 0.00026
Ba3 -0.01716 -0.01164 0.01643
Ba4 -0.00190 -0.00043 -0.00092
Ba5 -0.00038 0.00045 0.00060
Ba6 -0.00189 0.00465 -0.00691
Pb1 -0.00310 -0.00180 0.01169
Pb2 -0.01280 -0.01139 -0.00528

Se5 moved by -0.00216 0.01484 -0.00003
O1 -0.00229 -0.00103 0.00253
O2 0.00479 -0.00658 0.00124
O3 -0.00092 0.00330 -0.00123
O4 0.00105 -0.00011 0.00092
O5 -0.00024 0.00310 0.00707
O6 -0.00009 -0.00285 -0.00164
O7 -0.00004 -0.00041 -0.00057
O8 -0.00156 0.00182 0.00277
O9 -0.00246 0.00020 -0.00144
O10 0.00028 -0.00205 0.00069
O11 0.00333 -0.00013 -0.00201
O12 0.00125 -0.00245 -0.00006
O13 0.00400 -0.00157 0.00373
O14 -0.00210 -0.00153 0.00107
O15 0.00155 0.00569 0.00008
O16 -0.00595 -0.00827 0.00546
O17 -0.00027 -0.00729 -0.00412
O18 0.00392 0.00416 0.00075
O19 0.00945 0.09410 0.09608
O20 0.00118 -0.00143 0.00075
O21 -0.00140 0.00588 -0.00071
O22 0.00210 -0.00701 0.00126
O23 -0.14141 0.10005 -0.00627
O24 0.06186 0.30711 -0.10402
O25 0.00065 -0.00309 0.00047
O26 0.00209 0.00244 0.00127
O27 -0.00018 -0.00031 -0.00645
O28 -0.00128 -0.00935 0.00327
O29 0.00299 0.00088 0.00023
O30 -0.00217 0.00493 -0.00083
O31 0.00131 -0.00098 -0.00700
O32 0.00069 -0.00342 -0.00037
O33 -0.00104 -0.00161 -0.00277
O34 -0.00293 0.00108 0.00367
O35 0.00165 -0.00194 -0.00312
O36 0.00067 0.00048 -0.00009
Se1 -0.00240 0.00114 0.00115
Se2 -0.00020 -0.00189 0.00118
Se3 -0.00332 0.01338 -0.01551
Se4 0.00246 0.00152 -0.00519
Se5 0.08721 -0.53039 0.01521
Se6 -0.00790 -0.00937 -0.00189
Se7 0.00338 0.01598 -0.00269
Se8 -0.00254 0.00115 -0.00171
Se9 -0.00053 0.00250 0.00618
Se10 0.00296 -0.00533 0.01082
Se11 -0.00050 -0.00033 -0.00075
Se12 -0.00077 0.00846 -0.00253
Sr1 -0.00074 0.00269 0.00093
Sr2 -0.01134 0.02455 0.00362
Sr3 -0.00109 -0.01092 -0.00898
Sr4 0.00076 0.00176 0.00050
Ba1 -0.00617 0.02764 0.01869
Ba2 -0.00140 -0.00093 -0.00240
Ba3 0.00897 -0.01311 0.00202
Ba4 0.00147 0.00334 0.00105
Ba5 0.00155 0.00062 0.00047
Ba6 -0.01324 0.00176 -0.01653
Pb1 -0.00278 -0.00843 -0.00016
Pb2 0.00764 0.00241 0.00593

Se5 moved by 0.00216 -0.01484 0.00003
O1 -0.00025 0.00049 -0.00113
O2 -0.00471 0.00633 -0.00238
O3 -0.00047 0.00311 -0.00070
O4 -0.00133 0.00149 -0.00161
O5 -0.00020 -0.00060 -0.00554
O6 0.00033 -0.00010 0.00258
O7 -0.00015 0.00160 0.00104
O8 0.00113 -0.00114 -0.00050
O9 0.00107 0.00144 0.00644
O10 -0.00005 0.00322 -0.00161
O11 0.00035 -0.00154 0.00091
O12 -0.00095 0.00171 0.00094
O13 -0.00592 0.00258 -0.00368
O14 0.00102 0.00286 -0.00075
O15 -0.00139 -0.00540 -0.00143
O16 0.00605 0.00592 -0.00326
O17 0.00161 0.00523 -0.00367
O18 -0.00411 -0.00427 0.00004
O19 -0.00986 -0.09407 -0.09356
O20 -0.00014 0.00139 -0.00112
O21 0.00129 -0.00604 0.00426
O22 -0.00259 0.00727 -0.00100
O23 0.15309 -0.10296 0.00541
O24 -0.05654 -0.28390 0.09174
O25 -0.00365 0.00469 0.00152
O26 -0.00319 -0.00230 -0.00095
O27 0.00122 0.00057 0.00629
O28 0.00063 0.00159 0.00109
O29 -0.00285 -0.00015 -0.00210
O30 0.00255 -0.00501 0.00051
O31 -0.00166 0.00072 0.00459
O32 0.00006 0.00277 0.00072
O33 0.00066 0.00059 0.00342
O34 0.00117 -0.00009 -0.00352
O35 0.00031 0.00160 0.00126
O36 -0.00009 -0.00311 0.00166
Se1 0.00102 -0.00094 -0.00079
Se2 0.00045 -0.00337 -0.00328
Se3 0.00534 -0.01418 0.01218
Se4 0.00038 -0.00180 0.00092
Se5 -0.10375 0.50939 -0.00429
Se6 0.00641 0.00945 -0.00176
Se7 -0.00172 -0.00675 0.00476
Se8 0.00326 -0.00296 0.00215
Se9 0.00038 0.00069 -0.00381
Se10 -0.00543 0.00509 -0.01118
Se11 0.00296 -0.00105 0.00334
Se12 0.00156 -0.00838 -0.00076
Sr1 0.00041 -0.00332 -0.00116
Sr2 0.01115 -0.02449 -0.00290
Sr3 0.00109 0.01003 0.00951
Sr4 -0.00008 -0.00217 0.00116
Ba1 0.00739 -0.02494 -0.01774
Ba2 0.00043 -0.00063 0.00252
Ba3 -0.00710 0.01507 -0.00245
Ba4 -0.00278 -0.00511 -0.00255
Ba5 -0.00049 0.00042 0.00085
Ba6 0.01151 -0.00243 0.01495
Pb1 0.00427 0.01077 0.00087
Pb2 -0.00910 -0.00485 -0.00649

Se5 moved by -0.00063 -0.00457 0.01427
O1 -0.00244 -0.00025 -0.00578
O2 -0.00269 0.00064 -0.00037
O3 -0.00107 0.00249 -0.00297
O4 0.00113 0.00243 -0.00431
O5 -0.00071 0.00412 -0.00105
O6 0.00132 -0.00229 -0.00006
O7 0.00069 -0.00112 -0.00330
O8 -0.00221 0.00101 -0.00997
O9 -0.00242 -0.00339 0.00192
O10 0.00033 0.00162 -0.00053
O11 0.00783 -0.00630 -0.00309
O12 0.00048 -0.00195 0.00126
O13 -0.00206 0.00208 0.00146
O14 0.00146 0.00397 -0.00108
O15 0.00177 -0.00447 0.00514
O16 0.00288 0.00106 0.00630
O17 0.00096 0.00274 -0.00155
O18 0.00213 -0.00115 0.00482
O19 0.02446 0.07752 0.28945
O20 0.00056 0.00077 0.00301
O21 -0.00289 0.00007 0.00958
O22 -0.00226 0.00390 0.00174
O23 0.01886 -0.02457 0.05256
O24 -0.04801 -0.18849 0.12379
O25 -0.00261 0.00195 0.00155
O26 0.00296 0.00273 -0.00768
O27 -0.00043 -0.00316 0.00169
O28 0.00100 0.00021 0.00020
O29 -0.00114 0.00014 -0.00696
O30 0.00003 -0.00476 0.00028
O31 0.00031 -0.00123 -0.00023
O32 -0.00028 0.00158 -0.00040
O33 -0.00132 -0.00361 -0.00547
O34 0.00155 0.00635 -0.00843
O35 0.00160 -0.00024 -0.00128
O36 0.00101 -0.00167 -0.00115
Se1 -0.00534 0.00427 0.00114
Se2 -0.00030 -0.00077 0.00124
Se3 0.00273 -0.00976 0.00366
Se4 0.00072 -0.00486 0.00912
Se5 0.00705 0.15270 -0.51222
Se6 -0.00045 0.00377 -0.01713
Se7 -0.00200 -0.00696 0.00454
Se8 0.00005 -0.00334 -0.00160
Se9 -0.00172 0.00205 0.00207
Se10 -0.00102 0.01084 0.00810
Se11 -0.00099 -0.00133 0.00794
Se12 0.00159 -0.00325 -0.00162
Sr1 0.00009 0.00164 0.00419
Sr2 0.00267 -0.00289 -0.00513
Sr3 0.02277 0.00138 0.00800
Sr4 -0.00010 -0.00061 0.00419
Ba1 0.00212 0.01026 -0.01533
Ba2 0.00016 -0.00279 0.00412
Ba3 -0.02034 0.00193 0.00892
Ba4 -0.00261 -0.00240 -0.00497
Ba5 0.00134 0.00018 0.00479
Ba6 0.01339 -0.00903 0.02046
Pb1 -0.02041 -0.01243 0.03265
Pb2 -0.00019 0.00268 -0.00621

Se5 moved by 0.00063 0.00457 -0.01427
O1 -0.00010 -0.00033 0.00712
O2 0.00283 -0.00092 -0.00071
O3 -0.00033 0.00386 0.00103
O4 -0.00141 -0.00106 0.00359
O5 0.00027 -0.00152 0.00272
O6 -0.00104 -0.00067 0.00104
O7 -0.00087 0.00230 0.00376
O8 0.00174 -0.00028 0.01207
O9 0.00104 0.00496 0.00312
O10 -0.00010 -0.00043 -0.00037
O11 -0.00409 0.00454 0.00199
O12 -0.00021 0.00113 -0.00033
O13 0.00016 -0.00103 -0.00135
O14 -0.00249 -0.00267 0.00136
O15 -0.00161 0.00475 -0.00646
O16 -0.00286 -0.00357 -0.00393
O17 0.00041 -0.00480 -0.00630
O18 -0.00223 0.00100 -0.00402
O19 -0.02569 -0.06814 -0.26735
O20 0.00049 -0.00079 -0.00336
O21 0.00301 -0.00027 -0.00599
O22 0.00172 -0.00362 -0.00151
O23 -0.01677 0.02379 -0.05292
O24 0.05038 0.20512 -0.12873
O25 -0.00041 -0.00034 0.00042
O26 -0.00400 -0.00254 0.00794
O27 0.00148 0.00353 -0.00198
O28 -0.00163 -0.00794 0.00411
O29 0.00128 0.00057 0.00507
O30 0.00026 0.00471 -0.00081
O31 -0.00064 0.00099 -0.00223
O32 0.00103 -0.00226 0.00069
O33 0.00095 0.00263 0.00612
O34 -0.00332 -0.00535 0.00857
O35 0.00036 -0.00010 -0.00059
O36 -0.00042 -0.00092 0.00271
Se1 0.00392 -0.00397 -0.00080
Se2 0.00052 -0.00444 -0.00334
Se3 -0.00078 0.00906 -0.00735
Se4 0.00211 0.00462 -0.01326
Se5 -0.01043 -0.17843 0.49571
Se6 -0.00120 -0.00354 0.01359
Se7 0.00359 0.01616 -0.00234
Se8 0.00068 0.00149 0.00201
Se9 0.00157 0.00112 0.00034
Se10 -0.00149 -0.01134 -0.00839
Se11 0.00342 -0.00006 -0.00532
Se12 -0.00079 0.00332 -0.00161
Sr1 -0.00042 -0.00224 -0.00438
Sr2 -0.00314 0.00324 0.00589
Sr3 -0.02228 -0.00222 -0.00737
Sr4 0.00079 0.00023 -0.00248
Ba1 -0.00074 -0.00796 0.01580
Ba2 -0.00115 0.00117 -0.00405
Ba3 0.02239 0.00011 -0.00938
Ba4 0.00129 0.00067 0.00345
Ba5 -0.00026 0.00085 -0.00349
Ba6 -0.01515 0.00853 -0.02206
Pb1 0.02150 0.01449 -0.03141
Pb2 -0.00115 -0.00522 0.00575

Se6 moved by 0.01500 -0.00002 -0.00001
O1 -0.00243 0.00017 0.00154
O2 -0.00004 -0.00041 -0.00083
O3 -0.00107 0.00289 0.00065
O4 0.00098 -0.00071 0.00049
O5 -0.00036 0.00161 0.00026
O6 -0.00288 -0.00048 0.00100
O7 0.00211 0.00159 0.00179
O8 -0.00114 -0.00051 0.00244
O9 -0.00523 0.00395 0.00823
O10 0.00087 0.00384 0.00010
O11 0.00581 -0.00229 -0.00605
O12 0.00418 -0.00122 0.00069
O13 0.00038 0.00019 -0.00056
O14 -0.00533 0.00342 -0.00297
O15 0.07409 0.05961 -0.02305
O16 0.00029 0.00058 -0.00013
O17 -0.00197 -0.00062 -0.00362
O18 0.35307 -0.06395 0.01064
O19 -0.00388 0.00099 -0.00026
O20 0.00112 0.00391 -0.00059
O21 0.05879 0.00807 0.00865
O22 0.00237 -0.00575 0.00245
O23 -0.01028 -0.00183 -0.00171
O24 -0.00532 -0.00017 0.00072
O25 0.00071 0.00261 0.00050
O26 0.00077 -0.00017 0.00038
O27 -0.00025 -0.00009 0.00042
O28 -0.00132 -0.00238 0.00154
O29 0.00181 -0.00006 -0.00076
O30 -0.00080 0.00056 0.00073
O31 0.00167 -0.00027 -0.00121
O32 0.00033 -0.00062 0.00213
O33 -0.00042 -0.00018 0.00126
O34 -0.00252 0.00063 -0.00037
O35 0.00188 0.00027 0.00031
O36 0.00128 -0.00184 0.00101
Se1 -0.01338 0.00188 0.00136
Se2 0.00176 -0.00461 -0.00605
Se3 0.00055 -0.00144 -0.00082
Se4 0.00213 -0.00063 -0.00291
Se5 0.01715 -0.00451 -0.00034
Se6 -0.52645 0.00006 -0.00381
Se7 0.00556 0.00294 0.00121
Se8 -0.00196 -0.00558 0.00042
Se9 -0.00089 0.00135 0.00046
Se10 0.00035 -0.00062 -0.00167
Se11 0.00008 0.00063 0.00079
Se12 -0.00010 0.00228 -0.00403
Sr1 0.00089 -0.00019 -0.00014
Sr2 0.00094 -0.00046 0.00047
Sr3 0.01698 0.01217 -0.01519
Sr4 -0.00095 -0.00081 0.00048
Ba1 0.01512 0.01324 0.00628
Ba2 -0.00018 -0.00067 0.00036
Ba3 0.01255 0.00726 0.02355
Ba4 0.00081 -0.02189 -0.00129
Ba5 0.00015 -0.00026 -0.00021
Ba6 0.00296 0.00351 -0.01048
Pb1 0.00110 -0.00473 0.00689
Pb2 -0.00242 -0.01027 -0.00114

Se6 moved by -0.01500 0.00002 0.00001
O1 -0.00007 -0.00072 -0.00015
O2 0.00020 0.00012 -0.00027
O3 -0.00034 0.00348 -0.00262
O4 -0.00130 0.00209 -0.00120
O5 -0.00007 0.00094 0.00140
O6 0.00317 -0.00249 -0.00005
O7 -0.00226 -0.00039 -0.00128
O8 0.00074 0.00125 -0.00028
O9 0.00389 -0.00243 -0.00330
O10 -0.00070 -0.00275 -0.00100
O11 -0.00202 0.00057 0.00492
O12 -0.00391 0.00049 0.00026
O13 -0.00238 0.00091 0.00060
O14 0.00432 -0.00218 0.00331
O15 -0.07363 -0.05839 0.02113
O16 -0.00020 -0.00289 0.00239
O17 0.00334 -0.00146 -0.00423
O18 -0.38514 0.07594 -0.00928
O19 0.00319 -0.00061 0.00068
O20 -0.00013 -0.00401 0.00024
O21 -0.05935 -0.00760 -0.00357
O22 -0.00287 0.00598 -0.00216
O23 0.01423 0.00011 0.00126
O24 0.00534 0.00077 0.00000
O25 -0.00371 -0.00111 0.00148
O26 -0.00185 0.00035 -0.00011
O27 0.00134 0.00043 -0.00065
O28 0.00068 -0.00543 0.00282
O29 -0.00172 0.00077 -0.00112
O30 0.00124 -0.00060 -0.00104
O31 -0.00210 0.00006 -0.00117
O32 0.00043 -0.00004 -0.00183
O33 0.00007 -0.00081 -0.00060
O34 0.00080 0.00038 0.00053
O35 0.00002 -0.00061 -0.00222
O36 -0.00072 -0.00076 0.00057
Se1 0.01192 -0.00171 -0.00128
Se2 -0.00153 -0.00058 0.00404
Se3 0.00141 0.00099 -0.00291
Se4 0.00067 0.00038 -0.00129
Se5 -0.02014 0.00451 0.00010
Se6 0.55701 -0.01383 -0.00120
Se7 -0.00395 0.00638 0.00092
Se8 0.00287 0.00389 -0.00004
Se9 0.00079 0.00183 0.00191
Se10 -0.00289 0.00020 0.00130
Se11 0.00238 -0.00203 0.00181
Se12 0.00089 -0.00216 0.00078
Sr1 -0.00125 -0.00043 -0.00007
Sr2 -0.00137 0.00056 0.00031
Sr3 -0.01706 -0.01332 0.01643
Sr4 0.00168 0.00044 0.00120
Ba1 -0.01368 -0.01066 -0.00558
Ba2 -0.00082 -0.00092 -0.00029
Ba3 -0.01070 -0.00526 -0.02470
Ba4 -0.00204 0.02039 -0.00019
Ba5 0.00092 0.00130 0.00151
Ba6 -0.00479 -0.00418 0.00898
Pb1 0.00006 0.00680 -0.00600
Pb2 0.00105 0.00806 0.00077

Se6 moved by -0.00216 0.01484 -0.00003
O1 0.00114 0.00248 0.00564
O2 0.00174 -0.00330 -0.00095
O3 -0.00030 0.00499 -0.00254
O4 -0.00218 0.00154 0.00360
O5 -0.00016 -0.00204 -0.00026
O6 0.00135 -0.00292 -0.00128
O7 -0.00098 -0.00038 -0.00274
O8 0.00591 0.00071 0.00311
O9 0.00149 -0.00083 -0.00361
O10 -0.00046 -0.00470 -0.00010
O11 -0.00159 0.00474 -0.00155
O12 -0.00046 0.00016 -0.00508
O13 -0.00239 -0.00237 0.00117
O14 0.00304 -0.00094 0.00333
O15 0.05855 0.29582 -0.11546
O16 0.00163 -0.00624 0.00137
O17 0.00172 -0.00227 -0.00269
O18 -0.14007 0.09116 -0.00238
O19 -0.00120 0.00549 -0.00310
O20 0.00015 -0.00599 -0.00035
O21 0.00481 0.10223 0.11615
O22 -0.00466 -0.00850 0.00478
O23 0.00625 0.00319 0.00034
O24 0.00126 0.00615 0.00120
O25 0.00315 -0.00667 0.00232
O26 -0.00236 -0.00088 0.00161
O27 0.00128 -0.00191 -0.00010
O28 -0.00013 -0.00595 0.00346
O29 -0.00076 0.00148 0.00192
O30 0.00239 0.00024 -0.00181
O31 -0.00160 -0.00005 -0.00375
O32 0.00037 0.00018 0.00437
O33 -0.00009 -0.00140 -0.00030
O34 0.00003 -0.00085 0.00181
O35 -0.00035 -0.00159 -0.00404
O36 0.00004 -0.00070 0.00091
Se1 0.00431 -0.00566 0.01118
Se2 -0.00078 -0.00168 0.00435
Se3 -0.00014 0.00603 -0.00221
Se4 -0.00044 0.00046 -0.00551
Se5 -0.00937 -0.00943 0.00028
Se6 0.08891 -0.51886 0.00629
Se7 -0.00174 0.00637 -0.00113
Se8 0.00264 0.01381 -0.00497
Se9 0.00050 0.00146 0.00293
Se10 -0.00350 0.00092 0.00048
Se11 0.00245 0.00070 -0.00206
Se12 -0.00346 0.01156 -0.01071
Sr1 0.00075 -0.00070 -0.00009
Sr2 0.00123 0.00299 0.00182
Sr3 0.00652 -0.01443 0.00490
Sr4 -0.00033 -0.00052 -0.00073
Ba1 0.01045 0.00783 0.00594
Ba2 -0.00048 0.00154 -0.00039
Ba3 -0.00003 -0.00835 -0.01064
Ba4 -0.01020 0.02443 0.00144
Ba5 0.00021 0.00342 0.00179
Ba6 -0.00064 -0.00503 -0.00460
Pb1 -0.01815 0.00185 -0.01962
Pb2 -0.00528 0.02123 0.01623

Se6 moved by 0.00216 -0.01484 0.00003
O1 -0.00369 -0.00301 -0.00428
O2 -0.00160 0.00302 -0.00017
O3 -0.00109 0.00138 0.00061
O4 0.00190 -0.00014 -0.00433
O5 -0.00029 0.00459 0.00190
O6 -0.00110 -0.00002 0.00225
O7 0.00081 0.00157 0.00321
O8 -0.00638 0.00000 -0.00091
O9 -0.00286 0.00248 0.00868
O10 0.00069 0.00590 -0.00083
O11 0.00530 -0.00642 0.00044
O12 0.00075 -0.00090 0.00595
O13 0.00051 0.00341 -0.00114
O14 -0.00410 0.00229 -0.00303
O15 -0.06319 -0.31733 0.12913
O16 -0.00162 0.00390 0.00087
O17 -0.00036 0.00023 -0.00514
O18 0.13300 -0.09062 0.00361
O19 0.00053 -0.00512 0.00362
O20 0.00088 0.00598 -0.00003
O21 -0.00518 -0.10216 -0.11540
O22 0.00410 0.00878 -0.00452
O23 -0.00235 -0.00507 -0.00081
O24 -0.00131 -0.00547 -0.00052
O25 -0.00613 0.00827 -0.00033
O26 0.00128 0.00104 -0.00135
O27 -0.00024 0.00219 -0.00011
O28 -0.00052 -0.00182 0.00089
O29 0.00089 -0.00074 -0.00385
O30 -0.00200 -0.00033 0.00149
O31 0.00124 -0.00020 0.00138
O32 0.00037 -0.00081 -0.00397
O33 -0.00028 0.00040 0.00094
O34 -0.00178 0.00188 -0.00171
O35 0.00233 0.00125 0.00221
O36 0.00054 -0.00196 0.00065
Se1 -0.00573 0.00578 -0.01082
Se2 0.00102 -0.00355 -0.00648
Se3 0.00212 -0.00651 -0.00149
Se4 0.00327 -0.00078 0.00132
Se5 0.00610 0.00955 -0.00051
Se6 -0.07863 0.53976 -0.02262
Se7 0.00343 0.00286 0.00327
Se8 -0.00192 -0.01571 0.00550
Se9 -0.00066 0.00177 -0.00057
Se10 0.00099 -0.00128 -0.00083
Se11 -0.00001 -0.00209 0.00472
Se12 0.00425 -0.01127 0.00726
Sr1 -0.00107 0.00009 -0.00013
Sr2 -0.00169 -0.00279 -0.00105
Sr3 -0.00639 0.01368 -0.00429
Sr4 0.00100 0.00011 0.00239
Ba1 -0.00892 -0.00555 -0.00529
Ba2 -0.00052 -0.00313 0.00050
Ba3 0.00212 0.01046 0.01032
Ba4 0.00868 -0.02609 -0.00292
Ba5 0.00086 -0.00236 -0.00046
Ba6 -0.00110 0.00426 0.00319
Pb1 0.01961 0.00029 0.02060
Pb2 0.00410 -0.02396 -0.01701

Se6 moved by -0.00063 -0.00457 0.01427
O1 -0.00226 -0.00050 -0.00747
O2 -0.00091 0.00077 0.00025
O3 -0.00032 0.00268 -0.00214
O4 0.00187 0.00577 -0.00875
O5 -0.00084 0.00446 0.00210
O6 0.00031 -0.00165 0.00006
O7 -0.00130 -0.00247 -0.00556
O8 -0.00491 0.00067 -0.00446
O9 -0.00053 -0.00006 0.00414
O10 0.00174 0.00554 -0.00138
O11 0.00238 -0.00503 -0.00001
O12 -0.00123 -0.00418 0.00282
O13 0.00124 0.00519 -0.00071
O14 -0.00200 0.00256 0.00042
O15 -0.05437 -0.23418 0.15759
O16 -0.00099 0.00115 0.00512
O17 0.00099 -0.00019 -0.00205
O18 0.01494 -0.02235 0.05362
O19 -0.00323 0.00099 0.00861
O20 -0.00085 0.00410 0.00569
O21 0.01184 0.07296 0.28666
O22 0.00250 0.00427 0.00364
O23 0.00381 -0.00186 0.00413
O24 0.00134 -0.00330 0.00575
O25 -0.00199 -0.00230 0.00051
O26 0.00038 0.00120 -0.00512
O27 0.00131 -0.00033 -0.00010
O28 -0.00032 -0.00327 0.00134
O29 -0.00172 0.00082 -0.01211
O30 0.00398 -0.00442 -0.00216
O31 -0.00164 -0.00424 -0.00295
O32 0.00049 0.00108 -0.00313
O33 0.00025 -0.00217 -0.00353
O34 -0.00013 0.00408 -0.00508
O35 0.00223 -0.00056 -0.00174
O36 -0.00012 -0.00190 -0.00201
Se1 0.00066 0.01258 0.00824
Se2 -0.00120 -0.00199 -0.00054
Se3 0.00236 -0.00226 -0.00390
Se4 0.00175 -0.00328 0.00523
Se5 -0.00218 0.00299 -0.01577
Se6 0.01835 0.19019 -0.54063
Se7 0.00132 0.00285 0.00038
Se8 -0.00372 -0.01889 0.00270
Se9 -0.00070 0.00351 0.00415
Se10 -0.00441 0.00221 0.00196
Se11 0.00054 -0.00421 0.01273
Se12 -0.00047 -0.00634 0.00354
Sr1 0.00067 0.00075 0.00398
Sr2 -0.00160 -0.00062 -0.00362
Sr3 -0.02007 0.00162 0.00570
Sr4 0.00076 -0.00095 0.00539
Ba1 0.00114 0.00339 -0.00451
Ba2 -0.00079 -0.00228 0.00312
Ba3 0.02575 0.00165 0.01198
Ba4 0.00203 -0.00474 -0.00663
Ba5 0.00054 0.00154 0.00498
Ba6 -0.01492 -0.01007 0.02056
Pb1 0.02200 -0.00786 0.02564
Pb2 0.00023 0.01684 -0.01662

Se6 moved by 0.00063 0.00457 -0.01427
O1 -0.00029 -0.00007 0.00887
O2 0.00107 -0.00107 -0.00134
O3 -0.00108 0.00366 0.00022
O4 -0.00214 -0.00436 0.00800
O5 0.00041 -0.00187 -0.00041
O6 -0.00006 -0.00131 0.00092
O7 0.00111 0.00363 0.00602
O8 0.00444 0.00006 0.00666
O9 -0.00087 0.00168 0.00096
O10 -0.00155 -0.00440 0.00050
O11 0.00141 0.00333 -0.00091
O12 0.00151 0.00333 -0.00187
O13 -0.00319 -0.00411 0.00077
O14 0.00093 -0.00126 -0.00016
O15 0.05198 0.21527 -0.15045
O16 0.00104 -0.00351 -0.00285
O17 0.00034 -0.00188 -0.00581
O18 -0.01334 0.02115 -0.05290
O19 0.00235 -0.00057 -0.00814
O20 0.00186 -0.00414 -0.00603
O21 -0.01059 -0.08324 -0.30517
O22 -0.00300 -0.00391 -0.00350
O23 -0.00001 0.00003 -0.00462
O24 -0.00139 0.00397 -0.00510
O25 -0.00099 0.00384 0.00144
O26 -0.00146 -0.00100 0.00542
O27 -0.00025 0.00067 -0.00014
O28 -0.00034 -0.00452 0.00300
O29 0.00188 -0.00011 0.01031
O30 -0.00360 0.00442 0.00184
O31 0.00127 0.00404 0.00054
O32 0.00026 -0.00178 0.00342
O33 -0.00062 0.00117 0.00418
O34 -0.00163 -0.00306 0.00523
O35 -0.00031 0.00023 -0.00015
O36 0.00071 -0.00068 0.00359
Se1 -0.00202 -0.01220 -0.00791
Se2 0.00144 -0.00322 -0.00161
Se3 -0.00040 0.00181 0.00013
Se4 0.00108 0.00300 -0.00944
Se5 -0.00092 -0.00305 0.01545
Se6 -0.02026 -0.15977 0.55072
Se7 0.00036 0.00642 0.00179
Se8 0.00457 0.01705 -0.00231
Se9 0.00058 -0.00035 -0.00178
Se10 0.00192 -0.00264 -0.00229
Se11 0.00192 0.00275 -0.01015
Se12 0.00124 0.00660 -0.00682
Sr1 -0.00100 -0.00135 -0.00418
Sr2 0.00117 0.00079 0.00440
Sr3 0.02004 -0.00244 -0.00507
Sr4 -0.00009 0.00060 -0.00368
Ba1 0.00021 -0.00108 0.00510
Ba2 -0.00020 0.00067 -0.00306
Ba3 -0.02414 0.00038 -0.01249
Ba4 -0.00332 0.00283 0.00514
Ba5 0.00053 -0.00051 -0.00369
Ba6 0.01344 0.00950 -0.02228
Pb1 -0.02049 0.00979 -0.02459
Pb2 -0.00154 -0.01924 0.01628

Se7 moved by 0.01500 -0.00002 -0.00001
O1 0.00291 -0.00268 -0.00578
O2 -0.00110 0.00038 0.00054
O3 0.00059 0.00184 -0.00045
O4 -0.00066 0.00049 0.00132
O5 -0.00040 0.00159 0.00176
O6 0.00140 -0.00178 0.00079
O7 -0.00170 -0.00027 0.00133
O8 0.00238 0.00140 0.00283
O9 0.00093 0.00044 0.00230
O10 0.00107 0.00013 -0.00040
O11 0.00039 -0.00056 -0.00039
O12 -0.00157 -0.00009 -0.00014
O13 -0.00036 0.00102 0.00077
O14 0.39403 -0.07247 0.00690
O15 -0.00099 0.00182 -0.00150
O16 -0.00073 -0.00116 0.00154
O17 0.06044 0.00558 0.00246
O18 -0.00517 0.00291 -0.00282
O19 -0.00031 -0.00023 0.00204
O20 0.00216 -0.00009 -0.00034
O21 -0.00267 0.00042 0.00220
O22 -0.00562 -0.00059 0.00086
O23 0.00481 -0.00046 -0.00078
O24 0.00266 -0.00567 0.00279
O25 -0.01418 0.00019 -0.00028
O26 -0.00373 0.00108 0.00070
O27 0.00075 0.00241 -0.00134
O28 0.06985 0.04524 -0.01511
O29 -0.00470 0.00357 0.00476
O30 0.00006 -0.00025 -0.00038
O31 0.00017 0.00384 -0.00075
O32 -0.00422 0.00023 0.00116
O33 -0.00027 -0.00010 -0.00023
O34 0.00320 -0.00022 0.00051
O35 0.00239 -0.00074 -0.00132
O36 0.00140 0.00238 0.00137
Se1 0.00034 -0.00054 -0.00030
Se2 -0.00093 -0.00143 -0.00127
Se3 0.00266 -0.00091 -0.00339
Se4 -0.01250 0.00180 -0.00149
Se5 -0.00288 0.00235 -0.00235
Se6 0.00392 -0.00186 -0.00168
Se7 -0.56243 0.02644 -0.00118
Se8 -0.00025 -0.00136 -0.00039
Se9 -0.00341 -0.00344 0.00079
Se10 -0.00153 -0.00166 0.00084
Se11 0.00305 -0.00285 -0.00371
Se12 0.02034 -0.00510 -0.00371
Sr1 0.00198 -0.00549 0.00749
Sr2 -0.00162 -0.00761 -0.00156
Sr3 -0.00102 -0.00093 0.00023
Sr4 0.01743 0.01173 -0.01451
Ba1 0.00400 0.00500 -0.00908
Ba2 -0.00090 -0.00175 -0.00069
Ba3 0.00247 -0.01951 -0.00091
Ba4 0.01112 0.00526 0.02315
Ba5 0.00088 0.00055 0.00103
Ba6 0.01330 0.01210 0.00501
Pb1 0.00201 0.00153 0.00096
Pb2 0.00074 -0.00193 -0.00020

Se7 moved by -0.01500 0.00002 0.00001
O1 -0.00551 0.00213 0.00718
O2 0.00117 -0.00065 -0.00164
O3 -0.00194 0.00452 -0.00150
O4 0.00038 0.00089 -0.00201
O5 -0.00005 0.00096 -0.00009
O6 -0.00112 -0.00118 0.00018
O7 0.00149 0.00142 -0.00084
O8 -0.00286 -0.00070 -0.00069
O9 -0.00226 0.00116 0.00273
O10 -0.00081 0.00106 -0.00051
O11 0.00331 -0.00116 -0.00072
O12 0.00182 -0.00071 0.00103
O13 -0.00153 0.00005 -0.00070
O14 -0.36228 0.06172 -0.00743
O15 0.00115 -0.00147 0.00011
O16 0.00076 -0.00119 0.00071
O17 -0.05845 -0.00836 -0.01166
O18 0.00498 -0.00302 0.00357
O19 -0.00053 0.00061 -0.00159
O20 -0.00109 0.00006 -0.00001
O21 0.00272 -0.00058 0.00142
O22 0.00503 0.00089 -0.00066
O23 -0.00097 -0.00131 0.00029
O24 -0.00273 0.00634 -0.00214
O25 0.01106 0.00128 0.00221
O26 0.00262 -0.00090 -0.00039
O27 0.00025 -0.00209 0.00111
O28 -0.07063 -0.05422 0.02016
O29 0.00481 -0.00279 -0.00653
O30 0.00030 0.00023 0.00007
O31 -0.00051 -0.00398 -0.00163
O32 0.00482 -0.00088 -0.00089
O33 -0.00011 -0.00089 0.00090
O34 -0.00494 0.00116 -0.00042
O35 -0.00037 0.00037 -0.00055
O36 -0.00076 -0.00488 0.00020
Se1 -0.00171 0.00078 0.00064
Se2 0.00115 -0.00378 -0.00083
Se3 -0.00064 0.00044 -0.00033
Se4 0.01538 -0.00197 -0.00242
Se5 -0.00019 -0.00238 0.00210
Se6 -0.00559 0.00199 -0.00189
Se7 0.53083 -0.00299 0.00476
Se8 0.00098 -0.00052 0.00081
Se9 0.00311 0.00643 0.00160
Se10 -0.00095 0.00122 -0.00119
Se11 -0.00059 0.00142 0.00623
Se12 -0.01965 0.00521 0.00051
Sr1 -0.00215 0.00489 -0.00767
Sr2 0.00128 0.00754 0.00226
Sr3 0.00117 0.00004 0.00050
Sr4 -0.01651 -0.01189 0.01570
Ba1 -0.00249 -0.00261 0.00964
Ba2 -0.00010 0.00015 0.00076
Ba3 -0.00064 0.02140 0.00032
Ba4 -0.01238 -0.00690 -0.02409
Ba5 0.00019 0.00050 0.00027
Ba6 -0.01505 -0.01297 -0.00664
Pb1 -0.00061 0.00057 -0.00006
Pb2 -0.00205 -0.00051 -0.00025

Se7 moved by -0.00216 0.01484 -0.00003
O1 -0.00345 0.00527 0.00034
O2 0.00191 -0.00037 -0.00211
O3 -0.00359 0.00355 0.00412
O4 0.00006 0.00211 -0.00165
O5 -0.00003 0.00034 0.00001
O6 -0.00087 -0.00232 0.00205
O7 0.00225 0.00152 0.00118
O8 -0.00139 -0.00062 -0.00193
O9 -0.00157 0.00191 0.00546
O10 -0.00018 0.00093 -0.00032
O11 0.00284 0.00095 0.00092
O12 0.00094 -0.00076 0.00142
O13 -0.00084 -0.00075 -0.00138
O14 -0.13298 0.09185 -0.00267
O15 0.00024 -0.00188 0.00009
O16 0.00047 -0.00286 0.00067
O17 0.00582 0.11083 0.11131
O18 0.00346 -0.00157 0.00324
O19 -0.00069 0.00076 0.00442
O20 -0.00100 -0.00055 -0.00377
O21 0.00104 -0.00172 0.00265
O22 0.00099 0.00618 0.00103
O23 0.00499 -0.00578 0.00077
O24 -0.00453 -0.00739 0.00448
O25 0.00342 0.00479 0.00177
O26 0.00062 -0.00149 -0.00136
O27 0.00372 -0.00777 0.00098
O28 0.04793 0.32810 -0.13792
O29 0.00218 -0.00125 -0.00642
O30 0.00232 -0.00364 -0.00014
O31 -0.00176 -0.00697 -0.00095
O32 0.00034 0.00587 -0.00246
O33 0.00021 -0.00326 0.00065
O34 -0.00123 0.00045 -0.00494
O35 -0.00136 -0.00325 0.00006
O36 -0.00056 -0.00699 0.00153
Se1 -0.00131 -0.00010 -0.00159
Se2 0.00144 -0.00041 -0.00483
Se3 -0.00122 0.00048 -0.00090
Se4 0.00594 -0.00563 0.00868
Se5 -0.00370 0.01058 -0.00832
Se6 -0.00326 0.00189 -0.00326
Se7 0.08762 -0.55906 0.02771
Se8 -0.00010 -0.00024 0.00240
Se9 0.00348 0.01754 -0.00524
Se10 -0.00255 0.00764 -0.00214
Se11 0.00034 0.00047 0.00609
Se12 -0.00840 -0.01042 -0.00135
Sr1 -0.01272 0.00204 -0.01595
Sr2 -0.00545 0.02123 0.01751
Sr3 -0.00043 -0.00088 -0.00119
Sr4 0.00691 -0.01394 0.00468
Ba1 0.00026 -0.00433 -0.00270
Ba2 -0.00078 0.00224 0.00081
Ba3 -0.00810 0.02440 0.00189
Ba4 -0.00101 -0.01011 -0.01038
Ba5 0.00070 0.00227 -0.00023
Ba6 0.00919 0.00683 0.00478
Pb1 0.00192 0.00109 0.00029
Pb2 0.00151 0.00220 0.00212

Se7 moved by 0.00216 -0.01484 0.00003
O1 0.00092 -0.00585 0.00103
O2 -0.00179 0.00014 0.00103
O3 0.00216 0.00280 -0.00602
O4 -0.00035 -0.00074 0.00092
O5 -0.00041 0.00224 0.00168
O6 0.00113 -0.00063 -0.00105
O7 -0.00242 -0.00033 -0.00074
O8 0.00093 0.00132 0.00411
O9 0.00021 -0.00034 -0.00037
O10 0.00041 0.00031 -0.00057
O11 0.00090 -0.00269 -0.00201
O12 -0.00066 -0.00006 -0.00048
O13 -0.00109 0.00182 0.00142
O14 0.13863 -0.09108 0.00251
O15 -0.00008 0.00218 -0.00146
O16 -0.00041 0.00058 0.00155
O17 -0.00402 -0.11280 -0.11583
O18 -0.00360 0.00135 -0.00245
O19 -0.00014 -0.00039 -0.00407
O20 0.00200 0.00055 0.00338
O21 -0.00097 0.00153 0.00094
O22 -0.00151 -0.00592 -0.00078
O23 -0.00119 0.00397 -0.00128
O24 0.00450 0.00800 -0.00380
O25 -0.00650 -0.00311 0.00020
O26 -0.00167 0.00165 0.00164
O27 -0.00260 0.00805 -0.00119
O28 -0.04476 -0.31286 0.12643
O29 -0.00204 0.00190 0.00450
O30 -0.00192 0.00359 -0.00016
O31 0.00135 0.00671 -0.00140
O32 0.00022 -0.00648 0.00268
O33 -0.00058 0.00227 0.00004
O34 -0.00053 0.00050 0.00512
O35 0.00325 0.00293 -0.00192
O36 0.00113 0.00436 0.00008
Se1 -0.00009 0.00040 0.00194
Se2 -0.00120 -0.00480 0.00265
Se3 0.00322 -0.00099 -0.00284
Se4 -0.00308 0.00550 -0.01289
Se5 0.00066 -0.01077 0.00826
Se6 0.00151 -0.00167 -0.00033
Se7 -0.09667 0.54582 -0.01252
Se8 0.00086 -0.00167 -0.00195
Se9 -0.00356 -0.01434 0.00751
Se10 0.00005 -0.00801 0.00174
Se11 0.00210 -0.00184 -0.00347
Se12 0.00944 0.01035 -0.00194
Sr1 0.01227 -0.00269 0.01562
Sr2 0.00487 -0.02077 -0.01633
Sr3 0.00064 0.00001 0.00194
Sr4 -0.00618 0.01342 -0.00289
Ba1 0.00116 0.00681 0.00318
Ba2 -0.00022 -0.00384 -0.00078
Ba3 0.01020 -0.02236 -0.00247
Ba4 -0.00048 0.00838 0.00864
Ba5 0.00038 -0.00123 0.00149
Ba6 -0.01104 -0.00740 -0.00636
Pb1 -0.00058 0.00100 0.00063
Pb2 -0.00275 -0.00478 -0.00253

Se7 moved by -0.00063 -0.00457 0.01427
O1 -0.00134 -0.00610 -0.00054
O2 0.00608 -0.00460 -0.00425
O3 0.00213 0.00870 -0.01028
O4 0.00050 0.00042 -0.00158
O5 0.00049 -0.00075 -0.00301
O6 -0.00020 -0.00055 -0.00460
O7 -0.00117 0.00045 -0.00430
O8 -0.00179 -0.00245 -0.00477
O9 -0.00238 0.00145 -0.00839
O10 -0.00036 -0.00024 -0.00310
O11 0.00228 0.00016 -0.00525
O12 0.00093 0.00233 -0.00401
O13 -0.00015 -0.00049 -0.00123
O14 0.00804 -0.02128 0.05442
O15 -0.00030 0.00136 -0.00162
O16 0.00118 -0.00311 0.00219
O17 0.01366 0.08795 0.29430
O18 -0.00158 0.00226 0.00097
O19 -0.00035 0.00220 -0.00273
O20 -0.00218 -0.00479 -0.00088
O21 0.00038 0.00101 0.00373
O22 0.00106 -0.00355 0.00560
O23 0.00014 -0.00089 0.00000
O24 0.00240 0.00495 0.00364
O25 0.00042 -0.00018 0.00526
O26 -0.00014 0.00006 -0.00044
O27 -0.00281 0.00525 0.00207
O28 -0.04092 -0.23257 0.16368
O29 0.00022 -0.00037 0.00036
O30 -0.00184 0.00140 0.00030
O31 0.00119 0.00466 0.00197
O32 -0.00396 -0.00016 0.00843
O33 -0.00098 0.00168 -0.00019
O34 -0.00223 -0.00301 0.00204
O35 0.00438 0.00422 -0.00121
O36 0.00207 0.00390 -0.00073
Se1 -0.00148 -0.00231 0.00593
Se2 -0.00041 -0.00696 0.01080
Se3 -0.00327 0.00412 -0.00027
Se4 0.00206 0.01252 0.00653
Se5 -0.00075 -0.00715 0.00492
Se6 -0.00041 -0.00239 -0.00274
Se7 0.01685 0.17580 -0.55022
Se8 0.00014 0.00097 0.00253
Se9 -0.00533 -0.01600 0.00565
Se10 0.00035 -0.00435 0.00048
Se11 -0.00017 -0.00015 0.00193
Se12 0.00022 0.00347 -0.01806
Sr1 0.01494 -0.00900 0.02009
Sr2 -0.00017 0.01226 -0.01326
Sr3 0.00016 -0.00127 0.00403
Sr4 -0.01883 0.00223 0.00626
Ba1 -0.01295 -0.00925 0.02115
Ba2 -0.00040 0.00027 0.00475
Ba3 0.00336 -0.00283 -0.00562
Ba4 0.02381 -0.00073 0.01077
Ba5 0.00011 -0.00032 0.00408
Ba6 -0.00037 0.00170 -0.00526
Pb1 0.00214 0.00129 0.00581
Pb2 -0.00248 -0.00123 -0.00617

Se7 moved by 0.00063 0.00457 -0.01427
O1 -0.00128 0.00557 0.00171
O2 -0.00593 0.00430 0.00316
O3 -0.00357 -0.00237 0.00839
O4 -0.00079 0.00098 0.00084
O5 -0.00093 0.00332 0.00469
O6 0.00048 -0.00243 0.00557
O7 0.00100 0.00073 0.00474
O8 0.00134 0.00318 0.00695
O9 0.00099 0.00015 0.01337
O10 0.00058 0.00142 0.00219
O11 0.00147 -0.00186 0.00413
O12 -0.00064 -0.00314 0.00492
O13 -0.00176 0.00155 0.00128
O14 -0.01087 0.02357 -0.05401
O15 0.00047 -0.00105 0.00026
O16 -0.00113 0.00076 0.00007
O17 -0.01328 -0.07988 -0.28148
O18 0.00145 -0.00243 -0.00014
O19 -0.00049 -0.00177 0.00318
O20 0.00319 0.00475 0.00055
O21 -0.00029 -0.00118 -0.00010
O22 -0.00158 0.00380 -0.00532
O23 0.00368 -0.00092 -0.00047
O24 -0.00247 -0.00445 -0.00285
O25 -0.00340 0.00180 -0.00329
O26 -0.00092 0.00010 0.00072
O27 0.00387 -0.00493 -0.00231
O28 0.04196 0.24467 -0.16816
O29 -0.00006 0.00105 -0.00230
O30 0.00220 -0.00142 -0.00062
O31 -0.00155 -0.00487 -0.00437
O32 0.00477 -0.00053 -0.00817
O33 0.00061 -0.00269 0.00084
O34 0.00049 0.00408 -0.00194
O35 -0.00242 -0.00457 -0.00067
O36 -0.00147 -0.00648 0.00228
Se1 0.00008 0.00258 -0.00557
Se2 0.00064 0.00180 -0.01290
Se3 0.00523 -0.00457 -0.00348
Se4 0.00077 -0.01291 -0.01071
Se5 -0.00230 0.00699 -0.00515
Se6 -0.00133 0.00257 -0.00088
Se7 -0.01427 -0.19750 0.54037
Se8 0.00061 -0.00283 -0.00211
Se9 0.00512 0.01914 -0.00325
Se10 -0.00283 0.00393 -0.00081
Se11 0.00261 -0.00125 0.00073
Se12 0.00064 -0.00334 0.01490
Sr1 -0.01543 0.00855 -0.02045
Sr2 -0.00028 -0.01208 0.01402
Sr3 0.00004 0.00036 -0.00333
Sr4 0.01969 -0.00269 -0.00447
Ba1 0.01414 0.01154 -0.02039
Ba2 -0.00060 -0.00185 -0.00467
Ba3 -0.00147 0.00511 0.00504
Ba4 -0.02486 -0.00094 -0.01234
Ba5 0.00096 0.00138 -0.00277
Ba6 -0.00129 -0.00228 0.00375
Pb1 -0.00079 0.00079 -0.00491
Pb2 0.00119 -0.00131 0.00572

Se8 moved by 0.01500 -0.00002 -0.00001
O1 -0.00447 0.00052 0.00021
O2 -0.01232 -0.00136 -0.00193
O3 -0.00015 0.00495 -0.00062
O4 0.00391 0.00066 0.00183
O5 -0.00408 0.00133 0.00137
O6 0.00095 -0.00235 0.00004
O7 0.00003 0.00077 -0.00035
O8 -0.00585 0.00326 0.00601
O9 -0.00055 0.00434 0.00259
O10 0.07782 0.06471 -0.02109
O11 0.00239 -0.00206 -0.00089
O12 0.00054 0.00074 -0.00040
O13 0.35566 -0.07535 0.01713
O14 -0.00006 0.00111 0.00083
O15 0.00320 -0.00562 0.00184
O16 -0.00468 -0.00170 0.00204
O17 0.00227 -0.00107 -0.00427
O18 0.00360 0.00029 0.00010
O19 -0.00336 0.00058 0.00185
O20 0.05906 0.00914 0.01122
O21 0.00029 0.00013 0.00396
O22 -0.00093 0.00005 0.00068
O23 -0.00464 0.00258 -0.00392
O24 -0.00104 0.00215 -0.00017
O25 -0.00226 0.00129 0.00178
O26 0.00375 -0.00240 -0.00595
O27 -0.00089 0.00021 -0.00059
O28 0.00020 -0.00397 0.00244
O29 0.00248 0.00148 0.00077
O30 -0.00126 0.00022 0.00031
O31 0.00195 -0.00116 0.00000
O32 0.00021 -0.00002 0.00109
O33 -0.00180 -0.00158 0.00206
O34 -0.00165 0.00085 0.00159
O35 0.00230 -0.00040 0.00003
O36 0.00120 -0.00290 0.00226
Se1 -0.00185 -0.00068 0.00110
Se2 -0.00118 -0.00496 -0.00108
Se3 0.01967 -0.00533 -0.00335
Se4 0.00328 -0.00235 -0.00616
Se5 0.00355 -0.00215 -0.00095
Se6 -0.00325 0.00205 -0.00565
Se7 0.00022 0.00406 0.00061
Se8 -0.52972 0.01008 -0.00946
Se9 -0.00079 0.00313 -0.00014
Se10 -0.00029 -0.00102 -0.00117
Se11 -0.01265 0.00174 0.00111
Se12 0.00190 -0.00038 -0.00312
Sr1 0.00018 0.00002 0.00003
Sr2 0.01166 0.00616 0.02351
Sr3 0.00296 -0.02168 -0.00057
Sr4 0.00004 -0.00117 -0.00001
Ba1 0.00193 0.00074 0.00046
Ba2 0.01761 0.01189 -0.01667
Ba3 -0.00032 0.00051 -0.00050
Ba4 -0.00247 -0.00817 -0.00198
Ba5 0.00159 -0.00444 0.00679
Ba6 0.00008 -0.00024 -0.00071
Pb1 0.01285 0.01118 0.00551
Pb2 0.00314 0.00158 -0.01146

Se8 moved by -0.01500 0.00002 0.00001
O1 0.00195 -0.00110 0.00114
O2 0.01260 0.00118 0.00087
O3 -0.00129 0.00133 -0.00131
O4 -0.00422 0.00078 -0.00252
O5 0.00379 0.00120 0.00033
O6 -0.00075 -0.00058 0.00092
O7 -0.00019 0.00040 0.00079
O8 0.00542 -0.00259 -0.00392
O9 -0.00085 -0.00281 0.00244
O10 -0.07731 -0.06320 0.01997
O11 0.00137 0.00029 -0.00023
O12 -0.00022 -0.00155 0.00132
O13 -0.38939 0.08959 -0.01690
O14 -0.00103 0.00017 -0.00055
O15 -0.00305 0.00583 -0.00310
O16 0.00479 -0.00069 0.00028
O17 -0.00097 -0.00099 -0.00358
O18 -0.00375 -0.00052 0.00071
O19 0.00254 -0.00021 -0.00140
O20 -0.05847 -0.00849 -0.01028
O21 -0.00022 -0.00029 -0.00033
O22 0.00043 0.00022 -0.00043
O23 0.00857 -0.00447 0.00350
O24 0.00100 -0.00155 0.00088
O25 -0.00067 0.00028 0.00018
O26 -0.00476 0.00258 0.00622
O27 0.00198 0.00011 0.00038
O28 -0.00087 -0.00381 0.00190
O29 -0.00232 -0.00075 -0.00261
O30 0.00169 -0.00024 -0.00065
O31 -0.00236 0.00097 -0.00242
O32 0.00055 -0.00064 -0.00078
O33 0.00147 0.00061 -0.00144
O34 -0.00010 0.00016 -0.00149
O35 -0.00038 0.00008 -0.00190
O36 -0.00065 0.00031 -0.00069
Se1 0.00042 0.00098 -0.00073
Se2 0.00152 -0.00013 -0.00106
Se3 -0.01762 0.00487 -0.00042
Se4 -0.00045 0.00210 0.00204
Se5 -0.00667 0.00223 0.00065
Se6 0.00156 -0.00182 0.00199
Se7 0.00146 0.00523 0.00155
Se8 0.56263 -0.02612 0.00867
Se9 0.00067 0.00003 0.00252
Se10 -0.00224 0.00063 0.00084
Se11 0.01505 -0.00326 0.00124
Se12 -0.00116 0.00046 -0.00014
Sr1 -0.00051 -0.00063 -0.00023
Sr2 -0.01221 -0.00612 -0.02335
Sr3 -0.00274 0.02108 0.00134
Sr4 0.00065 0.00079 0.00171
Ba1 -0.00054 0.00156 0.00013
Ba2 -0.01883 -0.01373 0.01725
Ba3 0.00226 0.00158 -0.00008
Ba4 0.00105 0.00671 0.00057
Ba5 -0.00068 0.00547 -0.00554
Ba6 -0.00178 -0.00038 -0.00081
Pb1 -0.01148 -0.00890 -0.00453
Pb2 -0.00468 -0.00422 0.01109

Se8 moved by -0.00216 0.01484 -0.00003
O1 -0.00061 -0.00204 -0.00151
O2 0.00411 0.00405 -0.00019
O3 -0.00166 -0.00230 0.00011
O4 -0.00084 0.00029 -0.00677
O5 -0.00147 0.00723 -0.00162
O6 -0.00141 -0.00369 0.00139
O7 0.00022 -0.00252 -0.00034
O8 0.00124 -0.00046 -0.00469
O9 -0.00162 -0.00546 0.00226
O10 0.05661 0.28477 -0.09180
O11 0.00401 -0.00475 -0.00109
O12 0.00246 -0.00753 0.00157
O13 -0.15210 0.10258 -0.00562
O14 -0.00072 -0.00073 -0.00195
O15 -0.00594 -0.00693 0.00370
O16 0.00149 0.00439 0.00187
O17 -0.00107 -0.00166 -0.00785
O18 0.00472 -0.00655 0.00223
O19 0.00023 -0.00121 0.00117
O20 0.00995 0.09424 0.09360
O21 0.00002 0.00180 0.00819
O22 0.00082 -0.00198 -0.00036
O23 0.00688 -0.00296 0.00346
O24 0.00014 -0.00230 0.00150
O25 0.00000 0.00147 -0.00048
O26 -0.00290 0.00508 -0.00052
O27 0.00171 -0.00063 0.00113
O28 -0.00055 -0.00382 0.00190
O29 -0.00078 -0.00073 -0.00402
O30 0.00284 0.00237 0.00093
O31 -0.00154 0.00140 0.00040
O32 0.00043 -0.00135 -0.00066
O33 0.00272 0.00001 0.00150
O34 -0.00049 0.00232 -0.00080
O35 -0.00005 -0.00093 0.00088
O36 -0.00175 -0.00071 0.00438
Se1 -0.00186 0.00856 -0.00068
Se2 0.00266 0.00879 -0.00474
Se3 -0.00628 -0.00960 -0.00190
Se4 0.00097 0.00076 0.00289
Se5 -0.00441 0.00203 -0.00208
Se6 -0.00521 0.01404 -0.01585
Se7 0.00050 0.00540 0.00330
Se8 0.10259 -0.51025 0.00433
Se9 0.00097 0.00325 -0.00184
Se10 -0.00298 0.00014 -0.00221
Se11 0.00541 -0.00600 0.01232
Se12 -0.00132 0.00111 -0.00065
Sr1 0.00026 0.00167 -0.00042
Sr2 -0.00122 -0.01039 -0.00876
Sr3 -0.01128 0.02412 0.00365
Sr4 -0.00023 0.00282 0.00190
Ba1 0.00281 0.00542 0.00209
Ba2 0.00755 -0.01482 0.00220
Ba3 0.00002 0.00088 -0.00277
Ba4 -0.00736 0.02525 0.01728
Ba5 -0.01181 0.00264 -0.01506
Ba6 0.00019 -0.00021 -0.00096
Pb1 0.00915 0.00464 0.00672
Pb2 -0.00423 -0.01098 -0.00065

Se8 moved by 0.00216 -0.01484 0.00003
O1 -0.00195 0.00149 0.00287
O2 -0.00392 -0.00438 -0.00090
O3 0.00025 0.00865 -0.00206
O4 0.00056 0.00116 0.00597
O5 0.00122 -0.00468 0.00336
O6 0.00171 0.00070 -0.00043
O7 -0.00041 0.00368 0.00075
O8 -0.00173 0.00124 0.00690
O9 0.00027 0.00706 0.00271
O10 -0.06176 -0.30614 0.10386
O11 -0.00029 0.00303 -0.00004
O12 -0.00222 0.00674 -0.00069
O13 0.14234 -0.10042 0.00605
O14 -0.00031 0.00202 0.00228
O15 0.00606 0.00726 -0.00501
O16 -0.00145 -0.00670 0.00036
O17 0.00245 -0.00043 0.00003
O18 -0.00478 0.00636 -0.00140
O19 -0.00109 0.00162 -0.00069
O20 -0.00936 -0.09390 -0.09601
O21 0.00006 -0.00191 -0.00442
O22 -0.00138 0.00218 0.00064
O23 -0.00304 0.00119 -0.00395
O24 -0.00019 0.00297 -0.00080
O25 -0.00297 0.00007 0.00244
O26 0.00181 -0.00486 0.00081
O27 -0.00066 0.00097 -0.00139
O28 -0.00010 -0.00400 0.00243
O29 0.00092 0.00147 0.00217
O30 -0.00245 -0.00237 -0.00128
O31 0.00114 -0.00156 -0.00287
O32 0.00032 0.00067 0.00095
O33 -0.00311 -0.00102 -0.00084
O34 -0.00125 -0.00128 0.00095
O35 0.00200 0.00059 -0.00278
O36 0.00235 -0.00188 -0.00281
Se1 0.00047 -0.00829 0.00109
Se2 -0.00244 -0.01396 0.00271
Se3 0.00804 0.00923 -0.00178
Se4 0.00187 -0.00105 -0.00709
Se5 0.00139 -0.00208 0.00179
Se6 0.00345 -0.01352 0.01184
Se7 0.00115 0.00392 -0.00116
Se8 -0.08833 0.52939 -0.01509
Se9 -0.00111 -0.00007 0.00427
Se10 0.00048 -0.00058 0.00188
Se11 -0.00298 0.00443 -0.00970
Se12 0.00209 -0.00096 -0.00259
Sr1 -0.00058 -0.00227 0.00024
Sr2 0.00096 0.01055 0.00973
Sr3 0.01121 -0.02491 -0.00288
Sr4 0.00092 -0.00319 -0.00019
Ba1 -0.00144 -0.00303 -0.00151
Ba2 -0.00852 0.01336 -0.00226
Ba3 0.00185 0.00118 0.00215
Ba4 0.00619 -0.02733 -0.01915
Ba5 0.01294 -0.00155 0.01642
Ba6 -0.00185 -0.00041 -0.00058
Pb1 -0.00761 -0.00262 -0.00570
Pb2 0.00282 0.00822 0.00038

Se8 moved by -0.00063 -0.00457 0.01427
O1 -0.00066 -0.00035 0.00035
O2 0.00223 -0.00123 0.00387
O3 0.00060 0.00724 -0.00291
O4 -0.00109 -0.00267 0.00150
O5 -0.00320 0.00147 0.00864
O6 0.00210 0.00184 -0.00073
O7 -0.00074 0.00251 -0.00031
O8 0.00023 -0.00074 0.00213
O9 -0.00041 0.00457 0.00489
O10 -0.05027 -0.20413 0.12857
O11 0.00077 0.00027 0.00001
O12 -0.00185 0.00335 0.00209
O13 0.01772 -0.02416 0.05271
O14 0.00065 -0.00016 -0.00040
O15 0.00296 0.00255 0.00438
O16 0.00172 -0.00576 0.00691
O17 -0.00104 -0.00519 -0.00453
O18 -0.00283 0.00070 0.00055
O19 -0.00040 0.00097 0.00341
O20 0.02579 0.06832 0.26739
O21 -0.00046 0.00272 -0.00008
O22 0.00008 -0.00140 0.00091
O23 0.00080 0.00065 0.00113
O24 0.00019 0.00135 0.00026
O25 0.00445 -0.00461 -0.00156
O26 -0.00062 -0.00464 0.00079
O27 0.00179 0.00192 -0.00407
O28 -0.00069 -0.00456 0.00018
O29 -0.00107 -0.00277 -0.00672
O30 0.00365 0.00261 -0.00795
O31 -0.00216 0.00054 -0.01217
O32 0.00115 -0.00204 -0.00338
O33 -0.00140 -0.00071 -0.00568
O34 -0.00016 0.00012 -0.00185
O35 -0.00019 -0.00012 -0.00737
O36 0.00274 0.00455 -0.00771
Se1 0.00049 -0.00315 0.00016
Se2 -0.00265 -0.01414 0.00236
Se3 0.00133 0.00340 -0.01726
Se4 -0.00022 0.00033 -0.00126
Se5 -0.00183 -0.00242 -0.00193
Se6 0.00091 -0.00920 0.00368
Se7 0.00042 0.00646 0.00337
Se8 0.00928 0.17743 -0.49559
Se9 -0.00076 -0.00317 0.01235
Se10 -0.00345 -0.00085 0.00645
Se11 0.00147 0.01044 0.00953
Se12 -0.00423 0.00415 -0.00064
Sr1 -0.00061 -0.00073 0.00322
Sr2 0.02215 0.00185 0.00812
Sr3 0.00301 -0.00361 -0.00514
Sr4 0.00059 0.00174 0.00512
Ba1 -0.00126 -0.00036 -0.00391
Ba2 -0.02194 0.00014 0.00914
Ba3 0.00160 -0.00093 0.00381
Ba4 0.00076 0.00827 -0.01626
Ba5 0.01485 -0.00832 0.02194
Ba6 -0.00003 -0.00063 0.00338
Pb1 0.00119 0.00501 -0.00553
Pb2 -0.02145 -0.01470 0.03163

Se8 moved by 0.00063 0.00457 -0.01427
O1 -0.00190 -0.00020 0.00103
O2 -0.00212 0.00093 -0.00497
O3 -0.00202 -0.00091 0.00100
O4 0.00081 0.00402 -0.00216
O5 0.00271 0.00112 -0.00693
O6 -0.00185 -0.00480 0.00171
O7 0.00057 -0.00133 0.00078
O8 -0.00073 0.00148 0.00013
O9 -0.00096 -0.00297 0.00014
O10 0.04808 0.18935 -0.12386
O11 0.00297 -0.00201 -0.00112
O12 0.00213 -0.00417 -0.00116
O13 -0.01789 0.02419 -0.05278
O14 -0.00171 0.00146 0.00070
O15 -0.00278 -0.00207 -0.00585
O16 -0.00167 0.00345 -0.00470
O17 0.00242 0.00316 -0.00333
O18 0.00270 -0.00086 0.00022
O19 -0.00047 -0.00058 -0.00296
O20 -0.02437 -0.07732 -0.28940
O21 0.00052 -0.00293 0.00369
O22 -0.00061 0.00168 -0.00068
O23 0.00303 -0.00246 -0.00167
O24 -0.00024 -0.00070 0.00042
O25 -0.00747 0.00623 0.00352
O26 -0.00039 0.00483 -0.00029
O27 -0.00074 -0.00158 0.00384
O28 0.00004 -0.00320 0.00417
O29 0.00120 0.00347 0.00487
O30 -0.00332 -0.00267 0.00766
O31 0.00179 -0.00075 0.00987
O32 -0.00041 0.00138 0.00368
O33 0.00102 -0.00028 0.00636
O34 -0.00158 0.00088 0.00201
O35 0.00215 -0.00019 0.00553
O36 -0.00213 -0.00715 0.00929
Se1 -0.00190 0.00343 0.00018
Se2 0.00294 0.00899 -0.00451
Se3 0.00058 -0.00391 0.01346
Se4 0.00306 -0.00060 -0.00299
Se5 -0.00120 0.00241 0.00168
Se6 -0.00260 0.00962 -0.00733
Se7 0.00124 0.00280 -0.00122
Se8 -0.00818 -0.15357 0.51226
Se9 0.00063 0.00631 -0.01004
Se10 0.00097 0.00042 -0.00681
Se11 0.00099 -0.01175 -0.00697
Se12 0.00504 -0.00409 -0.00258
Sr1 0.00028 0.00011 -0.00344
Sr2 -0.02290 -0.00175 -0.00725
Sr3 -0.00280 0.00252 0.00588
Sr4 0.00009 -0.00214 -0.00345
Ba1 0.00264 0.00272 0.00451
Ba2 0.02079 -0.00168 -0.00916
Ba3 0.00029 0.00304 -0.00436
Ba4 -0.00210 -0.00995 0.01486
Ba5 -0.01368 0.00924 -0.02057
Ba6 -0.00164 0.00003 -0.00490
Pb1 0.00023 -0.00289 0.00644
Pb2 0.02045 0.01222 -0.03242

Se9 moved by 0.01500 -0.00002 -0.00001
O1 -0.00150 -0.00074 0.00006
O2 -0.00159 0.00064 -0.00030
O3 0.00396 0.00250 0.00056
O4 0.00044 0.00269 -0.00003
O5 -0.00173 0.00039 0.00207
O6 0.00454 -0.00367 -0.00638
O7 -0.00430 0.00310 0.00542
O8 -0.00033 0.00053 0.00037
O9 0.00159 0.00169 0.00364
O10 0.00104 -0.00049 0.00069
O11 -0.00100 0.00002 -0.00013
O12 -0.00057 -0.00038 0.00200
O13 0.00016 0.00022 0.00038
O14 0.00354 0.00092 -0.00012
O15 0.00087 -0.00099 -0.00120
O16 -0.00255 -0.00001 -0.00037
O17 0.00104 -0.00096 -0.00109
O18 0.00076 0.00015 0.00115
O19 -0.00076 0.00043 0.00126
O20 0.00357 0.00000 0.00081
O21 0.00182 -0.00101 0.00217
O22 -0.00133 0.00164 -0.00045
O23 0.00078 -0.00033 0.00095
O24 -0.00084 -0.00020 0.00111
O25 -0.00788 0.00317 -0.00260
O26 0.00035 -0.00056 -0.00047
O27 -0.00448 0.00036 0.00029
O28 0.00331 -0.01151 0.00583
O29 0.00028 0.00378 -0.00113
O30 -0.01235 -0.00013 -0.00193
O31 0.06287 0.00592 0.00319
O32 -0.00225 0.00002 0.00072
O33 -0.00397 0.00005 0.00033
O34 -0.00055 0.00202 -0.00102
O35 0.37450 -0.09215 0.01229
O36 0.07873 0.06683 -0.02005
Se1 0.00094 -0.00163 -0.00413
Se2 -0.01379 -0.00001 -0.00007
Se3 0.00173 -0.00201 -0.00205
Se4 0.00087 -0.00098 -0.00088
Se5 0.00036 -0.00019 -0.00183
Se6 -0.00171 0.00054 -0.00237
Se7 -0.00242 0.00767 -0.00353
Se8 -0.00036 0.00002 -0.00025
Se9 -0.55569 0.02469 -0.00856
Se10 0.01936 -0.00695 -0.00076
Se11 0.00013 -0.00336 0.00167
Se12 0.00543 -0.00132 -0.00217
Sr1 0.01166 0.00957 0.00535
Sr2 0.00335 0.00288 -0.00960
Sr3 -0.00044 -0.00105 -0.00031
Sr4 0.00276 -0.02006 -0.00015
Ba1 0.00196 0.00139 0.00028
Ba2 0.00051 -0.00616 0.00664
Ba3 -0.00105 -0.00620 -0.00179
Ba4 -0.00216 -0.00147 -0.00119
Ba5 0.01832 0.01274 -0.01525
Ba6 0.00059 -0.00089 -0.00066
Pb1 0.00138 0.00123 0.00093
Pb2 0.01208 0.00762 0.03263

Se9 moved by -0.01500 0.00002 0.00001
O1 -0.00104 0.00021 0.00133
O2 0.00171 -0.00092 -0.00080
O3 -0.00534 0.00379 -0.00253
O4 -0.00069 -0.00122 -0.00070
O5 0.00126 0.00215 -0.00037
O6 -0.00435 0.00072 0.00738
O7 0.00410 -0.00186 -0.00487
O8 -0.00014 0.00020 0.00183
O9 -0.00299 -0.00011 0.00135
O10 -0.00079 0.00167 -0.00160
O11 0.00470 -0.00172 -0.00096
O12 0.00085 -0.00042 -0.00106
O13 -0.00206 0.00083 -0.00033
O14 -0.00462 0.00044 0.00041
O15 -0.00069 0.00129 -0.00017
O16 0.00258 -0.00232 0.00260
O17 0.00031 -0.00111 -0.00677
O18 -0.00088 -0.00030 -0.00033
O19 -0.00010 -0.00003 -0.00082
O20 -0.00248 -0.00004 -0.00114
O21 -0.00169 0.00084 0.00146
O22 0.00081 -0.00133 0.00067
O23 0.00299 -0.00148 -0.00144
O24 0.00076 0.00085 -0.00043
O25 0.00480 -0.00154 0.00451
O26 -0.00137 0.00070 0.00076
O27 0.00549 -0.00001 -0.00055
O28 -0.00398 0.00383 -0.00160
O29 -0.00013 -0.00300 -0.00074
O30 0.01267 0.00003 0.00156
O31 -0.06262 -0.00678 -0.00704
O32 0.00299 -0.00066 -0.00042
O33 0.00344 -0.00101 0.00030
O34 -0.00124 -0.00102 0.00116
O35 -0.34177 0.07862 -0.01416
O36 -0.07851 -0.06966 0.02180
Se1 -0.00233 0.00186 0.00440
Se2 0.01409 -0.00508 -0.00176
Se3 0.00027 0.00152 -0.00169
Se4 0.00198 0.00069 -0.00334
Se5 -0.00338 0.00019 0.00158
Se6 -0.00003 -0.00038 -0.00124
Se7 0.00407 0.00156 0.00573
Se8 0.00110 -0.00187 0.00068
Se9 0.52452 -0.00742 0.01199
Se10 -0.02202 0.00658 0.00044
Se11 0.00221 0.00183 0.00097
Se12 -0.00460 0.00134 -0.00105
Sr1 -0.01204 -0.01037 -0.00565
Sr2 -0.00364 -0.00267 0.01037
Sr3 0.00063 0.00017 0.00102
Sr4 -0.00209 0.01941 0.00180
Ba1 -0.00058 0.00094 0.00031
Ba2 -0.00135 0.00458 -0.00652
Ba3 0.00308 0.00804 0.00114
Ba4 0.00082 -0.00027 -0.00029
Ba5 -0.01704 -0.01145 0.01607
Ba6 -0.00229 0.00031 -0.00087
Pb1 -0.00003 0.00086 -0.00003
Pb2 -0.01337 -0.01001 -0.03236

Se9 moved by -0.00216 0.01484 -0.00003
O1 0.00042 -0.00383 0.00008
O2 0.00156 0.00121 0.00200
O3 -0.00127 0.00318 -0.00754
O4 -0.00108 -0.00501 0.00066
O5 0.00254 0.00162 0.00303
O6 -0.00233 0.00334 -0.00010
O7 0.00193 -0.00023 -0.00513
O8 0.00016 -0.00254 0.00091
O9 -0.00134 -0.00015 -0.00033
O10 -0.00202 0.00073 0.00374
O11 0.00305 -0.00268 -0.00184
O12 0.00044 0.00091 -0.00002
O13 -0.00232 -0.00011 0.00172
O14 0.00446 -0.00570 0.00166
O15 -0.00037 0.00127 -0.00014
O16 0.00169 -0.00260 0.00350
O17 0.00085 -0.00039 0.00183
O18 -0.00062 -0.00136 -0.00170
O19 -0.00037 -0.00077 -0.00018
O20 -0.00151 0.00096 0.00232
O21 -0.00218 0.00070 -0.00244
O22 -0.00025 -0.00229 0.00106
O23 0.00401 -0.00079 -0.00186
O24 0.00128 -0.00165 -0.00015
O25 0.00283 0.00007 0.00437
O26 -0.00248 -0.00247 0.00135
O27 0.00045 0.00686 0.00053
O28 -0.00524 -0.01140 0.00630
O29 -0.00099 -0.00582 -0.00103
O30 0.00468 0.00395 0.00006
O31 0.00267 0.09133 0.09642
O32 0.00069 -0.00178 0.00053
O33 -0.00230 0.00562 -0.00257
O34 0.00140 -0.00662 0.00115
O35 -0.13913 0.10308 -0.00203
O36 0.06600 0.30838 -0.10144
Se1 -0.00163 0.00125 0.00439
Se2 0.00400 -0.00817 0.01036
Se3 0.00038 0.00060 -0.00499
Se4 0.00067 0.00832 -0.00318
Se5 -0.00398 0.00057 0.00068
Se6 -0.00096 -0.00019 0.00022
Se7 -0.00355 0.01924 -0.01169
Se8 0.00202 0.00081 -0.00404
Se9 0.08552 -0.53133 0.01524
Se10 -0.00909 -0.01074 -0.00009
Se11 0.00388 0.01111 -0.00260
Se12 -0.00159 0.00213 -0.00298
Sr1 0.00802 0.00303 0.00568
Sr2 -0.00048 -0.00571 -0.00257
Sr3 -0.00034 0.00226 0.00114
Sr4 -0.01033 0.02229 0.00445
Ba1 0.00170 0.00174 -0.00027
Ba2 -0.01328 0.00144 -0.01656
Ba3 -0.00592 0.02719 0.01838
Ba4 -0.00168 -0.00075 -0.00326
Ba5 0.00961 -0.01261 0.00169
Ba6 0.00122 0.00381 0.00135
Pb1 0.00107 0.00335 -0.00065
Pb2 -0.00056 -0.01468 -0.01542

Se9 moved by 0.00216 -0.01484 0.00003
O1 -0.00293 0.00329 0.00133
O2 -0.00138 -0.00153 -0.00308
O3 -0.00014 0.00311 0.00568
O4 0.00079 0.00641 -0.00136
O5 -0.00296 0.00095 -0.00135
O6 0.00262 -0.00634 0.00109
O7 -0.00211 0.00136 0.00556
O8 -0.00061 0.00328 0.00132
O9 -0.00004 0.00173 0.00536
O10 0.00222 0.00043 -0.00463
O11 0.00070 0.00095 0.00074
O12 -0.00016 -0.00172 0.00091
O13 0.00039 0.00118 -0.00164
O14 -0.00561 0.00704 -0.00140
O15 0.00054 -0.00091 -0.00120
O16 -0.00161 0.00022 -0.00117
O17 0.00051 -0.00171 -0.00982
O18 0.00045 0.00120 0.00247
O19 -0.00047 0.00118 0.00064
O20 0.00253 -0.00104 -0.00257
O21 0.00223 -0.00083 0.00602
O22 -0.00026 0.00254 -0.00083
O23 -0.00021 -0.00097 0.00138
O24 -0.00130 0.00237 0.00081
O25 -0.00582 0.00143 -0.00240
O26 0.00137 0.00266 -0.00105
O27 0.00061 -0.00657 -0.00076
O28 0.00461 0.00361 -0.00200
O29 0.00110 0.00652 -0.00078
O30 -0.00435 -0.00392 -0.00039
O31 -0.00248 -0.09200 -0.09704
O32 0.00008 0.00109 -0.00025
O33 0.00176 -0.00661 0.00316
O34 -0.00310 0.00762 -0.00099
O35 0.14908 -0.10470 -0.00011
O36 -0.05971 -0.28820 0.09009
Se1 0.00023 -0.00096 -0.00403
Se2 -0.00375 0.00313 -0.01253
Se3 0.00160 -0.00100 0.00122
Se4 0.00215 -0.00860 -0.00108
Se5 0.00094 -0.00064 -0.00094
Se6 -0.00074 0.00032 -0.00380
Se7 0.00526 -0.01032 0.01422
Se8 -0.00126 -0.00268 0.00439
Se9 -0.09960 0.51366 -0.00147
Se10 0.00683 0.01022 -0.00031
Se11 -0.00143 -0.01255 0.00511
Se12 0.00232 -0.00199 -0.00024
Sr1 -0.00854 -0.00359 -0.00599
Sr2 0.00009 0.00603 0.00326
Sr3 0.00053 -0.00316 -0.00045
Sr4 0.01128 -0.02278 -0.00281
Ba1 -0.00036 0.00059 0.00088
Ba2 0.01223 -0.00307 0.01657
Ba3 0.00769 -0.02475 -0.01858
Ba4 0.00041 -0.00094 0.00180
Ba5 -0.00855 0.01354 -0.00028
Ba6 -0.00290 -0.00448 -0.00286
Pb1 0.00028 -0.00127 0.00150
Pb2 -0.00102 0.01220 0.01467

Se9 moved by -0.00063 -0.00457 0.01427
O1 -0.00271 0.00096 0.00119
O2 -0.00017 0.00123 -0.00571
O3 -0.00175 -0.00019 0.00152
O4 0.00126 0.00486 -0.00190
O5 -0.00157 0.00159 -0.00509
O6 0.00066 -0.00580 0.00144
O7 0.00020 -0.00048 0.00160
O8 -0.00117 0.00235 0.00082
O9 -0.00185 -0.00252 -0.00335
O10 0.00257 0.00601 -0.00869
O11 0.00231 -0.00113 -0.00099
O12 0.00072 -0.00089 -0.00130
O13 -0.00025 0.00115 -0.00478
O14 -0.00324 0.00187 0.00011
O15 -0.00032 -0.00016 -0.00304
O16 -0.00085 0.00278 -0.00564
O17 0.00063 0.00129 -0.00689
O18 0.00113 -0.00076 -0.00029
O19 0.00043 -0.00136 -0.00415
O20 -0.00171 -0.00011 -0.01196
O21 -0.00147 -0.00410 0.00088
O22 -0.00018 0.00141 -0.00047
O23 0.00707 -0.00562 -0.00305
O24 0.00009 -0.00117 0.00072
O25 -0.00254 0.00362 0.00241
O26 0.00200 0.00377 -0.00117
O27 0.00283 -0.00464 0.00668
O28 0.00243 -0.00025 0.00737
O29 0.00037 0.00427 0.00167
O30 0.00169 -0.00192 0.00529
O31 0.00571 0.07444 0.31374
O32 0.00078 0.00076 0.00235
O33 -0.00300 0.00013 0.00895
O34 -0.00295 0.00418 0.00182
O35 0.02147 -0.02372 0.05281
O36 -0.04852 -0.19157 0.12502
Se1 -0.00225 0.00062 0.00083
Se2 0.00058 0.00931 0.00733
Se3 0.00034 -0.00370 0.00532
Se4 0.00286 -0.00352 -0.00234
Se5 -0.00483 0.00408 0.00181
Se6 -0.00143 0.00171 0.00107
Se7 0.00206 -0.00650 0.00795
Se8 -0.00133 -0.00463 0.01171
Se9 0.00784 0.15357 -0.53759
Se10 -0.00102 0.00437 -0.01705
Se11 -0.00183 -0.01246 0.00429
Se12 0.00115 -0.00286 -0.00228
Sr1 0.00062 0.00301 -0.00516
Sr2 -0.01415 -0.00795 0.02158
Sr3 0.00024 0.00118 0.00437
Sr4 0.00296 -0.00365 -0.00493
Ba1 0.00155 0.00122 0.00454
Ba2 0.01370 -0.00953 0.02021
Ba3 0.00233 0.01045 -0.01546
Ba4 -0.00019 -0.00276 0.00374
Ba5 -0.02060 0.00161 0.00891
Ba6 -0.00281 -0.00177 -0.00489
Pb1 0.00004 0.00012 0.00457
Pb2 0.03405 -0.00217 0.01353

Se9 moved by 0.00063 0.00457 -0.01427
O1 0.00018 -0.00150 0.00019
O2 0.00034 -0.00150 0.00461
O3 0.00033 0.00660 -0.00351
O4 -0.00152 -0.00343 0.00116
O5 0.00115 0.00097 0.00675
O6 -0.00048 0.00281 -0.00068
O7 -0.00035 0.00164 -0.00122
O8 0.00071 -0.00164 0.00136
O9 0.00048 0.00414 0.00837
O10 -0.00236 -0.00483 0.00779
O11 0.00144 -0.00059 -0.00012
O12 -0.00044 0.00011 0.00220
O13 -0.00166 -0.00011 0.00481
O14 0.00216 -0.00055 0.00020
O15 0.00047 0.00047 0.00168
O16 0.00090 -0.00513 0.00789
O17 0.00074 -0.00329 -0.00097
O18 -0.00127 0.00060 0.00109
O19 -0.00127 0.00176 0.00459
O20 0.00266 0.00005 0.01152
O21 0.00153 0.00393 0.00275
O22 -0.00034 -0.00115 0.00072
O23 -0.00321 0.00377 0.00256
O24 -0.00014 0.00181 -0.00002
O25 -0.00045 -0.00203 -0.00038
O26 -0.00305 -0.00360 0.00144
O27 -0.00176 0.00494 -0.00686
O28 -0.00310 -0.00764 -0.00291
O29 -0.00023 -0.00355 -0.00354
O30 -0.00128 0.00188 -0.00559
O31 -0.00720 -0.06535 -0.29250
O32 0.00000 -0.00142 -0.00203
O33 0.00270 -0.00116 -0.00831
O34 0.00120 -0.00316 -0.00169
O35 -0.02107 0.02440 -0.05459
O36 0.05165 0.20490 -0.12895
Se1 0.00084 -0.00036 -0.00044
Se2 -0.00036 -0.01463 -0.00942
Se3 0.00163 0.00324 -0.00905
Se4 -0.00002 0.00323 -0.00186
Se5 0.00175 -0.00405 -0.00208
Se6 -0.00028 -0.00154 -0.00467
Se7 -0.00043 0.01550 -0.00573
Se8 0.00208 0.00281 -0.01123
Se9 -0.00804 -0.17636 0.52175
Se10 -0.00142 -0.00471 0.01676
Se11 0.00421 0.01099 -0.00165
Se12 -0.00039 0.00295 -0.00097
Sr1 -0.00102 -0.00365 0.00492
Sr2 0.01348 0.00805 -0.02052
Sr3 -0.00005 -0.00206 -0.00364
Sr4 -0.00229 0.00345 0.00659
Ba1 -0.00020 0.00111 -0.00396
Ba2 -0.01478 0.00808 -0.02022
Ba3 -0.00039 -0.00839 0.01479
Ba4 -0.00110 0.00101 -0.00525
Ba5 0.02181 -0.00060 -0.00753
Ba6 0.00112 0.00113 0.00336
Pb1 0.00131 0.00199 -0.00366
Pb2 -0.03493 -0.00031 -0.01412

Se10 moved by 0.01500 -0.00002 -0.00001
O1 0.00146 0.00003 0.00046
O2 0.00130 -0.00045 -0.00024
O3 -0.00141 0.00315 -0.00044
O4 -0.00108 0.00200 -0.00086
O5 0.00144 0.00097 0.00075
O6 -0.00107 -0.00100 0.00174
O7 0.00154 0.00054 0.00006
O8 0.00009 -0.00006 0.00294
O9 -0.00094 0.00113 0.00345
O10 -0.00154 0.00041 -0.00018
O11 0.00241 -0.00033 0.00017
O12 0.00108 -0.00076 0.00062
O13 -0.00295 0.00123 0.00050
O14 -0.00075 0.00037 -0.00016
O15 -0.00030 0.00054 0.00096
O16 0.00169 -0.00201 0.00135
O17 0.00047 -0.00079 -0.00465
O18 -0.00281 0.00069 0.00058
O19 0.00209 0.00113 0.00144
O20 -0.00337 -0.00218 0.00479
O21 -0.00393 0.00198 0.00640
O22 0.00110 0.00377 0.00065
O23 0.00620 -0.00342 -0.00679
O24 0.00384 -0.00045 0.00111
O25 0.00097 -0.00101 0.00021
O26 -0.00508 0.00280 -0.00266
O27 0.06809 0.04867 -0.01411
O28 -0.00007 -0.00166 0.00077
O29 -0.00248 0.00064 -0.00042
O30 0.35725 -0.06753 0.01004
O31 -0.00616 0.00073 -0.00190
O32 0.00113 0.00376 0.00044
O33 0.05865 0.00842 0.01122
O34 0.00182 -0.00554 0.00254
O35 -0.01090 -0.00056 -0.00271
O36 -0.00485 -0.00200 0.00138
Se1 -0.00137 -0.00032 -0.00045
Se2 0.00192 -0.00325 -0.00265
Se3 -0.00015 0.00083 -0.00230
Se4 0.00039 0.00239 -0.00451
Se5 -0.01539 0.00217 0.00006
Se6 0.00075 -0.00194 -0.00568
Se7 0.00053 0.00328 0.00231
Se8 0.00134 -0.00253 -0.00256
Se9 0.02069 -0.00345 0.00070
Se10 -0.52680 0.01191 -0.01159
Se11 0.00557 -0.00221 0.00113
Se12 -0.00410 -0.00501 -0.00196
Sr1 -0.00187 -0.00825 -0.00240
Sr2 0.00249 -0.00504 0.00833
Sr3 0.00111 -0.00038 0.00065
Sr4 0.00150 -0.00073 0.00088
Ba1 0.00036 0.00033 -0.00039
Ba2 0.00301 0.00321 -0.00982
Ba3 0.01538 0.01412 0.00587
Ba4 -0.00046 -0.00022 -0.00035
Ba5 0.01251 0.00610 0.02346
Ba6 0.00115 -0.01970 -0.00153
Pb1 -0.00088 0.00032 0.00005
Pb2 0.01937 0.01517 -0.01668

Se10 moved by -0.01500 0.00002 0.00001
O1 -0.00399 -0.00063 0.00093
O2 -0.00116 0.00018 -0.00085
O3 0.00003 0.00322 -0.00149
O4 0.00079 -0.00065 0.00016
O5 -0.00192 0.00160 0.00091
O6 0.00142 -0.00196 -0.00076
O7 -0.00178 0.00064 0.00039
O8 -0.00055 0.00079 -0.00076
O9 -0.00042 0.00048 0.00158
O10 0.00180 0.00078 -0.00071
O11 0.00130 -0.00140 -0.00130
O12 -0.00083 -0.00004 0.00028
O13 0.00108 -0.00017 -0.00046
O14 -0.00030 0.00091 0.00045
O15 0.00046 -0.00023 -0.00235
O16 -0.00171 -0.00032 0.00090
O17 0.00090 -0.00128 -0.00321
O18 0.00268 -0.00087 0.00020
O19 -0.00291 -0.00071 -0.00094
O20 0.00444 0.00218 -0.00521
O21 0.00401 -0.00219 -0.00285
O22 -0.00169 -0.00361 -0.00040
O23 -0.00229 0.00161 0.00630
O24 -0.00389 0.00117 -0.00038
O25 -0.00408 0.00265 0.00176
O26 0.00404 -0.00268 0.00299
O27 -0.06694 -0.04712 0.01319
O28 -0.00052 -0.00610 0.00356
O29 0.00263 0.00005 -0.00145
O30 -0.38934 0.07988 -0.00942
O31 0.00591 -0.00096 -0.00046
O32 -0.00043 -0.00451 -0.00014
O33 -0.05959 -0.00867 -0.00916
O34 -0.00356 0.00652 -0.00235
O35 0.01290 0.00029 0.00082
O36 0.00549 -0.00065 0.00024
Se1 0.00001 0.00061 0.00081
Se2 -0.00172 -0.00197 0.00051
Se3 0.00215 -0.00132 -0.00144
Se4 0.00246 -0.00264 0.00029
Se5 0.01230 -0.00228 -0.00060
Se6 -0.00247 0.00215 0.00215
Se7 0.00111 0.00601 -0.00014
Se8 -0.00060 0.00070 0.00303
Se9 -0.02069 0.00659 0.00165
Se10 0.55720 -0.02688 0.00967
Se11 -0.00316 0.00087 0.00146
Se12 0.00507 0.00527 -0.00131
Sr1 0.00143 0.00787 0.00229
Sr2 -0.00310 0.00519 -0.00758
Sr3 -0.00095 -0.00050 0.00006
Sr4 -0.00079 0.00030 0.00081
Ba1 0.00099 0.00202 0.00098
Ba2 -0.00418 -0.00486 0.00993
Ba3 -0.01339 -0.01178 -0.00630
Ba4 -0.00084 -0.00151 -0.00117
Ba5 -0.01150 -0.00514 -0.02273
Ba6 -0.00276 0.01929 0.00004
Pb1 0.00228 0.00180 0.00083
Pb2 -0.02081 -0.01797 0.01671

Se10 moved by -0.00216 0.01484 -0.00003
O1 0.00229 -0.00530 0.00193
O2 -0.00115 -0.00078 0.00092
O3 -0.00015 0.00121 -0.00112
O4 -0.00004 -0.00127 0.00047
O5 -0.00125 0.00244 0.00322
O6 0.00220 -0.00169 -0.00128
O7 -0.00166 -0.00005 -0.00368
O8 -0.00013 0.00075 0.00512
O9 -0.00051 -0.00016 0.00170
O10 0.00097 0.00052 -0.00002
O11 0.00207 -0.00230 -0.00212
O12 -0.00009 0.00004 0.00041
O13 0.00069 0.00182 0.00133
O14 0.00164 -0.00278 0.00010
O15 0.00037 0.00074 -0.00140
O16 -0.00356 -0.00053 0.00497
O17 0.00118 -0.00368 -0.00355
O18 0.00078 -0.00147 -0.00092
O19 -0.00130 -0.00095 -0.00269
O20 0.00450 0.00157 -0.00175
O21 0.00147 0.00031 -0.00254
O22 -0.00143 -0.00533 0.00086
O23 -0.00029 0.00448 -0.00051
O24 -0.00037 0.00012 -0.00469
O25 -0.00482 0.00050 0.00308
O26 0.00260 -0.00134 0.00266
O27 0.03846 0.31198 -0.11572
O28 0.00281 -0.01170 0.00332
O29 0.00088 -0.00098 -0.00023
O30 -0.13627 0.09395 -0.00222
O31 -0.00022 0.00559 -0.00381
O32 -0.00112 -0.00716 0.00082
O33 0.00572 0.10579 0.10610
O34 -0.00535 -0.00710 0.00397
O35 0.00649 0.00338 0.00007
O36 0.00138 0.00524 0.00162
Se1 -0.00127 0.00077 0.00245
Se2 -0.00225 -0.00165 -0.00008
Se3 0.00247 0.00120 -0.00485
Se4 -0.00100 0.01106 -0.01051
Se5 0.00292 -0.00524 0.00989
Se6 -0.00148 0.00142 0.00159
Se7 -0.00055 0.01243 -0.00099
Se8 -0.00057 -0.00048 -0.00003
Se9 -0.00987 -0.00907 0.00205
Se10 0.10009 -0.54217 0.00926
Se11 -0.00091 0.00089 -0.00001
Se12 0.00558 0.01555 -0.00823
Sr1 -0.00539 0.02289 0.01800
Sr2 -0.01220 0.00204 -0.01617
Sr3 0.00096 -0.00011 0.00037
Sr4 0.00183 0.00298 0.00254
Ba1 0.00031 0.00408 0.00109
Ba2 -0.00092 -0.00645 -0.00274
Ba3 0.01174 0.00810 0.00566
Ba4 -0.00043 0.00038 -0.00161
Ba5 0.00022 -0.00867 -0.00831
Ba6 -0.01016 0.02238 0.00164
Pb1 -0.00038 0.00098 -0.00122
Pb2 0.00444 -0.01918 0.00578

Se10 moved by 0.00216 -0.01484 0.00003
O1 -0.00478 0.00474 -0.00051
O2 0.00131 0.00049 -0.00204
O3 -0.00127 0.00510 -0.00079
O4 -0.00025 0.00266 -0.00118
O5 0.00081 0.00015 -0.00160
O6 -0.00190 -0.00132 0.00224
O7 0.00150 0.00119 0.00418
O8 -0.00032 0.00000 -0.00284
O9 -0.00086 0.00174 0.00332
O10 -0.00075 0.00068 -0.00091
O11 0.00169 0.00057 0.00104
O12 0.00036 -0.00089 0.00048
O13 -0.00262 -0.00074 -0.00128
O14 -0.00273 0.00409 0.00018
O15 -0.00021 -0.00042 0.00006
O16 0.00364 -0.00180 -0.00273
O17 0.00017 0.00162 -0.00434
O18 -0.00095 0.00132 0.00171
O19 0.00047 0.00137 0.00315
O20 -0.00352 -0.00164 0.00146
O21 -0.00141 -0.00043 0.00620
O22 0.00092 0.00560 -0.00065
O23 0.00411 -0.00627 0.00002
O24 0.00034 0.00059 0.00533
O25 0.00186 0.00103 -0.00114
O26 -0.00368 0.00156 -0.00237
O27 -0.04064 -0.33617 0.13101
O28 -0.00353 0.00397 0.00100
O29 -0.00075 0.00170 -0.00161
O30 0.12957 -0.09330 0.00247
O31 0.00000 -0.00585 0.00150
O32 0.00190 0.00654 -0.00058
O33 -0.00652 -0.10676 -0.10822
O34 0.00358 0.00814 -0.00382
O35 -0.00450 -0.00377 -0.00194
O36 -0.00081 -0.00783 -0.00005
Se1 -0.00013 -0.00045 -0.00212
Se2 0.00247 -0.00352 -0.00203
Se3 -0.00050 -0.00165 0.00117
Se4 0.00382 -0.01112 0.00609
Se5 -0.00601 0.00510 -0.01015
Se6 -0.00022 -0.00126 -0.00520
Se7 0.00221 -0.00320 0.00321
Se8 0.00133 -0.00143 0.00043
Se9 0.00950 0.01238 0.00034
Se10 -0.09217 0.56554 -0.02286
Se11 0.00339 -0.00233 0.00260
Se12 -0.00486 -0.01548 0.00511
Sr1 0.00520 -0.02388 -0.01865
Sr2 0.01187 -0.00185 0.01710
Sr3 -0.00076 -0.00077 0.00033
Sr4 -0.00116 -0.00333 -0.00087
Ba1 0.00105 -0.00173 -0.00047
Ba2 -0.00014 0.00472 0.00292
Ba3 -0.00965 -0.00606 -0.00615
Ba4 -0.00088 -0.00208 0.00014
Ba5 0.00103 0.00971 0.00982
Ba6 0.00829 -0.02294 -0.00313
Pb1 0.00170 0.00110 0.00207
Pb2 -0.00563 0.01688 -0.00645

Se10 moved by -0.00063 -0.00457 0.01427
O1 -0.00346 -0.00019 0.00053
O2 -0.00009 0.00066 -0.00559
O3 -0.00008 0.00182 -0.00012
O4 0.00001 0.00116 -0.00072
O5 -0.00189 0.00215 -0.00988
O6 0.00600 -0.00572 -0.00281
O7 -0.00221 -0.00390 -0.00101
O8 -0.00086 0.00221 -0.00120
O9 0.00001 -0.00110 -0.00137
O10 0.00092 0.00335 -0.00512
O11 0.00298 -0.00199 -0.00162
O12 -0.00032 -0.00117 -0.00228
O13 -0.00036 0.00162 -0.00481
O14 -0.00211 0.00209 0.00044
O15 0.00035 0.00024 -0.00261
O16 0.00342 0.00376 -0.00691
O17 -0.00006 0.00108 -0.00451
O18 0.00011 -0.00021 -0.00029
O19 -0.00088 -0.00241 -0.00608
O20 -0.00032 0.00021 -0.00559
O21 0.00025 -0.00178 0.00248
O22 0.00140 0.00505 -0.00154
O23 0.00294 -0.00634 -0.00034
O24 -0.00104 -0.00290 0.00197
O25 0.00139 0.00327 -0.00032
O26 -0.00132 0.00229 0.00051
O27 -0.03355 -0.24169 0.15807
O28 -0.00342 0.00093 0.00440
O29 0.00046 0.00136 0.00124
O30 0.00740 -0.02143 0.05129
O31 -0.00320 0.00005 0.00757
O32 0.00127 0.00441 0.00284
O33 0.01641 0.07639 0.28051
O34 0.00145 0.00502 0.00350
O35 0.00219 -0.00080 0.00386
O36 0.00124 -0.00538 0.00658
Se1 -0.00118 0.00227 0.00301
Se2 -0.00402 0.00106 0.00043
Se3 0.00015 -0.00410 0.00943
Se4 0.00258 -0.00735 0.00245
Se5 -0.00174 0.01204 0.00836
Se6 -0.00221 0.00028 -0.00033
Se7 0.00223 0.00062 0.00175
Se8 -0.00036 -0.00304 0.00643
Se9 0.00051 0.00529 -0.01600
Se10 0.00471 0.19634 -0.52593
Se11 0.00136 -0.00235 0.00000
Se12 -0.00502 -0.01645 0.00338
Sr1 -0.00022 0.01169 -0.01531
Sr2 0.01350 -0.00832 0.02097
Sr3 0.00098 0.00017 0.00405
Sr4 -0.00093 -0.00081 -0.00347
Ba1 0.00080 0.00230 0.00501
Ba2 -0.01470 -0.01148 0.02085
Ba3 0.00145 0.00354 -0.00465
Ba4 -0.00101 -0.00177 0.00281
Ba5 0.02515 0.00046 0.01161
Ba6 0.00154 -0.00408 -0.00592
Pb1 0.00074 -0.00026 0.00531
Pb2 -0.01936 0.00183 0.00470

Se10 moved by 0.00063 0.00457 -0.01427
O1 0.00094 -0.00036 0.00084
O2 0.00024 -0.00091 0.00450
O3 -0.00132 0.00456 -0.00183
O4 -0.00030 0.00022 0.00000
O5 0.00148 0.00041 0.01162
O6 -0.00574 0.00279 0.00379
O7 0.00204 0.00510 0.00146
O8 0.00041 -0.00152 0.00339
O9 -0.00138 0.00270 0.00640
O10 -0.00071 -0.00216 0.00422
O11 0.00075 0.00026 0.00050
O12 0.00060 0.00038 0.00319
O13 -0.00158 -0.00057 0.00487
O14 0.00106 -0.00080 -0.00013
O15 -0.00019 0.00006 0.00127
O16 -0.00334 -0.00609 0.00915
O17 0.00142 -0.00312 -0.00333
O18 -0.00028 0.00005 0.00108
O19 0.00004 0.00280 0.00653
O20 0.00130 -0.00025 0.00528
O21 -0.00021 0.00162 0.00121
O22 -0.00194 -0.00482 0.00181
O23 0.00098 0.00452 0.00007
O24 0.00100 0.00351 -0.00125
O25 -0.00442 -0.00168 0.00229
O26 0.00023 -0.00212 -0.00026
O27 0.03352 0.22321 -0.15083
O28 0.00278 -0.00871 -0.00005
O29 -0.00036 -0.00065 -0.00312
O30 -0.00527 0.02039 -0.05181
O31 0.00277 -0.00024 -0.00994
O32 -0.00052 -0.00507 -0.00254
O33 -0.01607 -0.08729 -0.30115
O34 -0.00317 -0.00387 -0.00347
O35 -0.00028 0.00046 -0.00573
O36 -0.00065 0.00279 -0.00503
Se1 -0.00021 -0.00201 -0.00266
Se2 0.00428 -0.00629 -0.00254
Se3 0.00183 0.00359 -0.01320
Se4 0.00025 0.00723 -0.00670
Se5 -0.00130 -0.01195 -0.00867
Se6 0.00050 -0.00010 -0.00331
Se7 -0.00059 0.00865 0.00040
Se8 0.00112 0.00116 -0.00603
Se9 -0.00072 -0.00217 0.01829
Se10 -0.00856 -0.16708 0.53966
Se11 0.00111 0.00094 0.00263
Se12 0.00585 0.01658 -0.00665
Sr1 -0.00012 -0.01234 0.01513
Sr2 -0.01380 0.00833 -0.02003
Sr3 -0.00079 -0.00105 -0.00334
Sr4 0.00163 0.00043 0.00516
Ba1 0.00055 0.00003 -0.00444
Ba2 0.01388 0.00995 -0.02097
Ba3 0.00044 -0.00149 0.00409
Ba4 -0.00030 0.00004 -0.00433
Ba5 -0.02435 0.00053 -0.01025
Ba6 -0.00319 0.00327 0.00442
Pb1 0.00060 0.00238 -0.00440
Pb2 0.01805 -0.00423 -0.00532

Se11 moved by 0.01500 -0.00002 -0.00001
O1 -0.01320 -0.00074 -0.00107
O2 -0.00267 0.00064 -0.00035
O3 -0.00050 0.00539 -0.00236
O4 0.06731 0.04799 -0.01367
O5 -0.00419 0.00338 0.00550
O6 -0.00010 -0.00174 0.00018
O7 0.00071 0.00476 0.00052
O8 -0.00632 0.00122 0.00036
O9 -0.00090 0.00105 0.00180
O10 0.00398 -0.00025 0.00027
O11 0.00444 -0.00271 -0.00133
O12 0.00156 0.00334 0.00097
O13 0.00325 -0.00199 -0.00652
O14 -0.00181 0.00114 0.00139
O15 0.00181 -0.00069 -0.00046
O16 -0.00035 -0.00078 0.00280
O17 0.00041 -0.00070 -0.00299
O18 0.00116 -0.00041 0.00070
O19 -0.00435 -0.00199 0.00526
O20 0.00300 0.00090 0.00099
O21 0.00174 -0.00041 0.00173
O22 0.00071 -0.00022 0.00029
O23 -0.00012 -0.00021 0.00024
O24 -0.00171 0.00014 0.00060
O25 -0.00094 0.00133 0.00172
O26 0.38896 -0.07980 0.00942
O27 -0.00041 0.00151 -0.00063
O28 -0.00106 -0.00393 0.00269
O29 0.05947 0.00853 0.00854
O30 -0.00439 0.00275 -0.00301
O31 0.00013 -0.00053 0.00066
O32 0.00206 -0.00038 -0.00001
O33 -0.00275 -0.00019 0.00084
O34 -0.00607 -0.00015 0.00062
O35 0.00370 0.00019 -0.00118
O36 0.00298 -0.00732 0.00321
Se1 -0.00537 -0.00510 -0.00013
Se2 -0.00017 -0.00399 0.00016
Se3 0.00261 -0.00229 -0.00582
Se4 0.02204 -0.00514 -0.00257
Se5 -0.00054 -0.00163 -0.00295
Se6 -0.00201 0.00117 -0.00223
Se7 0.00267 0.00400 -0.00049
Se8 -0.01345 0.00135 0.00068
Se9 -0.00112 0.00409 -0.00120
Se10 0.00314 -0.00177 -0.00033
Se11 -0.55718 0.02595 -0.00854
Se12 -0.00031 -0.00043 -0.00225
Sr1 0.00097 -0.00080 -0.00007
Sr2 0.00082 0.00013 0.00069
Sr3 0.00297 -0.00556 0.00833
Sr4 -0.00125 -0.00838 -0.00155
Ba1 0.00087 0.00182 0.00071
Ba2 0.01384 0.01203 0.00606
Ba3 0.00463 0.00511 -0.01017
Ba4 -0.00097 -0.00171 -0.00144
Ba5 0.00246 -0.01908 -0.00016
Ba6 0.01120 0.00535 0.02262
Pb1 0.02085 0.01776 -0.01648
Pb2 -0.00223 -0.00201 -0.00060

Se11 moved by -0.01500 0.00002 0.00001
O1 0.01060 0.00011 0.00246
O2 0.00281 -0.00091 -0.00073
O3 -0.00095 0.00095 0.00043
O4 -0.06770 -0.04783 0.01363
O5 0.00374 -0.00079 -0.00375
O6 0.00036 -0.00120 0.00079
O7 -0.00085 -0.00350 -0.00006
O8 0.00574 -0.00047 0.00180
O9 -0.00048 0.00056 0.00324
O10 -0.00375 0.00137 -0.00122
O11 -0.00061 0.00094 0.00022
O12 -0.00123 -0.00404 -0.00007
O13 -0.00524 0.00305 0.00658
O14 0.00067 0.00017 -0.00110
O15 -0.00159 0.00099 -0.00090
O16 0.00040 -0.00155 -0.00052
O17 0.00093 -0.00136 -0.00486
O18 -0.00129 0.00023 0.00009
O19 0.00346 0.00236 -0.00474
O20 -0.00200 -0.00094 -0.00139
O21 -0.00163 0.00023 0.00189
O22 -0.00121 0.00049 -0.00005
O23 0.00391 -0.00160 -0.00072
O24 0.00163 0.00051 0.00007
O25 -0.00205 0.00027 0.00026
O26 -0.35757 0.06758 -0.01006
O27 0.00146 -0.00114 0.00038
O28 0.00039 -0.00386 0.00164
O29 -0.05877 -0.00855 -0.01182
O30 0.00472 -0.00273 0.00265
O31 -0.00051 0.00031 -0.00304
O32 -0.00126 -0.00029 0.00032
O33 0.00236 -0.00078 -0.00019
O34 0.00427 0.00120 -0.00052
O35 -0.00176 -0.00047 -0.00070
O36 -0.00240 0.00475 -0.00168
Se1 0.00380 0.00518 0.00052
Se2 0.00042 -0.00125 -0.00229
Se3 -0.00062 0.00180 0.00201
Se4 -0.01934 0.00490 -0.00161
Se5 -0.00249 0.00159 0.00264
Se6 0.00029 -0.00098 -0.00137
Se7 -0.00098 0.00527 0.00268
Se8 0.01425 -0.00311 0.00002
Se9 0.00096 -0.00094 0.00359
Se10 -0.00559 0.00131 0.00000
Se11 0.52672 -0.01279 0.01272
Se12 0.00107 0.00050 -0.00099
Sr1 -0.00132 0.00023 -0.00014
Sr2 -0.00124 0.00002 0.00009
Sr3 -0.00262 0.00468 -0.00758
Sr4 0.00205 0.00775 0.00314
Ba1 0.00048 0.00053 -0.00011
Ba2 -0.01493 -0.01387 -0.00611
Ba3 -0.00256 -0.00296 0.00958
Ba4 -0.00034 -0.00002 -0.00006
Ba5 -0.00145 0.01991 0.00141
Ba6 -0.01281 -0.00589 -0.02357
Pb1 -0.01932 -0.01538 0.01691
Pb2 0.00092 -0.00053 0.00017

Se11 moved by -0.00216 0.01484 -0.00003
O1 0.00421 0.00333 0.00170
O2 0.00096 -0.00154 -0.00186
O3 0.00250 -0.00468 0.00021
O4 0.04103 0.33713 -0.13154
O5 0.00123 0.00162 -0.00355
O6 0.00234 -0.00492 0.00045
O7 -0.00162 -0.00628 0.00096
O8 -0.00041 0.00611 -0.00160
O9 -0.00017 -0.00184 0.00293
O10 -0.00025 0.00033 -0.00544
O11 -0.00150 -0.00110 0.00156
O12 -0.00104 -0.00587 0.00122
O13 -0.00315 0.00589 -0.00024
O14 0.00150 0.00049 -0.00160
O15 -0.00354 0.00079 0.00317
O16 0.00031 -0.00060 0.00038
O17 0.00085 -0.00197 -0.00473
O18 -0.00130 -0.00071 0.00189
O19 0.00361 0.00182 -0.00141
O20 -0.00038 -0.00118 -0.00310
O21 -0.00099 0.00105 0.00424
O22 -0.00048 0.00062 0.00010
O23 0.00358 0.00036 0.00106
O24 0.00084 0.00024 0.00080
O25 -0.00133 -0.00064 -0.00061
O26 -0.12991 0.09337 -0.00249
O27 0.00064 -0.00181 0.00070
O28 0.00024 -0.00581 0.00199
O29 0.00640 0.10661 0.10758
O30 0.00333 -0.00149 0.00236
O31 -0.00009 0.00025 0.00274
O32 -0.00122 -0.00094 -0.00380
O33 0.00063 -0.00185 0.00101
O34 0.00023 0.00704 0.00091
O35 0.00448 -0.00518 0.00026
O36 -0.00416 -0.00894 0.00468
Se1 0.00456 0.01565 -0.00655
Se2 -0.00126 0.00523 -0.00319
Se3 0.00035 0.00112 0.00153
Se4 -0.00815 -0.01093 -0.00126
Se5 -0.00248 0.00050 -0.00036
Se6 0.00063 0.00151 -0.00484
Se7 -0.00153 0.00554 0.00206
Se8 0.00486 -0.00604 0.01023
Se9 -0.00247 0.01257 -0.00700
Se10 -0.00342 0.00142 -0.00147
Se11 0.09211 -0.56654 0.02408
Se12 -0.00017 0.00063 0.00068
Sr1 0.00134 0.00282 0.00161
Sr2 0.00063 0.00041 0.00042
Sr3 -0.01200 0.00149 -0.01635
Sr4 -0.00502 0.02338 0.01939
Ba1 0.00090 0.00239 -0.00060
Ba2 0.01010 0.00630 0.00590
Ba3 0.00060 -0.00447 -0.00316
Ba4 -0.00102 0.00204 0.00001
Ba5 -0.00859 0.02315 0.00302
Ba6 -0.00133 -0.00950 -0.00993
Pb1 0.00568 -0.01709 0.00668
Pb2 -0.00166 -0.00131 -0.00184

Se11 moved by 0.00216 -0.01484 0.00003
O1 -0.00678 -0.00382 -0.00032
O2 -0.00078 0.00125 0.00077
O3 -0.00384 0.01100 -0.00212
O4 -0.03809 -0.31122 0.11529
O5 -0.00166 0.00089 0.00519
O6 -0.00204 0.00196 0.00054
O7 0.00140 0.00741 -0.00044
O8 -0.00019 -0.00534 0.00371
O9 -0.00119 0.00345 0.00214
O10 0.00046 0.00080 0.00458
O11 0.00518 -0.00056 -0.00266
O12 0.00130 0.00506 -0.00029
O13 0.00125 -0.00485 0.00029
O14 -0.00259 0.00086 0.00192
O15 0.00366 -0.00049 -0.00453
O16 -0.00027 -0.00176 0.00185
O17 0.00051 -0.00007 -0.00311
O18 0.00115 0.00056 -0.00107
O19 -0.00441 -0.00139 0.00180
O20 0.00139 0.00113 0.00274
O21 0.00107 -0.00125 -0.00057
O22 -0.00004 -0.00031 0.00016
O23 0.00028 -0.00220 -0.00154
O24 -0.00088 0.00040 -0.00009
O25 -0.00171 0.00223 0.00255
O26 0.13589 -0.09388 0.00222
O27 0.00042 0.00213 -0.00094
O28 -0.00088 -0.00192 0.00232
O29 -0.00584 -0.10593 -0.10668
O30 -0.00295 0.00141 -0.00268
O31 -0.00029 -0.00049 -0.00522
O32 0.00194 0.00030 0.00406
O33 -0.00100 0.00083 -0.00037
O34 -0.00196 -0.00604 -0.00076
O35 -0.00259 0.00485 -0.00217
O36 0.00477 0.00630 -0.00311
Se1 -0.00587 -0.01537 0.00679
Se2 0.00149 -0.01041 0.00102
Se3 0.00162 -0.00156 -0.00526
Se4 0.01121 0.01052 -0.00297
Se5 -0.00057 -0.00046 0.00011
Se6 -0.00234 -0.00135 0.00119
Se7 0.00320 0.00368 0.00010
Se8 -0.00407 0.00431 -0.00981
Se9 0.00235 -0.00960 0.00959
Se10 0.00089 -0.00180 0.00114
Se11 -0.10009 0.54136 -0.00820
Se12 0.00097 -0.00060 -0.00389
Sr1 -0.00166 -0.00348 -0.00180
Sr2 -0.00109 -0.00025 0.00038
Sr3 0.01207 -0.00241 0.01691
Sr4 0.00558 -0.02340 -0.01726
Ba1 0.00046 -0.00007 0.00115
Ba2 -0.01129 -0.00785 -0.00590
Ba3 0.00137 0.00670 0.00250
Ba4 -0.00028 -0.00377 -0.00155
Ba5 0.00986 -0.02217 -0.00176
Ba6 -0.00052 0.00889 0.00820
Pb1 -0.00441 0.01897 -0.00555
Pb2 0.00042 -0.00119 0.00144

Se11 moved by -0.00063 -0.00457 0.01427
O1 -0.00002 -0.00090 0.00548
O2 0.00028 -0.00027 -0.00123
O3 -0.00381 0.00801 0.00125
O4 -0.03314 -0.22243 0.15038
O5 0.00003 -0.00043 0.00144
O6 -0.00146 -0.00003 0.00077
O7 0.00081 0.00533 0.00291
O8 -0.00318 0.00050 0.00984
O9 -0.00143 0.00289 0.00192
O10 -0.00091 -0.00259 0.00113
O11 0.00478 0.00162 -0.00186
O12 0.00182 0.00455 -0.00123
O13 -0.00001 -0.00489 -0.00028
O14 0.00535 -0.00362 -0.00316
O15 0.00344 0.00507 -0.00870
O16 0.00029 -0.00108 -0.00082
O17 0.00137 -0.00293 -0.00781
O18 -0.00023 0.00069 -0.00465
O19 -0.00121 0.00043 -0.00523
O20 0.00005 -0.00261 -0.00648
O21 -0.00167 0.00079 -0.00897
O22 -0.00073 -0.00065 -0.00262
O23 0.00254 0.00020 -0.00509
O24 0.00080 0.00308 -0.00434
O25 -0.00039 -0.00033 -0.00007
O26 0.00492 -0.02033 0.05180
O27 0.00068 0.00064 -0.00048
O28 0.00030 -0.00526 0.00303
O29 0.01595 0.08712 0.30051
O30 -0.00058 0.00218 0.00025
O31 -0.00082 0.00177 -0.00349
O32 -0.00175 -0.00484 -0.00108
O33 0.00024 0.00051 0.00251
O34 0.00007 -0.00358 0.00589
O35 -0.00124 -0.00008 -0.00109
O36 0.00259 0.00307 0.00432
Se1 -0.00615 -0.01640 0.00521
Se2 0.00153 -0.00663 -0.00037
Se3 -0.00037 -0.00004 -0.00036
Se4 0.00206 0.00362 -0.01920
Se5 -0.00227 -0.00210 0.00611
Se6 -0.00170 -0.00373 0.00953
Se7 -0.00333 0.00832 0.00256
Se8 0.00015 0.01101 0.00875
Se9 0.00109 -0.00578 0.00578
Se10 -0.00114 -0.00185 -0.00150
Se11 0.00854 0.16628 -0.53853
Se12 -0.00009 0.00219 0.00121
Sr1 -0.00145 -0.00093 -0.00442
Sr2 0.00066 0.00068 0.00409
Sr3 0.01367 -0.00870 0.02078
Sr4 0.00030 0.01184 -0.01440
Ba1 0.00032 0.00027 0.00387
Ba2 0.00002 0.00174 -0.00433
Ba3 -0.01343 -0.00970 0.02073
Ba4 -0.00053 0.00028 0.00398
Ba5 0.00289 -0.00306 -0.00454
Ba6 0.02405 -0.00032 0.01015
Pb1 -0.01801 0.00402 0.00555
Pb2 -0.00056 -0.00259 0.00462

Se11 moved by 0.00063 0.00457 -0.01427
O1 -0.00248 0.00036 -0.00411
O2 -0.00011 -0.00001 0.00014
O3 0.00240 -0.00165 -0.00319
O4 0.03394 0.24263 -0.15857
O5 -0.00043 0.00297 0.00017
O6 0.00172 -0.00292 0.00020
O7 -0.00098 -0.00415 -0.00246
O8 0.00279 0.00020 -0.00767
O9 0.00006 -0.00131 0.00310
O10 0.00113 0.00382 -0.00208
O11 -0.00103 -0.00333 0.00075
O12 -0.00152 -0.00532 0.00212
O13 -0.00198 0.00596 0.00012
O14 -0.00640 0.00489 0.00345
O15 -0.00332 -0.00478 0.00736
O16 -0.00025 -0.00125 0.00306
O17 -0.00001 0.00088 -0.00004
O18 0.00009 -0.00088 0.00543
O19 0.00040 -0.00002 0.00564
O20 0.00097 0.00260 0.00613
O21 0.00171 -0.00096 0.01253
O22 0.00020 0.00090 0.00286
O23 0.00132 -0.00200 0.00459
O24 -0.00083 -0.00243 0.00501
O25 -0.00262 0.00192 0.00204
O26 -0.00776 0.02150 -0.05131
O27 0.00037 -0.00031 0.00025
O28 -0.00094 -0.00252 0.00132
O29 -0.01652 -0.07651 -0.28108
O30 0.00097 -0.00222 -0.00052
O31 0.00045 -0.00196 0.00110
O32 0.00249 0.00416 0.00139
O33 -0.00058 -0.00150 -0.00185
O34 -0.00181 0.00458 -0.00572
O35 0.00316 -0.00026 -0.00077
O36 -0.00203 -0.00582 -0.00264
Se1 0.00471 0.01663 -0.00482
Se2 -0.00129 0.00141 -0.00173
Se3 0.00234 -0.00042 -0.00334
Se4 0.00083 -0.00384 0.01508
Se5 -0.00079 0.00210 -0.00635
Se6 -0.00002 0.00395 -0.01310
Se7 0.00496 0.00097 -0.00040
Se8 0.00059 -0.01298 -0.00829
Se9 -0.00123 0.00880 -0.00337
Se10 -0.00139 0.00144 0.00114
Se11 -0.00474 -0.19735 0.52705
Se12 0.00088 -0.00209 -0.00445
Sr1 0.00111 0.00030 0.00421
Sr2 -0.00111 -0.00053 -0.00330
Sr3 -0.01363 0.00796 -0.02022
Sr4 0.00039 -0.01218 0.01605
Ba1 0.00103 0.00208 -0.00327
Ba2 -0.00100 -0.00329 0.00441
Ba3 0.01515 0.01173 -0.02109
Ba4 -0.00078 -0.00199 -0.00547
Ba5 -0.00184 0.00429 0.00581
Ba6 -0.02546 -0.00025 -0.01173
Pb1 0.01941 -0.00204 -0.00447
Pb2 -0.00070 0.00005 -0.00508

Se12 moved by 0.01500 -0.00002 -0.00001
O1 -0.00224 0.00062 0.00226
O2 0.00437 -0.00249 -0.00687
O3 -0.00210 0.00301 -0.00106
O4 0.00047 0.00056 0.00011
O5 0.00183 0.00204 0.00185
O6 -0.00130 -0.00128 0.00083
O7 0.00198 -0.00036 0.00202
O8 -0.00032 0.00070 0.00242
O9 -0.00218 -0.00005 0.00412
O10 -0.00062 0.00031 0.00127
O11 0.00276 -0.00086 0.00014
O12 0.00104 -0.00161 0.00172
O13 -0.00385 0.00136 0.00074
O14 -0.01316 0.00020 -0.00117
O15 0.00035 0.00255 0.00147
O16 0.00454 -0.00334 0.00210
O17 -0.00322 -0.00052 -0.00364
O18 -0.00013 -0.00035 0.00023
O19 -0.00028 0.00057 0.00009
O20 -0.00360 0.00236 0.00558
O21 -0.00057 0.00851 0.00284
O22 0.07582 0.06816 -0.02297
O23 0.00196 -0.00130 -0.00061
O24 0.00043 0.00244 -0.00088
O25 0.33201 -0.05496 0.02330
O26 -0.00001 0.00059 0.00093
O27 0.00382 -0.00892 0.00372
O28 -0.00583 -0.00417 0.00285
O29 0.00172 0.00071 -0.00113
O30 0.00580 0.00053 -0.00169
O31 -0.00423 -0.00043 -0.00184
O32 0.06010 0.00699 0.00473
O33 0.00031 -0.00102 0.00286
O34 -0.00157 0.00048 0.00063
O35 -0.00506 0.00263 -0.00470
O36 -0.00082 0.00071 -0.00021
Se1 -0.00115 0.00100 -0.00154
Se2 0.00113 -0.00306 -0.00198
Se3 -0.01170 0.00295 -0.00014
Se4 0.00303 -0.00085 -0.00390
Se5 -0.00267 -0.00134 0.00065
Se6 -0.00131 -0.00383 -0.00400
Se7 0.02088 -0.00148 -0.00022
Se8 0.00191 -0.00243 -0.00504
Se9 0.00492 0.00037 0.00180
Se10 -0.00583 0.00439 -0.00462
Se11 0.00055 -0.00137 0.00054
Se12 -0.50767 0.00088 -0.00860
Sr1 0.00393 0.00344 -0.01081
Sr2 0.01161 0.01040 0.00579
Sr3 0.00071 -0.00041 -0.00001
Sr4 0.01047 0.00609 0.02225
Ba1 0.00185 -0.00439 0.00684
Ba2 0.00089 -0.00056 0.00004
Ba3 0.00298 -0.00025 0.00046
Ba4 0.01614 0.01096 -0.01579
Ba5 -0.00111 0.00007 0.00069
Ba6 -0.00280 -0.00929 -0.00162
Pb1 -0.00026 0.00035 -0.00126
Pb2 0.00524 -0.03602 -0.00160

Se12 moved by -0.01500 0.00002 0.00001
O1 -0.00022 -0.00118 -0.00087
O2 -0.00414 0.00221 0.00573
O3 0.00072 0.00334 -0.00085
O4 -0.00078 0.00082 -0.00083
O5 -0.00223 0.00055 -0.00013
O6 0.00160 -0.00167 0.00014
O7 -0.00222 0.00156 -0.00160
O8 -0.00011 0.00003 -0.00022
O9 0.00084 0.00167 0.00089
O10 0.00084 0.00087 -0.00221
O11 0.00097 -0.00085 -0.00125
O12 -0.00080 0.00082 -0.00082
O13 0.00195 -0.00032 -0.00070
O14 0.01221 0.00120 0.00150
O15 -0.00023 -0.00232 -0.00283
O16 -0.00450 0.00109 0.00020
O17 0.00474 -0.00156 -0.00418
O18 -0.00008 0.00021 0.00056
O19 -0.00054 -0.00019 0.00034
O20 0.00462 -0.00244 -0.00599
O21 0.00061 -0.00879 0.00077
O22 -0.07595 -0.06756 0.02300
O23 0.00190 -0.00053 0.00012
O24 -0.00044 -0.00179 0.00156
O25 -0.36515 0.06852 -0.02176
O26 -0.00110 -0.00044 -0.00066
O27 -0.00271 0.00915 -0.00386
O28 0.00523 -0.00364 0.00153
O29 -0.00166 -0.00001 -0.00074
O30 -0.00543 -0.00062 0.00139
O31 0.00389 0.00020 -0.00054
O32 -0.05997 -0.00697 -0.00290
O33 -0.00067 0.00005 -0.00219
O34 -0.00014 0.00053 -0.00048
O35 0.00705 -0.00304 0.00285
O36 0.00140 -0.00336 0.00182
Se1 -0.00023 -0.00074 0.00191
Se2 -0.00092 -0.00213 -0.00012
Se3 0.01358 -0.00353 -0.00387
Se4 -0.00025 0.00057 -0.00034
Se5 -0.00040 0.00136 -0.00090
Se6 -0.00030 0.00414 0.00039
Se7 -0.01912 0.01071 0.00234
Se8 -0.00115 0.00060 0.00555
Se9 -0.00510 0.00287 0.00054
Se10 0.00332 -0.00478 0.00423
Se11 0.00193 -0.00001 0.00207
Se12 0.53891 -0.01397 0.00451
Sr1 -0.00444 -0.00412 0.01062
Sr2 -0.01201 -0.01006 -0.00491
Sr3 -0.00052 -0.00048 0.00072
Sr4 -0.00984 -0.00659 -0.02117
Ba1 -0.00066 0.00672 -0.00631
Ba2 -0.00193 -0.00102 0.00003
Ba3 -0.00105 0.00230 -0.00102
Ba4 -0.01764 -0.01292 0.01478
Ba5 0.00222 0.00099 0.00058
Ba6 0.00101 0.00893 0.00019
Pb1 0.00161 0.00174 0.00217
Pb2 -0.00654 0.03388 0.00122

Se12 moved by -0.00216 0.01484 -0.00003
O1 0.00048 -0.00044 -0.00122
O2 -0.00242 0.00499 -0.00123
O3 -0.00005 0.00290 0.00026
O4 -0.00035 0.00104 -0.00074
O5 -0.00077 0.00006 -0.00189
O6 0.00134 0.00020 0.00287
O7 -0.00132 0.00229 0.00198
O8 -0.00002 -0.00054 0.00028
O9 0.00197 0.00140 0.00431
O10 0.00039 0.00234 -0.00126
O11 0.00112 -0.00219 0.00079
O12 -0.00188 -0.00028 0.00450
O13 0.00007 -0.00103 -0.00151
O14 0.00381 0.00498 0.00050
O15 -0.00085 -0.00549 -0.00061
O16 -0.00022 -0.00047 -0.00483
O17 -0.00122 0.00531 -0.00661
O18 -0.00113 -0.00267 0.00118
O19 -0.00024 -0.00277 -0.00014
O20 0.00270 -0.00049 -0.00654
O21 -0.00069 -0.00894 0.00109
O22 0.05692 0.28668 -0.09231
O23 0.00366 -0.00453 -0.00084
O24 0.00216 -0.00697 0.00153
O25 -0.13674 0.08951 -0.00645
O26 -0.00080 -0.00133 -0.00190
O27 -0.00309 -0.00691 0.00342
O28 0.00078 0.00266 0.00255
O29 -0.00188 -0.00073 -0.00511
O30 0.00470 -0.00611 0.00159
O31 0.00168 -0.00122 0.00033
O32 0.00496 0.09775 0.10487
O33 0.00005 0.00030 0.00616
O34 0.00028 -0.00181 -0.00033
O35 0.00471 -0.00188 0.00233
O36 0.00030 -0.00426 0.00213
Se1 0.00023 0.00207 -0.00293
Se2 -0.00068 -0.00290 -0.00361
Se3 0.00457 -0.00624 0.00906
Se4 -0.00055 0.00084 -0.00115
Se5 -0.00218 0.00849 -0.00101
Se6 0.00142 0.01243 -0.00431
Se7 -0.00727 -0.00556 0.00108
Se8 -0.00025 0.00026 0.00555
Se9 -0.00207 0.00360 -0.00140
Se10 -0.00570 0.01406 -0.01238
Se11 0.00086 -0.00003 0.00378
Se12 0.08841 -0.51057 -0.00431
Sr1 -0.00068 -0.00689 -0.00307
Sr2 0.00745 0.00336 0.00641
Sr3 0.00038 0.00126 0.00010
Sr4 0.00100 -0.01103 -0.00679
Ba1 -0.01172 0.00372 -0.01574
Ba2 0.00036 -0.00019 -0.00052
Ba3 0.00262 0.00572 0.00134
Ba4 0.00831 -0.01423 0.00046
Ba5 -0.00031 0.00059 -0.00209
Ba6 -0.00743 0.02591 0.01653
Pb1 0.00030 0.00452 0.00180
Pb2 -0.01545 0.02944 0.00399

Se12 moved by 0.00216 -0.01484 0.00003
O1 -0.00298 -0.00017 0.00259
O2 0.00256 -0.00522 0.00013
O3 -0.00137 0.00348 -0.00223
O4 0.00006 0.00030 0.00001
O5 0.00034 0.00252 0.00357
O6 -0.00108 -0.00314 -0.00190
O7 0.00113 -0.00107 -0.00159
O8 -0.00043 0.00126 0.00190
O9 -0.00335 0.00019 0.00073
O10 -0.00017 -0.00113 0.00036
O11 0.00263 0.00046 -0.00192
O12 0.00218 -0.00050 -0.00360
O13 -0.00201 0.00210 0.00156
O14 -0.00482 -0.00374 -0.00020
O15 0.00100 0.00578 -0.00077
O16 0.00029 -0.00180 0.00704
O17 0.00277 -0.00738 -0.00118
O18 0.00101 0.00247 -0.00040
O19 -0.00060 0.00315 0.00054
O20 -0.00168 0.00053 0.00622
O21 0.00078 0.00879 0.00246
O22 -0.06293 -0.30896 0.10577
O23 0.00016 0.00270 0.00034
O24 -0.00224 0.00764 -0.00087
O25 0.12662 -0.08690 0.00867
O26 -0.00026 0.00149 0.00221
O27 0.00417 0.00725 -0.00363
O28 -0.00141 -0.01041 0.00177
O29 0.00203 0.00140 0.00327
O30 -0.00423 0.00606 -0.00188
O31 -0.00205 0.00102 -0.00269
O32 -0.00471 -0.09801 -0.10671
O33 -0.00041 -0.00126 -0.00538
O34 -0.00205 0.00276 0.00049
O35 -0.00280 0.00161 -0.00422
O36 0.00027 0.00167 -0.00054
Se1 -0.00163 -0.00179 0.00334
Se2 0.00092 -0.00235 0.00151
Se3 -0.00262 0.00561 -0.01278
Se4 0.00336 -0.00106 -0.00306
Se5 -0.00088 -0.00850 0.00080
Se6 -0.00315 -0.01221 0.00080
Se7 0.00870 0.01495 0.00115
Se8 0.00101 -0.00215 -0.00513
Se9 0.00199 -0.00048 0.00375
Se10 0.00313 -0.01415 0.01171
Se11 0.00158 -0.00132 -0.00119
Se12 -0.07479 0.53160 -0.01020
Sr1 0.00028 0.00610 0.00297
Sr2 -0.00773 -0.00326 -0.00553
Sr3 -0.00019 -0.00214 0.00064
Sr4 -0.00012 0.01067 0.00868
Ba1 0.01314 -0.00132 0.01639
Ba2 -0.00135 -0.00139 0.00057
Ba3 -0.00071 -0.00358 -0.00191
Ba4 -0.00958 0.01265 -0.00210
Ba5 0.00136 0.00043 0.00333
Ba6 0.00590 -0.02689 -0.01841
Pb1 0.00106 -0.00241 -0.00087
Pb2 0.01388 -0.03193 -0.00438

Se12 moved by -0.00063 -0.00457 0.01427
O1 0.00368 -0.00496 -0.00305
O2 0.00064 -0.00477 0.00027
O3 -0.00074 0.00581 -0.00499
O4 -0.00047 0.00013 -0.00265
O5 -0.00145 -0.00221 -0.00496
O6 0.00056 -0.00065 -0.00451
O7 -0.00206 0.00110 -0.01203
O8 0.00016 -0.00111 -0.00234
O9 -0.00214 0.00092 -0.00260
O10 0.00058 -0.00036 -0.00198
O11 0.00267 -0.00056 -0.00524
O12 0.00265 0.00504 -0.00784
O13 -0.00071 0.00042 -0.00039
O14 0.00178 -0.00044 0.00463
O15 0.00118 0.00473 -0.00257
O16 -0.00098 -0.00483 0.00393
O17 -0.00222 -0.00033 0.00442
O18 0.00159 0.00357 -0.00061
O19 -0.00073 0.00247 -0.00038
O20 0.00019 -0.00127 0.00216
O21 0.00033 0.00431 0.00445
O22 -0.05056 -0.21047 0.13541
O23 0.00073 0.00039 0.00051
O24 -0.00197 0.00405 0.00214
O25 0.01839 -0.02152 0.05329
O26 0.00086 -0.00064 -0.00074
O27 0.00298 0.00445 0.00506
O28 0.00337 -0.00838 0.00784
O29 -0.00204 -0.00427 -0.00204
O30 -0.00278 0.00083 -0.00021
O31 0.00026 0.00071 0.00043
O32 0.01317 0.06974 0.30093
O33 -0.00023 0.00174 -0.00266
O34 -0.00049 -0.00061 0.00037
O35 0.00037 0.00143 0.00080
O36 0.00045 -0.00039 0.00034
Se1 -0.00257 -0.00379 0.01170
Se2 -0.00017 -0.00423 0.00497
Se3 0.00227 0.01214 0.00616
Se4 -0.00216 0.00308 -0.00068
Se5 -0.00037 -0.00323 -0.00013
Se6 -0.00378 -0.01230 0.00135
Se7 -0.00049 0.00825 -0.01539
Se8 -0.00097 -0.00044 0.00014
Se9 -0.00040 -0.00033 0.00081
Se10 0.00020 -0.01125 0.00682
Se11 0.00081 0.00127 0.00408
Se12 0.01378 0.17408 -0.53291
Sr1 -0.01513 -0.00921 0.02210
Sr2 0.00032 0.00306 -0.00437
Sr3 -0.00025 -0.00124 0.00319
Sr4 0.02455 0.00156 0.01119
Ba1 0.01454 -0.00761 0.01987
Ba2 0.00028 -0.00055 0.00407
Ba3 -0.00079 -0.00032 -0.00435
Ba4 -0.02170 0.00059 0.00741
Ba5 0.00119 -0.00110 0.00490
Ba6 0.00003 0.01016 -0.01541
Pb1 0.00103 0.00264 0.00562
Pb2 0.00273 -0.00531 -0.00635

Se12 moved by 0.00063 0.00457 -0.01427
O1 -0.00623 0.00444 0.00444
O2 -0.00041 0.00451 -0.00117
O3 -0.00066 0.00055 0.00306
O4 0.00019 0.00127 0.00194
O5 0.00101 0.00476 0.00664
O6 -0.00031 -0.00232 0.00549
O7 0.00192 0.00007 0.01263
O8 -0.00061 0.00183 0.00453
O9 0.00075 0.00069 0.00765
O10 -0.00036 0.00153 0.00109
O11 0.00105 -0.00113 0.00416
O12 -0.00236 -0.00584 0.00875
O13 -0.00123 0.00064 0.00045
O14 -0.00288 0.00173 -0.00434
O15 -0.00104 -0.00446 0.00125
O16 0.00103 0.00244 -0.00162
O17 0.00352 -0.00169 -0.01225
O18 -0.00177 -0.00373 0.00142
O19 -0.00011 -0.00206 0.00084
O20 0.00080 0.00126 -0.00243
O21 -0.00028 -0.00445 -0.00082
O22 0.04751 0.19431 -0.12916
O23 0.00311 -0.00222 -0.00100
O24 0.00193 -0.00341 -0.00145
O25 -0.01994 0.02232 -0.05140
O26 -0.00195 0.00081 0.00102
O27 -0.00190 -0.00402 -0.00541
O28 -0.00404 0.00064 -0.00355
O29 0.00219 0.00501 0.00015
O30 0.00320 -0.00089 -0.00012
O31 -0.00067 -0.00093 -0.00285
O32 -0.01127 -0.08022 -0.32429
O33 -0.00015 -0.00279 0.00332
O34 -0.00125 0.00163 -0.00024
O35 0.00156 -0.00176 -0.00274
O36 0.00013 -0.00221 0.00123
Se1 0.00120 0.00401 -0.01143
Se2 0.00041 -0.00098 -0.00710
Se3 -0.00026 -0.01250 -0.00993
Se4 0.00502 -0.00338 -0.00352
Se5 -0.00270 0.00323 -0.00015
Se6 0.00214 0.01254 -0.00501
Se7 0.00208 0.00095 0.01750
Se8 0.00173 -0.00142 0.00023
Se9 0.00029 0.00351 0.00159
Se10 -0.00268 0.01114 -0.00724
Se11 0.00165 -0.00269 -0.00148
Se12 -0.01300 -0.14707 0.54745
Sr1 0.01504 0.00865 -0.02259
Sr2 -0.00070 -0.00288 0.00519
Sr3 0.00044 0.00034 -0.00249
Sr4 -0.02420 -0.00201 -0.00945
Ba1 -0.01309 0.00982 -0.01920
Ba2 -0.00127 -0.00103 -0.00400
Ba3 0.00272 0.00242 0.00381
Ba4 0.02024 -0.00227 -0.00900
Ba5 -0.00014 0.00217 -0.00360
Ba6 -0.00173 -0.01076 0.01400
Pb1 0.00032 -0.00055 -0.00475
Pb2 -0.00396 0.00245 0.00593

Sr1 moved by 0.01500 -0.00002 -0.00001
O1 0.00323 0.00031 0.00146
O2 0.00186 -0.00023 0.00008
O3 -0.01309 0.00108 0.00576
O4 -0.00270 -0.00170 -0.00049
O5 0.00059 0.00131 0.00058
O6 0.00307 -0.00084 -0.00098
O7 0.00370 -0.00297 -0.00901
O8 0.00075 0.00166 0.00253
O9 -0.00256 0.00209 0.00999
O10 -0.00122 -0.00060 -0.00019
O11 0.00782 -0.00260 -0.00172
O12 0.00007 0.00464 -0.00549
O13 -0.00129 0.00058 0.00008
O14 -0.00518 0.00322 -0.00110
O15 -0.00021 -0.00081 -0.00091
O16 0.00027 -0.00052 0.00097
O17 0.00105 -0.00068 -0.00995
O18 -0.00159 -0.00022 -0.00037
O19 0.00067 0.00046 0.00012
O20 -0.00034 -0.00016 0.00001
O21 -0.00073 -0.00053 0.00115
O22 -0.00101 -0.00330 0.00415
O23 0.00247 -0.00085 -0.00005
O24 0.00076 0.00149 0.00014
O25 -0.00628 0.00255 0.00290
O26 -0.00090 0.00032 0.00012
O27 0.00542 0.00324 0.00210
O28 0.01167 -0.00071 0.00673
O29 -0.00135 -0.00039 -0.00050
O30 -0.00109 0.00084 0.00031
O31 -0.00283 -0.00278 -0.00526
O32 0.01170 0.00569 0.00046
O33 0.00614 -0.00133 0.00124
O34 0.00027 0.00322 -0.00060
O35 -0.00614 -0.00031 -0.00179
O36 -0.00270 -0.00595 0.00140
Se1 0.00945 0.00220 0.02670
Se2 0.01714 0.00657 -0.01778
Se3 -0.00032 -0.00109 -0.00176
Se4 0.00377 -0.01074 -0.00262
Se5 -0.00182 -0.00063 -0.00009
Se6 0.00022 0.00116 -0.00054
Se7 0.00289 -0.00765 0.01320
Se8 0.00072 -0.00046 -0.00009
Se9 0.01184 0.01176 0.00584
Se10 -0.00286 -0.00591 -0.00214
Se11 0.00237 0.00096 0.00056
Se12 0.00458 0.00013 -0.01725
Sr1 -0.07515 -0.00286 -0.00771
Sr2 -0.00299 0.00150 0.00196
Sr3 0.00269 -0.00201 -0.00133
Sr4 0.01665 0.00114 -0.00008
Ba1 -0.00568 0.00010 -0.00091
Ba2 -0.00279 0.00161 -0.00051
Ba3 0.00144 0.00086 0.00046
Ba4 0.00410 -0.00056 -0.00017
Ba5 0.00677 -0.00555 0.00123
Ba6 -0.00322 0.00190 -0.00059
Pb1 -0.00308 0.00491 -0.00035
Pb2 0.00297 -0.00255 0.00007

Sr1 moved by -0.01500 0.00002 0.00001
O1 -0.00573 -0.00082 -0.00008
O2 -0.00171 -0.00005 -0.00118
O3 0.01181 0.00521 -0.00763
O4 0.00242 0.00312 -0.00022
O5 -0.00104 0.00124 0.00108
O6 -0.00253 -0.00194 0.00168
O7 -0.00527 0.00432 0.00920
O8 -0.00117 -0.00093 -0.00037
O9 0.00121 -0.00051 -0.00492
O10 0.00145 0.00178 -0.00071
O11 -0.00424 0.00087 0.00050
O12 0.00018 -0.00546 0.00646
O13 -0.00061 0.00048 -0.00002
O14 0.00414 -0.00193 0.00140
O15 0.00036 0.00113 -0.00046
O16 -0.00023 -0.00182 0.00128
O17 0.00031 -0.00138 0.00211
O18 0.00144 0.00006 0.00117
O19 -0.00150 -0.00006 0.00032
O20 0.00136 0.00013 -0.00035
O21 0.00080 0.00036 0.00248
O22 0.00048 0.00356 -0.00389
O23 0.00137 -0.00096 -0.00043
O24 -0.00081 -0.00084 0.00055
O25 0.00325 -0.00094 -0.00095
O26 -0.00021 -0.00015 0.00017
O27 -0.00441 -0.00284 -0.00226
O28 -0.01177 -0.00725 -0.00167
O29 0.00148 0.00112 -0.00138
O30 0.00140 -0.00085 -0.00062
O31 0.00245 0.00254 0.00282
O32 -0.01138 -0.00673 0.00034
O33 -0.00649 0.00036 -0.00056
O34 -0.00198 -0.00223 0.00075
O35 0.00811 -0.00005 -0.00010
O36 0.00328 0.00331 0.00019
Se1 -0.01087 -0.00203 -0.02680
Se2 -0.01678 -0.01155 0.01538
Se3 0.00231 0.00064 -0.00198
Se4 -0.00111 0.01045 -0.00158
Se5 -0.00122 0.00063 -0.00018
Se6 -0.00193 -0.00100 -0.00307
Se7 -0.00124 0.01695 -0.01102
Se8 0.00003 -0.00140 0.00051
Se9 -0.01186 -0.00843 -0.00340
Se10 0.00043 0.00537 0.00173
Se11 0.00008 -0.00238 0.00206
Se12 -0.00377 -0.00008 0.01404
Sr1 0.07577 0.00235 0.00726
Sr2 0.00252 -0.00134 -0.00119
Sr3 -0.00252 0.00109 0.00203
Sr4 -0.01603 -0.00160 0.00185
Ba1 0.00703 0.00223 0.00152
Ba2 0.00175 -0.00321 0.00060
Ba3 0.00045 0.00122 -0.00102
Ba4 -0.00542 -0.00115 -0.00135
Ba5 -0.00570 0.00668 0.00006
Ba6 0.00158 -0.00251 -0.00095
Pb1 0.00447 -0.00278 0.00129
Pb2 -0.00421 0.00005 -0.00051

Sr1 moved by -0.00216 0.01484 -0.00003
O1 0.00506 0.01343 0.00081
O2 0.00039 0.00014 0.00062
O3 0.00413 0.01349 -0.00572
O4 -0.00064 0.00003 -0.00105
O5 0.00025 -0.00091 0.00225
O6 -0.00607 0.00651 -0.00130
O7 -0.00068 0.00897 0.00399
O8 0.00248 -0.00430 -0.00572
O9 -0.00218 0.00362 0.00434
O10 -0.00005 -0.00048 0.00075
O11 -0.00314 0.00707 0.00143
O12 0.00100 0.00272 0.00242
O13 -0.00089 -0.00080 -0.00021
O14 0.00166 0.00030 0.00141
O15 -0.00090 0.00066 -0.00257
O16 0.00016 -0.00141 -0.00020
O17 0.00135 0.00042 0.00012
O18 -0.00016 0.00011 0.00048
O19 -0.00006 -0.00002 -0.00271
O20 0.00080 0.00070 -0.00120
O21 -0.00018 -0.00147 0.00129
O22 -0.00052 -0.00073 0.00299
O23 0.00259 -0.00248 -0.00200
O24 0.00005 -0.00167 0.00076
O25 -0.00531 0.00467 0.00243
O26 -0.00062 -0.00286 -0.00001
O27 0.00129 -0.00024 -0.00938
O28 -0.00251 0.00168 0.00124
O29 0.00015 -0.00117 -0.00110
O30 0.00949 -0.00604 -0.00321
O31 -0.00191 -0.00151 -0.00425
O32 0.00388 0.00987 0.00117
O33 -0.00448 0.00695 -0.00814
O34 0.00021 -0.01118 0.00365
O35 -0.00241 0.00108 -0.00250
O36 -0.00108 -0.00469 0.00086
Se1 0.00412 -0.01013 -0.00466
Se2 0.00932 -0.01593 0.00059
Se3 0.00057 -0.00052 -0.00287
Se4 -0.01833 0.02092 -0.00029
Se5 -0.00244 0.00296 0.00275
Se6 -0.00089 -0.00043 -0.00100
Se7 -0.00460 0.00812 -0.00954
Se8 0.00066 0.00101 0.00047
Se9 0.00811 0.00486 0.00597
Se10 -0.00899 0.02302 0.01960
Se11 0.00055 0.00214 0.00174
Se12 0.00356 -0.00595 -0.01052
Sr1 0.00799 -0.09277 0.01360
Sr2 0.00145 -0.00295 0.00328
Sr3 -0.00096 -0.00131 0.00285
Sr4 -0.00064 -0.00477 0.00172
Ba1 0.00040 -0.00024 -0.00302
Ba2 0.00191 0.00887 -0.00441
Ba3 0.00108 0.00562 -0.00091
Ba4 -0.00103 -0.00096 -0.00319
Ba5 -0.00653 0.00561 -0.00400
Ba6 0.00160 0.00954 -0.00537
Pb1 0.00460 0.00630 0.01096
Pb2 -0.00264 -0.00348 0.00453

Sr1 moved by 0.00216 -0.01484 0.00003
O1 -0.00731 -0.01625 0.00035
O2 -0.00025 -0.00040 -0.00170
O3 -0.00544 -0.00719 0.00374
O4 0.00035 0.00131 0.00034
O5 -0.00068 0.00348 -0.00055
O6 0.00647 -0.00931 0.00210
O7 0.00043 -0.00776 -0.00360
O8 -0.00293 0.00507 0.00798
O9 0.00080 -0.00203 0.00067
O10 0.00028 0.00169 -0.00166
O11 0.00678 -0.00885 -0.00270
O12 -0.00071 -0.00345 -0.00153
O13 -0.00104 0.00186 0.00028
O14 -0.00270 0.00094 -0.00111
O15 0.00107 -0.00037 0.00121
O16 -0.00012 -0.00092 0.00246
O17 -0.00001 -0.00250 -0.00794
O18 0.00002 -0.00029 0.00030
O19 -0.00078 0.00039 0.00315
O20 0.00023 -0.00071 0.00087
O21 0.00025 0.00129 0.00231
O22 -0.00001 0.00097 -0.00271
O23 0.00125 0.00066 0.00150
O24 -0.00010 0.00231 -0.00009
O25 0.00228 -0.00305 -0.00046
O26 -0.00044 0.00303 0.00030
O27 -0.00026 0.00076 0.00916
O28 0.00196 -0.00949 0.00322
O29 -0.00003 0.00187 -0.00078
O30 -0.00905 0.00598 0.00286
O31 0.00154 0.00131 0.00187
O32 -0.00335 -0.01067 -0.00059
O33 0.00373 -0.00617 0.00866
O34 -0.00194 0.01220 -0.00350
O35 0.00433 -0.00139 0.00063
O36 0.00167 0.00212 0.00071
Se1 -0.00538 0.01035 0.00519
Se2 -0.00918 0.01065 -0.00262
Se3 0.00142 0.00003 -0.00089
Se4 0.02135 -0.02153 -0.00398
Se5 -0.00061 -0.00295 -0.00301
Se6 -0.00082 0.00064 -0.00258
Se7 0.00630 0.00132 0.01169
Se8 0.00010 -0.00289 -0.00005
Se9 -0.00820 -0.00172 -0.00356
Se10 0.00639 -0.02306 -0.01956
Se11 0.00189 -0.00353 0.00086
Se12 -0.00273 0.00601 0.00714
Sr1 -0.00837 0.09245 -0.01385
Sr2 -0.00189 0.00307 -0.00251
Sr3 0.00117 0.00046 -0.00214
Sr4 0.00137 0.00443 -0.00004
Ba1 0.00095 0.00257 0.00365
Ba2 -0.00286 -0.01044 0.00442
Ba3 0.00085 -0.00352 0.00038
Ba4 -0.00027 -0.00077 0.00169
Ba5 0.00750 -0.00457 0.00524
Ba6 -0.00333 -0.01019 0.00393
Pb1 -0.00331 -0.00419 -0.01018
Pb2 0.00134 0.00093 -0.00496

Sr1 moved by -0.00063 -0.00457 0.01427
O1 -0.00323 -0.00339 0.00686
O2 -0.00019 0.00108 -0.00363
O3 0.00383 -0.00247 0.00451
O4 -0.00062 -0.00254 0.00178
O5 -0.00033 0.00055 -0.00140
O6 0.00555 -0.00577 0.00906
O7 -0.00172 -0.00138 0.00661
O8 -0.00079 0.00162 0.00531
O9 0.00114 -0.00170 -0.00466
O10 0.00078 0.00326 -0.00242
O11 -0.00312 -0.00282 0.00489
O12 -0.00236 0.00360 -0.00421
O13 -0.00107 0.00039 -0.00109
O14 -0.00664 0.00416 -0.00187
O15 0.00036 -0.00006 -0.00220
O16 0.00052 -0.00042 -0.00121
O17 -0.00018 -0.00088 -0.01256
O18 0.00014 -0.00012 -0.00171
O19 -0.00036 -0.00176 -0.00337
O20 0.00027 -0.00077 -0.00326
O21 0.00015 -0.00098 -0.00078
O22 0.00142 0.00643 -0.00680
O23 0.00234 -0.00179 -0.00136
O24 0.00029 0.00239 -0.00217
O25 0.00542 -0.00231 -0.00207
O26 -0.00051 0.00073 0.00176
O27 0.00079 -0.01421 0.00221
O28 0.00610 -0.00258 0.01203
O29 0.00077 0.00215 0.00227
O30 0.00037 -0.00023 0.00290
O31 -0.00038 -0.00039 0.00099
O32 -0.00616 -0.00953 0.00382
O33 0.00124 -0.00207 0.01307
O34 -0.00164 0.00130 0.00120
O35 0.00034 -0.00112 0.00136
O36 -0.00041 -0.00297 0.00290
Se1 0.01749 -0.00134 0.00925
Se2 -0.01844 0.00223 0.00513
Se3 0.00089 -0.00160 0.00246
Se4 0.00634 -0.00237 -0.00735
Se5 -0.00202 0.00003 0.00351
Se6 -0.00097 0.00017 0.00193
Se7 0.00963 -0.00947 0.01944
Se8 0.00039 -0.00187 0.00340
Se9 0.00159 0.00603 -0.00348
Se10 -0.00093 0.01040 -0.01589
Se11 0.00137 -0.00008 -0.00256
Se12 -0.01123 -0.00251 0.02304
Sr1 -0.00340 0.04076 -0.08595
Sr2 0.00093 0.00385 0.00621
Sr3 0.00012 0.00336 0.00208
Sr4 -0.00168 0.00181 -0.00850
Ba1 0.00036 -0.00164 0.01539
Ba2 -0.00096 -0.00816 0.00024
Ba3 0.00151 -0.00101 0.00032
Ba4 -0.00037 -0.00321 0.00712
Ba5 0.00275 -0.00470 -0.00226
Ba6 -0.00179 -0.00793 -0.00081
Pb1 -0.00126 0.00929 -0.00068
Pb2 -0.00239 0.00255 0.00118

Sr1 moved by 0.00063 0.00457 -0.01427
O1 0.00074 0.00280 -0.00548
O2 0.00035 -0.00138 0.00253
O3 -0.00515 0.00889 -0.00655
O4 0.00033 0.00391 -0.00251
O5 -0.00011 0.00199 0.00305
O6 -0.00473 0.00344 -0.00899
O7 0.00142 0.00254 -0.00629
O8 0.00035 -0.00091 -0.00315
O9 -0.00253 0.00331 0.00968
O10 -0.00056 -0.00207 0.00151
O11 0.00663 0.00083 -0.00680
O12 0.00271 -0.00435 0.00510
O13 -0.00084 0.00066 0.00114
O14 0.00554 -0.00288 0.00217
O15 -0.00020 0.00038 0.00082
O16 -0.00047 -0.00194 0.00346
O17 0.00151 -0.00120 0.00471
O18 -0.00029 -0.00004 0.00250
O19 -0.00047 0.00217 0.00381
O20 0.00074 0.00073 0.00292
O21 -0.00008 0.00082 0.00441
O22 -0.00191 -0.00614 0.00707
O23 0.00149 -0.00002 0.00088
O24 -0.00033 -0.00171 0.00286
O25 -0.00838 0.00390 0.00404
O26 -0.00058 -0.00056 -0.00148
O27 0.00023 0.01458 -0.00221
O28 -0.00595 -0.00538 -0.00682
O29 -0.00063 -0.00144 -0.00412
O30 -0.00002 0.00020 -0.00319
O31 0.00002 0.00019 -0.00335
O32 0.00604 0.00815 -0.00268
O33 -0.00162 0.00122 -0.01236
O34 -0.00009 -0.00033 -0.00104
O35 0.00163 0.00078 -0.00322
O36 0.00101 0.00039 -0.00132
Se1 -0.01913 0.00152 -0.00880
Se2 0.01889 -0.00752 -0.00721
Se3 0.00107 0.00116 -0.00618
Se4 -0.00362 0.00219 0.00315
Se5 -0.00102 -0.00005 -0.00378
Se6 -0.00075 -0.00001 -0.00553
Se7 -0.00777 0.01868 -0.01713
Se8 0.00036 0.00001 -0.00297
Se9 -0.00180 -0.00291 0.00579
Se10 -0.00153 -0.01091 0.01540
Se11 0.00109 -0.00131 0.00516
Se12 0.01179 0.00250 -0.02608
Sr1 0.00292 -0.04074 0.08544
Sr2 -0.00136 -0.00364 -0.00541
Sr3 0.00007 -0.00425 -0.00135
Sr4 0.00237 -0.00217 0.01012
Ba1 0.00101 0.00398 -0.01493
Ba2 -0.00004 0.00663 -0.00013
Ba3 0.00040 0.00307 -0.00090
Ba4 -0.00094 0.00150 -0.00862
Ba5 -0.00166 0.00573 0.00360
Ba6 0.00012 0.00725 -0.00074
Pb1 0.00263 -0.00720 0.00164
Pb2 0.00111 -0.00503 -0.00165

Sr2 moved by 0.01500 -0.00002 -0.00001
O1 -0.00045 -0.00027 0.00106
O2 0.00285 0.00045 -0.00136
O3 -0.00041 0.00362 -0.00069
O4 -0.00074 -0.00013 -0.00079
O5 -0.00200 0.00275 0.00834
O6 0.00181 -0.00152 0.00118
O7 -0.00087 0.00057 0.00028
O8 0.00064 0.00055 0.00106
O9 0.00001 0.00125 0.00248
O10 -0.00026 0.00575 -0.00579
O11 0.00140 -0.00038 -0.00054
O12 -0.00122 -0.00146 0.00065
O13 0.00348 0.00022 -0.00135
O14 -0.00174 0.00155 0.00043
O15 -0.00248 -0.00234 -0.00080
O16 -0.01122 -0.00283 0.00584
O17 0.00676 -0.00179 -0.00320
O18 -0.00023 0.00013 0.00040
O19 -0.00016 0.00124 0.00162
O20 0.00480 -0.00457 -0.00551
O21 -0.00108 -0.00061 0.00219
O22 -0.00314 -0.00425 0.00072
O23 0.00613 -0.00023 0.00003
O24 0.00101 0.00292 -0.00037
O25 -0.00864 0.00156 0.00063
O26 -0.00205 -0.00029 -0.00047
O27 0.00958 0.00386 0.00312
O28 0.00382 -0.00061 0.00480
O29 -0.00069 -0.00023 -0.00159
O30 -0.00483 0.00165 -0.00022
O31 0.00895 0.00638 -0.00318
O32 -0.00170 -0.00308 -0.00342
O33 0.00001 0.00011 -0.00497
O34 -0.00014 0.00151 -0.00005
O35 -0.00317 0.00094 0.00018
O36 -0.00032 -0.00451 0.00454
Se1 -0.00007 0.00051 -0.00003
Se2 -0.00098 -0.00331 -0.00127
Se3 0.01792 0.00863 -0.01918
Se4 0.00088 -0.00066 -0.00214
Se5 0.00143 -0.01098 -0.00047
Se6 0.00029 0.00173 -0.00268
Se7 -0.00065 -0.00078 -0.00066
Se8 0.01233 -0.00019 0.02485
Se9 0.00341 0.00181 -0.01313
Se10 0.00155 -0.01195 0.01053
Se11 0.00225 0.00033 0.00260
Se12 0.01215 0.00936 0.00242
Sr1 -0.00291 0.00099 0.00139
Sr2 -0.07575 -0.00285 -0.00442
Sr3 -0.00250 0.00225 0.00022
Sr4 0.00294 -0.00090 0.00075
Ba1 -0.00155 0.00352 -0.00011
Ba2 -0.00680 -0.00200 -0.00111
Ba3 -0.00132 0.00300 -0.00005
Ba4 0.00536 -0.00676 -0.00018
Ba5 0.00501 0.00069 0.00106
Ba6 -0.00043 -0.00017 -0.00008
Pb1 0.00349 -0.00086 -0.00166
Pb2 0.02026 0.00068 -0.00189

Sr2 moved by -0.01500 0.00002 0.00001
O1 -0.00209 -0.00029 0.00031
O2 -0.00295 -0.00088 0.00049
O3 -0.00099 0.00276 -0.00125
O4 0.00046 0.00151 0.00007
O5 0.00155 -0.00018 -0.00671
O6 -0.00153 -0.00144 -0.00020
O7 0.00068 0.00061 0.00018
O8 -0.00110 0.00017 0.00114
O9 -0.00137 0.00036 0.00256
O10 0.00052 -0.00454 0.00483
O11 0.00232 -0.00134 -0.00057
O12 0.00150 0.00067 0.00025
O13 -0.00522 0.00085 0.00153
O14 0.00074 -0.00027 -0.00014
O15 0.00264 0.00262 -0.00058
O16 0.01093 0.00059 -0.00354
O17 -0.00541 -0.00029 -0.00467
O18 0.00011 -0.00029 0.00040
O19 -0.00072 -0.00084 -0.00113
O20 -0.00239 0.00434 0.00544
O21 0.00115 0.00042 0.00143
O22 0.00262 0.00454 -0.00049
O23 -0.00235 -0.00162 -0.00053
O24 -0.00109 -0.00225 0.00104
O25 0.00560 0.00006 0.00134
O26 0.00097 0.00045 0.00074
O27 -0.00898 -0.00340 -0.00398
O28 -0.00441 -0.00723 -0.00053
O29 0.00083 0.00094 -0.00029
O30 0.00517 -0.00168 -0.00008
O31 -0.00889 -0.00622 0.00027
O32 0.00245 0.00243 0.00377
O33 -0.00037 -0.00110 0.00561
O34 -0.00161 -0.00050 0.00018
O35 0.00513 -0.00128 -0.00204
O36 0.00091 0.00191 -0.00297
Se1 -0.00131 -0.00025 0.00039
Se2 0.00121 -0.00192 -0.00085
Se3 -0.01610 -0.00932 0.01574
Se4 0.00195 0.00038 -0.00205
Se5 -0.00430 0.01099 0.00019
Se6 -0.00202 -0.00153 -0.00093
Se7 0.00224 0.01016 0.00288
Se8 -0.01153 -0.00159 -0.02399
Se9 -0.00356 0.00140 0.01548
Se10 -0.00403 0.01149 -0.01088
Se11 0.00019 -0.00172 0.00001
Se12 -0.01146 -0.00942 -0.00572
Sr1 0.00260 -0.00160 -0.00158
Sr2 0.07441 0.00293 0.00527
Sr3 0.00265 -0.00316 0.00046
Sr4 -0.00227 0.00050 0.00093
Ba1 0.00294 -0.00116 0.00067
Ba2 0.00580 0.00042 0.00115
Ba3 0.00320 -0.00093 -0.00049
Ba4 -0.00667 0.00496 -0.00132
Ba5 -0.00393 0.00035 0.00024
Ba6 -0.00123 -0.00045 -0.00143
Pb1 -0.00211 0.00299 0.00258
Pb2 -0.02145 -0.00311 0.00134

Sr2 moved by -0.00216 0.01484 -0.00003
O1 -0.00104 -0.00183 -0.00132
O2 -0.00665 0.00814 -0.00241
O3 -0.00045 0.00314 -0.00189
O4 -0.00038 0.00058 -0.00135
O5 -0.00175 0.00417 0.00271
O6 0.00043 -0.00130 0.00160
O7 -0.00016 0.00098 -0.00010
O8 -0.00037 -0.00003 -0.00151
O9 -0.00044 -0.00102 0.00363
O10 0.00101 0.00381 0.00130
O11 0.00214 -0.00215 -0.00072
O12 0.00005 -0.00147 0.00172
O13 -0.00582 0.00899 0.00163
O14 0.00793 -0.00524 -0.00253
O15 -0.00092 -0.00048 -0.00147
O16 0.00369 0.01004 -0.00324
O17 -0.00293 0.00359 -0.01200
O18 -0.00043 -0.00313 0.00023
O19 0.00327 -0.00477 -0.00801
O20 0.00035 0.00826 0.00252
O21 0.00005 -0.00102 0.00181
O22 -0.00169 -0.00307 0.00019
O23 0.01014 0.01664 0.00250
O24 0.00115 -0.01178 0.00397
O25 -0.00524 0.00303 0.00004
O26 -0.00005 0.00027 -0.00004
O27 -0.00090 0.00582 -0.00056
O28 0.00073 -0.00490 -0.00744
O29 -0.00014 -0.00126 -0.00141
O30 0.00256 0.00000 0.00072
O31 0.00290 0.00961 -0.00114
O32 -0.00120 -0.00183 -0.00280
O33 0.00061 0.00089 0.00395
O34 -0.00081 -0.00142 0.00054
O35 -0.00215 0.00313 0.00052
O36 0.00014 -0.00212 0.00344
Se1 -0.00075 0.00179 -0.00006
Se2 -0.00021 -0.00301 -0.00206
Se3 0.01121 -0.01371 -0.00067
Se4 0.00090 0.00256 0.00039
Se5 -0.02317 0.02321 0.00271
Se6 -0.00152 0.00266 -0.00152
Se7 -0.00637 0.02517 0.01990
Se8 0.00461 -0.01058 -0.00433
Se9 0.00217 -0.00391 -0.00668
Se10 -0.00675 0.00261 -0.01024
Se11 0.00113 -0.00052 0.00184
Se12 0.00880 0.00349 0.00285
Sr1 0.00162 -0.00329 0.00274
Sr2 0.00767 -0.09212 0.01447
Sr3 0.00318 0.00444 0.00803
Sr4 -0.00155 -0.00119 0.00438
Ba1 0.00290 0.01111 -0.00389
Ba2 -0.00075 -0.00223 -0.00335
Ba3 0.00386 0.01098 -0.00540
Ba4 -0.00747 0.00397 -0.00520
Ba5 0.00018 0.00055 -0.00161
Ba6 -0.00087 0.00405 -0.00153
Pb1 -0.00098 -0.00042 0.00445
Pb2 -0.00145 -0.00788 0.00170

Sr2 moved by 0.00216 -0.01484 0.00003
O1 -0.00149 0.00128 0.00272
O2 0.00665 -0.00861 0.00152
O3 -0.00095 0.00321 -0.00005
O4 0.00009 0.00081 0.00063
O5 0.00132 -0.00160 -0.00101
O6 -0.00015 -0.00167 -0.00064
O7 -0.00003 0.00018 0.00054
O8 -0.00008 0.00078 0.00371
O9 -0.00094 0.00261 0.00137
O10 -0.00080 -0.00269 -0.00219
O11 0.00160 0.00043 -0.00040
O12 0.00023 0.00065 -0.00082
O13 0.00401 -0.00788 -0.00143
O14 -0.00905 0.00657 0.00286
O15 0.00108 0.00082 0.00009
O16 -0.00378 -0.01231 0.00555
O17 0.00468 -0.00733 0.00424
O18 0.00027 0.00296 0.00055
O19 -0.00409 0.00513 0.00838
O20 0.00075 -0.00831 -0.00282
O21 0.00002 0.00086 0.00183
O22 0.00116 0.00330 0.00007
O23 -0.00655 -0.01605 -0.00274
O24 -0.00122 0.01242 -0.00329
O25 0.00224 -0.00146 0.00193
O26 -0.00103 -0.00008 0.00034
O27 0.00189 -0.00546 0.00023
O28 -0.00136 -0.00302 0.01183
O29 0.00026 0.00198 -0.00043
O30 -0.00219 0.00002 -0.00103
O31 -0.00308 -0.00971 -0.00151
O32 0.00194 0.00115 0.00309
O33 -0.00097 -0.00186 -0.00333
O34 -0.00093 0.00244 -0.00039
O35 0.00411 -0.00349 -0.00240
O36 0.00045 -0.00046 -0.00190
Se1 -0.00065 -0.00151 0.00043
Se2 0.00044 -0.00218 -0.00003
Se3 -0.00915 0.01334 -0.00317
Se4 0.00193 -0.00284 -0.00461
Se5 0.01991 -0.02285 -0.00291
Se6 -0.00019 -0.00250 -0.00207
Se7 0.00811 -0.01623 -0.01808
Se8 -0.00399 0.00878 0.00460
Se9 -0.00233 0.00710 0.00919
Se10 0.00422 -0.00321 0.00991
Se11 0.00131 -0.00090 0.00074
Se12 -0.00805 -0.00337 -0.00613
Sr1 -0.00197 0.00271 -0.00293
Sr2 -0.00801 0.09167 -0.01376
Sr3 -0.00294 -0.00531 -0.00722
Sr4 0.00226 0.00082 -0.00271
Ba1 -0.00159 -0.00879 0.00455
Ba2 -0.00025 0.00065 0.00338
Ba3 -0.00189 -0.00886 0.00476
Ba4 0.00626 -0.00569 0.00374
Ba5 0.00089 0.00050 0.00291
Ba6 -0.00083 -0.00469 -0.00002
Pb1 0.00231 0.00246 -0.00353
Pb2 0.00013 0.00530 -0.00212

Sr2 moved by -0.00063 -0.00457 0.01427
O1 -0.00107 -0.00117 -0.00075
O2 0.00565 -0.00574 0.00905
O3 -0.00035 0.00386 -0.00289
O4 -0.00016 0.00059 -0.00185
O5 0.00175 -0.00167 -0.00613
O6 -0.00022 -0.00029 -0.00241
O7 -0.00037 -0.00021 -0.00254
O8 0.00005 -0.00136 -0.00232
O9 -0.00091 0.00092 0.00080
O10 -0.00284 0.00467 -0.00448
O11 0.00199 -0.00159 -0.00159
O12 0.00088 0.00202 -0.00125
O13 -0.00837 0.00062 0.00533
O14 -0.00040 0.00046 0.00293
O15 -0.00081 -0.00251 0.00162
O16 0.00518 -0.00775 0.00830
O17 0.00178 -0.00219 0.00784
O18 0.00028 0.00063 0.00177
O19 -0.00152 0.00160 0.00488
O20 -0.00173 -0.00215 0.00914
O21 0.00064 0.00134 0.00443
O22 -0.00089 -0.00157 0.00220
O23 -0.00067 -0.00444 0.00555
O24 -0.00080 0.00156 0.00124
O25 -0.00202 -0.00045 0.00294
O26 -0.00060 0.00008 -0.00159
O27 0.00469 0.00241 0.00772
O28 0.00016 -0.01774 0.00278
O29 0.00005 -0.00010 -0.00341
O30 -0.00677 0.00313 -0.00158
O31 -0.00412 -0.00865 0.00289
O32 0.00002 -0.00078 0.00189
O33 -0.00106 -0.00012 -0.00837
O34 -0.00056 0.00255 -0.00239
O35 0.00763 -0.00193 -0.00275
O36 0.00179 0.00472 -0.00579
Se1 -0.00108 -0.00072 0.00299
Se2 0.00019 -0.00395 0.00245
Se3 -0.01876 0.00543 0.00467
Se4 0.00099 -0.00024 0.00133
Se5 0.00402 -0.00321 -0.00556
Se6 -0.00068 0.00053 -0.00537
Se7 0.00136 0.01474 -0.01314
Se8 0.02041 -0.00360 0.00629
Se9 -0.01044 -0.00083 0.02406
Se10 0.00765 -0.01491 0.01799
Se11 0.00145 -0.00077 0.00475
Se12 0.00191 0.00467 -0.00580
Sr1 0.00102 0.00349 0.00572
Sr2 -0.00071 0.04110 -0.08231
Sr3 -0.00073 0.00513 -0.00043
Sr4 -0.00088 0.00234 0.00211
Ba1 0.00045 -0.00641 0.00031
Ba2 -0.00111 -0.00375 0.01545
Ba3 -0.00024 -0.00636 0.00014
Ba4 0.00143 -0.00575 -0.00363
Ba5 0.00091 -0.00167 0.00802
Ba6 -0.00024 -0.00226 0.00003
Pb1 0.00095 0.00565 0.00165
Pb2 -0.00420 0.00259 -0.01295

Sr2 moved by 0.00063 0.00457 -0.01427
O1 -0.00145 0.00061 0.00212
O2 -0.00603 0.00480 -0.00924
O3 -0.00105 0.00252 0.00095
O4 -0.00013 0.00079 0.00113
O5 -0.00216 0.00421 0.00781
O6 0.00048 -0.00265 0.00339
O7 0.00018 0.00140 0.00300
O8 -0.00050 0.00207 0.00451
O9 -0.00047 0.00070 0.00425
O10 0.00299 -0.00354 0.00359
O11 0.00173 -0.00012 0.00049
O12 -0.00060 -0.00282 0.00217
O13 0.00668 0.00069 -0.00451
O14 -0.00064 0.00083 -0.00265
O15 0.00097 0.00282 -0.00298
O16 -0.00524 0.00535 -0.00594
O17 -0.00042 0.00003 -0.01574
O18 -0.00041 -0.00080 -0.00098
O19 0.00066 -0.00119 -0.00439
O20 0.00288 0.00214 -0.00939
O21 -0.00058 -0.00152 -0.00082
O22 0.00035 0.00181 -0.00195
O23 0.00445 0.00266 -0.00603
O24 0.00074 -0.00088 -0.00058
O25 -0.00102 0.00204 -0.00099
O26 -0.00049 0.00008 0.00188
O27 -0.00438 -0.00192 -0.00886
O28 -0.00078 0.00999 0.00140
O29 0.00008 0.00080 0.00154
O30 0.00719 -0.00315 0.00126
O31 0.00460 0.00912 -0.00614
O32 0.00072 0.00010 -0.00163
O33 0.00073 -0.00085 0.00903
O34 -0.00118 -0.00156 0.00253
O35 -0.00575 0.00159 0.00086
O36 -0.00124 -0.00735 0.00734
Se1 -0.00031 0.00098 -0.00265
Se2 0.00006 -0.00129 -0.00457
Se3 0.02050 -0.00583 -0.00845
Se4 0.00183 -0.00002 -0.00553
Se5 -0.00695 0.00310 0.00529
Se6 -0.00104 -0.00036 0.00178
Se7 0.00025 -0.00539 0.01545
Se8 -0.01942 0.00182 -0.00596
Se9 0.01052 0.00409 -0.02189
Se10 -0.01036 0.01457 -0.01850
Se11 0.00100 -0.00061 -0.00214
Se12 -0.00105 -0.00454 0.00262
Sr1 -0.00137 -0.00416 -0.00595
Sr2 0.00044 -0.04152 0.08338
Sr3 0.00091 -0.00602 0.00110
Sr4 0.00158 -0.00275 -0.00040
Ba1 0.00091 0.00869 0.00024
Ba2 0.00010 0.00216 -0.01524
Ba3 0.00215 0.00851 -0.00067
Ba4 -0.00275 0.00404 0.00208
Ba5 0.00016 0.00272 -0.00674
Ba6 -0.00143 0.00166 -0.00153
Pb1 0.00040 -0.00354 -0.00078
Pb2 0.00293 -0.00515 0.01260

Sr3 moved by 0.01500 -0.00002 -0.00001
O1 -0.00543 0.00084 0.00179
O2 -0.00011 0.00007 -0.00055
O3 0.00340 0.00652 0.00173
O4 0.00936 0.00425 0.00350
O5 -0.00134 0.00077 0.00121
O6 -0.00113 -0.00056 0.00077
O7 -0.00217 -0.00218 -0.00339
O8 0.00847 0.00647 -0.00036
O9 0.00540 0.00007 0.00326
O10 0.00118 0.00317 -0.00115
O11 -0.00524 -0.00012 -0.00091
O12 -0.00275 -0.00481 0.00107
O13 0.00331 0.00125 0.00031
O14 0.00114 0.00061 0.00084
O15 -0.01082 -0.00161 0.00398
O16 -0.00253 -0.00364 0.00102
O17 0.00137 -0.00059 -0.00397
O18 0.00295 0.00066 -0.00064
O19 0.00248 -0.00415 -0.00539
O20 0.00081 0.00103 0.00118
O21 -0.00173 0.00137 0.00936
O22 -0.00162 -0.00094 0.00032
O23 0.00619 -0.00123 -0.00175
O24 -0.00043 0.00545 -0.00494
O25 -0.00196 0.00128 0.00100
O26 -0.00552 0.00175 0.00007
O27 -0.00007 -0.00065 -0.00055
O28 -0.00004 -0.00346 0.00245
O29 0.00025 0.00096 -0.00622
O30 -0.00132 -0.00038 -0.00076
O31 0.00069 0.00009 -0.00124
O32 -0.00040 -0.00035 0.00020
O33 -0.00095 -0.00108 -0.00032
O34 -0.00149 -0.00270 0.00383
O35 0.00179 -0.00015 -0.00056
O36 0.00103 -0.00030 0.00068
Se1 0.01117 0.00960 0.00428
Se2 -0.00130 -0.00814 -0.00285
Se3 0.00215 0.00139 -0.00274
Se4 0.00491 0.00005 -0.01640
Se5 0.01038 0.00066 0.02406
Se6 0.01623 0.00918 -0.01941
Se7 -0.00026 0.00394 0.00087
Se8 0.00316 -0.01192 -0.00011
Se9 -0.00060 0.00107 0.00114
Se10 -0.00021 0.00081 0.00112
Se11 0.00400 -0.01240 0.01201
Se12 0.00101 0.00042 -0.00183
Sr1 0.00245 -0.00100 -0.00019
Sr2 -0.00279 0.00279 0.00029
Sr3 -0.07454 -0.00329 -0.00452
Sr4 -0.00242 0.00110 0.00232
Ba1 0.00670 -0.00464 0.00086
Ba2 -0.00275 0.00117 0.00024
Ba3 -0.00535 -0.00017 -0.00139
Ba4 -0.00291 0.00147 -0.00113
Ba5 0.00093 0.00066 0.00132
Ba6 0.00363 -0.00014 -0.00035
Pb1 0.02150 0.00290 -0.00111
Pb2 0.00216 -0.00320 -0.00235

Sr3 moved by -0.01500 0.00002 0.00001
O1 0.00288 -0.00138 -0.00042
O2 0.00023 -0.00035 -0.00055
O3 -0.00485 -0.00010 -0.00359
O4 -0.00920 -0.00301 -0.00359
O5 0.00090 0.00180 0.00045
O6 0.00135 -0.00238 0.00020
O7 0.00198 0.00333 0.00381
O8 -0.00935 -0.00612 0.00307
O9 -0.00676 0.00156 0.00179
O10 -0.00092 -0.00200 0.00026
O11 0.00900 -0.00162 -0.00020
O12 0.00302 0.00398 -0.00014
O13 -0.00516 -0.00015 -0.00025
O14 -0.00220 0.00069 -0.00054
O15 0.01131 0.00181 -0.00539
O16 0.00258 0.00133 0.00124
O17 -0.00002 -0.00148 -0.00389
O18 -0.00284 -0.00067 0.00120
O19 -0.00471 0.00476 0.00557
O20 0.00025 -0.00106 -0.00157
O21 0.00182 -0.00156 -0.00570
O22 0.00110 0.00119 -0.00008
O23 -0.00252 -0.00060 0.00114
O24 0.00035 -0.00483 0.00568
O25 -0.00104 0.00032 0.00097
O26 0.00447 -0.00158 0.00021
O27 0.00112 0.00098 0.00032
O28 -0.00062 -0.00432 0.00189
O29 -0.00013 -0.00026 0.00436
O30 0.00169 0.00035 0.00045
O31 -0.00106 -0.00030 -0.00116
O32 0.00115 -0.00031 0.00010
O33 0.00057 0.00009 0.00099
O34 -0.00026 0.00371 -0.00368
O35 0.00016 -0.00017 -0.00131
O36 -0.00044 -0.00231 0.00091
Se1 -0.01246 -0.00919 -0.00386
Se2 0.00160 0.00281 0.00068
Se3 -0.00016 -0.00187 -0.00099
Se4 -0.00207 -0.00036 0.01221
Se5 -0.01347 -0.00075 -0.02477
Se6 -0.01779 -0.00877 0.01551
Se7 0.00193 0.00534 0.00129
Se8 -0.00258 0.01004 0.00055
Se9 0.00047 0.00211 0.00122
Se10 -0.00227 -0.00123 -0.00147
Se11 -0.00157 0.01105 -0.00940
Se12 -0.00023 -0.00033 -0.00141
Sr1 -0.00276 0.00040 -0.00001
Sr2 0.00237 -0.00261 0.00053
Sr3 0.07562 0.00248 0.00518
Sr4 0.00309 -0.00149 -0.00065
Ba1 -0.00534 0.00707 -0.00029
Ba2 0.00178 -0.00275 -0.00019
Ba3 0.00725 0.00225 0.00087
Ba4 0.00157 -0.00321 -0.00035
Ba5 0.00013 0.00038 -0.00003
Ba6 -0.00531 -0.00048 -0.00118
Pb1 -0.02022 -0.00089 0.00211
Pb2 -0.00345 0.00065 0.00189

Sr3 moved by -0.00216 0.01484 -0.00003
O1 -0.00440 0.00305 0.00215
O2 -0.00026 -0.00319 -0.00070
O3 0.00033 0.00232 -0.01062
O4 -0.00151 0.00631 -0.00070
O5 -0.00020 0.00033 0.00082
O6 0.00866 -0.00740 -0.00222
O7 -0.00166 -0.00089 -0.00272
O8 0.00267 0.00997 0.00141
O9 -0.00468 0.00708 -0.00565
O10 0.00131 -0.01150 0.00318
O11 -0.00189 0.00140 -0.00150
O12 -0.00128 -0.00356 0.00051
O13 0.00751 0.01566 0.00252
O14 -0.00025 0.00084 0.00128
O15 0.00388 0.01130 -0.00511
O16 -0.00098 -0.00184 0.00035
O17 0.00093 -0.00284 -0.00278
O18 -0.00665 0.00838 -0.00166
O19 -0.00066 0.00850 0.00287
O20 0.00418 -0.00494 -0.00833
O21 -0.00150 0.00280 0.00366
O22 -0.00035 -0.00092 0.00140
O23 -0.00305 0.00750 0.00121
O24 0.00089 0.00361 0.00208
O25 -0.00124 -0.00050 0.00083
O26 0.00184 0.00005 0.00102
O27 0.00030 0.00004 -0.00110
O28 -0.00008 -0.00392 0.00125
O29 0.00085 0.00171 0.00272
O30 0.00068 0.00015 -0.00035
O31 -0.00033 -0.00052 -0.00381
O32 0.00031 0.00007 -0.00016
O33 -0.00038 -0.00212 -0.00018
O34 -0.00103 -0.00034 0.00276
O35 0.00119 -0.00172 -0.00296
O36 0.00035 -0.00324 0.00124
Se1 0.00775 0.00355 0.00469
Se2 -0.00717 0.01828 0.01811
Se3 0.00032 0.00236 -0.00160
Se4 0.00368 -0.00566 -0.01011
Se5 0.00285 -0.00971 -0.00452
Se6 0.00928 -0.01348 -0.00050
Se7 0.00051 0.00421 0.00005
Se8 -0.02105 0.02191 0.00299
Se9 -0.00059 0.00429 0.00370
Se10 -0.00134 0.00000 0.00039
Se11 -0.00424 0.00230 -0.00878
Se12 0.00035 0.00169 -0.00187
Sr1 -0.00208 -0.00132 0.00345
Sr2 0.00281 0.00495 0.00796
Sr3 0.00788 -0.09201 0.01449
Sr4 0.00215 -0.00321 0.00367
Ba1 -0.00623 0.00600 -0.00420
Ba2 0.00234 0.00911 -0.00500
Ba3 0.00070 -0.00041 -0.00362
Ba4 0.00162 0.00910 -0.00501
Ba5 0.00053 0.00490 -0.00009
Ba6 -0.00119 -0.00029 -0.00302
Pb1 -0.00009 -0.00551 0.00235
Pb2 -0.00227 -0.00267 0.00376

Sr3 moved by 0.00216 -0.01484 0.00003
O1 0.00186 -0.00358 -0.00076
O2 0.00044 0.00291 -0.00039
O3 -0.00175 0.00419 0.00864
O4 0.00129 -0.00496 0.00008
O5 -0.00024 0.00221 0.00084
O6 -0.00832 0.00441 0.00317
O7 0.00148 0.00208 0.00318
O8 -0.00331 -0.00935 0.00103
O9 0.00293 -0.00380 0.01059
O10 -0.00106 0.01270 -0.00408
O11 0.00560 -0.00310 0.00039
O12 0.00157 0.00280 0.00039
O13 -0.00918 -0.01699 -0.00272
O14 -0.00082 0.00047 -0.00096
O15 -0.00358 -0.01105 0.00368
O16 0.00102 -0.00054 0.00192
O17 0.00044 0.00080 -0.00504
O18 0.00666 -0.00836 0.00225
O19 -0.00026 -0.00807 -0.00247
O20 -0.00318 0.00496 0.00806
O21 0.00157 -0.00298 -0.00006
O22 -0.00017 0.00120 -0.00115
O23 0.00678 -0.00936 -0.00184
O24 -0.00092 -0.00289 -0.00141
O25 -0.00178 0.00209 0.00114
O26 -0.00291 0.00007 -0.00073
O27 0.00076 0.00028 0.00087
O28 -0.00057 -0.00385 0.00309
O29 -0.00073 -0.00103 -0.00456
O30 -0.00030 -0.00020 0.00003
O31 -0.00004 0.00029 0.00141
O32 0.00044 -0.00073 0.00047
O33 0.00002 0.00112 0.00080
O34 -0.00072 0.00132 -0.00259
O35 0.00075 0.00139 0.00107
O36 0.00023 0.00062 0.00032
Se1 -0.00910 -0.00332 -0.00429
Se2 0.00731 -0.02317 -0.01988
Se3 0.00165 -0.00280 -0.00215
Se4 -0.00082 0.00536 0.00577
Se5 -0.00576 0.00965 0.00440
Se6 -0.01108 0.01357 -0.00300
Se7 0.00116 0.00504 0.00208
Se8 0.02202 -0.02414 -0.00264
Se9 0.00045 -0.00111 -0.00131
Se10 -0.00116 -0.00039 -0.00071
Se11 0.00673 -0.00352 0.01138
Se12 0.00045 -0.00162 -0.00138
Sr1 0.00173 0.00069 -0.00364
Sr2 -0.00331 -0.00480 -0.00728
Sr3 -0.00780 0.09173 -0.01371
Sr4 -0.00144 0.00279 -0.00200
Ba1 0.00749 -0.00366 0.00474
Ba2 -0.00340 -0.01073 0.00515
Ba3 0.00120 0.00248 0.00311
Ba4 -0.00287 -0.01079 0.00343
Ba5 0.00057 -0.00384 0.00142
Ba6 -0.00048 -0.00034 0.00150
Pb1 0.00149 0.00767 -0.00147
Pb2 0.00102 0.00021 -0.00422

Sr3 moved by -0.00063 -0.00457 0.01427
O1 0.00545 -0.00204 -0.00110
O2 0.00042 0.00058 0.00083
O3 -0.00024 -0.01071 -0.00018
O4 0.00476 0.00278 0.00838
O5 0.00040 0.00271 0.00347
O6 0.00025 -0.00166 0.00329
O7 -0.00044 0.00016 0.00201
O8 -0.00500 -0.00886 0.00603
O9 0.00042 -0.00025 0.01433
O10 -0.00065 0.00179 0.00047
O11 0.00138 -0.00211 0.00142
O12 -0.00047 -0.00208 0.00253
O13 -0.00349 -0.00304 0.00582
O14 -0.00088 0.00182 -0.00275
O15 0.00534 -0.00637 0.00639
O16 -0.00087 -0.00383 0.00342
O17 0.00046 -0.00092 -0.00566
O18 0.00604 -0.00501 0.00908
O19 -0.00280 -0.00196 0.00943
O20 -0.00057 0.00137 0.00444
O21 0.00198 -0.00302 -0.00516
O22 0.00047 0.00255 -0.00160
O23 -0.00572 -0.00106 0.00429
O24 -0.00290 0.00446 -0.00370
O25 -0.00137 0.00006 -0.00006
O26 -0.00755 0.00322 -0.00128
O27 0.00052 0.00007 -0.00161
O28 0.00003 -0.00323 0.00025
O29 -0.00085 0.00071 -0.00963
O30 0.00013 -0.00001 -0.00189
O31 0.00008 -0.00182 -0.00461
O32 0.00010 -0.00115 -0.00262
O33 -0.00020 -0.00094 -0.00214
O34 0.00066 0.00655 -0.00648
O35 0.00115 -0.00106 -0.00237
O36 0.00060 0.00077 -0.00167
Se1 0.00075 0.00471 -0.00407
Se2 0.00068 0.00743 -0.01544
Se3 0.00117 0.00022 -0.00544
Se4 -0.00918 -0.00264 0.02097
Se5 0.01827 -0.00276 0.00604
Se6 -0.02037 0.00569 0.00478
Se7 0.00088 0.00332 0.00460
Se8 0.00580 -0.00403 -0.00521
Se9 -0.00048 0.00147 0.00461
Se10 -0.00102 -0.00029 0.00327
Se11 0.01033 -0.01547 0.01963
Se12 0.00001 -0.00081 0.00120
Sr1 -0.00140 0.00225 0.00114
Sr2 -0.00104 0.00566 -0.00035
Sr3 -0.00057 0.04113 -0.08261
Sr4 0.00155 0.00365 0.00669
Ba1 0.00278 -0.00373 -0.00254
Ba2 -0.00169 -0.00826 0.00042
Ba3 0.00035 -0.00191 0.01499
Ba4 -0.00089 -0.00838 -0.00070
Ba5 0.00113 -0.00145 0.00142
Ba6 -0.00046 -0.00250 0.00663
Pb1 -0.00289 0.00494 -0.01238
Pb2 -0.00036 0.00332 0.00100

Sr3 moved by 0.00063 0.00457 -0.01427
O1 -0.00793 0.00149 0.00250
O2 -0.00027 -0.00085 -0.00193
O3 -0.00118 0.01704 -0.00159
O4 -0.00431 -0.00155 -0.00819
O5 -0.00083 -0.00015 -0.00179
O6 0.00000 -0.00128 -0.00230
O7 0.00026 0.00103 -0.00151
O8 0.00370 0.00890 -0.00298
O9 -0.00179 0.00196 -0.00926
O10 0.00089 -0.00064 -0.00136
O11 0.00238 0.00038 -0.00251
O12 0.00077 0.00130 -0.00162
O13 0.00163 0.00406 -0.00577
O14 -0.00017 -0.00054 0.00304
O15 -0.00507 0.00673 -0.00785
O16 0.00091 0.00149 -0.00118
O17 0.00090 -0.00115 -0.00222
O18 -0.00565 0.00551 -0.00920
O19 0.00182 0.00233 -0.00909
O20 0.00161 -0.00141 -0.00483
O21 -0.00193 0.00286 0.00878
O22 -0.00100 -0.00229 0.00183
O23 0.00933 -0.00099 -0.00554
O24 0.00292 -0.00375 0.00437
O25 -0.00163 0.00153 0.00202
O26 0.00641 -0.00306 0.00156
O27 0.00054 0.00027 0.00137
O28 -0.00067 -0.00456 0.00409
O29 0.00094 -0.00003 0.00776
O30 0.00024 -0.00001 0.00158
O31 -0.00046 0.00162 0.00222
O32 0.00065 0.00047 0.00292
O33 -0.00017 -0.00004 0.00281
O34 -0.00237 -0.00552 0.00665
O35 0.00078 0.00073 0.00050
O36 -0.00002 -0.00335 0.00325
Se1 -0.00221 -0.00449 0.00436
Se2 -0.00041 -0.01273 0.01317
Se3 0.00081 -0.00068 0.00170
Se4 0.01178 0.00228 -0.02498
Se5 -0.02156 0.00266 -0.00621
Se6 0.01889 -0.00557 -0.00834
Se7 0.00075 0.00598 -0.00243
Se8 -0.00516 0.00227 0.00564
Se9 0.00036 0.00169 -0.00224
Se10 -0.00148 -0.00013 -0.00362
Se11 -0.00768 0.01400 -0.01686
Se12 0.00078 0.00089 -0.00443
Sr1 0.00106 -0.00284 -0.00137
Sr2 0.00060 -0.00549 0.00118
Sr3 0.00058 -0.04144 0.08304
Sr4 -0.00084 -0.00399 -0.00498
Ba1 -0.00141 0.00606 0.00317
Ba2 0.00069 0.00661 -0.00038
Ba3 0.00156 0.00400 -0.01569
Ba4 -0.00042 0.00672 -0.00077
Ba5 -0.00006 0.00247 -0.00014
Ba6 -0.00121 0.00188 -0.00814
Pb1 0.00424 -0.00280 0.01317
Pb2 -0.00091 -0.00586 -0.00142

Sr4 moved by 0.01500 -0.00002 -0.00001
O1 -0.00841 -0.00039 -0.00015
O2 -0.00144 -0.00028 -0.00132
O3 0.01073 0.00654 0.00287
O4 0.00480 0.00370 0.00178
O5 -0.00098 0.00083 0.00017
O6 -0.00453 0.00110 -0.00075
O7 0.01166 0.00699 0.00004
O8 -0.00287 -0.00229 -0.00292
O9 -0.00032 0.00116 -0.00352
O10 0.00090 0.00176 -0.00066
O11 -0.00289 0.00088 0.00138
O12 -0.00060 -0.00383 0.00447
O13 -0.00041 0.00058 0.00021
O14 0.00213 0.00110 -0.00104
O15 0.00033 0.00081 -0.00084
O16 -0.00026 -0.00214 0.00091
O17 -0.00121 0.00029 0.00352
O18 0.00171 -0.00017 0.00103
O19 -0.00127 0.00005 0.00040
O20 0.00159 0.00025 -0.00027
O21 0.00086 -0.00005 0.00157
O22 -0.00030 0.00519 -0.00589
O23 0.00157 -0.00086 -0.00019
O24 -0.00136 -0.00086 0.00060
O25 0.00460 -0.00093 -0.00007
O26 -0.00176 0.00092 0.00060
O27 -0.00204 -0.00227 -0.00025
O28 -0.01283 -0.00593 0.00883
O29 0.00637 -0.00049 -0.00005
O30 -0.00015 0.00022 -0.00018
O31 0.00075 0.00119 0.00027
O32 0.00552 -0.00406 -0.00883
O33 -0.00160 -0.00126 0.00078
O34 -0.00386 -0.00411 0.00067
O35 0.00543 0.00038 -0.00017
O36 0.00140 0.00143 0.00011
Se1 0.00347 0.00026 -0.01548
Se2 0.00218 -0.01492 0.01103
Se3 0.00206 0.00086 -0.00060
Se4 0.01321 0.00988 0.00249
Se5 -0.00118 0.00047 -0.00043
Se6 -0.00218 -0.00078 -0.00169
Se7 0.01773 0.01359 -0.01537
Se8 0.00008 -0.00156 0.00026
Se9 0.00245 -0.00901 0.00066
Se10 -0.00011 0.00148 -0.00093
Se11 -0.00046 -0.00628 -0.00060
Se12 0.01056 0.00220 0.02534
Sr1 0.01621 0.00110 -0.00111
Sr2 0.00239 -0.00146 -0.00128
Sr3 -0.00265 0.00098 0.00194
Sr4 -0.07555 -0.00286 -0.00650
Ba1 0.00544 0.00146 0.00089
Ba2 0.00000 -0.00097 0.00078
Ba3 -0.00130 0.00346 -0.00084
Ba4 -0.00700 -0.00192 -0.00198
Ba5 -0.00188 0.00272 0.00084
Ba6 0.00540 -0.00647 -0.00017
Pb1 0.00425 -0.00026 0.00074
Pb2 -0.00442 0.00257 -0.00107

Sr4 moved by -0.01500 0.00002 0.00001
O1 0.00584 -0.00013 0.00154
O2 0.00160 -0.00001 0.00021
O3 -0.01269 0.00000 -0.00553
O4 -0.00504 -0.00238 -0.00258
O5 0.00055 0.00173 0.00149
O6 0.00478 -0.00405 0.00174
O7 -0.01142 -0.00544 -0.00008
O8 0.00242 0.00303 0.00516
O9 -0.00105 0.00045 0.00854
O10 -0.00067 -0.00057 -0.00025
O11 0.00664 -0.00261 -0.00247
O12 0.00088 0.00303 -0.00358
O13 -0.00150 0.00047 -0.00017
O14 -0.00346 0.00002 0.00161
O15 -0.00017 -0.00049 -0.00053
O16 0.00031 -0.00021 0.00135
O17 0.00256 -0.00232 -0.01141
O18 -0.00185 0.00001 -0.00023
O19 0.00043 0.00035 0.00004
O20 -0.00058 -0.00028 -0.00007
O21 -0.00078 -0.00012 0.00206
O22 -0.00019 -0.00490 0.00607
O23 0.00225 -0.00096 -0.00029
O24 0.00131 0.00152 0.00008
O25 -0.00746 0.00254 0.00215
O26 0.00074 -0.00077 -0.00032
O27 0.00309 0.00255 0.00001
O28 0.01205 -0.00178 -0.00455
O29 -0.00626 0.00118 -0.00184
O30 0.00055 -0.00025 -0.00013
O31 -0.00116 -0.00140 -0.00263
O32 -0.00339 0.00322 0.00940
O33 0.00123 0.00025 -0.00011
O34 0.00212 0.00515 -0.00054
O35 -0.00353 -0.00075 -0.00171
O36 -0.00085 -0.00402 0.00146
Se1 -0.00488 0.00005 0.01581
Se2 -0.00195 0.00967 -0.01316
Se3 -0.00009 -0.00130 -0.00313
Se4 -0.01049 -0.01031 -0.00676
Se5 -0.00187 -0.00048 0.00017
Se6 0.00046 0.00094 -0.00191
Se7 -0.01620 -0.00455 0.01782
Se8 0.00068 -0.00030 0.00017
Se9 -0.00243 0.01219 0.00170
Se10 -0.00240 -0.00186 0.00057
Se11 0.00283 0.00501 0.00327
Se12 -0.00974 -0.00203 -0.02813
Sr1 -0.01647 -0.00164 0.00082
Sr2 -0.00282 0.00164 0.00208
Sr3 0.00286 -0.00186 -0.00121
Sr4 0.07530 0.00236 0.00843
Ba1 -0.00408 0.00088 -0.00029
Ba2 -0.00099 -0.00062 -0.00070
Ba3 0.00324 -0.00136 0.00027
Ba4 0.00570 0.00021 0.00045
Ba5 0.00292 -0.00169 0.00047
Ba6 -0.00707 0.00576 -0.00134
Pb1 -0.00293 0.00234 0.00015
Pb2 0.00312 -0.00512 0.00057

Sr4 moved by -0.00216 0.01484 -0.00003
O1 -0.00463 0.00094 -0.00087
O2 -0.00002 0.00007 -0.00045
O3 -0.00298 0.00879 -0.00202
O4 0.00064 0.00009 -0.00964
O5 -0.00044 -0.00010 0.00034
O6 0.00230 -0.00177 0.00175
O7 0.00363 0.01092 0.00097
O8 -0.00195 -0.00105 -0.00197
O9 0.00000 0.00227 0.00653
O10 0.00019 -0.00139 -0.00003
O11 -0.00192 0.00298 0.00089
O12 -0.00012 -0.00124 0.00329
O13 -0.00029 -0.00104 -0.00172
O14 -0.00687 0.00848 -0.00146
O15 0.00022 -0.00010 -0.00201
O16 -0.00096 -0.00064 -0.00077
O17 -0.00081 0.00180 -0.00209
O18 0.00025 0.00018 0.00155
O19 -0.00014 0.00090 -0.00082
O20 0.00087 -0.00021 -0.00310
O21 0.00049 -0.00228 0.00320
O22 0.00058 0.00319 0.00211
O23 0.00200 -0.00223 -0.00049
O24 -0.00019 -0.00077 0.00154
O25 -0.00642 0.00879 0.00313
O26 0.00869 -0.00591 -0.00288
O27 0.00003 -0.00046 -0.00082
O28 0.00441 0.00650 -0.00254
O29 -0.00385 0.00601 -0.00927
O30 0.00009 -0.00296 -0.00031
O31 0.00252 -0.00481 -0.00808
O32 -0.00014 0.00801 0.00398
O33 -0.00009 -0.00201 0.00018
O34 -0.00225 -0.00292 0.00015
O35 0.00701 0.01581 -0.00060
O36 0.00136 -0.01300 0.00436
Se1 0.00243 -0.00584 -0.00859
Se2 -0.00536 0.00070 -0.01166
Se3 0.00095 -0.00078 -0.00109
Se4 0.00955 0.00317 0.00264
Se5 -0.00125 0.00195 0.00013
Se6 -0.00129 -0.00018 -0.00277
Se7 0.01013 -0.00862 0.00264
Se8 -0.00054 0.00202 0.00309
Se9 -0.02001 0.02298 0.00307
Se10 -0.00191 0.00262 0.00027
Se11 -0.00642 0.02216 0.02069
Se12 0.00508 -0.01017 -0.00663
Sr1 -0.00119 -0.00493 0.00078
Sr2 -0.00130 -0.00083 0.00289
Sr3 0.00176 -0.00344 0.00325
Sr4 0.00854 -0.09294 0.01458
Ba1 0.00030 0.00108 -0.00215
Ba2 -0.00040 0.00377 -0.00062
Ba3 0.00332 0.01068 -0.00466
Ba4 -0.00093 -0.00226 -0.00411
Ba5 0.00303 0.01041 -0.00404
Ba6 -0.00780 0.00478 -0.00535
Pb1 -0.00130 -0.00114 0.00519
Pb2 0.00336 0.00398 0.01041

Sr4 moved by 0.00216 -0.01484 0.00003
O1 0.00212 -0.00152 0.00225
O2 0.00016 -0.00033 -0.00063
O3 0.00148 -0.00239 -0.00004
O4 -0.00090 0.00109 0.00890
O5 -0.00001 0.00266 0.00136
O6 -0.00205 -0.00113 -0.00077
O7 -0.00360 -0.00962 -0.00079
O8 0.00149 0.00176 0.00415
O9 -0.00136 -0.00064 -0.00152
O10 0.00004 0.00259 -0.00087
O11 0.00567 -0.00473 -0.00200
O12 0.00040 0.00046 -0.00241
O13 -0.00162 0.00210 0.00178
O14 0.00568 -0.00734 0.00193
O15 -0.00006 0.00040 0.00064
O16 0.00100 -0.00167 0.00301
O17 0.00217 -0.00385 -0.00574
O18 -0.00039 -0.00036 -0.00077
O19 -0.00071 -0.00051 0.00125
O20 0.00015 0.00021 0.00276
O21 -0.00043 0.00211 0.00039
O22 -0.00113 -0.00299 -0.00185
O23 0.00185 0.00042 0.00000
O24 0.00014 0.00140 -0.00087
O25 0.00350 -0.00713 -0.00100
O26 -0.00984 0.00611 0.00320
O27 0.00102 0.00083 0.00057
O28 -0.00515 -0.01420 0.00692
O29 0.00436 -0.00708 0.00753
O30 0.00027 0.00292 -0.00001
O31 -0.00289 0.00456 0.00562
O32 0.00096 -0.00871 -0.00361
O33 -0.00027 0.00103 0.00049
O34 0.00050 0.00389 0.00000
O35 -0.00536 -0.01388 -0.00106
O36 -0.00079 0.01038 -0.00279
Se1 -0.00386 0.00612 0.00907
Se2 0.00555 -0.00609 0.00956
Se3 0.00102 0.00029 -0.00267
Se4 -0.00676 -0.00342 -0.00688
Se5 -0.00181 -0.00194 -0.00039
Se6 -0.00043 0.00038 -0.00080
Se7 -0.00838 0.01796 -0.00058
Se8 0.00130 -0.00390 -0.00268
Se9 0.01968 -0.01947 -0.00063
Se10 -0.00058 -0.00305 -0.00061
Se11 0.00896 -0.02393 -0.01846
Se12 -0.00442 0.01030 0.00322
Sr1 0.00082 0.00427 -0.00097
Sr2 0.00083 0.00094 -0.00211
Sr3 -0.00159 0.00259 -0.00253
Sr4 -0.00780 0.09226 -0.01285
Ba1 0.00106 0.00127 0.00273
Ba2 -0.00063 -0.00537 0.00066
Ba3 -0.00146 -0.00862 0.00417
Ba4 -0.00037 0.00056 0.00256
Ba5 -0.00190 -0.00933 0.00526
Ba6 0.00623 -0.00540 0.00389
Pb1 0.00268 0.00327 -0.00430
Pb2 -0.00456 -0.00651 -0.01073

Sr4 moved by -0.00063 -0.00457 0.01427
O1 -0.00193 -0.00122 0.00297
O2 0.00029 -0.00019 -0.00265
O3 0.00492 0.00468 0.00803
O4 0.00015 -0.01372 0.00173
O5 -0.00011 0.00038 -0.00177
O6 -0.00594 0.00205 -0.00153
O7 -0.00575 -0.00789 0.00305
O8 -0.00043 0.00007 0.00325
O9 -0.00152 0.00098 -0.00613
O10 0.00042 0.00263 -0.00297
O11 0.00874 -0.00396 -0.00361
O12 0.00179 0.00587 -0.00649
O13 -0.00053 -0.00036 -0.00110
O14 0.00435 -0.00426 0.00962
O15 0.00058 0.00093 -0.00302
O16 0.00030 -0.00139 -0.00037
O17 0.00252 -0.00354 -0.01109
O18 -0.00035 0.00116 -0.00268
O19 -0.00065 -0.00055 -0.00287
O20 0.00056 -0.00199 -0.00376
O21 -0.00007 -0.00080 -0.00040
O22 -0.00283 0.00408 -0.00452
O23 0.00180 -0.00104 -0.00136
O24 0.00065 0.00299 -0.00162
O25 -0.00627 -0.00090 0.00722
O26 -0.00033 -0.00013 0.00318
O27 0.00005 -0.00306 0.00203
O28 0.00413 -0.00960 0.00776
O29 0.00150 -0.00136 0.01176
O30 0.00023 0.00062 0.00146
O31 -0.00077 0.00116 0.00305
O32 -0.00114 -0.00229 0.00667
O33 0.00051 0.00129 0.00352
O34 -0.00159 -0.00119 0.00218
O35 -0.00104 -0.00325 0.00524
O36 -0.00049 -0.00047 0.00190
Se1 -0.01209 -0.00233 0.02464
Se2 0.00872 -0.01666 0.01716
Se3 0.00088 -0.00013 0.00186
Se4 0.00315 0.00436 -0.00671
Se5 -0.00151 -0.00094 0.00305
Se6 -0.00094 -0.00131 0.00251
Se7 -0.01795 0.00954 0.00723
Se8 -0.00013 -0.00089 0.00385
Se9 0.00497 -0.00074 -0.00406
Se10 -0.00111 0.00041 -0.00403
Se11 0.00150 0.01001 -0.01427
Se12 0.01882 -0.00135 0.00735
Sr1 -0.00220 0.00167 -0.00938
Sr2 -0.00020 0.00389 0.00210
Sr3 0.00123 0.00328 0.00616
Sr4 -0.00272 0.04023 -0.08470
Ba1 0.00097 -0.00118 0.00816
Ba2 0.00005 -0.00282 0.00066
Ba3 0.00050 -0.00638 -0.00011
Ba4 -0.00099 -0.00367 0.01447
Ba5 -0.00042 -0.00704 0.00063
Ba6 0.00136 -0.00551 -0.00371
Pb1 -0.00107 0.00482 0.00188
Pb2 -0.00258 0.00698 -0.00142

Sr4 moved by 0.00063 0.00457 -0.01427
O1 -0.00064 0.00067 -0.00161
O2 -0.00014 -0.00011 0.00156
O3 -0.00712 0.00186 -0.01083
O4 -0.00040 0.01506 -0.00269
O5 -0.00034 0.00218 0.00343
O6 0.00625 -0.00499 0.00250
O7 0.00644 0.00978 -0.00344
O8 -0.00003 0.00064 -0.00110
O9 0.00018 0.00065 0.01116
O10 -0.00020 -0.00147 0.00206
O11 -0.00506 0.00225 0.00250
O12 -0.00154 -0.00669 0.00737
O13 -0.00138 0.00142 0.00114
O14 -0.00595 0.00493 -0.00842
O15 -0.00042 -0.00060 0.00165
O16 -0.00026 -0.00096 0.00264
O17 -0.00114 0.00147 0.00324
O18 0.00019 -0.00130 0.00348
O19 -0.00018 0.00096 0.00332
O20 0.00045 0.00194 0.00342
O21 0.00014 0.00064 0.00405
O22 0.00223 -0.00387 0.00478
O23 0.00203 -0.00077 0.00088
O24 -0.00069 -0.00234 0.00231
O25 0.00349 0.00276 -0.00445
O26 -0.00072 0.00029 -0.00291
O27 0.00100 0.00339 -0.00226
O28 -0.00485 0.00176 -0.00332
O29 -0.00136 0.00193 -0.01367
O30 0.00015 -0.00066 -0.00178
O31 0.00038 -0.00136 -0.00540
O32 0.00201 0.00164 -0.00623
O33 -0.00089 -0.00229 -0.00287
O34 -0.00017 0.00217 -0.00204
O35 0.00294 0.00295 -0.00710
O36 0.00106 -0.00210 -0.00034
Se1 0.01093 0.00269 -0.02448
Se2 -0.00869 0.01151 -0.01942
Se3 0.00110 -0.00031 -0.00560
Se4 -0.00025 -0.00458 0.00256
Se5 -0.00153 0.00093 -0.00332
Se6 -0.00076 0.00145 -0.00613
Se7 0.01939 -0.00020 -0.00511
Se8 0.00088 -0.00097 -0.00343
Se9 -0.00499 0.00382 0.00643
Se10 -0.00139 -0.00082 0.00369
Se11 0.00091 -0.01130 0.01702
Se12 -0.01778 0.00152 -0.01069
Sr1 0.00186 -0.00231 0.00924
Sr2 -0.00025 -0.00372 -0.00133
Sr3 -0.00106 -0.00422 -0.00547
Sr4 0.00356 -0.04125 0.08669
Ba1 0.00039 0.00352 -0.00758
Ba2 -0.00105 0.00126 -0.00057
Ba3 0.00141 0.00841 -0.00049
Ba4 -0.00033 0.00195 -0.01585
Ba5 0.00149 0.00814 0.00070
Ba6 -0.00305 0.00491 0.00215
Pb1 0.00243 -0.00276 -0.00095
Pb2 0.00130 -0.00950 0.00091

Ba1 moved by 0.01500 -0.00002 -0.00001
O1 0.00076 -0.00029 0.00157
O2 0.00326 0.00028 -0.00057
O3 -0.00160 0.00847 -0.00722
O4 -0.00156 -0.00063 0.00001
O5 0.00055 0.00210 0.00195
O6 0.00493 -0.00175 0.00098
O7 -0.00226 0.00136 0.00727
O8 0.00089 0.00103 0.00106
O9 0.00949 -0.00489 -0.00285
O10 -0.00267 -0.00258 -0.00051
O11 0.00501 -0.00136 -0.00204
O12 -0.00393 -0.00479 0.00441
O13 -0.00125 0.00061 0.00004
O14 -0.00445 0.00155 0.00185
O15 -0.00249 -0.00410 0.00015
O16 0.00118 0.00182 0.00013
O17 0.00963 0.00465 -0.00385
O18 -0.00725 -0.00005 0.00015
O19 0.00567 -0.00168 0.00027
O20 -0.00083 -0.00069 0.00044
O21 -0.00219 -0.00279 -0.00171
O22 0.00827 0.00478 0.00165
O23 0.00055 0.00031 -0.00001
O24 0.00559 0.00278 0.00013
O25 -0.00567 0.00329 0.00017
O26 -0.00081 0.00035 0.00002
O27 0.00139 0.00135 -0.00040
O28 -0.00039 -0.00656 0.00536
O29 -0.00065 0.00027 -0.00076
O30 0.00082 -0.00006 0.00010
O31 -0.00117 -0.00072 -0.00197
O32 0.00107 0.00011 -0.00463
O33 0.00095 -0.00026 0.00035
O34 -0.00024 0.00106 0.00016
O35 -0.00076 -0.00040 -0.00196
O36 -0.00038 -0.00218 0.00040
Se1 0.01609 0.01150 -0.01729
Se2 0.01189 -0.00106 0.02576
Se3 0.00253 -0.00960 -0.00199
Se4 -0.00008 -0.00142 -0.00210
Se5 -0.00331 -0.00709 -0.00099
Se6 0.01345 0.01183 0.00308
Se7 0.00404 0.00466 -0.01302
Se8 0.00161 0.00140 -0.00104
Se9 0.00120 0.00282 0.00255
Se10 -0.00156 -0.00063 -0.00019
Se11 0.00142 -0.00045 0.00102
Se12 0.00165 -0.01231 0.00898
Sr1 -0.00651 -0.00151 -0.00113
Sr2 -0.00248 0.00201 0.00069
Sr3 0.00611 -0.00655 0.00090
Sr4 0.00510 0.00012 0.00146
Ba1 -0.08785 -0.00009 -0.00512
Ba2 -0.00336 0.00208 0.00005
Ba3 0.00393 0.00006 -0.00060
Ba4 0.01958 0.00070 -0.00198
Ba5 0.00358 -0.00113 -0.00127
Ba6 -0.00382 0.00118 0.00113
Pb1 -0.00310 0.00454 0.00040
Pb2 0.00046 -0.00145 0.00059

Ba1 moved by -0.01500 0.00002 0.00001
O1 -0.00329 -0.00026 -0.00018
O2 -0.00319 -0.00059 -0.00053
O3 0.00022 -0.00209 0.00523
O4 0.00127 0.00203 -0.00074
O5 -0.00103 0.00047 -0.00024
O6 -0.00449 -0.00120 0.00012
O7 0.00207 -0.00017 -0.00685
O8 -0.00134 -0.00029 0.00114
O9 -0.00950 0.00621 0.00826
O10 0.00289 0.00372 -0.00041
O11 -0.00146 -0.00045 0.00108
O12 0.00366 0.00413 -0.00330
O13 -0.00064 0.00045 0.00002
O14 0.00342 -0.00025 -0.00153
O15 0.00264 0.00441 -0.00151
O16 -0.00118 -0.00415 0.00210
O17 -0.00799 -0.00642 -0.00439
O18 0.00702 -0.00007 0.00066
O19 -0.00654 0.00205 0.00018
O20 0.00185 0.00064 -0.00078
O21 0.00225 0.00263 0.00535
O22 -0.00922 -0.00442 -0.00188
O23 0.00334 -0.00215 -0.00047
O24 -0.00560 -0.00226 0.00043
O25 0.00264 -0.00170 0.00181
O26 -0.00028 -0.00018 0.00027
O27 -0.00034 -0.00102 0.00016
O28 -0.00025 -0.00121 -0.00105
O29 0.00078 0.00044 -0.00112
O30 -0.00045 0.00002 -0.00042
O31 0.00081 0.00050 -0.00043
O32 -0.00032 -0.00077 0.00494
O33 -0.00133 -0.00074 0.00030
O34 -0.00149 -0.00004 -0.00002
O35 0.00270 0.00006 0.00007
O36 0.00097 -0.00043 0.00118
Se1 -0.01767 -0.01146 0.01796
Se2 -0.01162 -0.00406 -0.02738
Se3 -0.00035 0.00913 -0.00176
Se4 0.00290 0.00113 -0.00211
Se5 0.00020 0.00723 0.00074
Se6 -0.01535 -0.01193 -0.00679
Se7 -0.00243 0.00465 0.01516
Se8 -0.00087 -0.00324 0.00145
Se9 -0.00135 0.00036 -0.00017
Se10 -0.00094 0.00022 -0.00014
Se11 0.00104 -0.00095 0.00159
Se12 -0.00084 0.01239 -0.01224
Sr1 0.00620 0.00090 0.00090
Sr2 0.00200 -0.00186 0.00011
Sr3 -0.00592 0.00557 -0.00017
Sr4 -0.00441 -0.00051 0.00024
Ba1 0.08886 0.00263 0.00537
Ba2 0.00233 -0.00370 -0.00001
Ba3 -0.00205 0.00201 0.00003
Ba4 -0.02083 -0.00230 0.00036
Ba5 -0.00250 0.00220 0.00259
Ba6 0.00218 -0.00180 -0.00262
Pb1 0.00450 -0.00243 0.00046
Pb2 -0.00172 -0.00106 -0.00103

Ba1 moved by -0.00216 0.01484 -0.00003
O1 -0.00065 0.00005 0.00227
O2 0.00947 0.01786 0.00140
O3 -0.00052 0.00511 0.00089
O4 -0.00052 -0.00015 0.00079
O5 0.00293 -0.00522 -0.00645
O6 -0.00392 0.00564 0.00345
O7 -0.00122 0.00313 0.00176
O8 0.00051 -0.00151 0.00315
O9 -0.00327 0.00899 0.00589
O10 -0.00128 -0.00119 -0.00110
O11 -0.00340 0.00592 -0.00303
O12 0.00117 0.01098 -0.00233
O13 -0.00087 -0.00275 0.00005
O14 -0.00392 0.00382 0.00182
O15 -0.00110 -0.00326 -0.00032
O16 0.00096 -0.01370 0.00535
O17 0.00405 0.00917 -0.00245
O18 -0.00270 0.00093 -0.00055
O19 -0.00574 0.00635 -0.00568
O20 0.00030 -0.00167 0.00007
O21 -0.00124 -0.00250 -0.00117
O22 -0.00281 0.00458 -0.00086
O23 0.00986 -0.00735 -0.00250
O24 -0.00045 0.00099 -0.00396
O25 0.00117 -0.00033 0.00219
O26 -0.00145 -0.00165 0.00077
O27 0.00046 -0.00224 0.00061
O28 -0.00051 -0.00520 0.00538
O29 -0.00007 0.00100 -0.00090
O30 0.00053 -0.00157 -0.00151
O31 -0.00006 -0.00154 -0.00134
O32 0.00118 0.00115 0.00415
O33 -0.00016 -0.00092 -0.00191
O34 -0.00083 -0.00040 -0.00055
O35 0.00125 -0.00018 -0.00056
O36 -0.00012 -0.00170 -0.00020
Se1 0.00873 -0.01318 0.00089
Se2 0.00429 -0.01115 -0.00729
Se3 -0.02023 0.02353 0.00046
Se4 0.00103 0.00007 -0.00408
Se5 -0.00852 0.02604 0.01704
Se6 0.00885 0.00679 0.00302
Se7 0.00412 -0.00039 -0.00914
Se8 -0.00020 0.00289 0.00012
Se9 -0.00003 0.00200 0.00123
Se10 -0.00203 0.00263 0.00184
Se11 0.00183 0.00060 0.00086
Se12 -0.00532 0.00346 -0.01194
Sr1 -0.00030 -0.00169 -0.00349
Sr2 0.00246 0.01010 -0.00415
Sr3 -0.00651 0.00442 -0.00375
Sr4 -0.00006 -0.00028 -0.00172
Ba1 0.01193 -0.10131 0.00794
Ba2 0.00271 0.00540 0.00887
Ba3 -0.00124 0.00011 0.00366
Ba4 -0.00211 -0.00608 0.00007
Ba5 -0.00087 -0.00015 0.00336
Ba6 0.00101 -0.00345 0.00233
Pb1 0.00460 0.01468 -0.00698
Pb2 -0.00119 0.00435 -0.00175

Ba1 moved by 0.00216 -0.01484 0.00003
O1 -0.00188 -0.00062 -0.00090
O2 -0.00939 -0.01605 -0.00234
O3 -0.00089 0.00116 -0.00279
O4 0.00023 0.00151 -0.00152
O5 -0.00335 0.00772 0.00804
O6 0.00431 -0.00859 -0.00235
O7 0.00105 -0.00195 -0.00127
O8 -0.00098 0.00223 -0.00099
O9 0.00201 -0.00741 -0.00079
O10 0.00150 0.00242 0.00018
O11 0.00702 -0.00784 0.00212
O12 -0.00108 -0.01176 0.00333
O13 -0.00107 0.00381 0.00000
O14 0.00287 -0.00254 -0.00153
O15 0.00125 0.00350 -0.00102
O16 -0.00093 0.01133 -0.00309
O17 -0.00248 -0.01104 -0.00569
O18 0.00255 -0.00112 0.00134
O19 0.00525 -0.00742 0.00630
O20 0.00073 0.00166 -0.00040
O21 0.00131 0.00230 0.00477
O22 0.00219 -0.00428 0.00096
O23 -0.00609 0.00556 0.00205
O24 0.00047 -0.00066 0.00448
O25 -0.00419 0.00198 -0.00022
O26 0.00040 0.00182 -0.00050
O27 0.00060 0.00259 -0.00082
O28 -0.00013 -0.00255 -0.00106
O29 0.00020 -0.00030 -0.00099
O30 -0.00016 0.00154 0.00122
O31 -0.00032 0.00133 -0.00101
O32 -0.00041 -0.00179 -0.00386
O33 -0.00021 -0.00004 0.00258
O34 -0.00091 0.00140 0.00068
O35 0.00068 -0.00013 -0.00130
O36 0.00070 -0.00089 0.00178
Se1 -0.01005 0.01357 -0.00065
Se2 -0.00422 0.00601 0.00502
Se3 0.02195 -0.02360 -0.00414
Se4 0.00179 -0.00031 -0.00009
Se5 0.00560 -0.02646 -0.01775
Se6 -0.01067 -0.00661 -0.00667
Se7 -0.00248 0.00969 0.01141
Se8 0.00096 -0.00477 0.00031
Se9 -0.00011 0.00114 0.00111
Se10 -0.00046 -0.00305 -0.00221
Se11 0.00060 -0.00198 0.00176
Se12 0.00606 -0.00356 0.00870
Sr1 -0.00002 0.00109 0.00322
Sr2 -0.00284 -0.00991 0.00484
Sr3 0.00681 -0.00529 0.00452
Sr4 0.00074 -0.00009 0.00339
Ba1 -0.01054 0.10350 -0.00708
Ba2 -0.00365 -0.00698 -0.00867
Ba3 0.00318 0.00200 -0.00423
Ba4 0.00075 0.00428 -0.00155
Ba5 0.00192 0.00113 -0.00206
Ba6 -0.00270 0.00286 -0.00382
Pb1 -0.00334 -0.01262 0.00800
Pb2 -0.00011 -0.00688 0.00126

Ba1 moved by -0.00063 -0.00457 0.01427
O1 -0.00172 0.00126 -0.00265
O2 -0.00329 -0.00420 0.00461
O3 -0.00296 0.00849 -0.00635
O4 0.00051 0.00409 -0.00228
O5 -0.00115 0.00403 0.00582
O6 -0.00502 -0.00037 0.01037
O7 0.00146 -0.00144 -0.00702
O8 -0.00060 0.00063 -0.00086
O9 0.00005 -0.00127 0.00883
O10 -0.00040 -0.00185 0.00204
O11 0.00410 -0.00482 0.01012
O12 0.00232 -0.00435 0.00612
O13 -0.00085 0.00128 0.00145
O14 0.00570 -0.00114 -0.00273
O15 -0.00041 -0.00145 0.00168
O16 -0.00086 0.00052 0.00212
O17 -0.00430 -0.00958 -0.00300
O18 -0.00054 -0.00086 0.00267
O19 0.00125 -0.00255 0.01169
O20 0.00113 0.00169 0.00256
O21 -0.00028 0.00031 0.00429
O22 0.00448 0.00352 0.00636
O23 0.00216 -0.00139 0.00244
O24 -0.00165 -0.00981 0.00692
O25 -0.00745 0.00477 -0.00078
O26 -0.00073 0.00006 -0.00150
O27 0.00073 0.00319 -0.00277
O28 0.00106 0.00253 -0.00514
O29 -0.00043 -0.00053 -0.00433
O30 0.00064 -0.00092 -0.00150
O31 -0.00031 -0.00043 -0.00380
O32 -0.00048 0.00001 -0.00823
O33 -0.00007 -0.00269 -0.00410
O34 -0.00014 0.00176 -0.00219
O35 0.00096 -0.00013 -0.00341
O36 0.00063 -0.00106 -0.00094
Se1 -0.01972 0.00244 0.00873
Se2 0.02039 -0.00592 0.00916
Se3 0.00691 -0.00473 -0.00783
Se4 0.00124 -0.00259 0.00218
Se5 -0.00041 0.00990 -0.01544
Se6 0.00058 0.00325 -0.00625
Se7 -0.00925 0.00215 0.02442
Se8 0.00060 -0.00057 -0.00329
Se9 -0.00020 0.00081 0.00512
Se10 -0.00164 -0.00037 0.00412
Se11 0.00141 -0.00189 0.00480
Se12 0.00819 -0.01443 0.01572
Sr1 -0.00073 -0.00312 0.01512
Sr2 -0.00123 -0.00725 0.00047
Sr3 0.00216 -0.00563 -0.00262
Sr4 0.00062 -0.00244 0.00874
Ba1 -0.00019 0.03897 -0.09107
Ba2 -0.00105 0.00533 -0.00066
Ba3 -0.00053 0.00385 0.00116
Ba4 -0.00307 0.00118 -0.01032
Ba5 0.00044 0.00464 0.00264
Ba6 0.00074 0.00405 0.00696
Pb1 0.00073 -0.01060 0.00099
Pb2 0.00046 -0.00436 0.00067

Ba1 moved by 0.00063 0.00457 -0.01427
O1 -0.00082 -0.00178 0.00404
O2 0.00337 0.00404 -0.00569
O3 0.00151 -0.00217 0.00444
O4 -0.00080 -0.00271 0.00157
O5 0.00069 -0.00144 -0.00411
O6 0.00554 -0.00232 -0.00851
O7 -0.00162 0.00260 0.00749
O8 0.00014 0.00011 0.00309
O9 -0.00123 0.00290 -0.00365
O10 0.00064 0.00305 -0.00294
O11 -0.00081 0.00251 -0.01038
O12 -0.00221 0.00348 -0.00506
O13 -0.00105 -0.00023 -0.00140
O14 -0.00682 0.00244 0.00302
O15 0.00055 0.00172 -0.00302
O16 0.00088 -0.00282 0.00011
O17 0.00634 0.00817 -0.00550
O18 0.00036 0.00069 -0.00189
O19 -0.00208 0.00278 -0.01127
O20 -0.00012 -0.00172 -0.00292
O21 0.00034 -0.00052 -0.00072
O22 -0.00562 -0.00313 -0.00679
O23 0.00171 -0.00045 -0.00294
O24 0.00171 0.01025 -0.00654
O25 0.00449 -0.00318 0.00275
O26 -0.00036 0.00012 0.00180
O27 0.00033 -0.00289 0.00254
O28 -0.00175 -0.01034 0.00946
O29 0.00057 0.00125 0.00247
O30 -0.00025 0.00088 0.00118
O31 -0.00007 0.00020 0.00139
O32 0.00125 -0.00066 0.00853
O33 -0.00030 0.00167 0.00475
O34 -0.00161 -0.00073 0.00233
O35 0.00097 -0.00022 0.00153
O36 -0.00005 -0.00156 0.00253
Se1 0.01803 -0.00208 -0.00840
Se2 -0.01987 0.00075 -0.01135
Se3 -0.00480 0.00416 0.00408
Se4 0.00161 0.00228 -0.00640
Se5 -0.00267 -0.00977 0.01525
Se6 -0.00221 -0.00298 0.00271
Se7 0.01112 0.00721 -0.02245
Se8 0.00015 -0.00130 0.00372
Se9 0.00007 0.00239 -0.00275
Se10 -0.00087 -0.00002 -0.00445
Se11 0.00104 0.00049 -0.00220
Se12 -0.00759 0.01460 -0.01910
Sr1 0.00038 0.00251 -0.01519
Sr2 0.00078 0.00747 0.00036
Sr3 -0.00198 0.00477 0.00329
Sr4 0.00007 0.00205 -0.00707
Ba1 0.00156 -0.03700 0.09150
Ba2 0.00004 -0.00692 0.00067
Ba3 0.00244 -0.00179 -0.00169
Ba4 0.00176 -0.00294 0.00890
Ba5 0.00063 -0.00358 -0.00136
Ba6 -0.00244 -0.00474 -0.00853
Pb1 0.00063 0.01261 -0.00015
Pb2 -0.00173 0.00187 -0.00109

Ba2 moved by 0.01500 -0.00002 -0.00001
O1 -0.00241 0.00078 0.00088
O2 0.00464 0.00009 0.00037
O3 0.00043 0.00607 -0.00171
O4 -0.00272 -0.00371 0.00036
O5 0.01118 -0.00253 -0.00437
O6 0.00371 -0.00058 0.00053
O7 -0.00157 -0.00001 0.00080
O8 0.00474 -0.00117 0.00129
O9 0.00003 0.00203 0.00368
O10 -0.00406 -0.00349 0.00359
O11 0.00112 0.00037 -0.00050
O12 -0.00271 -0.00313 0.00024
O13 0.00114 0.00141 -0.00118
O14 0.00016 0.00059 0.00039
O15 -0.00171 -0.00128 -0.00065
O16 -0.00077 0.00457 -0.00541
O17 0.00182 -0.00078 -0.00392
O18 -0.00047 0.00011 0.00043
O19 0.00023 0.00054 -0.00007
O20 -0.00203 0.00072 0.00816
O21 -0.00053 -0.00009 0.00191
O22 -0.00097 -0.00075 -0.00029
O23 0.00390 -0.00100 0.00045
O24 0.00052 0.00080 0.00036
O25 -0.00318 0.00088 0.00031
O26 -0.00738 -0.00032 -0.00016
O27 0.00028 -0.00269 0.00339
O28 0.00055 -0.00276 0.00193
O29 -0.00207 -0.00248 -0.00454
O30 -0.00426 0.00073 0.00196
O31 -0.00029 0.00048 -0.00631
O32 -0.00046 -0.00098 -0.00044
O33 0.00936 0.00583 0.00029
O34 0.00470 0.00311 0.00023
O35 -0.00300 0.00213 -0.00238
O36 0.00933 0.00350 0.00258
Se1 0.00132 0.00209 -0.00093
Se2 0.00159 -0.01166 -0.00134
Se3 0.01259 0.00040 0.02482
Se4 -0.00062 -0.00745 -0.00310
Se5 -0.00281 -0.00110 0.00014
Se6 -0.00054 0.00015 -0.00208
Se7 0.00043 0.00429 0.00104
Se8 0.01869 0.00993 -0.01816
Se9 0.00084 -0.01114 0.01212
Se10 0.00235 -0.00011 -0.01499
Se11 0.01570 0.01234 0.00667
Se12 0.00181 0.00111 -0.00041
Sr1 -0.00242 0.00177 -0.00002
Sr2 -0.00653 -0.00109 -0.00089
Sr3 -0.00218 0.00211 -0.00015
Sr4 0.00084 -0.00002 0.00151
Ba1 -0.00215 0.00398 0.00050
Ba2 -0.09208 -0.00599 -0.00605
Ba3 -0.00208 0.00237 0.00166
Ba4 0.00233 -0.00268 -0.00278
Ba5 0.02067 0.00154 -0.00013
Ba6 0.00219 -0.00119 -0.00100
Pb1 0.00703 -0.00618 0.00113
Pb2 0.00579 -0.00046 0.00024

Ba2 moved by -0.01500 0.00002 0.00001
O1 -0.00018 -0.00130 0.00050
O2 -0.00466 -0.00037 -0.00159
O3 -0.00178 0.00029 -0.00021
O4 0.00245 0.00509 -0.00108
O5 -0.01311 0.00534 0.00563
O6 -0.00335 -0.00239 0.00045
O7 0.00139 0.00120 -0.00036
O8 -0.00519 0.00194 0.00091
O9 -0.00136 -0.00043 0.00132
O10 0.00481 0.00454 -0.00469
O11 0.00259 -0.00211 -0.00061
O12 0.00300 0.00237 0.00068
O13 -0.00286 -0.00025 0.00108
O14 -0.00122 0.00072 -0.00008
O15 0.00188 0.00158 -0.00071
O16 0.00079 -0.00693 0.00772
O17 -0.00045 -0.00127 -0.00393
O18 0.00033 -0.00027 0.00037
O19 -0.00108 -0.00015 0.00051
O20 0.00305 -0.00077 -0.00847
O21 0.00060 -0.00008 0.00172
O22 0.00044 0.00102 0.00053
O23 -0.00007 -0.00082 -0.00094
O24 -0.00058 -0.00017 0.00033
O25 0.00016 0.00072 0.00167
O26 0.00637 0.00044 0.00044
O27 0.00077 0.00301 -0.00360
O28 -0.00120 -0.00501 0.00242
O29 0.00221 0.00318 0.00266
O30 0.00461 -0.00076 -0.00229
O31 -0.00008 -0.00069 0.00392
O32 0.00120 0.00032 0.00076
O33 -0.01004 -0.00715 0.00077
O34 -0.00649 -0.00197 0.00003
O35 0.00496 -0.00246 0.00050
O36 -0.00834 -0.00620 -0.00052
Se1 -0.00271 -0.00185 0.00130
Se2 -0.00155 0.00644 -0.00076
Se3 -0.01065 -0.00096 -0.02907
Se4 0.00351 0.00703 -0.00114
Se5 -0.00023 0.00112 -0.00041
Se6 -0.00118 0.00003 -0.00153
Se7 0.00123 0.00498 0.00110
Se8 -0.01774 -0.01157 0.01826
Se9 -0.00100 0.01431 -0.00973
Se10 -0.00482 -0.00034 0.01467
Se11 -0.01308 -0.01345 -0.00394
Se12 -0.00101 -0.00104 -0.00284
Sr1 0.00212 -0.00238 -0.00021
Sr2 0.00607 0.00124 0.00170
Sr3 0.00234 -0.00301 0.00089
Sr4 -0.00016 -0.00038 0.00018
Ba1 0.00354 -0.00160 0.00013
Ba2 0.09163 0.00425 0.00646
Ba3 0.00396 -0.00028 -0.00225
Ba4 -0.00365 0.00093 0.00125
Ba5 -0.01965 -0.00061 0.00154
Ba6 -0.00384 0.00059 -0.00051
Pb1 -0.00565 0.00839 -0.00023
Pb2 -0.00707 -0.00205 -0.00070

Ba2 moved by -0.00216 0.01484 -0.00003
O1 0.00672 -0.00648 -0.00105
O2 -0.00387 0.00707 0.00276
O3 0.00042 -0.00881 0.00323
O4 -0.00148 -0.00291 -0.00031
O5 -0.00369 0.00820 0.00361
O6 0.00939 0.01025 0.00194
O7 0.00018 -0.00112 -0.00010
O8 -0.00125 0.00630 -0.00622
O9 0.00213 -0.00453 -0.00404
O10 0.00125 0.01229 -0.00341
O11 0.00267 -0.00520 -0.00067
O12 -0.00103 -0.00231 -0.00013
O13 -0.00681 0.00933 -0.00246
O14 0.00013 -0.00079 -0.00148
O15 0.00042 -0.00149 0.00162
O16 0.00053 0.00102 0.00311
O17 0.00072 -0.00154 -0.00622
O18 0.00034 -0.00161 0.00012
O19 -0.00021 -0.00186 0.00266
O20 -0.00092 0.00246 0.00210
O21 -0.00010 0.00039 0.00179
O22 -0.00064 -0.00020 -0.00090
O23 0.00230 -0.00073 0.00122
O24 0.00004 -0.00048 -0.00028
O25 -0.00126 0.00066 0.00119
O26 -0.00388 0.00114 -0.00074
O27 0.00032 -0.00126 0.00311
O28 -0.00041 -0.00647 0.00291
O29 -0.00136 -0.00153 -0.00386
O30 -0.00351 0.00317 0.00163
O31 0.00098 0.00127 0.00291
O32 0.00023 -0.00190 -0.00021
O33 0.00371 0.00985 0.00159
O34 -0.00125 0.00142 -0.00466
O35 0.00338 -0.00032 0.00087
O36 -0.00236 0.00340 -0.00038
Se1 -0.00225 0.00432 0.00029
Se2 -0.02020 0.01895 0.00051
Se3 0.00552 -0.00886 -0.00748
Se4 -0.00535 0.02606 0.01577
Se5 -0.00187 -0.00008 -0.00236
Se6 -0.00078 0.00243 -0.00255
Se7 -0.00005 0.00759 0.00307
Se8 0.01040 -0.01479 0.00045
Se9 -0.00550 0.00500 -0.00934
Se10 0.00224 -0.00525 -0.01071
Se11 0.01203 0.00638 0.00663
Se12 0.00043 0.00053 -0.00133
Sr1 0.00253 0.00938 -0.00445
Sr2 -0.00052 -0.00138 -0.00307
Sr3 0.00240 0.00941 -0.00398
Sr4 0.00012 0.00432 0.00009
Ba1 0.00393 0.00737 0.00882
Ba2 0.00749 -0.09501 0.00811
Ba3 0.00270 -0.00216 0.00296
Ba4 -0.00203 -0.00166 0.00207
Ba5 -0.00095 -0.00454 0.00141
Ba6 -0.00283 -0.00132 0.00315
Pb1 -0.00804 0.00766 -0.00560
Pb2 -0.00125 -0.00107 -0.00370

Ba2 moved by 0.00216 -0.01484 0.00003
O1 -0.00919 0.00590 0.00241
O2 0.00390 -0.00736 -0.00399
O3 -0.00181 0.01520 -0.00517
O4 0.00119 0.00437 -0.00044
O5 0.00316 -0.00563 -0.00201
O6 -0.00904 -0.01501 -0.00108
O7 -0.00037 0.00228 0.00054
O8 0.00054 -0.00423 0.00825
O9 -0.00352 0.00618 0.00915
O10 -0.00084 -0.01113 0.00240
O11 0.00108 0.00349 -0.00043
O12 0.00131 0.00147 0.00106
O13 0.00503 -0.00807 0.00232
O14 -0.00119 0.00209 0.00176
O15 -0.00024 0.00181 -0.00296
O16 -0.00048 -0.00327 -0.00089
O17 0.00064 -0.00054 -0.00165
O18 -0.00050 0.00144 0.00069
O19 -0.00061 0.00227 -0.00217
O20 0.00194 -0.00249 -0.00248
O21 0.00017 -0.00055 0.00185
O22 0.00012 0.00045 0.00114
O23 0.00153 -0.00107 -0.00170
O24 -0.00009 0.00114 0.00098
O25 -0.00175 0.00091 0.00077
O26 0.00281 -0.00095 0.00102
O27 0.00074 0.00157 -0.00332
O28 -0.00024 -0.00131 0.00141
O29 0.00150 0.00227 0.00201
O30 0.00387 -0.00318 -0.00194
O31 -0.00137 -0.00151 -0.00530
O32 0.00052 0.00122 0.00048
O33 -0.00431 -0.01101 -0.00065
O34 -0.00056 -0.00011 0.00495
O35 -0.00144 -0.00006 -0.00275
O36 0.00303 -0.00603 0.00210
Se1 0.00085 -0.00404 0.00005
Se2 0.02066 -0.02452 -0.00268
Se3 -0.00339 0.00832 0.00391
Se4 0.00805 -0.02592 -0.01954
Se5 -0.00118 0.00005 0.00205
Se6 -0.00093 -0.00226 -0.00106
Se7 0.00170 0.00169 -0.00089
Se8 -0.00973 0.01280 0.00009
Se9 0.00542 -0.00165 0.01171
Se10 -0.00472 0.00482 0.01026
Se11 -0.00946 -0.00778 -0.00395
Se12 0.00037 -0.00042 -0.00188
Sr1 -0.00292 -0.01003 0.00433
Sr2 0.00006 0.00152 0.00391
Sr3 -0.00215 -0.01026 0.00461
Sr4 0.00060 -0.00471 0.00163
Ba1 -0.00264 -0.00504 -0.00836
Ba2 -0.00857 0.09342 -0.00836
Ba3 -0.00078 0.00421 -0.00354
Ba4 0.00075 -0.00001 -0.00359
Ba5 0.00208 0.00565 -0.00013
Ba6 0.00113 0.00068 -0.00466
Pb1 0.00926 -0.00559 0.00643
Pb2 -0.00001 -0.00147 0.00327

Ba2 moved by -0.00063 -0.00457 0.01427
O1 -0.00061 -0.00071 0.00394
O2 -0.00560 0.00152 0.00942
O3 -0.00133 0.00453 -0.00029
O4 -0.00059 -0.00074 0.00183
O5 0.00087 0.00011 0.00705
O6 -0.00298 -0.00487 0.00577
O7 0.00030 0.00227 0.00304
O8 0.00027 -0.00169 0.01260
O9 -0.00139 0.00248 0.00705
O10 0.00295 -0.00374 0.00482
O11 0.00143 0.00088 0.00086
O12 -0.00052 -0.00269 0.00278
O13 0.00383 -0.00555 0.00958
O14 -0.00028 -0.00020 -0.00106
O15 0.00111 0.00319 -0.00278
O16 -0.00303 0.00477 -0.00486
O17 0.00082 -0.00317 -0.00822
O18 -0.00064 -0.00019 -0.00090
O19 -0.00060 0.00038 -0.00154
O20 0.00318 -0.00171 -0.00944
O21 -0.00050 -0.00064 -0.00112
O22 0.00002 0.00037 -0.00157
O23 0.00141 0.00068 -0.00365
O24 0.00067 0.00143 -0.00182
O25 -0.00149 0.00113 -0.00100
O26 -0.00119 -0.00078 0.00220
O27 0.00203 0.00661 -0.00716
O28 -0.00010 -0.00079 -0.00044
O29 -0.00009 0.00046 0.00133
O30 0.00754 -0.00147 -0.00351
O31 -0.00196 0.00032 -0.00986
O32 0.00051 -0.00060 -0.00222
O33 -0.00701 -0.01057 0.00253
O34 -0.00241 -0.00964 0.00639
O35 -0.00525 0.00274 -0.00403
O36 0.00608 0.00194 0.00800
Se1 0.00031 0.00033 -0.00328
Se2 0.00563 -0.00648 -0.00623
Se3 0.02140 -0.00438 0.00869
Se4 0.00230 0.00995 -0.01706
Se5 -0.00153 -0.00225 0.00384
Se6 -0.00061 -0.00101 0.00144
Se7 0.00045 0.00442 0.00536
Se8 -0.02027 0.00216 0.01012
Se9 0.00788 -0.01336 0.01924
Se10 -0.01212 -0.00276 0.02362
Se11 0.00241 0.00247 -0.00284
Se12 0.00027 -0.00073 0.00206
Sr1 -0.00135 -0.00783 0.00000
Sr2 -0.00065 -0.00274 0.01572
Sr3 -0.00021 -0.00851 0.00061
Sr4 0.00108 -0.00213 0.00149
Ba1 -0.00004 0.00746 -0.00030
Ba2 -0.00103 0.03579 -0.09453
Ba3 0.00257 0.00536 0.00737
Ba4 -0.00077 0.00330 0.00118
Ba5 -0.00175 0.00253 -0.00869
Ba6 -0.00234 0.00248 0.00055
Pb1 0.00300 -0.00525 -0.00243
Pb2 -0.00010 -0.00486 0.01037

Ba2 moved by 0.00063 0.00457 -0.01427
O1 -0.00196 0.00017 -0.00255
O2 0.00549 -0.00210 -0.01143
O3 -0.00005 0.00181 -0.00162
O4 0.00032 0.00216 -0.00257
O5 -0.00149 0.00242 -0.00552
O6 0.00331 0.00179 -0.00481
O7 -0.00047 -0.00109 -0.00257
O8 -0.00075 0.00258 -0.01039
O9 0.00003 -0.00090 -0.00207
O10 -0.00257 0.00499 -0.00587
O11 0.00229 -0.00260 -0.00197
O12 0.00079 0.00188 -0.00188
O13 -0.00530 0.00724 -0.01037
O14 -0.00080 0.00151 0.00137
O15 -0.00095 -0.00288 0.00140
O16 0.00313 -0.00706 0.00708
O17 0.00054 0.00114 0.00038
O18 0.00049 0.00002 0.00169
O19 -0.00023 0.00000 0.00194
O20 -0.00218 0.00170 0.00908
O21 0.00057 0.00045 0.00473
O22 -0.00055 -0.00009 0.00181
O23 0.00244 -0.00252 0.00316
O24 -0.00071 -0.00080 0.00250
O25 -0.00152 0.00048 0.00297
O26 0.00016 0.00095 -0.00190
O27 -0.00094 -0.00625 0.00695
O28 -0.00055 -0.00695 0.00478
O29 0.00024 0.00028 -0.00314
O30 -0.00710 0.00143 0.00321
O31 0.00155 -0.00055 0.00746
O32 0.00024 -0.00005 0.00254
O33 0.00590 0.00891 -0.00121
O34 0.00057 0.01084 -0.00595
O35 0.00714 -0.00308 0.00215
O36 -0.00486 -0.00468 -0.00573
Se1 -0.00170 -0.00007 0.00363
Se2 -0.00552 0.00135 0.00412
Se3 -0.01973 0.00386 -0.01234
Se4 0.00057 -0.01035 0.01276
Se5 -0.00155 0.00229 -0.00408
Se6 -0.00112 0.00119 -0.00503
Se7 0.00122 0.00484 -0.00321
Se8 0.02133 -0.00412 -0.00967
Se9 -0.00783 0.01645 -0.01672
Se10 0.00941 0.00225 -0.02377
Se11 -0.00006 -0.00396 0.00539
Se12 0.00052 0.00078 -0.00530
Sr1 0.00101 0.00715 -0.00025
Sr2 0.00022 0.00289 -0.01508
Sr3 0.00040 0.00769 0.00015
Sr4 -0.00039 0.00171 0.00017
Ba1 0.00141 -0.00511 0.00095
Ba2 0.00006 -0.03690 0.09477
Ba3 -0.00063 -0.00320 -0.00789
Ba4 -0.00053 -0.00503 -0.00266
Ba5 0.00282 -0.00145 0.00990
Ba6 0.00066 -0.00308 -0.00211
Pb1 -0.00162 0.00732 0.00340
Pb2 -0.00117 0.00234 -0.01080

Ba3 moved by 0.01500 -0.00002 -0.00001
O1 -0.00526 0.00201 -0.00074
O2 -0.00033 0.00005 -0.00052
O3 0.00017 0.00431 -0.00122
O4 -0.00039 -0.00216 0.00312
O5 -0.00079 0.00128 0.00093
O6 0.00083 -0.00154 0.00072
O7 -0.00091 -0.00006 -0.00038
O8 -0.00034 0.00095 -0.00402
O9 0.00045 0.00105 0.00252
O10 0.00066 0.00109 -0.00044
O11 0.00019 -0.00078 -0.00124
O12 -0.00056 -0.00128 0.00004
O13 0.00103 0.00044 0.00072
O14 0.00296 0.00156 0.00019
O15 -0.00069 0.00592 -0.00728
O16 -0.00177 -0.00259 0.00115
O17 0.00136 0.00021 -0.00273
O18 0.00466 0.00015 0.00144
O19 -0.00296 0.00095 0.00852
O20 0.00117 0.00034 -0.00046
O21 0.01292 -0.00415 -0.00298
O22 -0.00312 -0.00264 -0.00010
O23 0.00382 -0.00013 -0.00130
O24 -0.00472 -0.00362 0.00458
O25 -0.00223 0.00205 0.00104
O26 -0.00496 0.00083 0.00228
O27 -0.00207 -0.00424 0.00060
O28 0.00076 -0.00100 0.00142
O29 0.00992 0.00701 -0.00137
O30 -0.00673 -0.00037 -0.00045
O31 0.00477 -0.00168 -0.00101
O32 -0.00111 -0.00094 0.00074
O33 -0.00233 -0.00332 -0.00326
O34 0.00775 0.00541 0.00138
O35 -0.00012 0.00086 -0.00074
O36 0.00591 0.00117 0.00083
Se1 0.00071 0.00121 0.00140
Se2 -0.00028 -0.00295 -0.00108
Se3 0.00131 -0.00017 -0.00214
Se4 0.00235 -0.01286 0.00881
Se5 0.01660 0.01064 -0.01819
Se6 0.01078 0.00082 0.02540
Se7 0.00250 -0.00442 0.00079
Se8 -0.00092 -0.00205 0.00049
Se9 -0.00217 -0.00557 0.00022
Se10 0.01305 0.01255 0.00507
Se11 0.00479 -0.00057 -0.01354
Se12 0.00241 0.00202 -0.00274
Sr1 0.00034 -0.00012 0.00056
Sr2 -0.00247 0.00264 -0.00014
Sr3 -0.00620 -0.00160 -0.00095
Sr4 -0.00194 0.00188 0.00095
Ba1 0.00367 -0.00062 -0.00171
Ba2 -0.00351 0.00053 0.00201
Ba3 -0.09117 -0.00401 -0.00669
Ba4 -0.00352 0.00191 -0.00059
Ba5 0.00354 -0.00038 0.00040
Ba6 0.01935 0.00082 -0.00165
Pb1 0.00711 0.00184 0.00093
Pb2 0.00569 -0.00860 0.00045

Ba3 moved by -0.01500 0.00002 0.00001
O1 0.00270 -0.00257 0.00214
O2 0.00047 -0.00033 -0.00058
O3 -0.00158 0.00205 -0.00073
O4 0.00010 0.00355 -0.00386
O5 0.00035 0.00128 0.00074
O6 -0.00056 -0.00142 0.00025
O7 0.00074 0.00124 0.00082
O8 -0.00012 -0.00022 0.00621
O9 -0.00182 0.00055 0.00251
O10 -0.00043 0.00011 -0.00048
O11 0.00354 -0.00094 0.00012
O12 0.00085 0.00048 0.00087
O13 -0.00294 0.00062 -0.00067
O14 -0.00410 -0.00025 0.00011
O15 0.00087 -0.00559 0.00586
O16 0.00181 0.00027 0.00110
O17 -0.00004 -0.00226 -0.00509
O18 -0.00464 -0.00031 -0.00052
O19 0.00212 -0.00054 -0.00811
O20 -0.00014 -0.00035 0.00012
O21 -0.01136 0.00373 0.00701
O22 0.00259 0.00286 0.00034
O23 -0.00018 -0.00179 0.00097
O24 0.00414 0.00441 -0.00370
O25 -0.00076 -0.00044 0.00093
O26 0.00391 -0.00067 -0.00197
O27 0.00311 0.00457 -0.00084
O28 -0.00145 -0.00677 0.00291
O29 -0.00947 -0.00597 -0.00090
O30 0.00702 0.00038 0.00015
O31 -0.00516 0.00143 -0.00139
O32 0.00185 0.00026 -0.00042
O33 0.00195 0.00233 0.00393
O34 -0.00990 -0.00430 -0.00172
O35 0.00212 -0.00122 -0.00113
O36 -0.00528 -0.00391 0.00063
Se1 -0.00211 -0.00093 -0.00104
Se2 0.00051 -0.00226 -0.00102
Se3 0.00067 -0.00029 -0.00159
Se4 0.00050 0.01258 -0.01304
Se5 -0.01985 -0.01087 0.01824
Se6 -0.01246 -0.00054 -0.02849
Se7 -0.00065 0.01368 0.00136
Se8 0.00166 0.00017 -0.00006
Se9 0.00197 0.00889 0.00218
Se10 -0.01572 -0.01324 -0.00554
Se11 -0.00238 -0.00079 0.01612
Se12 -0.00162 -0.00191 -0.00051
Sr1 -0.00066 -0.00049 -0.00076
Sr2 0.00205 -0.00248 0.00090
Sr3 0.00640 0.00073 0.00164
Sr4 0.00260 -0.00227 0.00076
Ba1 -0.00231 0.00299 0.00232
Ba2 0.00253 -0.00212 -0.00191
Ba3 0.09253 0.00625 0.00579
Ba4 0.00218 -0.00366 -0.00096
Ba5 -0.00248 0.00140 0.00089
Ba6 -0.02096 -0.00133 0.00002
Pb1 -0.00575 0.00025 -0.00001
Pb2 -0.00698 0.00597 -0.00090

Ba3 moved by -0.00216 0.01484 -0.00003
O1 0.00114 -0.00038 0.00251
O2 0.00050 -0.00166 -0.00084
O3 -0.00079 0.00061 -0.00020
O4 -0.00036 -0.00071 0.00284
O5 -0.00035 0.00175 0.00079
O6 0.00080 -0.00291 -0.00113
O7 -0.00023 -0.00097 -0.00010
O8 0.00096 0.00176 0.00520
O9 -0.00064 0.00031 0.00024
O10 0.00018 -0.00022 -0.00109
O11 0.00211 -0.00098 -0.00034
O12 -0.00024 -0.00071 -0.00057
O13 -0.00057 0.00069 0.00148
O14 0.00865 0.01420 0.00172
O15 0.00058 0.00226 0.00134
O16 0.00035 -0.00282 0.00340
O17 0.00351 -0.00641 -0.01056
O18 -0.00390 0.00713 0.00384
O19 -0.00185 0.00267 0.00253
O20 0.00070 -0.00208 0.00223
O21 -0.00334 0.00683 0.00466
O22 -0.00144 -0.00174 -0.00048
O23 -0.00407 0.00770 -0.00254
O24 0.00093 0.01205 -0.00252
O25 -0.00072 -0.00355 0.00086
O26 -0.00422 0.00325 0.00193
O27 -0.00081 -0.00351 -0.00004
O28 0.00078 -0.01591 0.00638
O29 0.00419 0.01087 0.00004
O30 -0.00316 0.00101 -0.00104
O31 -0.00095 0.00447 -0.00835
O32 0.00065 -0.00203 -0.00016
O33 -0.00162 -0.00241 -0.00262
O34 -0.00361 0.00524 -0.00124
O35 0.00889 -0.00634 -0.00266
O36 -0.00002 -0.00069 -0.00409
Se1 -0.00067 0.00060 0.00044
Se2 -0.00076 0.00034 0.00091
Se3 0.00106 0.00211 -0.00260
Se4 -0.00407 0.00310 -0.01263
Se5 0.00858 -0.01374 -0.00001
Se6 0.00352 -0.00847 -0.00758
Se7 -0.01972 0.02655 0.00269
Se8 0.00003 -0.00098 -0.00198
Se9 -0.00669 0.02736 0.01862
Se10 0.00944 0.00688 0.00508
Se11 0.00469 -0.00573 -0.00913
Se12 -0.00115 0.00421 -0.00150
Sr1 -0.00043 0.00421 -0.00089
Sr2 0.00202 0.00990 -0.00387
Sr3 -0.00019 -0.00188 -0.00316
Sr4 0.00310 0.00952 -0.00359
Ba1 -0.00072 0.00032 0.00313
Ba2 0.00123 -0.00396 0.00330
Ba3 0.00902 -0.09318 0.00812
Ba4 0.00266 0.00535 0.00790
Ba5 -0.00143 -0.00047 0.00455
Ba6 -0.00237 -0.00544 0.00002
Pb1 0.00005 0.00126 -0.00304
Pb2 -0.00922 0.00538 -0.00620

Ba3 moved by 0.00216 -0.01484 0.00003
O1 -0.00368 -0.00012 -0.00111
O2 -0.00034 0.00139 -0.00027
O3 -0.00061 0.00576 -0.00171
O4 0.00007 0.00211 -0.00359
O5 -0.00008 0.00080 0.00086
O6 -0.00052 -0.00004 0.00212
O7 0.00005 0.00216 0.00059
O8 -0.00139 -0.00101 -0.00301
O9 -0.00073 0.00131 0.00481
O10 0.00005 0.00140 0.00017
O11 0.00162 -0.00073 -0.00076
O12 0.00052 -0.00007 0.00148
O13 -0.00133 0.00035 -0.00144
O14 -0.00978 -0.01110 -0.00131
O15 -0.00042 -0.00204 -0.00267
O16 -0.00032 0.00047 -0.00117
O17 -0.00213 0.00430 0.00263
O18 0.00387 -0.00729 -0.00291
O19 0.00101 -0.00227 -0.00205
O20 0.00030 0.00205 -0.00261
O21 0.00350 -0.00701 -0.00097
O22 0.00091 0.00204 0.00071
O23 0.00777 -0.00971 0.00225
O24 -0.00116 -0.01137 0.00330
O25 -0.00231 0.00514 0.00110
O26 0.00315 -0.00310 -0.00165
O27 0.00186 0.00377 -0.00017
O28 -0.00144 0.00810 -0.00203
O29 -0.00383 -0.00999 -0.00220
O30 0.00353 -0.00108 0.00072
O31 0.00083 -0.00603 0.00612
O32 0.00011 0.00137 0.00048
O33 0.00124 0.00139 0.00325
O34 0.00178 -0.00420 0.00124
O35 -0.00702 0.00604 0.00081
O36 0.00067 -0.00221 0.00552
Se1 -0.00073 -0.00036 -0.00012
Se2 0.00100 -0.00556 -0.00305
Se3 0.00091 -0.00257 -0.00112
Se4 0.00685 -0.00355 0.00842
Se5 -0.01155 0.01386 -0.00037
Se6 -0.00540 0.00872 0.00382
Se7 0.02114 -0.01693 -0.00048
Se8 0.00072 -0.00085 0.00244
Se9 0.00669 -0.02461 -0.01668
Se10 -0.01206 -0.00729 -0.00550
Se11 -0.00226 0.00434 0.01184
Se12 0.00195 -0.00415 -0.00173
Sr1 0.00006 -0.00483 0.00065
Sr2 -0.00254 -0.00977 0.00474
Sr3 0.00039 0.00102 0.00382
Sr4 -0.00235 -0.00988 0.00520
Ba1 0.00206 0.00197 -0.00253
Ba2 -0.00225 0.00241 -0.00320
Ba3 -0.00703 0.09527 -0.00835
Ba4 -0.00391 -0.00706 -0.00928
Ba5 0.00254 0.00153 -0.00327
Ba6 0.00065 0.00475 -0.00152
Pb1 0.00130 0.00086 0.00393
Pb2 0.00808 -0.00787 0.00583

Ba3 moved by -0.00063 -0.00457 0.01427
O1 -0.00744 0.00264 -0.00240
O2 -0.00049 -0.00024 -0.00184
O3 -0.00048 0.00624 -0.00358
O4 0.00132 0.00711 -0.00743
O5 -0.00076 0.00074 -0.00208
O6 0.00041 -0.00234 -0.00073
O7 0.00004 0.00031 -0.00216
O8 -0.00197 0.00081 -0.00756
O9 -0.00054 -0.00136 -0.00179
O10 0.00080 0.00172 -0.00262
O11 0.00188 -0.00055 -0.00254
O12 0.00042 -0.00018 -0.00123
O13 -0.00148 0.00214 -0.00338
O14 -0.00370 -0.00262 0.00544
O15 -0.00303 0.00605 -0.00664
O16 0.00105 0.00187 -0.00095
O17 -0.00004 0.00067 0.00066
O18 -0.00549 0.00187 0.01127
O19 0.00227 -0.00151 -0.00903
O20 0.00032 0.00018 -0.00189
O21 0.00131 -0.00123 0.00817
O22 -0.00092 -0.00215 0.00245
O23 0.00626 -0.00762 0.01016
O24 0.00266 -0.00408 0.00576
O25 -0.00193 0.00253 0.00240
O26 0.00675 -0.00137 -0.00322
O27 0.00007 -0.00131 0.00209
O28 -0.00098 -0.00252 0.00282
O29 -0.00602 -0.00905 0.00060
O30 -0.00051 -0.00088 0.00189
O31 0.00033 -0.00232 0.01029
O32 0.00076 0.00134 0.00295
O33 -0.00036 -0.00042 0.00253
O34 0.00428 0.00388 0.00658
O35 0.00166 -0.00061 0.00230
O36 -0.00114 -0.01164 0.00681
Se1 -0.00082 -0.00061 0.00385
Se2 -0.00027 -0.00281 0.00323
Se3 0.00125 -0.00133 0.00135
Se4 0.00917 -0.01499 0.01580
Se5 -0.02248 0.00319 0.00975
Se6 0.01986 -0.00401 0.00867
Se7 0.00646 0.00067 -0.00410
Se8 0.00040 -0.00323 0.00416
Se9 0.00078 0.01180 -0.01368
Se10 0.00004 0.00305 -0.00425
Se11 -0.00943 -0.00316 0.02490
Se12 0.00140 0.00024 -0.00507
Sr1 0.00057 -0.00221 0.00057
Sr2 -0.00053 -0.00806 0.00060
Sr3 -0.00035 -0.00326 0.01583
Sr4 -0.00084 -0.00765 0.00099
Ba1 0.00056 0.00534 0.00220
Ba2 0.00109 0.00345 0.00765
Ba3 0.00040 0.03715 -0.09500
Ba4 -0.00138 0.00542 -0.00141
Ba5 -0.00096 0.00329 0.00200
Ba6 -0.00312 0.00166 -0.01001
Pb1 0.00122 -0.00255 0.01103
Pb2 0.00166 -0.00753 -0.00317

Ba3 moved by 0.00063 0.00457 -0.01427
O1 0.00496 -0.00319 0.00378
O2 0.00064 -0.00003 0.00075
O3 -0.00092 0.00009 0.00164
O4 -0.00165 -0.00576 0.00669
O5 0.00032 0.00183 0.00376
O6 -0.00012 -0.00063 0.00170
O7 -0.00022 0.00086 0.00260
O8 0.00155 -0.00006 0.00976
O9 -0.00083 0.00294 0.00681
O10 -0.00058 -0.00051 0.00171
O11 0.00185 -0.00119 0.00143
O12 -0.00015 -0.00064 0.00215
O13 -0.00045 -0.00105 0.00344
O14 0.00259 0.00405 -0.00514
O15 0.00313 -0.00578 0.00531
O16 -0.00100 -0.00421 0.00322
O17 0.00138 -0.00271 -0.00847
O18 0.00561 -0.00174 -0.00957
O19 -0.00309 0.00189 0.00949
O20 0.00069 -0.00020 0.00159
O21 -0.00106 0.00108 -0.00440
O22 0.00040 0.00242 -0.00221
O23 -0.00287 0.00518 -0.00980
O24 -0.00286 0.00466 -0.00493
O25 -0.00107 -0.00095 -0.00043
O26 -0.00790 0.00154 0.00350
O27 0.00097 0.00160 -0.00231
O28 0.00031 -0.00523 0.00149
O29 0.00688 0.01043 -0.00313
O30 0.00083 0.00084 -0.00222
O31 -0.00068 0.00194 -0.01270
O32 -0.00002 -0.00202 -0.00266
O33 -0.00003 -0.00060 -0.00193
O34 -0.00665 -0.00274 -0.00713
O35 0.00031 0.00026 -0.00419
O36 0.00183 0.00885 -0.00553
Se1 -0.00057 0.00090 -0.00350
Se2 0.00049 -0.00239 -0.00533
Se3 0.00074 0.00087 -0.00511
Se4 -0.00653 0.01481 -0.02015
Se5 0.01912 -0.00310 -0.01004
Se6 -0.02126 0.00424 -0.01236
Se7 -0.00469 0.00851 0.00625
Se8 0.00038 0.00132 -0.00376
Se9 -0.00095 -0.00850 0.01615
Se10 -0.00244 -0.00338 0.00397
Se11 0.01210 0.00185 -0.02249
Se12 -0.00061 -0.00016 0.00184
Sr1 -0.00090 0.00163 -0.00075
Sr2 0.00008 0.00815 0.00014
Sr3 0.00052 0.00237 -0.01496
Sr4 0.00152 0.00733 0.00074
Ba1 0.00080 -0.00299 -0.00164
Ba2 -0.00211 -0.00511 -0.00762
Ba3 0.00147 -0.03554 0.09428
Ba4 0.00006 -0.00714 -0.00016
Ba5 0.00204 -0.00227 -0.00067
Ba6 0.00145 -0.00232 0.00858
Pb1 0.00014 0.00465 -0.01015
Pb2 -0.00295 0.00504 0.00266

Ba4 moved by 0.01500 -0.00002 -0.00001
O1 -0.00300 -0.00050 -0.00032
O2 -0.00702 -0.00015 -0.00082
O3 -0.00077 0.00050 0.00225
O4 0.00072 0.00188 -0.00064
O5 -0.00244 -0.00143 -0.00270
O6 -0.00382 -0.00057 0.00217
O7 0.00060 0.00102 -0.00456
O8 -0.00122 -0.00025 0.00033
O9 0.00800 0.00621 0.00296
O10 0.00568 0.00318 -0.00055
O11 -0.00228 0.00164 -0.00138
O12 0.00909 0.00415 0.00246
O13 -0.00238 0.00177 0.00026
O14 0.00410 0.00038 0.00053
O15 0.00128 0.00314 -0.00166
O16 -0.00254 -0.00543 0.00196
O17 0.00947 -0.00643 -0.00967
O18 0.00319 0.00036 0.00038
O19 -0.00176 -0.00046 0.00083
O20 0.00663 -0.00187 -0.00013
O21 0.00085 0.00073 0.00289
O22 -0.00378 -0.00440 0.00387
O23 0.00160 -0.00083 -0.00024
O24 -0.00280 -0.00280 0.00030
O25 0.00182 0.00038 -0.00065
O26 0.00010 0.00005 0.00041
O27 -0.00089 -0.00117 0.00026
O28 -0.00124 0.00138 -0.00403
O29 0.00121 0.00060 -0.00091
O30 -0.00007 0.00025 -0.00029
O31 0.00093 0.00055 -0.00124
O32 -0.00179 0.00042 0.00723
O33 -0.00090 -0.00058 0.00051
O34 -0.00155 -0.00036 -0.00032
O35 0.00299 -0.00019 -0.00006
O36 0.00092 -0.00076 0.00088
Se1 0.00054 -0.01222 0.01080
Se2 0.00337 -0.00262 -0.01515
Se3 0.01548 0.01178 0.00312
Se4 0.00269 0.00108 -0.00075
Se5 -0.00028 0.00230 -0.00137
Se6 0.00049 -0.00927 -0.00191
Se7 0.01255 0.00610 0.02740
Se8 -0.00135 -0.00816 -0.00066
Se9 -0.00155 0.00032 0.00119
Se10 -0.00107 0.00005 -0.00046
Se11 0.00091 -0.00113 0.00128
Se12 0.01738 0.01164 -0.01941
Sr1 0.00459 0.00001 0.00050
Sr2 0.00579 -0.00593 0.00092
Sr3 -0.00213 0.00150 0.00064
Sr4 -0.00602 -0.00140 -0.00016
Ba1 0.02085 0.00261 -0.00082
Ba2 0.00250 -0.00176 -0.00027
Ba3 -0.00188 0.00395 -0.00023
Ba4 -0.08882 -0.00235 -0.00579
Ba5 -0.00248 0.00201 0.00251
Ba6 0.00220 -0.00199 -0.00270
Pb1 0.00176 0.00085 0.00126
Pb2 -0.00446 0.00222 -0.00024

Ba4 moved by -0.01500 0.00002 0.00001
O1 0.00046 -0.00004 0.00171
O2 0.00725 -0.00017 -0.00030
O3 -0.00063 0.00586 -0.00416
O4 -0.00101 -0.00049 -0.00008
O5 0.00200 0.00398 0.00436
O6 0.00406 -0.00238 -0.00122
O7 -0.00079 0.00015 0.00501
O8 0.00076 0.00097 0.00187
O9 -0.00965 -0.00490 0.00245
O10 -0.00550 -0.00186 -0.00024
O11 0.00603 -0.00335 0.00026
O12 -0.00839 -0.00505 -0.00107
O13 0.00041 -0.00068 -0.00021
O14 -0.00533 0.00092 -0.00035
O15 -0.00108 -0.00284 0.00031
O16 0.00259 0.00308 0.00030
O17 -0.00947 0.00466 0.00145
O18 -0.00325 -0.00050 0.00041
O19 0.00092 0.00087 -0.00039
O20 -0.00558 0.00186 -0.00022
O21 -0.00074 -0.00090 0.00070
O22 0.00381 0.00452 -0.00383
O23 0.00221 -0.00099 -0.00025
O24 0.00276 0.00350 0.00040
O25 -0.00465 0.00130 0.00247
O26 -0.00118 0.00013 -0.00012
O27 0.00195 0.00149 -0.00049
O28 0.00057 -0.00918 0.00843
O29 -0.00107 0.00012 -0.00096
O30 0.00046 -0.00028 -0.00003
O31 -0.00131 -0.00077 -0.00116
O32 0.00254 -0.00111 -0.00689
O33 0.00053 -0.00041 0.00015
O34 -0.00020 0.00138 0.00046
O35 -0.00106 -0.00015 -0.00181
O36 -0.00034 -0.00186 0.00070
Se1 -0.00195 0.01248 -0.01042
Se2 -0.00310 -0.00264 0.01305
Se3 -0.01332 -0.01198 -0.00675
Se4 0.00015 -0.00137 -0.00347
Se5 -0.00276 -0.00233 0.00112
Se6 -0.00240 0.00946 -0.00168
Se7 -0.01094 0.00308 -0.02573
Se8 0.00216 0.00615 0.00107
Se9 0.00143 0.00287 0.00118
Se10 -0.00144 -0.00045 0.00011
Se11 0.00154 -0.00028 0.00132
Se12 -0.01639 -0.01132 0.01585
Sr1 -0.00493 -0.00062 -0.00072
Sr2 -0.00624 0.00619 -0.00015
Sr3 0.00235 -0.00237 0.00006
Sr4 0.00669 0.00101 0.00187
Ba1 -0.01956 -0.00039 0.00151
Ba2 -0.00348 0.00018 0.00036
Ba3 0.00382 -0.00183 -0.00029
Ba4 0.08786 0.00043 0.00463
Ba5 0.00353 -0.00096 -0.00124
Ba6 -0.00388 0.00134 0.00116
Pb1 -0.00042 0.00124 -0.00036
Pb2 0.00315 -0.00475 -0.00018

Ba4 moved by -0.00216 0.01484 -0.00003
O1 -0.00098 -0.00032 0.00105
O2 -0.00254 0.00090 -0.00149
O3 -0.00089 0.00185 0.00227
O4 -0.00022 -0.00173 0.00035
O5 -0.00149 -0.00111 -0.00212
O6 -0.00327 0.00171 0.00217
O7 0.00070 0.00204 0.00424
O8 -0.00010 -0.00108 0.00091
O9 0.00249 0.01083 0.00426
O10 -0.00038 0.00158 -0.00459
O11 0.00455 -0.00204 0.00065
O12 -0.00231 0.00401 -0.00038
O13 0.00705 -0.00594 -0.00227
O14 -0.00470 0.00776 0.00299
O15 0.00104 -0.01234 0.00354
O16 -0.00114 -0.00452 0.00146
O17 -0.00201 0.00718 -0.00061
O18 0.00940 0.01584 0.00219
O19 -0.00064 -0.00147 0.00045
O20 -0.00516 0.00761 -0.00625
O21 0.00317 -0.00653 -0.00540
O22 0.00096 0.01149 -0.00276
O23 0.00203 -0.00418 -0.00021
O24 -0.00141 -0.00150 -0.00029
O25 -0.00666 0.00778 -0.00169
O26 -0.00020 -0.00147 -0.00123
O27 0.00016 -0.00065 0.00104
O28 -0.00014 -0.00187 0.00399
O29 0.00009 -0.00010 -0.00319
O30 -0.00075 -0.00176 0.00049
O31 0.00056 -0.00197 0.00089
O32 -0.00077 0.00221 0.00165
O33 -0.00032 0.00016 0.00038
O34 -0.00128 0.00009 -0.00092
O35 0.00158 0.00018 0.00066
O36 0.00033 -0.00220 0.00018
Se1 -0.00636 0.00374 -0.01014
Se2 0.00343 -0.00765 -0.01139
Se3 0.01080 0.00647 0.00300
Se4 0.00146 0.00031 -0.00203
Se5 -0.00211 0.00383 -0.00023
Se6 -0.02182 0.02346 0.00047
Se7 0.00517 -0.00398 -0.00499
Se8 -0.00675 0.02552 0.01783
Se9 -0.00045 0.00176 -0.00083
Se10 -0.00063 0.00107 -0.00063
Se11 0.00044 0.00215 0.00334
Se12 0.00976 -0.01340 -0.00079
Sr1 -0.00056 -0.00041 -0.00265
Sr2 -0.00694 0.00493 -0.00377
Sr3 0.00271 0.00955 -0.00409
Sr4 0.00020 -0.00159 -0.00248
Ba1 -0.00072 -0.00397 0.00109
Ba2 -0.00272 -0.00175 0.00399
Ba3 0.00410 0.00723 0.00843
Ba4 0.01054 -0.10320 0.00664
Ba5 0.00240 -0.00265 0.00371
Ba6 -0.00222 -0.00092 0.00195
Pb1 0.00015 0.00667 -0.00103
Pb2 0.00338 0.01241 -0.00778

Ba4 moved by 0.00216 -0.01484 0.00003
O1 -0.00155 -0.00026 0.00031
O2 0.00270 -0.00115 0.00040
O3 -0.00051 0.00450 -0.00418
O4 -0.00007 0.00310 -0.00108
O5 0.00106 0.00369 0.00382
O6 0.00353 -0.00465 -0.00119
O7 -0.00090 -0.00089 -0.00377
O8 -0.00036 0.00179 0.00124
O9 -0.00407 -0.00940 0.00105
O10 0.00053 -0.00007 0.00385
O11 -0.00081 0.00027 -0.00176
O12 0.00268 -0.00485 0.00144
O13 -0.00890 0.00697 0.00229
O14 0.00353 -0.00647 -0.00281
O15 -0.00086 0.01269 -0.00491
O16 0.00120 0.00225 0.00077
O17 0.00326 -0.00922 -0.00731
O18 -0.00946 -0.01809 -0.00155
O19 -0.00021 0.00186 -0.00002
O20 0.00583 -0.00616 0.00573
O21 -0.00312 0.00642 0.00910
O22 -0.00130 -0.01125 0.00290
O23 0.00183 0.00237 -0.00027
O24 0.00137 0.00211 0.00099
O25 0.00376 -0.00598 0.00346
O26 -0.00089 0.00164 0.00150
O27 0.00090 0.00101 -0.00127
O28 -0.00050 -0.00582 0.00032
O29 0.00004 0.00078 0.00131
O30 0.00110 0.00172 -0.00078
O31 -0.00093 0.00176 -0.00325
O32 0.00151 -0.00288 -0.00138
O33 -0.00005 -0.00114 0.00029
O34 -0.00046 0.00090 0.00106
O35 0.00035 -0.00049 -0.00251
O36 0.00025 -0.00039 0.00141
Se1 0.00502 -0.00329 0.01049
Se2 -0.00317 0.00242 0.00917
Se3 -0.00871 -0.00694 -0.00669
Se4 0.00137 -0.00055 -0.00215
Se5 -0.00095 -0.00382 -0.00004
Se6 0.02036 -0.02367 -0.00413
Se7 -0.00335 0.01318 0.00731
Se8 0.00737 -0.02697 -0.01696
Se9 0.00031 0.00138 0.00316
Se10 -0.00186 -0.00150 0.00028
Se11 0.00201 -0.00354 -0.00071
Se12 -0.00903 0.01336 -0.00233
Sr1 0.00024 -0.00022 0.00246
Sr2 0.00638 -0.00479 0.00450
Sr3 -0.00259 -0.01046 0.00490
Sr4 0.00048 0.00119 0.00423
Ba1 0.00213 0.00639 -0.00053
Ba2 0.00169 0.00014 -0.00390
Ba3 -0.00226 -0.00516 -0.00911
Ba4 -0.01188 0.10164 -0.00841
Ba5 -0.00131 0.00366 -0.00244
Ba6 0.00057 0.00036 -0.00348
Pb1 0.00124 -0.00456 0.00197
Pb2 -0.00456 -0.01489 0.00720

Ba4 moved by -0.00063 -0.00457 0.01427
O1 -0.00127 -0.00022 -0.00178
O2 -0.00035 -0.00092 0.00174
O3 0.00072 0.00964 -0.00826
O4 0.00006 0.00375 -0.00302
O5 -0.00052 0.00171 0.00337
O6 0.00643 -0.00327 -0.00239
O7 -0.00097 0.00091 -0.00815
O8 -0.00034 0.00005 -0.00149
O9 -0.00637 -0.00842 0.00411
O10 -0.00162 -0.00933 0.00643
O11 -0.00413 0.00312 -0.00232
O12 0.00549 0.00286 0.00736
O13 -0.00075 0.00007 0.00272
O14 -0.00593 0.00150 0.00915
O15 -0.00078 0.00181 0.00034
O16 -0.00045 -0.00273 0.00346
O17 0.00122 -0.00312 0.00224
O18 -0.00337 -0.00426 0.00554
O19 0.00021 0.00191 0.00297
O20 0.00217 -0.00259 0.01132
O21 -0.00088 0.00264 0.00675
O22 0.00209 -0.00375 0.00564
O23 0.00201 -0.00015 0.00118
O24 -0.00055 -0.00213 0.00283
O25 0.00116 -0.00257 0.01081
O26 -0.00011 -0.00081 -0.00120
O27 0.00118 0.00357 -0.00205
O28 -0.00253 0.00146 -0.00325
O29 0.00018 -0.00182 -0.00535
O30 0.00001 -0.00005 -0.00181
O31 -0.00055 0.00015 -0.00319
O32 0.00190 -0.00235 -0.00711
O33 -0.00069 -0.00139 -0.00308
O34 -0.00053 0.00076 -0.00167
O35 0.00053 0.00134 -0.00429
O36 0.00103 -0.00007 -0.00148
Se1 0.00728 -0.01442 0.01766
Se2 -0.01018 -0.00519 0.02248
Se3 0.00234 0.00284 -0.00638
Se4 0.00128 -0.00093 0.00183
Se5 -0.00130 0.00036 -0.00364
Se6 0.00493 -0.00430 -0.00775
Se7 0.02080 0.00128 0.01138
Se8 0.00152 0.00884 -0.01517
Se9 -0.00026 -0.00083 0.00548
Se10 -0.00107 -0.00140 0.00333
Se11 0.00085 -0.00089 0.00558
Se12 -0.01834 0.00226 0.00696
Sr1 0.00011 -0.00256 0.00781
Sr2 0.00185 -0.00513 -0.00254
Sr3 -0.00091 -0.00784 0.00039
Sr4 -0.00021 -0.00301 0.01593
Ba1 -0.00174 0.00325 -0.00937
Ba2 -0.00199 0.00204 0.00145
Ba3 0.00041 0.00717 -0.00092
Ba4 -0.00149 0.03734 -0.09199
Ba5 0.00214 0.00495 0.00842
Ba6 -0.00093 0.00380 0.00125
Pb1 0.00178 -0.00208 0.00131
Pb2 -0.00059 -0.01282 0.00038

Ba4 moved by 0.00063 0.00457 -0.01427
O1 -0.00126 -0.00031 0.00316
O2 0.00055 0.00064 -0.00282
O3 -0.00208 -0.00324 0.00634
O4 -0.00034 -0.00233 0.00230
O5 0.00010 0.00088 -0.00164
O6 -0.00609 0.00031 0.00337
O7 0.00076 0.00025 0.00861
O8 -0.00011 0.00068 0.00370
O9 0.00432 0.00937 0.00157
O10 0.00174 0.01073 -0.00703
O11 0.00780 -0.00484 0.00121
O12 -0.00460 -0.00379 -0.00578
O13 -0.00120 0.00101 -0.00266
O14 0.00462 -0.00046 -0.00974
O15 0.00097 -0.00153 -0.00167
O16 0.00051 0.00044 -0.00123
O17 -0.00005 0.00105 -0.01024
O18 0.00329 0.00398 -0.00476
O19 -0.00104 -0.00151 -0.00251
O20 -0.00116 0.00273 -0.01164
O21 0.00096 -0.00284 -0.00318
O22 -0.00244 0.00408 -0.00554
O23 0.00182 -0.00166 -0.00167
O24 0.00049 0.00277 -0.00215
O25 -0.00374 0.00476 -0.00969
O26 -0.00099 0.00098 0.00149
O27 -0.00013 -0.00324 0.00180
O28 0.00194 -0.00920 0.00756
O29 -0.00005 0.00255 0.00349
O30 0.00037 0.00001 0.00149
O31 0.00018 -0.00038 0.00076
O32 -0.00118 0.00169 0.00740
O33 0.00031 0.00039 0.00372
O34 -0.00121 0.00026 0.00180
O35 0.00142 -0.00170 0.00240
O36 -0.00044 -0.00256 0.00305
Se1 -0.00849 0.01460 -0.01716
Se2 0.01020 -0.00012 -0.02441
Se3 -0.00045 -0.00339 0.00258
Se4 0.00154 0.00064 -0.00604
Se5 -0.00175 -0.00036 0.00337
Se6 -0.00677 0.00459 0.00416
Se7 -0.01945 0.00795 -0.00915
Se8 -0.00073 -0.01083 0.01552
Se9 0.00010 0.00404 -0.00309
Se10 -0.00144 0.00099 -0.00367
Se11 0.00161 -0.00053 -0.00298
Se12 0.01942 -0.00227 -0.01017
Sr1 -0.00044 0.00194 -0.00800
Sr2 -0.00229 0.00527 0.00337
Sr3 0.00110 0.00689 0.00028
Sr4 0.00091 0.00262 -0.01438
Ba1 0.00310 -0.00087 0.00986
Ba2 0.00099 -0.00360 -0.00141
Ba3 0.00151 -0.00508 0.00042
Ba4 0.00018 -0.03869 0.09065
Ba5 -0.00104 -0.00384 -0.00708
Ba6 -0.00074 -0.00443 -0.00275
Pb1 -0.00042 0.00414 -0.00044
Pb2 -0.00069 0.01040 -0.00077

Ba5 moved by 0.01500 -0.00002 -0.00001
O1 -0.00172 -0.00013 0.00065
O2 -0.00389 0.00063 0.00116
O3 -0.00308 -0.00103 -0.00031
O4 0.00099 0.00366 -0.00118
O5 0.00955 0.00686 0.00022
O6 -0.00702 -0.00161 0.00025
O7 0.00585 -0.00076 0.00101
O8 -0.00134 -0.00025 0.00173
O9 -0.00281 -0.00206 -0.00111
O10 0.00880 0.00540 0.00076
O11 0.00055 -0.00005 -0.00027
O12 0.00552 0.00211 0.00094
O13 -0.00487 0.00284 -0.00089
O14 -0.00090 0.00079 0.00015
O15 0.00093 0.00136 -0.00072
O16 -0.00001 -0.00449 0.00505
O17 -0.00002 -0.00107 -0.00371
O18 0.00058 -0.00014 0.00063
O19 -0.00108 -0.00024 -0.00050
O20 0.00154 0.00065 -0.00593
O21 0.00094 0.00023 0.00194
O22 0.00037 0.00076 0.00016
O23 0.00047 -0.00115 -0.00103
O24 -0.00060 -0.00043 -0.00006
O25 0.00053 0.00053 0.00164
O26 0.00273 0.00086 0.00013
O27 -0.00032 0.00555 -0.00652
O28 -0.00195 -0.00519 0.00262
O29 0.00065 0.00161 0.00026
O30 0.00566 0.00023 0.00056
O31 -0.00154 0.00046 0.00635
O32 0.00105 0.00030 -0.00021
O33 0.01074 -0.00644 -0.00537
O34 -0.00370 -0.00262 -0.00005
O35 0.00349 0.00039 -0.00044
O36 -0.00425 -0.00562 0.00481
Se1 -0.00263 -0.00686 -0.00123
Se2 0.01420 0.00954 0.00393
Se3 0.00484 0.00057 -0.01637
Se4 0.00285 0.00216 -0.00337
Se5 -0.00060 0.00118 0.00113
Se6 -0.00124 -0.00030 -0.00194
Se7 0.00118 0.00484 0.00071
Se8 0.00152 -0.01324 0.01130
Se9 0.01751 0.01320 -0.01641
Se10 0.01078 0.00125 0.02707
Se11 0.00329 -0.00977 0.00097
Se12 -0.00127 -0.00105 -0.00134
Sr1 0.00607 -0.00654 0.00052
Sr2 0.00425 0.00037 0.00108
Sr3 0.00050 -0.00041 0.00101
Sr4 -0.00204 0.00194 0.00042
Ba1 0.00371 0.00019 0.00001
Ba2 0.01969 0.00067 -0.00107
Ba3 0.00397 -0.00052 -0.00222
Ba4 -0.00364 0.00058 0.00125
Ba5 -0.09037 -0.00215 -0.00640
Ba6 -0.00369 0.00239 -0.00065
Pb1 -0.00165 0.00328 0.00085
Pb2 -0.00902 -0.00325 -0.00197

Ba5 moved by -0.01500 0.00002 0.00001
O1 -0.00079 -0.00043 0.00074
O2 0.00406 -0.00091 -0.00223
O3 0.00166 0.00740 -0.00162
O4 -0.00132 -0.00227 0.00044
O5 -0.00967 -0.00399 0.00104
O6 0.00721 -0.00131 0.00074
O7 -0.00604 0.00190 -0.00057
O8 0.00089 0.00096 0.00047
O9 0.00143 0.00366 0.00616
O10 -0.00898 -0.00412 -0.00215
O11 0.00324 -0.00170 -0.00083
O12 -0.00519 -0.00304 -0.00015
O13 0.00293 -0.00178 0.00096
O14 -0.00017 0.00051 0.00014
O15 -0.00077 -0.00105 -0.00065
O16 0.00005 0.00216 -0.00283
O17 0.00138 -0.00098 -0.00415
O18 -0.00073 -0.00003 0.00016
O19 0.00026 0.00064 0.00093
O20 -0.00052 -0.00067 0.00558
O21 -0.00087 -0.00041 0.00167
O22 -0.00089 -0.00048 0.00008
O23 0.00337 -0.00068 0.00053
O24 0.00056 0.00108 0.00075
O25 -0.00354 0.00106 0.00033
O26 -0.00389 -0.00069 0.00015
O27 0.00140 -0.00520 0.00623
O28 0.00129 -0.00257 0.00172
O29 -0.00056 -0.00089 -0.00209
O30 -0.00511 -0.00027 -0.00073
O31 0.00116 -0.00066 -0.00878
O32 -0.00029 -0.00095 0.00052
O33 -0.00968 0.00516 0.00638
O34 0.00195 0.00358 0.00018
O35 -0.00174 -0.00081 -0.00129
O36 0.00429 0.00316 -0.00303
Se1 0.00117 0.00727 0.00162
Se2 -0.01414 -0.01503 -0.00616
Se3 -0.00289 -0.00099 0.01260
Se4 -0.00003 -0.00240 -0.00085
Se5 -0.00246 -0.00117 -0.00138
Se6 -0.00048 0.00048 -0.00165
Se7 0.00049 0.00443 0.00145
Se8 -0.00074 0.01137 -0.01090
Se9 -0.01784 -0.01026 0.01910
Se10 -0.01323 -0.00157 -0.02691
Se11 -0.00065 0.00837 0.00162
Se12 0.00205 0.00112 -0.00190
Sr1 -0.00640 0.00583 -0.00072
Sr2 -0.00469 -0.00022 -0.00028
Sr3 -0.00030 -0.00047 -0.00030
Sr4 0.00276 -0.00232 0.00125
Ba1 -0.00237 0.00214 0.00057
Ba2 -0.02063 -0.00214 0.00104
Ba3 -0.00205 0.00263 0.00169
Ba4 0.00236 -0.00230 -0.00273
Ba5 0.09092 0.00335 0.00740
Ba6 0.00199 -0.00304 -0.00092
Pb1 0.00297 -0.00118 0.00008
Pb2 0.00777 0.00074 0.00150

Ba5 moved by -0.00216 0.01484 -0.00003
O1 -0.00088 -0.00330 0.00072
O2 -0.00293 0.00277 0.00097
O3 -0.00225 -0.00050 -0.00053
O4 0.00079 -0.01112 0.00344
O5 0.00415 0.00972 0.00110
O6 -0.00281 -0.00062 -0.00034
O7 -0.00314 0.00533 -0.00871
O8 -0.00002 -0.00091 0.00100
O9 -0.00210 -0.00119 -0.00039
O10 -0.00269 0.00517 -0.00163
O11 0.01143 -0.00921 -0.00314
O12 0.00037 -0.00036 -0.00500
O13 0.00097 0.00035 0.00126
O14 -0.00036 -0.00060 -0.00016
O15 0.00015 -0.00215 0.00024
O16 0.00011 -0.00254 0.00427
O17 0.00062 -0.00060 -0.00419
O18 0.00051 -0.00153 -0.00122
O19 -0.00133 -0.00171 0.00132
O20 0.00097 0.00130 0.00406
O21 -0.00003 -0.00031 -0.00056
O22 -0.00024 -0.00056 -0.00062
O23 0.00208 -0.00085 0.00015
O24 -0.00035 -0.00002 -0.00045
O25 -0.00125 0.00104 0.00226
O26 0.00655 0.01368 0.00307
O27 0.00080 0.00202 0.00190
O28 -0.00044 -0.00510 0.00334
O29 0.00280 -0.00478 -0.00724
O30 -0.00339 0.00704 0.00346
O31 -0.00119 0.00233 0.00044
O32 0.00087 -0.00238 0.00210
O33 -0.00288 0.00771 0.00379
O34 -0.00217 -0.00105 -0.00065
O35 -0.00438 0.00819 -0.00186
O36 0.00111 0.01002 -0.00185
Se1 -0.00932 0.02603 0.01872
Se2 0.01042 0.00454 0.00367
Se3 0.00423 -0.00443 -0.01110
Se4 0.00062 0.00358 -0.00214
Se5 -0.00159 -0.00008 -0.00065
Se6 -0.00157 0.00292 0.00012
Se7 0.00080 0.00637 0.00081
Se8 -0.00473 0.00214 -0.01033
Se9 0.00940 -0.01138 0.00171
Se10 0.00244 -0.00875 -0.00664
Se11 -0.01843 0.02064 0.00308
Se12 0.00017 0.00024 -0.00337
Sr1 -0.00705 0.00480 -0.00449
Sr2 -0.00070 0.00009 -0.00199
Sr3 0.00017 0.00394 -0.00038
Sr4 0.00285 0.00967 -0.00358
Ba1 -0.00139 0.00044 0.00424
Ba2 -0.00237 -0.00597 0.00075
Ba3 -0.00037 0.00011 0.00249
Ba4 0.00123 -0.00399 0.00265
Ba5 0.01079 -0.09306 0.00848
Ba6 0.00231 0.00562 0.00792
Pb1 0.00372 0.01397 -0.00519
Pb2 -0.00113 -0.00272 -0.00515

Ba5 moved by 0.00216 -0.01484 0.00003
O1 -0.00167 0.00274 0.00066
O2 0.00309 -0.00307 -0.00208
O3 0.00085 0.00680 -0.00139
O4 -0.00110 0.01248 -0.00416
O5 -0.00438 -0.00701 0.00029
O6 0.00308 -0.00236 0.00131
O7 0.00326 -0.00555 0.00935
O8 -0.00043 0.00165 0.00120
O9 0.00073 0.00277 0.00539
O10 0.00283 -0.00396 0.00059
O11 -0.00776 0.00753 0.00207
O12 -0.00003 -0.00072 0.00580
O13 -0.00289 0.00076 -0.00120
O14 -0.00069 0.00190 0.00045
O15 0.00002 0.00247 -0.00157
O16 -0.00007 0.00022 -0.00204
O17 0.00075 -0.00147 -0.00367
O18 -0.00065 0.00136 0.00203
O19 0.00048 0.00211 -0.00082
O20 0.00006 -0.00131 -0.00440
O21 0.00010 0.00016 0.00420
O22 -0.00029 0.00081 0.00085
O23 0.00175 -0.00095 -0.00063
O24 0.00029 0.00069 0.00114
O25 -0.00175 0.00052 -0.00030
O26 -0.00777 -0.01168 -0.00263
O27 0.00025 -0.00178 -0.00210
O28 -0.00022 -0.00271 0.00100
O29 -0.00265 0.00544 0.00529
O30 0.00387 -0.00709 -0.00365
O31 0.00082 -0.00255 -0.00281
O32 -0.00014 0.00171 -0.00184
O33 0.00261 -0.00872 -0.00306
O34 0.00042 0.00211 0.00078
O35 0.00621 -0.00872 0.00018
O36 -0.00071 -0.01259 0.00352
Se1 0.00806 -0.02619 -0.01881
Se2 -0.01031 -0.00976 -0.00585
Se3 -0.00227 0.00399 0.00746
Se4 0.00221 -0.00387 -0.00205
Se5 -0.00146 0.00004 0.00034
Se6 -0.00015 -0.00275 -0.00375
Se7 0.00085 0.00292 0.00136
Se8 0.00543 -0.00419 0.01075
Se9 -0.00947 0.01467 0.00055
Se10 -0.00510 0.00841 0.00614
Se11 0.02065 -0.02169 -0.00042
Se12 0.00061 -0.00012 0.00016
Sr1 0.00684 -0.00540 0.00435
Sr2 0.00025 0.00008 0.00276
Sr3 -0.00001 -0.00483 0.00106
Sr4 -0.00223 -0.01009 0.00536
Ba1 0.00277 0.00192 -0.00367
Ba2 0.00131 0.00431 -0.00066
Ba3 0.00225 0.00192 -0.00305
Ba4 -0.00256 0.00231 -0.00413
Ba5 -0.00963 0.09417 -0.00693
Ba6 -0.00392 -0.00622 -0.00932
Pb1 -0.00229 -0.01186 0.00600
Pb2 -0.00012 0.00023 0.00463

Ba5 moved by -0.00063 -0.00457 0.01427
O1 -0.00095 0.00039 0.00249
O2 0.00574 -0.00151 -0.00344
O3 -0.00098 0.00187 0.00123
O4 -0.00080 0.00189 0.00040
O5 -0.00658 -0.00644 0.00276
O6 -0.00046 -0.00209 0.00261
O7 0.00083 -0.00141 0.01224
O8 0.00028 0.00168 0.00362
O9 -0.00090 0.00095 0.00468
O10 0.00536 0.00423 0.00560
O11 0.00135 -0.00006 0.00212
O12 -0.00115 -0.01064 0.00601
O13 -0.00611 0.00361 -0.00198
O14 -0.00107 0.00063 -0.00109
O15 0.00054 0.00239 -0.00355
O16 0.00064 0.00592 -0.00689
O17 0.00019 -0.00174 -0.00702
O18 0.00024 -0.00099 -0.00081
O19 0.00001 -0.00012 -0.00297
O20 0.00113 0.00099 -0.01084
O21 0.00019 -0.00203 -0.00203
O22 0.00037 0.00139 -0.00209
O23 0.00210 -0.00094 -0.00247
O24 0.00022 0.00041 -0.00143
O25 -0.00228 0.00272 -0.00198
O26 -0.00292 -0.00317 0.00463
O27 -0.00153 0.00514 -0.00498
O28 0.00037 -0.00043 0.00035
O29 -0.00056 0.00189 0.00348
O30 -0.00266 0.00261 0.00988
O31 0.00077 -0.00199 -0.00842
O32 0.00017 0.00017 -0.00139
O33 0.00049 -0.00262 0.00653
O34 -0.00143 -0.00211 0.00254
O35 0.00368 -0.00667 0.00598
O36 0.00282 -0.00539 0.00633
Se1 0.00128 0.00941 -0.01483
Se2 0.00129 0.00033 -0.00521
Se3 -0.00949 -0.00401 0.02153
Se4 0.00164 0.00054 -0.00544
Se5 -0.00154 -0.00024 0.00400
Se6 -0.00143 0.00023 0.00222
Se7 0.00117 0.00332 0.00438
Se8 0.00761 -0.01504 0.01937
Se9 -0.01953 0.00343 0.00969
Se10 0.01866 -0.00316 0.00955
Se11 0.00639 -0.00431 -0.00371
Se12 0.00067 -0.00253 0.00231
Sr1 0.00198 -0.00570 -0.00312
Sr2 -0.00007 -0.00205 0.00778
Sr3 0.00067 -0.00241 0.00114
Sr4 -0.00007 -0.00790 0.00078
Ba1 -0.00077 0.00382 0.00178
Ba2 -0.00247 0.00126 -0.00918
Ba3 0.00087 0.00519 0.00154
Ba4 0.00080 0.00318 0.00686
Ba5 -0.00145 0.03565 -0.09023
Ba6 -0.00141 0.00594 -0.00149
Pb1 -0.00070 -0.00762 0.00119
Pb2 -0.00122 -0.00585 0.01898

Ba5 moved by 0.00063 0.00457 -0.01427
O1 -0.00158 -0.00095 -0.00111
O2 -0.00566 0.00123 0.00234
O3 -0.00044 0.00445 -0.00315
O4 0.00049 -0.00048 -0.00114
O5 0.00689 0.00963 -0.00177
O6 0.00069 -0.00087 -0.00165
O7 -0.00099 0.00242 -0.01182
O8 -0.00074 -0.00096 -0.00145
O9 -0.00049 0.00062 0.00029
O10 -0.00577 -0.00291 -0.00721
O11 0.00243 -0.00170 -0.00324
O12 0.00153 0.00967 -0.00539
O13 0.00424 -0.00254 0.00203
O14 0.00001 0.00068 0.00140
O15 -0.00039 -0.00211 0.00219
O16 -0.00065 -0.00829 0.00911
O17 0.00117 -0.00030 -0.00082
O18 -0.00038 0.00082 0.00159
O19 -0.00085 0.00051 0.00340
O20 -0.00008 -0.00099 0.01049
O21 -0.00012 0.00183 0.00564
O22 -0.00091 -0.00111 0.00233
O23 0.00174 -0.00089 0.00199
O24 -0.00028 0.00022 0.00212
O25 -0.00074 -0.00111 0.00396
O26 0.00178 0.00347 -0.00434
O27 0.00253 -0.00486 0.00478
O28 -0.00102 -0.00735 0.00400
O29 0.00068 -0.00117 -0.00531
O30 0.00334 -0.00235 -0.00928
O31 -0.00112 0.00177 0.00605
O32 0.00058 -0.00082 0.00173
O33 -0.00068 0.00165 -0.00573
O34 -0.00031 0.00312 -0.00240
O35 -0.00215 0.00574 -0.00710
O36 -0.00240 0.00272 -0.00460
Se1 -0.00272 -0.00901 0.01529
Se2 -0.00097 -0.00545 0.00315
Se3 0.01168 0.00363 -0.02546
Se4 0.00120 -0.00082 0.00125
Se5 -0.00151 0.00026 -0.00426
Se6 -0.00030 -0.00004 -0.00582
Se7 0.00049 0.00595 -0.00224
Se8 -0.00704 0.01326 -0.01909
Se9 0.01911 -0.00016 -0.00736
Se10 -0.02086 0.00279 -0.00999
Se11 -0.00382 0.00282 0.00632
Se12 0.00015 0.00258 -0.00557
Sr1 -0.00232 0.00511 0.00286
Sr2 -0.00038 0.00220 -0.00701
Sr3 -0.00049 0.00156 -0.00040
Sr4 0.00075 0.00745 0.00086
Ba1 0.00213 -0.00150 -0.00116
Ba2 0.00147 -0.00289 0.00934
Ba3 0.00103 -0.00309 -0.00212
Ba4 -0.00213 -0.00497 -0.00841
Ba5 0.00242 -0.03507 0.09150
Ba6 -0.00027 -0.00656 -0.00009
Pb1 0.00205 0.00979 -0.00024
Pb2 -0.00007 0.00332 -0.01929

Ba6 moved by 0.01500 -0.00002 -0.00001
O1 0.00144 0.00037 0.00105
O2 0.00073 -0.00020 -0.00031
O3 -0.00232 0.00186 -0.00051
O4 -0.00101 0.00606 -0.00670
O5 0.00069 0.00161 0.00097
O6 -0.00022 -0.00134 0.00049
O7 0.00058 0.00121 -0.00014
O8 -0.00157 0.00092 0.00868
O9 -0.00139 0.00076 0.00274
O10 -0.00047 -0.00016 -0.00086
O11 0.00389 -0.00113 0.00010
O12 0.00076 0.00021 0.00050
O13 -0.00241 0.00030 -0.00075
O14 -0.00761 0.00048 -0.00010
O15 0.00005 -0.00317 0.00327
O16 0.00088 0.00004 0.00110
O17 -0.00144 -0.00389 -0.00757
O18 -0.00406 0.00069 0.00208
O19 0.00061 0.00086 -0.00553
O20 -0.00017 -0.00046 -0.00088
O21 0.00948 0.00518 0.00162
O22 0.00507 0.00277 0.00072
O23 -0.00197 0.00140 -0.00118
O24 0.00907 0.00504 0.00204
O25 -0.00289 0.00163 0.00126
O26 0.00476 0.00033 0.00072
O27 0.00170 0.00313 -0.00092
O28 -0.00269 -0.00810 0.00283
O29 0.00957 -0.00530 -0.00699
O30 0.00353 0.00076 -0.00016
O31 -0.00131 -0.00070 -0.00057
O32 0.00633 -0.00165 0.00095
O33 0.00044 0.00075 0.00149
O34 -0.00487 -0.00396 0.00389
O35 0.00049 -0.00002 -0.00098
O36 -0.00253 -0.00438 0.00068
Se1 -0.00235 -0.00094 0.00046
Se2 0.00046 -0.00240 -0.00143
Se3 0.00061 -0.00062 -0.00202
Se4 0.01919 0.01171 -0.02002
Se5 -0.00041 -0.01231 0.01098
Se6 0.00302 0.00085 -0.01627
Se7 0.01509 0.01706 0.00618
Se8 0.00132 0.00023 0.00146
Se9 0.00138 0.00385 -0.00007
Se10 0.00063 -0.00927 -0.00049
Se11 0.01320 0.00066 0.02804
Se12 -0.00147 -0.00709 -0.00306
Sr1 -0.00258 0.00181 -0.00051
Sr2 0.00017 0.00011 0.00104
Sr3 0.00456 -0.00015 0.00103
Sr4 0.00658 -0.00633 0.00146
Ba1 -0.00234 0.00262 0.00227
Ba2 0.00250 -0.00238 -0.00193
Ba3 0.02108 0.00239 -0.00128
Ba4 0.00240 -0.00182 -0.00103
Ba5 -0.00228 0.00326 0.00080
Ba6 -0.09123 -0.00313 -0.00754
Pb1 -0.00773 -0.00095 -0.00127
Pb2 -0.00293 0.00097 0.00015

Ba6 moved by -0.01500 0.00002 0.00001
O1 -0.00379 -0.00083 0.00019
O2 -0.00058 -0.00008 -0.00078
O3 0.00092 0.00448 -0.00141
O4 0.00071 -0.00470 0.00605
O5 -0.00112 0.00096 0.00070
O6 0.00051 -0.00161 0.00048
O7 -0.00077 -0.00004 0.00058
O8 0.00113 -0.00021 -0.00645
O9 0.00002 0.00084 0.00230
O10 0.00069 0.00135 -0.00005
O11 -0.00017 -0.00060 -0.00121
O12 -0.00049 -0.00103 0.00042
O13 0.00049 0.00077 0.00082
O14 0.00663 0.00078 0.00038
O15 0.00011 0.00348 -0.00460
O16 -0.00083 -0.00237 0.00116
O17 0.00281 0.00183 -0.00030
O18 0.00389 -0.00085 -0.00131
O19 -0.00145 -0.00046 0.00598
O20 0.00117 0.00043 0.00055
O21 -0.00973 -0.00566 0.00242
O22 -0.00564 -0.00238 -0.00036
O23 0.00583 -0.00321 0.00068
O24 -0.00871 -0.00448 -0.00088
O25 -0.00019 -0.00001 0.00070
O26 -0.00601 -0.00016 -0.00058
O27 -0.00060 -0.00280 0.00070
O28 0.00206 0.00032 0.00151
O29 -0.01086 0.00630 0.00476
O30 -0.00309 -0.00080 -0.00015
O31 0.00093 0.00051 -0.00183
O32 -0.00556 0.00101 -0.00063
O33 -0.00077 -0.00175 -0.00086
O34 0.00367 0.00483 -0.00395
O35 0.00142 -0.00031 -0.00090
O36 0.00312 0.00182 0.00091
Se1 0.00097 0.00122 -0.00010
Se2 -0.00023 -0.00281 -0.00069
Se3 0.00137 0.00016 -0.00173
Se4 -0.01616 -0.01175 0.01549
Se5 -0.00267 0.01231 -0.01122
Se6 -0.00471 -0.00071 0.01270
Se7 -0.01326 -0.00751 -0.00391
Se8 -0.00055 -0.00211 -0.00105
Se9 -0.00150 -0.00071 0.00246
Se10 -0.00331 0.00886 0.00016
Se11 -0.01080 -0.00216 -0.02594
Se12 0.00233 0.00704 -0.00021
Sr1 0.00222 -0.00244 0.00032
Sr2 -0.00063 0.00004 -0.00026
Sr3 -0.00438 -0.00073 -0.00033
Sr4 -0.00589 0.00604 0.00022
Ba1 0.00367 -0.00027 -0.00171
Ba2 -0.00351 0.00076 0.00198
Ba3 -0.01923 -0.00042 0.00083
Ba4 -0.00368 0.00012 -0.00047
Ba5 0.00339 -0.00218 0.00053
Ba6 0.09008 0.00236 0.00631
Pb1 0.00907 0.00304 0.00220
Pb2 0.00169 -0.00349 -0.00062

Ba6 moved by -0.00216 0.01484 -0.00003
O1 -0.00651 0.00827 -0.00042
O2 0.00065 -0.00158 -0.00218
O3 -0.00081 0.00200 0.00021
O4 0.00014 0.00263 0.00162
O5 -0.00028 0.00103 -0.00155
O6 0.00029 -0.00273 0.00019
O7 0.00042 -0.00145 0.00222
O8 -0.00123 0.00280 0.00270
O9 -0.00075 0.00124 0.00226
O10 -0.00020 0.00023 -0.00125
O11 0.00211 -0.00059 0.00073
O12 0.00016 -0.00108 -0.00028
O13 -0.00079 0.00057 0.00041
O14 -0.00347 0.00154 -0.00067
O15 0.00017 -0.00124 0.00249
O16 0.00008 -0.00349 0.00202
O17 -0.00073 -0.00299 -0.00680
O18 -0.00309 0.00285 0.00192
O19 0.00003 0.00149 0.00445
O20 -0.00039 -0.00193 0.00088
O21 0.00419 0.00820 0.00236
O22 -0.00009 0.00045 -0.00522
O23 0.00385 -0.00114 0.00098
O24 -0.00274 0.00488 -0.00071
O25 0.00812 -0.00759 -0.00164
O26 -0.00423 0.00715 0.00364
O27 0.00148 -0.01162 0.00368
O28 -0.00187 -0.00750 0.00259
O29 -0.00274 0.00858 0.00246
O30 0.00742 0.01175 0.00262
O31 0.00002 -0.00139 -0.00130
O32 -0.00298 0.00579 -0.00897
O33 0.00253 -0.00558 -0.00590
O34 0.00013 0.01179 -0.00266
O35 0.00137 -0.00319 -0.00090
O36 -0.00100 -0.00290 0.00008
Se1 -0.00091 0.00029 -0.00161
Se2 0.00010 -0.00089 -0.00133
Se3 0.00028 0.00260 0.00008
Se4 0.01081 -0.01322 -0.00146
Se5 -0.00658 0.00325 -0.01068
Se6 0.00241 -0.00414 -0.01113
Se7 0.01126 0.01178 0.00587
Se8 0.00032 -0.00098 -0.00026
Se9 -0.00086 0.00532 0.00114
Se10 -0.02068 0.02078 0.00155
Se11 0.00507 -0.00932 -0.00500
Se12 -0.00836 0.02636 0.01736
Sr1 0.00241 0.00959 -0.00462
Sr2 -0.00012 0.00447 -0.00031
Sr3 -0.00039 -0.00045 -0.00201
Sr4 -0.00666 0.00490 -0.00361
Ba1 0.00259 -0.00200 0.00367
Ba2 -0.00180 -0.00167 0.00280
Ba3 -0.00086 -0.00406 0.00042
Ba4 -0.00275 -0.00161 0.00321
Ba5 0.00362 0.00643 0.00921
Ba6 0.00934 -0.09393 0.00681
Pb1 0.00017 -0.00044 -0.00441
Pb2 0.00233 0.01165 -0.00577

Ba6 moved by 0.00216 -0.01484 0.00003
O1 0.00409 -0.00864 0.00161
O2 -0.00050 0.00130 0.00106
O3 -0.00059 0.00439 -0.00214
O4 -0.00042 -0.00116 -0.00238
O5 -0.00016 0.00150 0.00321
O6 -0.00004 -0.00023 0.00080
O7 -0.00059 0.00264 -0.00172
O8 0.00077 -0.00208 -0.00054
O9 -0.00062 0.00037 0.00278
O10 0.00043 0.00094 0.00034
O11 0.00161 -0.00111 -0.00183
O12 0.00011 0.00029 0.00120
O13 -0.00112 0.00047 -0.00037
O14 0.00242 -0.00021 0.00098
O15 -0.00001 0.00152 -0.00383
O16 -0.00005 0.00114 0.00021
O17 0.00210 0.00097 -0.00103
O18 0.00293 -0.00299 -0.00112
O19 -0.00088 -0.00112 -0.00401
O20 0.00142 0.00189 -0.00127
O21 -0.00433 -0.00852 0.00154
O22 -0.00049 0.00010 0.00558
O23 -0.00001 -0.00073 -0.00147
O24 0.00278 -0.00425 0.00152
O25 -0.01107 0.00915 0.00357
O26 0.00304 -0.00697 -0.00347
O27 -0.00041 0.01197 -0.00392
O28 0.00123 -0.00021 0.00173
O29 0.00276 -0.00785 -0.00439
O30 -0.00691 -0.01361 -0.00308
O31 -0.00039 0.00117 -0.00110
O32 0.00343 -0.00507 0.00909
O33 -0.00292 0.00464 0.00663
O34 -0.00169 -0.01081 0.00271
O35 0.00058 0.00285 -0.00097
O36 0.00159 0.00026 0.00151
Se1 -0.00047 -0.00006 0.00192
Se2 0.00014 -0.00434 -0.00079
Se3 0.00170 -0.00306 -0.00379
Se4 -0.00805 0.01283 -0.00263
Se5 0.00358 -0.00307 0.01041
Se6 -0.00410 0.00429 0.00743
Se7 -0.00948 -0.00251 -0.00365
Se8 0.00044 -0.00086 0.00073
Se9 0.00072 -0.00213 0.00122
Se10 0.01840 -0.02154 -0.00195
Se11 -0.00247 0.00784 0.00777
Se12 0.00902 -0.02586 -0.02016
Sr1 -0.00267 -0.01017 0.00432
Sr2 -0.00030 -0.00431 0.00113
Sr3 0.00057 -0.00045 0.00274
Sr4 0.00723 -0.00530 0.00523
Ba1 -0.00121 0.00430 -0.00311
Ba2 0.00082 0.00013 -0.00274
Ba3 0.00282 0.00622 -0.00100
Ba4 0.00141 -0.00013 -0.00470
Ba5 -0.00260 -0.00540 -0.00804
Ba6 -0.01109 0.09325 -0.00859
Pb1 0.00117 0.00251 0.00537
Pb2 -0.00368 -0.01418 0.00542

Ba6 moved by -0.00063 -0.00457 0.01427
O1 0.00186 -0.00618 0.00684
O2 0.00038 -0.00105 -0.00174
O3 -0.00001 0.00664 -0.00280
O4 -0.00215 0.00571 -0.00525
O5 -0.00007 -0.00064 -0.00300
O6 -0.00040 -0.00151 -0.00077
O7 -0.00029 0.00107 -0.00135
O8 0.00071 -0.00151 -0.00615
O9 -0.00117 0.00008 -0.00059
O10 0.00036 0.00070 -0.00223
O11 0.00110 0.00104 -0.00353
O12 0.00078 0.00084 -0.00176
O13 -0.00078 0.00052 -0.00220
O14 -0.00108 0.00004 0.00229
O15 0.00075 0.00727 -0.00866
O16 0.00049 0.00110 -0.00174
O17 0.00048 -0.00085 -0.00170
O18 0.00566 -0.00145 -0.00249
O19 0.00017 0.00118 -0.01044
O20 0.00094 -0.00033 -0.00335
O21 -0.00706 -0.00843 0.00441
O22 -0.00165 -0.00993 0.00596
O23 -0.00328 0.00216 -0.00225
O24 0.00586 0.00383 0.00710
O25 -0.00207 0.00163 0.00367
O26 -0.00369 0.00242 0.00927
O27 -0.00011 0.00134 0.00066
O28 -0.00058 -0.00516 0.00435
O29 0.00057 -0.00180 0.00512
O30 -0.00213 -0.00340 0.00433
O31 0.00033 0.00122 0.00134
O32 0.00127 -0.00217 0.01220
O33 -0.00080 0.00102 0.00470
O34 0.00182 -0.00352 0.00546
O35 0.00128 0.00050 0.00087
O36 -0.00027 -0.00392 0.00326
Se1 -0.00045 -0.00240 0.00413
Se2 0.00045 -0.00392 0.00226
Se3 0.00043 -0.00011 0.00214
Se4 -0.01776 0.00162 0.00644
Se5 0.00590 -0.01420 0.01917
Se6 -0.01155 -0.00377 0.02178
Se7 0.00191 0.00748 -0.00313
Se8 0.00036 -0.00120 0.00434
Se9 0.00015 0.00227 -0.00216
Se10 0.00380 -0.00372 -0.00518
Se11 0.02084 -0.00369 0.01112
Se12 0.00242 0.00918 -0.01673
Sr1 -0.00057 -0.00795 -0.00012
Sr2 0.00036 -0.00192 0.00115
Sr3 0.00025 -0.00257 0.00776
Sr4 0.00250 -0.00561 -0.00212
Ba1 0.00216 0.00529 0.00795
Ba2 -0.00058 0.00334 0.00188
Ba3 -0.00102 0.00313 -0.00958
Ba4 -0.00211 0.00181 0.00070
Ba5 -0.00003 0.00677 -0.00002
Ba6 -0.00274 0.03526 -0.09161
Pb1 0.00011 -0.00353 0.01951
Pb2 -0.00201 -0.01001 0.00046

Ba6 moved by 0.00063 0.00457 -0.01427
O1 -0.00398 0.00622 -0.00622
O2 -0.00024 0.00077 0.00065
O3 -0.00139 -0.00027 0.00085
O4 0.00191 -0.00429 0.00450
O5 -0.00037 0.00322 0.00467
O6 0.00068 -0.00146 0.00173
O7 0.00012 0.00009 0.00177
O8 -0.00118 0.00225 0.00832
O9 -0.00020 0.00151 0.00561
O10 -0.00014 0.00051 0.00131
O11 0.00264 -0.00279 0.00241
O12 -0.00050 -0.00166 0.00267
O13 -0.00114 0.00056 0.00225
O14 0.00007 0.00127 -0.00197
O15 -0.00054 -0.00693 0.00733
O16 -0.00044 -0.00341 0.00400
O17 0.00089 -0.00118 -0.00609
O18 -0.00574 0.00128 0.00329
O19 -0.00104 -0.00080 0.01089
O20 0.00008 0.00031 0.00302
O21 0.00639 0.00762 -0.00011
O22 0.00103 0.01037 -0.00544
O23 0.00707 -0.00398 0.00176
O24 -0.00528 -0.00331 -0.00571
O25 -0.00099 -0.00001 -0.00169
O26 0.00231 -0.00255 -0.00989
O27 0.00119 -0.00104 -0.00087
O28 -0.00005 -0.00258 -0.00003
O29 -0.00061 0.00248 -0.00713
O30 0.00257 0.00324 -0.00465
O31 -0.00069 -0.00142 -0.00372
O32 -0.00054 0.00166 -0.01186
O33 0.00044 -0.00203 -0.00408
O34 -0.00339 0.00459 -0.00547
O35 0.00066 -0.00083 -0.00274
O36 0.00085 0.00131 -0.00168
Se1 -0.00097 0.00270 -0.00375
Se2 -0.00023 -0.00129 -0.00436
Se3 0.00156 -0.00037 -0.00589
Se4 0.02088 -0.00198 -0.01061
Se5 -0.00876 0.01410 -0.01929
Se6 0.00962 0.00386 -0.02520
Se7 -0.00035 0.00170 0.00523
Se8 0.00039 -0.00070 -0.00392
Se9 -0.00029 0.00091 0.00452
Se10 -0.00642 0.00340 0.00485
Se11 -0.01869 0.00225 -0.00843
Se12 -0.00158 -0.00923 0.01339
Sr1 0.00024 0.00740 -0.00004
Sr2 -0.00080 0.00205 -0.00039
Sr3 -0.00006 0.00168 -0.00703
Sr4 -0.00180 0.00520 0.00386
Ba1 -0.00078 -0.00287 -0.00732
Ba2 -0.00042 -0.00494 -0.00178
Ba3 0.00293 -0.00101 0.00893
Ba4 0.00080 -0.00350 -0.00224
Ba5 0.00111 -0.00573 0.00138
Ba6 0.00117 -0.03542 0.09011
Pb1 0.00126 0.00564 -0.01875
Pb2 0.00074 0.00741 -0.00097

Pb1 moved by 0.01500 -0.00002 -0.00001
O1 0.00693 -0.00173 -0.00287
O2 -0.00056 0.00063 -0.00044
O3 -0.00408 -0.00035 -0.00094
O4 -0.01418 -0.00171 0.00612
O5 0.00566 0.00112 0.00103
O6 0.00026 -0.00119 0.00050
O7 0.00005 0.00239 0.00260
O8 -0.00096 -0.00226 -0.01416
O9 -0.00264 -0.00036 0.00302
O10 -0.00310 -0.00373 -0.00007
O11 0.00632 0.00396 0.00013
O12 0.00104 0.00375 -0.00099
O13 -0.00898 0.00066 -0.00022
O14 -0.00252 0.00034 -0.00109
O15 0.00544 0.00957 -0.00782
O16 0.00475 0.00218 0.00309
O17 -0.00024 -0.00185 -0.00512
O18 -0.00630 0.00388 -0.00132
O19 0.01358 0.00877 0.00618
O20 -0.00158 -0.00252 -0.00400
O21 0.00093 0.00027 -0.00616
O22 0.00085 0.00139 -0.00017
O23 -0.00425 0.00122 0.00249
O24 -0.00070 -0.00447 0.00638
O25 -0.00062 0.00016 0.00110
O26 -0.00362 -0.00233 0.00344
O27 0.00124 0.00085 0.00011
O28 -0.00083 -0.00513 0.00144
O29 -0.00250 0.00196 0.00729
O30 0.00251 0.00028 0.00060
O31 -0.00086 -0.00012 -0.00092
O32 0.00183 -0.00026 0.00005
O33 0.00087 0.00024 0.00046
O34 -0.00086 0.00813 -0.00797
O35 0.00014 -0.00007 -0.00090
O36 -0.00147 -0.00258 0.00103
Se1 0.00539 -0.01386 -0.00054
Se2 0.00151 -0.00024 -0.00218
Se3 -0.00078 -0.00522 -0.00259
Se4 0.01411 0.00215 0.03578
Se5 0.00236 -0.00301 -0.02296
Se6 -0.00034 -0.01885 0.01445
Se7 0.00213 0.00610 0.00315
Se8 0.01251 0.00922 0.00450
Se9 0.00064 0.00208 0.00071
Se10 -0.00283 -0.00150 -0.00058
Se11 0.02124 0.00713 -0.01474
Se12 -0.00054 -0.00048 -0.00146
Sr1 -0.00396 0.00310 -0.00125
Sr2 0.00256 -0.00119 0.00039
Sr3 0.02099 0.00185 -0.00181
Sr4 0.00394 -0.00166 -0.00131
Ba1 -0.00315 0.00460 0.00132
Ba2 0.00582 -0.00867 0.00025
Ba3 0.00738 0.00135 0.00068
Ba4 0.00045 -0.00126 0.00033
Ba5 -0.00175 0.00321 -0.00004
Ba6 -0.00922 -0.00203 -0.00231
Pb1 -0.06546 -0.00503 -0.00405
Pb2 -0.00456 0.00109 0.00234

Pb1 moved by -0.01500 0.00002 0.00001
O1 -0.00908 0.00120 0.00452
O2 0.00078 -0.00092 -0.00066
O3 0.00268 0.00665 -0.00100
O4 0.01394 0.00322 -0.00699
O5 -0.00607 0.00133 0.00058
O6 0.00005 -0.00176 0.00048
O7 -0.00030 -0.00120 -0.00208
O8 0.00172 0.00280 0.01637
O9 0.00127 0.00195 0.00203
O10 0.00333 0.00497 -0.00085
O11 -0.00279 -0.00556 -0.00124
O12 -0.00083 -0.00450 0.00186
O13 0.00703 0.00045 0.00030
O14 0.00147 0.00095 0.00137
O15 -0.00574 -0.00922 0.00607
O16 -0.00465 -0.00457 -0.00093
O17 0.00161 -0.00020 -0.00274
O18 0.00613 -0.00405 0.00212
O19 -0.01387 -0.00795 -0.00630
O20 0.00260 0.00252 0.00371
O21 -0.00086 -0.00045 0.00980
O22 -0.00138 -0.00113 0.00040
O23 0.00812 -0.00306 -0.00297
O24 0.00065 0.00512 -0.00573
O25 -0.00240 0.00144 0.00086
O26 0.00221 0.00242 -0.00298
O27 -0.00019 -0.00051 -0.00034
O28 0.00019 -0.00266 0.00291
O29 0.00261 -0.00123 -0.00924
O30 -0.00213 -0.00032 -0.00091
O31 0.00048 -0.00009 -0.00148
O32 -0.00109 -0.00041 0.00026
O33 -0.00123 -0.00121 0.00021
O34 -0.00083 -0.00710 0.00802
O35 0.00178 -0.00027 -0.00097
O36 0.00206 -0.00001 0.00053
Se1 -0.00646 0.01416 0.00087
Se2 -0.00129 -0.00494 0.00004
Se3 0.00269 0.00486 -0.00104
Se4 -0.01133 -0.00222 -0.03922
Se5 -0.00543 0.00304 0.02269
Se6 -0.00135 0.01908 -0.01808
Se7 -0.00049 0.00318 -0.00098
Se8 -0.01183 -0.01125 -0.00414
Se9 -0.00077 0.00108 0.00167
Se10 0.00033 0.00107 0.00023
Se11 -0.01890 -0.00889 0.01770
Se12 0.00133 0.00057 -0.00177
Sr1 0.00359 -0.00377 0.00099
Sr2 -0.00305 0.00132 0.00038
Sr3 -0.02073 -0.00263 0.00239
Sr4 -0.00324 0.00132 0.00303
Ba1 0.00446 -0.00229 -0.00069
Ba2 -0.00685 0.00697 -0.00017
Ba3 -0.00548 0.00073 -0.00121
Ba4 -0.00173 -0.00047 -0.00183
Ba5 0.00287 -0.00217 0.00131
Ba6 0.00757 0.00143 0.00076
Pb1 0.06546 0.00678 0.00488
Pb2 0.00333 -0.00361 -0.00277

Pb1 moved by -0.00216 0.01484 -0.00003
O1 -0.00876 0.01156 0.00247
O2 0.00993 -0.00744 -0.00396
O3 -0.00130 0.00321 -0.00230
O4 0.00384 0.01352 -0.00542
O5 -0.00146 -0.00923 -0.01191
O6 -0.00065 -0.00553 -0.00004
O7 0.00531 -0.00633 -0.01051
O8 0.00360 0.01039 0.00840
O9 -0.00047 -0.00110 0.00208
O10 -0.00131 -0.00345 -0.00060
O11 0.02152 0.00990 0.00232
O12 0.00292 -0.01718 0.00636
O13 -0.00353 0.00188 -0.00149
O14 -0.00046 0.00081 0.00069
O15 0.00013 0.00581 0.00094
O16 0.00099 -0.00164 -0.01054
O17 0.00042 -0.00293 -0.00390
O18 0.00241 -0.00018 0.00212
O19 0.00292 0.01349 0.00659
O20 -0.00076 -0.00169 -0.00421
O21 0.00084 0.00222 0.00713
O22 -0.00019 -0.00243 0.00107
O23 -0.00287 0.00378 0.00201
O24 -0.00020 -0.00125 0.00486
O25 -0.00101 -0.00042 -0.00068
O26 -0.01420 0.00500 0.00343
O27 0.00070 -0.00030 -0.00112
O28 -0.00089 -0.00379 0.00112
O29 -0.00184 0.00404 0.00216
O30 0.00104 0.00009 0.00111
O31 -0.00099 0.00033 -0.00166
O32 0.00025 -0.00054 -0.00288
O33 -0.00001 -0.00308 0.00167
O34 -0.00021 0.00305 0.00330
O35 0.00127 -0.00202 -0.00182
O36 0.00005 -0.00301 0.00242
Se1 -0.03627 0.02801 0.00300
Se2 -0.00077 0.00042 0.00021
Se3 -0.00771 0.02163 0.02316
Se4 0.00811 -0.01256 -0.01213
Se5 0.00076 -0.00874 -0.01362
Se6 -0.00669 0.00266 -0.01361
Se7 0.00111 0.00452 0.00107
Se8 0.00854 0.00270 0.00575
Se9 0.00001 0.00386 0.00104
Se10 -0.00176 -0.00017 -0.00156
Se11 0.01478 -0.01745 0.00243
Se12 -0.00015 0.00347 0.00104
Sr1 0.00424 0.00499 0.01072
Sr2 -0.00251 -0.00144 0.00451
Sr3 -0.00108 -0.00711 0.00277
Sr4 -0.00148 -0.00240 0.00428
Ba1 0.00473 0.01483 -0.00730
Ba2 -0.00855 0.00592 -0.00501
Ba3 0.00080 0.00132 -0.00404
Ba4 -0.00101 0.00477 -0.00239
Ba5 0.00305 0.01336 -0.00392
Ba6 -0.00159 -0.00181 -0.00603
Pb1 0.00420 -0.07080 0.00600
Pb2 0.00224 -0.00553 0.00439

Pb1 moved by 0.00216 -0.01484 0.00003
O1 0.00640 -0.01202 -0.00080
O2 -0.00990 0.00720 0.00292
O3 -0.00009 0.00322 0.00034
O4 -0.00424 -0.01206 0.00475
O5 0.00119 0.01117 0.01385
O6 0.00088 0.00258 0.00100
O7 -0.00546 0.00745 0.01086
O8 -0.00387 -0.00978 -0.00609
O9 -0.00089 0.00272 0.00297
O10 0.00154 0.00459 -0.00029
O11 -0.01790 -0.00929 -0.00316
O12 -0.00265 0.01637 -0.00544
O13 0.00164 -0.00086 0.00154
O14 -0.00060 0.00051 -0.00037
O15 -0.00009 -0.00536 -0.00250
O16 -0.00093 -0.00090 0.01288
O17 0.00094 0.00089 -0.00390
O18 -0.00258 0.00010 -0.00133
O19 -0.00350 -0.01290 -0.00653
O20 0.00179 0.00165 0.00386
O21 -0.00075 -0.00238 -0.00355
O22 -0.00034 0.00271 -0.00080
O23 0.00675 -0.00565 -0.00252
O24 0.00016 0.00195 -0.00424
O25 -0.00200 0.00201 0.00266
O26 0.01311 -0.00503 -0.00304
O27 0.00035 0.00062 0.00087
O28 0.00024 -0.00397 0.00323
O29 0.00198 -0.00333 -0.00401
O30 -0.00065 -0.00015 -0.00144
O31 0.00063 -0.00056 -0.00075
O32 0.00049 -0.00009 0.00320
O33 -0.00038 0.00207 -0.00107
O34 -0.00155 -0.00216 -0.00313
O35 0.00069 0.00169 -0.00007
O36 0.00053 0.00038 -0.00085
Se1 0.03450 -0.02732 -0.00257
Se2 0.00102 -0.00567 -0.00231
Se3 0.00982 -0.02243 -0.02748
Se4 -0.00549 0.01239 0.00769
Se5 -0.00386 0.00881 0.01359
Se6 0.00491 -0.00274 0.01006
Se7 0.00054 0.00471 0.00104
Se8 -0.00783 -0.00450 -0.00537
Se9 -0.00016 -0.00067 0.00135
Se10 -0.00075 -0.00021 0.00126
Se11 -0.01225 0.01616 0.00007
Se12 0.00094 -0.00341 -0.00431
Sr1 -0.00450 -0.00562 -0.01080
Sr2 0.00210 0.00163 -0.00376
Sr3 0.00119 0.00616 -0.00205
Sr4 0.00213 0.00195 -0.00258
Ba1 -0.00328 -0.01248 0.00776
Ba2 0.00768 -0.00748 0.00517
Ba3 0.00109 0.00078 0.00349
Ba4 -0.00033 -0.00652 0.00084
Ba5 -0.00206 -0.01234 0.00532
Ba6 -0.00005 0.00121 0.00445
Pb1 -0.00279 0.07107 -0.00508
Pb2 -0.00354 0.00308 -0.00484

Pb1 moved by -0.00063 -0.00457 0.01427
O1 -0.01329 -0.00169 -0.00022
O2 -0.00046 0.00039 0.00307
O3 -0.00173 -0.00161 0.00212
O4 0.00417 -0.00661 0.00562
O5 0.00010 0.00636 0.01599
O6 0.00065 -0.00047 0.00244
O7 -0.00184 0.00238 0.00599
O8 -0.00502 -0.00096 0.01046
O9 0.00039 0.00340 0.00688
O10 -0.00056 -0.00084 0.00209
O11 -0.00416 -0.00119 0.00717
O12 -0.00115 0.00171 0.00118
O13 -0.00147 -0.00076 0.00326
O14 -0.00057 0.00068 -0.00258
O15 -0.00058 0.00548 -0.00163
O16 -0.00123 -0.01578 0.00323
O17 0.00069 -0.00165 -0.00748
O18 -0.00693 0.00454 -0.00219
O19 -0.00417 -0.00963 -0.00703
O20 0.00034 -0.00010 0.00253
O21 -0.00043 -0.00033 -0.00896
O22 0.00017 0.00269 -0.00302
O23 0.01108 -0.00495 -0.00499
O24 0.00167 0.00956 -0.01063
O25 -0.00034 -0.00124 -0.00029
O26 0.01269 -0.00052 0.00236
O27 0.00101 0.00088 -0.00249
O28 -0.00046 -0.00421 -0.00009
O29 0.00210 -0.00254 -0.00968
O30 -0.00013 0.00160 -0.00392
O31 -0.00089 -0.00097 -0.00474
O32 0.00098 -0.00289 -0.00473
O33 -0.00042 -0.00040 -0.00213
O34 -0.00401 0.00809 -0.00674
O35 0.00012 -0.00044 -0.00316
O36 0.00113 0.00240 -0.00180
Se1 0.00847 -0.00344 -0.00560
Se2 0.00029 -0.00153 -0.00657
Se3 0.00292 0.00929 -0.02092
Se4 0.02934 -0.00640 0.00964
Se5 -0.01315 0.00102 0.03676
Se6 0.00690 -0.01744 0.01982
Se7 0.00112 0.00446 0.00625
Se8 0.00162 0.00375 -0.00548
Se9 0.00031 -0.00011 0.00510
Se10 -0.00131 -0.00174 0.00460
Se11 -0.02070 0.00745 0.00776
Se12 -0.00098 0.00009 0.00300
Sr1 -0.00196 0.00781 -0.00133
Sr2 -0.00176 0.00419 0.00139
Sr3 -0.00290 0.00298 -0.01248
Sr4 0.00088 0.00522 0.00286
Ba1 -0.00027 -0.01050 0.00082
Ba2 0.00207 -0.00787 -0.00315
Ba3 0.00089 -0.00233 0.01034
Ba4 0.00013 -0.00388 0.00015
Ba5 0.00031 -0.00903 0.00112
Ba6 -0.00152 -0.00460 0.01853
Pb1 0.00058 0.02757 -0.06515
Pb2 0.00125 0.00464 0.00662

Pb1 moved by 0.00063 0.00457 -0.01427
O1 0.01084 0.00130 0.00233
O2 0.00064 -0.00068 -0.00420
O3 0.00033 0.00797 -0.00404
O4 -0.00455 0.00790 -0.00620
O5 -0.00053 -0.00399 -0.01430
O6 -0.00037 -0.00249 -0.00147
O7 0.00163 -0.00118 -0.00547
O8 0.00483 0.00168 -0.00796
O9 -0.00177 -0.00181 -0.00188
O10 0.00076 0.00200 -0.00299
O11 0.00774 -0.00042 -0.00831
O12 0.00139 -0.00243 -0.00032
O13 -0.00048 0.00183 -0.00323
O14 -0.00049 0.00060 0.00288
O15 0.00039 -0.00506 -0.00020
O16 0.00131 0.01347 -0.00117
O17 0.00067 -0.00041 -0.00038
O18 0.00684 -0.00471 0.00298
O19 0.00418 0.01074 0.00661
O20 0.00067 0.00006 -0.00294
O21 0.00053 0.00018 0.01259
O22 -0.00070 -0.00246 0.00326
O23 -0.00732 0.00315 0.00450
O24 -0.00175 -0.00894 0.01128
O25 -0.00266 0.00284 0.00225
O26 -0.01386 0.00034 -0.00156
O27 0.00004 -0.00054 0.00226
O28 -0.00020 -0.00358 0.00443
O29 -0.00194 0.00323 0.00780
O30 0.00049 -0.00160 0.00362
O31 0.00052 0.00077 0.00236
O32 -0.00023 0.00220 0.00502
O33 0.00005 -0.00058 0.00282
O34 0.00219 -0.00713 0.00691
O35 0.00181 0.00011 0.00130
O36 -0.00054 -0.00499 0.00339
Se1 -0.00964 0.00357 0.00594
Se2 -0.00006 -0.00369 0.00447
Se3 -0.00099 -0.00965 0.01739
Se4 -0.02607 0.00617 -0.01400
Se5 0.01035 -0.00093 -0.03736
Se6 -0.00882 0.01773 -0.02361
Se7 0.00054 0.00482 -0.00409
Se8 -0.00079 -0.00557 0.00597
Se9 -0.00044 0.00328 -0.00274
Se10 -0.00116 0.00130 -0.00497
Se11 0.02283 -0.00868 -0.00522
Se12 0.00177 0.00001 -0.00623
Sr1 0.00161 -0.00842 0.00106
Sr2 0.00132 -0.00407 -0.00058
Sr3 0.00308 -0.00390 0.01330
Sr4 -0.00019 -0.00559 -0.00120
Ba1 0.00162 0.01292 -0.00017
Ba2 -0.00310 0.00631 0.00317
Ba3 0.00101 0.00442 -0.01092
Ba4 -0.00143 0.00219 -0.00163
Ba5 0.00077 0.01000 0.00011
Ba6 -0.00016 0.00398 -0.01991
Pb1 -0.00002 -0.02634 0.06630
Pb2 -0.00254 -0.00722 -0.00707

Pb2 moved by 0.01500 -0.00002 -0.00001
O1 -0.00208 -0.00018 0.00073
O2 -0.00613 0.00382 -0.00227
O3 -0.00122 0.00195 -0.00170
O4 0.00057 0.00136 -0.00014
O5 0.00068 0.00165 -0.00715
O6 -0.00187 -0.00178 -0.00073
O7 0.00138 0.00067 0.00012
O8 -0.00090 0.00035 0.00138
O9 -0.00162 -0.00003 0.00133
O10 -0.00057 -0.00421 0.00562
O11 0.00276 -0.00150 -0.00043
O12 0.00126 0.00086 0.00017
O13 -0.00716 0.00268 0.00275
O14 -0.00044 0.00093 0.00016
O15 0.00475 0.00355 0.00138
O16 0.00583 0.00820 -0.00563
O17 -0.00127 -0.00217 -0.00344
O18 -0.00077 0.00069 0.00051
O19 -0.00251 -0.00234 -0.00366
O20 0.01396 0.00813 0.00634
O21 0.00589 -0.00014 0.00207
O22 0.00070 0.00423 -0.00129
O23 -0.00607 -0.00082 -0.00051
O24 -0.00324 -0.00405 0.00074
O25 0.00315 0.00550 0.00167
O26 0.00178 0.00038 0.00090
O27 -0.01356 -0.00236 0.00651
O28 -0.00370 -0.00736 0.00221
O29 0.00111 0.00107 -0.00082
O30 -0.00257 -0.00236 0.00296
O31 -0.00212 -0.00255 -0.01647
O32 0.00059 0.00146 0.00246
O33 -0.00273 0.00109 0.00863
O34 -0.00263 -0.00079 0.00032
O35 0.00879 -0.00164 -0.00477
O36 0.00025 0.00630 -0.00717
Se1 -0.00163 -0.00039 0.00033
Se2 0.00144 -0.00115 0.00100
Se3 0.00149 -0.01921 0.01440
Se4 0.00211 0.00037 -0.00259
Se5 0.01068 0.01031 0.00422
Se6 -0.00255 -0.00500 -0.00263
Se7 0.00223 0.00697 -0.00002
Se8 0.00428 -0.00398 -0.02261
Se9 0.01268 0.00367 0.03831
Se10 0.01888 0.00798 -0.01657
Se11 -0.00035 -0.00197 0.00090
Se12 0.00616 -0.01398 -0.00231
Sr1 0.00342 -0.00182 -0.00229
Sr2 0.02059 0.00226 -0.00164
Sr3 0.00291 -0.00169 0.00037
Sr4 -0.00341 0.00326 -0.00025
Ba1 0.00176 0.00078 0.00137
Ba2 0.00593 -0.00048 0.00097
Ba3 0.00730 -0.00672 -0.00007
Ba4 -0.00443 0.00260 0.00023
Ba5 -0.00787 -0.00122 -0.00087
Ba6 -0.00317 0.00238 -0.00142
Pb1 -0.00329 0.00340 0.00300
Pb2 -0.06542 -0.00699 -0.00464

Pb2 moved by -0.01500 0.00002 0.00001
O1 -0.00044 -0.00038 0.00066
O2 0.00630 -0.00410 0.00117
O3 -0.00020 0.00442 -0.00024
O4 -0.00086 0.00001 -0.00058
O5 -0.00111 0.00092 0.00881
O6 0.00213 -0.00117 0.00172
O7 -0.00155 0.00051 0.00033
O8 0.00045 0.00037 0.00081
O9 0.00024 0.00163 0.00371
O10 0.00079 0.00539 -0.00650
O11 0.00098 -0.00022 -0.00067
O12 -0.00097 -0.00166 0.00074
O13 0.00521 -0.00160 -0.00271
O14 -0.00065 0.00036 0.00014
O15 -0.00464 -0.00320 -0.00265
O16 -0.00533 -0.01059 0.00826
O17 0.00263 0.00013 -0.00443
O18 0.00056 -0.00085 0.00029
O19 0.00167 0.00270 0.00405
O20 -0.01349 -0.00859 -0.00613
O21 -0.00585 0.00008 0.00162
O22 -0.00116 -0.00402 0.00157
O23 0.00994 -0.00104 0.00000
O24 0.00319 0.00465 -0.00004
O25 -0.00596 -0.00402 0.00030
O26 -0.00286 -0.00022 -0.00062
O27 0.01457 0.00257 -0.00659
O28 0.00306 -0.00036 0.00214
O29 -0.00099 -0.00038 -0.00106
O30 0.00327 0.00240 -0.00345
O31 0.00053 0.00252 0.01406
O32 0.00023 -0.00214 -0.00222
O33 0.00238 -0.00211 -0.00790
O34 0.00090 0.00178 -0.00018
O35 -0.00722 0.00128 0.00262
O36 0.00029 -0.00893 0.00883
Se1 0.00024 0.00066 0.00002
Se2 -0.00118 -0.00408 -0.00312
Se3 0.00047 0.01870 -0.01811
Se4 0.00071 -0.00063 -0.00163
Se5 -0.01365 -0.01015 -0.00442
Se6 0.00091 0.00508 -0.00108
Se7 -0.00057 0.00227 0.00220
Se8 -0.00351 0.00207 0.02304
Se9 -0.01276 -0.00071 -0.03670
Se10 -0.02128 -0.00803 0.01587
Se11 0.00281 0.00059 0.00171
Se12 -0.00569 0.01404 -0.00091
Sr1 -0.00376 0.00116 0.00205
Sr2 -0.02112 -0.00222 0.00256
Sr3 -0.00269 0.00082 0.00036
Sr4 0.00414 -0.00360 0.00199
Ba1 -0.00042 0.00157 -0.00079
Ba2 -0.00693 -0.00110 -0.00092
Ba3 -0.00537 0.00892 -0.00049
Ba4 0.00317 -0.00429 -0.00178
Ba5 0.00892 0.00224 0.00220
Ba6 0.00145 -0.00300 -0.00007
Pb1 0.00460 -0.00130 -0.00211
Pb2 0.06551 0.00481 0.00427

Pb2 moved by -0.00216 0.01484 -0.00003
O1 -0.00098 -0.00213 -0.00017
O2 0.00258 -0.00033 0.00118
O3 -0.00126 0.00326 -0.00203
O4 0.00003 0.00023 -0.00135
O5 0.00056 0.00357 0.00619
O6 0.00020 -0.00134 0.00101
O7 -0.00021 0.00035 -0.00282
O8 -0.00104 0.00082 0.00065
O9 -0.00094 -0.00112 0.00249
O10 -0.00007 -0.00103 0.00413
O11 0.00236 -0.00208 -0.00223
O12 0.00021 -0.00298 0.00138
O13 -0.00579 0.00527 0.00230
O14 -0.00128 -0.00341 -0.00036
O15 0.00103 -0.00011 -0.01244
O16 0.00019 0.00434 0.00294
O17 0.00089 -0.00295 -0.00438
O18 0.00990 -0.00743 -0.00307
O19 -0.00170 -0.00147 -0.00381
O20 0.00358 0.01308 0.00658
O21 -0.00138 -0.00997 -0.01121
O22 0.00253 -0.01664 0.00602
O23 -0.00068 0.00049 -0.00176
O24 -0.00145 -0.00367 0.00017
O25 0.01826 0.00922 0.00359
O26 0.00030 0.00022 0.00143
O27 0.00463 0.01292 -0.00523
O28 -0.00094 -0.00392 0.00086
O29 0.00026 -0.00222 0.00046
O30 -0.01346 0.00510 0.00302
O31 0.00345 0.01003 0.00599
O32 0.00574 -0.00720 -0.01048
O33 -0.00210 0.00319 0.00341
O34 -0.00111 -0.00118 0.00171
O35 -0.00670 0.01157 0.00055
O36 0.00097 0.00136 0.00399
Se1 -0.00124 0.00358 0.00287
Se2 0.00040 -0.00268 -0.00102
Se3 -0.00477 0.00259 -0.01372
Se4 0.00150 0.00212 -0.00227
Se5 0.00668 0.00357 0.00545
Se6 -0.00969 0.02228 0.02382
Se7 -0.00008 0.00770 0.00234
Se8 0.00271 -0.00974 -0.01351
Se9 0.00684 -0.01094 -0.00861
Se10 0.01223 -0.01707 0.00106
Se11 0.00072 -0.00070 -0.00013
Se12 -0.03480 0.02750 0.00112
Sr1 -0.00195 -0.00245 0.00332
Sr2 -0.00132 -0.00653 0.00280
Sr3 -0.00223 -0.00200 0.00451
Sr4 0.00468 0.00512 0.01154
Ba1 0.00036 0.00683 -0.00130
Ba2 -0.00064 -0.00053 -0.00373
Ba3 -0.00723 0.00773 -0.00542
Ba4 0.00331 0.01279 -0.00822
Ba5 -0.00024 -0.00100 -0.00456
Ba6 0.00176 0.01255 -0.00544
Pb1 0.00358 -0.00329 0.00506
Pb2 0.00284 -0.07128 0.00531

Pb2 moved by 0.00216 -0.01484 0.00003
O1 -0.00157 0.00158 0.00157
O2 -0.00241 -0.00004 -0.00228
O3 -0.00014 0.00308 0.00009
O4 -0.00031 0.00116 0.00064
O5 -0.00102 -0.00103 -0.00449
O6 0.00007 -0.00164 -0.00005
O7 0.00004 0.00080 0.00326
O8 0.00058 -0.00008 0.00156
O9 -0.00042 0.00270 0.00249
O10 0.00029 0.00216 -0.00497
O11 0.00137 0.00036 0.00111
O12 0.00006 0.00216 -0.00049
O13 0.00383 -0.00416 -0.00223
O14 0.00026 0.00471 0.00067
O15 -0.00089 0.00062 0.01099
O16 -0.00003 -0.00682 -0.00050
O17 0.00046 0.00087 -0.00349
O18 -0.00993 0.00722 0.00381
O19 0.00085 0.00188 0.00426
O20 -0.00283 -0.01330 -0.00654
O21 0.00128 0.01042 0.01457
O22 -0.00305 0.01692 -0.00579
O23 0.00449 -0.00226 0.00127
O24 0.00140 0.00436 0.00049
O25 -0.02116 -0.00996 -0.00189
O26 -0.00139 -0.00002 -0.00112
O27 -0.00346 -0.01266 0.00494
O28 0.00028 -0.00392 0.00350
O29 -0.00011 0.00294 -0.00228
O30 0.01385 -0.00493 -0.00344
O31 -0.00400 -0.01014 -0.00849
O32 -0.00503 0.00658 0.01089
O33 0.00172 -0.00418 -0.00277
O34 -0.00063 0.00221 -0.00156
O35 0.00846 -0.01200 -0.00271
O36 -0.00037 -0.00385 -0.00244
Se1 -0.00015 -0.00330 -0.00248
Se2 -0.00017 -0.00249 -0.00104
Se3 0.00682 -0.00280 0.00993
Se4 0.00134 -0.00241 -0.00195
Se5 -0.00969 -0.00364 -0.00567
Se6 0.00785 -0.02176 -0.02684
Se7 0.00172 0.00160 -0.00019
Se8 -0.00190 0.00780 0.01369
Se9 -0.00676 0.01401 0.01121
Se10 -0.01480 0.01654 -0.00130
Se11 0.00174 -0.00074 0.00269
Se12 0.03598 -0.02784 -0.00443
Sr1 0.00165 0.00190 -0.00354
Sr2 0.00094 0.00675 -0.00202
Sr3 0.00238 0.00107 -0.00376
Sr4 -0.00406 -0.00549 -0.00998
Ba1 0.00104 -0.00446 0.00193
Ba2 -0.00035 -0.00107 0.00380
Ba3 0.00901 -0.00568 0.00477
Ba4 -0.00471 -0.01452 0.00684
Ba5 0.00129 0.00202 0.00592
Ba6 -0.00335 -0.01315 0.00381
Pb1 -0.00220 0.00532 -0.00417
Pb2 -0.00416 0.07059 -0.00577

Pb2 moved by -0.00063 -0.00457 0.01427
O1 -0.00210 -0.00056 -0.00154
O2 -0.00684 0.00449 -0.00313
O3 -0.00083 0.00287 -0.00323
O4 0.00034 0.00139 -0.00273
O5 -0.00072 0.00101 -0.00994
O6 0.00010 -0.00143 -0.00225
O7 0.00051 -0.00195 -0.00464
O8 -0.00093 -0.00051 -0.00246
O9 -0.00067 0.00019 -0.00103
O10 0.00184 0.00986 -0.01139
O11 0.00302 -0.00290 -0.00182
O12 0.00057 0.00219 -0.00268
O13 0.00828 -0.00352 -0.00472
O14 -0.00003 0.00166 0.00210
O15 -0.00121 -0.01448 0.00162
O16 -0.00029 0.00405 0.00064
O17 0.00176 0.00159 0.00047
O18 -0.00064 0.00046 0.00405
O19 -0.00058 0.00012 0.00298
O20 -0.00410 -0.01056 -0.00656
O21 0.00034 0.00518 0.01694
O22 -0.00151 0.00217 0.00090
O23 0.00144 -0.00220 0.00301
O24 -0.00068 -0.00108 0.00288
O25 -0.00739 0.00036 0.00874
O26 -0.00084 0.00167 -0.00363
O27 0.00493 -0.00704 0.00573
O28 -0.00136 -0.00868 0.00524
O29 -0.00017 0.00044 -0.00343
O30 0.01351 -0.00028 0.00155
O31 -0.00523 -0.00142 0.00786
O32 -0.00135 0.00144 0.00585
O33 0.00182 -0.00337 -0.00841
O34 -0.00004 0.00420 -0.00253
O35 -0.01114 -0.00175 -0.00258
O36 -0.00277 0.00633 -0.00605
Se1 -0.00207 0.00017 0.00479
Se2 0.00040 -0.00279 0.00411
Se3 0.00895 -0.01787 0.01993
Se4 0.00178 -0.00183 0.00182
Se5 -0.00036 0.00464 -0.00589
Se6 0.00113 0.00950 -0.02106
Se7 0.00101 0.00572 -0.00445
Se8 -0.01150 -0.00001 0.03744
Se9 0.02741 -0.00472 0.01307
Se10 -0.02286 0.00778 0.00635
Se11 0.00114 -0.00220 0.00610
Se12 0.00934 -0.00339 -0.00738
Sr1 0.00037 0.00509 0.00195
Sr2 -0.00321 0.00353 -0.01255
Sr3 -0.00145 0.00370 0.00133
Sr4 -0.00143 0.00792 -0.00031
Ba1 0.00146 -0.00188 0.00117
Ba2 -0.00056 -0.00417 0.01068
Ba3 0.00356 -0.00606 -0.00341
Ba4 -0.00160 -0.01262 -0.00029
Ba5 -0.00014 -0.00377 0.01980
Ba6 -0.00107 -0.00979 -0.00023
Pb1 0.00258 0.00701 0.00730
Pb2 0.00006 0.02613 -0.06607

Pb2 moved by 0.00063 0.00457 -0.01427
O1 -0.00042 0.00000 0.00291
O2 0.00693 -0.00476 0.00204
O3 -0.00057 0.00350 0.00128
O4 -0.00063 -0.00003 0.00201
O5 0.00025 0.00152 0.01161
O6 0.00017 -0.00151 0.00322
O7 -0.00070 0.00315 0.00510
O8 0.00048 0.00122 0.00464
O9 -0.00069 0.00142 0.00607
O10 -0.00158 -0.00864 0.01052
O11 0.00070 0.00118 0.00072
O12 -0.00029 -0.00296 0.00360
O13 -0.01012 0.00457 0.00477
O14 -0.00105 -0.00036 -0.00180
O15 0.00133 0.01476 -0.00278
O16 0.00069 -0.00649 0.00208
O17 -0.00039 -0.00363 -0.00830
O18 0.00047 -0.00061 -0.00322
O19 -0.00025 0.00029 -0.00248
O20 0.00427 0.00981 0.00708
O21 -0.00029 -0.00516 -0.01334
O22 0.00102 -0.00198 -0.00061
O23 0.00243 0.00038 -0.00347
O24 0.00065 0.00176 -0.00220
O25 0.00452 0.00112 -0.00674
O26 -0.00023 -0.00153 0.00391
O27 -0.00379 0.00747 -0.00610
O28 0.00071 0.00090 -0.00091
O29 0.00030 0.00026 0.00152
O30 -0.01305 0.00059 -0.00238
O31 0.00460 0.00121 -0.01057
O32 0.00212 -0.00213 -0.00561
O33 -0.00222 0.00240 0.00907
O34 -0.00171 -0.00319 0.00265
O35 0.01299 0.00125 -0.00002
O36 0.00343 -0.00888 0.00760
Se1 0.00068 0.00008 -0.00444
Se2 -0.00017 -0.00244 -0.00622
Se3 -0.00677 0.01730 -0.02349
Se4 0.00104 0.00156 -0.00601
Se5 -0.00277 -0.00469 0.00555
Se6 -0.00279 -0.00943 0.01724
Se7 0.00065 0.00355 0.00660
Se8 0.01200 -0.00196 -0.03669
Se9 -0.02799 0.00785 -0.01055
Se10 0.02067 -0.00836 -0.00663
Se11 0.00129 0.00084 -0.00347
Se12 -0.00877 0.00361 0.00415
Sr1 -0.00070 -0.00572 -0.00212
Sr2 0.00277 -0.00335 0.01322
Sr3 0.00163 -0.00456 -0.00064
Sr4 0.00214 -0.00831 0.00207
Ba1 -0.00010 0.00419 -0.00061
Ba2 -0.00044 0.00258 -0.01058
Ba3 -0.00162 0.00812 0.00291
Ba4 0.00030 0.01081 -0.00128
Ba5 0.00122 0.00481 -0.01865
Ba6 -0.00061 0.00924 -0.00124
Pb1 -0.00120 -0.00485 -0.00639
Pb2 -0.00055 -0.02778 0.06537
```

### The stretched cell

Its vectors, as rows in Å, are:

```
 8.7011   0.0101   0.0056
-1.5212  10.6109   0.0110
-0.4637  -3.3682  10.5999
```

It returned this stress in GPa, positive in tension:

```
 0.6512   0.0010   0.0028
 0.0010   0.6540  -0.0034
 0.0028  -0.0034   0.6564
```

So its pressure is -0.6563 GPa from the relaxed cell's 0.0025, at a volume +1.20% from it. The largest force left on an atom is 4.9 meV/Å. Its displaced cells returned these forces in eV/Å, with the shifts in Å:

```
at rest
O1 -0.00135 -0.00016 0.00071
O2 0.00022 -0.00027 -0.00060
O3 -0.00071 0.00328 -0.00107
O4 -0.00016 0.00060 -0.00027
O5 -0.00028 0.00127 0.00105
O6 -0.00002 -0.00132 0.00054
O7 -0.00015 0.00058 0.00043
O8 -0.00016 0.00036 0.00088
O9 -0.00064 0.00080 0.00230
O10 0.00011 0.00068 -0.00048
O11 0.00197 -0.00097 -0.00057
O12 0.00013 -0.00048 0.00051
O13 -0.00104 0.00065 0.00005
O14 -0.00038 0.00050 0.00010
O15 0.00011 0.00022 -0.00085
O16 -0.00001 -0.00122 0.00132
O17 0.00063 -0.00107 -0.00369
O18 -0.00021 0.00004 0.00044
O19 -0.00046 0.00020 0.00043
O20 0.00055 -0.00002 -0.00038
O21 0.00009 -0.00008 0.00159
O22 -0.00025 0.00020 0.00005
O23 0.00200 -0.00103 -0.00027
O24 -0.00002 0.00025 0.00036
O25 -0.00162 0.00091 0.00100
O26 -0.00040 -0.00005 0.00008
O27 0.00053 0.00026 -0.00017
O28 -0.00034 -0.00396 0.00236
O29 0.00002 0.00034 -0.00072
O30 0.00005 0.00013 -0.00009
O31 -0.00025 -0.00010 -0.00098
O32 0.00044 -0.00032 -0.00005
O33 -0.00014 -0.00050 0.00011
O34 -0.00087 0.00057 0.00003
O35 0.00106 -0.00028 -0.00097
O36 0.00029 -0.00136 0.00081
Se1 -0.00076 0.00031 -0.00004
Se2 0.00026 -0.00282 -0.00080
Se3 0.00087 -0.00005 -0.00219
Se4 0.00146 -0.00031 -0.00189
Se5 -0.00161 0.00016 -0.00034
Se6 -0.00074 -0.00009 -0.00149
Se7 0.00069 0.00483 0.00074
Se8 0.00046 -0.00110 0.00042
Se9 -0.00011 0.00175 0.00099
Se10 -0.00112 -0.00041 0.00005
Se11 0.00110 -0.00050 0.00105
Se12 0.00046 -0.00013 -0.00139
Sr1 -0.00009 -0.00028 -0.00006
Sr2 -0.00028 0.00002 0.00033
Sr3 0.00015 -0.00040 0.00040
Sr4 0.00029 -0.00023 0.00079
Ba1 0.00059 0.00112 0.00021
Ba2 -0.00039 -0.00075 0.00011
Ba3 0.00084 0.00099 -0.00035
Ba4 -0.00057 -0.00080 -0.00067
Ba5 0.00044 0.00047 0.00057
Ba6 -0.00074 -0.00026 -0.00068
Pb1 0.00059 0.00096 0.00038
Pb2 -0.00053 -0.00117 -0.00016

O1 moved by 0.01500 0.00002 0.00001
O1 -0.37563 0.14342 0.02050
O2 -0.00113 -0.00058 -0.00161
O3 0.00100 0.00974 -0.00354
O4 0.00470 0.00062 -0.00010
O5 -0.00249 0.00290 -0.00065
O6 -0.00248 -0.00225 0.00071
O7 0.00196 -0.00053 -0.00015
O8 -0.00259 -0.01491 -0.03260
O9 -0.00064 0.00088 0.00055
O10 0.00133 0.00083 -0.00081
O11 0.00875 -0.00556 0.00636
O12 0.00120 -0.00291 0.00136
O13 0.00248 -0.00057 -0.00155
O14 -0.00154 0.00216 0.00338
O15 0.00311 -0.00138 0.00128
O16 -0.00096 0.00057 0.00225
O17 0.00005 -0.00078 -0.00276
O18 0.00221 -0.00044 0.00084
O19 -0.00444 -0.00101 0.00177
O20 0.00147 -0.00033 -0.00138
O21 0.00267 0.00100 0.00051
O22 0.00020 0.00067 -0.00173
O23 0.00057 -0.00064 -0.00011
O24 -0.00176 0.00052 0.00058
O25 0.00171 -0.00069 -0.00011
O26 0.01049 0.00365 0.00213
O27 -0.00059 -0.00247 -0.00007
O28 -0.00197 -0.00271 0.00241
O29 0.00724 -0.00106 -0.00095
O30 -0.00181 0.00089 0.00038
O31 0.00024 -0.00057 -0.00040
O32 0.00515 -0.00536 -0.01036
O33 -0.00080 -0.00396 0.00039
O34 -0.01524 -0.02934 0.01213
O35 0.00201 -0.00054 -0.00051
O36 0.00137 -0.00324 0.00151
Se1 -0.00679 0.00324 -0.00002
Se2 0.00163 -0.00484 0.00206
Se3 0.00180 -0.00117 -0.00129
Se4 0.36881 -0.09730 0.00670
Se5 -0.00029 -0.00070 -0.00184
Se6 -0.00189 0.00219 -0.00195
Se7 0.00479 0.00321 0.00022
Se8 -0.00266 -0.00085 0.00102
Se9 -0.00038 0.00345 -0.00003
Se10 0.00159 0.00346 -0.00078
Se11 -0.01049 0.00328 0.00290
Se12 -0.00059 0.00152 0.00426
Sr1 0.00456 0.00710 0.00038
Sr2 0.00051 0.00038 0.00067
Sr3 -0.00402 -0.00415 0.00604
Sr4 -0.00673 -0.00452 -0.00153
Ba1 0.00261 0.00204 0.00010
Ba2 -0.00146 0.00714 0.00332
Ba3 -0.00320 0.00283 -0.00648
Ba4 -0.00228 -0.00075 -0.00076
Ba5 -0.00004 0.00083 0.00099
Ba6 0.00156 -0.00584 0.00179
Pb1 0.00844 -0.00561 -0.01444
Pb2 -0.00136 -0.00097 -0.00098

O1 moved by -0.01500 -0.00002 -0.00001
O1 0.34517 -0.12966 -0.01829
O2 0.00158 0.00003 0.00041
O3 -0.00248 -0.00322 0.00144
O4 -0.00498 0.00060 -0.00049
O5 0.00192 -0.00038 0.00275
O6 0.00243 -0.00042 0.00038
O7 -0.00224 0.00171 0.00101
O8 0.00220 0.01536 0.03374
O9 -0.00064 0.00074 0.00406
O10 -0.00110 0.00051 -0.00016
O11 -0.00475 0.00368 -0.00756
O12 -0.00094 0.00195 -0.00033
O13 -0.00455 0.00186 0.00164
O14 0.00072 -0.00114 -0.00317
O15 -0.00288 0.00180 -0.00296
O16 0.00092 -0.00303 0.00036
O17 0.00119 -0.00139 -0.00469
O18 -0.00264 0.00053 0.00005
O19 0.00352 0.00145 -0.00094
O20 -0.00038 0.00029 0.00061
O21 -0.00249 -0.00116 0.00267
O22 -0.00070 -0.00026 0.00182
O23 0.00343 -0.00143 -0.00044
O24 0.00174 0.00001 0.00014
O25 -0.00495 0.00250 0.00210
O26 -0.01132 -0.00385 -0.00200
O27 0.00164 0.00294 -0.00028
O28 0.00124 -0.00523 0.00224
O29 -0.00712 0.00172 -0.00043
O30 0.00191 -0.00064 -0.00056
O31 -0.00074 0.00035 -0.00155
O32 -0.00426 0.00476 0.01032
O33 0.00051 0.00290 -0.00018
O34 0.01307 0.03006 -0.01182
O35 0.00010 -0.00003 -0.00143
O36 -0.00079 0.00048 0.00012
Se1 0.00526 -0.00264 -0.00004
Se2 -0.00109 -0.00076 -0.00368
Se3 -0.00007 0.00110 -0.00309
Se4 -0.33727 0.08350 -0.01099
Se5 -0.00293 0.00102 0.00119
Se6 0.00043 -0.00236 -0.00104
Se7 -0.00329 0.00644 0.00137
Se8 0.00357 -0.00133 -0.00016
Se9 0.00017 0.00010 0.00199
Se10 -0.00382 -0.00422 0.00089
Se11 0.01259 -0.00422 -0.00077
Se12 0.00149 -0.00175 -0.00699
Sr1 -0.00486 -0.00755 -0.00052
Sr2 -0.00107 -0.00030 0.00001
Sr3 0.00431 0.00330 -0.00520
Sr4 0.00733 0.00398 0.00308
Ba1 -0.00144 0.00021 0.00033
Ba2 0.00067 -0.00855 -0.00308
Ba3 0.00488 -0.00082 0.00572
Ba4 0.00117 -0.00086 -0.00058
Ba5 0.00090 0.00014 0.00015
Ba6 -0.00319 0.00513 -0.00296
Pb1 -0.00742 0.00743 0.01511
Pb2 0.00029 -0.00137 0.00067

O1 moved by -0.00213 0.01485 0.00002
O1 0.18081 -0.16908 -0.00648
O2 0.00004 0.00065 0.00016
O3 0.00452 0.00468 -0.00282
O4 -0.00151 -0.00199 -0.00041
O5 0.00051 0.00187 0.00242
O6 0.00120 0.00128 -0.00117
O7 -0.00241 0.00130 -0.00057
O8 -0.01951 0.00228 0.01850
O9 -0.00049 0.00004 0.00053
O10 -0.00017 0.00216 -0.00053
O11 -0.00528 0.00065 -0.00843
O12 -0.00040 0.00194 -0.00068
O13 -0.00308 0.00186 0.00115
O14 0.00168 -0.00184 -0.00036
O15 0.00112 -0.00111 0.00095
O16 0.00015 -0.00068 0.00177
O17 0.00099 -0.00097 -0.00205
O18 -0.00024 -0.00148 -0.00025
O19 -0.00067 -0.00106 0.00089
O20 0.00034 0.00085 0.00083
O21 -0.00002 0.00048 0.00016
O22 -0.00059 -0.00195 0.00105
O23 0.00238 -0.00056 -0.00023
O24 0.00014 -0.00020 -0.00066
O25 -0.00363 0.00251 0.00233
O26 0.00193 -0.00027 0.00067
O27 0.00069 0.00371 0.00079
O28 0.00225 -0.00469 0.00796
O29 -0.00047 -0.00124 -0.00077
O30 -0.00067 0.00197 0.00002
O31 -0.00014 0.00124 -0.00048
O32 -0.00425 0.00070 0.00880
O33 -0.00044 0.00627 0.00132
O34 -0.03643 0.02487 -0.01287
O35 0.00066 0.00108 -0.00064
O36 -0.00020 0.00177 0.00032
Se1 0.00287 -0.00148 0.00128
Se2 -0.00060 -0.00552 0.00220
Se3 0.00117 -0.00119 -0.00316
Se4 -0.12590 0.10246 -0.00256
Se5 -0.00203 -0.00051 -0.00037
Se6 -0.00016 0.00234 -0.00081
Se7 -0.00219 0.01018 -0.00368
Se8 0.00173 -0.00276 -0.00021
Se9 -0.00050 -0.00203 0.00127
Se10 -0.00111 -0.00577 -0.00129
Se11 0.00231 0.00238 0.00122
Se12 0.00152 -0.00043 -0.00698
Sr1 0.00001 0.01177 0.00131
Sr2 -0.00039 -0.00155 -0.00110
Sr3 0.00187 0.00357 -0.00112
Sr4 0.00118 0.00157 0.00053
Ba1 0.00027 0.00133 0.00191
Ba2 0.00074 -0.00784 -0.00264
Ba3 0.00368 0.00094 0.00371
Ba4 -0.00053 -0.00087 -0.00064
Ba5 0.00066 -0.00253 0.00024
Ba6 -0.00103 0.00842 -0.00369
Pb1 -0.00209 0.01349 0.00426
Pb2 -0.00031 -0.00301 -0.00088

O1 moved by 0.00213 -0.01485 -0.00002
O1 -0.19180 0.16841 0.00749
O2 0.00039 -0.00117 -0.00135
O3 -0.00586 0.00187 0.00068
O4 0.00117 0.00318 -0.00013
O5 -0.00108 0.00070 -0.00031
O6 -0.00119 -0.00390 0.00221
O7 0.00206 -0.00013 0.00141
O8 0.01958 -0.00140 -0.01685
O9 -0.00078 0.00155 0.00404
O10 0.00040 -0.00078 -0.00043
O11 0.00914 -0.00255 0.00714
O12 0.00065 -0.00287 0.00169
O13 0.00099 -0.00055 -0.00103
O14 -0.00243 0.00281 0.00052
O15 -0.00086 0.00150 -0.00258
O16 -0.00019 -0.00174 0.00089
O17 0.00027 -0.00118 -0.00534
O18 -0.00018 0.00154 0.00114
O19 -0.00027 0.00144 -0.00001
O20 0.00075 -0.00088 -0.00157
O21 0.00021 -0.00065 0.00302
O22 0.00008 0.00233 -0.00094
O23 0.00162 -0.00151 -0.00030
O24 -0.00018 0.00070 0.00139
O25 0.00036 -0.00068 -0.00032
O26 -0.00273 0.00020 -0.00051
O27 0.00036 -0.00317 -0.00109
O28 -0.00289 -0.00326 -0.00315
O29 0.00048 0.00193 -0.00068
O30 0.00073 -0.00168 -0.00020
O31 -0.00035 -0.00144 -0.00146
O32 0.00505 -0.00134 -0.00878
O33 0.00014 -0.00714 -0.00108
O34 0.03590 -0.02452 0.01340
O35 0.00146 -0.00164 -0.00129
O36 0.00079 -0.00448 0.00129
Se1 -0.00437 0.00208 -0.00133
Se2 0.00109 -0.00012 -0.00377
Se3 0.00057 0.00107 -0.00124
Se4 0.13600 -0.10429 -0.00146
Se5 -0.00118 0.00083 -0.00033
Se6 -0.00130 -0.00247 -0.00220
Se7 0.00357 -0.00042 0.00511
Se8 -0.00081 0.00053 0.00104
Se9 0.00026 0.00550 0.00070
Se10 -0.00109 0.00490 0.00135
Se11 -0.00011 -0.00339 0.00087
Se12 -0.00058 0.00018 0.00415
Sr1 -0.00046 -0.01042 -0.00121
Sr2 -0.00017 0.00160 0.00173
Sr3 -0.00155 -0.00432 0.00189
Sr4 -0.00055 -0.00196 0.00107
Ba1 0.00090 0.00092 -0.00145
Ba2 -0.00152 0.00628 0.00290
Ba3 -0.00200 0.00102 -0.00440
Ba4 -0.00059 -0.00074 -0.00070
Ba5 0.00023 0.00343 0.00091
Ba6 -0.00059 -0.00897 0.00252
Pb1 0.00318 -0.01144 -0.00358
Pb2 -0.00075 0.00065 0.00053

O1 moved by -0.00062 -0.00454 0.01428
O1 -0.00795 0.03605 -0.07069
O2 -0.00097 0.00023 -0.00008
O3 -0.00436 0.00198 -0.00196
O4 0.00090 0.00224 -0.00268
O5 -0.00136 0.00459 0.00092
O6 0.00008 -0.00204 0.00052
O7 0.00028 -0.00015 -0.00175
O8 -0.03249 0.01359 -0.00304
O9 -0.00060 0.00038 0.00310
O10 0.00054 0.00143 -0.00054
O11 0.01014 -0.00608 0.00320
O12 0.00087 -0.00259 0.00146
O13 -0.00136 0.00159 0.00067
O14 0.00220 0.00089 -0.00014
O15 0.00377 -0.00477 0.00633
O16 -0.00073 0.00064 0.00351
O17 0.00219 0.00142 0.00046
O18 0.00068 -0.00117 0.00225
O19 -0.00270 -0.00090 0.00504
O20 0.00073 0.00083 0.00140
O21 -0.00177 -0.00145 0.00784
O22 -0.00088 0.00060 0.00193
O23 0.00168 -0.00121 0.00103
O24 0.00013 -0.00282 0.00406
O25 -0.00310 0.00200 0.00191
O26 -0.00066 -0.00006 -0.00369
O27 0.00044 -0.00040 -0.00016
O28 0.00092 -0.00142 0.00238
O29 -0.00034 -0.00035 -0.00348
O30 0.00049 -0.00217 -0.00018
O31 0.00007 -0.00038 -0.00083
O32 -0.00262 0.00363 0.00276
O33 -0.00012 -0.00206 -0.00121
O34 0.02323 -0.01554 -0.00182
O35 0.00153 -0.00029 -0.00117
O36 0.00079 -0.00220 0.00037
Se1 -0.00498 0.00324 0.00199
Se2 0.00014 -0.00097 -0.00187
Se3 0.00187 -0.00223 -0.00364
Se4 0.02270 -0.02270 0.05266
Se5 -0.00069 0.00222 -0.00599
Se6 -0.00005 0.00377 -0.00818
Se7 -0.00457 0.00217 0.00009
Se8 -0.00001 -0.00272 -0.00045
Se9 -0.00055 0.00211 0.00119
Se10 -0.00157 0.00198 0.00075
Se11 0.00011 -0.00103 0.00560
Se12 0.00170 -0.00173 -0.00434
Sr1 0.00021 -0.00425 0.00600
Sr2 0.00003 -0.00134 -0.00123
Sr3 0.00106 0.00025 -0.00085
Sr4 -0.00014 -0.00193 0.00280
Ba1 0.00132 0.00261 -0.00299
Ba2 -0.00044 -0.00089 0.00337
Ba3 -0.00105 0.00234 -0.00370
Ba4 -0.00136 -0.00056 -0.00305
Ba5 0.00036 0.00138 0.00239
Ba6 -0.00007 -0.00279 0.00551
Pb1 -0.00317 -0.00149 -0.00155
Pb2 -0.00050 -0.00148 -0.00226

O1 moved by 0.00062 0.00454 -0.01428
O1 0.00761 -0.03591 0.07228
O2 0.00141 -0.00076 -0.00110
O3 0.00298 0.00457 -0.00014
O4 -0.00126 -0.00103 0.00215
O5 0.00083 -0.00209 0.00122
O6 -0.00012 -0.00059 0.00056
O7 -0.00059 0.00133 0.00263
O8 0.03256 -0.01323 0.00485
O9 -0.00067 0.00122 0.00151
O10 -0.00033 -0.00008 -0.00041
O11 -0.00631 0.00421 -0.00440
O12 -0.00062 0.00164 -0.00043
O13 -0.00076 -0.00027 -0.00055
O14 -0.00291 0.00009 0.00027
O15 -0.00359 0.00524 -0.00806
O16 0.00071 -0.00311 -0.00090
O17 -0.00089 -0.00351 -0.00781
O18 -0.00114 0.00126 -0.00137
O19 0.00180 0.00130 -0.00416
O20 0.00036 -0.00086 -0.00215
O21 0.00191 0.00126 -0.00463
O22 0.00037 -0.00018 -0.00183
O23 0.00235 -0.00086 -0.00158
O24 -0.00015 0.00330 -0.00332
O25 -0.00015 -0.00019 0.00008
O26 -0.00015 -0.00005 0.00386
O27 0.00063 0.00094 -0.00019
O28 -0.00158 -0.00648 0.00231
O29 0.00031 0.00105 0.00203
O30 -0.00037 0.00242 -0.00002
O31 -0.00057 0.00018 -0.00114
O32 0.00347 -0.00425 -0.00286
O33 -0.00016 0.00106 0.00142
O34 -0.02451 0.01647 0.00163
O35 0.00057 -0.00027 -0.00077
O36 -0.00021 -0.00051 0.00124
Se1 0.00345 -0.00262 -0.00210
Se2 0.00038 -0.00467 0.00025
Se3 -0.00014 0.00216 -0.00075
Se4 -0.02221 0.02276 -0.05666
Se5 -0.00255 -0.00188 0.00531
Se6 -0.00141 -0.00399 0.00518
Se7 0.00585 0.00746 0.00150
Se8 0.00097 0.00052 0.00128
Se9 0.00033 0.00137 0.00079
Se10 -0.00069 -0.00283 -0.00063
Se11 0.00215 0.00002 -0.00351
Se12 -0.00076 0.00145 0.00157
Sr1 -0.00043 0.00367 -0.00608
Sr2 -0.00059 0.00138 0.00190
Sr3 -0.00073 -0.00100 0.00160
Sr4 0.00077 0.00153 -0.00118
Ba1 -0.00014 -0.00037 0.00341
Ba2 -0.00033 -0.00068 -0.00317
Ba3 0.00277 -0.00037 0.00306
Ba4 0.00023 -0.00105 0.00170
Ba5 0.00051 -0.00044 -0.00126
Ba6 -0.00186 0.00183 -0.00623
Pb1 0.00414 0.00327 0.00183
Pb2 -0.00056 -0.00086 0.00196

O2 moved by 0.01500 0.00002 0.00001
O1 -0.00271 -0.00053 -0.00071
O2 -0.35351 0.11665 0.01476
O3 0.00023 0.00139 -0.00020
O4 0.00088 0.00067 -0.00029
O5 -0.00292 -0.01515 -0.02931
O6 0.00389 -0.00523 0.00463
O7 0.00003 0.00083 -0.00059
O8 -0.00198 0.00068 0.00003
O9 0.00137 -0.00018 0.00203
O10 0.00670 0.00107 0.00017
O11 0.00091 -0.00349 -0.00016
O12 0.00020 0.00348 -0.00056
O13 0.01075 0.00640 0.00198
O14 0.00336 -0.00115 -0.00117
O15 0.00122 -0.00107 -0.00035
O16 -0.01031 -0.03161 0.01652
O17 0.00611 -0.00806 -0.01577
O18 0.00037 -0.00021 0.00058
O19 -0.00138 -0.00329 0.00097
O20 0.00701 -0.00109 -0.00186
O21 0.00034 -0.00092 0.00162
O22 -0.00173 0.00138 -0.00041
O23 -0.00036 -0.00012 0.00007
O24 -0.00125 -0.00316 0.00032
O25 -0.00281 0.00250 0.00360
O26 0.00273 -0.00114 -0.00107
O27 -0.00130 0.00102 -0.00049
O28 -0.00018 -0.00288 0.00009
O29 0.00083 0.00003 -0.00150
O30 -0.00141 0.00032 -0.00001
O31 0.00352 0.00087 -0.00240
O32 -0.00015 -0.00005 0.00046
O33 -0.00194 -0.00044 0.00068
O34 -0.00192 0.00181 0.00038
O35 0.00347 0.00003 0.00019
O36 0.00207 -0.00207 0.00179
Se1 -0.00082 -0.00077 0.00137
Se2 -0.00479 0.00000 -0.00174
Se3 0.34922 -0.07456 0.00274
Se4 0.00229 -0.00072 -0.00079
Se5 0.00204 0.00527 -0.00128
Se6 -0.00093 0.00155 -0.00202
Se7 -0.00045 0.00657 0.00750
Se8 -0.01161 0.00110 0.00277
Se9 -0.00174 0.00300 0.00102
Se10 0.00007 -0.00145 -0.00039
Se11 -0.00156 0.00000 0.00128
Se12 0.00449 -0.00205 -0.00156
Sr1 0.00173 0.00029 -0.00009
Sr2 0.00251 -0.00672 0.00527
Sr3 -0.00003 -0.00078 0.00063
Sr4 -0.00126 -0.00054 0.00083
Ba1 0.00421 0.01140 0.00019
Ba2 0.00428 -0.00422 -0.00719
Ba3 0.00044 0.00138 -0.00081
Ba4 -0.00776 -0.00434 -0.00259
Ba5 -0.00353 -0.00305 0.00516
Ba6 -0.00009 0.00040 -0.00013
Pb1 0.00003 0.01062 0.00287
Pb2 -0.00688 0.00032 -0.00708

O2 moved by -0.01500 -0.00002 -0.00001
O1 0.00000 0.00021 0.00214
O2 0.38285 -0.13062 -0.01693
O3 -0.00165 0.00517 -0.00193
O4 -0.00119 0.00055 -0.00025
O5 0.00247 0.01799 0.03201
O6 -0.00399 0.00258 -0.00354
O7 -0.00032 0.00033 0.00144
O8 0.00166 0.00005 0.00173
O9 -0.00267 0.00178 0.00256
O10 -0.00649 0.00028 -0.00109
O11 0.00303 0.00159 -0.00099
O12 0.00012 -0.00439 0.00156
O13 -0.01283 -0.00501 -0.00185
O14 -0.00411 0.00215 0.00135
O15 -0.00099 0.00154 -0.00136
O16 0.01070 0.02962 -0.01416
O17 -0.00486 0.00586 0.00831
O18 -0.00079 0.00029 0.00030
O19 0.00046 0.00377 -0.00010
O20 -0.00598 0.00108 0.00105
O21 -0.00015 0.00077 0.00156
O22 0.00127 -0.00096 0.00056
O23 0.00437 -0.00194 -0.00061
O24 0.00122 0.00372 0.00042
O25 -0.00035 -0.00071 -0.00164
O26 -0.00354 0.00104 0.00124
O27 0.00235 -0.00052 0.00014
O28 -0.00051 -0.00503 0.00463
O29 -0.00078 0.00066 0.00009
O30 0.00151 -0.00005 -0.00017
O31 -0.00401 -0.00107 0.00044
O32 0.00105 -0.00057 -0.00051
O33 0.00166 -0.00057 -0.00047
O34 0.00018 -0.00066 -0.00030
O35 -0.00136 -0.00060 -0.00212
O36 -0.00149 -0.00065 -0.00018
Se1 -0.00070 0.00134 -0.00143
Se2 0.00532 -0.00563 0.00013
Se3 -0.37730 0.08678 -0.00617
Se4 0.00063 0.00009 -0.00300
Se5 -0.00528 -0.00501 0.00060
Se6 -0.00055 -0.00177 -0.00096
Se7 0.00186 0.00307 -0.00607
Se8 0.01261 -0.00338 -0.00195
Se9 0.00151 0.00050 0.00096
Se10 -0.00232 0.00063 0.00050
Se11 0.00376 -0.00101 0.00081
Se12 -0.00369 0.00181 -0.00131
Sr1 -0.00190 -0.00085 -0.00003
Sr2 -0.00282 0.00703 -0.00490
Sr3 0.00034 -0.00004 0.00018
Sr4 0.00181 0.00009 0.00075
Ba1 -0.00292 -0.00919 0.00024
Ba2 -0.00499 0.00279 0.00752
Ba3 0.00125 0.00061 0.00011
Ba4 0.00660 0.00283 0.00128
Ba5 0.00440 0.00404 -0.00406
Ba6 -0.00138 -0.00094 -0.00124
Pb1 0.00114 -0.00881 -0.00211
Pb2 0.00581 -0.00267 0.00683

O2 moved by -0.00213 0.01485 0.00002
O1 -0.00146 0.00075 0.00169
O2 0.17847 -0.15390 -0.00544
O3 -0.00132 0.00529 -0.00239
O4 -0.00032 0.00193 -0.00038
O5 -0.02095 0.00319 0.01566
O6 -0.00441 -0.00035 -0.00434
O7 -0.00001 -0.00006 -0.00105
O8 0.00034 0.00159 0.00227
O9 -0.00339 0.00143 0.00080
O10 -0.00159 -0.00230 -0.00054
O11 0.00264 0.00246 -0.00223
O12 0.00383 0.00092 -0.00148
O13 0.00307 0.00102 0.00083
O14 -0.00221 0.00168 0.00144
O15 -0.00015 0.00301 -0.00133
O16 -0.04134 0.02326 -0.01494
O17 -0.00406 0.00011 0.00523
O18 -0.00055 0.00131 0.00066
O19 -0.00088 0.00745 0.00130
O20 0.00026 -0.00154 -0.00024
O21 0.00028 0.00152 0.00243
O22 0.00160 -0.00146 0.00401
O23 0.00109 0.00131 -0.00033
O24 0.00000 0.00478 0.00178
O25 0.00066 -0.00175 0.00070
O26 -0.00206 0.00097 0.00096
O27 0.00058 -0.00014 -0.00140
O28 -0.00054 -0.00591 0.00374
O29 -0.00012 0.00114 0.00029
O30 0.00082 0.00072 -0.00035
O31 -0.00148 0.00037 -0.00315
O32 0.00084 -0.00025 0.00124
O33 0.00013 -0.00144 -0.00042
O34 -0.00071 0.00107 0.00049
O35 0.00024 -0.00190 -0.00291
O36 0.00044 -0.00156 0.00096
Se1 -0.00103 -0.00205 0.00260
Se2 0.00390 -0.00426 0.00148
Se3 -0.11883 0.09172 -0.00236
Se4 0.00157 -0.00146 -0.00311
Se5 -0.00165 -0.00672 -0.00134
Se6 -0.00090 -0.00339 -0.00145
Se7 0.00136 0.00432 -0.00479
Se8 0.00092 0.00253 0.00017
Se9 0.00086 0.00300 0.00287
Se10 -0.00159 -0.00093 0.00072
Se11 0.00224 -0.00182 0.00054
Se12 -0.00243 0.00471 -0.00467
Sr1 -0.00045 -0.00011 0.00128
Sr2 -0.00039 0.00901 -0.00242
Sr3 0.00037 -0.00330 0.00014
Sr4 0.00039 0.00001 0.00082
Ba1 0.00084 0.01303 0.00123
Ba2 -0.00099 0.00687 0.00472
Ba3 0.00109 -0.00054 -0.00083
Ba4 0.00045 0.00066 -0.00090
Ba5 0.00176 0.00393 -0.00048
Ba6 -0.00090 -0.00178 -0.00210
Pb1 0.00136 -0.00737 -0.00158
Pb2 0.00432 -0.00081 0.00590

O2 moved by 0.00213 -0.01485 -0.00002
O1 -0.00124 -0.00108 -0.00027
O2 -0.17074 0.15394 0.00472
O3 -0.00009 0.00124 0.00028
O4 0.00001 -0.00074 -0.00016
O5 0.02000 -0.00087 -0.01352
O6 0.00444 -0.00229 0.00552
O7 -0.00030 0.00124 0.00194
O8 -0.00067 -0.00089 -0.00052
O9 0.00217 0.00018 0.00382
O10 0.00185 0.00368 -0.00043
O11 0.00127 -0.00445 0.00112
O12 -0.00363 -0.00188 0.00254
O13 -0.00514 0.00024 -0.00072
O14 0.00149 -0.00069 -0.00126
O15 0.00036 -0.00260 -0.00036
O16 0.04005 -0.02501 0.01704
O17 0.00540 -0.00223 -0.01273
O18 0.00011 -0.00123 0.00022
O19 -0.00003 -0.00719 -0.00044
O20 0.00085 0.00149 -0.00050
O21 -0.00010 -0.00170 0.00073
O22 -0.00213 0.00191 -0.00399
O23 0.00295 -0.00342 -0.00022
O24 -0.00002 -0.00433 -0.00110
O25 -0.00390 0.00359 0.00132
O26 0.00128 -0.00109 -0.00081
O27 0.00048 0.00065 0.00107
O28 -0.00015 -0.00199 0.00096
O29 0.00016 -0.00046 -0.00173
O30 -0.00072 -0.00046 0.00016
O31 0.00097 -0.00057 0.00121
O32 0.00005 -0.00038 -0.00133
O33 -0.00042 0.00045 0.00063
O34 -0.00103 0.00005 -0.00044
O35 0.00186 0.00134 0.00097
O36 0.00013 -0.00115 0.00063
Se1 -0.00048 0.00267 -0.00271
Se2 -0.00343 -0.00136 -0.00312
Se3 0.11452 -0.09105 -0.00167
Se4 0.00134 0.00087 -0.00067
Se5 -0.00160 0.00714 0.00070
Se6 -0.00055 0.00324 -0.00153
Se7 0.00002 0.00534 0.00631
Se8 -0.00002 -0.00471 0.00068
Se9 -0.00109 0.00048 -0.00090
Se10 -0.00065 0.00012 -0.00061
Se11 -0.00006 0.00084 0.00157
Se12 0.00335 -0.00507 0.00193
Sr1 0.00028 -0.00045 -0.00143
Sr2 0.00003 -0.00889 0.00283
Sr3 -0.00009 0.00254 0.00066
Sr4 0.00017 -0.00045 0.00076
Ba1 0.00048 -0.01240 -0.00090
Ba2 0.00025 -0.00849 -0.00450
Ba3 0.00060 0.00253 0.00015
Ba4 -0.00164 -0.00234 -0.00046
Ba5 -0.00092 -0.00305 0.00167
Ba6 -0.00057 0.00127 0.00078
Pb1 -0.00019 0.00941 0.00233
Pb2 -0.00537 -0.00149 -0.00622

O2 moved by -0.00062 -0.00454 0.01428
O1 -0.00217 0.00018 0.00119
O2 -0.00808 0.03326 -0.08216
O3 -0.00002 0.00162 0.00010
O4 -0.00004 0.00076 -0.00018
O5 -0.03138 0.01454 -0.00062
O6 0.00484 -0.00524 0.00288
O7 -0.00011 0.00038 0.00183
O8 -0.00057 0.00201 0.00120
O9 0.00015 0.00015 0.00097
O10 0.00166 0.00226 -0.00249
O11 0.00191 -0.00114 -0.00029
O12 -0.00273 -0.00241 0.00039
O13 -0.00163 0.00078 -0.00323
O14 -0.00174 0.00132 0.00100
O15 0.00032 -0.00044 -0.00172
O16 0.02984 -0.01794 0.00102
O17 -0.00283 0.00376 -0.00046
O18 -0.00002 -0.00009 0.00005
O19 0.00003 -0.00163 -0.00141
O20 -0.00019 -0.00044 -0.00305
O21 0.00018 -0.00076 0.00116
O22 0.00059 0.00259 -0.00103
O23 0.00285 -0.00351 -0.00065
O24 0.00008 -0.00109 -0.00022
O25 0.00085 0.00126 0.00063
O26 -0.00074 0.00078 0.00069
O27 0.00093 -0.00252 0.00324
O28 -0.00072 -0.00394 0.00387
O29 0.00019 0.00117 0.00076
O30 -0.00021 -0.00023 0.00118
O31 -0.00130 -0.00124 0.00387
O32 0.00203 0.00181 0.00359
O33 -0.00087 -0.00077 0.00456
O34 -0.00149 0.00198 0.00162
O35 0.00149 -0.00043 0.00116
O36 0.00149 -0.00415 0.00454
Se1 -0.00077 0.00182 -0.00169
Se2 -0.00350 -0.00034 -0.00024
Se3 0.01626 -0.02289 0.05142
Se4 0.00203 -0.00173 -0.00285
Se5 -0.00220 0.00353 0.00077
Se6 -0.00093 0.00040 -0.00085
Se7 0.00157 0.00352 -0.00226
Se8 0.00004 -0.00226 0.00456
Se9 -0.00008 0.00367 -0.00384
Se10 -0.00079 0.00125 -0.00462
Se11 0.00117 -0.00134 0.00017
Se12 -0.00454 -0.00303 -0.00084
Sr1 0.00043 0.00078 -0.00307
Sr2 -0.00032 -0.00303 0.00776
Sr3 0.00008 0.00038 0.00178
Sr4 -0.00029 -0.00029 -0.00130
Ba1 0.00028 -0.00196 0.00576
Ba2 -0.00009 0.00006 0.00944
Ba3 0.00083 0.00117 -0.00151
Ba4 -0.00051 -0.00188 0.00149
Ba5 0.00197 0.00134 -0.00170
Ba6 -0.00054 -0.00128 -0.00192
Pb1 0.00050 -0.00050 0.00324
Pb2 -0.00318 -0.00005 -0.00368

O2 moved by 0.00062 0.00454 -0.01428
O1 -0.00055 -0.00050 0.00022
O2 0.00580 -0.03455 0.08091
O3 -0.00139 0.00492 -0.00223
O4 -0.00027 0.00045 -0.00037
O5 0.03045 -0.01168 0.00263
O6 -0.00481 0.00256 -0.00178
O7 -0.00020 0.00079 -0.00097
O8 0.00023 -0.00128 0.00053
O9 -0.00142 0.00145 0.00360
O10 -0.00139 -0.00089 0.00152
O11 0.00205 -0.00082 -0.00086
O12 0.00295 0.00143 0.00063
O13 -0.00046 0.00051 0.00333
O14 0.00100 -0.00032 -0.00080
O15 -0.00009 0.00087 0.00002
O16 -0.03035 0.01580 0.00185
O17 0.00415 -0.00594 -0.00695
O18 -0.00040 0.00018 0.00084
O19 -0.00096 0.00203 0.00228
O20 0.00135 0.00039 0.00231
O21 0.00001 0.00059 0.00202
O22 -0.00111 -0.00221 0.00115
O23 0.00112 0.00146 0.00012
O24 -0.00013 0.00157 0.00095
O25 -0.00414 0.00057 0.00141
O26 -0.00002 -0.00090 -0.00054
O27 0.00011 0.00306 -0.00358
O28 0.00004 -0.00399 0.00084
O29 -0.00014 -0.00049 -0.00220
O30 0.00028 0.00049 -0.00136
O31 0.00086 0.00105 -0.00586
O32 -0.00119 -0.00250 -0.00374
O33 0.00056 -0.00022 -0.00433
O34 -0.00025 -0.00082 -0.00154
O35 0.00065 -0.00013 -0.00308
O36 -0.00088 0.00140 -0.00290
Se1 -0.00077 -0.00120 0.00161
Se2 0.00398 -0.00528 -0.00133
Se3 -0.01192 0.02206 -0.05566
Se4 0.00089 0.00110 -0.00093
Se5 -0.00099 -0.00316 -0.00147
Se6 -0.00054 -0.00057 -0.00215
Se7 -0.00020 0.00617 0.00373
Se8 0.00081 0.00006 -0.00371
Se9 -0.00017 -0.00014 0.00582
Se10 -0.00142 -0.00210 0.00472
Se11 0.00099 0.00034 0.00194
Se12 0.00557 0.00278 -0.00204
Sr1 -0.00061 -0.00134 0.00295
Sr2 0.00039 0.00366 -0.00788
Sr3 0.00022 -0.00116 -0.00096
Sr4 0.00087 -0.00016 0.00289
Ba1 0.00092 0.00428 -0.00537
Ba2 -0.00034 -0.00128 -0.00849
Ba3 0.00086 0.00081 0.00080
Ba4 -0.00067 0.00022 -0.00285
Ba5 -0.00111 -0.00045 0.00289
Ba6 -0.00094 0.00078 0.00057
Pb1 0.00066 0.00249 -0.00244
Pb2 0.00206 -0.00228 0.00327

O3 moved by 0.01500 0.00002 0.00001
O1 0.00037 0.00530 -0.00131
O2 0.00117 -0.00076 0.00001
O3 -0.06563 -0.01062 -0.00515
O4 0.00211 -0.00566 0.00007
O5 0.00042 0.00153 0.00100
O6 -0.00997 -0.04234 0.01772
O7 0.00589 0.00171 -0.00126
O8 -0.00055 0.00231 0.00175
O9 -0.01146 -0.00430 0.00037
O10 -0.00006 0.00357 -0.00211
O11 0.00764 -0.00199 0.00024
O12 0.00153 0.00070 -0.00040
O13 -0.00213 0.00069 0.00007
O14 -0.00252 0.00042 0.00035
O15 0.00058 0.00016 -0.00080
O16 0.00036 -0.00127 0.00155
O17 0.00027 -0.00083 -0.00504
O18 -0.00008 -0.00012 -0.00001
O19 -0.00043 0.00060 0.00153
O20 0.00043 -0.00004 -0.00116
O21 0.00018 -0.00004 0.00129
O22 0.00014 -0.00006 0.00014
O23 0.00142 -0.00100 -0.00052
O24 -0.00010 0.00028 0.00034
O25 -0.00030 0.00138 0.00249
O26 0.00121 -0.00065 0.00049
O27 0.00089 0.00004 -0.00071
O28 -0.00063 -0.00235 -0.00209
O29 -0.00006 -0.00084 -0.00002
O30 0.00104 0.00015 0.00003
O31 -0.00119 -0.00028 -0.00095
O32 0.00290 -0.00005 -0.00057
O33 0.00089 -0.00143 -0.00045
O34 -0.00081 0.00242 -0.00091
O35 -0.00056 0.00205 0.00099
O36 -0.00113 -0.00132 0.00117
Se1 -0.00622 0.00045 0.00379
Se2 0.06935 0.04986 -0.02088
Se3 -0.00015 0.00005 -0.00223
Se4 0.00495 -0.00469 -0.00024
Se5 -0.00110 0.00000 -0.00075
Se6 -0.00104 0.00022 -0.00103
Se7 0.00199 0.00215 0.00283
Se8 0.00107 -0.00189 0.00149
Se9 0.00438 0.00179 0.00019
Se10 -0.00182 0.00002 0.00082
Se11 0.00121 0.00268 -0.00113
Se12 -0.00089 0.00033 -0.00144
Sr1 -0.01283 0.00273 0.00508
Sr2 0.00001 0.00032 0.00076
Sr3 0.00420 0.00112 0.00161
Sr4 0.01149 -0.00058 0.00686
Ba1 -0.00045 0.00110 -0.00215
Ba2 0.00070 0.00066 -0.00004
Ba3 0.00172 0.00103 -0.00011
Ba4 -0.00054 -0.00093 0.00061
Ba5 -0.00183 -0.00141 -0.00035
Ba6 -0.00233 -0.00056 -0.00019
Pb1 -0.00270 -0.00001 -0.00111
Pb2 -0.00103 -0.00181 -0.00054

O3 moved by -0.01500 -0.00002 -0.00001
O1 -0.00311 -0.00570 0.00275
O2 -0.00072 0.00021 -0.00120
O3 0.06475 0.01921 0.00089
O4 -0.00240 0.00681 -0.00063
O5 -0.00098 0.00099 0.00110
O6 0.00976 0.04032 -0.01688
O7 -0.00606 -0.00050 0.00208
O8 0.00023 -0.00160 -0.00003
O9 0.01020 0.00589 0.00458
O10 0.00028 -0.00227 0.00117
O11 -0.00368 0.00006 -0.00141
O12 -0.00128 -0.00160 0.00139
O13 0.00006 0.00060 0.00004
O14 0.00175 0.00057 -0.00013
O15 -0.00037 0.00028 -0.00090
O16 -0.00038 -0.00118 0.00109
O17 0.00100 -0.00130 -0.00230
O18 -0.00038 0.00022 0.00090
O19 -0.00048 -0.00018 -0.00068
O20 0.00066 0.00000 0.00042
O21 0.00000 -0.00012 0.00189
O22 -0.00064 0.00045 -0.00002
O23 0.00259 -0.00107 -0.00002
O24 0.00007 0.00023 0.00040
O25 -0.00294 0.00044 -0.00046
O26 -0.00199 0.00053 -0.00033
O27 0.00017 0.00049 0.00038
O28 -0.00004 -0.00557 0.00684
O29 0.00011 0.00151 -0.00141
O30 -0.00095 0.00011 -0.00022
O31 0.00069 0.00008 -0.00101
O32 -0.00203 -0.00060 0.00051
O33 -0.00117 0.00045 0.00066
O34 -0.00094 -0.00135 0.00099
O35 0.00265 -0.00259 -0.00293
O36 0.00171 -0.00141 0.00043
Se1 0.00469 0.00009 -0.00376
Se2 -0.06969 -0.05786 0.02058
Se3 0.00187 -0.00013 -0.00216
Se4 -0.00199 0.00412 -0.00350
Se5 -0.00212 0.00032 0.00007
Se6 -0.00042 -0.00042 -0.00196
Se7 -0.00059 0.00752 -0.00140
Se8 -0.00015 -0.00028 -0.00068
Se9 -0.00460 0.00170 0.00180
Se10 -0.00042 -0.00085 -0.00071
Se11 0.00097 -0.00365 0.00324
Se12 0.00181 -0.00059 -0.00139
Sr1 0.01254 -0.00330 -0.00520
Sr2 -0.00057 -0.00027 -0.00011
Sr3 -0.00387 -0.00199 -0.00080
Sr4 -0.01052 0.00000 -0.00467
Ba1 0.00155 0.00113 0.00255
Ba2 -0.00150 -0.00209 0.00029
Ba3 -0.00003 0.00097 -0.00061
Ba4 -0.00054 -0.00064 -0.00202
Ba5 0.00274 0.00235 0.00152
Ba6 0.00086 0.00006 -0.00119
Pb1 0.00388 0.00196 0.00191
Pb2 -0.00003 -0.00055 0.00021

O3 moved by -0.00213 0.01485 0.00002
O1 0.00478 0.00139 0.00068
O2 -0.00180 0.00156 -0.00193
O3 -0.00692 -0.34363 0.19063
O4 -0.00641 0.00968 -0.00022
O5 -0.00036 0.00301 0.00148
O6 -0.02854 0.02001 -0.01184
O7 -0.00088 -0.00215 0.00277
O8 0.00306 0.00869 0.00322
O9 -0.00411 -0.02497 -0.01798
O10 0.00172 0.00909 -0.00430
O11 0.00142 -0.00393 0.00007
O12 0.00041 -0.00380 0.00107
O13 -0.00332 0.00339 0.00026
O14 0.00062 0.00039 -0.00295
O15 0.00020 -0.00017 0.00042
O16 -0.00005 0.00007 0.00117
O17 0.00034 -0.00150 -0.00802
O18 0.00082 -0.00176 0.00003
O19 -0.00056 -0.00168 0.00207
O20 0.00061 0.00047 -0.00187
O21 0.00022 0.00004 0.00069
O22 -0.00034 0.00093 -0.00189
O23 0.00247 -0.00056 0.00044
O24 -0.00012 -0.00029 -0.00081
O25 -0.00179 -0.00001 -0.00161
O26 -0.00326 0.00347 -0.00023
O27 0.00060 0.00020 0.00030
O28 0.00131 -0.00543 -0.00067
O29 -0.00103 0.00233 -0.00201
O30 -0.00017 0.00157 0.00056
O31 0.00034 0.00101 0.00097
O32 -0.00138 -0.00144 -0.00179
O33 -0.00080 0.00095 0.00314
O34 0.00367 0.01158 -0.00215
O35 0.00251 -0.00118 0.00124
O36 0.00053 0.00103 0.00248
Se1 -0.00016 0.00657 -0.00323
Se2 0.03791 0.32770 -0.14876
Se3 0.00255 -0.00186 -0.00209
Se4 -0.00663 -0.00822 -0.00150
Se5 -0.00175 0.00023 -0.00093
Se6 -0.00101 0.00159 -0.00153
Se7 -0.00077 0.00529 0.00615
Se8 0.00220 -0.00598 0.00292
Se9 -0.00141 0.00172 -0.00231
Se10 -0.00104 -0.00231 -0.00210
Se11 0.00325 -0.00833 0.00415
Se12 0.00048 -0.00051 0.00121
Sr1 -0.00033 0.00902 -0.00356
Sr2 0.00009 0.00000 0.00102
Sr3 0.00270 -0.00138 -0.01420
Sr4 0.00227 0.00579 0.00392
Ba1 0.00594 0.00382 0.00713
Ba2 0.00221 -0.01229 -0.00205
Ba3 0.00176 -0.00136 0.00204
Ba4 -0.00321 -0.00242 0.00512
Ba5 -0.00329 -0.00341 -0.00216
Ba6 -0.00171 -0.00154 0.00224
Pb1 -0.00221 0.00069 -0.00454
Pb2 -0.00163 -0.00115 -0.00041

O3 moved by 0.00213 -0.01485 -0.00002
O1 -0.00755 -0.00169 0.00076
O2 0.00222 -0.00208 0.00072
O3 0.00367 0.32846 -0.17628
O4 0.00621 -0.00853 -0.00033
O5 -0.00021 -0.00048 0.00061
O6 0.02788 -0.02188 0.01244
O7 0.00051 0.00330 -0.00184
O8 -0.00345 -0.00811 -0.00146
O9 0.00275 0.02592 0.02249
O10 -0.00147 -0.00767 0.00330
O11 0.00252 0.00200 -0.00119
O12 -0.00015 0.00279 -0.00003
O13 0.00124 -0.00209 -0.00016
O14 -0.00138 0.00063 0.00313
O15 0.00003 0.00062 -0.00213
O16 0.00001 -0.00251 0.00145
O17 0.00093 -0.00063 0.00059
O18 -0.00124 0.00185 0.00085
O19 -0.00037 0.00209 -0.00121
O20 0.00049 -0.00051 0.00108
O21 -0.00003 -0.00021 0.00248
O22 -0.00016 -0.00051 0.00197
O23 0.00153 -0.00151 -0.00100
O24 0.00009 0.00080 0.00153
O25 -0.00145 0.00182 0.00359
O26 0.00248 -0.00359 0.00040
O27 0.00046 0.00030 -0.00064
O28 -0.00196 -0.00242 0.00528
O29 0.00108 -0.00162 0.00060
O30 0.00027 -0.00131 -0.00074
O31 -0.00083 -0.00123 -0.00296
O32 0.00225 0.00080 0.00166
O33 0.00051 -0.00197 -0.00289
O34 -0.00547 -0.01061 0.00228
O35 -0.00040 0.00054 -0.00324
O36 0.00005 -0.00380 -0.00083
Se1 -0.00134 -0.00591 0.00305
Se2 -0.03479 -0.31140 0.13130
Se3 -0.00081 0.00176 -0.00228
Se4 0.00964 0.00769 -0.00237
Se5 -0.00146 0.00010 0.00026
Se6 -0.00047 -0.00178 -0.00145
Se7 0.00216 0.00430 -0.00462
Se8 -0.00129 0.00378 -0.00205
Se9 0.00113 0.00193 0.00432
Se10 -0.00120 0.00152 0.00219
Se11 -0.00106 0.00735 -0.00209
Se12 0.00044 0.00025 -0.00396
Sr1 -0.00003 -0.00954 0.00348
Sr2 -0.00065 0.00006 -0.00033
Sr3 -0.00238 0.00046 0.01495
Sr4 -0.00156 -0.00633 -0.00215
Ba1 -0.00475 -0.00154 -0.00668
Ba2 -0.00299 0.01076 0.00226
Ba3 -0.00009 0.00335 -0.00275
Ba4 0.00208 0.00082 -0.00642
Ba5 0.00415 0.00439 0.00324
Ba6 0.00024 0.00102 -0.00361
Pb1 0.00340 0.00119 0.00532
Pb2 0.00057 -0.00118 0.00013

O3 moved by -0.00062 -0.00454 0.01428
O1 -0.00577 -0.00313 -0.00078
O2 0.00158 -0.00195 0.00059
O3 0.00246 0.27328 -0.22563
O4 0.00193 -0.00144 -0.00335
O5 -0.00016 0.00039 0.00073
O6 0.02370 -0.01499 -0.00215
O7 0.00067 0.00171 -0.00498
O8 -0.00142 -0.00200 -0.00505
O9 -0.00569 -0.02017 0.04324
O10 -0.00119 -0.00484 0.00140
O11 0.00204 0.00053 -0.00237
O12 -0.00037 0.00084 -0.00084
O13 -0.00027 0.00045 0.00011
O14 -0.00046 -0.00087 0.00404
O15 -0.00073 0.00092 -0.00115
O16 0.00025 -0.00220 0.00215
O17 0.00132 -0.00149 0.00425
O18 -0.00270 0.00161 0.00236
O19 0.00092 0.00272 0.00169
O20 0.00043 -0.00050 0.00186
O21 -0.00012 0.00070 0.00376
O22 -0.00047 -0.00169 0.00292
O23 0.00178 -0.00062 0.00076
O24 -0.00001 -0.00015 0.00245
O25 -0.00122 0.00172 0.00510
O26 0.00112 -0.00146 -0.00062
O27 0.00020 0.00105 -0.00018
O28 -0.00513 -0.00714 0.01337
O29 0.00102 -0.00273 -0.00172
O30 0.00002 -0.00048 -0.00041
O31 -0.00013 0.00069 0.00029
O32 0.00308 0.00018 0.00289
O33 0.00007 -0.00088 -0.00259
O34 -0.00475 -0.00833 0.00081
O35 0.00079 0.00511 -0.00011
O36 0.00084 -0.00007 -0.00172
Se1 0.00008 -0.00113 0.00634
Se2 -0.03148 -0.22652 0.16524
Se3 -0.00020 0.00165 -0.00271
Se4 0.00724 0.00696 0.00455
Se5 -0.00136 -0.00005 -0.00211
Se6 0.00091 -0.00191 -0.00300
Se7 0.00146 0.00974 -0.00883
Se8 0.00018 0.00153 -0.00205
Se9 0.00139 -0.00431 0.00258
Se10 -0.00061 0.00007 0.00156
Se11 -0.00089 0.00258 0.00270
Se12 0.00045 0.00112 -0.00576
Sr1 0.00736 -0.00698 0.00516
Sr2 -0.00015 -0.00082 -0.00206
Sr3 0.00156 -0.00914 0.00251
Sr4 0.00228 -0.00223 0.00833
Ba1 -0.00685 0.00115 -0.00705
Ba2 -0.00197 0.00660 0.00266
Ba3 0.00027 0.00240 -0.00344
Ba4 0.00332 0.00319 -0.00854
Ba5 0.00238 0.00233 0.00383
Ba6 0.00008 0.00133 -0.00298
Pb1 0.00173 -0.00012 0.00462
Pb2 -0.00084 -0.00222 -0.00266

O3 moved by 0.00062 0.00454 -0.01428
O1 0.00303 0.00280 0.00216
O2 -0.00114 0.00142 -0.00177
O3 -0.00592 -0.28712 0.23329
O4 -0.00227 0.00273 0.00276
O5 -0.00040 0.00215 0.00138
O6 -0.02389 0.01248 0.00341
O7 -0.00106 -0.00054 0.00583
O8 0.00110 0.00279 0.00674
O9 0.00468 0.02288 -0.04019
O10 0.00141 0.00618 -0.00234
O11 0.00190 -0.00246 0.00124
O12 0.00062 -0.00184 0.00190
O13 -0.00181 0.00086 0.00001
O14 -0.00029 0.00185 -0.00385
O15 0.00095 -0.00049 -0.00053
O16 -0.00028 -0.00025 0.00049
O17 -0.00006 -0.00064 -0.01161
O18 0.00228 -0.00155 -0.00146
O19 -0.00184 -0.00231 -0.00080
O20 0.00067 0.00048 -0.00260
O21 0.00031 -0.00086 -0.00058
O22 -0.00002 0.00208 -0.00281
O23 0.00223 -0.00145 -0.00129
O24 -0.00003 0.00063 -0.00171
O25 -0.00200 0.00012 -0.00308
O26 -0.00192 0.00136 0.00077
O27 0.00086 -0.00052 -0.00017
O28 0.00436 -0.00076 -0.00850
O29 -0.00098 0.00339 0.00025
O30 0.00007 0.00074 0.00022
O31 -0.00037 -0.00090 -0.00225
O32 -0.00216 -0.00082 -0.00300
O33 -0.00036 -0.00012 0.00280
O34 0.00295 0.00933 -0.00073
O35 0.00134 -0.00566 -0.00184
O36 -0.00026 -0.00265 0.00333
Se1 -0.00154 0.00177 -0.00650
Se2 0.03328 0.24021 -0.17617
Se3 0.00194 -0.00174 -0.00170
Se4 -0.00423 -0.00749 -0.00822
Se5 -0.00186 0.00039 0.00141
Se6 -0.00239 0.00174 -0.00001
Se7 -0.00007 -0.00003 0.01028
Se8 0.00074 -0.00373 0.00286
Se9 -0.00162 0.00779 -0.00061
Se10 -0.00163 -0.00088 -0.00144
Se11 0.00307 -0.00360 -0.00052
Se12 0.00046 -0.00137 0.00296
Sr1 -0.00762 0.00641 -0.00516
Sr2 -0.00041 0.00085 0.00271
Sr3 -0.00122 0.00827 -0.00188
Sr4 -0.00094 0.00159 -0.00590
Ba1 0.00808 0.00112 0.00742
Ba2 0.00117 -0.00808 -0.00243
Ba3 0.00141 -0.00039 0.00274
Ba4 -0.00450 -0.00483 0.00719
Ba5 -0.00150 -0.00135 -0.00268
Ba6 -0.00155 -0.00183 0.00163
Pb1 -0.00057 0.00201 -0.00385
Pb2 -0.00023 -0.00015 0.00234

O4 moved by 0.01500 0.00002 0.00001
O1 0.00347 -0.00083 0.00186
O2 0.00126 -0.00029 -0.00043
O3 0.00154 -0.00273 -0.00068
O4 -0.06209 -0.01187 -0.00300
O5 0.00064 -0.00061 0.00059
O6 0.00152 -0.00194 0.00114
O7 -0.00086 0.00254 0.00096
O8 0.00829 0.00165 0.00127
O9 -0.00064 -0.00016 0.00316
O10 -0.00111 0.00092 -0.00018
O11 0.00300 0.00237 -0.00274
O12 0.00023 0.00113 -0.00038
O13 -0.00254 0.00269 0.00169
O14 -0.00017 0.00039 -0.00045
O15 -0.00025 0.00128 -0.00346
O16 0.00034 -0.00162 0.00036
O17 0.00080 -0.00109 -0.00412
O18 -0.00204 -0.00016 0.00071
O19 0.00285 0.00140 -0.00252
O20 -0.00022 -0.00003 -0.00003
O21 -0.00027 0.00009 0.00060
O22 -0.00038 0.00013 0.00003
O23 0.00378 -0.00091 0.00094
O24 0.00038 0.00031 -0.00015
O25 -0.00229 0.00091 0.00066
O26 -0.01071 -0.03773 0.01393
O27 0.00087 0.00030 -0.00010
O28 0.00003 -0.00383 0.00207
O29 -0.01116 -0.00468 -0.00256
O30 0.00086 -0.00027 0.00040
O31 -0.00046 -0.00012 -0.00183
O32 0.00039 0.00003 0.00120
O33 0.00059 -0.00024 0.00003
O34 0.00058 0.00189 -0.00066
O35 -0.00007 -0.00027 -0.00112
O36 0.00012 0.00156 -0.00079
Se1 0.00230 -0.00298 0.00162
Se2 0.00041 0.00032 -0.00324
Se3 0.00009 0.00053 -0.00122
Se4 -0.00351 -0.00107 0.00008
Se5 -0.00299 0.00118 0.00122
Se6 0.00040 -0.00199 0.00003
Se7 0.00023 0.00496 0.00141
Se8 0.00439 -0.00128 -0.00044
Se9 0.00049 0.00094 0.00219
Se10 -0.00205 -0.00041 0.00015
Se11 0.06880 0.04851 -0.01509
Se12 0.00106 -0.00026 -0.00175
Sr1 -0.00258 -0.00111 -0.00092
Sr2 -0.00086 -0.00029 0.00018
Sr3 0.00858 -0.00019 0.00427
Sr4 0.00507 0.00128 0.00187
Ba1 -0.00081 0.00056 0.00062
Ba2 -0.00292 -0.00246 -0.00097
Ba3 0.00062 0.00077 0.00108
Ba4 0.00030 -0.00076 -0.00042
Ba5 0.00158 0.00163 0.00035
Ba6 -0.00160 -0.00015 -0.00277
Pb1 -0.01345 0.00290 0.00495
Pb2 0.00017 -0.00089 0.00041

O4 moved by -0.01500 -0.00002 -0.00001
O1 -0.00621 0.00050 -0.00041
O2 -0.00081 -0.00025 -0.00076
O3 -0.00297 0.00935 -0.00144
O4 0.06137 0.01101 0.00444
O5 -0.00120 0.00310 0.00152
O6 -0.00156 -0.00069 -0.00006
O7 0.00055 -0.00136 -0.00005
O8 -0.00873 -0.00097 0.00055
O9 -0.00064 0.00178 0.00144
O10 0.00134 0.00044 -0.00077
O11 0.00098 -0.00424 0.00158
O12 0.00003 -0.00204 0.00140
O13 0.00048 -0.00141 -0.00157
O14 -0.00055 0.00059 0.00063
O15 0.00046 -0.00084 0.00173
O16 -0.00036 -0.00084 0.00225
O17 0.00047 -0.00105 -0.00328
O18 0.00162 0.00025 0.00015
O19 -0.00376 -0.00096 0.00330
O20 0.00132 0.00000 -0.00072
O21 0.00045 -0.00025 0.00252
O22 -0.00012 0.00027 0.00004
O23 0.00024 -0.00117 -0.00152
O24 -0.00041 0.00021 0.00084
O25 -0.00095 0.00090 0.00132
O26 0.01004 0.03702 -0.01354
O27 0.00019 0.00022 -0.00024
O28 -0.00071 -0.00409 0.00266
O29 0.01116 0.00540 0.00075
O30 -0.00078 0.00054 -0.00059
O31 -0.00003 -0.00008 -0.00014
O32 0.00047 -0.00069 -0.00130
O33 -0.00088 -0.00076 0.00019
O34 -0.00230 -0.00083 0.00076
O35 0.00217 -0.00029 -0.00082
O36 0.00047 -0.00422 0.00239
Se1 -0.00382 0.00357 -0.00175
Se2 0.00011 -0.00597 0.00164
Se3 0.00163 -0.00061 -0.00316
Se4 0.00643 0.00053 -0.00399
Se5 -0.00023 -0.00084 -0.00182
Se6 -0.00188 0.00179 -0.00297
Se7 0.00114 0.00472 0.00008
Se8 -0.00348 -0.00092 0.00126
Se9 -0.00071 0.00253 -0.00018
Se10 -0.00018 -0.00042 -0.00004
Se11 -0.06580 -0.04713 0.01596
Se12 -0.00013 0.00001 -0.00101
Sr1 0.00239 0.00052 0.00077
Sr2 0.00030 0.00034 0.00050
Sr3 -0.00861 -0.00052 -0.00398
Sr4 -0.00452 -0.00164 -0.00027
Ba1 0.00199 0.00167 -0.00018
Ba2 0.00208 0.00096 0.00117
Ba3 0.00100 0.00118 -0.00171
Ba4 -0.00143 -0.00085 -0.00090
Ba5 -0.00069 -0.00074 0.00077
Ba6 0.00021 -0.00035 0.00144
Pb1 0.01458 -0.00095 -0.00412
Pb2 -0.00123 -0.00145 -0.00071

O4 moved by -0.00213 0.01485 0.00002
O1 -0.00201 -0.00266 0.00142
O2 0.00013 0.00108 -0.00003
O3 -0.00727 0.01239 -0.00094
O4 -0.00174 -0.32700 0.16642
O5 -0.00047 0.00183 0.00334
O6 -0.00276 0.00220 0.00011
O7 0.00277 0.00936 0.00199
O8 -0.00084 -0.00216 0.00285
O9 -0.00174 0.00258 0.00082
O10 0.00017 0.00297 0.00114
O11 0.00883 -0.00200 -0.00159
O12 0.00488 0.01074 -0.00200
O13 0.00002 -0.00015 0.00211
O14 0.00031 -0.00130 -0.00009
O15 0.00204 -0.00119 -0.00338
O16 0.00009 -0.00073 0.00153
O17 0.00076 -0.00096 -0.00461
O18 0.00082 -0.00022 -0.00255
O19 -0.00316 -0.00141 0.00065
O20 0.00079 0.00107 0.00130
O21 -0.00021 -0.00033 -0.00274
O22 -0.00038 -0.00042 -0.00111
O23 0.00140 -0.00147 -0.00270
O24 -0.00014 0.00071 -0.00117
O25 -0.00098 0.00150 0.00200
O26 -0.03026 0.01814 -0.00893
O27 0.00052 0.00149 -0.00035
O28 -0.00063 -0.00407 0.00319
O29 -0.00373 -0.02285 -0.02218
O30 -0.00175 0.00192 -0.00117
O31 -0.00040 0.00051 -0.00226
O32 0.00079 -0.00209 0.00142
O33 -0.00005 0.00128 0.00073
O34 -0.00055 -0.00286 0.00057
O35 -0.00146 0.00275 -0.00078
O36 0.00180 0.00712 -0.00287
Se1 -0.01024 -0.00760 0.00100
Se2 0.00245 -0.01071 0.00263
Se3 0.00074 -0.00212 -0.00353
Se4 0.00238 0.00626 -0.00493
Se5 -0.00138 -0.00076 0.00098
Se6 -0.00224 0.00073 0.00363
Se7 0.00054 0.00618 0.00079
Se8 -0.00017 -0.00158 -0.00292
Se9 0.00176 -0.00335 0.00345
Se10 0.00036 -0.00215 -0.00003
Se11 0.03589 0.31098 -0.12442
Se12 0.00026 0.00019 -0.00177
Sr1 -0.00198 -0.00109 -0.00362
Sr2 -0.00098 -0.00017 0.00018
Sr3 0.00268 0.00578 0.00444
Sr4 0.00253 -0.00081 -0.01435
Ba1 -0.00044 0.00023 0.00323
Ba2 -0.00428 -0.00470 -0.00272
Ba3 -0.00193 -0.00074 0.00533
Ba4 0.00042 -0.00300 0.00175
Ba5 0.00311 -0.01082 -0.00169
Ba6 0.00467 0.00234 0.00585
Pb1 0.00021 0.01270 -0.00385
Pb2 0.00003 -0.00159 0.00042

O4 moved by 0.00213 -0.01485 -0.00002
O1 -0.00067 0.00233 -0.00001
O2 0.00031 -0.00161 -0.00117
O3 0.00573 -0.00577 -0.00118
O4 0.00291 0.35120 -0.18326
O5 -0.00009 0.00073 -0.00125
O6 0.00271 -0.00483 0.00095
O7 -0.00301 -0.00803 -0.00112
O8 0.00058 0.00291 -0.00116
O9 0.00046 -0.00101 0.00375
O10 0.00006 -0.00158 -0.00213
O11 -0.00481 0.00002 0.00043
O12 -0.00455 -0.01151 0.00296
O13 -0.00211 0.00152 -0.00195
O14 -0.00107 0.00228 0.00028
O15 -0.00186 0.00156 0.00178
O16 -0.00011 -0.00169 0.00111
O17 0.00050 -0.00117 -0.00278
O18 -0.00124 0.00028 0.00344
O19 0.00225 0.00181 0.00025
O20 0.00030 -0.00108 -0.00202
O21 0.00039 0.00017 0.00595
O22 -0.00012 0.00082 0.00121
O23 0.00262 -0.00059 0.00217
O24 0.00011 -0.00022 0.00192
O25 -0.00225 0.00032 0.00000
O26 0.03003 -0.01897 0.00948
O27 0.00054 -0.00097 0.00002
O28 -0.00006 -0.00386 0.00154
O29 0.00384 0.02418 0.02088
O30 0.00185 -0.00166 0.00101
O31 -0.00010 -0.00071 0.00034
O32 0.00009 0.00144 -0.00153
O33 -0.00023 -0.00227 -0.00050
O34 -0.00119 0.00406 -0.00051
O35 0.00357 -0.00332 -0.00114
O36 -0.00125 -0.00992 0.00452
Se1 0.00860 0.00813 -0.00102
Se2 -0.00192 0.00505 -0.00418
Se3 0.00099 0.00199 -0.00084
Se4 0.00051 -0.00693 0.00125
Se5 -0.00185 0.00109 -0.00169
Se6 0.00077 -0.00084 -0.00666
Se7 0.00086 0.00349 0.00069
Se8 0.00114 -0.00076 0.00372
Se9 -0.00198 0.00685 -0.00151
Se10 -0.00260 0.00132 0.00011
Se11 -0.03587 -0.33528 0.14215
Se12 0.00066 -0.00045 -0.00101
Sr1 0.00179 0.00056 0.00349
Sr2 0.00041 0.00021 0.00045
Sr3 -0.00249 -0.00648 -0.00379
Sr4 -0.00199 0.00053 0.01606
Ba1 0.00161 0.00203 -0.00278
Ba2 0.00350 0.00316 0.00301
Ba3 0.00363 0.00272 -0.00607
Ba4 -0.00154 0.00138 -0.00309
Ba5 -0.00225 0.01180 0.00284
Ba6 -0.00616 -0.00288 -0.00723
Pb1 0.00113 -0.01081 0.00459
Pb2 -0.00110 -0.00077 -0.00078

O4 moved by -0.00062 -0.00454 0.01428
O1 -0.00136 0.00055 -0.00204
O2 0.00014 -0.00078 -0.00072
O3 0.00143 0.00109 -0.00412
O4 0.00297 0.28273 -0.22258
O5 -0.00028 0.00204 -0.00077
O6 0.00123 -0.00273 -0.00001
O7 -0.00111 -0.00208 -0.00512
O8 -0.00027 0.00141 -0.00521
O9 0.00035 -0.00210 0.00147
O10 0.00047 0.00170 -0.00271
O11 -0.00224 -0.00165 -0.00101
O12 -0.00367 -0.00916 0.00150
O13 -0.00194 0.00568 0.00041
O14 -0.00274 0.00187 0.00188
O15 -0.00478 -0.00236 0.00783
O16 -0.00011 -0.00096 0.00188
O17 0.00043 -0.00043 -0.00153
O18 -0.00067 -0.00109 0.00433
O19 0.00232 0.00058 0.00309
O20 0.00030 0.00060 0.00113
O21 0.00074 -0.00050 0.00916
O22 -0.00025 -0.00018 0.00216
O23 0.00274 -0.00061 0.00388
O24 -0.00018 -0.00162 0.00319
O25 -0.00199 0.00164 0.00211
O26 0.02398 -0.01198 -0.00345
O27 0.00057 -0.00029 0.00034
O28 -0.00082 -0.00356 0.00222
O29 -0.00497 -0.02513 0.04284
O30 0.00108 -0.00146 0.00092
O31 -0.00008 -0.00061 0.00077
O32 0.00151 0.00200 0.00164
O33 -0.00009 -0.00139 -0.00050
O34 -0.00135 0.00202 -0.00163
O35 0.00202 -0.00031 -0.00070
O36 -0.00093 -0.00655 0.00234
Se1 0.00543 0.00687 0.00598
Se2 -0.00156 0.00023 0.00067
Se3 0.00145 0.00063 -0.00173
Se4 0.00190 -0.00164 0.00572
Se5 -0.00202 0.00149 -0.00435
Se6 0.00036 0.00369 -0.01028
Se7 0.00235 0.00340 -0.00072
Se8 0.00236 -0.00672 0.00149
Se9 -0.00044 0.00439 -0.00106
Se10 -0.00201 0.00084 -0.00006
Se11 -0.02816 -0.23453 0.16487
Se12 0.00092 -0.00052 -0.00353
Sr1 0.00057 -0.00059 0.00296
Sr2 -0.00043 -0.00087 -0.00141
Sr3 0.00065 -0.00181 0.00561
Sr4 0.00133 -0.00883 0.00459
Ba1 0.00134 0.00257 -0.00222
Ba2 0.00166 0.00073 0.00333
Ba3 0.00508 0.00508 -0.00793
Ba4 -0.00118 0.00049 -0.00382
Ba5 -0.00121 0.00738 0.00312
Ba6 -0.00837 -0.00011 -0.00727
Pb1 0.00808 -0.00665 0.00602
Pb2 -0.00055 -0.00193 -0.00298

O4 moved by 0.00062 0.00454 -0.01428
O1 -0.00132 -0.00087 0.00347
O2 0.00030 0.00025 -0.00046
O3 -0.00283 0.00540 0.00204
O4 -0.00169 -0.26209 0.21339
O5 -0.00028 0.00050 0.00289
O6 -0.00126 0.00009 0.00110
O7 0.00080 0.00319 0.00605
O8 0.00004 -0.00068 0.00699
O9 -0.00163 0.00373 0.00316
O10 -0.00025 -0.00035 0.00176
O11 0.00622 -0.00029 -0.00009
O12 0.00399 0.00834 -0.00049
O13 -0.00016 -0.00441 -0.00029
O14 0.00197 -0.00085 -0.00170
O15 0.00508 0.00279 -0.00966
O16 0.00007 -0.00149 0.00076
O17 0.00083 -0.00171 -0.00586
O18 0.00025 0.00118 -0.00345
O19 -0.00330 -0.00019 -0.00221
O20 0.00080 -0.00063 -0.00188
O21 -0.00054 0.00033 -0.00601
O22 -0.00023 0.00060 -0.00207
O23 0.00125 -0.00148 -0.00446
O24 0.00014 0.00213 -0.00247
O25 -0.00125 0.00017 -0.00013
O26 -0.02468 0.01178 0.00344
O27 0.00049 0.00081 -0.00069
O28 0.00014 -0.00435 0.00249
O29 0.00477 0.02463 -0.04264
O30 -0.00099 0.00172 -0.00111
O31 -0.00041 0.00039 -0.00275
O32 -0.00064 -0.00265 -0.00179
O33 -0.00020 0.00039 0.00071
O34 -0.00037 -0.00084 0.00168
O35 0.00009 -0.00026 -0.00125
O36 0.00151 0.00384 -0.00075
Se1 -0.00704 -0.00634 -0.00618
Se2 0.00210 -0.00585 -0.00233
Se3 0.00028 -0.00074 -0.00267
Se4 0.00094 0.00099 -0.00945
Se5 -0.00118 -0.00118 0.00368
Se6 -0.00183 -0.00392 0.00732
Se7 -0.00095 0.00626 0.00222
Se8 -0.00145 0.00454 -0.00066
Se9 0.00021 -0.00090 0.00306
Se10 -0.00022 -0.00167 0.00018
Se11 0.02957 0.21519 -0.15472
Se12 0.00000 0.00024 0.00077
Sr1 -0.00074 0.00005 -0.00308
Sr2 -0.00013 0.00093 0.00208
Sr3 -0.00105 0.00117 -0.00567
Sr4 -0.00080 0.00849 -0.00279
Ba1 -0.00016 -0.00034 0.00264
Ba2 -0.00246 -0.00226 -0.00312
Ba3 -0.00335 -0.00306 0.00724
Ba4 0.00005 -0.00212 0.00248
Ba5 0.00209 -0.00646 -0.00200
Ba6 0.00685 -0.00041 0.00597
Pb1 -0.00691 0.00861 -0.00538
Pb2 -0.00053 -0.00039 0.00268

O5 moved by 0.01500 0.00002 0.00001
O1 -0.00357 0.00033 -0.00038
O2 -0.00237 -0.02152 -0.04018
O3 -0.00001 0.00330 -0.00090
O4 0.00077 0.00056 -0.00025
O5 -0.08189 0.01202 0.03205
O6 0.00195 -0.00375 0.00067
O7 -0.00031 0.00151 0.00012
O8 0.00037 0.00549 0.00368
O9 0.00016 0.00073 0.00174
O10 0.00500 0.00103 -0.00056
O11 0.00208 -0.00272 -0.00069
O12 -0.00050 0.00088 0.00047
O13 0.00578 0.00131 -0.00029
O14 0.00046 0.00040 0.00020
O15 -0.00003 -0.00025 -0.00048
O16 -0.01020 -0.00676 -0.00789
O17 0.00178 -0.00186 -0.00511
O18 0.00004 0.00027 0.00061
O19 -0.00119 -0.00027 0.00145
O20 0.00120 0.00086 0.00159
O21 0.00020 0.00008 0.00201
O22 -0.00100 0.00056 0.00046
O23 0.00183 -0.00075 -0.00010
O24 -0.00017 -0.00008 0.00052
O25 -0.00205 0.00099 0.00244
O26 0.00372 -0.00334 -0.00241
O27 0.00017 -0.00012 0.00040
O28 -0.00026 -0.00382 0.00219
O29 0.00104 0.00007 -0.00154
O30 -0.00178 0.00020 -0.00087
O31 -0.00018 -0.00036 -0.00080
O32 0.00003 -0.00034 0.00012
O33 -0.00225 -0.00142 0.00332
O34 -0.00123 0.00158 0.00141
O35 0.00364 -0.00004 -0.00268
O36 0.00313 -0.00329 0.00377
Se1 -0.00128 -0.00054 0.00005
Se2 -0.00237 -0.00218 -0.00037
Se3 0.06067 0.01462 0.01823
Se4 0.00321 -0.00222 -0.00398
Se5 -0.00131 0.00022 -0.00076
Se6 -0.00089 -0.00004 -0.00212
Se7 0.00051 0.00502 0.00151
Se8 -0.00373 -0.00271 -0.00319
Se9 -0.00155 0.00426 0.00028
Se10 0.00053 -0.00121 -0.00192
Se11 -0.00277 0.00038 0.00140
Se12 0.00235 -0.00038 -0.00268
Sr1 0.00074 0.00030 0.00003
Sr2 -0.00196 -0.00174 0.00173
Sr3 -0.00097 -0.00058 0.00094
Sr4 -0.00048 -0.00053 0.00078
Ba1 0.00144 0.00432 0.00036
Ba2 0.01025 -0.00220 0.00095
Ba3 0.00028 0.00078 -0.00100
Ba4 -0.00278 -0.00239 -0.00160
Ba5 0.00896 0.00491 -0.00275
Ba6 0.00016 -0.00020 -0.00047
Pb1 0.00636 0.00085 0.00087
Pb2 0.00027 -0.00025 -0.00042

O5 moved by -0.01500 -0.00002 -0.00001
O1 0.00084 -0.00065 0.00180
O2 0.00299 0.02051 0.03832
O3 -0.00141 0.00325 -0.00123
O4 -0.00107 0.00067 -0.00030
O5 0.08037 -0.00933 -0.03275
O6 -0.00198 0.00107 0.00040
O7 0.00001 -0.00036 0.00072
O8 -0.00070 -0.00470 -0.00190
O9 -0.00144 0.00086 0.00283
O10 -0.00482 0.00032 -0.00046
O11 0.00187 0.00076 -0.00046
O12 0.00078 -0.00181 0.00053
O13 -0.00794 0.00000 0.00034
O14 -0.00122 0.00060 0.00001
O15 0.00027 0.00070 -0.00123
O16 0.01003 0.00405 0.01080
O17 -0.00052 -0.00026 -0.00225
O18 -0.00046 -0.00018 0.00027
O19 0.00027 0.00066 -0.00061
O20 -0.00005 -0.00095 -0.00243
O21 -0.00001 -0.00025 0.00116
O22 0.00050 -0.00014 -0.00035
O23 0.00216 -0.00133 -0.00045
O24 0.00012 0.00056 0.00022
O25 -0.00118 0.00083 -0.00041
O26 -0.00454 0.00329 0.00261
O27 0.00088 0.00060 -0.00069
O28 -0.00043 -0.00410 0.00254
O29 -0.00099 0.00063 0.00014
O30 0.00187 0.00007 0.00071
O31 -0.00030 0.00015 -0.00111
O32 0.00084 -0.00029 -0.00020
O33 0.00194 0.00040 -0.00304
O34 -0.00051 -0.00042 -0.00132
O35 -0.00152 -0.00054 0.00079
O36 -0.00252 0.00051 -0.00206
Se1 -0.00026 0.00115 -0.00010
Se2 0.00287 -0.00343 -0.00121
Se3 -0.05895 -0.01374 -0.02034
Se4 -0.00027 0.00157 0.00017
Se5 -0.00188 0.00018 0.00008
Se6 -0.00059 -0.00014 -0.00086
Se7 0.00088 0.00464 -0.00006
Se8 0.00460 0.00054 0.00419
Se9 0.00133 -0.00070 0.00162
Se10 -0.00277 0.00041 0.00195
Se11 0.00494 -0.00141 0.00069
Se12 -0.00141 0.00009 -0.00014
Sr1 -0.00091 -0.00085 -0.00017
Sr2 0.00149 0.00181 -0.00109
Sr3 0.00127 -0.00024 -0.00011
Sr4 0.00104 0.00008 0.00079
Ba1 -0.00023 -0.00211 0.00008
Ba2 -0.00977 0.00054 -0.00028
Ba3 0.00141 0.00121 0.00026
Ba4 0.00160 0.00077 0.00027
Ba5 -0.00830 -0.00422 0.00421
Ba6 -0.00163 -0.00033 -0.00092
Pb1 -0.00518 0.00104 -0.00002
Pb2 -0.00144 -0.00207 0.00001

O5 moved by -0.00213 0.01485 0.00002
O1 0.00061 0.00058 0.00471
O2 -0.01584 0.00245 0.01758
O3 -0.00054 0.00507 -0.00143
O4 -0.00215 0.00089 0.00055
O5 0.02206 -0.10254 -0.10112
O6 -0.00112 -0.00007 -0.00006
O7 -0.00127 0.00223 0.00151
O8 0.00373 0.00264 0.00429
O9 -0.00085 0.00177 0.00195
O10 0.00012 -0.00164 -0.00022
O11 -0.00573 0.01409 0.00013
O12 0.00081 0.00871 -0.00149
O13 -0.00292 -0.00145 -0.00086
O14 -0.00095 0.00129 0.00120
O15 -0.00183 0.00156 -0.00498
O16 -0.00422 -0.02597 -0.02413
O17 -0.00007 0.00042 -0.00107
O18 -0.00109 0.00150 0.00015
O19 0.00205 0.00099 -0.00526
O20 0.00144 -0.00229 -0.00176
O21 0.00025 -0.00027 0.00053
O22 -0.00032 0.00157 0.00140
O23 0.00256 -0.00233 -0.00100
O24 -0.00022 0.00069 -0.00032
O25 -0.00122 0.00083 0.00307
O26 -0.00478 -0.00017 0.00300
O27 0.00074 0.00007 -0.00072
O28 -0.00031 -0.00385 0.00326
O29 -0.00053 0.00106 0.00116
O30 0.00033 -0.00079 -0.00062
O31 -0.00061 -0.00055 -0.00112
O32 0.00050 0.00080 0.00213
O33 -0.00079 -0.00083 -0.00304
O34 -0.00037 -0.00158 0.00154
O35 0.00176 0.00041 -0.00183
O36 0.00062 -0.00182 0.00006
Se1 0.00773 -0.00699 0.00228
Se2 0.00119 -0.00442 -0.00018
Se3 0.00090 0.10402 0.10936
Se4 0.00030 0.00060 -0.00552
Se5 -0.00140 0.00209 0.00333
Se6 -0.00040 -0.00323 0.00082
Se7 0.00104 0.00392 -0.00175
Se8 0.00113 0.00482 0.00296
Se9 -0.00072 0.00163 0.00135
Se10 -0.00169 0.00084 0.00148
Se11 0.00371 -0.00011 -0.00041
Se12 0.00087 -0.00118 -0.00512
Sr1 -0.00018 -0.00254 -0.00152
Sr2 0.00151 0.00334 -0.00192
Sr3 -0.00022 -0.00134 0.00149
Sr4 -0.00003 -0.00159 -0.00061
Ba1 0.00128 -0.00568 0.00104
Ba2 -0.00545 0.00600 0.00082
Ba3 0.00092 0.00150 -0.00072
Ba4 -0.00294 -0.00338 -0.00114
Ba5 0.00354 0.00821 -0.00293
Ba6 -0.00055 -0.00047 -0.00279
Pb1 -0.00002 -0.01054 0.00231
Pb2 -0.00040 0.00101 0.00018

O5 moved by 0.00213 -0.01485 -0.00002
O1 -0.00326 -0.00091 -0.00320
O2 0.01629 -0.00287 -0.01917
O3 -0.00088 0.00151 -0.00071
O4 0.00179 0.00030 -0.00107
O5 -0.02253 0.10333 0.10562
O6 0.00107 -0.00254 0.00112
O7 0.00094 -0.00103 -0.00058
O8 -0.00398 -0.00190 -0.00250
O9 -0.00044 -0.00015 0.00263
O10 0.00010 0.00299 -0.00074
O11 0.00957 -0.01572 -0.00125
O12 -0.00060 -0.00968 0.00245
O13 0.00081 0.00271 0.00096
O14 0.00018 -0.00029 -0.00100
O15 0.00202 -0.00114 0.00322
O16 0.00433 0.02356 0.02668
O17 0.00132 -0.00254 -0.00628
O18 0.00065 -0.00141 0.00072
O19 -0.00293 -0.00060 0.00602
O20 -0.00034 0.00225 0.00099
O21 -0.00006 0.00009 0.00263
O22 -0.00018 -0.00115 -0.00129
O23 0.00146 0.00024 0.00044
O24 0.00018 -0.00020 0.00104
O25 -0.00202 0.00100 -0.00106
O26 0.00392 0.00007 -0.00279
O27 0.00031 0.00043 0.00040
O28 -0.00037 -0.00407 0.00148
O29 0.00057 -0.00037 -0.00256
O30 -0.00023 0.00104 0.00045
O31 0.00014 0.00034 -0.00082
O32 0.00037 -0.00143 -0.00220
O33 0.00051 -0.00016 0.00327
O34 -0.00136 0.00268 -0.00145
O35 0.00035 -0.00096 -0.00008
O36 -0.00005 -0.00091 0.00155
Se1 -0.00913 0.00752 -0.00239
Se2 -0.00065 -0.00124 -0.00140
Se3 0.00088 -0.10323 -0.11588
Se4 0.00259 -0.00117 0.00171
Se5 -0.00181 -0.00170 -0.00395
Se6 -0.00106 0.00302 -0.00376
Se7 0.00035 0.00574 0.00319
Se8 -0.00022 -0.00698 -0.00212
Se9 0.00049 0.00187 0.00061
Se10 -0.00056 -0.00163 -0.00139
Se11 -0.00151 -0.00086 0.00249
Se12 0.00006 0.00090 0.00229
Sr1 -0.00002 0.00194 0.00135
Sr2 -0.00200 -0.00327 0.00254
Sr3 0.00052 0.00056 -0.00065
Sr4 0.00061 0.00113 0.00216
Ba1 -0.00011 0.00784 -0.00057
Ba2 0.00474 -0.00739 -0.00049
Ba3 0.00077 0.00050 0.00001
Ba4 0.00178 0.00173 -0.00020
Ba5 -0.00282 -0.00731 0.00424
Ba6 -0.00093 -0.00004 0.00140
Pb1 0.00104 0.01286 -0.00152
Pb2 -0.00073 -0.00333 -0.00056

O5 moved by -0.00062 -0.00454 0.01428
O1 -0.00339 0.00065 -0.00031
O2 -0.02377 0.01047 -0.00257
O3 -0.00087 0.00314 -0.00117
O4 -0.00007 0.00268 -0.00171
O5 0.03046 -0.05808 -0.33452
O6 -0.00015 -0.00269 -0.00098
O7 0.00033 -0.00235 -0.00091
O8 0.00088 0.00357 -0.00001
O9 -0.00119 0.00022 -0.00012
O10 -0.00038 0.00328 -0.00572
O11 0.00365 -0.00223 -0.00131
O12 0.00057 -0.00188 -0.00366
O13 -0.00171 0.00100 -0.00244
O14 -0.00120 0.00124 0.00141
O15 0.00024 -0.00003 -0.00208
O16 -0.00159 -0.01594 0.04259
O17 -0.00039 0.00067 -0.00059
O18 0.00006 0.00040 0.00035
O19 -0.00012 -0.00019 -0.00182
O20 0.00166 -0.00087 -0.00315
O21 0.00044 -0.00099 0.00210
O22 -0.00015 0.00171 0.00160
O23 0.00096 -0.00282 0.00038
O24 -0.00093 -0.00148 0.00151
O25 -0.00106 0.00181 0.00387
O26 -0.00734 0.00652 0.00195
O27 -0.00040 -0.00398 0.00613
O28 -0.00065 -0.00492 0.00398
O29 -0.00087 0.00204 0.00223
O30 0.00003 0.00000 0.00445
O31 0.00148 -0.00022 0.00331
O32 0.00073 0.00104 0.00350
O33 0.00340 -0.00266 0.01091
O34 0.00054 0.00314 0.00214
O35 -0.00046 -0.00207 0.00515
O36 -0.00160 -0.00325 0.00433
Se1 -0.00224 0.00206 0.00175
Se2 0.00055 -0.00155 0.00114
Se3 0.00345 0.07552 0.27742
Se4 0.00198 -0.00429 -0.00277
Se5 0.00029 0.00577 -0.00108
Se6 -0.00136 -0.00021 -0.00133
Se7 0.00147 0.00442 -0.00252
Se8 0.00088 -0.00492 0.00682
Se9 0.00128 0.00381 -0.00413
Se10 -0.00120 0.00155 -0.01024
Se11 0.00504 -0.00422 0.00112
Se12 0.00102 -0.00221 -0.00653
Sr1 -0.00039 0.00165 -0.00142
Sr2 0.00646 0.00201 -0.00483
Sr3 0.00069 -0.00006 0.00266
Sr4 -0.00015 -0.00037 -0.00152
Ba1 0.00135 -0.00388 0.00269
Ba2 -0.00511 -0.00057 0.00657
Ba3 0.00094 0.00086 -0.00306
Ba4 -0.00296 -0.00321 0.00071
Ba5 -0.00063 -0.00107 0.00358
Ba6 -0.00075 -0.00243 -0.00456
Pb1 0.00047 -0.00752 0.01070
Pb2 -0.00825 0.00195 -0.01000

O5 moved by 0.00062 0.00454 -0.01428
O1 0.00067 -0.00097 0.00169
O2 0.02439 -0.01119 0.00153
O3 -0.00055 0.00341 -0.00097
O4 -0.00023 -0.00145 0.00113
O5 -0.03221 0.07034 0.35876
O6 0.00011 0.00006 0.00204
O7 -0.00062 0.00347 0.00173
O8 -0.00123 -0.00287 0.00169
O9 -0.00009 0.00138 0.00470
O10 0.00065 -0.00190 0.00473
O11 0.00036 0.00017 0.00015
O12 -0.00029 0.00094 0.00466
O13 -0.00034 0.00030 0.00257
O14 0.00045 -0.00024 -0.00121
O15 -0.00001 0.00045 0.00042
O16 0.00161 0.01361 -0.04168
O17 0.00165 -0.00280 -0.00678
O18 -0.00049 -0.00031 0.00054
O19 -0.00081 0.00060 0.00274
O20 -0.00055 0.00085 0.00246
O21 -0.00026 0.00084 0.00111
O22 -0.00035 -0.00132 -0.00150
O23 0.00305 0.00077 -0.00090
O24 0.00090 0.00200 -0.00077
O25 -0.00218 -0.00001 -0.00188
O26 0.00647 -0.00656 -0.00180
O27 0.00147 0.00448 -0.00646
O28 -0.00004 -0.00301 0.00075
O29 0.00091 -0.00134 -0.00366
O30 0.00007 0.00027 -0.00460
O31 -0.00200 0.00002 -0.00526
O32 0.00014 -0.00169 -0.00361
O33 -0.00362 0.00161 -0.01058
O34 -0.00225 -0.00195 -0.00207
O35 0.00253 0.00147 -0.00706
O36 0.00214 0.00055 -0.00273
Se1 0.00064 -0.00142 -0.00177
Se2 -0.00002 -0.00408 -0.00271
Se3 -0.00021 -0.08494 -0.30306
Se4 0.00093 0.00362 -0.00096
Se5 -0.00353 -0.00548 0.00034
Se6 -0.00011 0.00004 -0.00170
Se7 -0.00008 0.00525 0.00399
Se8 -0.00004 0.00268 -0.00603
Se9 -0.00147 -0.00032 0.00610
Se10 -0.00104 -0.00239 0.01029
Se11 -0.00285 0.00320 0.00102
Se12 -0.00009 0.00199 0.00375
Sr1 0.00021 -0.00218 0.00132
Sr2 -0.00706 -0.00193 0.00544
Sr3 -0.00040 -0.00071 -0.00186
Sr4 0.00072 -0.00006 0.00312
Ba1 -0.00015 0.00612 -0.00228
Ba2 0.00432 -0.00095 -0.00627
Ba3 0.00074 0.00112 0.00235
Ba4 0.00182 0.00157 -0.00208
Ba5 0.00098 0.00156 -0.00191
Ba6 -0.00073 0.00189 0.00319
Pb1 0.00068 0.00971 -0.00985
Pb2 0.00729 -0.00429 0.00968

O6 moved by 0.01500 0.00002 0.00001
O1 -0.00381 0.00069 0.00098
O2 0.00419 -0.00417 0.00339
O3 -0.01077 -0.02688 0.01412
O4 0.00138 -0.00195 0.00030
O5 0.00169 0.00044 0.00074
O6 -0.39550 0.12602 0.02150
O7 0.00714 -0.00057 -0.00051
O8 -0.00109 -0.00327 0.00083
O9 -0.00420 -0.01558 -0.02804
O10 -0.00003 0.00523 -0.00191
O11 0.01398 0.00512 0.00147
O12 0.00656 -0.00005 0.00099
O13 -0.00287 -0.00038 0.00044
O14 -0.00163 0.00074 0.00018
O15 0.00108 0.00005 -0.00081
O16 0.00090 -0.00320 0.00234
O17 -0.00108 -0.00095 -0.00310
O18 0.00354 -0.00130 -0.00126
O19 -0.00232 0.00019 -0.00059
O20 0.00065 0.00037 -0.00154
O21 0.00093 -0.00054 0.00060
O22 0.00154 -0.00014 0.00069
O23 0.00113 -0.00151 -0.00116
O24 -0.00103 0.00143 0.00070
O25 0.00043 0.00085 0.00106
O26 0.00036 -0.00040 0.00029
O27 0.00072 0.00096 -0.00241
O28 -0.00249 -0.00323 0.00239
O29 0.00039 -0.00035 -0.00031
O30 0.00399 -0.00151 -0.00139
O31 -0.00077 0.00006 -0.00045
O32 0.00306 0.00095 -0.00201
O33 0.00560 -0.00753 -0.01153
O34 -0.00224 -0.00291 -0.00005
O35 -0.00013 0.00163 0.00227
O36 -0.00124 -0.00040 0.00037
Se1 -0.01313 0.00283 0.00249
Se2 0.38931 -0.08702 -0.00228
Se3 -0.00394 0.00283 -0.00304
Se4 0.00555 0.00514 -0.00265
Se5 -0.00112 0.00006 0.00084
Se6 -0.00370 0.00074 -0.00116
Se7 0.00194 0.00400 0.00022
Se8 0.00129 -0.00249 0.00205
Se9 0.00423 -0.00010 0.00102
Se10 -0.00239 0.00153 0.00679
Se11 0.00080 0.00173 0.00002
Se12 -0.00098 0.00087 -0.00067
Sr1 0.00222 -0.00685 0.00455
Sr2 0.00140 0.00055 0.00021
Sr3 -0.00104 0.00799 0.00317
Sr4 -0.00447 0.00125 -0.00542
Ba1 0.00520 -0.00263 -0.00703
Ba2 0.00338 0.00941 0.00020
Ba3 0.00153 0.00178 0.00020
Ba4 -0.00451 -0.00478 0.00445
Ba5 -0.00669 -0.00347 -0.00165
Ba6 -0.00112 -0.00013 -0.00119
Pb1 0.00068 0.00020 0.00065
Pb2 -0.00252 -0.00140 -0.00035

O6 moved by -0.01500 -0.00002 -0.00001
O1 0.00111 -0.00102 0.00044
O2 -0.00369 0.00365 -0.00459
O3 0.00898 0.03293 -0.01595
O4 -0.00170 0.00313 -0.00083
O5 -0.00223 0.00209 0.00137
O6 0.36554 -0.11537 -0.01906
O7 -0.00736 0.00171 0.00142
O8 0.00077 0.00393 0.00091
O9 0.00279 0.01691 0.03206
O10 0.00019 -0.00393 0.00098
O11 -0.01003 -0.00718 -0.00264
O12 -0.00628 -0.00092 0.00000
O13 0.00078 0.00166 -0.00032
O14 0.00086 0.00026 0.00001
O15 -0.00086 0.00037 -0.00090
O16 -0.00093 0.00075 0.00029
O17 0.00234 -0.00117 -0.00428
O18 -0.00394 0.00137 0.00213
O19 0.00139 0.00021 0.00144
O20 0.00044 -0.00039 0.00081
O21 -0.00075 0.00036 0.00256
O22 -0.00203 0.00054 -0.00058
O23 0.00289 -0.00057 0.00061
O24 0.00099 -0.00094 0.00002
O25 -0.00367 0.00098 0.00093
O26 -0.00116 0.00029 -0.00013
O27 0.00035 -0.00045 0.00207
O28 0.00181 -0.00467 0.00234
O29 -0.00035 0.00103 -0.00111
O30 -0.00390 0.00178 0.00123
O31 0.00023 -0.00030 -0.00158
O32 -0.00219 -0.00160 0.00192
O33 -0.00588 0.00661 0.01183
O34 0.00050 0.00398 0.00011
O35 0.00217 -0.00217 -0.00417
O36 0.00178 -0.00236 0.00119
Se1 0.01150 -0.00212 -0.00255
Se2 -0.35792 0.06920 -0.00073
Se3 0.00565 -0.00294 -0.00133
Se4 -0.00261 -0.00568 -0.00113
Se5 -0.00210 0.00029 -0.00151
Se6 0.00222 -0.00091 -0.00181
Se7 -0.00055 0.00566 0.00126
Se8 -0.00036 0.00032 -0.00124
Se9 -0.00433 0.00359 0.00105
Se10 0.00013 -0.00232 -0.00664
Se11 0.00140 -0.00269 0.00208
Se12 0.00191 -0.00113 -0.00212
Sr1 -0.00267 0.00602 -0.00436
Sr2 -0.00197 -0.00051 0.00045
Sr3 0.00133 -0.00872 -0.00236
Sr4 0.00504 -0.00169 0.00695
Ba1 -0.00410 0.00482 0.00735
Ba2 -0.00429 -0.01082 0.00002
Ba3 0.00015 0.00024 -0.00089
Ba4 0.00339 0.00312 -0.00575
Ba5 0.00759 0.00431 0.00274
Ba6 -0.00036 -0.00038 -0.00017
Pb1 0.00048 0.00176 0.00012
Pb2 0.00148 -0.00095 0.00004

O6 moved by -0.00213 0.01485 0.00002
O1 -0.00192 0.00219 0.00067
O2 -0.00423 0.00071 -0.00530
O3 -0.03961 0.02231 -0.01427
O4 -0.00099 0.00441 -0.00076
O5 -0.00297 0.00228 -0.00017
O6 0.16995 -0.14509 -0.00666
O7 -0.00083 -0.00110 0.00038
O8 -0.00073 0.00708 0.00188
O9 -0.02089 0.00175 0.01704
O10 0.00371 0.00163 -0.00219
O11 0.00576 -0.00004 0.00020
O12 -0.00164 -0.00335 0.00047
O13 0.00035 0.00277 -0.00151
O14 0.00003 0.00094 -0.00010
O15 -0.00002 0.00151 -0.00096
O16 -0.00057 0.00083 0.00020
O17 0.00094 -0.00196 -0.00418
O18 -0.00239 0.00118 0.00177
O19 0.00031 0.00168 0.00203
O20 0.00082 -0.00067 -0.00183
O21 -0.00012 0.00076 0.00274
O22 -0.00010 -0.00038 0.00043
O23 0.00155 -0.00005 0.00034
O24 0.00013 0.00071 0.00082
O25 -0.00174 -0.00037 0.00044
O26 -0.00069 0.00133 0.00007
O27 0.00040 -0.00166 0.00098
O28 -0.00011 -0.00418 0.00090
O29 0.00009 0.00174 -0.00038
O30 -0.00180 0.00133 0.00120
O31 0.00024 0.00005 0.00042
O32 0.00047 -0.00005 -0.00182
O33 -0.00501 0.00077 0.00872
O34 -0.00081 0.00477 0.00127
O35 0.00287 -0.00264 -0.00161
O36 0.00191 -0.00267 0.00453
Se1 0.00050 0.00415 -0.00022
Se2 -0.11198 0.08875 -0.00055
Se3 0.00433 -0.00169 -0.00040
Se4 0.00123 -0.00718 -0.00247
Se5 -0.00121 -0.00111 -0.00173
Se6 0.00069 -0.00148 -0.00207
Se7 0.00022 0.00408 0.00151
Se8 -0.00054 -0.00313 0.00277
Se9 -0.00285 0.00638 -0.00210
Se10 -0.00046 -0.00085 -0.00529
Se11 0.00093 -0.00419 0.00163
Se12 0.00083 0.00140 -0.00011
Sr1 -0.00042 0.00815 -0.00202
Sr2 -0.00058 0.00011 0.00161
Sr3 0.00118 -0.00727 -0.00194
Sr4 0.00350 -0.00035 0.00546
Ba1 -0.00056 0.00870 0.00386
Ba2 0.00019 0.00806 0.00066
Ba3 0.00067 -0.00055 -0.00175
Ba4 0.00091 0.00302 -0.00215
Ba5 0.00132 0.00183 0.00050
Ba6 -0.00055 -0.00149 -0.00100
Pb1 0.00084 -0.00286 0.00011
Pb2 -0.00053 -0.00102 -0.00006

O6 moved by 0.00213 -0.01485 -0.00002
O1 -0.00081 -0.00248 0.00076
O2 0.00460 -0.00123 0.00401
O3 0.03941 -0.01634 0.01257
O4 0.00069 -0.00317 0.00021
O5 0.00236 0.00025 0.00225
O6 -0.17692 0.14180 0.00747
O7 0.00050 0.00228 0.00048
O8 0.00038 -0.00623 -0.00011
O9 0.02000 0.00006 -0.01252
O10 -0.00342 -0.00028 0.00121
O11 -0.00184 -0.00185 -0.00134
O12 0.00187 0.00237 0.00056
O13 -0.00239 -0.00145 0.00159
O14 -0.00079 0.00006 0.00030
O15 0.00024 -0.00105 -0.00075
O16 0.00053 -0.00324 0.00241
O17 0.00033 -0.00018 -0.00320
O18 0.00193 -0.00108 -0.00087
O19 -0.00122 -0.00125 -0.00117
O20 0.00028 0.00063 0.00105
O21 0.00031 -0.00092 0.00045
O22 -0.00039 0.00077 -0.00032
O23 0.00245 -0.00200 -0.00089
O24 -0.00017 -0.00019 -0.00008
O25 -0.00150 0.00218 0.00155
O26 -0.00009 -0.00144 0.00009
O27 0.00066 0.00216 -0.00131
O28 -0.00057 -0.00373 0.00381
O29 -0.00004 -0.00104 -0.00104
O30 0.00187 -0.00106 -0.00138
O31 -0.00075 -0.00028 -0.00239
O32 0.00041 -0.00060 0.00170
O33 0.00464 -0.00178 -0.00838
O34 -0.00093 -0.00359 -0.00116
O35 -0.00075 0.00205 -0.00035
O36 -0.00130 -0.00009 -0.00283
Se1 -0.00200 -0.00355 0.00012
Se2 0.11818 -0.09493 -0.00139
Se3 -0.00255 0.00157 -0.00395
Se4 0.00170 0.00649 -0.00135
Se5 -0.00201 0.00141 0.00105
Se6 -0.00215 0.00127 -0.00092
Se7 0.00117 0.00557 -0.00003
Se8 0.00143 0.00093 -0.00190
Se9 0.00263 -0.00279 0.00402
Se10 -0.00177 0.00003 0.00536
Se11 0.00124 0.00317 0.00048
Se12 0.00010 -0.00163 -0.00266
Sr1 0.00007 -0.00874 0.00209
Sr2 0.00002 -0.00006 -0.00092
Sr3 -0.00088 0.00638 0.00276
Sr4 -0.00291 -0.00013 -0.00385
Ba1 0.00170 -0.00633 -0.00341
Ba2 -0.00109 -0.00820 -0.00037
Ba3 0.00101 0.00253 0.00102
Ba4 -0.00201 -0.00458 0.00076
Ba5 -0.00040 -0.00082 0.00065
Ba6 -0.00093 0.00096 -0.00037
Pb1 0.00035 0.00473 0.00067
Pb2 -0.00053 -0.00134 -0.00025

O6 moved by -0.00062 -0.00454 0.01428
O1 -0.00080 -0.00255 0.00018
O2 0.00510 -0.00439 0.00165
O3 0.02893 -0.00952 -0.00339
O4 0.00054 -0.00064 -0.00080
O5 0.00049 0.00048 -0.00022
O6 0.00012 0.02864 -0.07914
O7 -0.00082 0.00029 -0.00230
O8 -0.00006 -0.00136 -0.00041
O9 -0.03095 0.01312 -0.00014
O10 -0.00254 -0.00131 -0.00052
O11 0.00138 -0.00099 -0.00380
O12 0.00160 0.00102 -0.00142
O13 -0.00108 0.00026 0.00026
O14 -0.00029 0.00015 0.00127
O15 0.00008 0.00069 -0.00096
O16 0.00080 -0.00313 0.00267
O17 -0.00002 -0.00136 0.00057
O18 -0.00112 0.00095 0.00140
O19 -0.00052 0.00198 0.00053
O20 0.00045 -0.00036 0.00119
O21 0.00017 0.00077 0.00299
O22 0.00093 -0.00239 0.00362
O23 0.00127 -0.00057 0.00032
O24 -0.00060 0.00175 0.00189
O25 -0.00155 0.00051 0.00233
O26 -0.00001 -0.00026 -0.00024
O27 0.00003 0.00056 0.00137
O28 0.00001 -0.00686 0.00584
O29 0.00011 -0.00014 -0.00081
O30 -0.00147 0.00087 0.00077
O31 0.00200 0.00210 0.00312
O32 -0.00126 -0.00152 0.00466
O33 -0.00345 0.00418 0.00289
O34 -0.00073 -0.00052 -0.00041
O35 0.00374 0.00027 -0.00118
O36 0.00128 0.00107 -0.00036
Se1 -0.00126 -0.00094 0.00409
Se2 0.00765 -0.02491 0.05370
Se3 -0.00275 0.00279 -0.00168
Se4 0.00088 0.00266 -0.00123
Se5 -0.00113 -0.00127 -0.00112
Se6 -0.00036 -0.00132 -0.00222
Se7 0.00099 0.00663 -0.00396
Se8 0.00035 0.00040 -0.00135
Se9 -0.00587 -0.00110 0.00189
Se10 -0.00005 -0.00194 -0.00261
Se11 0.00088 0.00036 0.00118
Se12 0.00079 0.00155 -0.00598
Sr1 -0.00114 -0.00361 0.00793
Sr2 0.00031 0.00108 -0.00248
Sr3 0.00024 -0.00163 0.00280
Sr4 -0.00145 0.00068 -0.00177
Ba1 0.00010 0.00118 0.00782
Ba2 -0.00084 -0.00288 0.00585
Ba3 0.00104 -0.00006 -0.00163
Ba4 0.00095 0.00022 -0.00287
Ba5 0.00063 -0.00035 0.00262
Ba6 -0.00076 -0.00017 -0.00183
Pb1 0.00049 0.00168 0.00220
Pb2 -0.00148 -0.00086 -0.00277

O6 moved by 0.00062 0.00454 -0.01428
O1 -0.00188 0.00222 0.00123
O2 -0.00473 0.00391 -0.00286
O3 -0.02988 0.01582 0.00100
O4 -0.00085 0.00188 0.00025
O5 -0.00106 0.00206 0.00235
O6 0.00274 -0.03067 0.08020
O7 0.00044 0.00089 0.00315
O8 -0.00026 0.00210 0.00216
O9 0.03007 -0.01185 0.00484
O10 0.00281 0.00268 -0.00044
O11 0.00257 -0.00095 0.00267
O12 -0.00140 -0.00200 0.00246
O13 -0.00101 0.00104 -0.00015
O14 -0.00045 0.00084 -0.00108
O15 0.00013 -0.00025 -0.00074
O16 -0.00083 0.00070 -0.00004
O17 0.00131 -0.00078 -0.00797
O18 0.00065 -0.00085 -0.00049
O19 -0.00038 -0.00158 0.00036
O20 0.00065 0.00032 -0.00193
O21 0.00001 -0.00093 0.00020
O22 -0.00146 0.00281 -0.00354
O23 0.00274 -0.00149 -0.00086
O24 0.00057 -0.00127 -0.00117
O25 -0.00171 0.00131 -0.00034
O26 -0.00079 0.00015 0.00039
O27 0.00102 -0.00002 -0.00170
O28 -0.00067 -0.00107 -0.00112
O29 -0.00007 0.00083 -0.00063
O30 0.00155 -0.00060 -0.00096
O31 -0.00245 -0.00227 -0.00502
O32 0.00209 0.00084 -0.00473
O33 0.00312 -0.00514 -0.00265
O34 -0.00099 0.00169 0.00047
O35 -0.00159 -0.00085 -0.00081
O36 -0.00068 -0.00378 0.00194
Se1 -0.00019 0.00156 -0.00419
Se2 -0.00989 0.01998 -0.05533
Se3 0.00451 -0.00290 -0.00273
Se4 0.00200 -0.00332 -0.00254
Se5 -0.00209 0.00161 0.00043
Se6 -0.00108 0.00113 -0.00077
Se7 0.00038 0.00305 0.00545
Se8 0.00058 -0.00260 0.00218
Se9 0.00554 0.00458 0.00019
Se10 -0.00217 0.00109 0.00272
Se11 0.00131 -0.00137 0.00094
Se12 0.00014 -0.00184 0.00319
Sr1 0.00031 0.00252 -0.00729
Sr2 -0.00086 -0.00103 0.00313
Sr3 0.00008 0.00075 -0.00202
Sr4 0.00206 -0.00114 0.00343
Ba1 0.00074 0.00082 -0.00810
Ba2 0.00003 0.00134 -0.00560
Ba3 0.00064 0.00204 0.00093
Ba4 -0.00206 -0.00178 0.00147
Ba5 0.00029 0.00134 -0.00145
Ba6 -0.00071 -0.00033 0.00049
Pb1 0.00068 0.00022 -0.00144
Pb2 0.00041 -0.00149 0.00245

O7 moved by 0.01500 0.00002 0.00001
O1 0.00075 -0.00214 0.00062
O2 0.00038 -0.00010 -0.00049
O3 0.00520 0.00342 0.00012
O4 -0.00085 0.00345 -0.00043
O5 -0.00044 0.00012 0.00117
O6 0.00719 -0.00095 0.00028
O7 -0.08402 0.00886 0.03650
O8 0.00086 0.00054 0.00056
O9 0.00011 0.00182 0.00454
O10 0.00001 -0.00027 0.00019
O11 0.00301 -0.02465 -0.04264
O12 -0.01032 -0.00512 -0.01164
O13 -0.00078 0.00080 0.00021
O14 0.00224 0.00088 -0.00139
O15 -0.00081 0.00082 -0.00066
O16 -0.00015 -0.00123 0.00096
O17 0.00097 -0.00130 -0.00364
O18 -0.00082 0.00037 0.00225
O19 0.00058 -0.00042 -0.00092
O20 0.00049 0.00006 0.00002
O21 -0.00032 -0.00006 0.00190
O22 -0.00075 -0.00045 0.00088
O23 0.00282 -0.00109 -0.00023
O24 0.00019 0.00044 0.00021
O25 -0.00363 0.00114 0.00021
O26 -0.00157 -0.00065 0.00031
O27 0.00049 0.00063 0.00109
O28 0.00218 -0.00549 0.00481
O29 -0.00046 0.00142 -0.00109
O30 -0.00191 0.00054 -0.00023
O31 0.00074 -0.00064 -0.00235
O32 -0.00111 -0.00156 0.00526
O33 0.00188 0.00539 0.00352
O34 -0.00017 0.00060 0.00020
O35 0.00576 -0.00427 -0.00520
O36 0.00110 -0.00200 0.00085
Se1 0.05991 0.01480 0.02185
Se2 -0.00440 -0.00304 -0.00548
Se3 0.00084 -0.00002 -0.00204
Se4 -0.00112 -0.00032 -0.00164
Se5 -0.00178 0.00022 0.00048
Se6 0.00130 -0.00068 -0.00283
Se7 -0.00085 0.00694 0.00016
Se8 0.00054 -0.00077 -0.00014
Se9 -0.00423 0.00317 0.00153
Se10 0.00055 -0.00172 -0.00250
Se11 0.00192 -0.00191 0.00160
Se12 0.00252 -0.00107 -0.00369
Sr1 0.00343 -0.00006 -0.00173
Sr2 -0.00105 -0.00015 -0.00005
Sr3 -0.00190 -0.00227 -0.00066
Sr4 0.01073 0.00393 -0.00198
Ba1 -0.00145 -0.00029 0.00124
Ba2 -0.00186 -0.00072 0.00047
Ba3 0.00002 0.00075 -0.00034
Ba4 0.00007 0.00009 -0.00130
Ba5 0.00629 -0.00144 0.00102
Ba6 -0.00005 0.00034 -0.00068
Pb1 0.00078 0.00634 0.00035
Pb2 0.00090 -0.00109 0.00055

O7 moved by -0.01500 -0.00002 -0.00001
O1 -0.00346 0.00178 0.00078
O2 0.00003 -0.00044 -0.00070
O3 -0.00674 0.00313 -0.00230
O4 0.00056 -0.00220 -0.00014
O5 -0.00013 0.00240 0.00092
O6 -0.00731 -0.00168 0.00074
O7 0.08284 -0.00743 -0.03856
O8 -0.00119 0.00018 0.00117
O9 -0.00134 -0.00027 -0.00003
O10 0.00023 0.00163 -0.00116
O11 0.00120 0.02218 0.04078
O12 0.01039 0.00394 0.01290
O13 -0.00130 0.00050 -0.00010
O14 -0.00299 0.00009 0.00161
O15 0.00102 -0.00036 -0.00103
O16 0.00011 -0.00123 0.00169
O17 0.00030 -0.00084 -0.00370
O18 0.00039 -0.00027 -0.00132
O19 -0.00151 0.00083 0.00179
O20 0.00061 -0.00009 -0.00077
O21 0.00050 -0.00009 0.00130
O22 0.00024 0.00082 -0.00075
O23 0.00119 -0.00097 -0.00031
O24 -0.00023 0.00005 0.00053
O25 0.00039 0.00068 0.00181
O26 0.00077 0.00053 -0.00016
O27 0.00056 -0.00009 -0.00141
O28 -0.00283 -0.00248 -0.00001
O29 0.00051 -0.00075 -0.00037
O30 0.00198 -0.00027 0.00005
O31 -0.00124 0.00044 0.00042
O32 0.00197 0.00089 -0.00533
O33 -0.00217 -0.00632 -0.00327
O34 -0.00156 0.00053 -0.00013
O35 -0.00368 0.00377 0.00333
O36 -0.00050 -0.00070 0.00076
Se1 -0.06142 -0.01329 -0.01946
Se2 0.00489 -0.00258 0.00404
Se3 0.00092 -0.00003 -0.00237
Se4 0.00402 -0.00026 -0.00214
Se5 -0.00143 0.00011 -0.00117
Se6 -0.00275 0.00046 -0.00020
Se7 0.00224 0.00277 0.00126
Se8 0.00037 -0.00143 0.00098
Se9 0.00399 0.00029 0.00043
Se10 -0.00277 0.00087 0.00259
Se11 0.00026 0.00091 0.00054
Se12 -0.00160 0.00083 0.00086
Sr1 -0.00237 -0.00060 0.00195
Sr2 0.00049 0.00019 0.00069
Sr3 0.00214 0.00145 0.00147
Sr4 -0.01046 -0.00473 0.00402
Ba1 0.00272 0.00255 -0.00083
Ba2 0.00108 -0.00080 -0.00023
Ba3 0.00166 0.00124 -0.00038
Ba4 -0.00128 -0.00167 -0.00011
Ba5 -0.00539 0.00238 0.00019
Ba6 -0.00141 -0.00084 -0.00068
Pb1 0.00043 -0.00446 0.00043
Pb2 -0.00197 -0.00127 -0.00091

O7 moved by -0.00213 0.01485 0.00002
O1 -0.00277 0.00068 0.00007
O2 0.00044 -0.00091 -0.00101
O3 -0.00046 0.00069 -0.00084
O4 0.00183 0.00913 -0.00010
O5 0.00068 0.00321 -0.00142
O6 -0.00219 -0.00324 -0.00039
O7 0.02014 -0.11417 -0.09329
O8 -0.00051 0.00100 0.00058
O9 0.00042 -0.00184 0.00062
O10 -0.00082 0.00262 -0.00296
O11 -0.01413 0.00342 0.01921
O12 -0.00224 -0.02196 -0.03043
O13 -0.00162 0.00199 0.00008
O14 0.00050 0.00090 -0.00070
O15 -0.00002 0.00138 0.00051
O16 0.00008 -0.00083 0.00145
O17 0.00032 -0.00158 -0.00378
O18 0.00012 0.00011 0.00250
O19 -0.00113 0.00124 0.00270
O20 0.00054 0.00003 -0.00050
O21 0.00012 0.00104 0.00334
O22 0.00006 0.00013 -0.00076
O23 0.00147 -0.00021 0.00064
O24 -0.00012 0.00040 0.00094
O25 -0.00081 -0.00014 0.00077
O26 -0.00380 0.00655 -0.00009
O27 0.00090 -0.00152 0.00154
O28 -0.00041 -0.00483 0.00220
O29 -0.00024 0.00141 -0.00149
O30 0.00021 0.00151 0.00230
O31 -0.00087 0.00087 0.00112
O32 -0.00054 -0.00122 -0.00541
O33 0.00517 0.00367 0.00454
O34 -0.00069 0.00233 -0.00038
O35 -0.00469 0.00059 0.00364
O36 -0.00126 -0.00019 0.00141
Se1 -0.00167 0.09896 0.10647
Se2 0.00141 0.00320 0.00197
Se3 0.00062 0.00048 -0.00060
Se4 0.00221 -0.00169 -0.00122
Se5 -0.00126 -0.00080 -0.00251
Se6 -0.00010 -0.00080 -0.00467
Se7 0.00011 0.00533 0.00086
Se8 0.00063 -0.00415 0.00150
Se9 0.00292 0.00106 -0.00020
Se10 -0.00140 -0.00082 -0.00437
Se11 0.00494 -0.00635 0.00388
Se12 -0.00079 0.00154 -0.00014
Sr1 -0.00398 0.00761 0.00060
Sr2 -0.00019 0.00043 -0.00035
Sr3 -0.00223 -0.00202 -0.00061
Sr4 0.00397 0.00973 -0.00306
Ba1 0.00170 0.00395 -0.00121
Ba2 -0.00077 -0.00248 0.00121
Ba3 0.00032 -0.00060 -0.00120
Ba4 -0.00028 0.00061 0.00016
Ba5 -0.00133 0.00467 0.00037
Ba6 -0.00023 -0.00227 -0.00076
Pb1 0.00235 -0.00647 0.00021
Pb2 -0.00068 -0.00139 -0.00296

O7 moved by 0.00213 -0.01485 -0.00002
O1 0.00005 -0.00098 0.00134
O2 0.00000 0.00036 -0.00019
O3 -0.00095 0.00586 -0.00129
O4 -0.00220 -0.00802 -0.00051
O5 -0.00122 -0.00065 0.00347
O6 0.00212 0.00057 0.00146
O7 -0.02012 0.11287 0.09589
O8 0.00017 -0.00027 0.00117
O9 -0.00169 0.00342 0.00396
O10 0.00103 -0.00125 0.00195
O11 0.01813 -0.00522 -0.02077
O12 0.00264 0.02102 0.03132
O13 -0.00047 -0.00068 0.00002
O14 -0.00125 0.00011 0.00090
O15 0.00024 -0.00092 -0.00220
O16 -0.00011 -0.00162 0.00118
O17 0.00095 -0.00056 -0.00360
O18 -0.00055 -0.00001 -0.00159
O19 0.00021 -0.00082 -0.00182
O20 0.00056 -0.00008 -0.00027
O21 0.00006 -0.00119 -0.00013
O22 -0.00056 0.00026 0.00087
O23 0.00253 -0.00185 -0.00118
O24 0.00009 0.00010 -0.00020
O25 -0.00242 0.00194 0.00123
O26 0.00299 -0.00653 0.00024
O27 0.00016 0.00201 -0.00187
O28 -0.00028 -0.00309 0.00251
O29 0.00028 -0.00070 0.00009
O30 -0.00009 -0.00124 -0.00244
O31 0.00037 -0.00106 -0.00305
O32 0.00142 0.00057 0.00531
O33 -0.00538 -0.00465 -0.00428
O34 -0.00104 -0.00117 0.00044
O35 0.00673 -0.00116 -0.00551
O36 0.00180 -0.00255 0.00023
Se1 0.00013 -0.09730 -0.10790
Se2 -0.00087 -0.00879 -0.00355
Se3 0.00111 -0.00054 -0.00376
Se4 0.00072 0.00105 -0.00256
Se5 -0.00195 0.00112 0.00181
Se6 -0.00136 0.00059 0.00164
Se7 0.00127 0.00433 0.00062
Se8 0.00029 0.00191 -0.00063
Se9 -0.00313 0.00246 0.00215
Se10 -0.00087 0.00001 0.00444
Se11 -0.00271 0.00533 -0.00181
Se12 0.00171 -0.00177 -0.00264
Sr1 0.00385 -0.00809 -0.00064
Sr2 -0.00037 -0.00038 0.00100
Sr3 0.00250 0.00119 0.00142
Sr4 -0.00358 -0.01018 0.00486
Ba1 -0.00047 -0.00168 0.00160
Ba2 -0.00001 0.00099 -0.00097
Ba3 0.00136 0.00257 0.00047
Ba4 -0.00089 -0.00219 -0.00154
Ba5 0.00190 -0.00253 0.00072
Ba6 -0.00126 0.00173 -0.00062
Pb1 -0.00117 0.00827 0.00059
Pb2 -0.00039 -0.00096 0.00260

O7 moved by -0.00062 -0.00454 0.01428
O1 -0.00165 -0.00127 -0.00163
O2 -0.00082 -0.00166 0.00038
O3 -0.00285 0.00607 -0.00609
O4 -0.00022 -0.00064 -0.00540
O5 -0.00085 0.00174 0.00079
O6 -0.00087 -0.00094 -0.00197
O7 0.03640 -0.04624 -0.35697
O8 -0.00115 -0.00014 -0.00141
O9 0.00074 -0.00002 -0.00056
O10 0.00079 -0.00052 -0.00073
O11 -0.02288 0.01333 -0.00239
O12 -0.00428 -0.01590 0.04150
O13 -0.00068 0.00077 0.00009
O14 -0.00272 -0.00163 0.00446
O15 -0.00003 0.00182 0.00071
O16 -0.00064 -0.00304 0.00351
O17 0.00093 -0.00098 0.00008
O18 0.00018 0.00130 0.00378
O19 -0.00130 0.00185 0.00316
O20 0.00062 -0.00045 0.00131
O21 0.00026 0.00167 0.00526
O22 -0.00179 -0.00460 0.00677
O23 0.00117 -0.00032 0.00095
O24 -0.00037 -0.00038 0.00206
O25 -0.00251 0.00174 0.00529
O26 0.00138 -0.00082 -0.00123
O27 0.00162 0.00239 0.00147
O28 -0.00109 -0.00530 0.00459
O29 0.00012 -0.00317 -0.00251
O30 -0.00102 0.00114 0.00002
O31 -0.00121 0.00144 0.00188
O32 0.00596 -0.00444 0.01664
O33 0.00143 0.00275 -0.00157
O34 -0.00092 0.00073 -0.00048
O35 -0.00750 0.00686 0.00259
O36 0.00034 0.00120 -0.00069
Se1 0.00020 0.06700 0.29484
Se2 0.00105 -0.00684 0.00612
Se3 0.00280 0.00393 -0.00448
Se4 0.00197 0.00053 0.00020
Se5 -0.00081 -0.00018 -0.00339
Se6 0.00022 -0.00233 -0.00680
Se7 0.00200 0.00553 -0.00330
Se8 -0.00012 -0.00078 -0.00068
Se9 0.00418 -0.00251 0.00146
Se10 -0.00132 -0.00381 -0.00076
Se11 0.00016 0.00211 0.00310
Se12 0.00237 0.00135 -0.01316
Sr1 -0.00817 -0.00027 0.00672
Sr2 -0.00018 -0.00038 -0.00226
Sr3 -0.00221 -0.00297 0.00129
Sr4 -0.00093 -0.00215 0.00527
Ba1 0.00708 0.00281 -0.00557
Ba2 0.00039 -0.00047 0.00247
Ba3 0.00053 0.00109 -0.00257
Ba4 -0.00524 0.00184 -0.00844
Ba5 0.00114 -0.00875 0.00997
Ba6 -0.00132 0.00213 -0.00161
Pb1 0.00231 -0.00720 0.00300
Pb2 -0.00072 -0.00400 -0.00510

O7 moved by 0.00062 0.00454 -0.01428
O1 -0.00106 0.00096 0.00305
O2 0.00127 0.00114 -0.00156
O3 0.00149 0.00051 0.00394
O4 -0.00008 0.00193 0.00483
O5 0.00028 0.00079 0.00137
O6 0.00088 -0.00169 0.00307
O7 -0.03776 0.05696 0.38120
O8 0.00082 0.00086 0.00316
O9 -0.00199 0.00164 0.00521
O10 -0.00057 0.00186 -0.00020
O11 0.02705 -0.01545 0.00145
O12 0.00469 0.01527 -0.04228
O13 -0.00140 0.00053 0.00002
O14 0.00192 0.00260 -0.00424
O15 0.00025 -0.00140 -0.00240
O16 0.00062 0.00062 -0.00087
O17 0.00032 -0.00114 -0.00746
O18 -0.00062 -0.00123 -0.00290
O19 0.00038 -0.00144 -0.00229
O20 0.00047 0.00043 -0.00205
O21 -0.00008 -0.00184 -0.00209
O22 0.00129 0.00498 -0.00667
O23 0.00284 -0.00174 -0.00149
O24 0.00034 0.00087 -0.00133
O25 -0.00074 0.00009 -0.00328
O26 -0.00216 0.00067 0.00137
O27 -0.00054 -0.00183 -0.00182
O28 0.00038 -0.00259 0.00011
O29 -0.00008 0.00381 0.00103
O30 0.00112 -0.00087 -0.00023
O31 0.00070 -0.00164 -0.00383
O32 -0.00497 0.00370 -0.01658
O33 -0.00176 -0.00381 0.00170
O34 -0.00081 0.00041 0.00054
O35 0.00955 -0.00736 -0.00454
O36 0.00025 -0.00392 0.00228
Se1 -0.00028 -0.07554 -0.31776
Se2 -0.00063 0.00118 -0.00778
Se3 -0.00109 -0.00408 0.00004
Se4 0.00095 -0.00115 -0.00397
Se5 -0.00241 0.00051 0.00270
Se6 -0.00169 0.00217 0.00383
Se7 -0.00058 0.00411 0.00479
Se8 0.00104 -0.00141 0.00149
Se9 -0.00442 0.00600 0.00055
Se10 -0.00094 0.00295 0.00093
Se11 0.00202 -0.00312 -0.00092
Se12 -0.00143 -0.00162 0.01038
Sr1 0.00807 -0.00033 -0.00673
Sr2 -0.00038 0.00042 0.00292
Sr3 0.00251 0.00215 -0.00052
Sr4 0.00070 0.00107 -0.00291
Ba1 -0.00596 -0.00053 0.00596
Ba2 -0.00118 -0.00100 -0.00226
Ba3 0.00116 0.00092 0.00187
Ba4 0.00418 -0.00344 0.00709
Ba5 -0.00031 0.00990 -0.00875
Ba6 -0.00017 -0.00262 0.00027
Pb1 -0.00112 0.00911 -0.00224
Pb2 -0.00034 0.00162 0.00479

O8 moved by 0.01500 0.00002 0.00001
O1 -0.00384 -0.01994 -0.03952
O2 -0.00159 -0.00002 -0.00101
O3 -0.00112 0.00649 -0.00136
O4 0.00841 0.00111 0.00013
O5 0.00026 0.00522 0.00344
O6 -0.00095 -0.00200 0.00038
O7 0.00087 0.00039 -0.00061
O8 -0.07834 0.00873 0.04605
O9 -0.00094 0.00178 0.00156
O10 0.00138 0.00058 -0.00063
O11 0.00386 -0.00609 -0.00143
O12 0.00091 -0.00100 0.00083
O13 0.00505 -0.00347 -0.00418
O14 -0.00087 0.00090 0.00249
O15 0.00574 -0.00442 0.00714
O16 -0.00052 -0.00077 0.00220
O17 0.00020 -0.00099 -0.00312
O18 0.00353 -0.00063 -0.00078
O19 -0.00246 -0.00015 0.00477
O20 0.00194 -0.00034 -0.00164
O21 0.00016 -0.00045 0.00325
O22 -0.00015 0.00011 0.00005
O23 0.00007 -0.00081 -0.00108
O24 -0.00051 -0.00033 0.00120
O25 -0.00089 0.00096 0.00109
O26 0.00726 0.00131 -0.00186
O27 0.00032 0.00009 -0.00008
O28 -0.00130 -0.00350 0.00261
O29 0.00117 0.00122 0.00134
O30 -0.00016 0.00032 0.00015
O31 -0.00003 0.00005 -0.00035
O32 0.00143 -0.00082 -0.00119
O33 -0.00060 -0.00101 0.00064
O34 -0.01147 -0.00484 -0.01130
O35 0.00153 -0.00011 -0.00056
O36 0.00040 -0.00232 0.00160
Se1 -0.00481 0.00160 0.00066
Se2 0.00068 -0.00430 0.00015
Se3 0.00271 -0.00112 -0.00400
Se4 0.06485 0.01110 0.01066
Se5 0.00051 -0.00093 -0.00264
Se6 -0.00168 0.00574 -0.00444
Se7 0.00310 0.00410 -0.00095
Se8 -0.00497 -0.00032 0.00095
Se9 -0.00022 0.00212 0.00015
Se10 -0.00081 -0.00029 -0.00049
Se11 -0.00495 -0.00114 -0.00265
Se12 0.00034 0.00008 -0.00090
Sr1 0.00086 0.00261 0.00032
Sr2 0.00060 0.00002 0.00068
Sr3 0.00837 0.00314 -0.00150
Sr4 -0.00223 -0.00228 -0.00021
Ba1 0.00170 0.00203 0.00016
Ba2 0.00452 -0.00058 0.00070
Ba3 0.00079 0.00210 -0.00176
Ba4 -0.00154 -0.00078 -0.00081
Ba5 -0.00069 0.00053 0.00103
Ba6 -0.00210 -0.00146 -0.00010
Pb1 -0.00257 0.00480 -0.00415
Pb2 -0.00124 -0.00205 -0.00111

O8 moved by -0.01500 -0.00002 -0.00001
O1 0.00093 0.02013 0.04171
O2 0.00205 -0.00052 -0.00018
O3 -0.00034 0.00001 -0.00073
O4 -0.00861 0.00011 -0.00059
O5 -0.00081 -0.00273 -0.00135
O6 0.00091 -0.00063 0.00070
O7 -0.00118 0.00079 0.00150
O8 0.07854 -0.00838 -0.04172
O9 -0.00035 -0.00016 0.00307
O10 -0.00118 0.00074 -0.00032
O11 0.00011 0.00423 0.00033
O12 -0.00065 0.00006 0.00019
O13 -0.00712 0.00471 0.00423
O14 0.00011 0.00008 -0.00235
O15 -0.00561 0.00495 -0.00903
O16 0.00050 -0.00170 0.00042
O17 0.00107 -0.00116 -0.00430
O18 -0.00398 0.00075 0.00163
O19 0.00156 0.00057 -0.00396
O20 -0.00085 0.00029 0.00085
O21 0.00003 0.00030 -0.00015
O22 -0.00034 0.00030 0.00003
O23 0.00393 -0.00126 0.00050
O24 0.00049 0.00086 -0.00052
O25 -0.00234 0.00085 0.00089
O26 -0.00796 -0.00144 0.00210
O27 0.00075 0.00045 -0.00028
O28 0.00062 -0.00444 0.00210
O29 -0.00119 -0.00048 -0.00269
O30 0.00028 -0.00004 -0.00034
O31 -0.00048 -0.00025 -0.00161
O32 -0.00055 0.00016 0.00106
O33 0.00032 0.00003 -0.00041
O34 0.00993 0.00623 0.01110
O35 0.00057 -0.00046 -0.00138
O36 0.00016 -0.00041 0.00002
Se1 0.00331 -0.00105 -0.00075
Se2 -0.00016 -0.00133 -0.00178
Se3 -0.00100 0.00105 -0.00039
Se4 -0.06197 -0.01249 -0.01668
Se5 -0.00372 0.00123 0.00203
Se6 0.00020 -0.00603 0.00155
Se7 -0.00174 0.00559 0.00248
Se8 0.00591 -0.00183 -0.00009
Se9 0.00000 0.00138 0.00184
Se10 -0.00146 -0.00058 0.00061
Se11 0.00718 0.00015 0.00458
Se12 0.00058 -0.00034 -0.00185
Sr1 -0.00108 -0.00313 -0.00046
Sr2 -0.00116 0.00004 0.00001
Sr3 -0.00774 -0.00361 0.00184
Sr4 0.00288 0.00185 0.00179
Ba1 -0.00054 0.00021 0.00028
Ba2 -0.00532 -0.00093 -0.00055
Ba3 0.00098 -0.00014 0.00114
Ba4 0.00043 -0.00083 -0.00051
Ba5 0.00155 0.00043 0.00008
Ba6 0.00053 0.00093 -0.00122
Pb1 0.00281 -0.00285 0.00472
Pb2 0.00016 -0.00028 0.00084

O8 moved by -0.00213 0.01485 0.00002
O1 -0.01607 0.00232 0.01990
O2 0.00077 0.00098 0.00157
O3 0.00130 0.01155 -0.00064
O4 -0.00006 -0.00181 0.00007
O5 0.00464 0.00368 0.00521
O6 -0.00344 0.00486 0.00056
O7 -0.00012 0.00126 0.00028
O8 0.01951 -0.10512 -0.08859
O9 -0.00089 0.00187 0.00159
O10 -0.00152 0.00159 0.00017
O11 0.00115 -0.00106 -0.00116
O12 0.00039 0.00086 0.00030
O13 -0.00747 0.00150 0.00422
O14 -0.00012 0.00062 0.00207
O15 -0.00058 0.00052 -0.00239
O16 0.00053 -0.00323 0.00262
O17 0.00063 -0.00008 -0.00210
O18 0.00022 0.00074 -0.00035
O19 -0.00155 -0.00078 -0.00450
O20 -0.00040 0.00085 0.00175
O21 -0.00017 -0.00051 0.00106
O22 -0.00033 0.00040 0.00054
O23 0.00269 -0.00195 -0.00045
O24 0.00029 0.00023 -0.00037
O25 -0.00214 0.00165 0.00174
O26 -0.00313 -0.00201 -0.00006
O27 0.00054 0.00090 -0.00051
O28 -0.00039 -0.00293 0.00352
O29 0.00087 -0.00206 -0.00213
O30 0.00037 -0.00047 -0.00051
O31 -0.00013 0.00006 -0.00137
O32 -0.00024 0.00063 0.00196
O33 0.00096 0.00074 -0.00243
O34 -0.00320 -0.01939 -0.03095
O35 0.00053 0.00097 -0.00093
O36 -0.00066 0.00047 -0.00155
Se1 -0.00047 -0.00102 0.00032
Se2 0.00393 -0.00865 0.00200
Se3 0.00048 0.00016 -0.00611
Se4 -0.00089 0.09116 0.09924
Se5 -0.00298 0.00161 0.00101
Se6 -0.00143 -0.00072 -0.00073
Se7 0.00131 0.00417 -0.00209
Se8 0.00410 -0.00170 -0.00079
Se9 0.00006 -0.00109 0.00222
Se10 -0.00155 -0.00009 0.00213
Se11 0.00273 0.00515 0.00350
Se12 0.00082 -0.00100 -0.00319
Sr1 0.00104 -0.00513 -0.00021
Sr2 -0.00021 -0.00036 -0.00159
Sr3 0.00446 0.00915 -0.00410
Sr4 -0.00191 -0.00169 -0.00005
Ba1 0.00109 -0.00074 -0.00001
Ba2 -0.00200 0.00197 -0.00035
Ba3 0.00142 0.00229 0.00074
Ba4 -0.00102 -0.00230 -0.00147
Ba5 0.00001 -0.00085 0.00139
Ba6 0.00002 0.00238 -0.00189
Pb1 -0.00136 0.01007 0.00271
Pb2 -0.00045 -0.00063 -0.00079

O8 moved by 0.00213 -0.01485 -0.00002
O1 0.01331 -0.00275 -0.01800
O2 -0.00036 -0.00152 -0.00281
O3 -0.00266 -0.00489 -0.00141
O4 -0.00026 0.00303 -0.00062
O5 -0.00529 -0.00117 -0.00314
O6 0.00343 -0.00762 0.00052
O7 -0.00018 -0.00011 0.00059
O8 -0.02013 0.10833 0.08893
O9 -0.00038 -0.00029 0.00297
O10 0.00178 -0.00022 -0.00116
O11 0.00281 -0.00092 0.00002
O12 -0.00013 -0.00184 0.00073
O13 0.00547 -0.00020 -0.00417
O14 -0.00063 0.00037 -0.00190
O15 0.00084 -0.00009 0.00074
O16 -0.00057 0.00081 -0.00001
O17 0.00063 -0.00207 -0.00531
O18 -0.00065 -0.00067 0.00123
O19 0.00061 0.00119 0.00533
O20 0.00151 -0.00089 -0.00253
O21 0.00035 0.00035 0.00212
O22 -0.00017 0.00000 -0.00045
O23 0.00131 -0.00010 -0.00010
O24 -0.00032 0.00028 0.00109
O25 -0.00109 0.00016 0.00025
O26 0.00237 0.00193 0.00022
O27 0.00052 -0.00038 0.00018
O28 -0.00029 -0.00501 0.00119
O29 -0.00083 0.00277 0.00072
O30 -0.00028 0.00076 0.00033
O31 -0.00036 -0.00026 -0.00057
O32 0.00112 -0.00129 -0.00209
O33 -0.00127 -0.00174 0.00271
O34 0.00132 0.02053 0.03118
O35 0.00159 -0.00154 -0.00099
O36 0.00126 -0.00321 0.00321
Se1 -0.00108 0.00166 -0.00041
Se2 -0.00346 0.00304 -0.00355
Se3 0.00127 -0.00027 0.00176
Se4 0.00379 -0.09287 -0.10208
Se5 -0.00024 -0.00132 -0.00169
Se6 -0.00003 0.00056 -0.00227
Se7 0.00006 0.00552 0.00362
Se8 -0.00321 -0.00052 0.00166
Se9 -0.00028 0.00462 -0.00028
Se10 -0.00069 -0.00077 -0.00207
Se11 -0.00056 -0.00620 -0.00140
Se12 0.00010 0.00075 0.00044
Sr1 -0.00122 0.00464 0.00006
Sr2 -0.00034 0.00041 0.00229
Sr3 -0.00402 -0.00997 0.00473
Sr4 0.00251 0.00128 0.00164
Ba1 0.00011 0.00301 0.00047
Ba2 0.00151 -0.00461 0.00062
Ba3 0.00030 -0.00032 -0.00141
Ba4 -0.00011 0.00070 0.00015
Ba5 0.00086 0.00179 -0.00027
Ba6 -0.00154 -0.00291 0.00058
Pb1 0.00251 -0.00820 -0.00205
Pb2 -0.00063 -0.00173 0.00048

O8 moved by -0.00062 -0.00454 0.01428
O1 -0.02840 0.01334 -0.00308
O2 -0.00061 0.00056 -0.00053
O3 -0.00044 0.00283 -0.00625
O4 -0.00060 0.00328 -0.00586
O5 0.00082 0.00385 0.00004
O6 0.00107 -0.00219 -0.00044
O7 -0.00053 0.00007 -0.00182
O8 0.04313 -0.05140 -0.37113
O9 -0.00049 -0.00251 0.00058
O10 0.00032 0.00342 -0.00192
O11 0.00165 -0.00361 -0.00267
O12 0.00016 -0.00083 0.00032
O13 -0.00955 0.00759 0.00275
O14 0.00015 0.00184 0.00380
O15 -0.00072 -0.00182 0.00331
O16 0.00107 -0.00015 0.00262
O17 0.00086 0.00048 0.00006
O18 -0.00201 -0.00239 0.00485
O19 0.00635 -0.00239 0.01551
O20 -0.00068 0.00158 0.00314
O21 0.00032 -0.00005 0.00585
O22 -0.00071 -0.00053 0.00176
O23 0.00170 -0.00096 0.00381
O24 -0.00141 -0.00433 0.00668
O25 -0.00268 0.00191 0.00211
O26 0.00023 0.00148 -0.00392
O27 -0.00026 -0.00129 0.00121
O28 -0.00022 -0.00240 0.00389
O29 0.00169 -0.00053 -0.00389
O30 -0.00138 -0.00137 0.00086
O31 0.00030 -0.00047 0.00022
O32 -0.00076 0.00123 0.00279
O33 -0.00058 -0.00110 -0.00060
O34 -0.00534 -0.01716 0.04291
O35 0.00172 -0.00013 -0.00067
O36 0.00109 -0.00262 0.00053
Se1 -0.00118 0.00193 0.00178
Se2 -0.00043 -0.00061 0.00148
Se3 0.00084 -0.00231 -0.00334
Se4 0.00170 0.06865 0.30605
Se5 -0.00025 0.00152 -0.01090
Se6 0.00078 0.00168 -0.00625
Se7 0.00180 0.00255 -0.00471
Se8 0.00457 -0.00579 0.00031
Se9 -0.00084 0.00233 0.00027
Se10 0.00073 0.00346 -0.00133
Se11 0.00040 -0.00469 0.00831
Se12 0.00162 -0.00046 -0.00437
Sr1 0.00087 -0.00538 0.00213
Sr2 -0.00040 -0.00233 -0.00328
Sr3 -0.00188 -0.00245 0.00501
Sr4 -0.00251 -0.00297 0.00199
Ba1 0.00030 0.00356 -0.00104
Ba2 -0.00011 -0.00866 0.00948
Ba3 -0.00424 0.00369 -0.00840
Ba4 -0.00106 -0.00062 -0.00306
Ba5 0.00125 0.00084 0.00281
Ba6 0.00632 0.00159 -0.00635
Pb1 -0.01335 0.00288 0.01006
Pb2 -0.00023 -0.00164 -0.00346

O8 moved by 0.00062 0.00454 -0.01428
O1 0.02544 -0.01347 0.00432
O2 0.00104 -0.00109 -0.00064
O3 -0.00099 0.00365 0.00414
O4 0.00021 -0.00208 0.00532
O5 -0.00136 -0.00129 0.00214
O6 -0.00112 -0.00041 0.00152
O7 0.00023 0.00110 0.00269
O8 -0.04245 0.04309 0.34968
O9 -0.00079 0.00415 0.00405
O10 -0.00010 -0.00208 0.00099
O11 0.00230 0.00165 0.00152
O12 0.00010 -0.00013 0.00072
O13 0.00753 -0.00634 -0.00261
O14 -0.00089 -0.00083 -0.00360
O15 0.00101 0.00220 -0.00494
O16 -0.00112 -0.00233 0.00003
O17 0.00041 -0.00260 -0.00743
O18 0.00163 0.00249 -0.00399
O19 -0.00741 0.00291 -0.01486
O20 0.00178 -0.00161 -0.00389
O21 -0.00013 -0.00012 -0.00266
O22 0.00021 0.00094 -0.00166
O23 0.00231 -0.00112 -0.00437
O24 0.00138 0.00485 -0.00596
O25 -0.00056 -0.00009 -0.00011
O26 -0.00110 -0.00160 0.00407
O27 0.00130 0.00179 -0.00155
O28 -0.00046 -0.00550 0.00083
O29 -0.00168 0.00120 0.00240
O30 0.00146 0.00162 -0.00106
O31 -0.00079 0.00025 -0.00219
O32 0.00163 -0.00188 -0.00290
O33 0.00029 0.00010 0.00077
O34 0.00345 0.01794 -0.04106
O35 0.00039 -0.00043 -0.00127
O36 -0.00051 -0.00009 0.00105
Se1 -0.00036 -0.00130 -0.00188
Se2 0.00096 -0.00502 -0.00315
Se3 0.00091 0.00225 -0.00110
Se4 -0.00018 -0.06066 -0.28707
Se5 -0.00297 -0.00118 0.01023
Se6 -0.00227 -0.00180 0.00323
Se7 -0.00042 0.00708 0.00617
Se8 -0.00364 0.00358 0.00050
Se9 0.00061 0.00117 0.00173
Se10 -0.00295 -0.00423 0.00148
Se11 0.00190 0.00368 -0.00613
Se12 -0.00069 0.00020 0.00160
Sr1 -0.00106 0.00483 -0.00224
Sr2 -0.00016 0.00240 0.00394
Sr3 0.00298 0.00227 -0.00499
Sr4 0.00308 0.00253 -0.00037
Ba1 0.00089 -0.00134 0.00145
Ba2 -0.00066 0.00698 -0.00931
Ba3 0.00585 -0.00170 0.00768
Ba4 -0.00007 -0.00101 0.00171
Ba5 -0.00038 0.00008 -0.00166
Ba6 -0.00773 -0.00213 0.00502
Pb1 0.01450 -0.00086 -0.00945
Pb2 -0.00083 -0.00069 0.00313

O9 moved by 0.01500 0.00002 0.00001
O1 -0.00134 -0.00001 0.00079
O2 0.00224 -0.00276 -0.00048
O3 -0.01149 -0.00166 -0.00873
O4 -0.00016 -0.00051 0.00042
O5 0.00052 0.00118 0.00050
O6 -0.00360 -0.02220 -0.03802
O7 0.00055 0.00178 0.00231
O8 -0.00045 0.00007 0.00093
O9 -0.08073 0.01309 0.03225
O10 -0.00066 0.00207 -0.00066
O11 0.00941 -0.00057 -0.00068
O12 0.00500 0.00031 0.00033
O13 -0.00164 0.00014 0.00003
O14 -0.00210 0.00056 -0.00068
O15 0.00110 -0.00037 -0.00069
O16 0.00077 -0.00123 0.00158
O17 -0.00126 -0.00187 -0.00078
O18 0.00532 -0.00400 -0.00428
O19 0.00183 0.00592 0.00348
O20 0.00028 0.00101 -0.00057
O21 0.00125 -0.00062 0.00039
O22 0.00252 -0.00161 0.00281
O23 0.00012 -0.00053 -0.00046
O24 -0.00036 0.00102 0.00178
O25 0.00094 0.00127 -0.00044
O26 0.00009 0.00016 0.00008
O27 0.00069 0.00041 -0.00032
O28 -0.00071 -0.00429 0.00295
O29 0.00008 0.00038 -0.00028
O30 0.00096 0.00007 -0.00002
O31 -0.00069 -0.00017 -0.00079
O32 0.00078 -0.00059 0.00018
O33 0.00108 -0.00126 -0.00127
O34 -0.00102 0.00034 -0.00004
O35 0.00048 0.00001 0.00071
O36 -0.00047 -0.00107 0.00112
Se1 -0.00497 -0.00196 -0.00385
Se2 0.06043 0.01099 0.02036
Se3 -0.00172 0.00062 -0.00178
Se4 0.00183 -0.00011 -0.00181
Se5 0.00000 -0.00132 -0.00252
Se6 -0.00520 0.00146 -0.00102
Se7 0.00227 0.00414 -0.00113
Se8 0.00066 -0.00202 0.00045
Se9 0.00202 0.00146 -0.00018
Se10 -0.00139 -0.00026 0.00082
Se11 0.00088 -0.00001 0.00042
Se12 -0.00101 0.00223 -0.00215
Sr1 -0.00197 -0.00203 0.00124
Sr2 0.00042 0.00036 0.00024
Sr3 0.00621 -0.00278 0.00084
Sr4 0.00064 0.00048 0.00016
Ba1 0.00759 0.00027 0.00012
Ba2 0.00033 0.00215 0.00035
Ba3 0.00197 0.00121 -0.00007
Ba4 0.00756 0.00294 -0.00347
Ba5 -0.00163 -0.00122 -0.00030
Ba6 -0.00145 -0.00042 -0.00124
Pb1 -0.00136 0.00086 0.00137
Pb2 -0.00143 -0.00154 -0.00029

O9 moved by -0.01500 -0.00002 -0.00001
O1 -0.00133 -0.00030 0.00063
O2 -0.00181 0.00228 -0.00070
O3 0.01016 0.00844 0.00631
O4 -0.00017 0.00172 -0.00095
O5 -0.00108 0.00136 0.00164
O6 0.00337 0.02001 0.03976
O7 -0.00091 -0.00056 -0.00136
O8 0.00014 0.00067 0.00084
O9 0.08043 -0.01157 -0.02494
O10 0.00087 -0.00075 -0.00027
O11 -0.00537 -0.00139 -0.00040
O12 -0.00470 -0.00127 0.00075
O13 -0.00044 0.00116 0.00009
O14 0.00134 0.00044 0.00084
O15 -0.00089 0.00078 -0.00100
O16 -0.00080 -0.00120 0.00105
O17 0.00254 -0.00025 -0.00666
O18 -0.00573 0.00403 0.00510
O19 -0.00274 -0.00558 -0.00264
O20 0.00081 -0.00103 -0.00017
O21 -0.00107 0.00044 0.00276
O22 -0.00305 0.00206 -0.00280
O23 0.00390 -0.00155 -0.00008
O24 0.00033 -0.00054 -0.00107
O25 -0.00419 0.00057 0.00240
O26 -0.00089 -0.00027 0.00007
O27 0.00037 0.00012 -0.00003
O28 0.00004 -0.00359 0.00172
O29 -0.00004 0.00031 -0.00116
O30 -0.00087 0.00019 -0.00017
O31 0.00019 -0.00005 -0.00120
O32 0.00010 -0.00005 -0.00033
O33 -0.00136 0.00025 0.00147
O34 -0.00070 0.00083 0.00010
O35 0.00163 -0.00059 -0.00269
O36 0.00105 -0.00167 0.00049
Se1 0.00349 0.00254 0.00361
Se2 -0.05992 -0.01754 -0.02418
Se3 0.00347 -0.00076 -0.00262
Se4 0.00104 -0.00057 -0.00197
Se5 -0.00323 0.00167 0.00185
Se6 0.00376 -0.00161 -0.00195
Se7 -0.00088 0.00550 0.00268
Se8 0.00027 -0.00017 0.00037
Se9 -0.00227 0.00207 0.00220
Se10 -0.00086 -0.00057 -0.00069
Se11 0.00132 -0.00099 0.00169
Se12 0.00192 -0.00255 -0.00057
Sr1 0.00170 0.00145 -0.00134
Sr2 -0.00099 -0.00032 0.00043
Sr3 -0.00594 0.00193 -0.00011
Sr4 0.00001 -0.00096 0.00150
Ba1 -0.00755 0.00216 -0.00010
Ba2 -0.00114 -0.00360 -0.00014
Ba3 -0.00028 0.00079 -0.00060
Ba4 -0.00850 -0.00431 0.00183
Ba5 0.00256 0.00218 0.00142
Ba6 -0.00004 -0.00009 -0.00009
Pb1 0.00252 0.00109 -0.00063
Pb2 0.00038 -0.00081 0.00000

O9 moved by -0.00213 0.01485 0.00002
O1 -0.00128 -0.00092 0.00003
O2 -0.00103 0.00057 -0.00118
O3 -0.00425 -0.02220 -0.03081
O4 -0.00111 0.00242 -0.00289
O5 -0.00046 0.00222 0.00083
O6 -0.01566 0.00016 0.01807
O7 0.00079 -0.00206 -0.00143
O8 0.00083 0.00163 -0.00214
O9 0.02307 -0.11825 -0.10674
O10 0.00153 0.00737 -0.00153
O11 -0.00045 -0.00286 -0.00166
O12 0.00001 -0.00329 0.00074
O13 -0.00443 0.00699 0.00006
O14 -0.00003 -0.00038 -0.00038
O15 -0.00136 0.00164 -0.00065
O16 0.00028 0.00034 0.00107
O17 0.00010 -0.00167 -0.00631
O18 -0.00788 0.00081 0.00586
O19 0.00551 0.00453 0.00453
O20 0.00026 0.00095 -0.00060
O21 -0.00086 0.00135 0.00394
O22 0.00001 -0.00038 -0.00055
O23 0.00225 0.00049 0.00191
O24 0.00057 -0.00141 0.00192
O25 -0.00086 0.00174 0.00019
O26 -0.00082 0.00137 -0.00024
O27 0.00049 0.00034 0.00053
O28 -0.00005 -0.00430 0.00169
O29 0.00009 0.00038 -0.00132
O30 -0.00047 0.00096 0.00096
O31 -0.00011 0.00090 0.00089
O32 0.00016 -0.00083 -0.00020
O33 -0.00085 0.00075 0.00253
O34 -0.00097 0.00102 -0.00022
O35 0.00143 -0.00018 0.00140
O36 0.00018 -0.00013 0.00213
Se1 0.00032 0.00673 0.00312
Se2 -0.00038 0.10906 0.12045
Se3 0.00169 -0.00130 -0.00174
Se4 0.00150 0.00035 0.00071
Se5 -0.00183 -0.00024 -0.00443
Se6 0.00306 -0.00155 -0.00267
Se7 0.00010 0.00602 0.00196
Se8 0.00385 -0.00655 0.00256
Se9 0.00040 0.00101 -0.00243
Se10 -0.00075 -0.00132 -0.00224
Se11 0.00136 -0.00310 0.00247
Se12 -0.00012 0.00002 -0.00108
Sr1 0.00151 0.00293 -0.00186
Sr2 0.00006 -0.00176 -0.00006
Sr3 -0.00069 0.00219 0.00093
Sr4 0.00056 0.00118 0.00147
Ba1 -0.00566 0.00868 0.00025
Ba2 0.00073 -0.00625 0.00021
Ba3 0.00092 0.00048 -0.00275
Ba4 0.00300 0.00887 -0.00485
Ba5 -0.00208 -0.00168 -0.00007
Ba6 -0.00068 0.00018 -0.00122
Pb1 -0.00028 -0.00098 0.00224
Pb2 -0.00120 -0.00306 -0.00142

O9 moved by 0.00213 -0.01485 -0.00002
O1 -0.00142 0.00062 0.00140
O2 0.00148 -0.00112 -0.00001
O3 0.00268 0.02868 0.02877
O4 0.00081 -0.00121 0.00240
O5 -0.00010 0.00030 0.00128
O6 0.01560 -0.00290 -0.01660
O7 -0.00109 0.00323 0.00231
O8 -0.00117 -0.00090 0.00395
O9 -0.02469 0.12239 0.10869
O10 -0.00127 -0.00597 0.00061
O11 0.00443 0.00095 0.00053
O12 0.00025 0.00234 0.00029
O13 0.00238 -0.00581 0.00004
O14 -0.00073 0.00139 0.00056
O15 0.00162 -0.00120 -0.00106
O16 -0.00031 -0.00280 0.00156
O17 0.00116 -0.00047 -0.00108
O18 0.00755 -0.00073 -0.00505
O19 -0.00651 -0.00415 -0.00370
O20 0.00085 -0.00101 -0.00018
O21 0.00106 -0.00153 -0.00080
O22 -0.00049 0.00079 0.00065
O23 0.00174 -0.00257 -0.00249
O24 -0.00062 0.00193 -0.00121
O25 -0.00238 0.00006 0.00180
O26 0.00003 -0.00149 0.00041
O27 0.00057 0.00018 -0.00089
O28 -0.00063 -0.00360 0.00301
O29 -0.00005 0.00031 -0.00010
O30 0.00057 -0.00070 -0.00116
O31 -0.00039 -0.00112 -0.00287
O32 0.00071 0.00019 0.00008
O33 0.00057 -0.00176 -0.00233
O34 -0.00076 0.00013 0.00029
O35 0.00068 -0.00039 -0.00335
O36 0.00040 -0.00261 -0.00053
Se1 -0.00186 -0.00615 -0.00321
Se2 0.00089 -0.11542 -0.11958
Se3 0.00003 0.00122 -0.00266
Se4 0.00141 -0.00100 -0.00454
Se5 -0.00136 0.00055 0.00378
Se6 -0.00456 0.00135 -0.00029
Se7 0.00129 0.00361 -0.00047
Se8 -0.00298 0.00439 -0.00169
Se9 -0.00063 0.00250 0.00444
Se10 -0.00149 0.00051 0.00238
Se11 0.00083 0.00213 -0.00040
Se12 0.00105 -0.00028 -0.00169
Sr1 -0.00174 -0.00351 0.00177
Sr2 -0.00061 0.00183 0.00075
Sr3 0.00134 -0.00449 -0.00017
Sr4 0.00006 -0.00165 0.00015
Ba1 0.00677 -0.00653 0.00008
Ba2 -0.00151 0.00483 -0.00001
Ba3 0.00077 0.00151 0.00208
Ba4 -0.00398 -0.01044 0.00332
Ba5 0.00298 0.00265 0.00121
Ba6 -0.00080 -0.00070 -0.00013
Pb1 0.00145 0.00289 -0.00150
Pb2 0.00013 0.00073 0.00113

O9 moved by -0.00062 -0.00454 0.01428
O1 -0.00305 -0.00187 0.00101
O2 0.00018 -0.00180 -0.00222
O3 -0.00076 -0.00840 0.04497
O4 0.00096 -0.00113 -0.00076
O5 -0.00081 0.00058 -0.00138
O6 -0.02367 0.01021 -0.00204
O7 0.00167 -0.00001 -0.00237
O8 -0.00116 -0.00076 -0.00023
O9 0.02696 -0.06779 -0.34795
O10 0.00051 -0.00042 -0.00468
O11 0.00155 -0.00079 -0.00298
O12 -0.00027 0.00232 -0.00467
O13 0.00016 0.00013 -0.00090
O14 0.00024 0.00037 0.00449
O15 -0.00030 0.00305 -0.00289
O16 0.00010 -0.00160 0.00128
O17 0.00371 -0.00291 0.00595
O18 -0.00977 0.00712 0.00410
O19 0.00131 0.00337 -0.00177
O20 0.00080 -0.00300 -0.00140
O21 -0.00107 0.00182 0.00473
O22 -0.00200 -0.00139 0.00324
O23 0.00119 0.00011 -0.00001
O24 0.00142 0.00268 0.00235
O25 -0.00364 -0.00148 0.00540
O26 0.00040 0.00006 0.00007
O27 0.00013 -0.00071 0.00147
O28 -0.00172 -0.00815 0.00901
O29 0.00046 -0.00017 0.00056
O30 -0.00093 0.00078 0.00134
O31 0.00031 0.00121 0.00271
O32 0.00051 -0.00023 0.00371
O33 -0.00115 0.00123 0.00328
O34 -0.00195 -0.00156 0.00148
O35 0.00189 0.00138 0.00289
O36 0.00038 0.00004 0.00238
Se1 -0.00071 -0.00381 0.00667
Se2 0.00311 0.07622 0.28789
Se3 0.00108 0.00145 -0.00017
Se4 0.00408 0.00525 -0.00351
Se5 -0.00196 -0.00325 -0.00069
Se6 0.00398 -0.00483 -0.00104
Se7 0.00052 0.00723 -0.00941
Se8 -0.00047 0.00040 0.00203
Se9 0.00053 -0.00051 -0.00428
Se10 -0.00033 -0.00079 -0.00325
Se11 0.00035 0.00056 0.00012
Se12 0.00220 0.00152 -0.00576
Sr1 0.00657 0.00167 -0.00551
Sr2 -0.00049 0.00157 -0.00089
Sr3 0.00067 -0.00895 0.00960
Sr4 -0.00562 0.00227 -0.00731
Ba1 -0.00406 0.00146 0.00689
Ba2 0.00033 -0.00541 0.00261
Ba3 0.00072 -0.00101 -0.00457
Ba4 -0.00073 -0.00127 0.00150
Ba5 -0.00199 -0.00195 0.00172
Ba6 -0.00050 -0.00058 -0.00356
Pb1 0.00146 0.00118 0.00398
Pb2 -0.00135 -0.00071 -0.00330

O9 moved by 0.00062 0.00454 -0.01428
O1 0.00033 0.00154 0.00039
O2 0.00026 0.00126 0.00104
O3 -0.00070 0.01480 -0.04522
O4 -0.00127 0.00237 0.00018
O5 0.00025 0.00196 0.00351
O6 0.02346 -0.01267 0.00299
O7 -0.00200 0.00116 0.00320
O8 0.00083 0.00149 0.00194
O9 -0.02738 0.05970 0.33160
O10 -0.00029 0.00175 0.00375
O11 0.00235 -0.00115 0.00183
O12 0.00048 -0.00332 0.00573
O13 -0.00227 0.00121 0.00101
O14 -0.00100 0.00062 -0.00432
O15 0.00051 -0.00262 0.00121
O16 -0.00013 -0.00084 0.00136
O17 -0.00250 0.00081 -0.01342
O18 0.00942 -0.00711 -0.00320
O19 -0.00219 -0.00292 0.00271
O20 0.00029 0.00301 0.00068
O21 0.00126 -0.00199 -0.00156
O22 0.00154 0.00178 -0.00314
O23 0.00282 -0.00218 -0.00052
O24 -0.00148 -0.00222 -0.00162
O25 0.00044 0.00333 -0.00344
O26 -0.00120 -0.00017 0.00008
O27 0.00093 0.00125 -0.00182
O28 0.00103 0.00026 -0.00430
O29 -0.00041 0.00085 -0.00201
O30 0.00102 -0.00051 -0.00153
O31 -0.00080 -0.00141 -0.00467
O32 0.00037 -0.00042 -0.00384
O33 0.00087 -0.00223 -0.00308
O34 0.00021 0.00268 -0.00142
O35 0.00023 -0.00193 -0.00483
O36 0.00021 -0.00275 -0.00077
Se1 -0.00073 0.00447 -0.00671
Se2 -0.00382 -0.07260 -0.26961
Se3 0.00064 -0.00155 -0.00424
Se4 -0.00114 -0.00583 -0.00023
Se5 -0.00124 0.00362 -0.00004
Se6 -0.00543 0.00464 -0.00199
Se7 0.00088 0.00245 0.01094
Se8 0.00141 -0.00262 -0.00124
Se9 -0.00076 0.00399 0.00626
Se10 -0.00190 -0.00003 0.00337
Se11 0.00184 -0.00156 0.00202
Se12 -0.00130 -0.00177 0.00300
Sr1 -0.00671 -0.00226 0.00543
Sr2 -0.00006 -0.00156 0.00154
Sr3 -0.00035 0.00798 -0.00891
Sr4 0.00613 -0.00273 0.00891
Ba1 0.00523 0.00083 -0.00655
Ba2 -0.00112 0.00394 -0.00238
Ba3 0.00096 0.00302 0.00387
Ba4 0.00008 0.00013 -0.00335
Ba5 0.00287 0.00292 -0.00056
Ba6 -0.00097 0.00008 0.00221
Pb1 -0.00029 0.00070 -0.00320
Pb2 0.00028 -0.00166 0.00298

O10 moved by 0.01500 0.00002 0.00001
O1 -0.00014 -0.00027 0.00118
O2 0.00681 -0.00105 0.00103
O3 -0.00089 0.00484 -0.00193
O4 -0.00138 0.00049 0.00001
O5 0.00465 0.00199 0.00092
O6 -0.00013 0.00225 -0.00114
O7 -0.00026 -0.00037 0.00084
O8 0.00112 -0.00111 0.00068
O9 -0.00140 0.00210 0.00308
O10 -0.06949 -0.02866 0.01274
O11 0.00291 -0.00114 -0.00027
O12 0.00127 -0.00383 0.00088
O13 -0.01531 -0.03874 0.01263
O14 -0.00138 0.00051 -0.00056
O15 0.00038 0.00436 -0.00298
O16 0.00128 -0.00069 0.00102
O17 0.00029 -0.00051 -0.00203
O18 -0.00145 -0.00012 0.00045
O19 0.00029 0.00048 0.00017
O20 -0.00978 -0.00421 -0.00571
O21 -0.00005 -0.00030 0.00056
O22 0.00021 0.00031 -0.00012
O23 0.00308 -0.00156 0.00039
O24 0.00031 0.00030 0.00042
O25 -0.00117 0.00071 0.00051
O26 -0.00189 0.00148 0.00121
O27 0.00092 0.00018 -0.00033
O28 -0.00043 -0.00407 0.00233
O29 -0.00073 0.00010 -0.00082
O30 0.00187 0.00054 0.00147
O31 -0.00075 0.00013 -0.00237
O32 0.00064 -0.00040 -0.00044
O33 0.00261 0.00022 -0.00146
O34 -0.00038 -0.00062 -0.00116
O35 -0.00070 -0.00037 -0.00090
O36 -0.00084 0.00007 -0.00195
Se1 -0.00039 0.00257 -0.00134
Se2 0.00283 -0.00683 0.00051
Se3 -0.00433 0.00036 -0.00079
Se4 0.00068 0.00079 -0.00140
Se5 -0.00262 0.00021 -0.00017
Se6 0.00012 -0.00047 0.00009
Se7 0.00159 0.00466 0.00024
Se8 0.07739 0.06811 -0.02457
Se9 0.00079 -0.00022 0.00290
Se10 -0.00271 0.00021 0.00095
Se11 0.00480 -0.00036 0.00023
Se12 -0.00020 0.00004 -0.00090
Sr1 -0.00141 -0.00061 0.00043
Sr2 -0.00073 0.00080 -0.00241
Sr3 0.00119 0.00101 0.00013
Sr4 0.00107 -0.00004 0.00119
Ba1 -0.00210 -0.00054 -0.00096
Ba2 -0.00610 0.00004 0.00351
Ba3 0.00138 0.00114 0.00039
Ba4 0.00483 -0.00028 -0.00167
Ba5 0.00866 -0.00075 0.00541
Ba6 -0.00131 -0.00065 -0.00059
Pb1 -0.00243 -0.00083 -0.00096
Pb2 -0.00113 -0.00140 0.00142

O10 moved by -0.01500 -0.00002 -0.00001
O1 -0.00258 -0.00005 0.00024
O2 -0.00638 0.00054 -0.00225
O3 -0.00055 0.00165 -0.00019
O4 0.00107 0.00072 -0.00056
O5 -0.00517 0.00057 0.00113
O6 0.00009 -0.00492 0.00222
O7 -0.00004 0.00152 0.00003
O8 -0.00145 0.00186 0.00106
O9 0.00013 -0.00052 0.00148
O10 0.07102 0.03113 -0.01512
O11 0.00105 -0.00082 -0.00087
O12 -0.00101 0.00283 0.00014
O13 0.01308 0.04048 -0.01268
O14 0.00063 0.00049 0.00075
O15 -0.00017 -0.00400 0.00131
O16 -0.00132 -0.00168 0.00158
O17 0.00099 -0.00161 -0.00536
O18 0.00103 0.00020 0.00044
O19 -0.00121 -0.00009 0.00068
O20 0.01082 0.00415 0.00534
O21 0.00024 0.00013 0.00263
O22 -0.00072 0.00010 0.00021
O23 0.00095 -0.00052 -0.00092
O24 -0.00034 0.00019 0.00031
O25 -0.00210 0.00112 0.00149
O26 0.00109 -0.00157 -0.00106
O27 0.00013 0.00033 0.00002
O28 -0.00026 -0.00385 0.00240
O29 0.00077 0.00058 -0.00061
O30 -0.00179 -0.00028 -0.00160
O31 0.00026 -0.00034 0.00047
O32 0.00022 -0.00025 0.00034
O33 -0.00291 -0.00123 0.00173
O34 -0.00136 0.00179 0.00126
O35 0.00280 -0.00019 -0.00099
O36 0.00143 -0.00281 0.00360
Se1 -0.00114 -0.00193 0.00126
Se2 -0.00227 0.00125 -0.00207
Se3 0.00607 -0.00054 -0.00351
Se4 0.00224 -0.00142 -0.00238
Se5 -0.00062 0.00013 -0.00051
Se6 -0.00160 0.00031 -0.00311
Se7 -0.00020 0.00500 0.00124
Se8 -0.07755 -0.07175 0.02600
Se9 -0.00101 0.00374 -0.00098
Se10 0.00049 -0.00104 -0.00090
Se11 -0.00260 -0.00064 0.00189
Se12 0.00115 -0.00031 -0.00188
Sr1 0.00123 0.00007 -0.00057
Sr2 0.00010 -0.00079 0.00306
Sr3 -0.00091 -0.00174 0.00070
Sr4 -0.00050 -0.00040 0.00038
Ba1 0.00329 0.00282 0.00142
Ba2 0.00491 -0.00144 -0.00310
Ba3 0.00030 0.00085 -0.00111
Ba4 -0.00595 -0.00142 0.00032
Ba5 -0.00753 0.00159 -0.00389
Ba6 -0.00016 0.00014 -0.00077
Pb1 0.00364 0.00275 0.00176
Pb2 0.00015 -0.00090 -0.00185

O10 moved by -0.00213 0.01485 0.00002
O1 -0.00137 0.00135 0.00192
O2 -0.00032 -0.00308 -0.00009
O3 0.00217 0.01179 -0.00372
O4 0.00025 0.00291 0.00151
O5 -0.00063 -0.00111 0.00308
O6 0.00449 -0.00022 -0.00058
O7 -0.00107 0.00253 -0.00032
O8 -0.00043 0.00145 0.00405
O9 0.00084 0.00743 0.00330
O10 -0.02109 -0.33046 0.14985
O11 -0.00055 0.00276 -0.00055
O12 -0.00357 0.00582 -0.00023
O13 -0.02822 0.02732 -0.01128
O14 0.00093 0.00112 0.00199
O15 0.00259 0.01053 -0.00558
O16 0.00009 -0.00423 0.00195
O17 0.00143 -0.00271 -0.00187
O18 -0.00344 0.00411 0.00021
O19 -0.00046 0.00192 0.00067
O20 -0.00147 -0.02110 -0.02638
O21 -0.00020 0.00035 0.00002
O22 -0.00147 0.00014 0.00119
O23 -0.00100 0.00128 -0.00243
O24 -0.00002 0.00236 -0.00004
O25 -0.00094 -0.00163 0.00127
O26 0.00085 -0.00136 0.00174
O27 0.00051 0.00075 -0.00194
O28 -0.00030 -0.00445 0.00179
O29 0.00044 0.00156 0.00099
O30 0.00016 -0.00004 -0.00400
O31 -0.00077 -0.00023 -0.00562
O32 0.00060 -0.00014 -0.00059
O33 -0.00233 -0.00162 -0.00177
O34 -0.00074 0.00075 0.00041
O35 0.00157 -0.00067 -0.00427
O36 0.00188 -0.00190 -0.00212
Se1 0.00121 -0.00685 0.00191
Se2 -0.00595 -0.01057 0.00070
Se3 0.00117 0.00543 -0.00440
Se4 0.00109 -0.00243 -0.00415
Se5 0.00041 -0.00219 -0.00005
Se6 0.00243 -0.00455 0.00203
Se7 0.00012 0.00504 0.00008
Se8 0.05397 0.30507 -0.10823
Se9 -0.00127 0.00192 0.00624
Se10 -0.00107 -0.00061 0.00270
Se11 -0.00026 -0.00079 -0.00211
Se12 0.00022 0.00148 -0.00187
Sr1 -0.00102 -0.00145 0.00213
Sr2 0.00486 0.00386 0.00644
Sr3 0.00252 -0.01219 -0.00198
Sr4 0.00130 -0.00201 0.00236
Ba1 -0.00198 -0.00080 -0.00295
Ba2 -0.00341 0.00995 -0.00158
Ba3 0.00124 0.00025 0.00052
Ba4 0.00137 -0.00042 -0.01123
Ba5 0.00419 0.00574 0.00585
Ba6 -0.00138 -0.00066 -0.00071
Pb1 -0.00298 -0.00319 -0.00249
Pb2 -0.00520 -0.00335 0.00820

O10 moved by 0.00213 -0.01485 -0.00002
O1 -0.00133 -0.00167 -0.00048
O2 0.00077 0.00255 -0.00108
O3 -0.00364 -0.00535 0.00164
O4 -0.00056 -0.00174 -0.00202
O5 0.00005 0.00362 -0.00092
O6 -0.00460 -0.00241 0.00168
O7 0.00077 -0.00134 0.00121
O8 0.00010 -0.00075 -0.00227
O9 -0.00215 -0.00592 0.00132
O10 0.01774 0.31010 -0.13691
O11 0.00450 -0.00472 -0.00058
O12 0.00389 -0.00682 0.00128
O13 0.02556 -0.02505 0.01091
O14 -0.00170 -0.00013 -0.00182
O15 -0.00233 -0.01005 0.00388
O16 -0.00011 0.00175 0.00069
O17 -0.00018 0.00059 -0.00551
O18 0.00302 -0.00402 0.00066
O19 -0.00047 -0.00152 0.00019
O20 0.00249 0.02054 0.02548
O21 0.00039 -0.00052 0.00312
O22 0.00099 0.00028 -0.00111
O23 0.00499 -0.00333 0.00185
O24 -0.00002 -0.00185 0.00076
O25 -0.00228 0.00346 0.00072
O26 -0.00165 0.00119 -0.00162
O27 0.00054 -0.00021 0.00159
O28 -0.00038 -0.00346 0.00292
O29 -0.00039 -0.00090 -0.00245
O30 -0.00008 0.00029 0.00381
O31 0.00027 0.00004 0.00364
O32 0.00027 -0.00051 0.00047
O33 0.00203 0.00063 0.00196
O34 -0.00099 0.00035 -0.00035
O35 0.00054 0.00013 0.00233
O36 -0.00127 -0.00077 0.00366
Se1 -0.00275 0.00749 -0.00204
Se2 0.00655 0.00498 -0.00237
Se3 0.00056 -0.00549 -0.00006
Se4 0.00183 0.00185 0.00034
Se5 -0.00361 0.00251 -0.00062
Se6 -0.00391 0.00440 -0.00501
Se7 0.00128 0.00463 0.00141
Se8 -0.04875 -0.28566 0.09596
Se9 0.00104 0.00151 -0.00424
Se10 -0.00116 -0.00022 -0.00257
Se11 0.00241 -0.00009 0.00424
Se12 0.00069 -0.00176 -0.00090
Sr1 0.00085 0.00088 -0.00227
Sr2 -0.00541 -0.00376 -0.00577
Sr3 -0.00222 0.01135 0.00276
Sr4 -0.00074 0.00156 -0.00077
Ba1 0.00318 0.00302 0.00338
Ba2 0.00244 -0.01144 0.00187
Ba3 0.00044 0.00175 -0.00119
Ba4 -0.00243 -0.00139 0.00971
Ba5 -0.00324 -0.00488 -0.00462
Ba6 -0.00009 0.00015 -0.00062
Pb1 0.00412 0.00513 0.00321
Pb2 0.00412 0.00099 -0.00849

O10 moved by -0.00062 -0.00454 0.01428
O1 -0.00176 -0.00071 0.00019
O2 0.00043 0.00070 -0.00285
O3 -0.00316 -0.00341 0.00041
O4 0.00011 0.00153 -0.00255
O5 -0.00067 0.00218 -0.00471
O6 -0.00279 -0.00380 0.00033
O7 0.00079 -0.00221 -0.00034
O8 -0.00034 0.00077 -0.00134
O9 -0.00121 -0.00240 -0.00267
O10 0.02380 0.23282 -0.18371
O11 0.00340 -0.00272 -0.00118
O12 0.00159 -0.00270 -0.00200
O13 0.01937 -0.01425 -0.00313
O14 -0.00036 0.00079 0.00128
O15 -0.00171 -0.00526 0.00071
O16 -0.00044 0.00012 -0.00026
O17 0.00176 0.00110 -0.00179
O18 0.00084 0.00018 0.00036
O19 -0.00028 -0.00064 -0.00051
O20 -0.01085 -0.02373 0.04180
O21 0.00034 -0.00082 0.00311
O22 -0.00114 0.00036 0.00026
O23 0.00374 -0.00271 0.00107
O24 0.00001 -0.00078 0.00082
O25 -0.00362 0.00234 0.00242
O26 -0.00084 0.00401 -0.00028
O27 0.00005 -0.00144 0.00270
O28 -0.00038 -0.00495 0.00426
O29 0.00021 0.00124 0.00080
O30 -0.00078 -0.00012 0.00616
O31 0.00077 -0.00067 0.00674
O32 0.00022 0.00015 0.00199
O33 0.00296 -0.00024 0.00442
O34 -0.00121 0.00147 0.00070
O35 0.00125 -0.00112 0.00344
O36 -0.00283 -0.00460 0.00865
Se1 -0.00254 0.00329 0.00145
Se2 0.00433 0.00416 0.00331
Se3 0.00150 -0.00089 0.00391
Se4 0.00234 -0.00007 -0.00093
Se5 -0.00268 0.00191 -0.00020
Se6 -0.00130 0.00173 -0.00351
Se7 0.00085 0.00491 -0.00155
Se8 -0.04007 -0.18761 0.12657
Se9 0.00119 0.00602 -0.00761
Se10 -0.00077 0.00004 -0.00522
Se11 0.00187 -0.00505 0.00221
Se12 0.00223 -0.00122 -0.00286
Sr1 0.00053 0.00127 -0.00231
Sr2 -0.00680 -0.00033 -0.00525
Sr3 -0.00133 0.00650 0.00312
Sr4 -0.00028 0.00067 -0.00207
Ba1 0.00156 0.00125 0.00349
Ba2 0.00544 -0.00642 0.00494
Ba3 0.00069 0.00064 -0.00300
Ba4 -0.00134 -0.00565 0.00702
Ba5 -0.00074 -0.00159 0.00385
Ba6 -0.00088 -0.00089 -0.00268
Pb1 0.00226 0.00231 0.00383
Pb2 0.00669 0.00453 -0.01183

O10 moved by 0.00062 0.00454 -0.01428
O1 -0.00095 0.00038 0.00122
O2 0.00002 -0.00123 0.00166
O3 0.00170 0.00986 -0.00252
O4 -0.00042 -0.00031 0.00199
O5 0.00005 0.00035 0.00679
O6 0.00272 0.00114 0.00072
O7 -0.00108 0.00335 0.00118
O8 0.00000 -0.00005 0.00308
O9 -0.00007 0.00401 0.00719
O10 -0.02643 -0.24786 0.18946
O11 0.00056 0.00077 0.00003
O12 -0.00134 0.00176 0.00299
O13 -0.02152 0.01572 0.00341
O14 -0.00039 0.00021 -0.00107
O15 0.00193 0.00564 -0.00236
O16 0.00041 -0.00260 0.00293
O17 -0.00048 -0.00322 -0.00556
O18 -0.00126 -0.00009 0.00053
O19 -0.00064 0.00105 0.00138
O20 0.01242 0.02488 -0.04400
O21 -0.00015 0.00068 0.00009
O22 0.00063 0.00004 -0.00015
O23 0.00028 0.00064 -0.00160
O24 -0.00004 0.00128 -0.00008
O25 0.00040 -0.00055 -0.00042
O26 0.00005 -0.00409 0.00043
O27 0.00102 0.00194 -0.00302
O28 -0.00031 -0.00299 0.00048
O29 -0.00016 -0.00055 -0.00222
O30 0.00090 0.00041 -0.00632
O31 -0.00128 0.00047 -0.00868
O32 0.00066 -0.00080 -0.00209
O33 -0.00319 -0.00076 -0.00419
O34 -0.00053 -0.00032 -0.00064
O35 0.00087 0.00055 -0.00535
O36 0.00337 0.00186 -0.00695
Se1 0.00100 -0.00268 -0.00149
Se2 -0.00376 -0.00973 -0.00482
Se3 0.00028 0.00084 -0.00832
Se4 0.00058 -0.00053 -0.00285
Se5 -0.00055 -0.00158 -0.00049
Se6 -0.00017 -0.00190 0.00047
Se7 0.00054 0.00477 0.00300
Se8 0.04307 0.20080 -0.13173
Se9 -0.00142 -0.00246 0.00954
Se10 -0.00149 -0.00086 0.00530
Se11 0.00032 0.00403 -0.00009
Se12 -0.00132 0.00098 0.00006
Sr1 -0.00071 -0.00181 0.00218
Sr2 0.00625 0.00040 0.00583
Sr3 0.00161 -0.00726 -0.00230
Sr4 0.00085 -0.00109 0.00365
Ba1 -0.00039 0.00097 -0.00305
Ba2 -0.00628 0.00490 -0.00459
Ba3 0.00100 0.00132 0.00227
Ba4 0.00030 0.00385 -0.00858
Ba5 0.00205 0.00240 -0.00215
Ba6 -0.00060 0.00036 0.00132
Pb1 -0.00108 -0.00036 -0.00304
Pb2 -0.00786 -0.00694 0.01152

O11 moved by 0.01500 0.00002 0.00001
O1 0.00537 -0.00651 0.00767
O2 -0.00085 0.00029 -0.00054
O3 0.00493 0.00353 -0.00064
O4 0.00087 0.00765 -0.00244
O5 -0.00017 -0.00635 0.00036
O6 0.01198 0.00429 0.00221
O7 0.00074 -0.01537 -0.03051
O8 0.00166 -0.00022 0.00042
O9 0.00671 -0.00059 0.00173
O10 0.00105 -0.00172 0.00028
O11 -0.33720 0.10780 0.01001
O12 -0.01271 -0.03138 0.01396
O13 -0.00048 0.00026 0.00021
O14 0.00166 0.00067 0.00033
O15 -0.00177 0.00272 -0.00194
O16 -0.00086 -0.00411 -0.00001
O17 0.00317 0.00007 -0.00535
O18 -0.00143 0.00215 0.00367
O19 0.00390 -0.00561 -0.01037
O20 0.00069 -0.00078 -0.00051
O21 -0.00033 0.00027 0.00228
O22 -0.00196 0.00094 -0.00032
O23 0.00533 -0.00255 -0.00172
O24 0.00044 0.00099 -0.00149
O25 -0.00253 0.00091 0.00070
O26 -0.00459 -0.00153 0.00198
O27 -0.00014 0.00083 -0.00040
O28 0.00099 -0.00394 0.00282
O29 -0.00009 0.00101 -0.00182
O30 -0.00077 -0.00052 -0.00113
O31 0.00048 -0.00053 -0.00219
O32 -0.00157 0.00020 -0.00090
O33 -0.00210 -0.00102 -0.00109
O34 0.00019 -0.00236 0.00119
O35 0.00438 -0.00181 -0.00284
O36 0.00134 -0.00174 0.00073
Se1 0.32806 -0.07295 0.00904
Se2 -0.01189 0.00030 0.00142
Se3 0.00306 0.00472 -0.00095
Se4 -0.00487 0.00316 -0.00222
Se5 -0.00243 0.00158 0.00634
Se6 0.00294 -0.00302 -0.00190
Se7 -0.00075 0.00558 0.00131
Se8 0.00087 0.00116 -0.00004
Se9 -0.00289 0.00255 0.00154
Se10 -0.00057 -0.00013 0.00131
Se11 0.00362 -0.00342 0.00322
Se12 0.00133 -0.00074 -0.00069
Sr1 0.00594 -0.00466 -0.00675
Sr2 -0.00075 0.00026 0.00053
Sr3 -0.00686 -0.00497 -0.00187
Sr4 -0.00449 -0.00469 0.00634
Ba1 0.00374 -0.00406 0.00198
Ba2 -0.00115 -0.00002 -0.00014
Ba3 -0.00084 0.00100 -0.00042
Ba4 -0.00477 0.00124 -0.00644
Ba5 -0.00086 0.00989 0.00301
Ba6 0.00130 0.00026 -0.00123
Pb1 0.00557 0.02153 0.00105
Pb2 0.00032 -0.00054 0.00125

O11 moved by -0.01500 -0.00002 -0.00001
O1 -0.00813 0.00613 -0.00617
O2 0.00127 -0.00080 -0.00064
O3 -0.00638 0.00302 -0.00144
O4 -0.00114 -0.00642 0.00188
O5 -0.00040 0.00904 0.00179
O6 -0.01203 -0.00683 -0.00111
O7 -0.00103 0.01686 0.03206
O8 -0.00207 0.00092 0.00130
O9 -0.00808 0.00222 0.00282
O10 -0.00082 0.00311 -0.00125
O11 0.36818 -0.12284 -0.01174
O12 0.01334 0.03094 -0.01321
O13 -0.00160 0.00104 -0.00010
O14 -0.00242 0.00032 -0.00014
O15 0.00202 -0.00227 0.00029
O16 0.00083 0.00171 0.00267
O17 -0.00191 -0.00220 -0.00203
O18 0.00106 -0.00209 -0.00282
O19 -0.00482 0.00592 0.01114
O20 0.00041 0.00076 -0.00025
O21 0.00054 -0.00041 0.00094
O22 0.00146 -0.00054 0.00041
O23 -0.00131 0.00047 0.00116
O24 -0.00048 -0.00049 0.00222
O25 -0.00070 0.00091 0.00130
O26 0.00382 0.00144 -0.00183
O27 0.00120 -0.00030 0.00007
O28 -0.00168 -0.00398 0.00190
O29 0.00014 -0.00033 0.00037
O30 0.00086 0.00079 0.00095
O31 -0.00097 0.00033 0.00026
O32 0.00245 -0.00086 0.00079
O33 0.00182 0.00003 0.00132
O34 -0.00193 0.00351 -0.00113
O35 -0.00229 0.00126 0.00093
O36 -0.00076 -0.00097 0.00089
Se1 -0.35750 0.08563 -0.00885
Se2 0.01252 -0.00602 -0.00304
Se3 -0.00133 -0.00490 -0.00349
Se4 0.00779 -0.00374 -0.00155
Se5 -0.00077 -0.00127 -0.00707
Se6 -0.00451 0.00285 -0.00116
Se7 0.00213 0.00408 0.00018
Se8 0.00003 -0.00340 0.00089
Se9 0.00267 0.00094 0.00041
Se10 -0.00167 -0.00070 -0.00121
Se11 -0.00145 0.00241 -0.00109
Se12 -0.00041 0.00048 -0.00209
Sr1 -0.00603 0.00419 0.00681
Sr2 0.00019 -0.00021 0.00013
Sr3 0.00716 0.00427 0.00271
Sr4 0.00507 0.00430 -0.00480
Ba1 -0.00242 0.00647 -0.00174
Ba2 0.00038 -0.00150 0.00037
Ba3 0.00252 0.00098 -0.00029
Ba4 0.00365 -0.00287 0.00516
Ba5 0.00173 -0.00905 -0.00188
Ba6 -0.00277 -0.00078 -0.00011
Pb1 -0.00409 -0.01976 -0.00027
Pb2 -0.00139 -0.00183 -0.00160

O11 moved by -0.00213 0.01485 0.00002
O1 -0.00684 0.00166 -0.00544
O2 -0.00212 0.00273 0.00010
O3 -0.00251 0.00015 -0.00061
O4 0.00294 -0.00091 -0.00070
O5 -0.00203 0.01688 0.00447
O6 0.00437 -0.00035 0.00111
O7 -0.02371 0.00376 0.01916
O8 -0.00549 -0.00035 -0.00224
O9 -0.00126 -0.00086 0.00199
O10 -0.00019 0.00472 -0.00122
O11 0.16985 -0.15518 -0.00487
O12 -0.03760 0.02754 -0.01483
O13 -0.00132 0.00191 0.00031
O14 -0.00073 -0.00080 -0.00076
O15 0.00200 -0.00258 0.00316
O16 -0.00039 0.00272 0.00488
O17 0.00061 -0.00035 -0.00564
O18 0.00156 -0.00268 -0.00035
O19 -0.00438 0.00009 0.00892
O20 0.00081 0.00156 0.00066
O21 0.00024 -0.00019 0.00244
O22 -0.00013 0.00030 -0.00131
O23 0.00038 -0.00015 0.00117
O24 -0.00029 -0.00242 0.00129
O25 -0.00149 0.00187 0.00126
O26 0.00348 0.00234 -0.00316
O27 0.00063 0.00077 0.00081
O28 -0.00007 -0.00481 0.00286
O29 0.00035 -0.00098 -0.00244
O30 -0.00040 0.00116 0.00082
O31 -0.00030 0.00070 0.00047
O32 0.00095 -0.00140 0.00060
O33 0.00075 0.00181 0.00208
O34 -0.00148 0.00330 -0.00165
O35 -0.00100 0.00129 0.00079
O36 -0.00004 0.00024 0.00070
Se1 -0.10998 0.09044 -0.00105
Se2 0.00143 0.00054 -0.00092
Se3 0.00241 -0.00758 -0.00767
Se4 0.00469 -0.00119 0.00107
Se5 -0.00097 0.00059 -0.00668
Se6 -0.00264 0.00560 -0.00419
Se7 0.00117 0.00655 0.00225
Se8 -0.00063 -0.00541 0.00040
Se9 0.00116 -0.00002 0.00016
Se10 -0.00067 -0.00178 -0.00169
Se11 -0.00111 -0.00055 0.00298
Se12 0.00033 -0.00134 -0.00160
Sr1 -0.00290 0.00784 0.00069
Sr2 0.00026 -0.00122 -0.00078
Sr3 0.00187 0.00251 0.00022
Sr4 0.00271 0.00446 -0.00184
Ba1 -0.00064 0.00825 -0.00099
Ba2 0.00092 -0.00494 0.00063
Ba3 0.00118 0.00088 -0.00005
Ba4 0.00252 -0.00182 0.00416
Ba5 0.00140 -0.00899 -0.00156
Ba6 -0.00131 -0.00011 0.00141
Pb1 0.00490 0.00639 0.00304
Pb2 -0.00128 -0.00260 -0.00282

O11 moved by 0.00213 -0.01485 -0.00002
O1 0.00421 -0.00202 0.00702
O2 0.00261 -0.00330 -0.00130
O3 0.00112 0.00644 -0.00154
O4 -0.00332 0.00217 0.00016
O5 0.00150 -0.01461 -0.00240
O6 -0.00440 -0.00233 -0.00004
O7 0.02302 -0.00280 -0.01823
O8 0.00525 0.00109 0.00406
O9 0.00002 0.00244 0.00261
O10 0.00040 -0.00340 0.00027
O11 -0.15851 0.15371 0.00427
O12 0.03662 -0.02779 0.01541
O13 -0.00077 -0.00061 -0.00021
O14 -0.00002 0.00181 0.00095
O15 -0.00181 0.00307 -0.00493
O16 0.00037 -0.00521 -0.00233
O17 0.00065 -0.00179 -0.00173
O18 -0.00200 0.00280 0.00127
O19 0.00354 0.00031 -0.00821
O20 0.00029 -0.00161 -0.00143
O21 -0.00005 0.00005 0.00076
O22 -0.00036 0.00010 0.00141
O23 0.00366 -0.00193 -0.00173
O24 0.00025 0.00295 -0.00058
O25 -0.00174 -0.00006 0.00072
O26 -0.00433 -0.00246 0.00336
O27 0.00043 -0.00027 -0.00117
O28 -0.00062 -0.00309 0.00184
O29 -0.00031 0.00168 0.00103
O30 0.00050 -0.00091 -0.00101
O31 -0.00020 -0.00092 -0.00245
O32 -0.00008 0.00077 -0.00074
O33 -0.00105 -0.00285 -0.00187
O34 -0.00025 -0.00219 0.00174
O35 0.00313 -0.00187 -0.00275
O36 0.00063 -0.00299 0.00093
Se1 0.10219 -0.08868 0.00115
Se2 -0.00093 -0.00616 -0.00065
Se3 -0.00073 0.00757 0.00337
Se4 -0.00179 0.00058 -0.00490
Se5 -0.00225 -0.00028 0.00607
Se6 0.00117 -0.00589 0.00123
Se7 0.00021 0.00309 -0.00077
Se8 0.00157 0.00324 0.00045
Se9 -0.00140 0.00355 0.00183
Se10 -0.00157 0.00098 0.00181
Se11 0.00333 -0.00047 -0.00088
Se12 0.00059 0.00109 -0.00115
Sr1 0.00280 -0.00848 -0.00073
Sr2 -0.00083 0.00128 0.00147
Sr3 -0.00164 -0.00340 0.00057
Sr4 -0.00218 -0.00497 0.00349
Ba1 0.00198 -0.00594 0.00120
Ba2 -0.00174 0.00350 -0.00042
Ba3 0.00049 0.00111 -0.00066
Ba4 -0.00365 0.00026 -0.00553
Ba5 -0.00053 0.01004 0.00267
Ba6 -0.00015 -0.00041 -0.00280
Pb1 -0.00354 -0.00627 -0.00252
Pb2 0.00023 0.00025 0.00254

O11 moved by -0.00062 -0.00454 0.01428
O1 0.00646 -0.00678 0.00408
O2 0.00141 -0.00278 -0.00099
O3 0.00017 0.00495 -0.00279
O4 -0.00328 -0.00078 -0.00092
O5 0.00013 -0.00224 -0.00046
O6 -0.00042 -0.00107 -0.00260
O7 -0.03299 0.01465 -0.00201
O8 0.00048 -0.00006 -0.00048
O9 -0.00117 0.00035 -0.00030
O10 0.00042 -0.00031 -0.00089
O11 -0.00907 0.03322 -0.07722
O12 0.02376 -0.01472 -0.00128
O13 -0.00084 0.00048 -0.00038
O14 -0.00036 0.00035 0.00151
O15 0.00061 0.00294 -0.00183
O16 0.00030 -0.00251 0.00059
O17 -0.00090 -0.00232 0.00105
O18 0.00182 0.00076 0.00016
O19 -0.00260 0.00477 0.00175
O20 0.00051 -0.00052 -0.00055
O21 0.00144 0.00209 0.00489
O22 -0.00001 -0.00231 0.00315
O23 0.00098 -0.00035 0.00037
O24 -0.00044 0.00120 0.00169
O25 -0.00187 0.00083 0.00197
O26 -0.00004 -0.00042 0.00017
O27 0.00023 0.00099 0.00095
O28 0.00087 -0.00600 0.00557
O29 0.00005 0.00004 0.00037
O30 -0.00065 0.00033 0.00035
O31 -0.00019 0.00041 0.00002
O32 -0.00032 -0.00037 0.00396
O33 -0.00037 0.00101 0.00044
O34 -0.00014 -0.00192 0.00119
O35 0.00035 0.00049 -0.00013
O36 0.00039 -0.00127 0.00094
Se1 0.02421 -0.02441 0.05193
Se2 -0.00022 -0.00353 0.00326
Se3 -0.00025 0.00302 -0.00072
Se4 -0.00237 0.00239 -0.00065
Se5 -0.00099 -0.00132 -0.00186
Se6 -0.00529 -0.00322 -0.00128
Se7 0.00081 0.00563 -0.00386
Se8 0.00046 -0.00049 0.00079
Se9 0.00014 0.00109 0.00044
Se10 -0.00062 -0.00136 -0.00095
Se11 0.00091 0.00159 -0.00036
Se12 0.00108 0.00161 -0.00553
Sr1 -0.00121 -0.00113 0.00535
Sr2 -0.00039 0.00023 -0.00041
Sr3 -0.00012 -0.00182 0.00226
Sr4 0.00178 0.00033 -0.00123
Ba1 0.00002 -0.00231 0.00830
Ba2 -0.00069 0.00037 0.00133
Ba3 0.00026 0.00114 -0.00236
Ba4 -0.00194 0.00035 -0.00312
Ba5 0.00052 0.00018 0.00289
Ba6 -0.00014 0.00094 -0.00371
Pb1 -0.00040 -0.00015 0.00830
Pb2 -0.00028 -0.00228 -0.00119

O11 moved by 0.00062 0.00454 -0.01428
O1 -0.00904 0.00636 -0.00259
O2 -0.00100 0.00226 -0.00018
O3 -0.00155 0.00162 0.00065
O4 0.00292 0.00200 0.00036
O5 -0.00070 0.00477 0.00258
O6 0.00038 -0.00157 0.00368
O7 0.03237 -0.01315 0.00282
O8 -0.00082 0.00078 0.00222
O9 -0.00004 0.00124 0.00492
O10 -0.00018 0.00164 -0.00006
O11 0.01051 -0.03594 0.07585
O12 -0.02396 0.01399 0.00254
O13 -0.00124 0.00081 0.00049
O14 -0.00037 0.00064 -0.00132
O15 -0.00041 -0.00252 0.00014
O16 -0.00034 0.00004 0.00205
O17 0.00220 0.00021 -0.00848
O18 -0.00230 -0.00066 0.00078
O19 0.00172 -0.00440 -0.00093
O20 0.00059 0.00048 -0.00019
O21 -0.00128 -0.00230 -0.00176
O22 -0.00051 0.00273 -0.00307
O23 0.00305 -0.00173 -0.00092
O24 0.00042 -0.00072 -0.00098
O25 -0.00138 0.00099 0.00002
O26 -0.00076 0.00030 -0.00002
O27 0.00082 -0.00046 -0.00130
O28 -0.00153 -0.00193 -0.00085
O29 -0.00001 0.00065 -0.00181
O30 0.00074 -0.00007 -0.00055
O31 -0.00030 -0.00062 -0.00199
O32 0.00117 -0.00027 -0.00407
O33 0.00006 -0.00201 -0.00025
O34 -0.00159 0.00304 -0.00111
O35 0.00179 -0.00106 -0.00182
O36 0.00020 -0.00146 0.00067
Se1 -0.02337 0.02437 -0.05184
Se2 0.00067 -0.00211 -0.00485
Se3 0.00201 -0.00309 -0.00369
Se4 0.00528 -0.00300 -0.00311
Se5 -0.00224 0.00167 0.00119
Se6 0.00392 0.00305 -0.00180
Se7 0.00056 0.00406 0.00536
Se8 0.00046 -0.00169 0.00004
Se9 -0.00039 0.00241 0.00154
Se10 -0.00161 0.00053 0.00107
Se11 0.00128 -0.00258 0.00248
Se12 -0.00015 -0.00189 0.00275
Sr1 0.00135 0.00085 -0.00479
Sr2 -0.00017 -0.00019 0.00106
Sr3 0.00037 0.00098 -0.00148
Sr4 -0.00124 -0.00083 0.00288
Ba1 0.00167 0.00505 -0.00859
Ba2 -0.00009 -0.00185 -0.00110
Ba3 0.00142 0.00085 0.00166
Ba4 0.00078 -0.00194 0.00172
Ba5 0.00033 0.00084 -0.00173
Ba6 -0.00133 -0.00144 0.00236
Pb1 0.00161 0.00226 -0.00755
Pb2 -0.00079 -0.00005 0.00087

O12 moved by 0.01500 0.00002 0.00001
O1 -0.00030 -0.00053 0.00141
O2 0.00026 0.00353 -0.00238
O3 0.00071 0.00373 -0.00135
O4 -0.00006 0.00544 -0.00280
O5 -0.00092 0.00191 0.00170
O6 0.00641 -0.00218 0.00214
O7 -0.01048 -0.00339 -0.00615
O8 0.00061 0.00074 0.00106
O9 0.00420 0.00135 0.00232
O10 0.00125 -0.00290 -0.00004
O11 -0.01098 -0.04052 0.01148
O12 -0.07040 -0.03425 0.01709
O13 0.00005 0.00029 0.00040
O14 0.00141 0.00090 0.00155
O15 -0.00137 0.00058 -0.00034
O16 -0.00012 0.00034 0.00006
O17 0.00339 -0.00043 -0.00523
O18 -0.00171 0.00169 0.00181
O19 0.00021 -0.00118 0.00031
O20 0.00044 -0.00106 0.00008
O21 -0.00065 -0.00026 0.00161
O22 -0.00147 0.00163 -0.00278
O23 0.00307 -0.00117 -0.00021
O24 0.00045 -0.00094 -0.00093
O25 -0.00332 0.00078 0.00113
O26 -0.00202 -0.00032 0.00040
O27 0.00040 0.00011 -0.00024
O28 0.00005 -0.00399 0.00212
O29 -0.00016 0.00034 -0.00184
O30 -0.00099 0.00011 -0.00071
O31 -0.00015 -0.00017 -0.00148
O32 -0.00006 -0.00008 -0.00164
O33 -0.00051 -0.00003 0.00178
O34 -0.00051 0.00057 0.00018
O35 0.00152 -0.00056 -0.00170
O36 0.00077 -0.00123 0.00061
Se1 0.07566 0.07184 -0.02564
Se2 -0.00493 -0.00239 0.00043
Se3 0.00333 -0.00402 -0.00052
Se4 0.00042 -0.00044 -0.00192
Se5 -0.00228 0.00112 0.00032
Se6 0.00313 -0.00018 -0.00275
Se7 -0.00094 0.00539 0.00164
Se8 0.00079 0.00127 -0.00089
Se9 -0.00077 0.00195 0.00160
Se10 -0.00021 -0.00051 -0.00041
Se11 0.00254 -0.00143 0.00256
Se12 0.00136 -0.00203 0.00066
Sr1 -0.00011 0.00054 -0.00236
Sr2 -0.00163 -0.00026 0.00094
Sr3 -0.00264 -0.00220 -0.00092
Sr4 -0.00046 -0.00059 0.00241
Ba1 -0.00401 0.00200 0.00295
Ba2 -0.00317 -0.00225 -0.00118
Ba3 0.00014 0.00052 -0.00025
Ba4 0.00722 -0.00168 0.00330
Ba5 0.00558 0.00169 0.00008
Ba6 -0.00011 -0.00014 0.00003
Pb1 0.00149 0.00386 0.00009
Pb2 0.00058 -0.00095 0.00040

O12 moved by -0.01500 -0.00002 -0.00001
O1 -0.00243 0.00022 0.00000
O2 0.00017 -0.00402 0.00119
O3 -0.00210 0.00276 -0.00075
O4 -0.00025 -0.00414 0.00221
O5 0.00035 0.00065 0.00045
O6 -0.00644 -0.00047 -0.00103
O7 0.01023 0.00458 0.00668
O8 -0.00094 -0.00001 0.00070
O9 -0.00551 0.00021 0.00233
O10 -0.00102 0.00429 -0.00092
O11 0.01505 0.03816 -0.01246
O12 0.06926 0.03215 -0.01459
O13 -0.00214 0.00103 -0.00029
O14 -0.00215 0.00009 -0.00139
O15 0.00159 -0.00014 -0.00134
O16 0.00010 -0.00273 0.00256
O17 -0.00212 -0.00169 -0.00220
O18 0.00129 -0.00163 -0.00092
O19 -0.00114 0.00156 0.00057
O20 0.00066 0.00105 -0.00083
O21 0.00084 0.00010 0.00157
O22 0.00096 -0.00122 0.00284
O23 0.00094 -0.00090 -0.00033
O24 -0.00048 0.00141 0.00163
O25 0.00010 0.00104 0.00084
O26 0.00121 0.00022 -0.00025
O27 0.00065 0.00041 -0.00011
O28 -0.00073 -0.00391 0.00258
O29 0.00020 0.00034 0.00038
O30 0.00108 0.00015 0.00051
O31 -0.00034 -0.00004 -0.00048
O32 0.00092 -0.00056 0.00148
O33 0.00020 -0.00098 -0.00156
O34 -0.00122 0.00058 -0.00012
O35 0.00062 -0.00001 -0.00025
O36 -0.00018 -0.00149 0.00100
Se1 -0.07605 -0.06979 0.02491
Se2 0.00543 -0.00316 -0.00211
Se3 -0.00164 0.00387 -0.00391
Se4 0.00251 -0.00019 -0.00187
Se5 -0.00094 -0.00077 -0.00101
Se6 -0.00461 0.00000 -0.00025
Se7 0.00232 0.00427 -0.00011
Se8 0.00013 -0.00350 0.00172
Se9 0.00053 0.00155 0.00038
Se10 -0.00203 -0.00032 0.00053
Se11 -0.00033 0.00040 -0.00041
Se12 -0.00045 0.00176 -0.00338
Sr1 0.00000 -0.00107 0.00225
Sr2 0.00107 0.00030 -0.00027
Sr3 0.00289 0.00140 0.00169
Sr4 0.00097 0.00011 -0.00075
Ba1 0.00563 0.00016 -0.00272
Ba2 0.00238 0.00072 0.00138
Ba3 0.00153 0.00147 -0.00044
Ba4 -0.00862 0.00018 -0.00503
Ba5 -0.00473 -0.00066 0.00107
Ba6 -0.00135 -0.00038 -0.00136
Pb1 -0.00029 -0.00202 0.00065
Pb2 -0.00164 -0.00141 -0.00070

O12 moved by -0.00213 0.01485 0.00002
O1 -0.00390 0.00194 -0.00101
O2 0.00414 0.00115 -0.00156
O3 0.00023 0.00010 -0.00058
O4 0.00137 0.01125 -0.00533
O5 0.00115 0.01061 0.00252
O6 -0.00050 -0.00399 0.00100
O7 -0.00309 -0.02071 -0.02196
O8 -0.00080 0.00159 0.00087
O9 -0.00053 -0.00197 0.00437
O10 -0.00338 0.00705 -0.00116
O11 -0.02676 0.02737 -0.01094
O12 -0.02074 -0.31062 0.14137
O13 -0.00278 0.00366 0.00014
O14 -0.00097 -0.00018 -0.00302
O15 0.00047 0.00208 0.00129
O16 0.00289 0.00760 -0.00074
O17 -0.00154 -0.00201 -0.00546
O18 0.00114 -0.00166 0.00235
O19 -0.00121 0.00111 0.00355
O20 0.00008 0.00199 -0.00137
O21 0.00054 0.00137 0.00365
O22 0.00132 -0.00036 -0.00295
O23 0.00165 0.00034 0.00028
O24 0.00002 0.00038 0.00070
O25 -0.00064 0.00112 -0.00154
O26 -0.00307 0.00344 -0.00049
O27 0.00048 -0.00036 -0.00077
O28 -0.00065 -0.00328 0.00064
O29 -0.00014 0.00066 -0.00290
O30 0.00143 0.00076 0.00155
O31 -0.00036 0.00010 -0.00161
O32 -0.00012 -0.00051 -0.00487
O33 0.00056 -0.00206 0.00183
O34 -0.00086 0.00261 -0.00043
O35 0.00144 -0.00232 -0.00108
O36 -0.00080 -0.00110 0.00168
Se1 0.05267 0.28742 -0.10061
Se2 0.00028 0.00284 -0.00291
Se3 -0.00527 -0.00871 -0.00154
Se4 0.00311 -0.00245 -0.00124
Se5 -0.00157 -0.00201 -0.00272
Se6 -0.00214 0.00029 -0.00499
Se7 0.00121 0.00447 0.00332
Se8 0.00153 -0.00829 0.00244
Se9 -0.00002 0.00298 0.00083
Se10 -0.00160 -0.00004 -0.00053
Se11 0.00453 -0.00503 0.00450
Se12 -0.00083 0.00006 0.00383
Sr1 0.00488 0.00334 0.00577
Sr2 -0.00111 -0.00112 0.00229
Sr3 -0.00356 -0.00381 -0.00244
Sr4 -0.00299 -0.00148 0.00643
Ba1 -0.00283 0.01144 -0.00111
Ba2 -0.00258 -0.00273 -0.00287
Ba3 0.00010 0.00061 -0.00029
Ba4 0.00299 0.00437 0.00428
Ba5 0.00235 0.00036 -0.01014
Ba6 -0.00023 -0.00086 0.00036
Pb1 0.00448 -0.01527 -0.00242
Pb2 0.00052 -0.00350 0.00175

O12 moved by 0.00213 -0.01485 -0.00002
O1 0.00122 -0.00228 0.00248
O2 -0.00364 -0.00169 0.00035
O3 -0.00166 0.00651 -0.00156
O4 -0.00172 -0.01009 0.00480
O5 -0.00168 -0.00797 -0.00043
O6 0.00045 0.00135 0.00005
O7 0.00288 0.02244 0.02298
O8 0.00047 -0.00085 0.00089
O9 -0.00072 0.00359 0.00017
O10 0.00355 -0.00566 0.00018
O11 0.03126 -0.03028 0.01024
O12 0.02475 0.33120 -0.15446
O13 0.00069 -0.00235 -0.00004
O14 0.00022 0.00119 0.00323
O15 -0.00024 -0.00159 -0.00302
O16 -0.00287 -0.00992 0.00332
O17 0.00282 -0.00013 -0.00190
O18 -0.00157 0.00180 -0.00142
O19 0.00029 -0.00068 -0.00272
O20 0.00101 -0.00204 0.00059
O21 -0.00035 -0.00150 -0.00044
O22 -0.00184 0.00071 0.00312
O23 0.00236 -0.00240 -0.00083
O24 -0.00005 0.00015 0.00003
O25 -0.00259 0.00068 0.00354
O26 0.00227 -0.00354 0.00066
O27 0.00058 0.00088 0.00043
O28 -0.00003 -0.00466 0.00409
O29 0.00018 0.00003 0.00150
O30 -0.00132 -0.00049 -0.00171
O31 -0.00014 -0.00030 -0.00034
O32 0.00099 -0.00014 0.00478
O33 -0.00084 0.00106 -0.00162
O34 -0.00087 -0.00148 0.00051
O35 0.00066 0.00175 -0.00085
O36 0.00137 -0.00163 -0.00005
Se1 -0.05864 -0.30830 0.11391
Se2 0.00025 -0.00853 0.00139
Se3 0.00692 0.00855 -0.00278
Se4 -0.00021 0.00184 -0.00256
Se5 -0.00165 0.00230 0.00206
Se6 0.00070 -0.00061 0.00196
Se7 0.00018 0.00520 -0.00188
Se8 -0.00061 0.00606 -0.00156
Se9 -0.00019 0.00053 0.00114
Se10 -0.00065 -0.00078 0.00063
Se11 -0.00233 0.00401 -0.00240
Se12 0.00175 -0.00025 -0.00664
Sr1 -0.00506 -0.00394 -0.00589
Sr2 0.00055 0.00118 -0.00162
Sr3 0.00387 0.00298 0.00329
Sr4 0.00357 0.00103 -0.00486
Ba1 0.00420 -0.00918 0.00147
Ba2 0.00178 0.00126 0.00309
Ba3 0.00158 0.00137 -0.00044
Ba4 -0.00421 -0.00588 -0.00572
Ba5 -0.00154 0.00077 0.01143
Ba6 -0.00124 0.00033 -0.00174
Pb1 -0.00331 0.01727 0.00324
Pb2 -0.00158 0.00115 -0.00207

O12 moved by -0.00062 -0.00454 0.01428
O1 0.00014 -0.00180 0.00183
O2 -0.00196 -0.00308 -0.00097
O3 -0.00197 0.00464 -0.00248
O4 -0.00148 -0.00554 0.00162
O5 -0.00068 -0.00352 -0.00418
O6 0.00005 -0.00040 -0.00165
O7 -0.01025 -0.02451 0.03997
O8 0.00027 -0.00021 0.00062
O9 -0.00124 0.00180 -0.00347
O10 0.00143 -0.00165 -0.00299
O11 0.02493 -0.01922 -0.00381
O12 0.02955 0.25345 -0.19546
O13 -0.00007 -0.00067 -0.00063
O14 0.00027 0.00111 0.00466
O15 0.00050 0.00172 -0.00383
O16 -0.00229 -0.00809 0.00235
O17 0.00368 -0.00103 0.00020
O18 -0.00097 0.00420 -0.00015
O19 -0.00006 0.00080 -0.00227
O20 0.00100 -0.00296 -0.00087
O21 0.00040 0.00084 0.00295
O22 -0.00328 -0.00306 0.00795
O23 0.00193 -0.00146 -0.00037
O24 -0.00022 0.00140 0.00092
O25 -0.00212 -0.00050 0.00442
O26 0.00035 0.00016 0.00036
O27 0.00056 -0.00065 0.00177
O28 -0.00021 -0.00600 0.00519
O29 0.00001 0.00004 0.00158
O30 -0.00023 0.00038 0.00125
O31 -0.00021 0.00032 0.00112
O32 0.00142 -0.00097 0.00808
O33 0.00114 0.00185 0.00226
O34 -0.00080 -0.00043 0.00066
O35 -0.00081 0.00109 0.00115
O36 -0.00058 -0.00141 0.00122
Se1 -0.04717 -0.20443 0.13984
Se2 0.00130 -0.00367 0.00541
Se3 0.00468 0.00756 0.00253
Se4 0.00047 0.00118 -0.00243
Se5 -0.00106 0.00037 0.00109
Se6 -0.00045 -0.00542 0.00034
Se7 0.00014 0.00571 -0.00421
Se8 -0.00069 0.00186 0.00169
Se9 0.00134 0.00108 -0.00069
Se10 -0.00089 -0.00053 -0.00236
Se11 0.00040 0.00173 -0.00149
Se12 0.00193 0.00397 -0.01005
Sr1 -0.00728 -0.00047 -0.00613
Sr2 0.00026 0.00160 -0.00158
Sr3 0.00203 0.00090 0.00348
Sr4 0.00524 0.00345 -0.00671
Ba1 0.00631 -0.00439 0.00507
Ba2 0.00030 -0.00056 0.00318
Ba3 0.00073 0.00017 -0.00237
Ba4 -0.00186 -0.00246 0.00242
Ba5 0.00021 -0.00501 0.00728
Ba6 -0.00091 -0.00074 -0.00345
Pb1 -0.00201 0.01114 0.00368
Pb2 -0.00121 0.00034 -0.00357

O12 moved by 0.00062 0.00454 -0.01428
O1 -0.00285 0.00148 -0.00042
O2 0.00244 0.00258 -0.00020
O3 0.00055 0.00195 0.00032
O4 0.00117 0.00681 -0.00222
O5 0.00012 0.00605 0.00636
O6 -0.00009 -0.00223 0.00273
O7 0.00951 0.02449 -0.03767
O8 -0.00060 0.00093 0.00113
O9 0.00003 -0.00020 0.00810
O10 -0.00120 0.00297 0.00207
O11 -0.02092 0.01708 0.00250
O12 -0.02628 -0.23744 0.18928
O13 -0.00202 0.00197 0.00075
O14 -0.00104 -0.00014 -0.00450
O15 -0.00028 -0.00129 0.00215
O16 0.00231 0.00575 0.00026
O17 -0.00247 -0.00111 -0.00761
O18 0.00053 -0.00414 0.00105
O19 -0.00086 -0.00039 0.00314
O20 0.00009 0.00296 0.00014
O21 -0.00022 -0.00100 0.00022
O22 0.00283 0.00348 -0.00795
O23 0.00208 -0.00060 -0.00017
O24 0.00019 -0.00090 -0.00019
O25 -0.00112 0.00234 -0.00243
O26 -0.00115 -0.00027 -0.00020
O27 0.00051 0.00119 -0.00212
O28 -0.00047 -0.00190 -0.00049
O29 0.00004 0.00063 -0.00304
O30 0.00032 -0.00012 -0.00145
O31 -0.00029 -0.00052 -0.00308
O32 -0.00053 0.00031 -0.00821
O33 -0.00144 -0.00286 -0.00208
O34 -0.00093 0.00157 -0.00060
O35 0.00291 -0.00163 -0.00310
O36 0.00117 -0.00130 0.00038
Se1 0.04341 0.18917 -0.13345
Se2 -0.00082 -0.00200 -0.00697
Se3 -0.00300 -0.00774 -0.00701
Se4 0.00244 -0.00180 -0.00135
Se5 -0.00217 -0.00006 -0.00178
Se6 -0.00101 0.00527 -0.00334
Se7 0.00127 0.00395 0.00572
Se8 0.00163 -0.00406 -0.00090
Se9 -0.00156 0.00241 0.00269
Se10 -0.00135 -0.00031 0.00250
Se11 0.00181 -0.00273 0.00363
Se12 -0.00101 -0.00428 0.00731
Sr1 0.00707 -0.00011 0.00608
Sr2 -0.00083 -0.00157 0.00225
Sr3 -0.00175 -0.00173 -0.00271
Sr4 -0.00462 -0.00387 0.00832
Ba1 -0.00507 0.00666 -0.00476
Ba2 -0.00108 -0.00091 -0.00296
Ba3 0.00096 0.00183 0.00168
Ba4 0.00029 0.00098 -0.00430
Ba5 0.00059 0.00610 -0.00595
Ba6 -0.00057 0.00025 0.00211
Pb1 0.00321 -0.00925 -0.00293
Pb2 0.00015 -0.00272 0.00327

O13 moved by 0.01500 0.00002 0.00001
O1 0.00216 -0.00171 0.00007
O2 0.01200 0.00553 0.00115
O3 -0.00180 0.00080 -0.00109
O4 -0.00168 0.00145 -0.00103
O5 0.00662 0.00035 0.00037
O6 -0.00184 -0.00021 0.00078
O7 0.00011 0.00004 0.00066
O8 0.00593 -0.00526 -0.00958
O9 -0.00124 -0.00275 0.00242
O10 -0.01432 -0.02873 0.01120
O11 0.00253 -0.00116 -0.00040
O12 0.00123 -0.00209 0.00108
O13 -0.38986 0.14126 0.01800
O14 -0.00126 -0.00009 -0.00090
O15 0.00177 0.00580 -0.00240
O16 0.00552 -0.00101 0.00223
O17 -0.00126 -0.00106 -0.00462
O18 -0.00258 -0.00124 0.00085
O19 0.00211 -0.00086 -0.00089
O20 -0.00006 -0.01480 -0.03332
O21 -0.00007 0.00046 0.00066
O22 0.00082 -0.00001 -0.00006
O23 0.00911 -0.00744 0.00691
O24 0.00105 -0.00262 0.00131
O25 0.00170 -0.00027 -0.00032
O26 -0.00163 0.00183 0.00243
O27 0.00230 -0.00012 0.00061
O28 -0.00092 -0.00359 0.00221
O29 -0.00066 0.00029 -0.00061
O30 0.00305 0.00068 -0.00076
O31 -0.00219 0.00032 -0.00124
O32 0.00125 -0.00075 -0.00103
O33 0.00272 0.00081 -0.00211
O34 -0.00032 0.00091 -0.00198
O35 -0.00038 -0.00010 -0.00132
O36 -0.00145 -0.00026 0.00008
Se1 -0.00082 0.00213 -0.00074
Se2 0.00315 0.00063 -0.00132
Se3 -0.01102 0.00253 -0.00007
Se4 0.00033 0.00167 0.00408
Se5 -0.00819 0.00419 -0.00052
Se6 0.00062 -0.00126 0.00042
Se7 0.00128 0.00507 0.00165
Se8 0.38374 -0.09920 0.00493
Se9 0.00099 0.00055 0.00140
Se10 -0.00311 0.00099 0.00101
Se11 0.00522 -0.00214 0.00161
Se12 -0.00240 0.00055 -0.00103
Sr1 -0.00043 -0.00023 -0.00016
Sr2 0.00389 -0.00458 -0.00945
Sr3 0.00460 0.00910 0.00090
Sr4 0.00081 0.00056 0.00151
Ba1 0.00027 0.00122 0.00032
Ba2 0.00131 -0.00701 0.00401
Ba3 0.00284 0.00165 -0.00061
Ba4 -0.00191 0.00707 0.00205
Ba5 -0.00354 0.00183 -0.00465
Ba6 -0.00219 -0.00030 -0.00057
Pb1 -0.00718 -0.00257 -0.00161
Pb2 -0.00673 -0.00688 0.00746

O13 moved by -0.01500 -0.00002 -0.00001
O1 -0.00487 0.00139 0.00137
O2 -0.01157 -0.00615 -0.00236
O3 0.00038 0.00572 -0.00105
O4 0.00133 -0.00027 0.00041
O5 -0.00710 0.00216 0.00178
O6 0.00181 -0.00245 0.00030
O7 -0.00041 0.00112 0.00022
O8 -0.00624 0.00604 0.01139
O9 -0.00004 0.00429 0.00216
O10 0.01411 0.02964 -0.01191
O11 0.00141 -0.00078 -0.00074
O12 -0.00097 0.00110 -0.00004
O13 0.35898 -0.12577 -0.01675
O14 0.00051 0.00107 0.00109
O15 -0.00161 -0.00539 0.00072
O16 -0.00554 -0.00143 0.00036
O17 0.00251 -0.00108 -0.00277
O18 0.00214 0.00129 0.00005
O19 -0.00300 0.00128 0.00174
O20 0.00105 0.01452 0.03193
O21 0.00026 -0.00061 0.00254
O22 -0.00132 0.00040 0.00015
O23 -0.00502 0.00540 -0.00750
O24 -0.00108 0.00312 -0.00058
O25 -0.00492 0.00208 0.00230
O26 0.00077 -0.00191 -0.00225
O27 -0.00123 0.00064 -0.00094
O28 0.00023 -0.00433 0.00250
O29 0.00068 0.00037 -0.00089
O30 -0.00295 -0.00041 0.00058
O31 0.00168 -0.00051 -0.00071
O32 -0.00038 0.00009 0.00091
O33 -0.00302 -0.00180 0.00233
O34 -0.00141 0.00022 0.00204
O35 0.00248 -0.00046 -0.00062
O36 0.00204 -0.00245 0.00154
Se1 -0.00069 -0.00148 0.00065
Se2 -0.00262 -0.00621 -0.00027
Se3 0.01266 -0.00257 -0.00429
Se4 0.00257 -0.00226 -0.00783
Se5 0.00495 -0.00388 -0.00014
Se6 -0.00208 0.00111 -0.00344
Se7 0.00010 0.00462 -0.00016
Se8 -0.35307 0.08376 -0.00491
Se9 -0.00121 0.00295 0.00058
Se10 0.00088 -0.00181 -0.00091
Se11 -0.00292 0.00112 0.00060
Se12 0.00331 -0.00079 -0.00173
Sr1 0.00025 -0.00033 0.00004
Sr2 -0.00458 0.00452 0.00990
Sr3 -0.00442 -0.00979 -0.00009
Sr4 -0.00025 -0.00098 0.00010
Ba1 0.00091 0.00105 0.00011
Ba2 -0.00225 0.00533 -0.00360
Ba3 -0.00116 0.00034 -0.00010
Ba4 0.00078 -0.00860 -0.00338
Ba5 0.00440 -0.00088 0.00573
Ba6 0.00073 -0.00021 -0.00078
Pb1 0.00835 0.00438 0.00234
Pb2 0.00565 0.00445 -0.00772

O13 moved by -0.00213 0.01485 0.00002
O1 -0.00307 0.00109 0.00205
O2 0.00419 0.00013 -0.00008
O3 -0.00052 0.00638 -0.00038
O4 0.00211 -0.00008 0.00503
O5 -0.00062 -0.00059 0.00090
O6 -0.00079 0.00050 0.00068
O7 -0.00004 0.00202 0.00097
O8 -0.00513 0.00143 0.00957
O9 -0.00108 0.00769 0.00371
O10 -0.03647 0.02500 -0.01267
O11 0.00152 0.00026 -0.00040
O12 -0.00039 0.00271 -0.00002
O13 0.18021 -0.16881 -0.00526
O14 -0.00072 0.00149 0.00098
O15 0.00586 0.00237 -0.00319
O16 -0.00164 -0.00397 0.00139
O17 0.00140 0.00054 -0.00183
O18 0.00105 0.00273 -0.00138
O19 -0.00315 0.00094 -0.00002
O20 -0.02116 0.00178 0.01837
O21 0.00041 -0.00141 -0.00053
O22 -0.00053 0.00159 0.00003
O23 -0.00538 0.00185 -0.00748
O24 -0.00069 0.00290 -0.00083
O25 -0.00359 0.00176 0.00206
O26 0.00145 -0.00247 -0.00025
O27 0.00042 -0.00011 0.00006
O28 -0.00023 -0.00353 0.00298
O29 0.00047 0.00051 0.00101
O30 -0.00106 -0.00145 -0.00020
O31 0.00025 -0.00106 -0.00111
O32 0.00025 0.00055 0.00109
O33 -0.00019 0.00008 -0.00156
O34 -0.00119 -0.00172 0.00099
O35 0.00164 0.00023 -0.00091
O36 0.00043 -0.00181 -0.00030
Se1 -0.00107 -0.00354 0.00025
Se2 0.00033 -0.00797 -0.00221
Se3 0.00159 0.00345 -0.00226
Se4 0.00219 -0.00046 -0.00749
Se5 0.00280 -0.00200 0.00092
Se6 -0.00137 -0.00275 0.00204
Se7 0.00109 0.00361 -0.00080
Se8 -0.12648 0.10004 -0.00028
Se9 -0.00058 0.00125 0.00133
Se10 -0.00017 0.00074 0.00146
Se11 -0.00191 0.00463 -0.00314
Se12 0.00173 -0.00166 -0.00196
Sr1 0.00002 -0.00160 -0.00060
Sr2 -0.00140 0.00893 0.00372
Sr3 0.00038 0.01299 0.00180
Sr4 0.00025 -0.00189 -0.00070
Ba1 0.00073 -0.00212 -0.00007
Ba2 -0.00031 0.00839 -0.00329
Ba3 0.00046 0.00106 0.00140
Ba4 0.00079 -0.00814 -0.00347
Ba5 0.00328 0.00042 0.00465
Ba6 -0.00074 -0.00024 -0.00071
Pb1 0.00185 0.00278 -0.00023
Pb2 0.00249 0.00454 -0.00384

O13 moved by 0.00213 -0.01485 -0.00002
O1 0.00034 -0.00141 -0.00062
O2 -0.00376 -0.00062 -0.00111
O3 -0.00091 0.00020 -0.00172
O4 -0.00238 0.00126 -0.00549
O5 0.00003 0.00313 0.00119
O6 0.00072 -0.00311 0.00040
O7 -0.00026 -0.00084 -0.00009
O8 0.00472 -0.00070 -0.00770
O9 -0.00022 -0.00596 0.00090
O10 0.03794 -0.02441 0.01216
O11 0.00244 -0.00221 -0.00074
O12 0.00066 -0.00365 0.00104
O13 -0.19036 0.16946 0.00498
O14 -0.00004 -0.00049 -0.00079
O15 -0.00556 -0.00193 0.00147
O16 0.00159 0.00150 0.00125
O17 -0.00013 -0.00265 -0.00554
O18 -0.00143 -0.00262 0.00223
O19 0.00217 -0.00054 0.00087
O20 0.02262 -0.00161 -0.01920
O21 -0.00022 0.00123 0.00368
O22 0.00004 -0.00117 0.00006
O23 0.00931 -0.00390 0.00680
O24 0.00065 -0.00237 0.00154
O25 0.00034 0.00007 -0.00005
O26 -0.00225 0.00234 0.00038
O27 0.00065 0.00062 -0.00039
O28 -0.00045 -0.00437 0.00176
O29 -0.00043 0.00016 -0.00244
O30 0.00115 0.00171 0.00002
O31 -0.00074 0.00084 -0.00082
O32 0.00062 -0.00119 -0.00118
O33 -0.00009 -0.00108 0.00177
O34 -0.00055 0.00284 -0.00091
O35 0.00046 -0.00078 -0.00101
O36 0.00015 -0.00092 0.00191
Se1 -0.00048 0.00414 -0.00034
Se2 0.00022 0.00227 0.00057
Se3 0.00015 -0.00356 -0.00214
Se4 0.00074 -0.00014 0.00366
Se5 -0.00599 0.00232 -0.00157
Se6 -0.00013 0.00257 -0.00501
Se7 0.00030 0.00604 0.00227
Se8 0.13434 -0.10330 0.00085
Se9 0.00036 0.00225 0.00063
Se10 -0.00206 -0.00154 -0.00135
Se11 0.00410 -0.00553 0.00519
Se12 -0.00079 0.00138 -0.00083
Sr1 -0.00019 0.00103 0.00046
Sr2 0.00077 -0.00879 -0.00311
Sr3 -0.00033 -0.01175 -0.00079
Sr4 0.00032 0.00143 0.00226
Ba1 0.00047 0.00433 0.00050
Ba2 -0.00064 -0.00992 0.00372
Ba3 0.00122 0.00093 -0.00207
Ba4 -0.00191 0.00645 0.00214
Ba5 -0.00240 0.00049 -0.00349
Ba6 -0.00073 -0.00028 -0.00064
Pb1 -0.00062 -0.00078 0.00101
Pb2 -0.00352 -0.00684 0.00346

O13 moved by -0.00062 -0.00454 0.01428
O1 -0.00266 0.00042 0.00116
O2 -0.00017 0.00014 -0.00379
O3 -0.00066 0.00276 -0.00116
O4 0.00085 0.00292 -0.00072
O5 -0.00110 0.00100 -0.00166
O6 0.00074 -0.00341 0.00023
O7 -0.00006 0.00024 0.00030
O8 -0.00321 0.00400 0.00274
O9 -0.00048 -0.00097 0.00090
O10 0.02498 -0.01345 -0.00338
O11 0.00221 -0.00106 -0.00098
O12 0.00052 -0.00118 -0.00001
O13 -0.00793 0.03879 -0.07768
O14 -0.00104 0.00071 0.00061
O15 -0.00435 -0.00213 -0.00135
O16 0.00125 0.00049 -0.00048
O17 0.00038 0.00055 -0.00325
O18 -0.00007 -0.00068 0.00059
O19 0.00045 -0.00048 -0.00213
O20 -0.03332 0.01371 -0.00017
O21 0.00018 -0.00040 0.00275
O22 -0.00020 0.00034 0.00014
O23 0.01047 -0.00722 0.00410
O24 0.00072 -0.00228 0.00138
O25 -0.00268 0.00195 0.00176
O26 0.00219 0.00042 -0.00068
O27 0.00160 -0.00178 0.00324
O28 -0.00056 -0.00350 0.00340
O29 0.00155 0.00245 0.00279
O30 -0.00040 -0.00020 0.00165
O31 -0.00098 -0.00014 0.00306
O32 0.00045 0.00033 0.00119
O33 -0.00194 -0.00183 0.00525
O34 -0.00141 0.00130 0.00162
O35 0.00116 -0.00040 0.00038
O36 0.00056 -0.00401 0.00405
Se1 -0.00100 0.00074 0.00042
Se2 -0.00052 -0.00069 0.00018
Se3 0.00034 -0.00102 0.00191
Se4 0.00244 -0.00178 -0.00389
Se5 -0.00590 0.00349 0.00151
Se6 -0.00111 0.00178 -0.00308
Se7 0.00120 0.00403 -0.00047
Se8 0.02310 -0.02687 0.05298
Se9 0.00024 0.00362 -0.00333
Se10 -0.00079 0.00038 -0.00475
Se11 -0.00421 -0.00306 0.00119
Se12 0.00105 -0.00106 -0.00204
Sr1 -0.00005 -0.00011 -0.00105
Sr2 -0.00231 -0.00171 0.00376
Sr3 -0.00005 -0.00275 0.00677
Sr4 0.00042 -0.00138 -0.00042
Ba1 0.00058 0.00212 0.00169
Ba2 -0.00136 -0.00496 0.00927
Ba3 0.00142 0.00238 -0.00368
Ba4 -0.00063 -0.00139 0.00192
Ba5 -0.00096 0.00138 -0.00190
Ba6 -0.00133 0.00000 -0.00279
Pb1 0.00070 -0.00068 0.00344
Pb2 0.00169 0.00011 -0.00352

O13 moved by 0.00062 0.00454 -0.01428
O1 -0.00006 -0.00074 0.00025
O2 0.00061 -0.00066 0.00259
O3 -0.00075 0.00382 -0.00098
O4 -0.00114 -0.00169 0.00015
O5 0.00047 0.00154 0.00375
O6 -0.00075 0.00076 0.00083
O7 -0.00024 0.00093 0.00056
O8 0.00285 -0.00323 -0.00097
O9 -0.00079 0.00258 0.00369
O10 -0.02431 0.01457 0.00217
O11 0.00174 -0.00088 -0.00016
O12 -0.00027 0.00023 0.00103
O13 0.00850 -0.03697 0.07799
O14 0.00029 0.00029 -0.00041
O15 0.00462 0.00258 -0.00033
O16 -0.00131 -0.00295 0.00312
O17 0.00090 -0.00268 -0.00411
O18 -0.00036 0.00077 0.00030
O19 -0.00138 0.00089 0.00300
O20 0.03478 -0.01412 -0.00054
O21 0.00001 0.00023 0.00043
O22 -0.00031 0.00007 -0.00004
O23 -0.00656 0.00523 -0.00469
O24 -0.00076 0.00279 -0.00065
O25 -0.00059 -0.00013 0.00025
O26 -0.00294 -0.00054 0.00079
O27 -0.00056 0.00231 -0.00359
O28 -0.00011 -0.00443 0.00132
O29 -0.00147 -0.00172 -0.00417
O30 0.00046 0.00047 -0.00182
O31 0.00051 -0.00008 -0.00502
O32 0.00042 -0.00097 -0.00128
O33 0.00161 0.00080 -0.00497
O34 -0.00034 -0.00014 -0.00155
O35 0.00097 -0.00017 -0.00231
O36 0.00004 0.00126 -0.00242
Se1 -0.00052 -0.00014 -0.00049
Se2 0.00100 -0.00498 -0.00176
Se3 0.00145 0.00093 -0.00631
Se4 0.00049 0.00114 0.00011
Se5 0.00268 -0.00317 -0.00220
Se6 -0.00036 -0.00197 0.00008
Se7 0.00019 0.00564 0.00193
Se8 -0.02477 0.02546 -0.05233
Se9 -0.00048 -0.00010 0.00530
Se10 -0.00142 -0.00123 0.00483
Se11 0.00630 0.00203 0.00100
Se12 -0.00010 0.00080 -0.00074
Sr1 -0.00014 -0.00044 0.00093
Sr2 0.00144 0.00150 -0.00373
Sr3 0.00032 0.00191 -0.00591
Sr4 0.00016 0.00091 0.00200
Ba1 0.00060 0.00012 -0.00126
Ba2 0.00006 0.00297 -0.00834
Ba3 0.00027 -0.00040 0.00297
Ba4 -0.00048 -0.00029 -0.00329
Ba5 0.00187 -0.00045 0.00309
Ba6 -0.00015 -0.00051 0.00144
Pb1 0.00052 0.00264 -0.00265
Pb2 -0.00273 -0.00240 0.00312

O14 moved by 0.01500 0.00002 0.00001
O1 -0.00244 0.00173 0.00394
O2 0.00394 -0.00159 -0.00228
O3 -0.00285 0.00397 -0.00103
O4 0.00003 0.00133 -0.00251
O5 0.00056 0.00082 0.00009
O6 -0.00126 -0.00108 0.00064
O7 0.00247 0.00184 -0.00149
O8 -0.00064 0.00057 0.00150
O9 -0.00235 0.00090 0.00291
O10 -0.00089 0.00187 -0.00013
O11 0.00402 -0.00104 -0.00050
O12 0.00191 -0.00083 0.00116
O13 -0.00193 0.00019 -0.00083
O14 -0.36555 0.11513 0.01816
O15 0.00103 -0.00176 0.00018
O16 0.00096 -0.00137 0.00136
O17 -0.00267 -0.01732 -0.03339
O18 0.00371 -0.00389 0.00445
O19 -0.00035 0.00058 -0.00075
O20 -0.00130 -0.00001 -0.00138
O21 0.00205 -0.00091 0.00127
O22 0.00616 0.00066 0.00056
O23 0.00018 -0.00204 0.00011
O24 -0.00008 0.00485 -0.00110
O25 0.01034 0.00712 0.00304
O26 0.00355 -0.00170 -0.00123
O27 0.00206 -0.00224 0.00039
O28 -0.01018 -0.03348 0.01743
O29 0.00574 -0.00675 -0.01245
O30 0.00080 -0.00021 0.00011
O31 -0.00117 -0.00366 -0.00103
O32 0.00764 -0.00146 -0.00107
O33 0.00022 -0.00119 0.00050
O34 -0.00235 0.00158 -0.00035
O35 -0.00140 0.00055 -0.00070
O36 -0.00107 -0.00479 0.00073
Se1 -0.00220 0.00131 0.00065
Se2 0.00150 -0.00364 -0.00135
Se3 -0.00209 0.00076 -0.00189
Se4 0.00566 -0.00218 -0.00200
Se5 -0.00078 -0.00127 0.00131
Se6 -0.00553 0.00281 -0.00236
Se7 0.35856 -0.06767 0.00181
Se8 0.00095 -0.00123 0.00158
Se9 0.00393 0.00715 0.00024
Se10 -0.00143 0.00177 -0.00096
Se11 -0.00015 0.00140 0.00773
Se12 -0.01178 0.00227 0.00115
Sr1 -0.00488 0.00121 -0.00619
Sr2 -0.00146 0.00832 0.00305
Sr3 0.00185 0.00013 0.00027
Sr4 0.00288 -0.00660 0.00519
Ba1 -0.00334 -0.00278 0.00526
Ba2 0.00030 0.00000 0.00064
Ba3 0.00473 0.01105 -0.00024
Ba4 0.00413 -0.00448 -0.00773
Ba5 0.00005 0.00060 0.00005
Ba6 -0.00790 -0.00410 -0.00283
Pb1 -0.00144 0.00073 0.00016
Pb2 -0.00042 -0.00196 0.00011

O14 moved by -0.01500 -0.00002 -0.00001
O1 -0.00019 -0.00208 -0.00254
O2 -0.00353 0.00107 0.00111
O3 0.00142 0.00257 -0.00111
O4 -0.00035 -0.00012 0.00196
O5 -0.00112 0.00172 0.00203
O6 0.00123 -0.00155 0.00043
O7 -0.00277 -0.00067 0.00234
O8 0.00035 0.00019 0.00033
O9 0.00108 0.00069 0.00168
O10 0.00112 -0.00050 -0.00082
O11 -0.00006 -0.00091 -0.00064
O12 -0.00166 -0.00013 -0.00014
O13 -0.00016 0.00112 0.00094
O14 0.39469 -0.12747 -0.01918
O15 -0.00081 0.00220 -0.00188
O16 -0.00099 -0.00106 0.00127
O17 0.00407 0.01546 0.02658
O18 -0.00420 0.00396 -0.00355
O19 -0.00056 -0.00018 0.00159
O20 0.00240 -0.00002 0.00063
O21 -0.00189 0.00075 0.00191
O22 -0.00667 -0.00025 -0.00042
O23 0.00383 0.00000 -0.00066
O24 0.00011 -0.00430 0.00180
O25 -0.01359 -0.00519 -0.00102
O26 -0.00433 0.00159 0.00137
O27 -0.00099 0.00280 -0.00074
O28 0.00987 0.02606 -0.01301
O29 -0.00571 0.00736 0.01094
O30 -0.00070 0.00047 -0.00029
O31 0.00068 0.00352 -0.00091
O32 -0.00685 0.00085 0.00092
O33 -0.00051 0.00020 -0.00028
O34 0.00066 -0.00042 0.00047
O35 0.00351 -0.00110 -0.00124
O36 0.00166 0.00212 0.00090
Se1 0.00067 -0.00070 -0.00072
Se2 -0.00099 -0.00200 -0.00024
Se3 0.00383 -0.00087 -0.00252
Se4 -0.00287 0.00158 -0.00188
Se5 -0.00244 0.00156 -0.00196
Se6 0.00408 -0.00299 -0.00065
Se7 -0.38799 0.08956 0.00095
Se8 -0.00003 -0.00098 -0.00075
Se9 -0.00419 -0.00372 0.00172
Se10 -0.00082 -0.00263 0.00107
Se11 0.00237 -0.00243 -0.00567
Se12 0.01281 -0.00262 -0.00396
Sr1 0.00470 -0.00178 0.00612
Sr2 0.00090 -0.00834 -0.00240
Sr3 -0.00153 -0.00093 0.00054
Sr4 -0.00204 0.00641 -0.00391
Ba1 0.00451 0.00508 -0.00487
Ba2 -0.00108 -0.00152 -0.00043
Ba3 -0.00292 -0.00914 -0.00046
Ba4 -0.00518 0.00293 0.00650
Ba5 0.00082 0.00034 0.00109
Ba6 0.00640 0.00368 0.00152
Pb1 0.00258 0.00118 0.00060
Pb2 -0.00063 -0.00043 -0.00044

O14 moved by -0.00213 0.01485 0.00002
O1 0.00045 -0.00251 0.00009
O2 -0.00194 0.00087 0.00072
O3 -0.00048 0.00305 -0.00252
O4 -0.00028 -0.00129 0.00087
O5 -0.00050 0.00210 0.00220
O6 0.00040 -0.00088 0.00032
O7 -0.00014 0.00086 -0.00132
O8 0.00032 0.00053 0.00227
O9 -0.00034 -0.00008 0.00181
O10 0.00026 0.00113 -0.00003
O11 0.00186 -0.00224 -0.00113
O12 0.00028 -0.00105 0.00089
O13 -0.00149 0.00162 0.00066
O14 0.17709 -0.14353 -0.00617
O15 -0.00044 0.00225 -0.00195
O16 -0.00015 0.00005 0.00121
O17 -0.02023 -0.00014 0.01108
O18 -0.00461 0.00101 -0.00418
O19 -0.00019 -0.00044 -0.00101
O20 0.00130 0.00144 0.00121
O21 -0.00256 0.00093 0.00038
O22 -0.00199 -0.00265 0.00000
O23 0.00337 0.00107 -0.00182
O24 0.00353 0.00120 -0.00133
O25 0.00220 0.00181 0.00177
O26 -0.00222 0.00114 0.00136
O27 -0.00030 0.00402 -0.00065
O28 -0.04046 0.01582 -0.01166
O29 -0.00476 0.00161 0.00779
O30 -0.00026 0.00151 -0.00010
O31 -0.00080 0.00650 0.00002
O32 -0.00021 -0.00202 -0.00010
O33 -0.00008 0.00089 0.00045
O34 0.00073 -0.00073 0.00368
O35 0.00051 0.00204 -0.00101
O36 0.00036 0.00283 0.00202
Se1 -0.00040 0.00182 0.00124
Se2 -0.00022 -0.00356 -0.00002
Se3 0.00228 -0.00142 -0.00276
Se4 -0.00127 0.00427 -0.00492
Se5 -0.00260 -0.00186 0.00200
Se6 0.00269 -0.00172 0.00027
Se7 -0.11754 0.09721 0.00091
Se8 0.00086 -0.00236 -0.00096
Se9 -0.00038 -0.00507 0.00042
Se10 -0.00126 -0.00407 0.00061
Se11 0.00175 -0.00095 -0.00425
Se12 0.00169 0.00372 -0.00154
Sr1 0.00315 -0.00040 0.00455
Sr2 0.00075 -0.00676 -0.00198
Sr3 -0.00015 -0.00031 0.00167
Sr4 0.00003 0.00821 -0.00130
Ba1 0.00203 0.00491 -0.00122
Ba2 -0.00056 -0.00228 -0.00126
Ba3 0.00152 0.00876 0.00014
Ba4 -0.00165 0.00669 0.00302
Ba5 0.00062 -0.00075 0.00026
Ba6 0.00011 0.00105 -0.00076
Pb1 0.00059 0.00112 0.00049
Pb2 -0.00030 -0.00496 -0.00045

O14 moved by 0.00213 -0.01485 -0.00002
O1 -0.00316 0.00221 0.00136
O2 0.00240 -0.00141 -0.00193
O3 -0.00094 0.00351 0.00040
O4 -0.00003 0.00252 -0.00143
O5 -0.00006 0.00042 -0.00010
O6 -0.00043 -0.00176 0.00075
O7 -0.00017 0.00031 0.00221
O8 -0.00064 0.00022 -0.00050
O9 -0.00094 0.00170 0.00278
O10 -0.00003 0.00021 -0.00094
O11 0.00209 0.00031 -0.00001
O12 -0.00003 0.00011 0.00013
O13 -0.00059 -0.00033 -0.00056
O14 -0.17085 0.14519 0.00668
O15 0.00068 -0.00184 0.00027
O16 0.00012 -0.00252 0.00143
O17 0.02110 -0.00219 -0.01840
O18 0.00424 -0.00093 0.00516
O19 -0.00074 0.00086 0.00189
O20 -0.00022 -0.00150 -0.00197
O21 0.00281 -0.00110 0.00282
O22 0.00153 0.00307 0.00009
O23 0.00060 -0.00316 0.00131
O24 -0.00362 -0.00069 0.00208
O25 -0.00542 -0.00004 0.00022
O26 0.00146 -0.00126 -0.00121
O27 0.00135 -0.00353 0.00032
O28 0.03855 -0.02314 0.01593
O29 0.00488 -0.00092 -0.00934
O30 0.00034 -0.00125 -0.00009
O31 0.00032 -0.00683 -0.00199
O32 0.00111 0.00136 0.00000
O33 -0.00022 -0.00190 -0.00024
O34 -0.00249 0.00191 -0.00369
O35 0.00163 -0.00263 -0.00093
O36 0.00023 -0.00560 -0.00045
Se1 -0.00113 -0.00123 -0.00133
Se2 0.00073 -0.00207 -0.00156
Se3 -0.00057 0.00135 -0.00162
Se4 0.00418 -0.00498 0.00118
Se5 -0.00060 0.00219 -0.00270
Se6 -0.00420 0.00155 -0.00330
Se7 0.11320 -0.08698 0.00091
Se8 0.00005 0.00018 0.00181
Se9 0.00013 0.00865 0.00159
Se10 -0.00096 0.00328 -0.00050
Se11 0.00044 -0.00005 0.00640
Se12 -0.00079 -0.00396 -0.00122
Sr1 -0.00334 -0.00013 -0.00470
Sr2 -0.00131 0.00690 0.00263
Sr3 0.00045 -0.00049 -0.00089
Sr4 0.00071 -0.00863 0.00269
Ba1 -0.00087 -0.00272 0.00169
Ba2 -0.00022 0.00079 0.00151
Ba3 0.00028 -0.00813 -0.00091
Ba4 0.00055 -0.00841 -0.00438
Ba5 0.00024 0.00170 0.00089
Ba6 -0.00164 -0.00164 -0.00060
Pb1 0.00057 0.00080 0.00027
Pb2 -0.00080 0.00266 0.00011

O14 moved by -0.00062 -0.00454 0.01428
O1 0.00129 0.00043 0.00060
O2 -0.00062 0.00061 0.00034
O3 -0.00038 0.00040 0.00242
O4 -0.00064 0.00087 0.00126
O5 -0.00019 0.00211 0.00244
O6 0.00003 -0.00165 0.00172
O7 -0.00179 -0.00058 0.00510
O8 0.00201 0.00251 0.00489
O9 -0.00132 0.00051 0.00660
O10 -0.00048 0.00219 0.00105
O11 0.00207 -0.00137 0.00077
O12 0.00134 -0.00309 0.00410
O13 -0.00178 0.00110 0.00064
O14 -0.00486 0.03046 -0.07970
O15 0.00094 -0.00171 0.00050
O16 -0.00004 -0.00076 0.00121
O17 -0.02990 0.01158 -0.00650
O18 0.00475 -0.00414 0.00271
O19 -0.00056 -0.00013 0.00199
O20 0.00046 0.00177 -0.00031
O21 0.00088 -0.00088 0.00029
O22 0.00130 0.00172 -0.00190
O23 0.00197 -0.00143 -0.00007
O24 -0.00273 -0.00175 0.00032
O25 -0.00222 0.00089 -0.00225
O26 -0.00189 0.00068 0.00095
O27 0.00123 -0.00102 -0.00070
O28 0.02907 -0.01685 0.00060
O29 -0.00325 0.00499 0.00207
O30 0.00044 -0.00008 -0.00040
O31 -0.00016 -0.00185 -0.00227
O32 -0.00013 -0.00064 -0.00277
O33 -0.00005 -0.00099 0.00003
O34 0.00009 0.00297 -0.00110
O35 0.00157 -0.00266 -0.00149
O36 0.00041 -0.00252 0.00037
Se1 -0.00046 0.00202 -0.00462
Se2 0.00057 -0.00104 -0.00551
Se3 0.00119 -0.00126 -0.00292
Se4 -0.00414 -0.00315 -0.00112
Se5 -0.00173 0.00167 -0.00210
Se6 -0.00439 0.00277 -0.00095
Se7 0.01197 -0.01830 0.05534
Se8 0.00093 -0.00254 -0.00035
Se9 -0.00062 0.00479 0.00164
Se10 -0.00134 0.00047 0.00017
Se11 0.00213 -0.00199 -0.00164
Se12 -0.00012 -0.00137 0.00277
Sr1 -0.00191 0.00064 -0.00273
Sr2 -0.00022 -0.00110 0.00273
Sr3 0.00073 0.00066 -0.00240
Sr4 0.00002 -0.00295 0.00790
Ba1 0.00207 0.00207 -0.00191
Ba2 -0.00019 -0.00178 -0.00116
Ba3 0.00043 -0.00114 0.00535
Ba4 -0.00062 -0.00043 0.00781
Ba5 0.00041 0.00054 -0.00060
Ba6 -0.00061 -0.00114 0.00134
Pb1 -0.00035 0.00127 -0.00223
Pb2 -0.00062 -0.00043 0.00167

O14 moved by 0.00062 0.00454 -0.01428
O1 -0.00404 -0.00074 0.00088
O2 0.00110 -0.00116 -0.00155
O3 -0.00106 0.00617 -0.00454
O4 0.00034 0.00033 -0.00181
O5 -0.00036 0.00041 -0.00034
O6 -0.00009 -0.00098 -0.00064
O7 0.00153 0.00177 -0.00427
O8 -0.00238 -0.00183 -0.00319
O9 0.00003 0.00110 -0.00199
O10 0.00069 -0.00082 -0.00201
O11 0.00190 -0.00058 -0.00191
O12 -0.00106 0.00212 -0.00306
O13 -0.00031 0.00019 -0.00054
O14 0.00123 -0.03009 0.07988
O15 -0.00070 0.00214 -0.00220
O16 0.00001 -0.00169 0.00142
O17 0.03078 -0.01339 -0.00100
O18 -0.00511 0.00417 -0.00181
O19 -0.00036 0.00054 -0.00114
O20 0.00062 -0.00180 -0.00047
O21 -0.00069 0.00070 0.00286
O22 -0.00174 -0.00130 0.00198
O23 0.00204 -0.00064 -0.00048
O24 0.00266 0.00224 0.00040
O25 -0.00102 0.00093 0.00424
O26 0.00112 -0.00079 -0.00078
O27 -0.00016 0.00151 0.00036
O28 -0.03023 0.00920 0.00437
O29 0.00334 -0.00435 -0.00352
O30 -0.00034 0.00034 0.00022
O31 -0.00034 0.00163 0.00032
O32 0.00108 -0.00002 0.00268
O33 -0.00024 -0.00001 0.00021
O34 -0.00185 -0.00185 0.00119
O35 0.00051 0.00211 -0.00043
O36 0.00016 -0.00024 0.00125
Se1 -0.00108 -0.00138 0.00455
Se2 -0.00004 -0.00462 0.00391
Se3 0.00050 0.00117 -0.00146
Se4 0.00716 0.00255 -0.00277
Se5 -0.00150 -0.00134 0.00144
Se6 0.00289 -0.00294 -0.00202
Se7 -0.00783 0.02725 -0.05379
Se8 -0.00002 0.00033 0.00121
Se9 0.00043 -0.00124 0.00031
Se10 -0.00090 -0.00128 -0.00008
Se11 0.00004 0.00102 0.00373
Se12 0.00097 0.00111 -0.00553
Sr1 0.00168 -0.00119 0.00253
Sr2 -0.00035 0.00123 -0.00204
Sr3 -0.00043 -0.00145 0.00321
Sr4 0.00120 0.00303 -0.00708
Ba1 -0.00090 0.00013 0.00239
Ba2 -0.00059 0.00030 0.00139
Ba3 0.00128 0.00318 -0.00608
Ba4 -0.00016 -0.00093 -0.00844
Ba5 0.00046 0.00039 0.00172
Ba6 -0.00092 0.00057 -0.00273
Pb1 0.00152 0.00065 0.00300
Pb2 -0.00044 -0.00190 -0.00198

O15 moved by 0.01500 0.00002 0.00001
O1 0.00164 0.00127 0.00519
O2 0.00133 -0.00037 -0.00037
O3 -0.00024 0.00344 -0.00187
O4 -0.00050 0.00252 -0.00483
O5 -0.00043 -0.00071 0.00054
O6 0.00095 -0.00131 0.00055
O7 -0.00107 0.00032 0.00016
O8 0.00552 0.00046 0.00028
O9 0.00036 -0.00054 0.00148
O10 0.00037 0.00317 -0.00157
O11 0.00007 0.00069 0.00041
O12 -0.00135 -0.00033 0.00090
O13 0.00063 0.00663 -0.00266
O14 0.00055 0.00006 0.00086
O15 -0.06217 -0.02903 0.01107
O16 0.00077 -0.00369 0.00131
O17 0.00141 -0.00066 -0.00341
O18 -0.01073 -0.04232 0.01789
O19 0.00335 0.00023 -0.00016
O20 -0.00030 0.00188 0.00130
O21 -0.01005 -0.00591 -0.00208
O22 -0.00037 0.00307 -0.00144
O23 0.00753 -0.00187 0.00101
O24 0.00128 0.00059 0.00004
O25 -0.00246 0.00041 0.00114
O26 -0.00379 -0.00071 0.00095
O27 0.00087 0.00041 -0.00020
O28 0.00003 -0.00394 0.00267
O29 -0.00044 0.00065 -0.00199
O30 0.00015 -0.00008 -0.00031
O31 -0.00075 0.00038 0.00030
O32 0.00030 -0.00025 -0.00069
O33 -0.00002 -0.00046 -0.00020
O34 -0.00041 -0.00043 0.00054
O35 0.00012 -0.00024 -0.00174
O36 0.00016 -0.00138 0.00078
Se1 0.00369 0.00062 -0.00076
Se2 -0.00047 -0.00249 0.00047
Se3 0.00103 0.00159 -0.00274
Se4 -0.00104 0.00102 -0.00253
Se5 -0.00628 0.00086 0.00159
Se6 0.07239 0.06901 -0.02986
Se7 -0.00037 0.00487 0.00029
Se8 0.00358 -0.00660 0.00173
Se9 0.00060 0.00142 0.00051
Se10 -0.00143 -0.00019 0.00037
Se11 0.00276 -0.00383 0.00351
Se12 0.00083 -0.00096 -0.00052
Sr1 -0.00037 -0.00131 -0.00015
Sr2 -0.00275 -0.00124 -0.00108
Sr3 -0.01157 0.00186 0.00625
Sr4 0.00054 -0.00005 0.00134
Ba1 -0.00189 -0.00043 -0.00083
Ba2 -0.00215 -0.00065 0.00109
Ba3 -0.00001 0.00130 -0.00343
Ba4 0.00062 0.00041 -0.00111
Ba5 0.00128 0.00064 0.00111
Ba6 -0.00070 -0.00012 -0.00002
Pb1 0.00546 0.00194 -0.00046
Pb2 0.00392 0.00039 -0.00064

O15 moved by -0.01500 -0.00002 -0.00001
O1 -0.00434 -0.00157 -0.00371
O2 -0.00089 -0.00017 -0.00083
O3 -0.00118 0.00313 -0.00025
O4 0.00020 -0.00132 0.00433
O5 -0.00013 0.00322 0.00155
O6 -0.00099 -0.00133 0.00052
O7 0.00076 0.00084 0.00070
O8 -0.00584 0.00026 0.00153
O9 -0.00164 0.00217 0.00310
O10 -0.00018 -0.00191 0.00063
O11 0.00386 -0.00261 -0.00155
O12 0.00161 -0.00063 0.00011
O13 -0.00274 -0.00540 0.00279
O14 -0.00129 0.00092 -0.00066
O15 0.06353 0.03090 -0.01446
O16 -0.00080 0.00121 0.00131
O17 -0.00015 -0.00148 -0.00398
O18 0.01014 0.04294 -0.01720
O19 -0.00421 0.00020 0.00098
O20 0.00141 -0.00193 -0.00211
O21 0.01023 0.00575 0.00563
O22 -0.00014 -0.00271 0.00155
O23 -0.00353 -0.00018 -0.00159
O24 -0.00132 -0.00002 0.00066
O25 -0.00077 0.00141 0.00086
O26 0.00298 0.00059 -0.00075
O27 0.00018 0.00011 -0.00014
O28 -0.00071 -0.00398 0.00205
O29 0.00049 0.00004 0.00061
O30 -0.00008 0.00036 0.00014
O31 0.00027 -0.00058 -0.00226
O32 0.00057 -0.00040 0.00059
O33 -0.00027 -0.00054 0.00044
O34 -0.00133 0.00155 -0.00044
O35 0.00199 -0.00032 -0.00019
O36 0.00043 -0.00135 0.00085
Se1 -0.00520 -0.00001 0.00069
Se2 0.00099 -0.00316 -0.00206
Se3 0.00069 -0.00168 -0.00164
Se4 0.00395 -0.00163 -0.00131
Se5 0.00307 -0.00061 -0.00217
Se6 -0.07494 -0.07105 0.02789
Se7 0.00175 0.00481 0.00119
Se8 -0.00258 0.00447 -0.00084
Se9 -0.00083 0.00208 0.00145
Se10 -0.00079 -0.00064 -0.00027
Se11 -0.00056 0.00284 -0.00146
Se12 0.00010 0.00073 -0.00229
Sr1 0.00020 0.00074 0.00001
Sr2 0.00220 0.00132 0.00177
Sr3 0.01158 -0.00261 -0.00536
Sr4 0.00002 -0.00041 0.00023
Ba1 0.00312 0.00269 0.00129
Ba2 0.00137 -0.00082 -0.00088
Ba3 0.00161 0.00067 0.00271
Ba4 -0.00177 -0.00196 -0.00021
Ba5 -0.00042 0.00031 0.00000
Ba6 -0.00072 -0.00036 -0.00140
Pb1 -0.00403 -0.00006 0.00150
Pb2 -0.00498 -0.00284 0.00034

O15 moved by -0.00213 0.01485 0.00002
O1 -0.00334 -0.00189 -0.00567
O2 -0.00123 0.00237 -0.00053
O3 -0.00084 0.00284 -0.00035
O4 0.00096 -0.00086 -0.00268
O5 -0.00073 0.00286 0.00128
O6 -0.00032 -0.00007 0.00142
O7 0.00056 0.00184 0.00255
O8 -0.00561 -0.00001 -0.00145
O9 -0.00135 0.00231 0.00577
O10 0.00416 0.01111 -0.00232
O11 0.00471 -0.00369 0.00143
O12 0.00069 0.00136 0.00265
O13 0.00421 0.00275 -0.00082
O14 -0.00248 0.00233 -0.00155
O15 -0.02178 -0.33254 0.17816
O16 -0.00253 0.00284 0.00216
O17 0.00050 0.00044 -0.00363
O18 -0.02941 0.02631 -0.01483
O19 -0.00097 -0.00199 0.00410
O20 0.00107 0.00682 0.00318
O21 -0.00384 -0.02505 -0.02164
O22 0.00128 0.00882 -0.00403
O23 0.00142 -0.00362 0.00048
O24 0.00031 -0.00274 0.00092
O25 -0.00440 0.00456 0.00064
O26 0.00099 -0.00005 -0.00244
O27 0.00010 0.00067 0.00022
O28 -0.00044 -0.00268 0.00169
O29 -0.00039 0.00006 -0.00501
O30 -0.00041 -0.00207 0.00045
O31 0.00030 -0.00212 -0.00061
O32 0.00046 0.00006 -0.00175
O33 0.00000 -0.00024 -0.00066
O34 -0.00107 0.00220 -0.00253
O35 0.00297 0.00050 0.00142
O36 0.00020 -0.00214 -0.00033
Se1 -0.00361 0.00066 -0.00348
Se2 0.00038 -0.00448 -0.00349
Se3 0.00252 -0.00494 -0.00116
Se4 0.00294 -0.00176 0.00190
Se5 -0.00139 0.00531 -0.00374
Se6 0.04715 0.31349 -0.13747
Se7 0.00251 0.00308 0.00151
Se8 -0.00570 -0.00841 -0.00031
Se9 -0.00125 0.00264 0.00102
Se10 -0.00079 0.00016 0.00035
Se11 0.00007 0.00032 0.00594
Se12 0.00278 -0.00500 0.00164
Sr1 -0.00097 0.00026 -0.00011
Sr2 -0.00224 -0.00076 -0.00260
Sr3 -0.00003 0.00996 -0.00372
Sr4 0.00087 -0.00037 0.00155
Ba1 -0.00313 -0.00251 -0.00271
Ba2 -0.00149 -0.00257 0.00240
Ba3 0.00659 0.00388 0.00733
Ba4 0.00212 -0.01281 -0.00267
Ba5 0.00145 -0.00163 0.00221
Ba6 -0.00399 -0.00207 0.00577
Pb1 0.00949 0.00778 0.00892
Pb2 0.00197 -0.00154 -0.01475

O15 moved by 0.00213 -0.01485 -0.00002
O1 0.00064 0.00156 0.00708
O2 0.00167 -0.00291 -0.00065
O3 -0.00058 0.00369 -0.00178
O4 -0.00124 0.00213 0.00204
O5 0.00016 -0.00026 0.00087
O6 0.00028 -0.00258 -0.00034
O7 -0.00087 -0.00070 -0.00171
O8 0.00525 0.00074 0.00317
O9 0.00008 -0.00073 -0.00115
O10 -0.00401 -0.00993 0.00142
O11 -0.00077 0.00171 -0.00262
O12 -0.00043 -0.00237 -0.00159
O13 -0.00638 -0.00144 0.00095
O14 0.00171 -0.00133 0.00172
O15 0.01929 0.31237 -0.16413
O16 0.00257 -0.00534 0.00048
O17 0.00075 -0.00258 -0.00377
O18 0.02834 -0.02533 0.01515
O19 0.00003 0.00239 -0.00320
O20 -0.00003 -0.00700 -0.00393
O21 0.00393 0.02432 0.02471
O22 -0.00176 -0.00837 0.00410
O23 0.00260 0.00156 -0.00100
O24 -0.00034 0.00320 -0.00018
O25 0.00117 -0.00276 0.00134
O26 -0.00177 -0.00002 0.00258
O27 0.00097 -0.00014 -0.00057
O28 -0.00025 -0.00523 0.00302
O29 0.00043 0.00063 0.00354
O30 0.00053 0.00235 -0.00064
O31 -0.00081 0.00192 -0.00133
O32 0.00042 -0.00072 0.00160
O33 -0.00029 -0.00076 0.00087
O34 -0.00067 -0.00104 0.00258
O35 -0.00088 -0.00106 -0.00339
O36 0.00039 -0.00058 0.00194
Se1 0.00206 0.00009 0.00345
Se2 0.00014 -0.00113 0.00189
Se3 -0.00080 0.00487 -0.00329
Se4 -0.00002 0.00114 -0.00565
Se5 -0.00183 -0.00494 0.00300
Se6 -0.04497 -0.29307 0.11939
Se7 -0.00111 0.00658 -0.00001
Se8 0.00669 0.00625 0.00108
Se9 0.00104 0.00086 0.00096
Se10 -0.00145 -0.00099 -0.00024
Se11 0.00213 -0.00139 -0.00380
Se12 -0.00187 0.00476 -0.00440
Sr1 0.00079 -0.00080 0.00001
Sr2 0.00170 0.00078 0.00326
Sr3 0.00011 -0.01073 0.00459
Sr4 -0.00030 -0.00006 0.00008
Ba1 0.00431 0.00479 0.00309
Ba2 0.00072 0.00106 -0.00219
Ba3 -0.00491 -0.00186 -0.00802
Ba4 -0.00325 0.01116 0.00130
Ba5 -0.00060 0.00257 -0.00108
Ba6 0.00252 0.00156 -0.00709
Pb1 -0.00822 -0.00606 -0.00804
Pb2 -0.00304 -0.00083 0.01451

O15 moved by -0.00062 -0.00454 0.01428
O1 0.00102 0.00224 0.01023
O2 0.00105 -0.00146 -0.00161
O3 -0.00066 0.00464 -0.00113
O4 -0.00297 -0.00195 0.00864
O5 0.00023 -0.00295 -0.00145
O6 0.00003 -0.00180 0.00013
O7 -0.00012 0.00154 0.00179
O8 0.00878 0.00006 0.00599
O9 -0.00036 0.00067 -0.00067
O10 -0.00323 -0.00766 0.00010
O11 0.00023 0.00347 -0.00111
O12 0.00056 0.00108 -0.00246
O13 -0.00431 -0.00296 -0.00082
O14 0.00117 -0.00095 0.00164
O15 0.02258 0.25787 -0.20624
O16 0.00069 -0.00143 -0.00205
O17 0.00085 -0.00176 -0.00382
O18 0.02399 -0.01730 -0.00044
O19 -0.00032 0.00125 -0.00682
O20 0.00070 -0.00249 -0.00732
O21 -0.00653 -0.01736 0.04190
O22 -0.00190 -0.00478 0.00174
O23 0.00261 0.00002 -0.00230
O24 -0.00050 0.00168 -0.00120
O25 -0.00200 0.00316 0.00135
O26 -0.00151 -0.00139 0.00352
O27 -0.00026 0.00019 0.00026
O28 -0.00012 -0.00445 0.00336
O29 0.00090 -0.00004 0.00704
O30 -0.00178 0.00107 0.00156
O31 0.00048 0.00185 0.00059
O32 0.00009 -0.00036 0.00272
O33 -0.00032 0.00004 0.00249
O34 -0.00102 -0.00287 0.00404
O35 0.00146 0.00003 0.00081
O36 0.00036 -0.00212 0.00310
Se1 0.00068 -0.00542 0.00204
Se2 0.00067 -0.00268 0.00096
Se3 -0.00084 0.00138 0.00135
Se4 -0.00019 0.00209 -0.00902
Se5 -0.00051 -0.00060 0.00655
Se6 -0.04047 -0.21199 0.15319
Se7 -0.00058 0.00603 -0.00022
Se8 0.00453 0.00616 0.00723
Se9 -0.00026 0.00191 -0.00117
Se10 0.00031 -0.00112 -0.00199
Se11 0.00139 0.00327 -0.00751
Se12 0.00167 0.00185 -0.00413
Sr1 -0.00002 -0.00217 -0.00213
Sr2 0.00040 -0.00037 0.00330
Sr3 0.00575 -0.00734 0.00732
Sr4 -0.00005 -0.00144 -0.00221
Ba1 0.00273 0.00282 0.00372
Ba2 0.00010 0.00195 -0.00197
Ba3 -0.00710 0.00101 -0.00840
Ba4 -0.00240 0.00675 0.00218
Ba5 0.00003 0.00192 -0.00246
Ba6 0.00404 0.00380 -0.00935
Pb1 -0.00998 -0.00065 -0.00369
Pb2 0.00020 -0.01199 0.00287

O15 moved by 0.00062 0.00454 -0.01428
O1 -0.00371 -0.00252 -0.00874
O2 -0.00061 0.00093 0.00041
O3 -0.00075 0.00193 -0.00100
O4 0.00259 0.00316 -0.00905
O5 -0.00079 0.00546 0.00353
O6 -0.00007 -0.00084 0.00094
O7 -0.00018 -0.00038 -0.00092
O8 -0.00897 0.00067 -0.00420
O9 -0.00092 0.00093 0.00525
O10 0.00339 0.00888 -0.00104
O11 0.00371 -0.00538 -0.00003
O12 -0.00030 -0.00204 0.00348
O13 0.00218 0.00425 0.00089
O14 -0.00192 0.00195 -0.00143
O15 -0.02482 -0.27740 0.21454
O16 -0.00073 -0.00097 0.00465
O17 0.00041 -0.00037 -0.00355
O18 -0.02462 0.01760 0.00151
O19 -0.00064 -0.00083 0.00762
O20 0.00041 0.00252 0.00650
O21 0.00706 0.01826 -0.04012
O22 0.00140 0.00518 -0.00162
O23 0.00141 -0.00210 0.00176
O24 0.00046 -0.00121 0.00194
O25 -0.00125 -0.00132 0.00065
O26 0.00074 0.00129 -0.00339
O27 0.00132 0.00032 -0.00059
O28 -0.00056 -0.00347 0.00137
O29 -0.00087 0.00073 -0.00845
O30 0.00188 -0.00083 -0.00173
O31 -0.00097 -0.00206 -0.00251
O32 0.00078 -0.00027 -0.00281
O33 0.00003 -0.00104 -0.00226
O34 -0.00070 0.00399 -0.00396
O35 0.00067 -0.00059 -0.00271
O36 0.00022 -0.00063 -0.00147
Se1 -0.00220 0.00601 -0.00212
Se2 -0.00015 -0.00295 -0.00254
Se3 0.00255 -0.00150 -0.00569
Se4 0.00309 -0.00270 0.00518
Se5 -0.00266 0.00096 -0.00725
Se6 0.04122 0.23057 -0.16543
Se7 0.00196 0.00363 0.00169
Se8 -0.00353 -0.00830 -0.00626
Se9 0.00003 0.00162 0.00312
Se10 -0.00256 0.00030 0.00207
Se11 0.00078 -0.00422 0.00959
Se12 -0.00073 -0.00212 0.00133
Sr1 -0.00016 0.00159 0.00200
Sr2 -0.00097 0.00039 -0.00264
Sr3 -0.00558 0.00653 -0.00637
Sr4 0.00062 0.00096 0.00378
Ba1 -0.00153 -0.00054 -0.00328
Ba2 -0.00088 -0.00342 0.00220
Ba3 0.00882 0.00100 0.00764
Ba4 0.00126 -0.00835 -0.00351
Ba5 0.00084 -0.00096 0.00359
Ba6 -0.00556 -0.00434 0.00799
Pb1 0.01131 0.00245 0.00479
Pb2 -0.00123 0.00957 -0.00336

O16 moved by 0.01500 0.00002 0.00001
O1 -0.00229 -0.00012 -0.00007
O2 -0.01020 -0.04314 0.01709
O3 -0.00034 0.00330 -0.00076
O4 0.00020 0.00076 -0.00030
O5 -0.01040 -0.00455 -0.00309
O6 0.00089 -0.00174 0.00129
O7 -0.00028 0.00066 -0.00022
O8 -0.00068 0.00083 0.00216
O9 0.00014 0.00122 0.00258
O10 0.00142 0.00093 -0.00077
O11 0.00113 -0.00148 -0.00043
O12 0.00002 0.00245 -0.00100
O13 0.00449 -0.00020 0.00139
O14 0.00060 0.00051 0.00012
O15 0.00089 -0.00222 -0.00084
O16 -0.06364 -0.03215 0.01525
O17 0.00163 -0.00246 -0.00450
O18 0.00089 -0.00005 0.00068
O19 -0.00132 0.00211 0.00217
O20 0.00431 -0.00003 -0.00092
O21 -0.00006 -0.00205 0.00109
O22 -0.00173 0.00036 0.00046
O23 0.00369 0.00503 -0.00301
O24 0.00027 0.00284 -0.00074
O25 -0.00351 0.00255 0.00197
O26 -0.00027 -0.00028 -0.00015
O27 0.00018 0.00218 -0.00477
O28 0.00013 -0.00379 0.00155
O29 0.00015 0.00038 -0.00104
O30 -0.00333 -0.00051 0.00073
O31 0.00547 0.00001 -0.00163
O32 -0.00048 -0.00059 -0.00032
O33 -0.00062 -0.00019 -0.00122
O34 -0.00101 0.00055 -0.00001
O35 0.00402 0.00112 0.00342
O36 0.00076 -0.00234 0.00128
Se1 -0.00040 -0.00056 0.00086
Se2 -0.00080 -0.00280 -0.00124
Se3 0.07525 0.07117 -0.03178
Se4 0.00218 -0.00064 -0.00236
Se5 0.00143 -0.00542 0.00090
Se6 -0.00056 0.00154 -0.00205
Se7 -0.00005 0.00517 0.00202
Se8 -0.00423 -0.00029 0.00225
Se9 -0.00259 0.00306 0.00040
Se10 0.00054 -0.00376 0.00257
Se11 0.00077 -0.00027 0.00137
Se12 0.00490 0.00019 -0.00214
Sr1 0.00017 -0.00010 0.00050
Sr2 -0.01160 0.00219 0.00604
Sr3 -0.00232 -0.00170 -0.00103
Sr4 -0.00001 -0.00124 0.00072
Ba1 0.00180 0.00227 -0.00024
Ba2 -0.00114 -0.00042 -0.00294
Ba3 -0.00092 0.00107 0.00065
Ba4 -0.00310 -0.00237 -0.00175
Ba5 0.00041 0.00057 0.00130
Ba6 0.00012 -0.00010 -0.00011
Pb1 0.00500 0.00266 -0.00009
Pb2 0.00401 -0.00013 -0.00129

O16 moved by -0.01500 -0.00002 -0.00001
O1 -0.00042 -0.00020 0.00149
O2 0.01079 0.04207 -0.01808
O3 -0.00108 0.00326 -0.00137
O4 -0.00050 0.00045 -0.00024
O5 0.00984 0.00708 0.00482
O6 -0.00094 -0.00089 -0.00023
O7 -0.00002 0.00051 0.00107
O8 0.00034 -0.00012 -0.00040
O9 -0.00142 0.00039 0.00201
O10 -0.00118 0.00036 -0.00017
O11 0.00282 -0.00048 -0.00071
O12 0.00025 -0.00336 0.00201
O13 -0.00657 0.00149 -0.00124
O14 -0.00134 0.00049 0.00008
O15 -0.00067 0.00269 -0.00084
O16 0.06246 0.02830 -0.01093
O17 -0.00036 0.00030 -0.00287
O18 -0.00133 0.00015 0.00021
O19 0.00039 -0.00168 -0.00126
O20 -0.00328 -0.00004 0.00021
O21 0.00024 0.00190 0.00210
O22 0.00123 0.00005 -0.00035
O23 0.00034 -0.00703 0.00244
O24 -0.00027 -0.00224 0.00146
O25 0.00028 -0.00075 0.00002
O26 -0.00050 0.00017 0.00030
O27 0.00087 -0.00166 0.00439
O28 -0.00082 -0.00414 0.00316
O29 -0.00010 0.00030 -0.00040
O30 0.00344 0.00078 -0.00095
O31 -0.00598 -0.00021 -0.00037
O32 0.00135 -0.00006 0.00021
O33 0.00032 -0.00081 0.00139
O34 -0.00073 0.00059 0.00006
O35 -0.00192 -0.00170 -0.00541
O36 -0.00017 -0.00037 0.00031
Se1 -0.00113 0.00114 -0.00092
Se2 0.00132 -0.00285 -0.00035
Se3 -0.07245 -0.06942 0.02638
Se4 0.00074 0.00003 -0.00142
Se5 -0.00473 0.00568 -0.00164
Se6 -0.00090 -0.00173 -0.00095
Se7 0.00143 0.00451 -0.00054
Se8 0.00514 -0.00183 -0.00151
Se9 0.00237 0.00043 0.00162
Se10 -0.00279 0.00293 -0.00242
Se11 0.00141 -0.00072 0.00074
Se12 -0.00400 -0.00044 -0.00065
Sr1 -0.00035 -0.00046 -0.00061
Sr2 0.01134 -0.00219 -0.00547
Sr3 0.00261 0.00087 0.00181
Sr4 0.00057 0.00080 0.00088
Ba1 -0.00060 -0.00008 0.00065
Ba2 0.00044 -0.00105 0.00319
Ba3 0.00260 0.00090 -0.00133
Ba4 0.00193 0.00075 0.00037
Ba5 0.00041 0.00034 -0.00010
Ba6 -0.00159 -0.00043 -0.00122
Pb1 -0.00384 -0.00064 0.00084
Pb2 -0.00533 -0.00218 0.00070

O16 moved by -0.00213 0.01485 0.00002
O1 0.00057 0.00062 0.00312
O2 -0.02829 0.02512 -0.01539
O3 -0.00080 0.00456 -0.00171
O4 -0.00060 0.00100 0.00013
O5 -0.00412 -0.02317 -0.02198
O6 -0.00209 0.00050 -0.00108
O7 -0.00013 0.00097 -0.00123
O8 0.00038 -0.00166 0.00123
O9 -0.00076 0.00232 0.00237
O10 0.00042 -0.00226 0.00007
O11 -0.00080 0.00267 -0.00091
O12 0.00164 0.00807 -0.00353
O13 -0.00162 -0.00194 0.00079
O14 -0.00067 0.00176 0.00097
O15 -0.00247 0.00434 -0.00001
O16 -0.01941 -0.31290 0.16456
O17 -0.00009 0.00046 -0.00025
O18 -0.00167 0.00268 0.00050
O19 0.00011 0.00716 0.00400
O20 0.00006 -0.00221 0.00326
O21 -0.00035 0.00145 0.00177
O22 0.00032 0.00209 0.00215
O23 0.00734 0.00108 -0.00118
O24 0.00410 0.01087 -0.00153
O25 0.00113 -0.00178 0.00303
O26 -0.00086 -0.00226 0.00062
O27 0.00161 -0.00127 -0.00249
O28 -0.00047 -0.00437 0.00307
O29 0.00017 0.00060 -0.00148
O30 0.00143 0.00010 -0.00259
O31 -0.00570 -0.00048 -0.00329
O32 0.00115 0.00096 0.00210
O33 -0.00056 -0.00079 -0.00414
O34 -0.00096 -0.00020 -0.00110
O35 -0.00089 -0.00199 -0.00730
O36 0.00009 0.00024 -0.00174
Se1 0.00155 -0.00456 0.00296
Se2 0.00205 -0.00456 -0.00005
Se3 0.04531 0.29244 -0.12311
Se4 0.00031 0.00058 -0.00186
Se5 -0.00783 -0.00721 -0.00101
Se6 0.00093 -0.00501 -0.00040
Se7 0.00082 0.00314 -0.00193
Se8 0.00067 0.00398 -0.00292
Se9 0.00134 0.00032 0.00476
Se10 -0.00215 0.00048 0.00491
Se11 0.00142 0.00009 0.00134
Se12 -0.00239 0.00011 -0.00486
Sr1 0.00050 -0.00044 0.00066
Sr2 -0.00033 0.01041 -0.00382
Sr3 -0.00183 -0.00116 -0.00254
Sr4 -0.00060 0.00030 0.00072
Ba1 0.00328 -0.01084 -0.00177
Ba2 0.00535 0.00211 0.00777
Ba3 -0.00026 -0.00082 0.00195
Ba4 -0.00428 -0.00446 -0.00355
Ba5 -0.00281 -0.00134 0.00697
Ba6 0.00029 -0.00236 0.00098
Pb1 0.00310 0.00063 -0.01422
Pb2 0.00832 0.00580 0.00822

O16 moved by 0.00213 -0.01485 -0.00002
O1 -0.00325 -0.00093 -0.00166
O2 0.02936 -0.02655 0.01477
O3 -0.00061 0.00200 -0.00041
O4 0.00028 0.00020 -0.00067
O5 0.00364 0.02626 0.02420
O6 0.00207 -0.00314 0.00218
O7 -0.00017 0.00020 0.00213
O8 -0.00069 0.00238 0.00052
O9 -0.00050 -0.00071 0.00224
O10 -0.00020 0.00366 -0.00104
O11 0.00474 -0.00459 -0.00022
O12 -0.00141 -0.00907 0.00458
O13 -0.00048 0.00323 -0.00070
O14 -0.00008 -0.00076 -0.00078
O15 0.00262 -0.00385 -0.00170
O16 0.02211 0.33100 -0.17764
O17 0.00135 -0.00257 -0.00715
O18 0.00124 -0.00259 0.00037
O19 -0.00097 -0.00661 -0.00315
O20 0.00106 0.00218 -0.00405
O21 0.00054 -0.00168 0.00136
O22 -0.00081 -0.00165 -0.00209
O23 -0.00325 -0.00316 0.00061
O24 -0.00406 -0.01020 0.00220
O25 -0.00436 0.00363 -0.00098
O26 0.00004 0.00214 -0.00045
O27 -0.00057 0.00173 0.00224
O28 -0.00022 -0.00352 0.00165
O29 -0.00012 0.00009 0.00006
O30 -0.00135 0.00014 0.00242
O31 0.00524 0.00027 0.00138
O32 -0.00028 -0.00159 -0.00217
O33 0.00026 -0.00022 0.00440
O34 -0.00077 0.00133 0.00117
O35 0.00301 0.00144 0.00537
O36 0.00049 -0.00299 0.00337
Se1 -0.00307 0.00517 -0.00307
Se2 -0.00155 -0.00108 -0.00156
Se3 -0.04726 -0.31307 0.13381
Se4 0.00259 -0.00119 -0.00194
Se5 0.00454 0.00749 0.00041
Se6 -0.00239 0.00480 -0.00252
Se7 0.00057 0.00650 0.00343
Se8 0.00024 -0.00623 0.00382
Se9 -0.00157 0.00319 -0.00283
Se10 -0.00009 -0.00123 -0.00484
Se11 0.00078 -0.00108 0.00076
Se12 0.00333 -0.00051 0.00203
Sr1 -0.00068 -0.00014 -0.00082
Sr2 -0.00001 -0.01038 0.00442
Sr3 0.00211 0.00039 0.00334
Sr4 0.00116 -0.00076 0.00084
Ba1 -0.00210 0.01313 0.00222
Ba2 -0.00613 -0.00363 -0.00756
Ba3 0.00193 0.00283 -0.00264
Ba4 0.00315 0.00282 0.00225
Ba5 0.00368 0.00228 -0.00587
Ba6 -0.00176 0.00184 -0.00233
Pb1 -0.00193 0.00131 0.01491
Pb2 -0.00950 -0.00795 -0.00865

O16 moved by -0.00062 -0.00454 0.01428
O1 -0.00097 0.00015 0.00245
O2 0.02464 -0.01793 -0.00157
O3 -0.00050 0.00278 -0.00009
O4 -0.00095 0.00054 0.00015
O5 -0.00730 -0.01699 0.04272
O6 0.00152 -0.00276 0.00207
O7 -0.00049 0.00053 0.00319
O8 0.00055 0.00232 0.00242
O9 -0.00042 0.00010 0.00216
O10 -0.00035 0.00214 -0.00206
O11 0.00162 0.00123 -0.00022
O12 -0.00152 -0.00547 0.00219
O13 -0.00045 0.00171 -0.00199
O14 -0.00033 0.00001 -0.00031
O15 0.00082 -0.00003 -0.00418
O16 0.02533 0.27627 -0.21429
O17 0.00091 -0.00118 -0.00664
O18 0.00062 -0.00115 -0.00056
O19 -0.00032 -0.00233 -0.00645
O20 0.00072 0.00102 -0.00757
O21 0.00060 -0.00428 -0.00088
O22 0.00019 0.00177 -0.00293
O23 -0.00122 -0.00465 -0.00110
O24 -0.00328 -0.00796 0.00092
O25 -0.00335 0.00531 0.00046
O26 -0.00222 0.00092 0.00171
O27 -0.00220 -0.00228 0.00859
O28 -0.00030 -0.00262 0.00230
O29 -0.00015 0.00089 0.00165
O30 -0.00108 -0.00119 0.00336
O31 0.00860 -0.00040 0.00414
O32 0.00047 0.00065 0.00131
O33 0.00075 -0.00089 0.00784
O34 -0.00079 -0.00016 0.00231
O35 0.00334 0.00206 0.00841
O36 0.00013 -0.00478 0.00480
Se1 0.00042 0.00230 -0.00276
Se2 -0.00100 -0.00162 -0.00173
Se3 -0.04140 -0.23062 0.16196
Se4 0.00133 -0.00018 -0.00403
Se5 0.00238 0.00737 0.00634
Se6 -0.00242 0.00135 0.00199
Se7 0.00110 0.00498 0.00246
Se8 0.00152 -0.00191 0.00732
Se9 -0.00170 0.00412 -0.00611
Se10 -0.00082 0.00331 -0.00850
Se11 0.00253 -0.00121 -0.00097
Se12 0.00187 -0.00585 0.00070
Sr1 -0.00043 -0.00146 -0.00305
Sr2 0.00543 -0.00690 0.00715
Sr3 0.00084 -0.00076 0.00337
Sr4 0.00035 -0.00209 -0.00127
Ba1 -0.00123 0.00869 0.00306
Ba2 -0.00837 -0.00076 -0.00789
Ba3 0.00133 0.00367 -0.00244
Ba4 0.00156 0.00086 0.00282
Ba5 0.00525 0.00455 -0.00809
Ba6 -0.00114 0.00117 -0.00370
Pb1 0.00130 -0.00976 0.00355
Pb2 -0.01133 -0.00262 -0.00452

O16 moved by 0.00062 0.00454 -0.01428
O1 -0.00176 -0.00047 -0.00106
O2 -0.02401 0.01717 0.00019
O3 -0.00093 0.00378 -0.00205
O4 0.00064 0.00068 -0.00070
O5 0.00640 0.01846 -0.03922
O6 -0.00156 0.00012 -0.00100
O7 0.00019 0.00062 -0.00234
O8 -0.00089 -0.00160 -0.00069
O9 -0.00086 0.00149 0.00242
O10 0.00059 -0.00076 0.00108
O11 0.00234 -0.00320 -0.00092
O12 0.00178 0.00451 -0.00118
O13 -0.00164 -0.00041 0.00209
O14 -0.00043 0.00099 0.00050
O15 -0.00059 0.00042 0.00251
O16 -0.02287 -0.25873 0.20689
O17 0.00036 -0.00095 -0.00074
O18 -0.00104 0.00124 0.00146
O19 -0.00060 0.00267 0.00737
O20 0.00042 -0.00107 0.00687
O21 -0.00041 0.00413 0.00409
O22 -0.00069 -0.00137 0.00303
O23 0.00527 0.00260 0.00060
O24 0.00331 0.00860 -0.00022
O25 0.00011 -0.00352 0.00154
O26 0.00142 -0.00100 -0.00157
O27 0.00333 0.00279 -0.00907
O28 -0.00039 -0.00531 0.00242
O29 0.00019 -0.00020 -0.00309
O30 0.00116 0.00145 -0.00352
O31 -0.00923 0.00020 -0.00613
O32 0.00040 -0.00129 -0.00142
O33 -0.00103 -0.00011 -0.00764
O34 -0.00094 0.00132 -0.00225
O35 -0.00125 -0.00266 -0.01041
O36 0.00045 0.00207 -0.00320
Se1 -0.00196 -0.00169 0.00270
Se2 0.00152 -0.00402 0.00015
Se3 0.04088 0.21175 -0.15706
Se4 0.00160 -0.00046 0.00027
Se5 -0.00567 -0.00711 -0.00714
Se6 0.00096 -0.00152 -0.00503
Se7 0.00028 0.00468 -0.00099
Se8 -0.00065 -0.00033 -0.00645
Se9 0.00150 -0.00062 0.00814
Se10 -0.00140 -0.00418 0.00862
Se11 -0.00034 0.00021 0.00309
Se12 -0.00096 0.00561 -0.00349
Sr1 0.00025 0.00092 0.00295
Sr2 -0.00587 0.00696 -0.00663
Sr3 -0.00053 -0.00001 -0.00257
Sr4 0.00022 0.00165 0.00286
Ba1 0.00243 -0.00645 -0.00265
Ba2 0.00755 -0.00075 0.00818
Ba3 0.00035 -0.00170 0.00173
Ba4 -0.00270 -0.00250 -0.00419
Ba5 -0.00434 -0.00358 0.00923
Ba6 -0.00033 -0.00170 0.00236
Pb1 -0.00016 0.01176 -0.00262
Pb2 0.01011 0.00039 0.00387

O17 moved by 0.01500 0.00002 0.00001
O1 -0.00192 0.00013 0.00242
O2 0.00568 -0.00422 -0.00524
O3 -0.00108 0.00291 -0.00044
O4 0.00000 0.00075 -0.00042
O5 0.00087 0.00074 -0.00012
O6 -0.00172 -0.00126 -0.00020
O7 0.00019 0.00031 0.00071
O8 -0.00060 0.00031 0.00110
O9 -0.00255 -0.00002 0.00525
O10 -0.00024 0.00145 0.00094
O11 0.00452 -0.00064 -0.00196
O12 0.00290 -0.00232 0.00334
O13 -0.00294 0.00116 -0.00014
O14 -0.00364 -0.02104 -0.03901
O15 0.00089 0.00020 -0.00059
O16 0.00098 -0.00179 0.00146
O17 -0.08006 0.01182 0.02412
O18 0.00180 -0.00247 0.00055
O19 -0.00072 0.00120 0.00021
O20 0.00283 0.00574 0.00271
O21 0.00089 -0.00018 0.00101
O22 0.00457 0.00101 -0.00019
O23 0.00141 -0.00156 -0.00030
O24 -0.00077 0.00167 0.00015
O25 0.00578 0.00133 0.00086
O26 0.00052 -0.00012 0.00016
O27 0.00054 -0.00086 0.00052
O28 -0.01117 -0.00912 -0.00517
O29 0.00124 -0.00041 -0.00209
O30 0.00054 0.00035 -0.00009
O31 -0.00054 -0.00040 -0.00094
O32 0.00116 0.00084 0.00175
O33 -0.00008 -0.00046 0.00056
O34 -0.00163 0.00088 0.00036
O35 0.00104 -0.00014 -0.00089
O36 0.00013 -0.00162 0.00074
Se1 -0.00221 0.00270 -0.00085
Se2 0.00182 -0.00348 -0.00272
Se3 -0.00360 0.00147 -0.00173
Se4 0.00359 -0.00061 -0.00312
Se5 -0.00142 -0.00076 -0.00028
Se6 -0.00332 0.00061 -0.00107
Se7 0.06084 0.01943 0.02350
Se8 0.00209 -0.00259 -0.00176
Se9 0.00030 0.00200 0.00107
Se10 -0.00134 0.00009 -0.00059
Se11 0.00083 -0.00034 0.00180
Se12 -0.00378 -0.00243 -0.00509
Sr1 0.00021 0.00044 -0.00076
Sr2 0.00581 -0.00236 0.00081
Sr3 0.00085 -0.00005 0.00031
Sr4 -0.00152 -0.00195 0.00208
Ba1 0.00837 0.00447 -0.00212
Ba2 0.00073 -0.00055 0.00037
Ba3 0.00159 0.00387 -0.00011
Ba4 0.00728 -0.00181 -0.00044
Ba5 -0.00027 0.00030 -0.00002
Ba6 -0.00286 -0.00196 -0.00153
Pb1 -0.00033 0.00060 0.00023
Pb2 -0.00248 -0.00130 0.00085

O17 moved by -0.01500 -0.00002 -0.00001
O1 -0.00078 -0.00044 -0.00095
O2 -0.00527 0.00374 0.00412
O3 -0.00036 0.00362 -0.00164
O4 -0.00032 0.00045 -0.00012
O5 -0.00143 0.00181 0.00226
O6 0.00169 -0.00138 0.00130
O7 -0.00049 0.00085 0.00020
O8 0.00027 0.00043 0.00069
O9 0.00126 0.00161 -0.00060
O10 0.00046 -0.00007 -0.00188
O11 -0.00056 -0.00133 0.00085
O12 -0.00261 0.00131 -0.00222
O13 0.00084 0.00015 0.00025
O14 0.00308 0.02158 0.03853
O15 -0.00067 0.00023 -0.00110
O16 -0.00100 -0.00063 0.00117
O17 0.08039 -0.01388 -0.03419
O18 -0.00222 0.00251 0.00032
O19 -0.00019 -0.00081 0.00062
O20 -0.00174 -0.00571 -0.00344
O21 -0.00071 0.00001 0.00214
O22 -0.00512 -0.00061 0.00024
O23 0.00260 -0.00052 -0.00025
O24 0.00076 -0.00114 0.00054
O25 -0.00911 0.00050 0.00108
O26 -0.00132 0.00002 0.00001
O27 0.00055 0.00138 -0.00087
O28 0.01039 0.00099 0.01018
O29 -0.00121 0.00110 0.00068
O30 -0.00044 -0.00008 -0.00010
O31 0.00003 0.00018 -0.00102
O32 -0.00024 -0.00154 -0.00194
O33 -0.00020 -0.00054 -0.00033
O34 -0.00010 0.00028 -0.00028
O35 0.00104 -0.00043 -0.00105
O36 0.00044 -0.00114 0.00089
Se1 0.00069 -0.00203 0.00071
Se2 -0.00130 -0.00213 0.00106
Se3 0.00531 -0.00160 -0.00268
Se4 -0.00065 -0.00003 -0.00072
Se5 -0.00181 0.00108 -0.00037
Se6 0.00184 -0.00076 -0.00190
Se7 -0.05945 -0.00885 -0.01981
Se8 -0.00115 0.00036 0.00260
Se9 -0.00048 0.00157 0.00089
Se10 -0.00090 -0.00091 0.00069
Se11 0.00136 -0.00066 0.00028
Se12 0.00466 0.00220 0.00246
Sr1 -0.00047 -0.00098 0.00057
Sr2 -0.00633 0.00246 -0.00008
Sr3 -0.00054 -0.00074 0.00049
Sr4 0.00218 0.00152 -0.00051
Ba1 -0.00738 -0.00245 0.00283
Ba2 -0.00152 -0.00095 -0.00017
Ba3 0.00012 -0.00191 -0.00058
Ba4 -0.00728 0.00003 -0.00050
Ba5 0.00114 0.00063 0.00113
Ba6 0.00133 0.00143 0.00020
Pb1 0.00148 0.00132 0.00051
Pb2 0.00142 -0.00109 -0.00114

O17 moved by -0.00213 0.01485 0.00002
O1 -0.00097 -0.00005 0.00311
O2 -0.00751 0.00048 0.00490
O3 -0.00043 0.00292 -0.00169
O4 -0.00020 0.00068 0.00045
O5 -0.00125 0.00272 0.00345
O6 0.00034 -0.00221 0.00008
O7 -0.00042 0.00008 0.00031
O8 -0.00002 0.00138 0.00279
O9 -0.00116 0.00021 -0.00030
O10 0.00071 -0.00101 0.00110
O11 0.00273 -0.00013 -0.00135
O12 0.00036 -0.00108 -0.00008
O13 -0.00075 0.00218 0.00229
O14 -0.01615 0.00227 0.01725
O15 0.00041 0.00180 -0.00109
O16 -0.00155 0.00018 0.00154
O17 0.02514 -0.12375 -0.11162
O18 -0.00147 0.00089 -0.00015
O19 -0.00076 0.00119 0.00024
O20 0.00660 0.00432 0.00377
O21 -0.00009 0.00089 0.00135
O22 -0.00038 -0.00263 0.00027
O23 -0.00143 0.00547 -0.00027
O24 0.00136 0.00689 -0.00076
O25 -0.00411 -0.00102 -0.00012
O26 -0.00093 0.00079 0.00115
O27 -0.00044 0.00209 -0.00286
O28 -0.00371 -0.02962 -0.02697
O29 -0.00070 0.00162 0.00176
O30 -0.00038 0.00157 -0.00042
O31 0.00076 0.00118 -0.00409
O32 0.00140 -0.00299 -0.00195
O33 -0.00008 -0.00047 -0.00052
O34 -0.00098 0.00183 0.00139
O35 0.00112 -0.00107 -0.00166
O36 0.00018 -0.00093 0.00055
Se1 -0.00134 0.00046 0.00024
Se2 -0.00034 -0.00160 0.00040
Se3 0.00469 -0.00149 -0.00341
Se4 0.00198 -0.00106 -0.00538
Se5 0.00184 -0.00533 0.00176
Se6 0.00010 -0.00136 -0.00102
Se7 -0.00012 0.11844 0.12036
Se8 0.00021 -0.00148 -0.00370
Se9 -0.00005 0.00247 0.00367
Se10 -0.00085 -0.00306 0.00152
Se11 0.00147 -0.00142 -0.00129
Se12 0.00158 0.00637 0.00182
Sr1 0.00010 0.00115 0.00055
Sr2 -0.00152 0.00437 0.00094
Sr3 0.00048 -0.00220 -0.00003
Sr4 0.00196 0.00302 -0.00106
Ba1 0.00388 0.01068 -0.00366
Ba2 -0.00032 -0.00127 -0.00233
Ba3 0.00196 -0.00464 -0.00021
Ba4 -0.00666 0.00688 -0.00050
Ba5 0.00050 0.00091 0.00001
Ba6 -0.00329 -0.00245 -0.00131
Pb1 -0.00008 -0.00094 -0.00092
Pb2 -0.00140 -0.00312 0.00173

O17 moved by 0.00213 -0.01485 -0.00002
O1 -0.00174 -0.00026 -0.00167
O2 0.00786 -0.00101 -0.00602
O3 -0.00099 0.00363 -0.00041
O4 -0.00011 0.00053 -0.00099
O5 0.00067 -0.00017 -0.00131
O6 -0.00037 -0.00045 0.00100
O7 0.00012 0.00109 0.00057
O8 -0.00030 -0.00064 -0.00101
O9 -0.00011 0.00140 0.00490
O10 -0.00047 0.00235 -0.00204
O11 0.00122 -0.00180 0.00022
O12 -0.00012 0.00011 0.00110
O13 -0.00130 -0.00087 -0.00214
O14 0.01543 -0.00117 -0.01746
O15 -0.00018 -0.00135 -0.00061
O16 0.00148 -0.00263 0.00111
O17 -0.02356 0.11911 0.10698
O18 0.00103 -0.00079 0.00103
O19 -0.00017 -0.00076 0.00065
O20 -0.00542 -0.00433 -0.00450
O21 0.00027 -0.00104 0.00182
O22 -0.00012 0.00302 -0.00017
O23 0.00540 -0.00741 -0.00027
O24 -0.00142 -0.00643 0.00145
O25 0.00084 0.00281 0.00210
O26 0.00013 -0.00089 -0.00098
O27 0.00148 -0.00156 0.00247
O28 0.00318 0.02178 0.03160
O29 0.00074 -0.00092 -0.00316
O30 0.00047 -0.00129 0.00023
O31 -0.00124 -0.00138 0.00207
O32 -0.00052 0.00233 0.00182
O33 -0.00021 -0.00053 0.00073
O34 -0.00075 -0.00067 -0.00131
O35 0.00099 0.00049 -0.00028
O36 0.00040 -0.00180 0.00106
Se1 -0.00018 0.00015 -0.00033
Se2 0.00085 -0.00401 -0.00200
Se3 -0.00294 0.00140 -0.00100
Se4 0.00095 0.00043 0.00156
Se5 -0.00502 0.00561 -0.00247
Se6 -0.00156 0.00116 -0.00196
Se7 0.00153 -0.10809 -0.12145
Se8 0.00069 -0.00071 0.00452
Se9 -0.00017 0.00107 -0.00166
Se10 -0.00139 0.00221 -0.00138
Se11 0.00073 0.00041 0.00337
Se12 -0.00063 -0.00659 -0.00459
Sr1 -0.00033 -0.00169 -0.00071
Sr2 0.00061 -0.00280 -0.00021
Sr3 -0.00019 0.00138 0.00081
Sr4 -0.00133 -0.00345 0.00261
Ba1 -0.00285 -0.00846 0.00427
Ba2 -0.00047 -0.00023 0.00252
Ba3 -0.00028 0.00656 -0.00047
Ba4 0.00561 -0.00839 -0.00074
Ba5 0.00037 0.00003 0.00112
Ba6 0.00180 0.00191 -0.00005
Pb1 0.00126 0.00285 0.00166
Pb2 0.00033 0.00078 -0.00202

O17 moved by -0.00062 -0.00454 0.01428
O1 -0.00051 0.00148 0.00456
O2 -0.00941 0.00687 0.00309
O3 -0.00206 -0.00093 0.00558
O4 -0.00055 -0.00038 0.00137
O5 -0.00146 0.00318 0.00420
O6 0.00058 -0.00144 0.00492
O7 -0.00008 0.00067 0.00421
O8 0.00039 0.00168 0.00457
O9 0.00251 -0.00109 0.01202
O10 0.00156 0.00312 0.00150
O11 -0.00007 -0.00338 0.00384
O12 -0.00164 -0.00206 0.00369
O13 -0.00185 0.00180 0.00030
O14 -0.02376 0.01179 -0.00264
O15 0.00022 -0.00016 -0.00089
O16 -0.00041 0.00161 -0.00074
O17 0.02771 -0.06109 -0.33132
O18 -0.00026 -0.00148 -0.00118
O19 -0.00020 -0.00280 -0.00061
O20 0.00231 0.00312 -0.00261
O21 -0.00044 -0.00076 -0.00085
O22 -0.00062 0.00302 -0.00514
O23 0.00322 -0.00157 -0.00123
O24 0.00039 -0.00082 -0.00385
O25 -0.00201 0.00108 -0.00140
O26 -0.00136 0.00059 0.00151
O27 0.00163 -0.00149 -0.00063
O28 -0.00057 -0.01511 0.04634
O29 -0.00099 0.00207 0.00245
O30 0.00085 0.00025 -0.00009
O31 -0.00124 -0.00123 -0.00205
O32 0.00225 -0.00091 -0.00283
O33 0.00029 -0.00100 0.00140
O34 -0.00078 0.00197 0.00161
O35 -0.00062 -0.00199 -0.00064
O36 -0.00077 -0.00346 0.00225
Se1 0.00098 0.00194 -0.00441
Se2 0.00007 -0.00042 -0.01096
Se3 0.00558 -0.00479 -0.00170
Se4 0.00208 -0.00256 -0.00716
Se5 -0.00255 0.00166 0.00130
Se6 -0.00051 0.00140 0.00054
Se7 0.00432 0.07528 0.26859
Se8 0.00009 -0.00453 0.00009
Se9 0.00246 0.00728 -0.00067
Se10 -0.00186 0.00064 -0.00091
Se11 0.00188 -0.00088 -0.00225
Se12 0.00050 -0.00428 0.00526
Sr1 -0.00596 0.00224 -0.00810
Sr2 0.00023 -0.00845 0.00953
Sr3 -0.00006 0.00117 -0.00081
Sr4 0.00695 0.00172 -0.00466
Ba1 0.00015 0.00039 0.00271
Ba2 -0.00051 -0.00277 -0.00411
Ba3 0.00157 -0.00368 0.00213
Ba4 -0.00526 -0.00049 0.00606
Ba5 0.00067 0.00014 -0.00231
Ba6 -0.00317 -0.00269 0.00046
Pb1 -0.00023 0.00143 -0.00275
Pb2 0.00035 -0.00093 0.00342

O17 moved by 0.00062 0.00454 -0.01428
O1 -0.00220 -0.00182 -0.00314
O2 0.00977 -0.00733 -0.00430
O3 0.00066 0.00747 -0.00770
O4 0.00024 0.00157 -0.00191
O5 0.00088 -0.00064 -0.00209
O6 -0.00062 -0.00118 -0.00383
O7 -0.00024 0.00050 -0.00332
O8 -0.00072 -0.00095 -0.00281
O9 -0.00373 0.00266 -0.00735
O10 -0.00131 -0.00172 -0.00247
O11 0.00399 0.00141 -0.00494
O12 0.00186 0.00112 -0.00267
O13 -0.00023 -0.00050 -0.00022
O14 0.02317 -0.01096 0.00296
O15 0.00000 0.00059 -0.00082
O16 0.00039 -0.00404 0.00335
O17 -0.02736 0.06871 0.34469
O18 -0.00017 0.00156 0.00206
O19 -0.00071 0.00316 0.00144
O20 -0.00125 -0.00320 0.00178
O21 0.00063 0.00059 0.00401
O22 0.00017 -0.00259 0.00520
O23 0.00081 -0.00054 0.00067
O24 -0.00042 0.00134 0.00455
O25 -0.00117 0.00073 0.00340
O26 0.00057 -0.00070 -0.00135
O27 -0.00057 0.00198 0.00032
O28 -0.00007 0.00733 -0.04349
O29 0.00103 -0.00138 -0.00387
O30 -0.00075 0.00002 -0.00008
O31 0.00074 0.00102 0.00015
O32 -0.00135 0.00027 0.00276
O33 -0.00058 0.00002 -0.00116
O34 -0.00096 -0.00084 -0.00154
O35 0.00274 0.00144 -0.00127
O36 0.00137 0.00075 -0.00063
Se1 -0.00249 -0.00134 0.00431
Se2 0.00044 -0.00523 0.00932
Se3 -0.00387 0.00469 -0.00265
Se4 0.00084 0.00197 0.00337
Se5 -0.00070 -0.00132 -0.00192
Se6 -0.00095 -0.00158 -0.00351
Se7 -0.00166 -0.07490 -0.28680
Se8 0.00081 0.00229 0.00080
Se9 -0.00271 -0.00381 0.00259
Se10 -0.00037 -0.00146 0.00098
Se11 0.00031 -0.00011 0.00434
Se12 0.00034 0.00398 -0.00808
Sr1 0.00584 -0.00279 0.00797
Sr2 -0.00082 0.00867 -0.00875
Sr3 0.00035 -0.00194 0.00163
Sr4 -0.00642 -0.00214 0.00621
Ba1 0.00057 0.00139 -0.00177
Ba2 -0.00027 0.00125 0.00433
Ba3 0.00012 0.00565 -0.00283
Ba4 0.00415 -0.00116 -0.00732
Ba5 0.00020 0.00078 0.00344
Ba6 0.00169 0.00214 -0.00184
Pb1 0.00140 0.00051 0.00352
Pb2 -0.00141 -0.00139 -0.00375

O18 moved by 0.01500 0.00002 0.00001
O1 0.00107 0.00016 0.00188
O2 0.00080 -0.00052 -0.00045
O3 -0.00055 0.00434 -0.00333
O4 -0.00198 0.00139 -0.00058
O5 -0.00003 0.00042 0.00109
O6 0.00372 -0.00296 -0.00074
O7 -0.00077 0.00082 0.00088
O8 0.00359 0.00134 -0.00055
O9 0.00490 -0.00615 -0.00971
O10 -0.00113 -0.00279 -0.00053
O11 0.00069 0.00065 0.00207
O12 -0.00139 0.00066 0.00001
O13 -0.00341 0.00156 0.00039
O14 0.00360 -0.00341 0.00419
O15 -0.01054 -0.03067 0.01459
O16 0.00109 -0.00254 0.00183
O17 0.00265 -0.00204 -0.00396
O18 -0.38333 0.13049 0.01729
O19 0.00606 -0.00089 -0.00098
O20 -0.00037 -0.00359 0.00016
O21 -0.00274 -0.01677 -0.02935
O22 -0.00025 0.00411 -0.00100
O23 0.01381 0.00462 0.00164
O24 0.00657 0.00063 0.00097
O25 -0.00268 -0.00165 0.00141
O26 -0.00186 0.00013 0.00015
O27 0.00156 0.00031 -0.00019
O28 0.00060 -0.00585 0.00324
O29 -0.00178 0.00042 -0.00014
O30 0.00320 -0.00096 -0.00126
O31 -0.00207 0.00020 -0.00183
O32 0.00061 -0.00007 -0.00106
O33 0.00066 -0.00082 -0.00070
O34 0.00092 -0.00014 0.00101
O35 -0.00029 -0.00066 -0.00240
O36 -0.00076 -0.00013 0.00114
Se1 0.00340 -0.00161 -0.00010
Se2 -0.00089 -0.00108 0.00604
Se3 0.00068 0.00163 -0.00273
Se4 -0.00018 0.00094 -0.00185
Se5 -0.01377 0.00247 0.00201
Se6 0.37791 -0.08697 0.00200
Se7 -0.00437 0.00764 -0.00019
Se8 0.00414 0.00407 -0.00052
Se9 0.00071 0.00136 0.00210
Se10 -0.00379 0.00010 0.00030
Se11 0.00230 -0.00154 0.00062
Se12 0.00040 -0.00116 0.00000
Sr1 -0.00161 -0.00059 -0.00001
Sr2 -0.00047 -0.00033 0.00055
Sr3 0.00266 -0.00739 0.00563
Sr4 0.00209 0.00034 0.00077
Ba1 -0.00657 -0.00251 -0.00176
Ba2 -0.00080 -0.00036 -0.00035
Ba3 0.00542 -0.00256 -0.00779
Ba4 0.00296 0.00952 -0.00072
Ba5 0.00107 0.00116 0.00114
Ba6 -0.00470 -0.00383 0.00396
Pb1 -0.00574 0.00244 -0.00663
Pb2 -0.00108 0.00861 0.00235

O18 moved by -0.01500 -0.00002 -0.00001
O1 -0.00378 -0.00047 -0.00045
O2 -0.00037 -0.00001 -0.00074
O3 -0.00086 0.00222 0.00120
O4 0.00168 -0.00016 0.00004
O5 -0.00053 0.00210 0.00102
O6 -0.00376 0.00033 0.00183
O7 0.00044 0.00032 -0.00007
O8 -0.00392 -0.00062 0.00232
O9 -0.00616 0.00782 0.01438
O10 0.00135 0.00408 -0.00044
O11 0.00318 -0.00257 -0.00318
O12 0.00161 -0.00165 0.00097
O13 0.00133 -0.00027 -0.00028
O14 -0.00430 0.00442 -0.00401
O15 0.01035 0.03065 -0.01602
O16 -0.00113 0.00007 0.00082
O17 -0.00136 -0.00009 -0.00342
O18 0.35397 -0.11696 -0.01538
O19 -0.00692 0.00126 0.00189
O20 0.00147 0.00348 -0.00092
O21 0.00281 0.01631 0.03193
O22 -0.00031 -0.00375 0.00112
O23 -0.00981 -0.00678 -0.00221
O24 -0.00660 -0.00013 -0.00028
O25 -0.00056 0.00342 0.00059
O26 0.00106 -0.00024 0.00001
O27 -0.00050 0.00020 -0.00015
O28 -0.00128 -0.00207 0.00148
O29 0.00181 0.00028 -0.00128
O30 -0.00308 0.00121 0.00106
O31 0.00157 -0.00041 -0.00013
O32 0.00026 -0.00057 0.00097
O33 -0.00095 -0.00019 0.00090
O34 -0.00265 0.00127 -0.00094
O35 0.00240 0.00009 0.00046
O36 0.00134 -0.00261 0.00046
Se1 -0.00480 0.00221 0.00011
Se2 0.00139 -0.00453 -0.00758
Se3 0.00106 -0.00169 -0.00166
Se4 0.00310 -0.00156 -0.00195
Se5 0.01046 -0.00206 -0.00267
Se6 -0.34953 0.07446 -0.00600
Se7 0.00574 0.00202 0.00168
Se8 -0.00320 -0.00620 0.00137
Se9 -0.00093 0.00215 -0.00013
Se10 0.00154 -0.00091 -0.00018
Se11 -0.00010 0.00054 0.00149
Se12 0.00052 0.00093 -0.00280
Sr1 0.00145 0.00004 -0.00011
Sr2 -0.00010 0.00041 0.00011
Sr3 -0.00261 0.00633 -0.00453
Sr4 -0.00153 -0.00080 0.00082
Ba1 0.00778 0.00466 0.00214
Ba2 0.00001 -0.00113 0.00057
Ba3 -0.00382 0.00449 0.00699
Ba4 -0.00420 -0.01108 -0.00063
Ba5 -0.00021 -0.00019 0.00002
Ba6 0.00323 0.00327 -0.00527
Pb1 0.00691 -0.00051 0.00733
Pb2 0.00001 -0.01085 -0.00266

O18 moved by -0.00213 0.01485 0.00002
O1 -0.00217 -0.00178 -0.00123
O2 -0.00011 0.00101 -0.00037
O3 -0.00090 0.00129 0.00032
O4 -0.00010 0.00022 -0.00151
O5 -0.00009 0.00288 0.00190
O6 -0.00189 -0.00014 0.00191
O7 0.00024 0.00064 0.00172
O8 -0.00137 0.00084 -0.00129
O9 -0.00544 0.00198 0.01136
O10 0.00012 0.00523 0.00096
O11 0.00426 -0.00365 -0.00089
O12 0.00200 -0.00217 0.00455
O13 -0.00198 0.00303 -0.00001
O14 -0.00485 0.00147 -0.00489
O15 -0.03998 0.02399 -0.01647
O16 -0.00027 0.00160 0.00082
O17 -0.00215 -0.00044 -0.00521
O18 0.17090 -0.15395 -0.00506
O19 -0.00077 -0.00131 0.00055
O20 0.00012 0.00736 0.00050
O21 -0.02012 0.00202 0.01617
O22 0.00351 0.00161 -0.00198
O23 0.00610 -0.00063 0.00050
O24 -0.00174 -0.00274 0.00031
O25 -0.00093 0.00438 -0.00069
O26 0.00037 0.00054 -0.00017
O27 0.00036 0.00160 -0.00028
O28 -0.00096 -0.00193 0.00100
O29 0.00029 -0.00061 -0.00123
O30 -0.00163 0.00116 0.00080
O31 0.00026 0.00115 0.00042
O32 0.00058 -0.00098 -0.00156
O33 -0.00028 0.00030 0.00113
O34 -0.00071 0.00035 0.00020
O35 0.00094 0.00064 0.00002
O36 0.00046 -0.00084 0.00128
Se1 -0.00366 0.00524 -0.00337
Se2 0.00092 -0.00330 -0.00640
Se3 0.00068 -0.00338 -0.00215
Se4 0.00244 0.00096 -0.00002
Se5 -0.00113 0.00378 -0.00059
Se6 -0.11455 0.09096 -0.00185
Se7 0.00438 0.00338 0.00306
Se8 0.00045 -0.00805 -0.00060
Se9 0.00000 0.00057 -0.00024
Se10 0.00004 -0.00175 -0.00047
Se11 0.00062 -0.00103 0.00171
Se12 0.00019 -0.00250 0.00128
Sr1 0.00002 -0.00005 -0.00004
Sr2 -0.00005 -0.00291 0.00007
Sr3 -0.00014 0.00850 -0.00209
Sr4 -0.00009 -0.00006 0.00215
Ba1 0.00166 0.00265 0.00001
Ba2 -0.00015 -0.00228 -0.00038
Ba3 0.00019 0.00874 0.00423
Ba4 -0.00045 0.01253 0.00042
Ba5 0.00027 -0.00106 -0.00088
Ba6 0.00061 0.00325 -0.00177
Pb1 0.00540 0.00129 0.00647
Pb2 0.00024 -0.00963 -0.00212

O18 moved by 0.00213 -0.01485 -0.00002
O1 -0.00053 0.00146 0.00266
O2 0.00056 -0.00154 -0.00081
O3 -0.00052 0.00525 -0.00243
O4 -0.00021 0.00100 0.00095
O5 -0.00047 -0.00033 0.00021
O6 0.00182 -0.00249 -0.00082
O7 -0.00056 0.00050 -0.00087
O8 0.00106 -0.00011 0.00303
O9 0.00410 -0.00039 -0.00665
O10 0.00009 -0.00383 -0.00188
O11 -0.00031 0.00169 -0.00027
O12 -0.00171 0.00116 -0.00345
O13 -0.00013 -0.00169 0.00012
O14 0.00403 -0.00047 0.00499
O15 0.04147 -0.02425 0.01531
O16 0.00025 -0.00401 0.00180
O17 0.00336 -0.00169 -0.00221
O18 -0.17862 0.15345 0.00549
O19 -0.00017 0.00172 0.00029
O20 0.00097 -0.00726 -0.00125
O21 0.02069 -0.00197 -0.01302
O22 -0.00395 -0.00121 0.00205
O23 -0.00210 -0.00140 -0.00104
O24 0.00168 0.00322 0.00042
O25 -0.00228 -0.00252 0.00265
O26 -0.00117 -0.00064 0.00034
O27 0.00069 -0.00106 -0.00007
O28 0.00026 -0.00596 0.00370
O29 -0.00025 0.00128 -0.00018
O30 0.00171 -0.00088 -0.00098
O31 -0.00075 -0.00133 -0.00237
O32 0.00029 0.00032 0.00143
O33 0.00000 -0.00129 -0.00089
O34 -0.00102 0.00077 -0.00012
O35 0.00117 -0.00119 -0.00194
O36 0.00013 -0.00186 0.00035
Se1 0.00215 -0.00452 0.00324
Se2 -0.00040 -0.00234 0.00477
Se3 0.00103 0.00325 -0.00225
Se4 0.00048 -0.00155 -0.00376
Se5 -0.00208 -0.00346 -0.00009
Se6 0.11912 -0.09190 -0.00150
Se7 -0.00295 0.00628 -0.00153
Se8 0.00050 0.00576 0.00141
Se9 -0.00023 0.00291 0.00220
Se10 -0.00226 0.00091 0.00057
Se11 0.00157 0.00002 0.00039
Se12 0.00072 0.00223 -0.00403
Sr1 -0.00019 -0.00051 -0.00008
Sr2 -0.00049 0.00292 0.00060
Sr3 0.00023 -0.00937 0.00314
Sr4 0.00065 -0.00040 -0.00053
Ba1 -0.00042 -0.00033 0.00043
Ba2 -0.00063 0.00078 0.00059
Ba3 0.00145 -0.00662 -0.00493
Ba4 -0.00082 -0.01253 -0.00167
Ba5 0.00059 0.00200 0.00200
Ba6 -0.00206 -0.00372 0.00037
Pb1 -0.00425 0.00058 -0.00569
Pb2 -0.00131 0.00716 0.00182

O18 moved by -0.00062 -0.00454 0.01428
O1 -0.00095 -0.00031 0.00283
O2 0.00040 -0.00040 -0.00099
O3 -0.00110 0.00334 0.00046
O4 0.00026 -0.00220 0.00313
O5 -0.00020 0.00060 0.00062
O6 -0.00140 -0.00050 0.00143
O7 0.00149 0.00276 0.00414
O8 -0.00129 -0.00080 0.00576
O9 -0.00415 0.00566 0.00550
O10 0.00023 -0.00062 -0.00107
O11 0.00450 -0.00064 -0.00101
O12 0.00100 0.00194 -0.00059
O13 -0.00016 -0.00184 -0.00034
O14 0.00443 -0.00339 0.00242
O15 0.03041 -0.01672 -0.00148
O16 0.00019 -0.00187 0.00045
O17 0.00141 -0.00172 -0.00499
O18 -0.00533 0.03413 -0.08093
O19 -0.00127 -0.00020 -0.00226
O20 0.00105 -0.00184 -0.00223
O21 -0.03065 0.01287 0.00010
O22 -0.00307 -0.00172 -0.00007
O23 0.00143 -0.00090 -0.00354
O24 0.00147 0.00182 -0.00163
O25 -0.00169 0.00076 0.00129
O26 -0.00062 -0.00042 0.00134
O27 0.00064 0.00042 -0.00007
O28 0.00033 -0.00561 0.00354
O29 -0.00068 0.00007 0.00371
O30 -0.00033 0.00098 0.00053
O31 -0.00064 0.00153 -0.00063
O32 0.00048 -0.00053 0.00135
O33 0.00002 0.00033 0.00159
O34 0.00030 -0.00219 0.00374
O35 0.00024 0.00006 -0.00048
O36 -0.00032 0.00003 0.00239
Se1 -0.00590 -0.00260 0.00062
Se2 0.00117 -0.00416 -0.00376
Se3 0.00067 0.00043 -0.00154
Se4 0.00152 0.00158 -0.00672
Se5 -0.00196 -0.00099 0.00378
Se6 0.01168 -0.02210 0.05194
Se7 -0.00303 0.00730 0.00126
Se8 -0.00017 0.00221 0.00155
Se9 0.00046 0.00034 0.00002
Se10 -0.00101 -0.00125 -0.00084
Se11 0.00140 0.00119 -0.00361
Se12 0.00047 0.00138 -0.00304
Sr1 -0.00068 -0.00034 -0.00216
Sr2 -0.00035 0.00079 0.00169
Sr3 -0.00054 -0.00402 0.00860
Sr4 0.00081 0.00083 -0.00222
Ba1 0.00071 0.00010 0.00239
Ba2 -0.00041 -0.00056 -0.00103
Ba3 0.00075 0.00149 0.00816
Ba4 -0.00090 -0.00394 0.00492
Ba5 0.00063 -0.00057 -0.00068
Ba6 0.00082 0.00067 -0.00300
Pb1 -0.00199 0.00206 -0.00304
Pb2 -0.00060 -0.00272 0.00268

O18 moved by 0.00062 0.00454 -0.01428
O1 -0.00179 -0.00001 -0.00142
O2 0.00003 -0.00013 -0.00020
O3 -0.00033 0.00323 -0.00258
O4 -0.00056 0.00339 -0.00367
O5 -0.00036 0.00194 0.00148
O6 0.00134 -0.00213 -0.00036
O7 -0.00176 -0.00156 -0.00322
O8 0.00090 0.00151 -0.00396
O9 0.00283 -0.00401 -0.00089
O10 0.00001 0.00200 0.00010
O11 -0.00050 -0.00132 -0.00018
O12 -0.00072 -0.00288 0.00159
O13 -0.00189 0.00312 0.00043
O14 -0.00525 0.00444 -0.00225
O15 -0.02971 0.01685 -0.00046
O16 -0.00022 -0.00056 0.00218
O17 -0.00015 -0.00040 -0.00237
O18 0.00762 -0.03330 0.08187
O19 0.00029 0.00062 0.00310
O20 0.00005 0.00182 0.00146
O21 0.03121 -0.01337 0.00317
O22 0.00261 0.00214 0.00017
O23 0.00258 -0.00117 0.00300
O24 -0.00155 -0.00133 0.00237
O25 -0.00155 0.00107 0.00071
O26 -0.00014 0.00031 -0.00119
O27 0.00041 0.00010 -0.00026
O28 -0.00103 -0.00230 0.00117
O29 0.00074 0.00061 -0.00515
O30 0.00039 -0.00070 -0.00070
O31 0.00016 -0.00174 -0.00130
O32 0.00039 -0.00012 -0.00145
O33 -0.00031 -0.00133 -0.00137
O34 -0.00206 0.00335 -0.00369
O35 0.00187 -0.00062 -0.00144
O36 0.00092 -0.00277 -0.00077
Se1 0.00427 0.00320 -0.00061
Se2 -0.00063 -0.00150 0.00217
Se3 0.00106 -0.00054 -0.00284
Se4 0.00142 -0.00222 0.00293
Se5 -0.00119 0.00132 -0.00447
Se6 -0.01576 0.02265 -0.05506
Se7 0.00445 0.00235 0.00021
Se8 0.00105 -0.00445 -0.00069
Se9 -0.00068 0.00317 0.00193
Se10 -0.00120 0.00042 0.00094
Se11 0.00077 -0.00216 0.00572
Se12 0.00047 -0.00164 0.00026
Sr1 0.00050 -0.00022 0.00204
Sr2 -0.00021 -0.00075 -0.00104
Sr3 0.00021 0.00264 -0.00701
Sr4 -0.00024 -0.00129 0.00381
Ba1 0.00052 0.00219 -0.00194
Ba2 -0.00038 -0.00092 0.00127
Ba3 0.00058 0.00022 -0.00958
Ba4 -0.00025 0.00226 -0.00623
Ba5 0.00024 0.00150 0.00181
Ba6 -0.00227 -0.00114 0.00160
Pb1 0.00322 -0.00016 0.00390
Pb2 -0.00045 0.00029 -0.00302

O19 moved by 0.01500 0.00002 0.00001
O1 -0.00532 -0.00093 -0.00204
O2 -0.00070 -0.00082 -0.00030
O3 -0.00069 0.00319 0.00036
O4 0.00316 -0.00168 0.00215
O5 -0.00101 0.00366 0.00213
O6 -0.00189 -0.00081 0.00054
O7 0.00089 0.00007 -0.00055
O8 -0.00217 -0.00104 0.00761
O9 0.00165 0.00724 0.00629
O10 0.00086 0.00079 -0.00022
O11 0.00630 -0.00431 -0.00368
O12 0.00081 -0.00113 0.00075
O13 0.00151 -0.00169 0.00038
O14 -0.00028 0.00078 0.00009
O15 0.00385 0.00025 -0.00053
O16 -0.00086 -0.00077 0.00154
O17 0.00036 -0.00141 -0.00355
O18 0.00624 0.00068 0.00008
O19 -0.08223 0.00404 0.02505
O20 0.00153 0.00009 -0.00081
O21 0.00076 0.00087 0.00306
O22 -0.00035 -0.00028 0.00036
O23 0.00153 -0.02340 -0.04345
O24 -0.01042 -0.00339 -0.01325
O25 -0.00148 0.00120 0.00105
O26 0.00572 0.00222 -0.00439
O27 -0.00024 0.00040 -0.00042
O28 -0.00046 -0.00393 0.00226
O29 0.00069 -0.00027 -0.00162
O30 -0.00067 0.00058 0.00128
O31 0.00115 -0.00085 -0.00242
O32 0.00038 -0.00034 0.00003
O33 -0.00072 -0.00061 0.00003
O34 -0.00146 0.00029 0.00057
O35 0.00197 -0.00035 -0.00075
O36 0.00068 -0.00092 0.00046
Se1 -0.00484 0.00195 -0.00002
Se2 0.00188 -0.00403 -0.00392
Se3 0.00153 -0.00034 -0.00360
Se4 0.00447 -0.00196 -0.00458
Se5 0.05793 0.01923 0.03620
Se6 -0.00441 -0.00111 -0.00479
Se7 0.00082 0.00461 0.00077
Se8 -0.00243 -0.00081 0.00042
Se9 -0.00044 0.00177 0.00185
Se10 0.00123 -0.00093 -0.00048
Se11 -0.00269 0.00293 0.00113
Se12 0.00057 0.00006 -0.00162
Sr1 0.00099 0.00025 0.00022
Sr2 0.00004 0.00372 0.00044
Sr3 0.00228 0.00010 -0.00210
Sr4 -0.00056 -0.00005 0.00058
Ba1 0.00663 -0.00303 0.00070
Ba2 0.00027 -0.00046 0.00001
Ba3 -0.00160 -0.00078 0.00176
Ba4 -0.00190 -0.00122 -0.00022
Ba5 -0.00023 -0.00050 0.00065
Ba6 0.00024 0.00033 0.00017
Pb1 0.01368 0.00554 -0.00077
Pb2 -0.00255 -0.00269 -0.00090

O19 moved by -0.01500 -0.00002 -0.00001
O1 0.00264 0.00062 0.00352
O2 0.00114 0.00028 -0.00090
O3 -0.00074 0.00338 -0.00248
O4 -0.00345 0.00285 -0.00261
O5 0.00045 -0.00116 -0.00005
O6 0.00183 -0.00182 0.00053
O7 -0.00119 0.00112 0.00145
O8 0.00186 0.00174 -0.00580
O9 -0.00293 -0.00556 -0.00167
O10 -0.00064 0.00056 -0.00074
O11 -0.00240 0.00243 0.00260
O12 -0.00053 0.00019 0.00027
O13 -0.00360 0.00295 -0.00029
O14 -0.00049 0.00021 0.00011
O15 -0.00370 0.00018 -0.00122
O16 0.00085 -0.00163 0.00106
O17 0.00089 -0.00074 -0.00384
O18 -0.00674 -0.00058 0.00075
O19 0.08011 -0.00334 -0.02694
O20 -0.00043 -0.00013 0.00002
O21 -0.00052 -0.00108 0.00004
O22 -0.00013 0.00069 -0.00027
O23 0.00269 0.02083 0.04219
O24 0.01020 0.00366 0.01422
O25 -0.00176 0.00062 0.00095
O26 -0.00653 -0.00236 0.00459
O27 0.00130 0.00013 0.00009
O28 -0.00023 -0.00401 0.00248
O29 -0.00065 0.00096 0.00024
O30 0.00077 -0.00030 -0.00143
O31 -0.00165 0.00066 0.00049
O32 0.00050 -0.00031 -0.00012
O33 0.00043 -0.00037 0.00022
O34 -0.00029 0.00081 -0.00046
O35 0.00013 -0.00021 -0.00117
O36 -0.00010 -0.00181 0.00117
Se1 0.00331 -0.00137 -0.00008
Se2 -0.00134 -0.00164 0.00232
Se3 0.00020 0.00023 -0.00075
Se4 -0.00156 0.00138 0.00073
Se5 -0.06082 -0.01809 -0.03463
Se6 0.00288 0.00095 0.00196
Se7 0.00059 0.00510 0.00069
Se8 0.00333 -0.00135 0.00044
Se9 0.00022 0.00174 0.00009
Se10 -0.00344 0.00008 0.00054
Se11 0.00489 -0.00388 0.00092
Se12 0.00036 -0.00032 -0.00116
Sr1 -0.00117 -0.00083 -0.00037
Sr2 -0.00058 -0.00371 0.00024
Sr3 -0.00075 -0.00101 0.00324
Sr4 0.00114 -0.00041 0.00099
Ba1 -0.00540 0.00528 -0.00020
Ba2 -0.00104 -0.00102 0.00021
Ba3 0.00337 0.00278 -0.00249
Ba4 0.00077 -0.00041 -0.00110
Ba5 0.00109 0.00144 0.00047
Ba6 -0.00178 -0.00082 -0.00160
Pb1 -0.01280 -0.00393 0.00198
Pb2 0.00143 0.00033 0.00059

O19 moved by -0.00213 0.01485 0.00002
O1 -0.00200 -0.00148 -0.00053
O2 -0.00317 0.00670 -0.00053
O3 -0.00032 0.00145 0.00080
O4 0.00054 -0.00052 -0.00062
O5 -0.00064 0.00166 0.00072
O6 0.00025 0.00008 0.00287
O7 -0.00093 0.00160 0.00258
O8 -0.00022 -0.00049 -0.00314
O9 0.00477 0.00506 0.00691
O10 0.00029 0.00243 -0.00082
O11 -0.00441 -0.00141 0.00414
O12 -0.00134 0.00031 0.00127
O13 -0.00247 0.00158 -0.00058
O14 -0.00002 -0.00015 -0.00043
O15 -0.00041 -0.00198 -0.00051
O16 0.00195 0.00583 0.00099
O17 0.00168 0.00010 -0.00644
O18 -0.00222 -0.00173 -0.00053
O19 0.01512 -0.11396 -0.08578
O20 0.00051 0.00080 -0.00065
O21 0.00090 -0.00237 -0.00017
O22 -0.00129 0.00214 -0.00255
O23 -0.01243 0.00177 0.01930
O24 -0.00261 -0.02066 -0.02995
O25 -0.00241 0.00235 0.00090
O26 0.00183 0.00138 -0.00195
O27 0.00062 0.00132 0.00085
O28 -0.00035 -0.00349 0.00202
O29 -0.00020 -0.00032 -0.00117
O30 0.00031 0.00043 0.00171
O31 -0.00076 0.00084 0.00115
O32 0.00052 -0.00026 -0.00051
O33 -0.00009 0.00058 0.00183
O34 -0.00063 0.00063 -0.00069
O35 0.00060 0.00055 0.00014
O36 0.00025 -0.00109 0.00137
Se1 0.00214 -0.00015 -0.00126
Se2 -0.00004 -0.00317 -0.00539
Se3 0.00457 -0.00527 0.00057
Se4 0.00105 0.00090 -0.00133
Se5 -0.00061 0.09424 0.10016
Se6 0.00051 0.00523 0.00142
Se7 0.00030 0.00545 0.00293
Se8 0.00132 -0.00248 0.00083
Se9 0.00018 0.00083 -0.00101
Se10 -0.00058 -0.00134 -0.00281
Se11 -0.00039 0.00028 0.00153
Se12 0.00081 -0.00298 0.00006
Sr1 0.00001 -0.00053 -0.00218
Sr2 0.00071 -0.00533 0.00028
Sr3 -0.00419 0.00723 0.00097
Sr4 0.00026 0.00042 0.00023
Ba1 -0.00171 0.00703 -0.00033
Ba2 -0.00015 -0.00277 -0.00030
Ba3 0.00201 0.00379 -0.00165
Ba4 -0.00102 -0.00243 0.00045
Ba5 0.00010 -0.00131 -0.00043
Ba6 -0.00029 0.00107 0.00057
Pb1 0.00641 0.01454 -0.00444
Pb2 -0.00262 -0.00297 -0.00087

O19 moved by 0.00213 -0.01485 -0.00002
O1 -0.00070 0.00114 0.00196
O2 0.00358 -0.00710 -0.00066
O3 -0.00109 0.00508 -0.00291
O4 -0.00086 0.00172 0.00007
O5 0.00007 0.00090 0.00143
O6 -0.00026 -0.00271 -0.00176
O7 0.00061 -0.00042 -0.00168
O8 -0.00010 0.00120 0.00493
O9 -0.00596 -0.00344 -0.00228
O10 -0.00006 -0.00106 -0.00014
O11 0.00826 -0.00051 -0.00520
O12 0.00156 -0.00128 -0.00022
O13 0.00037 -0.00026 0.00067
O14 -0.00073 0.00113 0.00061
O15 0.00063 0.00241 -0.00118
O16 -0.00203 -0.00837 0.00156
O17 -0.00039 -0.00223 -0.00100
O18 0.00175 0.00179 0.00140
O19 -0.01564 0.11176 0.08830
O20 0.00058 -0.00082 -0.00011
O21 -0.00071 0.00219 0.00333
O22 0.00077 -0.00173 0.00260
O23 0.01649 -0.00372 -0.02026
O24 0.00272 0.02117 0.03051
O25 -0.00085 -0.00052 0.00109
O26 -0.00261 -0.00147 0.00210
O27 0.00044 -0.00079 -0.00118
O28 -0.00034 -0.00443 0.00269
O29 0.00024 0.00100 -0.00026
O30 -0.00021 -0.00015 -0.00187
O31 0.00025 -0.00103 -0.00308
O32 0.00035 -0.00039 0.00038
O33 -0.00019 -0.00156 -0.00158
O34 -0.00110 0.00050 0.00078
O35 0.00150 -0.00111 -0.00206
O36 0.00033 -0.00163 0.00026
Se1 -0.00363 0.00078 0.00115
Se2 0.00054 -0.00246 0.00377
Se3 -0.00278 0.00514 -0.00501
Se4 0.00186 -0.00148 -0.00246
Se5 -0.00268 -0.09291 -0.10210
Se6 -0.00196 -0.00538 -0.00440
Se7 0.00109 0.00425 -0.00141
Se8 -0.00039 0.00025 0.00002
Se9 -0.00040 0.00266 0.00296
Se10 -0.00164 0.00050 0.00288
Se11 0.00256 -0.00127 0.00057
Se12 0.00012 0.00268 -0.00281
Sr1 -0.00020 -0.00003 0.00202
Sr2 -0.00127 0.00529 0.00041
Sr3 0.00454 -0.00795 -0.00007
Sr4 0.00032 -0.00086 0.00135
Ba1 0.00256 -0.00350 0.00069
Ba2 -0.00064 0.00126 0.00050
Ba3 -0.00028 -0.00178 0.00090
Ba4 -0.00010 0.00082 -0.00177
Ba5 0.00078 0.00223 0.00154
Ba6 -0.00122 -0.00155 -0.00195
Pb1 -0.00542 -0.01256 0.00541
Pb2 0.00154 0.00058 0.00056

O19 moved by -0.00062 -0.00454 0.01428
O1 0.00046 0.00092 0.00618
O2 0.00185 -0.00144 -0.00218
O3 0.00023 0.00560 0.00008
O4 -0.00346 0.00095 0.00208
O5 0.00089 -0.00436 -0.00287
O6 -0.00090 -0.00039 0.00031
O7 -0.00131 0.00231 0.00317
O8 0.00424 -0.00348 0.01571
O9 0.00041 0.00330 -0.00021
O10 -0.00025 0.00032 -0.00130
O11 -0.00676 0.00626 0.00130
O12 0.00039 0.00235 -0.00151
O13 -0.00209 -0.00003 -0.00260
O14 -0.00160 -0.00088 0.00128
O15 -0.00058 0.00435 -0.00715
O16 0.00109 0.00028 -0.00431
O17 0.00014 -0.00162 -0.00395
O18 -0.00151 0.00046 -0.00199
O19 0.02662 -0.04125 -0.32281
O20 0.00008 -0.00059 -0.00396
O21 0.00172 -0.00050 -0.00103
O22 0.00051 -0.00124 0.00006
O23 -0.02452 0.01354 0.00062
O24 -0.00348 -0.01867 0.04431
O25 -0.00152 0.00143 0.00116
O26 -0.00898 -0.00573 0.01032
O27 0.00089 0.00155 0.00157
O28 -0.00109 -0.00563 0.00421
O29 -0.00028 0.00114 0.00499
O30 0.00102 0.00154 0.00363
O31 -0.00139 0.00156 0.00256
O32 0.00079 -0.00040 0.00177
O33 0.00027 0.00105 0.00418
O34 -0.00228 -0.00475 0.00710
O35 0.00016 0.00048 0.00073
O36 -0.00046 -0.00278 0.00303
Se1 0.00429 -0.00500 0.00111
Se2 0.00007 -0.00592 -0.00083
Se3 -0.00067 0.00137 0.00292
Se4 0.00219 0.00197 -0.01271
Se5 0.00489 0.05812 0.25801
Se6 -0.00141 -0.00490 0.00508
Se7 0.00252 0.00886 -0.00140
Se8 0.00194 0.00035 0.00378
Se9 0.00082 0.00178 -0.00279
Se10 -0.00046 -0.00260 -0.00590
Se11 0.00653 -0.00194 -0.00452
Se12 0.00022 0.00043 -0.00261
Sr1 -0.00033 -0.00308 -0.00392
Sr2 0.00072 -0.00639 0.00246
Sr3 -0.00424 -0.00090 0.01019
Sr4 0.00055 -0.00140 -0.00238
Ba1 0.00070 -0.00554 0.01010
Ba2 -0.00082 0.00213 -0.00071
Ba3 0.00857 0.00364 -0.00798
Ba4 0.00027 0.00002 0.00177
Ba5 -0.00006 0.00200 -0.00195
Ba6 -0.00645 0.00253 -0.01107
Pb1 0.00398 0.00352 -0.00231
Pb2 -0.00314 -0.00469 0.00117

O19 moved by 0.00062 0.00454 -0.01428
O1 -0.00318 -0.00124 -0.00477
O2 -0.00139 0.00086 0.00097
O3 -0.00163 0.00101 -0.00222
O4 0.00308 0.00029 -0.00264
O5 -0.00143 0.00685 0.00493
O6 0.00087 -0.00225 0.00074
O7 0.00099 -0.00114 -0.00230
O8 -0.00445 0.00407 -0.01373
O9 -0.00174 -0.00177 0.00470
O10 0.00047 0.00102 0.00033
O11 0.01061 -0.00813 -0.00246
O12 -0.00013 -0.00329 0.00250
O13 -0.00002 0.00135 0.00270
O14 0.00086 0.00189 -0.00107
O15 0.00083 -0.00387 0.00541
O16 -0.00110 -0.00267 0.00691
O17 0.00112 -0.00052 -0.00338
O18 0.00111 -0.00037 0.00289
O19 -0.02800 0.05026 0.34517
O20 0.00101 0.00055 0.00319
O21 -0.00152 0.00036 0.00425
O22 -0.00101 0.00163 0.00007
O23 0.02874 -0.01580 -0.00100
O24 0.00356 0.01949 -0.04544
O25 -0.00172 0.00039 0.00084
O26 0.00811 0.00556 -0.01007
O27 0.00017 -0.00105 -0.00191
O28 0.00041 -0.00226 0.00052
O29 0.00031 -0.00044 -0.00640
O30 -0.00093 -0.00129 -0.00382
O31 0.00089 -0.00176 -0.00450
O32 0.00008 -0.00024 -0.00185
O33 -0.00056 -0.00205 -0.00396
O34 0.00055 0.00586 -0.00701
O35 0.00195 -0.00104 -0.00266
O36 0.00104 0.00004 -0.00140
Se1 -0.00581 0.00560 -0.00115
Se2 0.00043 0.00025 -0.00069
Se3 0.00237 -0.00148 -0.00723
Se4 0.00076 -0.00260 0.00891
Se5 -0.00731 -0.06601 -0.27956
Se6 -0.00014 0.00468 -0.00812
Se7 -0.00115 0.00076 0.00283
Se8 -0.00099 -0.00254 -0.00292
Se9 -0.00105 0.00173 0.00475
Se10 -0.00178 0.00180 0.00601
Se11 -0.00429 0.00091 0.00661
Se12 0.00071 -0.00068 -0.00020
Sr1 0.00015 0.00249 0.00379
Sr2 -0.00126 0.00642 -0.00181
Sr3 0.00465 0.00005 -0.00926
Sr4 0.00002 0.00093 0.00396
Ba1 0.00044 0.00801 -0.00959
Ba2 0.00003 -0.00359 0.00096
Ba3 -0.00693 -0.00162 0.00724
Ba4 -0.00140 -0.00160 -0.00312
Ba5 0.00093 -0.00104 0.00309
Ba6 0.00503 -0.00304 0.00970
Pb1 -0.00345 -0.00208 0.00377
Pb2 0.00207 0.00233 -0.00151

O20 moved by 0.01500 0.00002 0.00001
O1 -0.00043 -0.00024 0.00091
O2 0.00675 0.00036 -0.00089
O3 -0.00082 0.00333 -0.00119
O4 -0.00093 0.00074 -0.00053
O5 0.00032 0.00227 0.00259
O6 0.00010 -0.00103 0.00053
O7 -0.00021 0.00057 0.00050
O8 0.00123 -0.00040 -0.00060
O9 -0.00090 0.00048 0.00245
O10 -0.01009 -0.00271 -0.01438
O11 0.00211 -0.00069 -0.00052
O12 0.00001 -0.00097 0.00084
O13 -0.00169 -0.02123 -0.04239
O14 -0.00222 0.00100 0.00010
O15 -0.00076 0.00064 -0.00059
O16 0.00381 -0.00118 0.00167
O17 0.00291 0.00530 0.00030
O18 -0.00114 -0.00050 0.00075
O19 0.00051 0.00031 0.00003
O20 -0.07988 0.00356 0.02724
O21 -0.00064 0.00235 0.00270
O22 0.00041 -0.00047 0.00029
O23 0.00456 -0.00333 0.00007
O24 0.00073 0.00037 0.00062
O25 0.00273 -0.00248 -0.00216
O26 -0.00112 0.00038 0.00140
O27 0.00378 -0.00197 0.00217
O28 -0.00033 -0.00409 0.00376
O29 -0.00055 0.00021 -0.00082
O30 0.00621 0.00244 -0.00462
O31 -0.00228 -0.00148 0.00570
O32 0.00147 -0.00086 -0.00106
O33 0.00053 -0.00112 -0.00085
O34 -0.00047 0.00102 -0.00033
O35 -0.00292 -0.00106 -0.00377
O36 -0.00029 -0.00161 0.00130
Se1 -0.00066 0.00050 -0.00027
Se2 0.00036 -0.00309 -0.00075
Se3 -0.00276 -0.00111 -0.00566
Se4 0.00112 -0.00029 -0.00099
Se5 -0.00448 0.00041 -0.00036
Se6 -0.00007 -0.00038 -0.00294
Se7 0.00231 0.00366 -0.00238
Se8 0.05964 0.01708 0.03455
Se9 0.00290 0.00007 -0.00162
Se10 -0.00492 0.00299 0.00018
Se11 0.00340 -0.00099 0.00056
Se12 -0.00360 0.00155 -0.00135
Sr1 -0.00094 -0.00010 -0.00025
Sr2 0.00050 0.00064 -0.00251
Sr3 0.00045 0.00334 0.00049
Sr4 0.00137 0.00032 0.00111
Ba1 -0.00075 0.00073 0.00064
Ba2 -0.00292 -0.00254 0.00226
Ba3 0.00150 0.00126 -0.00044
Ba4 0.00542 -0.00497 -0.00028
Ba5 0.00148 0.00103 0.00150
Ba6 -0.00140 -0.00123 -0.00057
Pb1 -0.00138 -0.00053 -0.00037
Pb2 0.01287 0.00372 -0.00181

O20 moved by -0.01500 -0.00002 -0.00001
O1 -0.00228 -0.00009 0.00049
O2 -0.00624 -0.00090 -0.00024
O3 -0.00059 0.00325 -0.00096
O4 0.00062 0.00046 -0.00003
O5 -0.00093 0.00031 -0.00041
O6 -0.00012 -0.00160 0.00054
O7 -0.00010 0.00060 0.00035
O8 -0.00156 0.00112 0.00233
O9 -0.00037 0.00114 0.00215
O10 0.01051 0.00429 0.01319
O11 0.00184 -0.00126 -0.00062
O12 0.00023 0.00000 0.00020
O13 -0.00061 0.02303 0.04321
O14 0.00149 -0.00001 0.00010
O15 0.00095 -0.00024 -0.00108
O16 -0.00377 -0.00126 0.00102
O17 -0.00165 -0.00750 -0.00771
O18 0.00071 0.00060 0.00014
O19 -0.00144 0.00010 0.00086
O20 0.08217 -0.00389 -0.02526
O21 0.00082 -0.00248 0.00051
O22 -0.00092 0.00085 -0.00019
O23 -0.00055 0.00131 -0.00060
O24 -0.00077 0.00014 0.00011
O25 -0.00592 0.00424 0.00409
O26 0.00032 -0.00050 -0.00128
O27 -0.00274 0.00253 -0.00259
O28 -0.00035 -0.00384 0.00095
O29 0.00059 0.00046 -0.00064
O30 -0.00610 -0.00214 0.00439
O31 0.00177 0.00130 -0.00771
O32 -0.00060 0.00019 0.00093
O33 -0.00082 0.00012 0.00103
O34 -0.00126 0.00013 0.00038
O35 0.00501 0.00049 0.00178
O36 0.00088 -0.00108 0.00027
Se1 -0.00087 0.00012 0.00019
Se2 0.00013 -0.00260 -0.00083
Se3 0.00454 0.00099 0.00111
Se4 0.00179 -0.00033 -0.00277
Se5 0.00127 -0.00013 -0.00033
Se6 -0.00140 0.00020 -0.00009
Se7 -0.00094 0.00602 0.00387
Se8 -0.05904 -0.02010 -0.03596
Se9 -0.00311 0.00340 0.00366
Se10 0.00268 -0.00385 -0.00003
Se11 -0.00124 0.00002 0.00159
Se12 0.00453 -0.00177 -0.00141
Sr1 0.00075 -0.00045 0.00015
Sr2 -0.00228 -0.00047 0.00284
Sr3 -0.00017 -0.00410 0.00030
Sr4 -0.00079 -0.00076 0.00051
Ba1 0.00192 0.00154 -0.00023
Ba2 0.00205 0.00103 -0.00200
Ba3 0.00018 0.00071 -0.00025
Ba4 -0.00659 0.00336 -0.00115
Ba5 -0.00054 -0.00011 -0.00028
Ba6 -0.00007 0.00071 -0.00076
Pb1 0.00260 0.00247 0.00112
Pb2 -0.01365 -0.00575 0.00104

O20 moved by -0.00213 0.01485 0.00002
O1 -0.00179 0.00067 0.00181
O2 -0.00176 -0.00201 -0.00156
O3 -0.00071 0.00376 -0.00140
O4 -0.00007 0.00165 0.00074
O5 0.00053 -0.00101 -0.00069
O6 0.00034 -0.00195 0.00002
O7 -0.00007 0.00066 0.00000
O8 -0.00067 0.00129 0.00299
O9 0.00040 0.00197 -0.00042
O10 -0.00259 -0.02023 -0.03063
O11 0.00120 0.00046 -0.00066
O12 -0.00089 0.00145 -0.00204
O13 -0.01555 0.00335 0.02004
O14 -0.00013 0.00189 0.00240
O15 0.00213 0.00739 -0.00110
O16 -0.00054 -0.00341 0.00166
O17 0.00593 0.00316 0.00089
O18 -0.00358 0.00686 0.00050
O19 -0.00049 0.00101 0.00016
O20 0.01575 -0.11175 -0.08833
O21 -0.00026 0.00028 0.00121
O22 -0.00169 0.00100 0.00079
O23 0.00059 -0.00013 -0.00089
O24 0.00016 0.00198 0.00002
O25 -0.00789 0.00044 0.00563
O26 -0.00013 0.00023 0.00186
O27 0.00121 -0.00086 -0.00050
O28 0.00002 -0.00576 0.00421
O29 0.00007 0.00140 0.00098
O30 0.00227 0.00155 -0.00212
O31 -0.00031 -0.00095 -0.00502
O32 -0.00033 0.00068 0.00205
O33 -0.00037 -0.00115 -0.00034
O34 -0.00091 0.00084 0.00059
O35 0.00041 -0.00158 -0.00222
O36 0.00053 -0.00130 0.00007
Se1 -0.00041 -0.00251 0.00138
Se2 -0.00013 -0.00225 0.00137
Se3 0.00210 0.00524 0.00071
Se4 0.00174 -0.00122 -0.00387
Se5 -0.00076 -0.00119 0.00007
Se6 0.00292 -0.00528 0.00132
Se7 0.00043 0.00447 -0.00381
Se8 0.00145 0.09204 0.10227
Se9 -0.00051 0.00292 0.00155
Se10 -0.00259 0.00038 0.00053
Se11 0.00161 -0.00140 -0.00178
Se12 0.00333 -0.00060 -0.00259
Sr1 -0.00012 0.00035 -0.00061
Sr2 -0.00464 0.00757 0.00081
Sr3 0.00114 -0.00566 0.00032
Sr4 0.00039 -0.00047 -0.00129
Ba1 0.00013 -0.00050 0.00131
Ba2 0.00073 0.00203 -0.00113
Ba3 0.00110 -0.00101 -0.00074
Ba4 -0.00255 0.00388 -0.00114
Ba5 0.00091 0.00177 0.00184
Ba6 -0.00108 -0.00202 -0.00165
Pb1 -0.00150 -0.00079 -0.00034
Pb2 0.00548 0.01236 -0.00521

O20 moved by 0.00213 -0.01485 -0.00002
O1 -0.00091 -0.00100 -0.00039
O2 0.00223 0.00151 0.00038
O3 -0.00070 0.00280 -0.00073
O4 -0.00025 -0.00046 -0.00130
O5 -0.00110 0.00355 0.00281
O6 -0.00038 -0.00067 0.00107
O7 -0.00024 0.00052 0.00089
O8 0.00035 -0.00058 -0.00126
O9 -0.00170 -0.00038 0.00507
O10 0.00268 0.02159 0.02984
O11 0.00276 -0.00242 -0.00048
O12 0.00117 -0.00242 0.00311
O13 0.01341 -0.00217 -0.01952
O14 -0.00065 -0.00090 -0.00224
O15 -0.00186 -0.00686 -0.00053
O16 0.00052 0.00098 0.00098
O17 -0.00475 -0.00531 -0.00831
O18 0.00318 -0.00691 0.00038
O19 -0.00043 -0.00062 0.00071
O20 -0.01505 0.11432 0.08590
O21 0.00045 -0.00047 0.00193
O22 0.00123 -0.00059 -0.00071
O23 0.00343 -0.00197 0.00036
O24 -0.00019 -0.00151 0.00071
O25 0.00475 0.00136 -0.00371
O26 -0.00066 -0.00035 -0.00172
O27 -0.00014 0.00139 0.00017
O28 -0.00072 -0.00214 0.00049
O29 -0.00003 -0.00073 -0.00244
O30 -0.00220 -0.00130 0.00194
O31 -0.00019 0.00075 0.00305
O32 0.00121 -0.00134 -0.00220
O33 0.00007 0.00016 0.00056
O34 -0.00083 0.00030 -0.00053
O35 0.00169 0.00104 0.00028
O36 0.00006 -0.00142 0.00153
Se1 -0.00112 0.00316 -0.00149
Se2 0.00065 -0.00343 -0.00301
Se3 -0.00039 -0.00538 -0.00512
Se4 0.00117 0.00062 0.00011
Se5 -0.00247 0.00154 -0.00075
Se6 -0.00445 0.00513 -0.00426
Se7 0.00098 0.00519 0.00533
Se8 -0.00046 -0.09524 -0.10015
Se9 0.00029 0.00055 0.00043
Se10 0.00037 -0.00120 -0.00042
Se11 0.00057 0.00043 0.00393
Se12 -0.00244 0.00032 -0.00017
Sr1 -0.00007 -0.00092 0.00050
Sr2 0.00402 -0.00760 -0.00024
Sr3 -0.00083 0.00495 0.00046
Sr4 0.00018 0.00003 0.00291
Ba1 0.00105 0.00275 -0.00090
Ba2 -0.00156 -0.00354 0.00141
Ba3 0.00060 0.00302 0.00006
Ba4 0.00175 -0.00677 -0.00014
Ba5 -0.00001 -0.00085 -0.00068
Ba6 -0.00040 0.00152 0.00032
Pb1 0.00268 0.00276 0.00110
Pb2 -0.00637 -0.01477 0.00469

O20 moved by -0.00062 -0.00454 0.01428
O1 -0.00225 0.00060 0.00241
O2 -0.00112 0.00015 -0.00305
O3 -0.00145 0.00159 0.00076
O4 0.00021 0.00191 0.00148
O5 0.00133 0.00082 -0.00162
O6 -0.00126 -0.00270 0.00171
O7 0.00020 0.00050 0.00223
O8 -0.00131 0.00203 0.00441
O9 -0.00112 0.00024 0.00198
O10 -0.00352 -0.01854 0.04536
O11 0.00208 -0.00045 -0.00042
O12 0.00089 -0.00190 0.00049
O13 -0.02777 0.01540 0.00071
O14 -0.00127 0.00142 -0.00012
O15 0.00118 0.00163 -0.00644
O16 -0.00073 0.00287 -0.00495
O17 0.00176 0.00153 -0.00606
O18 0.00140 -0.00108 -0.00113
O19 -0.00093 -0.00036 -0.00314
O20 0.02832 -0.05006 -0.34507
O21 0.00124 -0.00567 -0.00229
O22 0.00001 0.00300 -0.00194
O23 0.00098 -0.00173 -0.00291
O24 -0.00037 -0.00009 -0.00045
O25 -0.01024 0.00806 0.00288
O26 0.00059 0.00136 0.00380
O27 -0.00264 0.00060 0.00217
O28 0.00056 -0.00172 0.00351
O29 0.00044 0.00190 0.00336
O30 -0.00853 -0.00548 0.01008
O31 0.00405 -0.00381 0.01366
O32 -0.00071 0.00140 0.00268
O33 -0.00043 0.00029 0.00581
O34 -0.00161 -0.00084 0.00225
O35 0.00287 0.00080 0.00451
O36 -0.00112 -0.00666 0.00786
Se1 -0.00101 0.00086 -0.00123
Se2 0.00211 0.00125 -0.00286
Se3 0.00028 -0.00482 0.00444
Se4 0.00240 -0.00029 -0.00567
Se5 -0.00015 0.00160 0.00300
Se6 -0.00223 0.00134 0.00353
Se7 0.00053 0.00180 0.00060
Se8 0.00602 0.06511 0.27956
Se9 0.00058 0.00404 -0.00982
Se10 0.00428 -0.00188 -0.00549
Se11 0.00174 -0.00270 -0.00492
Se12 0.00552 -0.00543 -0.00028
Sr1 0.00017 -0.00143 -0.00323
Sr2 -0.00480 -0.00042 0.01001
Sr3 0.00113 -0.00679 0.00254
Sr4 0.00005 -0.00300 -0.00306
Ba1 0.00144 0.00192 0.00266
Ba2 0.00740 0.00187 -0.00747
Ba3 0.00041 0.00384 -0.00120
Ba4 -0.00042 -0.00772 0.00912
Ba5 -0.00533 0.00326 -0.00979
Ba6 -0.00123 0.00125 -0.00320
Pb1 -0.00202 -0.00254 0.00173
Pb2 0.00345 0.00188 -0.00351

O20 moved by 0.00062 0.00454 -0.01428
O1 -0.00046 -0.00093 -0.00099
O2 0.00153 -0.00068 0.00184
O3 0.00002 0.00495 -0.00289
O4 -0.00052 -0.00069 -0.00203
O5 -0.00191 0.00169 0.00368
O6 0.00122 0.00005 -0.00065
O7 -0.00050 0.00065 -0.00139
O8 0.00099 -0.00130 -0.00267
O9 -0.00015 0.00136 0.00256
O10 0.00363 0.01959 -0.04447
O11 0.00187 -0.00150 -0.00073
O12 -0.00063 0.00095 0.00050
O13 0.02548 -0.01391 -0.00078
O14 0.00051 -0.00042 0.00033
O15 -0.00098 -0.00126 0.00478
O16 0.00067 -0.00536 0.00762
O17 -0.00044 -0.00359 -0.00123
O18 -0.00185 0.00121 0.00203
O19 0.00001 0.00078 0.00401
O20 -0.02675 0.04143 0.32284
O21 -0.00108 0.00556 0.00551
O22 -0.00051 -0.00262 0.00207
O23 0.00305 -0.00036 0.00238
O24 0.00035 0.00060 0.00118
O25 0.00711 -0.00633 -0.00088
O26 -0.00138 -0.00145 -0.00364
O27 0.00377 -0.00011 -0.00249
O28 -0.00126 -0.00624 0.00123
O29 -0.00040 -0.00121 -0.00479
O30 0.00870 0.00582 -0.01035
O31 -0.00467 0.00374 -0.01584
O32 0.00160 -0.00205 -0.00279
O33 0.00016 -0.00130 -0.00561
O34 -0.00012 0.00199 -0.00219
O35 -0.00074 -0.00137 -0.00644
O36 0.00171 0.00396 -0.00626
Se1 -0.00052 -0.00025 0.00118
Se2 -0.00157 -0.00684 0.00132
Se3 0.00153 0.00476 -0.00878
Se4 0.00053 -0.00033 0.00189
Se5 -0.00310 -0.00128 -0.00369
Se6 0.00079 -0.00152 -0.00659
Se7 0.00088 0.00790 0.00081
Se8 -0.00591 -0.05910 -0.25786
Se9 -0.00084 -0.00052 0.01180
Se10 -0.00657 0.00108 0.00561
Se11 0.00045 0.00168 0.00702
Se12 -0.00460 0.00518 -0.00254
Sr1 -0.00035 0.00089 0.00311
Sr2 0.00413 0.00052 -0.00947
Sr3 -0.00085 0.00601 -0.00172
Sr4 0.00053 0.00258 0.00465
Ba1 -0.00025 0.00030 -0.00222
Ba2 -0.00813 -0.00339 0.00775
Ba3 0.00128 -0.00188 0.00047
Ba4 -0.00066 0.00589 -0.01054
Ba5 0.00615 -0.00232 0.01095
Ba6 -0.00025 -0.00179 0.00184
Pb1 0.00319 0.00448 -0.00094
Pb2 -0.00388 -0.00375 0.00250

O21 moved by 0.01500 0.00002 0.00001
O1 0.00122 0.00010 -0.00105
O2 0.00046 -0.00004 -0.00043
O3 -0.00062 0.00342 -0.00124
O4 -0.00051 0.00026 0.00025
O5 -0.00018 0.00144 0.00148
O6 0.00082 -0.00142 0.00063
O7 -0.00056 0.00055 0.00058
O8 -0.00011 0.00011 0.00101
O9 0.00052 0.00000 0.00086
O10 -0.00003 0.00037 -0.00033
O11 0.00154 -0.00089 0.00085
O12 -0.00062 -0.00015 0.00091
O13 -0.00120 0.00095 0.00023
O14 0.00159 -0.00191 0.00024
O15 -0.00996 -0.00506 -0.01027
O16 -0.00018 -0.00170 0.00169
O17 0.00143 -0.00113 -0.00423
O18 -0.00307 -0.02068 -0.03847
O19 0.00016 0.00113 0.00249
O20 -0.00018 -0.00048 0.00066
O21 -0.08067 0.01036 0.03501
O22 -0.00090 0.00153 0.00004
O23 0.00890 -0.00038 -0.00058
O24 0.00491 0.00060 0.00035
O25 -0.00152 -0.00082 0.00088
O26 -0.00223 0.00001 -0.00073
O27 0.00144 0.00019 -0.00014
O28 0.00036 -0.00393 0.00253
O29 -0.00207 -0.00056 0.00244
O30 0.00421 -0.00322 -0.00262
O31 0.00028 0.00496 0.00179
O32 0.00027 0.00063 -0.00034
O33 0.00087 -0.00078 -0.00074
O34 0.00195 -0.00131 0.00291
O35 -0.00113 0.00020 -0.00204
O36 -0.00006 -0.00037 0.00217
Se1 0.00112 0.00008 -0.00129
Se2 0.00007 -0.00264 0.00001
Se3 0.00072 0.00000 -0.00282
Se4 0.00002 0.00214 -0.00254
Se5 -0.00575 -0.00146 -0.00409
Se6 0.05911 0.01370 0.01697
Se7 -0.00193 0.00545 0.00115
Se8 0.00073 -0.00111 0.00000
Se9 0.00160 -0.00013 -0.00108
Se10 -0.00498 0.00050 0.00041
Se11 0.00275 -0.00132 -0.00085
Se12 -0.00004 -0.00097 -0.00134
Sr1 -0.00084 -0.00058 -0.00006
Sr2 -0.00140 -0.00013 0.00085
Sr3 -0.00161 -0.00217 0.00182
Sr4 0.00110 0.00034 0.00090
Ba1 -0.00157 -0.00045 -0.00073
Ba2 -0.00096 -0.00096 -0.00051
Ba3 0.01034 -0.00029 0.00008
Ba4 0.00026 0.00242 -0.00054
Ba5 0.00133 0.00054 0.00081
Ba6 0.00804 0.00447 -0.00436
Pb1 0.00148 0.00186 0.00021
Pb2 0.00525 -0.00127 0.00024

O21 moved by -0.01500 -0.00002 -0.00001
O1 -0.00394 -0.00040 0.00243
O2 -0.00003 -0.00050 -0.00076
O3 -0.00079 0.00315 -0.00090
O4 0.00021 0.00098 -0.00085
O5 -0.00039 0.00110 0.00063
O6 -0.00085 -0.00123 0.00044
O7 0.00026 0.00060 0.00026
O8 -0.00024 0.00062 0.00069
O9 -0.00179 0.00160 0.00371
O10 0.00027 0.00101 -0.00064
O11 0.00241 -0.00106 -0.00203
O12 0.00088 -0.00083 0.00010
O13 -0.00086 0.00036 -0.00012
O14 -0.00235 0.00295 -0.00003
O15 0.01031 0.00576 0.00830
O16 0.00013 -0.00076 0.00095
O17 -0.00017 -0.00099 -0.00313
O18 0.00246 0.02124 0.04002
O19 -0.00112 -0.00067 -0.00154
O20 0.00128 0.00046 -0.00139
O21 0.08184 -0.01068 -0.02903
O22 0.00038 -0.00116 0.00009
O23 -0.00481 -0.00169 0.00009
O24 -0.00490 -0.00010 0.00043
O25 -0.00173 0.00266 0.00112
O26 0.00143 -0.00011 0.00086
O27 -0.00040 0.00030 -0.00019
O28 -0.00104 -0.00398 0.00219
O29 0.00212 0.00127 -0.00393
O30 -0.00408 0.00343 0.00239
O31 -0.00077 -0.00523 -0.00377
O32 0.00059 -0.00126 0.00026
O33 -0.00116 -0.00024 0.00094
O34 -0.00372 0.00250 -0.00294
O35 0.00327 -0.00078 0.00011
O36 0.00065 -0.00239 -0.00057
Se1 -0.00266 0.00056 0.00125
Se2 0.00044 -0.00300 -0.00157
Se3 0.00102 -0.00009 -0.00157
Se4 0.00290 -0.00282 -0.00118
Se5 0.00259 0.00176 0.00326
Se6 -0.06057 -0.01485 -0.02223
Se7 0.00333 0.00418 0.00032
Se8 0.00015 -0.00116 0.00085
Se9 -0.00185 0.00367 0.00307
Se10 0.00276 -0.00128 -0.00029
Se11 -0.00056 0.00030 0.00303
Se12 0.00098 0.00072 -0.00147
Sr1 0.00067 0.00003 -0.00004
Sr2 0.00084 0.00021 -0.00021
Sr3 0.00182 0.00136 -0.00100
Sr4 -0.00054 -0.00080 0.00070
Ba1 0.00281 0.00271 0.00114
Ba2 0.00017 -0.00053 0.00076
Ba3 -0.00992 0.00244 -0.00123
Ba4 -0.00141 -0.00399 -0.00082
Ba5 -0.00046 0.00041 0.00036
Ba6 -0.00930 -0.00474 0.00268
Pb1 -0.00021 0.00003 0.00065
Pb2 -0.00633 -0.00105 -0.00065

O21 moved by -0.00213 0.01485 0.00002
O1 -0.00066 0.00051 -0.00018
O2 -0.00065 0.00119 -0.00088
O3 -0.00068 0.00339 -0.00019
O4 0.00006 0.00043 -0.00085
O5 -0.00013 0.00110 0.00001
O6 -0.00058 -0.00053 0.00163
O7 -0.00008 0.00169 0.00258
O8 -0.00055 -0.00008 0.00072
O9 -0.00133 0.00227 0.00488
O10 -0.00008 0.00113 -0.00116
O11 0.00237 -0.00106 0.00150
O12 0.00006 0.00087 0.00185
O13 -0.00050 -0.00062 -0.00066
O14 -0.00147 0.00173 -0.00049
O15 -0.00425 -0.02453 -0.02630
O16 -0.00193 0.00014 -0.00275
O17 0.00043 -0.00011 -0.00402
O18 -0.01625 0.00261 0.01902
O19 0.00042 -0.00206 -0.00094
O20 0.00303 0.00078 -0.00599
O21 0.02220 -0.10195 -0.10245
O22 0.00048 0.00940 -0.00189
O23 0.00017 -0.00310 -0.00117
O24 0.00000 -0.00206 0.00063
O25 -0.00922 0.01566 0.00169
O26 -0.00012 -0.00096 -0.00046
O27 -0.00138 0.00058 0.00061
O28 -0.00017 -0.00220 0.00200
O29 -0.00064 0.00000 -0.00387
O30 -0.00429 0.00001 0.00277
O31 0.00358 0.00216 0.00242
O32 -0.00066 0.00130 0.00097
O33 -0.00069 0.00021 0.00196
O34 -0.00052 0.00012 -0.00071
O35 0.00294 0.00047 0.00293
O36 0.00078 -0.00348 0.00229
Se1 -0.00036 -0.00073 -0.00372
Se2 0.00061 -0.00373 -0.00324
Se3 0.00119 -0.00316 0.00008
Se4 0.00086 -0.00043 -0.00151
Se5 -0.00094 0.00604 0.00219
Se6 -0.00063 0.10288 0.11179
Se7 0.00160 0.00326 0.00134
Se8 0.00066 0.00077 0.00404
Se9 -0.00123 0.00261 -0.00263
Se10 0.00150 -0.00006 -0.00138
Se11 0.00053 0.00072 0.00250
Se12 0.00884 -0.00736 0.00097
Sr1 -0.00041 -0.00163 -0.00143
Sr2 -0.00066 -0.00092 0.00139
Sr3 0.00187 0.00289 -0.00181
Sr4 0.00021 -0.00245 -0.00062
Ba1 -0.00175 -0.00141 -0.00026
Ba2 -0.00032 -0.00025 -0.00024
Ba3 -0.00432 0.00763 0.00024
Ba4 0.00013 -0.00751 0.00011
Ba5 0.00063 0.00026 -0.00150
Ba6 0.00254 0.00754 -0.00437
Pb1 0.00079 0.00311 0.00079
Pb2 -0.00102 -0.01308 0.00177

O21 moved by 0.00213 -0.01485 -0.00002
O1 -0.00206 -0.00085 0.00159
O2 0.00110 -0.00173 -0.00030
O3 -0.00074 0.00317 -0.00196
O4 -0.00037 0.00079 0.00029
O5 -0.00044 0.00145 0.00212
O6 0.00055 -0.00211 -0.00057
O7 -0.00022 -0.00054 -0.00175
O8 0.00020 0.00081 0.00103
O9 0.00006 -0.00069 -0.00032
O10 0.00031 0.00023 0.00021
O11 0.00158 -0.00089 -0.00265
O12 0.00020 -0.00185 -0.00083
O13 -0.00160 0.00195 0.00078
O14 0.00073 -0.00076 0.00069
O15 0.00433 0.02494 0.02469
O16 0.00193 -0.00257 0.00545
O17 0.00084 -0.00203 -0.00336
O18 0.01581 -0.00263 -0.01773
O19 -0.00134 0.00247 0.00181
O20 -0.00197 -0.00080 0.00533
O21 -0.02212 0.10354 0.10325
O22 -0.00093 -0.00898 0.00204
O23 0.00387 0.00106 0.00063
O24 -0.00003 0.00257 0.00010
O25 0.00609 -0.01416 0.00029
O26 -0.00067 0.00087 0.00061
O27 0.00249 -0.00004 -0.00098
O28 -0.00051 -0.00574 0.00272
O29 0.00067 0.00067 0.00244
O30 0.00445 0.00025 -0.00301
O31 -0.00415 -0.00238 -0.00439
O32 0.00156 -0.00198 -0.00113
O33 0.00041 -0.00122 -0.00177
O34 -0.00120 0.00102 0.00079
O35 -0.00088 -0.00103 -0.00495
O36 -0.00021 0.00079 -0.00069
Se1 -0.00118 0.00136 0.00368
Se2 -0.00009 -0.00190 0.00169
Se3 0.00053 0.00309 -0.00451
Se4 0.00207 -0.00018 -0.00226
Se5 -0.00228 -0.00575 -0.00287
Se6 -0.00089 -0.10395 -0.11265
Se7 -0.00023 0.00644 0.00013
Se8 0.00025 -0.00303 -0.00325
Se9 0.00104 0.00085 0.00463
Se10 -0.00375 -0.00079 0.00151
Se11 0.00166 -0.00175 -0.00038
Se12 -0.00804 0.00717 -0.00372
Sr1 0.00023 0.00109 0.00134
Sr2 0.00009 0.00096 -0.00075
Sr3 -0.00163 -0.00371 0.00266
Sr4 0.00038 0.00203 0.00225
Ba1 0.00296 0.00370 0.00068
Ba2 -0.00046 -0.00125 0.00048
Ba3 0.00593 -0.00574 -0.00105
Ba4 -0.00125 0.00599 -0.00150
Ba5 0.00024 0.00068 0.00268
Ba6 -0.00387 -0.00802 0.00284
Pb1 0.00044 -0.00122 0.00003
Pb2 0.00009 0.01032 -0.00211

O21 moved by -0.00062 -0.00454 0.01428
O1 -0.00280 -0.00191 0.00682
O2 0.00049 0.00009 -0.00069
O3 -0.00101 0.00234 0.00054
O4 -0.00111 -0.00361 0.00602
O5 0.00007 0.00034 0.00154
O6 -0.00085 -0.00058 0.00185
O7 0.00014 0.00195 0.00399
O8 0.00157 0.00024 0.00515
O9 -0.00166 0.00253 0.00539
O10 -0.00081 -0.00107 0.00066
O11 0.00253 -0.00005 0.00232
O12 0.00023 0.00104 0.00205
O13 -0.00209 -0.00115 0.00068
O14 -0.00050 -0.00089 -0.00141
O15 -0.00141 -0.01470 0.04220
O16 0.00011 -0.00146 0.00005
O17 0.00009 -0.00165 -0.00609
O18 -0.02437 0.01097 -0.00159
O19 0.00065 -0.00066 -0.00240
O20 0.00090 -0.00042 -0.00269
O21 0.03169 -0.06875 -0.35592
O22 0.00018 -0.00121 -0.00410
O23 0.00131 -0.00069 -0.00279
O24 -0.00055 0.00283 -0.00485
O25 0.00001 -0.00025 0.00028
O26 -0.00041 -0.00019 0.00460
O27 0.00059 0.00231 -0.00157
O28 -0.00050 -0.00409 0.00227
O29 0.00349 -0.00177 0.00997
O30 -0.00681 0.00663 0.00177
O31 0.00081 0.00313 -0.00180
O32 0.00091 -0.00322 -0.00136
O33 -0.00102 0.00118 0.00305
O34 -0.00273 -0.00135 0.00358
O35 -0.00096 0.00053 -0.00194
O36 0.00168 0.00116 0.00292
Se1 -0.00020 -0.00181 -0.00518
Se2 0.00104 -0.00323 -0.00404
Se3 0.00024 -0.00018 -0.00199
Se4 0.00281 0.00178 -0.00700
Se5 -0.00113 -0.00362 0.00611
Se6 0.00060 0.08448 0.29898
Se7 0.00097 0.00610 0.00265
Se8 0.00239 0.00454 -0.00027
Se9 0.00042 -0.00219 0.00007
Se10 0.00282 -0.00410 0.00007
Se11 0.00102 0.00148 -0.00920
Se12 -0.00096 0.00160 0.00035
Sr1 -0.00053 -0.00045 -0.00239
Sr2 0.00027 0.00035 0.00259
Sr3 0.00690 0.00156 -0.00472
Sr4 -0.00001 0.00167 -0.00059
Ba1 -0.00179 -0.00125 0.00162
Ba2 -0.00029 -0.00087 -0.00259
Ba3 -0.00385 0.00120 0.00604
Ba4 0.00018 -0.00579 0.00183
Ba5 0.00043 -0.00168 -0.00330
Ba6 -0.00133 -0.00139 0.00185
Pb1 -0.00723 0.00406 -0.00951
Pb2 -0.00063 -0.00991 0.01011

O21 moved by 0.00062 0.00454 -0.01428
O1 0.00013 0.00162 -0.00543
O2 -0.00006 -0.00062 -0.00051
O3 -0.00041 0.00423 -0.00268
O4 0.00079 0.00485 -0.00658
O5 -0.00063 0.00217 0.00054
O6 0.00081 -0.00206 -0.00078
O7 -0.00045 -0.00078 -0.00312
O8 -0.00188 0.00048 -0.00340
O9 0.00039 -0.00093 -0.00081
O10 0.00103 0.00241 -0.00163
O11 0.00142 -0.00188 -0.00345
O12 0.00003 -0.00199 -0.00104
O13 0.00000 0.00243 -0.00060
O14 -0.00024 0.00188 0.00161
O15 0.00159 0.01501 -0.04217
O16 -0.00014 -0.00097 0.00254
O17 0.00117 -0.00047 -0.00128
O18 0.02376 -0.01071 0.00233
O19 -0.00158 0.00106 0.00320
O20 0.00021 0.00038 0.00186
O21 -0.03035 0.05887 0.33697
O22 -0.00070 0.00160 0.00423
O23 0.00265 -0.00139 0.00223
O24 0.00047 -0.00236 0.00561
O25 -0.00330 0.00219 0.00174
O26 -0.00038 0.00008 -0.00448
O27 0.00045 -0.00181 0.00126
O28 -0.00018 -0.00382 0.00246
O29 -0.00352 0.00250 -0.01151
O30 0.00698 -0.00643 -0.00194
O31 -0.00128 -0.00330 -0.00007
O32 -0.00005 0.00262 0.00130
O33 0.00075 -0.00218 -0.00283
O34 0.00104 0.00246 -0.00350
O35 0.00309 -0.00109 0.00005
O36 -0.00112 -0.00394 -0.00130
Se1 -0.00133 0.00239 0.00509
Se2 -0.00052 -0.00241 0.00246
Se3 0.00149 0.00007 -0.00236
Se4 0.00008 -0.00238 0.00322
Se5 -0.00201 0.00398 -0.00673
Se6 -0.00357 -0.07537 -0.28072
Se7 0.00041 0.00356 -0.00118
Se8 -0.00145 -0.00670 0.00117
Se9 -0.00063 0.00574 0.00185
Se10 -0.00505 0.00329 0.00000
Se11 0.00117 -0.00246 0.01135
Se12 0.00195 -0.00188 -0.00319
Sr1 0.00034 -0.00013 0.00226
Sr2 -0.00082 -0.00031 -0.00192
Sr3 -0.00656 -0.00238 0.00557
Sr4 0.00059 -0.00216 0.00215
Ba1 0.00298 0.00353 -0.00117
Ba2 -0.00049 -0.00061 0.00282
Ba3 0.00553 0.00082 -0.00682
Ba4 -0.00132 0.00420 -0.00316
Ba5 0.00044 0.00265 0.00445
Ba6 0.00037 0.00133 -0.00374
Pb1 0.00830 -0.00216 0.01028
Pb2 -0.00042 0.00729 -0.01051

O22 moved by 0.01500 0.00002 0.00001
O1 -0.00091 -0.00043 -0.00001
O2 -0.00129 0.00141 0.00076
O3 -0.00032 0.00323 -0.00129
O4 -0.00028 0.00045 -0.00033
O5 -0.00103 0.00109 0.00107
O6 0.00176 -0.00091 0.00201
O7 -0.00064 0.00082 -0.00110
O8 -0.00007 0.00030 0.00039
O9 0.00214 0.00145 0.00079
O10 0.00058 -0.00048 -0.00175
O11 0.00026 -0.00111 -0.00041
O12 -0.00108 0.00094 -0.00228
O13 0.00002 0.00052 0.00011
O14 0.00603 -0.00036 0.00168
O15 -0.00001 0.00172 -0.00210
O16 -0.00150 -0.00086 0.00182
O17 0.00550 -0.00049 -0.00375
O18 -0.00018 0.00379 -0.00134
O19 -0.00057 -0.00086 0.00088
O20 0.00122 -0.00138 -0.00052
O21 -0.00054 0.00053 0.00219
O22 -0.06948 -0.03250 0.01521
O23 0.00311 -0.00141 0.00007
O24 0.00112 -0.00337 0.00080
O25 -0.01473 -0.03817 0.01289
O26 -0.00143 -0.00007 -0.00053
O27 0.00063 0.00502 -0.00266
O28 0.00105 -0.00345 0.00205
O29 -0.00033 0.00082 0.00095
O30 -0.00156 -0.00014 0.00023
O31 0.00053 0.00027 -0.00079
O32 -0.00993 -0.00429 -0.00634
O33 -0.00033 -0.00050 -0.00099
O34 -0.00040 0.00070 -0.00016
O35 0.00213 -0.00067 -0.00026
O36 0.00065 -0.00138 0.00096
Se1 0.00015 -0.00159 0.00195
Se2 -0.00137 -0.00226 0.00006
Se3 0.00474 -0.00014 -0.00345
Se4 0.00082 -0.00011 -0.00129
Se5 -0.00129 0.00256 -0.00164
Se6 0.00178 -0.00401 0.00021
Se7 -0.00449 0.00522 0.00207
Se8 -0.00021 -0.00016 0.00110
Se9 -0.00117 0.00163 0.00096
Se10 0.00032 -0.00132 0.00151
Se11 0.00200 -0.00060 0.00058
Se12 0.07578 0.06997 -0.02640
Sr1 -0.00078 -0.00061 0.00148
Sr2 -0.00301 -0.00177 -0.00096
Sr3 -0.00120 -0.00067 0.00100
Sr4 0.00019 0.00056 -0.00152
Ba1 0.00866 0.00014 0.00459
Ba2 -0.00108 -0.00122 0.00020
Ba3 -0.00192 -0.00048 -0.00161
Ba4 -0.00554 0.00012 0.00225
Ba5 0.00105 0.00059 0.00125
Ba6 0.00441 0.00088 -0.00116
Pb1 0.00169 0.00120 0.00093
Pb2 0.00034 0.00180 -0.00042

O22 moved by -0.01500 -0.00002 -0.00001
O1 -0.00182 0.00012 0.00144
O2 0.00171 -0.00192 -0.00196
O3 -0.00110 0.00331 -0.00082
O4 -0.00003 0.00076 -0.00020
O5 0.00046 0.00144 0.00103
O6 -0.00181 -0.00172 -0.00091
O7 0.00035 0.00034 0.00203
O8 -0.00026 0.00043 0.00138
O9 -0.00342 0.00014 0.00385
O10 -0.00035 0.00187 0.00081
O11 0.00368 -0.00084 -0.00070
O12 0.00135 -0.00191 0.00334
O13 -0.00211 0.00078 -0.00001
O14 -0.00680 0.00137 -0.00153
O15 0.00022 -0.00134 0.00041
O16 0.00147 -0.00158 0.00080
O17 -0.00420 -0.00161 -0.00370
O18 -0.00025 -0.00375 0.00223
O19 -0.00035 0.00125 -0.00003
O20 -0.00012 0.00138 -0.00025
O21 0.00074 -0.00073 0.00094
O22 0.07037 0.03403 -0.01658
O23 0.00091 -0.00067 -0.00062
O24 -0.00116 0.00384 -0.00008
O25 0.01136 0.04040 -0.01106
O26 0.00064 -0.00003 0.00070
O27 0.00042 -0.00459 0.00236
O28 -0.00175 -0.00440 0.00264
O29 0.00039 -0.00012 -0.00238
O30 0.00167 0.00040 -0.00041
O31 -0.00102 -0.00048 -0.00116
O32 0.01075 0.00362 0.00657
O33 0.00004 -0.00050 0.00124
O34 -0.00135 0.00043 0.00023
O35 0.00000 0.00009 -0.00167
O36 -0.00006 -0.00136 0.00066
Se1 -0.00166 0.00221 -0.00209
Se2 0.00189 -0.00338 -0.00171
Se3 -0.00300 0.00003 -0.00092
Se4 0.00212 -0.00051 -0.00250
Se5 -0.00194 -0.00221 0.00097
Se6 -0.00321 0.00388 -0.00316
Se7 0.00590 0.00436 -0.00050
Se8 0.00113 -0.00206 -0.00025
Se9 0.00093 0.00188 0.00101
Se10 -0.00257 0.00053 -0.00145
Se11 0.00018 -0.00040 0.00151
Se12 -0.07600 -0.07166 0.02426
Sr1 0.00066 0.00009 -0.00168
Sr2 0.00251 0.00183 0.00165
Sr3 0.00150 -0.00012 -0.00021
Sr4 0.00030 -0.00104 0.00310
Ba1 -0.00720 0.00200 -0.00378
Ba2 0.00031 -0.00028 0.00001
Ba3 0.00362 0.00250 0.00094
Ba4 0.00397 -0.00164 -0.00340
Ba5 -0.00019 0.00035 -0.00014
Ba6 -0.00587 -0.00149 -0.00021
Pb1 -0.00053 0.00073 -0.00018
Pb2 -0.00144 -0.00407 0.00013

O22 moved by -0.00213 0.01485 0.00002
O1 -0.00095 -0.00219 0.00058
O2 0.00159 -0.00205 0.00125
O3 -0.00102 0.00397 -0.00279
O4 -0.00020 0.00000 -0.00087
O5 0.00016 0.00269 0.00308
O6 -0.00060 -0.00200 -0.00259
O7 -0.00070 0.00040 -0.00440
O8 -0.00027 0.00056 0.00024
O9 -0.00285 -0.00013 0.00050
O10 0.00015 0.00077 -0.00015
O11 0.00295 -0.00074 -0.00311
O12 0.00172 -0.00099 -0.00256
O13 -0.00140 0.00201 0.00061
O14 -0.00083 -0.00217 0.00058
O15 0.00295 0.00894 -0.00284
O16 0.00034 0.00059 0.00350
O17 0.00074 -0.00387 -0.00158
O18 0.00364 0.00148 -0.00050
O19 -0.00092 0.00223 -0.00054
O20 -0.00021 0.00086 0.00277
O21 0.00149 0.00915 0.00308
O22 -0.02492 -0.33123 0.15509
O23 0.00026 0.00197 -0.00018
O24 -0.00345 0.00660 -0.00030
O25 -0.03089 0.03015 -0.00983
O26 0.00097 0.00057 0.00170
O27 0.00210 0.01097 -0.00525
O28 0.00054 -0.00716 0.00287
O29 0.00071 -0.00121 0.00100
O30 -0.00262 0.00360 -0.00066
O31 -0.00089 0.00111 -0.00099
O32 -0.00258 -0.02222 -0.02257
O33 -0.00031 -0.00019 -0.00211
O34 -0.00195 0.00084 0.00089
O35 -0.00151 0.00184 -0.00273
O36 0.00030 0.00069 0.00034
Se1 -0.00206 0.00042 0.00521
Se2 0.00077 -0.00319 0.00181
Se3 -0.00059 0.00049 -0.00564
Se4 0.00154 0.00091 -0.00205
Se5 -0.00054 -0.00699 0.00165
Se6 -0.00678 -0.00872 -0.00091
Se7 0.00072 0.01049 -0.00142
Se8 0.00049 -0.00323 -0.00197
Se9 0.00155 -0.00039 0.00165
Se10 0.00233 -0.00493 0.00350
Se11 0.00063 -0.00013 0.00048
Se12 0.05839 0.30834 -0.11541
Sr1 -0.00337 -0.00153 0.00561
Sr2 -0.00399 -0.00335 -0.00256
Sr3 -0.00067 -0.00155 0.00235
Sr4 0.00525 0.00343 0.00662
Ba1 0.00425 0.00619 0.00526
Ba2 -0.00113 -0.00112 0.00021
Ba3 -0.00133 -0.00101 -0.00333
Ba4 -0.00421 0.00952 -0.00192
Ba5 0.00094 -0.00012 0.00164
Ba6 0.00125 -0.00058 -0.01157
Pb1 0.00163 -0.00136 0.00230
Pb2 0.00337 -0.01747 -0.00303

O22 moved by 0.00213 -0.01485 -0.00002
O1 -0.00174 0.00188 0.00084
O2 -0.00115 0.00145 -0.00249
O3 -0.00040 0.00260 0.00065
O4 -0.00011 0.00122 0.00032
O5 -0.00073 -0.00018 -0.00101
O6 0.00056 -0.00065 0.00365
O7 0.00041 0.00077 0.00525
O8 -0.00006 0.00016 0.00151
O9 0.00156 0.00175 0.00406
O10 0.00008 0.00055 -0.00082
O11 0.00100 -0.00118 0.00197
O12 -0.00144 0.00008 0.00351
O13 -0.00069 -0.00072 -0.00049
O14 0.00009 0.00317 -0.00036
O15 -0.00278 -0.00862 0.00119
O16 -0.00037 -0.00309 -0.00083
O17 0.00050 0.00172 -0.00575
O18 -0.00413 -0.00139 0.00141
O19 0.00001 -0.00180 0.00142
O20 0.00130 -0.00092 -0.00350
O21 -0.00133 -0.00942 0.00011
O22 0.02067 0.31013 -0.14087
O23 0.00375 -0.00405 -0.00036
O24 0.00348 -0.00613 0.00105
O25 0.02711 -0.02737 0.01139
O26 -0.00178 -0.00068 -0.00156
O27 -0.00100 -0.01040 0.00490
O28 -0.00122 -0.00080 0.00186
O29 -0.00068 0.00191 -0.00243
O30 0.00272 -0.00334 0.00047
O31 0.00039 -0.00132 -0.00097
O32 0.00336 0.02101 0.02231
O33 0.00002 -0.00082 0.00230
O34 0.00023 0.00031 -0.00084
O35 0.00359 -0.00238 0.00076
O36 0.00028 -0.00341 0.00127
Se1 0.00053 0.00012 -0.00527
Se2 -0.00025 -0.00246 -0.00337
Se3 0.00229 -0.00046 0.00130
Se4 0.00137 -0.00154 -0.00174
Se5 -0.00269 0.00735 -0.00236
Se6 0.00539 0.00859 -0.00214
Se7 0.00067 -0.00078 0.00283
Se8 0.00042 0.00107 0.00279
Se9 -0.00175 0.00389 0.00033
Se10 -0.00457 0.00413 -0.00338
Se11 0.00158 -0.00086 0.00163
Se12 -0.05302 -0.28712 0.09925
Sr1 0.00318 0.00097 -0.00571
Sr2 0.00342 0.00343 0.00318
Sr3 0.00098 0.00075 -0.00156
Sr4 -0.00468 -0.00384 -0.00503
Ba1 -0.00298 -0.00404 -0.00473
Ba2 0.00035 -0.00036 0.00005
Ba3 0.00303 0.00297 0.00264
Ba4 0.00289 -0.01114 0.00065
Ba5 -0.00008 0.00107 -0.00047
Ba6 -0.00266 -0.00013 0.01006
Pb1 -0.00046 0.00328 -0.00154
Pb2 -0.00444 0.01504 0.00266

O22 moved by -0.00062 -0.00454 0.01428
O1 -0.00320 0.00119 0.00285
O2 -0.00053 0.00392 -0.00119
O3 -0.00057 0.00122 0.00177
O4 -0.00014 -0.00033 0.00168
O5 0.00003 0.00219 0.00242
O6 0.00062 -0.00070 0.00513
O7 0.00082 -0.00005 0.00859
O8 -0.00013 0.00078 0.00298
O9 0.00249 0.00084 0.00622
O10 -0.00009 0.00183 0.00007
O11 0.00148 -0.00240 0.00286
O12 -0.00295 -0.00375 0.00851
O13 -0.00112 0.00021 -0.00005
O14 -0.00032 0.00141 -0.00210
O15 -0.00220 -0.00677 0.00019
O16 0.00039 0.00029 -0.00170
O17 -0.00005 -0.00007 -0.00947
O18 -0.00243 -0.00281 0.00005
O19 0.00000 -0.00277 -0.00009
O20 0.00095 0.00058 -0.00309
O21 -0.00030 -0.00486 -0.00372
O22 0.02623 0.23717 -0.18885
O23 0.00298 -0.00236 -0.00097
O24 0.00130 -0.00205 -0.00219
O25 0.02129 -0.01717 -0.00203
O26 -0.00066 0.00020 0.00144
O27 -0.00080 -0.00596 0.00178
O28 -0.00157 -0.00263 0.00098
O29 0.00131 0.00271 0.00147
O30 0.00081 0.00034 0.00019
O31 0.00019 -0.00067 -0.00123
O32 -0.00928 -0.02421 0.03809
O33 -0.00015 -0.00079 0.00244
O34 -0.00175 0.00051 0.00046
O35 0.00255 -0.00192 0.00017
O36 0.00036 -0.00237 0.00144
Se1 0.00071 0.00446 -0.00874
Se2 -0.00031 -0.00194 -0.00577
Se3 0.00113 -0.00542 -0.00033
Se4 0.00291 -0.00097 -0.00359
Se5 -0.00278 0.00312 0.00097
Se6 0.00313 0.00760 0.00333
Se7 0.00178 0.00403 0.00688
Se8 0.00102 -0.00088 0.00185
Se9 -0.00109 0.00325 0.00044
Se10 -0.00185 0.00184 -0.00253
Se11 0.00133 -0.00060 -0.00140
Se12 -0.04377 -0.18896 0.13205
Sr1 0.00481 0.00338 -0.00760
Sr2 0.00162 0.00136 0.00344
Sr3 0.00069 0.00120 -0.00151
Sr4 -0.00686 -0.00040 -0.00535
Ba1 -0.00026 -0.00066 0.00388
Ba2 -0.00051 -0.00158 -0.00192
Ba3 0.00153 0.00116 0.00273
Ba4 0.00507 -0.00633 0.00433
Ba5 0.00027 -0.00003 -0.00222
Ba6 -0.00088 -0.00590 0.00581
Pb1 -0.00010 0.00250 -0.00305
Pb2 -0.00316 0.00904 0.00317

O22 moved by 0.00062 0.00454 -0.01428
O1 0.00051 -0.00153 -0.00141
O2 0.00097 -0.00442 -0.00001
O3 -0.00085 0.00532 -0.00389
O4 -0.00018 0.00152 -0.00221
O5 -0.00059 0.00034 -0.00032
O6 -0.00064 -0.00192 -0.00402
O7 -0.00114 0.00123 -0.00770
O8 -0.00020 -0.00006 -0.00122
O9 -0.00372 0.00077 -0.00161
O10 0.00032 -0.00047 -0.00104
O11 0.00248 0.00044 -0.00399
O12 0.00316 0.00278 -0.00739
O13 -0.00096 0.00108 0.00015
O14 -0.00044 -0.00042 0.00229
O15 0.00238 0.00710 -0.00187
O16 -0.00041 -0.00272 0.00431
O17 0.00125 -0.00206 0.00205
O18 0.00196 0.00287 0.00081
O19 -0.00091 0.00315 0.00092
O20 0.00015 -0.00062 0.00232
O21 0.00049 0.00470 0.00683
O22 -0.02975 -0.25374 0.19616
O23 0.00103 0.00029 0.00041
O24 -0.00133 0.00258 0.00287
O25 -0.02460 0.01918 0.00419
O26 -0.00013 -0.00030 -0.00126
O27 0.00186 0.00643 -0.00207
O28 0.00089 -0.00531 0.00377
O29 -0.00126 -0.00201 -0.00287
O30 -0.00070 -0.00007 -0.00036
O31 -0.00068 0.00047 -0.00072
O32 0.01059 0.02475 -0.03964
O33 -0.00013 -0.00019 -0.00219
O34 0.00001 0.00062 -0.00038
O35 -0.00044 0.00136 -0.00209
O36 0.00023 -0.00036 0.00019
Se1 -0.00223 -0.00379 0.00862
Se2 0.00082 -0.00369 0.00415
Se3 0.00060 0.00529 -0.00404
Se4 0.00000 0.00037 -0.00022
Se5 -0.00046 -0.00280 -0.00160
Se6 -0.00454 -0.00771 -0.00623
Se7 -0.00035 0.00567 -0.00543
Se8 -0.00010 -0.00131 -0.00100
Se9 0.00087 0.00026 0.00152
Se10 -0.00040 -0.00265 0.00259
Se11 0.00087 -0.00038 0.00347
Se12 0.04694 0.20458 -0.14132
Sr1 -0.00504 -0.00397 0.00746
Sr2 -0.00215 -0.00127 -0.00275
Sr3 -0.00039 -0.00198 0.00232
Sr4 0.00747 -0.00003 0.00687
Ba1 0.00188 0.00278 -0.00292
Ba2 -0.00028 0.00008 0.00214
Ba3 0.00015 0.00081 -0.00342
Ba4 -0.00626 0.00470 -0.00555
Ba5 0.00060 0.00095 0.00334
Ba6 -0.00052 0.00524 -0.00736
Pb1 0.00126 -0.00055 0.00380
Pb2 0.00207 -0.01136 -0.00347

O23 moved by 0.01500 0.00002 0.00001
O1 -0.00278 0.00002 0.00036
O2 -0.00214 -0.00153 -0.00021
O3 -0.00129 0.00368 -0.00120
O4 0.00161 0.00024 0.00047
O5 -0.00044 0.00179 0.00010
O6 -0.00090 -0.00189 -0.00046
O7 0.00067 0.00017 -0.00053
O8 -0.00209 0.00078 0.00061
O9 -0.00252 0.00080 0.00136
O10 0.00118 -0.00219 0.00047
O11 0.00528 -0.00214 -0.00187
O12 0.00119 -0.00068 0.00041
O13 0.00599 -0.00578 0.00728
O14 -0.00221 0.00164 0.00034
O15 0.00563 0.00041 0.00010
O16 0.00169 0.00439 -0.00025
O17 0.00004 -0.00456 -0.00357
O18 0.01160 0.00592 0.00222
O19 -0.00100 -0.01432 -0.03188
O20 0.00309 -0.00109 -0.00169
O21 0.00691 -0.00096 0.00088
O22 0.00086 -0.00138 0.00061
O23 -0.35814 0.12537 0.01688
O24 -0.01397 -0.02874 0.01180
O25 -0.00105 0.00071 0.00117
O26 0.00259 0.00049 -0.00058
O27 -0.00096 0.00112 -0.00087
O28 -0.00144 -0.00637 0.00236
O29 0.00289 0.00165 -0.00295
O30 -0.00113 0.00199 0.00223
O31 0.00583 -0.00577 -0.01146
O32 0.00070 -0.00086 0.00017
O33 -0.00081 -0.00053 0.00027
O34 -0.00262 0.00166 -0.00070
O35 0.00456 -0.00183 -0.00164
O36 0.00083 -0.00103 -0.00120
Se1 -0.00361 0.00097 0.00030
Se2 0.00085 -0.00261 0.00012
Se3 0.00221 -0.00124 -0.00024
Se4 0.00256 -0.00151 -0.00148
Se5 0.35207 -0.08468 0.00473
Se6 -0.01254 0.00244 0.00058
Se7 0.00358 0.00820 0.00022
Se8 -0.00610 0.00293 0.00022
Se9 -0.00121 0.00370 0.00692
Se10 0.00290 -0.00203 0.00052
Se11 -0.00090 0.00089 0.00203
Se12 0.00039 0.00166 -0.00208
Sr1 0.00044 0.00048 0.00064
Sr2 0.00430 0.00940 0.00080
Sr3 0.00445 -0.00493 -0.00923
Sr4 -0.00006 -0.00018 0.00070
Ba1 -0.00075 0.00893 0.00293
Ba2 0.00161 -0.00009 -0.00013
Ba3 0.00271 -0.00507 0.00332
Ba4 -0.00088 -0.00073 -0.00057
Ba5 -0.00103 0.00042 0.00067
Ba6 -0.00470 0.00108 -0.00584
Pb1 -0.00561 -0.00466 0.00794
Pb2 -0.00831 -0.00459 -0.00211

O23 moved by -0.01500 -0.00002 -0.00001
O1 0.00008 -0.00034 0.00107
O2 0.00258 0.00103 -0.00100
O3 -0.00013 0.00289 -0.00093
O4 -0.00193 0.00097 -0.00102
O5 -0.00011 0.00073 0.00198
O6 0.00086 -0.00073 0.00154
O7 -0.00097 0.00101 0.00142
O8 0.00177 -0.00006 0.00115
O9 0.00125 0.00082 0.00324
O10 -0.00095 0.00355 -0.00143
O11 -0.00135 0.00021 0.00075
O12 -0.00094 -0.00027 0.00062
O13 -0.00815 0.00705 -0.00713
O14 0.00145 -0.00063 -0.00015
O15 -0.00542 0.00002 -0.00176
O16 -0.00165 -0.00680 0.00287
O17 0.00123 0.00249 -0.00380
O18 -0.01202 -0.00574 -0.00131
O19 0.00019 0.01497 0.03338
O20 -0.00201 0.00105 0.00094
O21 -0.00680 0.00082 0.00225
O22 -0.00135 0.00182 -0.00052
O23 0.39097 -0.14163 -0.01860
O24 0.01437 0.02968 -0.01132
O25 -0.00217 0.00110 0.00082
O26 -0.00339 -0.00061 0.00074
O27 0.00206 -0.00058 0.00060
O28 0.00076 -0.00151 0.00237
O29 -0.00284 -0.00096 0.00152
O30 0.00129 -0.00175 -0.00244
O31 -0.00634 0.00551 0.00944
O32 0.00018 0.00022 -0.00027
O33 0.00054 -0.00044 0.00002
O34 0.00087 -0.00054 0.00076
O35 -0.00245 0.00126 -0.00031
O36 -0.00025 -0.00170 0.00282
Se1 0.00210 -0.00038 -0.00040
Se2 -0.00033 -0.00305 -0.00172
Se3 -0.00049 0.00111 -0.00411
Se4 0.00035 0.00090 -0.00231
Se5 -0.38506 0.09824 -0.00456
Se6 0.01116 -0.00269 -0.00359
Se7 -0.00220 0.00141 0.00125
Se8 0.00704 -0.00512 0.00061
Se9 0.00101 -0.00023 -0.00499
Se10 -0.00525 0.00123 -0.00052
Se11 0.00309 -0.00188 0.00008
Se12 0.00052 -0.00196 -0.00069
Sr1 -0.00061 -0.00107 -0.00078
Sr2 -0.00474 -0.00946 -0.00014
Sr3 -0.00402 0.00424 0.01024
Sr4 0.00063 -0.00028 0.00089
Ba1 0.00194 -0.00675 -0.00251
Ba2 -0.00238 -0.00140 0.00037
Ba3 -0.00087 0.00725 -0.00421
Ba4 -0.00024 -0.00091 -0.00078
Ba5 0.00188 0.00051 0.00046
Ba6 0.00323 -0.00161 0.00454
Pb1 0.00679 0.00665 -0.00723
Pb2 0.00723 0.00235 0.00183

O23 moved by -0.00213 0.01485 0.00002
O1 -0.00076 0.00034 0.00076
O2 0.00143 0.00240 -0.00239
O3 -0.00060 0.00370 -0.00047
O4 -0.00028 0.00024 -0.00005
O5 0.00003 -0.00004 -0.00105
O6 -0.00036 -0.00033 0.00142
O7 -0.00033 0.00145 0.00156
O8 0.00033 -0.00058 0.00072
O9 0.00013 0.00239 0.00415
O10 -0.00055 0.00330 -0.00166
O11 0.00001 -0.00013 0.00048
O12 -0.00015 0.00089 0.00050
O13 -0.00835 0.00351 -0.00703
O14 -0.00112 0.00229 0.00023
O15 -0.00149 -0.00251 -0.00078
O16 0.00567 0.00096 -0.00101
O17 0.00020 0.00573 -0.00226
O18 0.00376 0.00039 0.00095
O19 -0.02251 0.00179 0.01927
O20 -0.00209 0.00073 -0.00081
O21 -0.00022 -0.00195 0.00145
O22 -0.00078 0.00338 -0.00048
O23 0.19133 -0.16992 -0.00521
O24 -0.03788 0.02535 -0.01224
O25 -0.00209 0.00214 0.00116
O26 -0.00150 -0.00163 -0.00003
O27 0.00274 -0.00039 0.00504
O28 -0.00014 -0.00093 0.00298
O29 -0.00003 0.00092 -0.00237
O30 0.00190 -0.00226 -0.00040
O31 -0.00512 0.00096 0.00759
O32 0.00054 0.00110 0.00047
O33 0.00032 -0.00031 0.00185
O34 -0.00072 0.00013 -0.00107
O35 -0.00063 0.00096 0.00037
O36 -0.00002 -0.00363 0.00175
Se1 0.00049 -0.00120 -0.00061
Se2 0.00065 -0.00403 -0.00233
Se3 0.00026 -0.00271 0.00133
Se4 0.00099 -0.00080 -0.00154
Se5 -0.13546 0.10228 -0.00066
Se6 -0.00002 0.00342 -0.00154
Se7 0.00074 -0.00023 -0.00065
Se8 0.00484 -0.00325 0.00165
Se9 0.00061 0.00159 -0.00458
Se10 -0.00414 0.00460 -0.00407
Se11 0.00204 0.00063 0.00245
Se12 0.00017 -0.00396 -0.00109
Sr1 -0.00012 -0.00194 -0.00153
Sr2 0.00018 0.01153 0.00154
Sr3 -0.00094 0.00839 0.00379
Sr4 0.00039 -0.00153 0.00027
Ba1 0.00194 -0.00614 -0.00261
Ba2 -0.00076 -0.00068 0.00183
Ba3 0.00112 0.01019 -0.00399
Ba4 -0.00044 -0.00401 -0.00096
Ba5 0.00042 0.00049 0.00053
Ba6 0.00210 -0.00027 0.00339
Pb1 0.00358 0.00661 -0.00323
Pb2 0.00068 0.00057 -0.00078

O23 moved by 0.00213 -0.01485 -0.00002
O1 -0.00194 -0.00067 0.00065
O2 -0.00104 -0.00296 0.00123
O3 -0.00082 0.00285 -0.00168
O4 -0.00003 0.00098 -0.00050
O5 -0.00060 0.00259 0.00318
O6 0.00033 -0.00231 -0.00035
O7 0.00003 -0.00029 -0.00071
O8 -0.00066 0.00132 0.00102
O9 -0.00141 -0.00081 0.00043
O10 0.00078 -0.00197 0.00072
O11 0.00395 -0.00182 -0.00163
O12 0.00041 -0.00187 0.00053
O13 0.00635 -0.00224 0.00726
O14 0.00039 -0.00132 -0.00004
O15 0.00174 0.00297 -0.00092
O16 -0.00578 -0.00340 0.00367
O17 0.00108 -0.00800 -0.00515
O18 -0.00418 -0.00034 -0.00007
O19 0.02122 -0.00158 -0.01833
O20 0.00323 -0.00076 0.00007
O21 0.00043 0.00178 0.00174
O22 0.00027 -0.00299 0.00058
O23 -0.17926 0.16851 0.00504
O24 0.03661 -0.02409 0.01252
O25 -0.00116 -0.00032 0.00083
O26 0.00071 0.00154 0.00019
O27 -0.00172 0.00094 -0.00547
O28 -0.00054 -0.00701 0.00171
O29 0.00007 -0.00024 0.00095
O30 -0.00180 0.00255 0.00024
O31 0.00471 -0.00117 -0.00966
O32 0.00032 -0.00176 -0.00059
O33 -0.00060 -0.00067 -0.00162
O34 -0.00101 0.00101 0.00114
O35 0.00277 -0.00153 -0.00231
O36 0.00061 0.00093 -0.00014
Se1 -0.00203 0.00184 0.00053
Se2 -0.00014 -0.00159 0.00075
Se3 0.00149 0.00261 -0.00574
Se4 0.00193 0.00019 -0.00223
Se5 0.12531 -0.10089 0.00027
Se6 -0.00146 -0.00360 -0.00143
Se7 0.00061 0.00995 0.00218
Se8 -0.00395 0.00106 -0.00084
Se9 -0.00085 0.00190 0.00659
Se10 0.00190 -0.00552 0.00423
Se11 0.00014 -0.00165 -0.00035
Se12 0.00077 0.00372 -0.00168
Sr1 -0.00006 0.00139 0.00143
Sr2 -0.00049 -0.01353 -0.00109
Sr3 0.00130 -0.00928 -0.00292
Sr4 0.00018 0.00109 0.00133
Ba1 -0.00077 0.00847 0.00302
Ba2 -0.00001 -0.00081 -0.00163
Ba3 0.00073 -0.00816 0.00308
Ba4 -0.00070 0.00244 -0.00039
Ba5 0.00044 0.00045 0.00060
Ba6 -0.00358 -0.00021 -0.00476
Pb1 -0.00244 -0.00475 0.00406
Pb2 -0.00181 -0.00300 0.00046

O23 moved by -0.00062 -0.00454 0.01428
O1 -0.00126 -0.00027 0.00205
O2 0.00036 -0.00099 -0.00045
O3 -0.00094 0.00378 -0.00001
O4 0.00092 -0.00144 0.00313
O5 -0.00020 0.00096 0.00221
O6 -0.00068 -0.00111 0.00105
O7 -0.00013 0.00123 0.00167
O8 -0.00092 0.00034 0.00491
O9 -0.00090 0.00240 0.00271
O10 0.00085 -0.00186 0.00054
O11 0.00093 0.00006 0.00018
O12 0.00018 -0.00035 0.00060
O13 0.00752 -0.00561 0.00447
O14 0.00037 -0.00159 -0.00020
O15 0.00139 0.00194 -0.00265
O16 -0.00453 -0.00360 0.00080
O17 0.00079 -0.00287 -0.00509
O18 -0.00060 0.00044 -0.00273
O19 -0.03471 0.01430 0.00065
O20 0.00147 -0.00071 -0.00295
O21 -0.00067 -0.00035 -0.00111
O22 0.00015 -0.00051 -0.00047
O23 -0.00718 0.03666 -0.07809
O24 0.02442 -0.01361 -0.00233
O25 -0.00138 0.00082 0.00059
O26 -0.00081 -0.00039 0.00181
O27 0.00150 0.00256 -0.00060
O28 -0.00030 -0.00449 0.00229
O29 -0.00173 -0.00096 0.00436
O30 0.00259 0.00061 -0.00082
O31 -0.00324 0.00348 0.00084
O32 0.00053 -0.00067 -0.00018
O33 0.00136 0.00156 0.00357
O34 -0.00061 -0.00206 0.00326
O35 -0.00023 0.00029 -0.00051
O36 -0.00024 -0.00065 0.00239
Se1 -0.00020 -0.00062 -0.00069
Se2 0.00077 -0.00364 -0.00197
Se3 0.00048 0.00182 -0.00377
Se4 0.00183 0.00154 -0.00620
Se5 0.02337 -0.02631 0.05238
Se6 -0.00132 -0.00106 0.00261
Se7 -0.00006 0.00699 0.00170
Se8 -0.00383 0.00222 0.00228
Se9 0.00086 0.00030 -0.00100
Se10 -0.00633 -0.00295 0.00010
Se11 0.00141 0.00031 -0.00372
Se12 0.00022 0.00032 -0.00094
Sr1 0.00004 -0.00142 -0.00127
Sr2 -0.00045 -0.00233 0.00663
Sr3 -0.00162 -0.00194 0.00431
Sr4 0.00033 -0.00006 -0.00020
Ba1 0.00051 0.00061 0.00284
Ba2 0.00018 0.00065 -0.00320
Ba3 0.00033 -0.00276 0.00816
Ba4 -0.00058 0.00020 0.00081
Ba5 -0.00015 0.00072 -0.00154
Ba6 -0.00216 0.00066 -0.00320
Pb1 0.00278 0.00219 -0.00290
Pb2 -0.00046 -0.00285 0.00287

O23 moved by 0.00062 0.00454 -0.01428
O1 -0.00146 -0.00004 -0.00063
O2 0.00007 0.00045 -0.00075
O3 -0.00049 0.00279 -0.00212
O4 -0.00121 0.00264 -0.00367
O5 -0.00037 0.00158 -0.00011
O6 0.00065 -0.00154 0.00002
O7 -0.00017 -0.00007 -0.00081
O8 0.00057 0.00040 -0.00316
O9 -0.00039 -0.00080 0.00186
O10 -0.00062 0.00320 -0.00150
O11 0.00304 -0.00202 -0.00133
O12 0.00008 -0.00062 0.00042
O13 -0.00950 0.00683 -0.00432
O14 -0.00115 0.00261 0.00041
O15 -0.00113 -0.00149 0.00094
O16 0.00445 0.00115 0.00181
O17 0.00047 0.00073 -0.00229
O18 0.00017 -0.00036 0.00363
O19 0.03343 -0.01352 0.00016
O20 -0.00037 0.00067 0.00218
O21 0.00093 0.00018 0.00431
O22 -0.00064 0.00090 0.00057
O23 0.00853 -0.03924 0.07734
O24 -0.02489 0.01435 0.00330
O25 -0.00186 0.00100 0.00141
O26 0.00005 0.00028 -0.00166
O27 -0.00046 -0.00206 0.00028
O28 -0.00039 -0.00345 0.00243
O29 0.00182 0.00167 -0.00585
O30 -0.00254 -0.00034 0.00068
O31 0.00279 -0.00372 -0.00281
O32 0.00035 0.00002 0.00008
O33 -0.00168 -0.00260 -0.00340
O34 -0.00114 0.00322 -0.00320
O35 0.00236 -0.00086 -0.00142
O36 0.00083 -0.00210 -0.00078
Se1 -0.00135 0.00124 0.00061
Se2 -0.00025 -0.00201 0.00039
Se3 0.00125 -0.00192 -0.00061
Se4 0.00110 -0.00218 0.00242
Se5 -0.02400 0.02585 -0.05288
Se6 -0.00021 0.00087 -0.00559
Se7 0.00148 0.00270 -0.00024
Se8 0.00475 -0.00442 -0.00142
Se9 -0.00110 0.00323 0.00297
Se10 0.00420 0.00216 -0.00008
Se11 0.00076 -0.00128 0.00585
Se12 0.00070 -0.00057 -0.00185
Sr1 -0.00022 0.00088 0.00115
Sr2 -0.00008 0.00242 -0.00602
Sr3 0.00222 0.00140 -0.00288
Sr4 0.00024 -0.00040 0.00179
Ba1 0.00065 0.00172 -0.00238
Ba2 -0.00097 -0.00213 0.00344
Ba3 0.00187 0.00524 -0.00957
Ba4 -0.00055 -0.00180 -0.00215
Ba5 0.00102 0.00022 0.00268
Ba6 0.00065 -0.00117 0.00179
Pb1 -0.00165 -0.00033 0.00375
Pb2 -0.00066 0.00046 -0.00321

O24 moved by 0.01500 0.00002 0.00001
O1 -0.00310 -0.00025 0.00074
O2 -0.00103 -0.00042 -0.00059
O3 -0.00079 0.00316 -0.00110
O4 0.00025 0.00054 -0.00046
O5 -0.00043 0.00105 0.00001
O6 -0.00103 -0.00131 -0.00012
O7 0.00006 0.00051 0.00004
O8 -0.00067 0.00060 -0.00056
O9 -0.00100 0.00135 0.00398
O10 0.00044 0.00073 -0.00043
O11 0.00245 -0.00119 -0.00107
O12 0.00060 -0.00038 0.00035
O13 0.00001 0.00014 0.00070
O14 -0.00047 0.00412 -0.00160
O15 0.00142 0.00069 -0.00112
O16 0.00026 0.00298 -0.00083
O17 -0.00013 0.00025 -0.00287
O18 0.00638 -0.00075 0.00209
O19 -0.01074 -0.00399 -0.00524
O20 0.00130 0.00027 -0.00063
O21 0.00498 0.00062 0.00152
O22 0.00089 -0.00311 0.00042
O23 -0.01208 -0.04090 0.01247
O24 -0.07084 -0.03006 0.01490
O25 -0.00069 0.00075 0.00130
O26 0.00144 0.00036 0.00160
O27 -0.00069 0.00014 0.00011
O28 -0.00049 -0.00233 0.00147
O29 0.00277 0.00107 -0.00232
O30 -0.00144 0.00164 0.00105
O31 0.00104 -0.00159 -0.00115
O32 0.00033 -0.00126 0.00035
O33 -0.00090 -0.00074 0.00000
O34 -0.00201 0.00201 -0.00275
O35 0.00227 -0.00039 -0.00049
O36 0.00078 -0.00258 -0.00041
Se1 -0.00145 0.00049 0.00046
Se2 0.00116 -0.00298 -0.00130
Se3 0.00172 -0.00044 -0.00058
Se4 0.00235 -0.00229 0.00007
Se5 0.07630 0.07073 -0.02589
Se6 -0.00593 0.00037 -0.00019
Se7 0.00323 0.00076 0.00203
Se8 -0.00054 -0.00107 0.00059
Se9 -0.00089 0.00286 0.00147
Se10 0.00257 -0.00027 -0.00077
Se11 -0.00051 0.00013 0.00200
Se12 0.00084 0.00211 -0.00269
Sr1 0.00070 -0.00010 0.00035
Sr2 0.00078 0.00138 0.00003
Sr3 -0.00024 0.00041 -0.00232
Sr4 -0.00104 -0.00057 0.00131
Ba1 0.00599 0.00171 -0.00080
Ba2 0.00015 -0.00060 0.00087
Ba3 -0.00454 0.00172 0.00289
Ba4 -0.00327 -0.00250 -0.00187
Ba5 -0.00014 0.00007 0.00067
Ba6 0.00724 -0.00138 0.00379
Pb1 -0.00009 0.00069 0.00207
Pb2 -0.00358 -0.00296 -0.00153

O24 moved by -0.01500 -0.00002 -0.00001
O1 0.00040 -0.00007 0.00065
O2 0.00145 -0.00010 -0.00060
O3 -0.00063 0.00340 -0.00104
O4 -0.00055 0.00068 -0.00011
O5 -0.00014 0.00149 0.00208
O6 0.00099 -0.00133 0.00119
O7 -0.00036 0.00066 0.00082
O8 0.00033 0.00013 0.00227
O9 -0.00030 0.00024 0.00062
O10 -0.00022 0.00063 -0.00054
O11 0.00152 -0.00077 -0.00008
O12 -0.00033 -0.00058 0.00068
O13 -0.00212 0.00118 -0.00061
O14 -0.00028 -0.00308 0.00179
O15 -0.00118 -0.00033 -0.00055
O16 -0.00028 -0.00536 0.00344
O17 0.00139 -0.00236 -0.00448
O18 -0.00680 0.00082 -0.00117
O19 0.00988 0.00442 0.00571
O20 -0.00020 -0.00030 -0.00012
O21 -0.00483 -0.00082 0.00171
O22 -0.00139 0.00355 -0.00032
O23 0.01623 0.03838 -0.01285
O24 0.06950 0.02944 -0.01275
O25 -0.00256 0.00108 0.00069
O26 -0.00221 -0.00046 -0.00149
O27 0.00175 0.00038 -0.00044
O28 -0.00017 -0.00552 0.00323
O29 -0.00272 -0.00037 0.00084
O30 0.00154 -0.00139 -0.00122
O31 -0.00153 0.00136 -0.00078
O32 0.00054 0.00063 -0.00046
O33 0.00061 -0.00026 0.00022
O34 0.00026 -0.00086 0.00279
O35 -0.00015 -0.00017 -0.00143
O36 -0.00019 -0.00018 0.00200
Se1 -0.00010 0.00014 -0.00054
Se2 -0.00063 -0.00266 -0.00028
Se3 0.00002 0.00032 -0.00378
Se4 0.00056 0.00166 -0.00380
Se5 -0.07845 -0.06896 0.02462
Se6 0.00444 -0.00047 -0.00288
Se7 -0.00188 0.00885 -0.00058
Se8 0.00147 -0.00115 0.00025
Se9 0.00066 0.00067 0.00050
Se10 -0.00481 -0.00055 0.00086
Se11 0.00269 -0.00112 0.00017
Se12 0.00009 -0.00240 -0.00009
Sr1 -0.00088 -0.00047 -0.00046
Sr2 -0.00132 -0.00139 0.00061
Sr3 0.00060 -0.00118 0.00313
Sr4 0.00161 0.00011 0.00030
Ba1 -0.00482 0.00062 0.00124
Ba2 -0.00093 -0.00089 -0.00062
Ba3 0.00662 0.00019 -0.00377
Ba4 0.00213 0.00086 0.00050
Ba5 0.00100 0.00086 0.00048
Ba6 -0.00897 0.00097 -0.00553
Pb1 0.00117 0.00118 -0.00119
Pb2 0.00247 0.00061 0.00118

O24 moved by -0.00213 0.01485 0.00002
O1 -0.00085 -0.00058 -0.00259
O2 -0.00302 0.00383 -0.00083
O3 -0.00067 0.00275 -0.00163
O4 -0.00016 0.00108 -0.00203
O5 -0.00058 0.00170 -0.00048
O6 0.00130 -0.00070 0.00246
O7 0.00001 0.00077 -0.00009
O8 -0.00068 0.00022 -0.00373
O9 0.00019 -0.00084 0.00414
O10 0.00012 0.00278 -0.00088
O11 0.00263 -0.00353 -0.00029
O12 -0.00111 -0.00056 0.00167
O13 -0.00402 0.00295 -0.00207
O14 0.00419 0.00158 -0.00105
O15 0.00023 -0.00276 -0.00023
O16 0.00243 0.00906 -0.00341
O17 0.00214 0.00565 -0.00271
O18 -0.00078 -0.00278 0.00092
O19 -0.00242 -0.02036 -0.02546
O20 0.00056 0.00171 -0.00014
O21 -0.00024 -0.00244 0.00356
O22 -0.00402 0.00655 -0.00072
O23 -0.02463 0.02468 -0.01110
O24 -0.01752 -0.30931 0.13680
O25 -0.00415 0.00466 0.00101
O26 -0.00029 -0.00021 -0.00383
O27 0.00093 0.00260 0.00157
O28 0.00262 0.00461 -0.00039
O29 -0.00214 -0.00079 -0.00256
O30 0.00129 -0.00109 0.00161
O31 -0.00051 0.00101 0.00218
O32 -0.00049 0.00160 -0.00083
O33 0.00027 0.00074 0.00185
O34 0.00070 -0.00002 -0.00282
O35 0.00103 0.00124 0.00022
O36 0.00042 -0.00114 0.00119
Se1 -0.00099 0.00194 -0.00053
Se2 -0.00032 -0.00260 -0.00148
Se3 0.00403 -0.00454 0.00134
Se4 0.00031 -0.00006 0.00333
Se5 0.04750 0.28485 -0.09590
Se6 -0.00043 0.00537 -0.00363
Se7 -0.00561 -0.00294 0.00232
Se8 0.00246 -0.00345 0.00070
Se9 -0.00047 -0.00042 -0.00126
Se10 -0.00241 -0.00084 -0.00314
Se11 0.00114 -0.00069 0.00368
Se12 0.00244 -0.00732 0.00061
Sr1 0.00094 -0.00207 0.00150
Sr2 0.00209 -0.01173 -0.00201
Sr3 0.00527 0.00339 0.00650
Sr4 -0.00067 -0.00138 0.00300
Ba1 0.00242 0.00174 -0.01011
Ba2 0.00001 -0.00151 0.00095
Ba3 -0.00194 0.01168 -0.00213
Ba4 -0.00314 -0.00271 -0.00384
Ba5 -0.00021 0.00006 0.00051
Ba6 0.00293 0.00510 0.00451
Pb1 -0.00407 -0.00120 0.00872
Pb2 -0.00407 -0.00534 -0.00298

O24 moved by 0.00213 -0.01485 -0.00002
O1 -0.00186 0.00023 0.00402
O2 0.00345 -0.00436 -0.00035
O3 -0.00075 0.00380 -0.00049
O4 -0.00015 0.00011 0.00150
O5 0.00001 0.00084 0.00262
O6 -0.00132 -0.00193 -0.00136
O7 -0.00031 0.00040 0.00097
O8 0.00035 0.00050 0.00551
O9 -0.00145 0.00244 0.00045
O10 0.00011 -0.00143 -0.00007
O11 0.00130 0.00157 -0.00085
O12 0.00135 -0.00042 -0.00063
O13 0.00196 -0.00166 0.00221
O14 -0.00488 -0.00059 0.00121
O15 -0.00001 0.00324 -0.00148
O16 -0.00250 -0.01155 0.00605
O17 -0.00084 -0.00769 -0.00470
O18 0.00033 0.00286 -0.00006
O19 0.00158 0.02129 0.02646
O20 0.00055 -0.00173 -0.00061
O21 0.00045 0.00230 -0.00044
O22 0.00346 -0.00610 0.00080
O23 0.02921 -0.02772 0.01103
O24 0.02104 0.33152 -0.14998
O25 0.00090 -0.00282 0.00098
O26 -0.00049 0.00012 0.00400
O27 0.00012 -0.00204 -0.00194
O28 -0.00326 -0.01241 0.00506
O29 0.00220 0.00146 0.00116
O30 -0.00119 0.00142 -0.00176
O31 0.00001 -0.00119 -0.00416
O32 0.00135 -0.00227 0.00070
O33 -0.00056 -0.00172 -0.00160
O34 -0.00246 0.00111 0.00296
O35 0.00108 -0.00179 -0.00216
O36 0.00017 -0.00155 0.00043
Se1 -0.00053 -0.00131 0.00043
Se2 0.00083 -0.00304 -0.00011
Se3 -0.00229 0.00442 -0.00574
Se4 0.00261 -0.00049 -0.00715
Se5 -0.05500 -0.30615 0.10834
Se6 -0.00104 -0.00559 0.00071
Se7 0.00692 0.01255 -0.00077
Se8 -0.00156 0.00125 0.00013
Se9 0.00025 0.00388 0.00325
Se10 0.00021 -0.00010 0.00322
Se11 0.00104 -0.00029 -0.00160
Se12 -0.00151 0.00703 -0.00335
Sr1 -0.00111 0.00150 -0.00162
Sr2 -0.00265 0.01182 0.00269
Sr3 -0.00498 -0.00423 -0.00571
Sr4 0.00123 0.00094 -0.00140
Ba1 -0.00131 0.00072 0.01072
Ba2 -0.00079 0.00000 -0.00076
Ba3 0.00381 -0.00970 0.00137
Ba4 0.00200 0.00112 0.00249
Ba5 0.00107 0.00087 0.00060
Ba6 -0.00449 -0.00553 -0.00596
Pb1 0.00526 0.00313 -0.00797
Pb2 0.00303 0.00297 0.00271

O24 moved by -0.00062 -0.00454 0.01428
O1 -0.00116 -0.00099 0.00510
O2 0.00126 -0.00013 -0.00068
O3 -0.00074 0.00233 0.00082
O4 -0.00067 -0.00108 0.00259
O5 -0.00004 0.00051 0.00255
O6 -0.00001 -0.00103 0.00170
O7 -0.00037 0.00105 0.00247
O8 0.00086 -0.00021 0.00857
O9 0.00049 0.00295 0.00416
O10 0.00014 -0.00035 -0.00003
O11 -0.00004 0.00048 0.00084
O12 -0.00075 -0.00032 0.00071
O13 0.00068 -0.00102 0.00138
O14 -0.00312 -0.00196 -0.00009
O15 -0.00033 0.00160 -0.00246
O16 -0.00183 -0.00664 0.00283
O17 0.00006 -0.00430 -0.00858
O18 -0.00001 0.00101 -0.00181
O19 -0.01228 -0.02468 0.04402
O20 0.00073 -0.00086 -0.00133
O21 -0.00023 0.00084 -0.00415
O22 0.00122 -0.00205 -0.00243
O23 0.02249 -0.01607 -0.00366
O24 0.02638 0.24881 -0.18963
O25 -0.00020 -0.00083 0.00040
O26 -0.00122 -0.00032 0.00631
O27 0.00078 0.00117 -0.00241
O28 -0.00278 -0.01052 0.00386
O29 0.00306 0.00060 0.00358
O30 -0.00040 0.00416 -0.00045
O31 -0.00042 0.00030 -0.00319
O32 0.00137 -0.00310 -0.00080
O33 0.00004 0.00039 0.00162
O34 -0.00395 -0.00266 0.00779
O35 0.00065 -0.00083 -0.00147
O36 -0.00005 -0.00047 0.00148
Se1 0.00101 -0.00080 -0.00149
Se2 0.00040 -0.00276 -0.00304
Se3 0.00032 0.00176 -0.00417
Se4 0.00276 0.00390 -0.01045
Se5 -0.04413 -0.20184 0.13185
Se6 -0.00016 -0.00098 0.00465
Se7 0.00473 0.01174 0.00474
Se8 -0.00060 0.00064 0.00057
Se9 0.00076 0.00199 0.00196
Se10 -0.00033 -0.00492 0.00118
Se11 0.00146 -0.00004 -0.00420
Se12 -0.00129 0.00287 0.00006
Sr1 -0.00067 0.00059 -0.00292
Sr2 -0.00174 0.00689 0.00301
Sr3 -0.00638 -0.00077 -0.00510
Sr4 0.00092 0.00130 -0.00146
Ba1 -0.00029 -0.00349 0.00819
Ba2 -0.00055 -0.00108 -0.00251
Ba3 0.00675 -0.00467 0.00433
Ba4 0.00041 -0.00065 0.00260
Ba5 0.00030 -0.00015 -0.00142
Ba6 -0.00235 -0.00220 0.00204
Pb1 0.00791 0.00670 -0.01128
Pb2 0.00113 0.00014 0.00326

O24 moved by 0.00062 0.00454 -0.01428
O1 -0.00156 0.00068 -0.00370
O2 -0.00083 -0.00041 -0.00052
O3 -0.00068 0.00426 -0.00297
O4 0.00035 0.00231 -0.00315
O5 -0.00053 0.00200 -0.00047
O6 -0.00003 -0.00161 -0.00064
O7 0.00007 0.00011 -0.00162
O8 -0.00117 0.00093 -0.00683
O9 -0.00178 -0.00136 0.00040
O10 0.00009 0.00170 -0.00093
O11 0.00398 -0.00240 -0.00200
O12 0.00101 -0.00064 0.00030
O13 -0.00278 0.00233 -0.00129
O14 0.00240 0.00298 0.00030
O15 0.00055 -0.00112 0.00073
O16 0.00181 0.00425 -0.00024
O17 0.00121 0.00216 0.00127
O18 -0.00043 -0.00092 0.00269
O19 0.01089 0.02390 -0.04172
O20 0.00037 0.00083 0.00056
O21 0.00047 -0.00100 0.00736
O22 -0.00172 0.00242 0.00257
O23 -0.01842 0.01383 0.00295
O24 -0.02356 -0.23192 0.18365
O25 -0.00304 0.00265 0.00161
O26 0.00040 0.00019 -0.00618
O27 0.00028 -0.00066 0.00209
O28 0.00214 0.00270 0.00084
O29 -0.00307 0.00008 -0.00502
O30 0.00049 -0.00392 0.00028
O31 -0.00007 -0.00051 0.00125
O32 -0.00050 0.00248 0.00072
O33 -0.00033 -0.00139 -0.00140
O34 0.00226 0.00381 -0.00781
O35 0.00146 0.00027 -0.00045
O36 0.00063 -0.00226 0.00014
Se1 -0.00253 0.00140 0.00143
Se2 0.00011 -0.00289 0.00149
Se3 0.00142 -0.00186 -0.00017
Se4 0.00015 -0.00457 0.00670
Se5 0.03883 0.18676 -0.12653
Se6 -0.00136 0.00075 -0.00761
Se7 -0.00339 -0.00215 -0.00334
Se8 0.00153 -0.00285 0.00029
Se9 -0.00099 0.00151 0.00001
Se10 -0.00191 0.00412 -0.00109
Se11 0.00075 -0.00097 0.00633
Se12 0.00224 -0.00312 -0.00288
Sr1 0.00049 -0.00118 0.00281
Sr2 0.00120 -0.00687 -0.00237
Sr3 0.00667 -0.00005 0.00598
Sr4 -0.00035 -0.00177 0.00305
Ba1 0.00138 0.00593 -0.00755
Ba2 -0.00024 -0.00039 0.00276
Ba3 -0.00501 0.00669 -0.00517
Ba4 -0.00153 -0.00093 -0.00396
Ba5 0.00057 0.00110 0.00257
Ba6 0.00043 0.00181 -0.00396
Pb1 -0.00664 -0.00473 0.01204
Pb2 -0.00221 -0.00252 -0.00360

O25 moved by 0.01500 0.00002 0.00001
O1 0.00199 -0.00170 -0.00118
O2 -0.00104 0.00186 0.00266
O3 0.00062 0.00329 -0.00059
O4 -0.00083 0.00115 -0.00052
O5 -0.00073 0.00160 0.00171
O6 0.00203 -0.00114 0.00077
O7 -0.00217 0.00112 -0.00041
O8 0.00057 -0.00007 -0.00035
O9 0.00192 0.00194 0.00063
O10 0.00058 0.00142 -0.00233
O11 0.00106 -0.00098 -0.00087
O12 -0.00158 0.00026 0.00015
O13 0.00226 -0.00085 -0.00137
O14 0.01159 0.00602 0.00174
O15 -0.00073 -0.00273 -0.00222
O16 -0.00192 0.00127 0.00019
O17 0.00813 -0.00252 -0.00424
O18 -0.00127 0.00056 0.00049
O19 -0.00032 -0.00057 0.00030
O20 0.00488 -0.00572 -0.01107
O21 0.00021 -0.00786 0.00086
O22 -0.01350 -0.03121 0.01379
O23 0.00256 -0.00142 -0.00012
O24 0.00092 -0.00218 0.00113
O25 -0.36769 0.12268 0.01175
O26 -0.00121 -0.00072 -0.00097
O27 0.00153 0.00730 -0.00234
O28 0.00529 -0.00366 0.00276
O29 -0.00194 -0.00019 -0.00192
O30 -0.00418 -0.00135 0.00182
O31 0.00166 -0.00066 -0.00140
O32 0.00138 -0.01665 -0.03168
O33 -0.00027 0.00018 -0.00098
O34 0.00019 0.00018 -0.00005
O35 0.00783 -0.00657 0.00592
O36 0.00136 -0.00431 0.00197
Se1 0.00011 -0.00029 0.00065
Se2 -0.00118 -0.00206 -0.00023
Se3 0.00463 -0.00299 -0.00255
Se4 -0.00133 0.00050 -0.00133
Se5 -0.00119 0.00246 -0.00080
Se6 0.00146 0.00478 -0.00020
Se7 -0.01156 0.00799 0.00305
Se8 -0.00039 0.00033 0.00714
Se9 -0.00645 0.00519 0.00064
Se10 0.00143 -0.00334 0.00220
Se11 0.00165 -0.00020 0.00231
Se12 0.35708 -0.08536 0.00775
Sr1 -0.00488 -0.00481 0.00554
Sr2 -0.00728 -0.00464 -0.00197
Sr3 -0.00032 -0.00017 0.00060
Sr4 0.00622 -0.00468 -0.00606
Ba1 -0.00364 0.00320 -0.00562
Ba2 -0.00207 -0.00073 0.00005
Ba3 0.00007 0.00175 -0.00061
Ba4 0.00244 -0.00615 0.00128
Ba5 0.00247 0.00099 0.00000
Ba6 -0.00203 0.00927 0.00177
Pb1 0.00145 0.00161 0.00183
Pb2 0.00412 0.01956 0.00052

O25 moved by -0.01500 -0.00002 -0.00001
O1 -0.00467 0.00136 0.00259
O2 0.00142 -0.00237 -0.00382
O3 -0.00203 0.00327 -0.00154
O4 0.00051 0.00005 -0.00004
O5 0.00014 0.00091 0.00035
O6 -0.00206 -0.00149 0.00031
O7 0.00185 0.00006 0.00128
O8 -0.00089 0.00079 0.00209
O9 -0.00320 -0.00034 0.00396
O10 -0.00035 -0.00006 0.00137
O11 0.00289 -0.00097 -0.00027
O12 0.00184 -0.00121 0.00088
O13 -0.00436 0.00216 0.00149
O14 -0.01234 -0.00512 -0.00157
O15 0.00095 0.00312 0.00049
O16 0.00186 -0.00373 0.00240
O17 -0.00677 0.00035 -0.00310
O18 0.00086 -0.00050 0.00039
O19 -0.00060 0.00096 0.00056
O20 -0.00378 0.00577 0.01041
O21 -0.00001 0.00754 0.00227
O22 0.01262 0.03110 -0.01342
O23 0.00144 -0.00065 -0.00043
O24 -0.00095 0.00264 -0.00039
O25 0.33744 -0.10778 -0.00920
O26 0.00042 0.00060 0.00112
O27 -0.00051 -0.00681 0.00201
O28 -0.00595 -0.00425 0.00192
O29 0.00198 0.00086 0.00049
O30 0.00425 0.00160 -0.00199
O31 -0.00207 0.00048 -0.00052
O32 -0.00052 0.01567 0.03090
O33 -0.00003 -0.00117 0.00122
O34 -0.00192 0.00094 0.00012
O35 -0.00567 0.00607 -0.00793
O36 -0.00077 0.00157 -0.00034
Se1 -0.00163 0.00091 -0.00074
Se2 0.00169 -0.00358 -0.00137
Se3 -0.00279 0.00288 -0.00177
Se4 0.00423 -0.00110 -0.00245
Se5 -0.00202 -0.00209 0.00012
Se6 -0.00293 -0.00488 -0.00274
Se7 0.01284 0.00176 -0.00154
Se8 0.00128 -0.00251 -0.00624
Se9 0.00622 -0.00172 0.00132
Se10 -0.00365 0.00253 -0.00211
Se11 0.00054 -0.00078 -0.00020
Se12 -0.32825 0.07304 -0.01077
Sr1 0.00469 0.00419 -0.00562
Sr2 0.00673 0.00459 0.00260
Sr3 0.00062 -0.00063 0.00021
Sr4 -0.00574 0.00413 0.00747
Ba1 0.00481 -0.00092 0.00598
Ba2 0.00130 -0.00076 0.00018
Ba3 0.00160 0.00028 -0.00010
Ba4 -0.00371 0.00438 -0.00244
Ba5 -0.00161 -0.00005 0.00113
Ba6 0.00056 -0.00968 -0.00311
Pb1 -0.00028 0.00033 -0.00103
Pb2 -0.00550 -0.02176 -0.00085

O25 moved by -0.00213 0.01485 0.00002
O1 -0.00342 0.00143 0.00250
O2 0.00199 -0.00302 -0.00142
O3 -0.00043 0.00242 -0.00054
O4 -0.00006 0.00113 0.00073
O5 -0.00014 0.00113 0.00188
O6 -0.00037 -0.00263 -0.00032
O7 0.00036 -0.00051 0.00112
O8 -0.00021 0.00118 0.00235
O9 -0.00065 0.00153 0.00033
O10 -0.00016 -0.00202 0.00047
O11 0.00209 0.00000 -0.00029
O12 0.00024 -0.00038 -0.00085
O13 -0.00269 0.00154 0.00151
O14 0.00402 0.00153 0.00068
O15 -0.00028 0.00424 0.00283
O16 0.00191 -0.00407 0.00539
O17 -0.00003 -0.00272 -0.00401
O18 -0.00260 0.00308 0.00115
O19 -0.00020 0.00179 0.00148
O20 -0.00343 -0.00014 0.00826
O21 -0.00168 0.01580 0.00502
O22 -0.03668 0.02746 -0.01490
O23 0.00173 0.00023 -0.00001
O24 -0.00031 0.00433 -0.00039
O25 0.15876 -0.15363 -0.00371
O26 -0.00085 0.00099 0.00099
O27 0.00366 -0.00135 -0.00058
O28 -0.00217 -0.00711 0.00284
O29 0.00092 0.00269 0.00127
O30 0.00399 0.00253 -0.00337
O31 -0.00568 -0.00084 -0.00417
O32 -0.02279 0.00309 0.01858
O33 0.00018 -0.00183 -0.00162
O34 -0.00120 0.00219 -0.00008
O35 -0.00449 0.00158 -0.00728
O36 -0.00033 0.00139 -0.00090
Se1 -0.00089 -0.00092 -0.00028
Se2 0.00074 -0.00108 0.00073
Se3 -0.00102 0.00574 -0.00491
Se4 0.00275 -0.00210 -0.00273
Se5 -0.00272 -0.00418 -0.00037
Se6 0.00086 -0.00773 -0.00705
Se7 0.00188 0.00817 0.00057
Se8 0.00110 -0.00066 -0.00598
Se9 0.00312 0.00086 0.00400
Se10 -0.00337 -0.00042 0.00197
Se11 0.00154 -0.00189 -0.00071
Se12 -0.10241 0.08882 -0.00267
Sr1 0.00237 0.00447 -0.00276
Sr2 0.00152 0.00302 0.00016
Sr3 0.00070 -0.00166 -0.00074
Sr4 -0.00258 0.00799 0.00149
Ba1 0.00368 0.00006 0.00507
Ba2 -0.00004 -0.00087 0.00043
Ba3 0.00220 -0.00325 0.00019
Ba4 -0.00196 0.00626 -0.00167
Ba5 -0.00015 0.00062 0.00269
Ba6 0.00022 -0.00981 -0.00277
Pb1 -0.00018 -0.00046 -0.00232
Pb2 0.00363 0.00598 0.00274

O25 moved by 0.00213 -0.01485 -0.00002
O1 0.00069 -0.00173 -0.00105
O2 -0.00155 0.00246 0.00019
O3 -0.00099 0.00412 -0.00158
O4 -0.00025 0.00010 -0.00125
O5 -0.00043 0.00137 0.00021
O6 0.00033 -0.00002 0.00140
O7 -0.00066 0.00166 -0.00022
O8 -0.00011 -0.00044 -0.00057
O9 -0.00062 0.00008 0.00425
O10 0.00038 0.00334 -0.00141
O11 0.00185 -0.00193 -0.00083
O12 0.00001 -0.00057 0.00188
O13 0.00058 -0.00024 -0.00139
O14 -0.00478 -0.00049 -0.00048
O15 0.00049 -0.00376 -0.00445
O16 -0.00190 0.00158 -0.00268
O17 0.00126 0.00060 -0.00339
O18 0.00213 -0.00295 -0.00025
O19 -0.00072 -0.00138 -0.00061
O20 0.00446 0.00011 -0.00887
O21 0.00184 -0.01570 -0.00181
O22 0.03743 -0.02776 0.01544
O23 0.00228 -0.00229 -0.00053
O24 0.00028 -0.00379 0.00110
O25 -0.16938 0.15498 0.00517
O26 0.00005 -0.00108 -0.00083
O27 -0.00253 0.00182 0.00024
O28 0.00145 -0.00083 0.00189
O29 -0.00087 -0.00197 -0.00269
O30 -0.00384 -0.00225 0.00314
O31 0.00509 0.00061 0.00216
O32 0.02405 -0.00352 -0.01875
O33 -0.00047 0.00082 0.00183
O34 -0.00053 -0.00103 0.00014
O35 0.00653 -0.00210 0.00518
O36 0.00090 -0.00409 0.00249
Se1 -0.00063 0.00151 0.00017
Se2 -0.00022 -0.00454 -0.00231
Se3 0.00275 -0.00573 0.00050
Se4 0.00019 0.00146 -0.00107
Se5 -0.00052 0.00447 -0.00032
Se6 -0.00227 0.00745 0.00397
Se7 -0.00047 0.00147 0.00088
Se8 -0.00018 -0.00153 0.00676
Se9 -0.00333 0.00264 -0.00199
Se10 0.00110 -0.00037 -0.00186
Se11 0.00065 0.00087 0.00280
Se12 0.10959 -0.09022 -0.00028
Sr1 -0.00251 -0.00497 0.00257
Sr2 -0.00200 -0.00287 0.00051
Sr3 -0.00039 0.00085 0.00152
Sr4 0.00307 -0.00836 0.00001
Ba1 -0.00249 0.00214 -0.00461
Ba2 -0.00073 -0.00063 -0.00019
Ba3 -0.00048 0.00519 -0.00087
Ba4 0.00067 -0.00792 0.00053
Ba5 0.00101 0.00032 -0.00152
Ba6 -0.00169 0.00919 0.00144
Pb1 0.00134 0.00238 0.00305
Pb2 -0.00488 -0.00654 -0.00281

O25 moved by -0.00062 -0.00454 0.01428
O1 -0.00208 0.00062 0.00157
O2 0.00230 0.00044 -0.00092
O3 0.00049 0.00124 0.00215
O4 -0.00044 0.00131 0.00085
O5 0.00108 0.00348 0.00439
O6 -0.00003 -0.00146 0.00195
O7 -0.00089 0.00053 0.00445
O8 -0.00012 0.00089 0.00189
O9 -0.00223 -0.00050 0.00712
O10 -0.00032 0.00164 0.00086
O11 0.00173 -0.00105 0.00041
O12 0.00038 -0.00301 0.00363
O13 -0.00208 0.00134 0.00070
O14 -0.00081 0.00074 -0.00306
O15 0.00044 -0.00106 -0.00159
O16 0.00051 0.00150 0.00033
O17 0.00005 -0.00151 -0.00631
O18 0.00100 -0.00248 0.00003
O19 -0.00051 -0.00030 0.00025
O20 -0.00162 0.00459 0.00098
O21 0.00051 -0.00358 0.00007
O22 0.02383 -0.01426 -0.00193
O23 0.00220 -0.00120 -0.00071
O24 0.00028 -0.00072 -0.00005
O25 -0.01052 0.03591 -0.07548
O26 -0.00109 0.00015 0.00053
O27 -0.00253 -0.00110 -0.00081
O28 0.00052 -0.00229 0.00064
O29 -0.00018 0.00186 -0.00035
O30 0.00040 -0.00023 0.00000
O31 0.00040 -0.00052 -0.00232
O32 -0.03207 0.01339 -0.00250
O33 -0.00011 -0.00081 0.00120
O34 -0.00077 0.00066 0.00017
O35 0.00875 -0.00680 0.00234
O36 0.00102 -0.00384 0.00195
Se1 -0.00016 0.00207 -0.00419
Se2 0.00038 -0.00204 -0.00542
Se3 -0.00377 -0.00319 -0.00190
Se4 0.00174 -0.00097 -0.00245
Se5 -0.00161 0.00075 0.00004
Se6 -0.00188 0.00295 0.00000
Se7 0.00028 0.00411 0.00482
Se8 0.00109 -0.00260 -0.00111
Se9 -0.00394 0.00445 0.00222
Se10 -0.00129 0.00167 -0.00137
Se11 0.00159 -0.00143 0.00003
Se12 0.02336 -0.02427 0.05042
Sr1 0.00143 0.00032 -0.00215
Sr2 -0.00050 -0.00135 0.00221
Sr3 0.00004 -0.00019 -0.00033
Sr4 -0.00113 -0.00133 0.00557
Ba1 -0.00075 0.00227 -0.00218
Ba2 -0.00097 -0.00061 -0.00190
Ba3 0.00054 0.00210 0.00086
Ba4 -0.00164 -0.00473 0.00814
Ba5 0.00103 0.00166 -0.00247
Ba6 -0.00064 -0.00062 0.00162
Pb1 0.00084 -0.00016 -0.00065
Pb2 -0.00157 -0.00244 0.00777

O25 moved by 0.00062 0.00454 -0.01428
O1 -0.00066 -0.00093 -0.00012
O2 -0.00182 -0.00099 -0.00033
O3 -0.00193 0.00533 -0.00429
O4 0.00014 -0.00011 -0.00139
O5 -0.00161 -0.00090 -0.00224
O6 -0.00003 -0.00118 -0.00088
O7 0.00060 0.00063 -0.00358
O8 -0.00022 -0.00015 -0.00012
O9 0.00091 0.00208 -0.00248
O10 0.00053 -0.00027 -0.00181
O11 0.00223 -0.00090 -0.00155
O12 -0.00011 0.00203 -0.00259
O13 -0.00002 -0.00004 -0.00059
O14 0.00005 0.00026 0.00324
O15 -0.00021 0.00152 -0.00011
O16 -0.00051 -0.00393 0.00229
O17 0.00114 -0.00061 -0.00110
O18 -0.00140 0.00255 0.00084
O19 -0.00042 0.00071 0.00060
O20 0.00267 -0.00458 -0.00170
O21 -0.00032 0.00342 0.00309
O22 -0.02387 0.01444 0.00179
O23 0.00180 -0.00087 0.00016
O24 -0.00032 0.00124 0.00077
O25 0.00978 -0.03332 0.07772
O26 0.00030 -0.00025 -0.00036
O27 0.00364 0.00162 0.00049
O28 -0.00124 -0.00564 0.00409
O29 0.00025 -0.00117 -0.00105
O30 -0.00031 0.00050 -0.00018
O31 -0.00088 0.00032 0.00039
O32 0.03325 -0.01437 0.00246
O33 -0.00017 -0.00019 -0.00097
O34 -0.00097 0.00048 -0.00009
O35 -0.00676 0.00633 -0.00434
O36 -0.00044 0.00113 -0.00034
Se1 -0.00138 -0.00143 0.00410
Se2 0.00016 -0.00362 0.00381
Se3 0.00540 0.00308 -0.00240
Se4 0.00121 0.00035 -0.00135
Se5 -0.00161 -0.00044 -0.00070
Se6 0.00038 -0.00316 -0.00296
Se7 0.00117 0.00555 -0.00334
Se8 -0.00016 0.00038 0.00195
Se9 0.00372 -0.00096 -0.00027
Se10 -0.00094 -0.00250 0.00146
Se11 0.00060 0.00044 0.00206
Se12 -0.02479 0.02466 -0.05338
Sr1 -0.00158 -0.00083 0.00196
Sr2 0.00000 0.00145 -0.00152
Sr3 0.00026 -0.00060 0.00114
Sr4 0.00138 0.00059 -0.00467
Ba1 0.00197 -0.00003 0.00267
Ba2 0.00018 -0.00089 0.00212
Ba3 0.00114 -0.00012 -0.00157
Ba4 0.00000 0.00263 -0.00877
Ba5 -0.00016 -0.00073 0.00360
Ba6 -0.00082 0.00003 -0.00299
Pb1 0.00033 0.00206 0.00141
Pb2 0.00046 -0.00010 -0.00807

O26 moved by 0.01500 0.00002 0.00001
O1 0.00957 0.00380 0.00217
O2 0.00336 -0.00150 -0.00123
O3 0.00090 0.00063 -0.00025
O4 -0.01037 -0.03109 0.01453
O5 0.00386 -0.00256 -0.00725
O6 0.00074 -0.00151 0.00092
O7 -0.00132 -0.00297 0.00111
O8 0.00739 -0.00131 0.00134
O9 -0.00015 0.00045 0.00304
O10 -0.00136 0.00174 -0.00065
O11 -0.00224 0.00239 0.00069
O12 -0.00148 -0.00337 0.00031
O13 -0.00221 0.00233 0.00322
O14 0.00355 -0.00079 -0.00171
O15 -0.00329 0.00113 -0.00190
O16 0.00010 -0.00166 -0.00073
O17 0.00155 -0.00146 -0.00479
O18 -0.00167 0.00061 0.00031
O19 0.00568 0.00334 -0.00730
O20 -0.00016 0.00016 0.00071
O21 -0.00173 -0.00007 0.00149
O22 -0.00129 0.00145 0.00012
O23 0.00500 -0.00172 -0.00081
O24 0.00181 0.00062 -0.00030
O25 -0.00244 0.00035 0.00006
O26 -0.35568 0.11815 0.01688
O27 0.00135 -0.00144 0.00041
O28 0.00066 -0.00402 0.00235
O29 -0.00249 -0.01683 -0.03183
O30 0.00369 -0.00362 0.00338
O31 -0.00047 0.00019 -0.00239
O32 -0.00150 -0.00043 -0.00129
O33 0.00175 -0.00130 -0.00048
O34 0.00559 0.00091 0.00040
O35 -0.00080 -0.00124 -0.00090
O36 0.00043 0.00384 -0.00095
Se1 0.00483 0.00535 -0.00114
Se2 0.00005 -0.00069 -0.00228
Se3 -0.00017 0.00195 0.00244
Se4 -0.01065 0.00233 -0.00013
Se5 -0.00305 0.00264 0.00397
Se6 0.00055 -0.00165 -0.00102
Se7 -0.00242 0.00554 0.00122
Se8 0.00451 -0.00290 -0.00033
Se9 0.00072 -0.00004 0.00309
Se10 -0.00566 0.00210 -0.00020
Se11 0.35457 -0.07072 -0.00055
Se12 0.00101 -0.00032 -0.00001
Sr1 -0.00045 -0.00043 -0.00010
Sr2 -0.00180 0.00030 0.00028
Sr3 -0.00492 0.00122 -0.00662
Sr4 -0.00090 0.00888 0.00386
Ba1 0.00031 0.00017 -0.00028
Ba2 -0.00732 -0.00496 -0.00225
Ba3 -0.00360 -0.00329 0.00567
Ba4 0.00007 -0.00037 -0.00006
Ba5 0.00407 0.00851 0.00083
Ba6 0.00462 -0.00335 -0.00521
Pb1 -0.00251 -0.01347 0.01013
Pb2 0.00179 -0.00001 -0.00003

O26 moved by -0.01500 -0.00002 -0.00001
O1 -0.01224 -0.00403 -0.00073
O2 -0.00291 0.00097 0.00002
O3 -0.00231 0.00596 -0.00189
O4 0.01040 0.03279 -0.01533
O5 -0.00442 0.00502 0.00928
O6 -0.00077 -0.00112 0.00016
O7 0.00101 0.00421 -0.00022
O8 -0.00783 0.00207 0.00035
O9 -0.00112 0.00117 0.00155
O10 0.00162 -0.00036 -0.00025
O11 0.00618 -0.00430 -0.00182
O12 0.00174 0.00247 0.00073
O13 0.00019 -0.00105 -0.00314
O14 -0.00433 0.00179 0.00192
O15 0.00348 -0.00070 0.00017
O16 -0.00014 -0.00079 0.00336
O17 -0.00028 -0.00066 -0.00259
O18 0.00124 -0.00052 0.00058
O19 -0.00657 -0.00291 0.00812
O20 0.00128 -0.00017 -0.00140
O21 0.00192 -0.00010 0.00166
O22 0.00079 -0.00104 -0.00002
O23 -0.00099 -0.00035 0.00026
O24 -0.00185 -0.00011 0.00101
O25 -0.00081 0.00148 0.00194
O26 0.38464 -0.13165 -0.01846
O27 -0.00030 0.00197 -0.00076
O28 -0.00134 -0.00388 0.00237
O29 0.00269 0.01777 0.03096
O30 -0.00366 0.00386 -0.00356
O31 -0.00002 -0.00040 0.00042
O32 0.00238 -0.00021 0.00119
O33 -0.00207 0.00030 0.00070
O34 -0.00734 0.00022 -0.00029
O35 0.00292 0.00070 -0.00104
O36 0.00023 -0.00650 0.00253
Se1 -0.00638 -0.00482 0.00104
Se2 0.00046 -0.00499 0.00069
Se3 0.00192 -0.00207 -0.00686
Se4 0.01366 -0.00301 -0.00365
Se5 -0.00018 -0.00231 -0.00463
Se6 -0.00202 0.00145 -0.00195
Se7 0.00382 0.00411 0.00025
Se8 -0.00370 0.00072 0.00107
Se9 -0.00094 0.00350 -0.00107
Se10 0.00344 -0.00292 0.00029
Se11 -0.38297 0.08219 0.00415
Se12 -0.00009 0.00004 -0.00277
Sr1 0.00028 -0.00016 -0.00003
Sr2 0.00122 -0.00026 0.00038
Sr3 0.00522 -0.00202 0.00747
Sr4 0.00147 -0.00940 -0.00228
Ba1 0.00087 0.00207 0.00070
Ba2 0.00649 0.00356 0.00251
Ba3 0.00528 0.00533 -0.00640
Ba4 -0.00119 -0.00127 -0.00130
Ba5 -0.00308 -0.00766 0.00029
Ba6 -0.00601 0.00292 0.00401
Pb1 0.00386 0.01544 -0.00939
Pb2 -0.00284 -0.00233 -0.00028

O26 moved by -0.00213 0.01485 0.00002
O1 0.00082 -0.00044 0.00075
O2 -0.00129 0.00078 0.00059
O3 -0.00153 0.00709 -0.00157
O4 -0.03628 0.01865 -0.01233
O5 -0.00413 0.00121 0.00864
O6 -0.00047 0.00004 0.00068
O7 -0.00057 0.00748 0.00158
O8 0.00013 -0.00118 0.00190
O9 -0.00050 0.00230 0.00277
O10 0.00182 -0.00051 0.00345
O11 0.00112 0.00072 -0.00050
O12 0.00009 0.00335 0.00183
O13 0.00098 -0.00172 -0.00049
O14 -0.00256 0.00164 0.00135
O15 -0.00005 -0.00002 -0.00215
O16 -0.00025 -0.00338 0.00188
O17 0.00044 -0.00019 -0.00261
O18 0.00018 0.00057 0.00029
O19 0.00092 0.00150 -0.00366
O20 0.00109 0.00032 0.00107
O21 0.00041 -0.00099 0.00117
O22 -0.00013 0.00064 0.00049
O23 0.00212 -0.00243 -0.00100
O24 0.00013 0.00009 0.00018
O25 -0.00215 0.00192 0.00161
O26 0.17936 -0.14141 -0.01164
O27 0.00001 0.00223 -0.00136
O28 -0.00047 -0.00252 0.00218
O29 -0.02077 0.00166 0.01506
O30 -0.00414 0.00114 -0.00467
O31 -0.00004 -0.00073 -0.00251
O32 0.00110 0.00112 0.00164
O33 -0.00278 0.00007 -0.00120
O34 -0.00267 -0.00239 0.00000
O35 0.00207 0.00179 -0.00270
O36 0.00421 0.00001 -0.00110
Se1 -0.00095 -0.00616 -0.00080
Se2 0.00013 -0.00665 -0.00025
Se3 0.00157 -0.00011 -0.00716
Se4 0.00306 0.00316 -0.00287
Se5 -0.00120 0.00217 0.00246
Se6 -0.00118 -0.00082 -0.00075
Se7 0.00212 0.00336 0.00026
Se8 -0.00252 0.00353 -0.00292
Se9 -0.00085 -0.00057 0.00353
Se10 0.00223 -0.00183 0.00205
Se11 -0.12312 0.09289 0.00326
Se12 0.00091 -0.00141 -0.00272
Sr1 0.00018 -0.00311 -0.00033
Sr2 -0.00040 0.00011 0.00037
Sr3 0.00253 -0.00034 0.00481
Sr4 0.00126 -0.00728 -0.00167
Ba1 0.00089 -0.00040 -0.00024
Ba2 0.00021 0.00076 -0.00016
Ba3 0.00221 0.00482 -0.00161
Ba4 -0.00071 -0.00241 -0.00213
Ba5 0.00106 0.00863 0.00104
Ba6 -0.00142 0.00718 0.00420
Pb1 -0.00167 0.00723 0.00053
Pb2 -0.00060 -0.00123 0.00147

O26 moved by 0.00213 -0.01485 -0.00002
O1 -0.00351 0.00008 0.00067
O2 0.00176 -0.00132 -0.00179
O3 0.00010 -0.00056 -0.00055
O4 0.03477 -0.01692 0.01144
O5 0.00363 0.00132 -0.00665
O6 0.00043 -0.00268 0.00039
O7 0.00028 -0.00645 -0.00073
O8 -0.00043 0.00190 -0.00014
O9 -0.00078 -0.00071 0.00180
O10 -0.00162 0.00191 -0.00448
O11 0.00287 -0.00270 -0.00065
O12 0.00018 -0.00437 -0.00084
O13 -0.00307 0.00304 0.00062
O14 0.00183 -0.00066 -0.00117
O15 0.00028 0.00045 0.00046
O16 0.00022 0.00096 0.00074
O17 0.00083 -0.00196 -0.00479
O18 -0.00060 -0.00050 0.00059
O19 -0.00186 -0.00111 0.00456
O20 0.00002 -0.00033 -0.00181
O21 -0.00023 0.00084 0.00199
O22 -0.00037 -0.00026 -0.00041
O23 0.00188 0.00038 0.00045
O24 -0.00017 0.00042 0.00054
O25 -0.00108 -0.00012 0.00038
O26 -0.17288 0.14188 0.01198
O27 0.00106 -0.00174 0.00104
O28 -0.00021 -0.00542 0.00254
O29 0.02044 -0.00120 -0.01641
O30 0.00429 -0.00089 0.00459
O31 -0.00046 0.00053 0.00058
O32 -0.00024 -0.00179 -0.00175
O33 0.00254 -0.00107 0.00145
O34 0.00097 0.00355 0.00006
O35 0.00000 -0.00237 0.00081
O36 -0.00370 -0.00273 0.00274
Se1 -0.00061 0.00686 0.00075
Se2 0.00040 0.00104 -0.00134
Se3 0.00015 0.00001 0.00282
Se4 -0.00017 -0.00376 -0.00090
Se5 -0.00202 -0.00188 -0.00316
Se6 -0.00029 0.00065 -0.00224
Se7 -0.00075 0.00634 0.00122
Se8 0.00344 -0.00583 0.00381
Se9 0.00064 0.00407 -0.00158
Se10 -0.00451 0.00102 -0.00199
Se11 0.11929 -0.09311 -0.00083
Se12 0.00001 0.00117 -0.00005
Sr1 -0.00038 0.00259 0.00020
Sr2 -0.00016 -0.00006 0.00028
Sr3 -0.00223 -0.00043 -0.00402
Sr4 -0.00069 0.00692 0.00325
Ba1 0.00028 0.00266 0.00069
Ba2 -0.00105 -0.00233 0.00037
Ba3 -0.00055 -0.00289 0.00095
Ba4 -0.00042 0.00080 0.00081
Ba5 -0.00004 -0.00906 0.00002
Ba6 -0.00003 -0.00783 -0.00559
Pb1 0.00296 -0.00526 0.00008
Pb2 -0.00046 -0.00112 -0.00183

O26 moved by -0.00062 -0.00454 0.01428
O1 -0.00098 0.00044 -0.00284
O2 -0.00068 0.00021 -0.00011
O3 -0.00020 0.00208 -0.00173
O4 0.02446 -0.00901 -0.00287
O5 -0.00183 0.00403 0.00196
O6 0.00026 -0.00170 0.00017
O7 0.00030 -0.00137 -0.00130
O8 -0.00272 0.00056 -0.00365
O9 -0.00072 0.00006 0.00199
O10 0.00078 0.00272 -0.00141
O11 0.00439 -0.00465 -0.00143
O12 0.00058 -0.00194 0.00026
O13 0.00065 0.00126 -0.00065
O14 -0.00126 0.00131 0.00100
O15 0.00125 -0.00209 0.00241
O16 -0.00017 -0.00006 0.00310
O17 0.00069 -0.00027 -0.00217
O18 -0.00015 -0.00040 0.00170
O19 -0.00564 -0.00300 0.01147
O20 0.00170 0.00175 0.00345
O21 -0.00062 -0.00044 0.00604
O22 -0.00079 0.00145 0.00170
O23 0.00110 -0.00075 0.00164
O24 0.00126 -0.00329 0.00565
O25 -0.00238 0.00137 0.00152
O26 -0.00717 0.02360 -0.07254
O27 0.00110 -0.00119 0.00087
O28 -0.00027 -0.00376 0.00230
O29 -0.03171 0.01327 -0.00205
O30 0.00436 -0.00386 0.00229
O31 -0.00006 -0.00030 0.00046
O32 0.00025 0.00151 0.00036
O33 0.00067 -0.00114 -0.00102
O34 0.00090 0.00240 -0.00204
O35 0.00135 -0.00067 -0.00045
O36 -0.00275 -0.00382 0.00093
Se1 -0.00262 0.00330 0.00063
Se2 0.00009 -0.00183 -0.00046
Se3 0.00155 -0.00155 -0.00358
Se4 0.00038 -0.00163 0.00341
Se5 -0.00120 0.00041 -0.00877
Se6 -0.00047 0.00164 -0.00648
Se7 0.00105 0.00390 -0.00008
Se8 -0.00433 -0.00390 0.00085
Se9 -0.00048 0.00362 -0.00086
Se10 -0.00447 0.00182 0.00041
Se11 0.01689 -0.02343 0.05294
Se12 0.00102 -0.00149 -0.00250
Sr1 -0.00018 0.00046 0.00157
Sr2 -0.00065 -0.00028 -0.00147
Sr3 -0.00028 0.00026 -0.00157
Sr4 0.00052 -0.00161 0.00341
Ba1 0.00040 0.00223 -0.00104
Ba2 -0.00029 -0.00173 0.00209
Ba3 0.00279 0.00212 -0.00299
Ba4 -0.00034 -0.00155 -0.00198
Ba5 0.00004 -0.00037 0.00590
Ba6 -0.00076 0.00074 0.00768
Pb1 0.00536 0.00452 0.00170
Pb2 0.00000 0.00002 -0.00384

O26 moved by 0.00062 0.00454 -0.01428
O1 -0.00173 -0.00076 0.00427
O2 0.00113 -0.00075 -0.00107
O3 -0.00121 0.00445 -0.00039
O4 -0.02521 0.01038 0.00259
O5 0.00130 -0.00152 0.00014
O6 -0.00029 -0.00094 0.00091
O7 -0.00061 0.00253 0.00218
O8 0.00251 0.00014 0.00547
O9 -0.00056 0.00154 0.00261
O10 -0.00058 -0.00138 0.00048
O11 -0.00049 0.00272 0.00031
O12 -0.00034 0.00095 0.00078
O13 -0.00277 0.00006 0.00082
O14 0.00055 -0.00033 -0.00083
O15 -0.00105 0.00252 -0.00408
O16 0.00014 -0.00241 -0.00047
O17 0.00058 -0.00186 -0.00522
O18 -0.00030 0.00049 -0.00081
O19 0.00482 0.00347 -0.01075
O20 -0.00064 -0.00182 -0.00425
O21 0.00079 0.00027 -0.00284
O22 0.00028 -0.00103 -0.00160
O23 0.00295 -0.00133 -0.00219
O24 -0.00127 0.00379 -0.00493
O25 -0.00086 0.00044 0.00046
O26 0.00384 -0.02403 0.07222
O27 -0.00003 0.00170 -0.00121
O28 -0.00041 -0.00416 0.00242
O29 0.03134 -0.01225 0.00052
O30 -0.00421 0.00408 -0.00247
O31 -0.00044 0.00010 -0.00243
O32 0.00061 -0.00215 -0.00049
O33 -0.00095 0.00013 0.00122
O34 -0.00258 -0.00125 0.00209
O35 0.00076 0.00010 -0.00149
O36 0.00329 0.00109 0.00067
Se1 0.00114 -0.00263 -0.00074
Se2 0.00042 -0.00379 -0.00115
Se3 0.00017 0.00147 -0.00083
Se4 0.00247 0.00102 -0.00721
Se5 -0.00203 -0.00004 0.00815
Se6 -0.00098 -0.00183 0.00348
Se7 0.00030 0.00577 0.00157
Se8 0.00534 0.00171 -0.00011
Se9 0.00024 -0.00012 0.00285
Se10 0.00221 -0.00263 -0.00029
Se11 -0.01201 0.02178 -0.05075
Se12 -0.00010 0.00122 -0.00027
Sr1 0.00000 -0.00101 -0.00168
Sr2 0.00010 0.00034 0.00213
Sr3 0.00052 -0.00105 0.00229
Sr4 0.00003 0.00124 -0.00179
Ba1 0.00078 0.00000 0.00145
Ba2 -0.00055 0.00019 -0.00190
Ba3 -0.00114 -0.00018 0.00235
Ba4 -0.00079 -0.00005 0.00063
Ba5 0.00086 0.00135 -0.00478
Ba6 -0.00033 -0.00099 -0.00829
Pb1 -0.00394 -0.00241 -0.00128
Pb2 -0.00106 -0.00236 0.00353

O27 moved by 0.01500 0.00002 0.00001
O1 -0.00246 -0.00015 0.00057
O2 -0.00161 -0.00048 -0.00030
O3 -0.00035 0.00340 -0.00136
O4 0.00018 0.00064 -0.00020
O5 -0.00063 0.00143 0.00013
O6 0.00015 -0.00141 0.00000
O7 -0.00018 0.00096 0.00169
O8 -0.00038 0.00034 0.00005
O9 -0.00048 0.00078 0.00188
O10 0.00051 0.00071 -0.00094
O11 0.00131 -0.00096 -0.00090
O12 0.00001 -0.00055 0.00052
O13 0.00071 0.00079 0.00132
O14 0.00115 -0.00012 0.00069
O15 0.00046 -0.00016 -0.00178
O16 -0.00035 -0.00018 -0.00125
O17 0.00063 -0.00205 -0.00285
O18 0.00081 0.00002 0.00060
O19 -0.00123 0.00018 0.00077
O20 0.00380 0.00112 -0.00319
O21 0.00102 -0.00188 0.00112
O22 -0.00014 0.00177 -0.00084
O23 0.00048 0.00101 0.00134
O24 -0.00123 0.00049 0.00064
O25 -0.00061 0.00415 -0.00115
O26 0.00043 -0.00047 0.00058
O27 -0.06092 -0.00963 -0.00520
O28 0.00190 -0.00995 0.00271
O29 0.00075 0.00060 -0.00079
O30 -0.01029 -0.03693 0.01346
O31 0.00831 0.00126 -0.00065
O32 -0.00025 0.00162 0.00043
O33 -0.01129 -0.00559 -0.00121
O34 -0.00106 0.00341 -0.00153
O35 0.00594 -0.00093 0.00014
O36 0.00173 0.00007 0.00008
Se1 -0.00017 0.00017 -0.00042
Se2 -0.00019 -0.00270 -0.00013
Se3 0.00201 -0.00192 -0.00073
Se4 0.00205 -0.00107 -0.00073
Se5 0.00230 -0.00002 -0.00116
Se6 -0.00150 0.00046 -0.00054
Se7 0.00084 0.00797 -0.00168
Se8 -0.00091 -0.00010 0.00186
Se9 -0.00507 0.00085 0.00309
Se10 0.06558 0.04566 -0.01453
Se11 0.00015 -0.00049 0.00114
Se12 0.00350 -0.00338 0.00032
Sr1 0.00476 0.00109 0.00097
Sr2 0.00846 0.00016 0.00470
Sr3 -0.00042 -0.00072 0.00024
Sr4 -0.00220 -0.00101 -0.00003
Ba1 0.00145 0.00117 0.00045
Ba2 -0.00053 -0.00092 0.00146
Ba3 -0.00161 -0.00072 -0.00140
Ba4 -0.00197 -0.00134 -0.00028
Ba5 -0.00055 0.00056 -0.00156
Ba6 0.00038 0.00096 -0.00087
Pb1 0.00127 0.00123 0.00093
Pb2 -0.01447 0.00075 0.00431

O27 moved by -0.01500 -0.00002 -0.00001
O1 -0.00023 -0.00017 0.00086
O2 0.00204 -0.00006 -0.00087
O3 -0.00108 0.00315 -0.00078
O4 -0.00049 0.00057 -0.00034
O5 0.00008 0.00110 0.00202
O6 -0.00022 -0.00121 0.00109
O7 -0.00011 0.00022 -0.00082
O8 0.00005 0.00038 0.00172
O9 -0.00080 0.00082 0.00272
O10 -0.00029 0.00063 0.00002
O11 0.00265 -0.00098 -0.00023
O12 0.00026 -0.00041 0.00052
O13 -0.00281 0.00052 -0.00118
O14 -0.00190 0.00110 -0.00050
O15 -0.00024 0.00061 0.00010
O16 0.00034 -0.00228 0.00391
O17 0.00064 -0.00010 -0.00454
O18 -0.00125 0.00006 0.00028
O19 0.00031 0.00022 0.00009
O20 -0.00272 -0.00118 0.00252
O21 -0.00083 0.00176 0.00205
O22 -0.00036 -0.00142 0.00094
O23 0.00351 -0.00306 -0.00189
O24 0.00120 0.00001 0.00007
O25 -0.00266 -0.00240 0.00317
O26 -0.00121 0.00035 -0.00041
O27 0.06237 0.01223 0.00289
O28 -0.00257 0.00197 0.00200
O29 -0.00071 0.00008 -0.00064
O30 0.01025 0.03780 -0.01387
O31 -0.00870 -0.00141 -0.00136
O32 0.00114 -0.00229 -0.00057
O33 0.01104 0.00456 0.00181
O34 -0.00069 -0.00233 0.00162
O35 -0.00379 0.00038 -0.00209
O36 -0.00116 -0.00272 0.00151
Se1 -0.00136 0.00044 0.00033
Se2 0.00072 -0.00295 -0.00146
Se3 -0.00027 0.00183 -0.00370
Se4 0.00086 0.00049 -0.00308
Se5 -0.00552 0.00034 0.00050
Se6 0.00003 -0.00066 -0.00246
Se7 0.00054 0.00171 0.00317
Se8 0.00183 -0.00211 -0.00109
Se9 0.00484 0.00257 -0.00100
Se10 -0.06861 -0.04888 0.01587
Se11 0.00203 -0.00050 0.00096
Se12 -0.00257 0.00314 -0.00306
Sr1 -0.00492 -0.00174 -0.00110
Sr2 -0.00870 -0.00020 -0.00353
Sr3 0.00073 -0.00009 0.00056
Sr4 0.00278 0.00058 0.00165
Ba1 -0.00027 0.00108 -0.00004
Ba2 -0.00019 -0.00053 -0.00130
Ba3 0.00335 0.00271 0.00073
Ba4 0.00084 -0.00025 -0.00108
Ba5 0.00133 0.00036 0.00267
Ba6 -0.00188 -0.00143 -0.00046
Pb1 -0.00011 0.00068 -0.00018
Pb2 0.01345 -0.00313 -0.00469

O27 moved by -0.00213 0.01485 0.00002
O1 -0.00388 0.00289 0.00088
O2 0.00124 -0.00050 -0.00359
O3 -0.00098 0.00318 -0.00025
O4 -0.00017 0.00184 -0.00047
O5 -0.00058 0.00102 -0.00331
O6 0.00066 -0.00311 0.00037
O7 0.00021 -0.00118 0.00192
O8 -0.00031 0.00098 -0.00043
O9 -0.00051 0.00091 0.00137
O10 -0.00002 0.00115 -0.00203
O11 0.00262 -0.00038 0.00044
O12 0.00000 -0.00111 -0.00065
O13 -0.00167 0.00021 -0.00240
O14 -0.00309 0.00399 -0.00032
O15 0.00021 0.00069 -0.00064
O16 0.00196 -0.00257 -0.00130
O17 -0.00048 0.00075 -0.00512
O18 -0.00031 0.00138 0.00102
O19 -0.00021 0.00127 0.00206
O20 -0.00215 -0.00162 -0.00018
O21 -0.00009 0.00046 0.00390
O22 0.00444 0.01125 -0.00241
O23 0.00307 -0.00190 0.00174
O24 0.00003 0.00250 0.00202
O25 0.00518 -0.00012 0.00002
O26 -0.00221 0.00175 -0.00102
O27 -0.00202 -0.35075 0.18238
O28 -0.00675 0.00500 0.00251
O29 0.00010 0.00212 -0.00010
O30 -0.03046 0.01896 -0.00936
O31 -0.00101 -0.00265 0.00105
O32 0.00331 0.00832 0.00148
O33 -0.00397 -0.02426 -0.02159
O34 0.00067 0.00914 -0.00368
O35 0.00034 -0.00278 -0.00025
O36 0.00063 -0.00487 0.00135
Se1 -0.00096 0.00064 -0.00043
Se2 0.00011 -0.00149 -0.00074
Se3 -0.00063 0.00071 0.00296
Se4 0.00333 -0.00542 0.00061
Se5 -0.00227 -0.00020 -0.00366
Se6 -0.00086 -0.00214 -0.00285
Se7 0.00288 -0.00303 0.00411
Se8 0.00070 -0.00204 0.00176
Se9 0.00087 0.00842 -0.00216
Se10 0.03526 0.33487 -0.14067
Se11 0.00258 -0.00224 0.00100
Se12 -0.00894 -0.00795 -0.00041
Sr1 0.00213 -0.00101 -0.01534
Sr2 0.00236 0.00612 0.00457
Sr3 -0.00054 -0.00059 0.00028
Sr4 -0.00158 -0.00106 -0.00275
Ba1 0.00157 -0.00106 0.00263
Ba2 -0.00319 -0.00248 0.00585
Ba3 -0.00306 -0.00292 -0.00325
Ba4 -0.00159 -0.00171 0.00232
Ba5 0.00587 0.00309 0.00712
Ba6 0.00195 -0.01159 -0.00294
Pb1 0.00114 0.00054 0.00100
Pb2 -0.00096 0.01055 -0.00440

O27 moved by 0.00213 -0.01485 -0.00002
O1 0.00117 -0.00321 0.00053
O2 -0.00081 0.00000 0.00239
O3 -0.00043 0.00339 -0.00189
O4 -0.00015 -0.00062 -0.00009
O5 0.00002 0.00152 0.00538
O6 -0.00068 0.00048 0.00070
O7 -0.00052 0.00235 -0.00105
O8 -0.00002 -0.00026 0.00215
O9 -0.00076 0.00069 0.00321
O10 0.00024 0.00022 0.00105
O11 0.00132 -0.00157 -0.00159
O12 0.00026 0.00015 0.00167
O13 -0.00042 0.00108 0.00249
O14 0.00234 -0.00301 0.00053
O15 0.00001 -0.00028 -0.00106
O16 -0.00194 0.00018 0.00383
O17 0.00175 -0.00286 -0.00224
O18 -0.00012 -0.00130 -0.00013
O19 -0.00070 -0.00088 -0.00124
O20 0.00323 0.00160 -0.00062
O21 0.00028 -0.00065 -0.00070
O22 -0.00501 -0.01103 0.00257
O23 0.00096 -0.00024 -0.00233
O24 -0.00007 -0.00204 -0.00126
O25 -0.00849 0.00197 0.00199
O26 0.00140 -0.00185 0.00116
O27 0.00165 0.32819 -0.16642
O28 0.00618 -0.01298 0.00220
O29 -0.00007 -0.00144 -0.00134
O30 0.02998 -0.01797 0.00879
O31 0.00045 0.00243 -0.00294
O32 -0.00250 -0.00912 -0.00159
O33 0.00362 0.02261 0.02169
O34 -0.00238 -0.00793 0.00371
O35 0.00174 0.00222 -0.00166
O36 -0.00004 0.00208 0.00028
Se1 -0.00055 -0.00002 0.00035
Se2 0.00041 -0.00416 -0.00085
Se3 0.00237 -0.00088 -0.00731
Se4 -0.00042 0.00480 -0.00436
Se5 -0.00100 0.00066 0.00301
Se6 -0.00061 0.00198 -0.00015
Se7 -0.00150 0.01272 -0.00267
Se8 0.00022 -0.00016 -0.00088
Se9 -0.00107 -0.00487 0.00403
Se10 -0.03540 -0.31229 0.12515
Se11 -0.00038 0.00124 0.00113
Se12 0.00998 0.00778 -0.00244
Sr1 -0.00228 0.00027 0.01509
Sr2 -0.00282 -0.00617 -0.00375
Sr3 0.00085 -0.00020 0.00055
Sr4 0.00217 0.00058 0.00435
Ba1 -0.00040 0.00331 -0.00221
Ba2 0.00239 0.00099 -0.00558
Ba3 0.00473 0.00495 0.00249
Ba4 0.00047 0.00008 -0.00368
Ba5 -0.00499 -0.00212 -0.00596
Ba6 -0.00342 0.01103 0.00157
Pb1 0.00002 0.00139 -0.00018
Pb2 -0.00027 -0.01287 0.00410

O27 moved by -0.00062 -0.00454 0.01428
O1 -0.00039 -0.00017 0.00099
O2 -0.00024 -0.00141 0.00330
O3 -0.00118 0.00368 -0.00119
O4 -0.00011 0.00006 0.00025
O5 0.00035 0.00086 0.00864
O6 -0.00237 0.00002 0.00234
O7 0.00093 0.00291 0.00216
O8 -0.00001 -0.00013 0.00264
O9 -0.00083 0.00143 0.00446
O10 -0.00004 -0.00120 0.00234
O11 0.00161 -0.00023 0.00056
O12 0.00011 -0.00088 0.00263
O13 -0.00025 0.00110 0.00426
O14 0.00086 -0.00090 -0.00046
O15 0.00002 0.00048 -0.00029
O16 -0.00499 -0.00379 0.01011
O17 0.00164 -0.00402 -0.00457
O18 -0.00029 -0.00047 0.00031
O19 -0.00071 0.00081 0.00192
O20 0.00339 0.00038 0.00221
O21 0.00009 0.00067 -0.00025
O22 -0.00412 -0.00863 0.00106
O23 0.00111 0.00401 0.00006
O24 0.00034 0.00127 -0.00186
O25 -0.00588 0.00026 0.00050
O26 0.00064 -0.00164 0.00109
O27 0.00161 0.26258 -0.21330
O28 0.00177 -0.00603 -0.00075
O29 0.00008 -0.00055 -0.00132
O30 0.02428 -0.01154 -0.00356
O31 -0.00040 0.00095 -0.00708
O32 -0.00052 -0.00294 -0.00566
O33 -0.00479 -0.02494 0.04205
O34 -0.00208 -0.00462 0.00158
O35 0.00102 0.00043 -0.00371
O36 -0.00021 0.00004 -0.00083
Se1 -0.00031 -0.00006 -0.00220
Se2 0.00190 -0.00424 -0.00228
Se3 0.00197 0.00376 -0.01100
Se4 0.00114 0.00233 -0.00395
Se5 0.00031 -0.00544 0.00073
Se6 -0.00015 0.00061 -0.00101
Se7 -0.00115 0.00786 0.00231
Se8 0.00001 0.00025 -0.00357
Se9 0.00037 0.00046 0.00857
Se10 -0.02907 -0.21581 0.15530
Se11 0.00020 0.00076 0.00092
Se12 0.00676 0.00651 0.00476
Sr1 0.00097 -0.00897 0.00361
Sr2 0.00091 -0.00154 0.00638
Sr3 0.00000 -0.00130 -0.00134
Sr4 0.00094 -0.00056 0.00381
Ba1 -0.00003 0.00244 -0.00294
Ba2 0.00380 0.00331 -0.00747
Ba3 0.00290 0.00251 0.00287
Ba4 0.00019 0.00065 -0.00310
Ba5 -0.00715 0.00064 -0.00605
Ba6 -0.00239 0.00665 0.00188
Pb1 0.00058 0.00017 -0.00244
Pb2 0.00685 -0.00881 0.00558

O27 moved by 0.00062 0.00454 -0.01428
O1 -0.00232 -0.00014 0.00044
O2 0.00068 0.00087 -0.00449
O3 -0.00024 0.00288 -0.00093
O4 -0.00020 0.00115 -0.00079
O5 -0.00092 0.00168 -0.00651
O6 0.00234 -0.00268 -0.00125
O7 -0.00123 -0.00173 -0.00126
O8 -0.00032 0.00088 -0.00086
O9 -0.00044 0.00017 0.00013
O10 0.00028 0.00254 -0.00330
O11 0.00234 -0.00170 -0.00169
O12 0.00013 -0.00010 -0.00159
O13 -0.00181 0.00022 -0.00412
O14 -0.00161 0.00191 0.00064
O15 0.00020 -0.00004 -0.00141
O16 0.00488 0.00136 -0.00734
O17 -0.00037 0.00186 -0.00285
O18 -0.00014 0.00055 0.00057
O19 -0.00020 -0.00041 -0.00107
O20 -0.00223 -0.00040 -0.00299
O21 0.00009 -0.00084 0.00341
O22 0.00356 0.00890 -0.00094
O23 0.00291 -0.00605 -0.00062
O24 -0.00037 -0.00076 0.00257
O25 0.00261 0.00155 0.00146
O26 -0.00143 0.00154 -0.00093
O27 -0.00210 -0.28143 0.22153
O28 -0.00247 -0.00181 0.00542
O29 -0.00003 0.00123 -0.00010
O30 -0.02427 0.01188 0.00354
O31 -0.00020 -0.00115 0.00510
O32 0.00140 0.00235 0.00549
O33 0.00474 0.02513 -0.04345
O34 0.00035 0.00575 -0.00149
O35 0.00106 -0.00099 0.00177
O36 0.00079 -0.00280 0.00248
Se1 -0.00121 0.00069 0.00209
Se2 -0.00139 -0.00139 0.00067
Se3 -0.00024 -0.00382 0.00659
Se4 0.00178 -0.00294 0.00014
Se5 -0.00353 0.00574 -0.00139
Se6 -0.00132 -0.00078 -0.00196
Se7 0.00252 0.00178 -0.00076
Se8 0.00088 -0.00244 0.00441
Se9 -0.00052 0.00307 -0.00666
Se10 0.02756 0.23327 -0.16317
Se11 0.00199 -0.00175 0.00117
Se12 -0.00575 -0.00668 -0.00742
Sr1 -0.00110 0.00829 -0.00395
Sr2 -0.00077 0.00144 -0.00485
Sr3 0.00030 0.00049 0.00214
Sr4 -0.00037 0.00009 -0.00222
Ba1 0.00121 -0.00017 0.00336
Ba2 -0.00464 -0.00484 0.00769
Ba3 -0.00120 -0.00048 -0.00355
Ba4 -0.00132 -0.00225 0.00176
Ba5 0.00806 0.00032 0.00713
Ba6 0.00091 -0.00714 -0.00322
Pb1 0.00060 0.00172 0.00319
Pb2 -0.00792 0.00643 -0.00577

O28 moved by 0.01500 0.00002 0.00001
O1 -0.00295 0.00220 0.00271
O2 0.00040 -0.00045 -0.00105
O3 -0.00101 0.00489 -0.00556
O4 0.00021 0.00037 -0.00084
O5 -0.00019 0.00131 0.00075
O6 -0.00216 -0.00139 0.00076
O7 0.00235 0.00088 -0.00016
O8 -0.00112 0.00018 0.00091
O9 -0.00102 0.00104 0.00089
O10 0.00003 0.00070 -0.00052
O11 0.00331 -0.00051 0.00088
O12 0.00052 -0.00073 0.00057
O13 -0.00162 0.00068 -0.00020
O14 -0.01030 -0.04115 0.01776
O15 0.00048 0.00018 -0.00062
O16 0.00047 -0.00128 0.00137
O17 -0.01016 -0.00614 -0.00620
O18 0.00072 -0.00043 0.00104
O19 -0.00057 0.00019 -0.00038
O20 0.00055 0.00035 0.00071
O21 0.00079 0.00020 0.00154
O22 0.00116 0.00126 -0.00082
O23 0.00089 -0.00098 -0.00026
O24 -0.00017 0.00324 -0.00131
O25 0.00400 -0.00012 0.00186
O26 0.00061 -0.00003 0.00020
O27 0.00275 -0.00591 0.00018
O28 -0.06626 -0.02087 0.00119
O29 0.00105 -0.00064 -0.00126
O30 0.00165 -0.00045 0.00031
O31 -0.00065 0.00184 -0.00005
O32 0.00634 0.00073 -0.00169
O33 -0.00023 -0.00167 0.00080
O34 -0.00230 0.00061 0.00043
O35 0.00280 0.00532 -0.00302
O36 0.00036 0.00058 -0.00015
Se1 -0.00213 0.00077 -0.00002
Se2 0.00156 -0.00553 0.00136
Se3 0.00054 0.00028 -0.00174
Se4 0.00602 -0.00027 -0.00273
Se5 -0.00099 -0.00067 0.00077
Se6 -0.00173 -0.00001 -0.00153
Se7 0.07114 0.06087 -0.02149
Se8 0.00096 -0.00125 0.00003
Se9 0.00336 -0.00273 0.00258
Se10 -0.00100 0.00274 -0.00212
Se11 0.00038 -0.00004 0.00183
Se12 -0.00500 0.00019 0.00231
Sr1 0.01079 -0.00053 0.00543
Sr2 0.00364 0.00166 0.00157
Sr3 0.00045 -0.00010 0.00085
Sr4 -0.01229 0.00276 0.00592
Ba1 0.00054 0.00095 0.00158
Ba2 0.00048 -0.00072 0.00038
Ba3 0.00197 0.00232 -0.00053
Ba4 -0.00147 -0.00082 -0.00300
Ba5 -0.00117 0.00015 0.00109
Ba6 -0.00308 -0.00214 -0.00163
Pb1 0.00007 0.00033 0.00001
Pb2 -0.00381 -0.00220 -0.00171

O28 moved by -0.01500 -0.00002 -0.00001
O1 0.00026 -0.00254 -0.00129
O2 0.00007 -0.00010 -0.00015
O3 -0.00043 0.00167 0.00340
O4 -0.00052 0.00083 0.00028
O5 -0.00037 0.00122 0.00135
O6 0.00214 -0.00124 0.00028
O7 -0.00266 0.00029 0.00098
O8 0.00079 0.00055 0.00085
O9 -0.00027 0.00056 0.00366
O10 0.00020 0.00065 -0.00045
O11 0.00064 -0.00145 -0.00206
O12 -0.00026 -0.00022 0.00043
O13 -0.00047 0.00062 0.00030
O14 0.00972 0.04154 -0.01733
O15 -0.00026 0.00026 -0.00108
O16 -0.00049 -0.00117 0.00127
O17 0.01141 0.00401 -0.00154
O18 -0.00116 0.00053 -0.00016
O19 -0.00034 0.00022 0.00122
O20 0.00053 -0.00040 -0.00145
O21 -0.00061 -0.00035 0.00164
O22 -0.00164 -0.00092 0.00094
O23 0.00310 -0.00108 -0.00029
O24 0.00015 -0.00267 0.00201
O25 -0.00725 0.00193 0.00016
O26 -0.00140 -0.00007 -0.00005
O27 -0.00171 0.00649 -0.00051
O28 0.06501 0.01096 0.00567
O29 -0.00101 0.00130 -0.00016
O30 -0.00156 0.00072 -0.00050
O31 0.00014 -0.00203 -0.00187
O32 -0.00560 -0.00142 0.00164
O33 -0.00007 0.00069 -0.00058
O34 0.00057 0.00053 -0.00035
O35 -0.00066 -0.00581 0.00106
O36 0.00025 -0.00323 0.00175
Se1 0.00060 -0.00016 -0.00001
Se2 -0.00105 -0.00011 -0.00290
Se3 0.00117 -0.00036 -0.00265
Se4 -0.00311 -0.00034 -0.00107
Se5 -0.00222 0.00097 -0.00142
Se6 0.00027 -0.00019 -0.00146
Se7 -0.06887 -0.04887 0.02168
Se8 -0.00004 -0.00094 0.00082
Se9 -0.00363 0.00619 -0.00065
Se10 -0.00123 -0.00358 0.00222
Se11 0.00180 -0.00094 0.00028
Se12 0.00593 -0.00037 -0.00521
Sr1 -0.01138 0.00011 -0.00615
Sr2 -0.00422 -0.00153 -0.00091
Sr3 -0.00014 -0.00069 -0.00003
Sr4 0.01298 -0.00320 -0.00434
Ba1 0.00059 0.00126 -0.00109
Ba2 -0.00127 -0.00078 -0.00013
Ba3 -0.00026 -0.00039 -0.00019
Ba4 0.00042 -0.00077 0.00168
Ba5 0.00203 0.00078 0.00007
Ba6 0.00156 0.00162 0.00025
Pb1 0.00109 0.00160 0.00078
Pb2 0.00273 -0.00018 0.00135

O28 moved by -0.00213 0.01485 0.00002
O1 0.00012 -0.00099 0.00297
O2 0.00125 -0.00205 -0.00103
O3 0.00090 0.00174 -0.00401
O4 -0.00008 0.00056 0.00020
O5 -0.00016 0.00140 0.00016
O6 0.00100 -0.00144 -0.00250
O7 -0.00199 -0.00054 -0.00129
O8 0.00044 0.00151 0.00288
O9 -0.00093 0.00037 -0.00199
O10 0.00002 0.00016 -0.00166
O11 0.00181 -0.00189 -0.00316
O12 0.00004 0.00023 -0.00140
O13 -0.00059 0.00112 0.00075
O14 -0.02812 0.02123 -0.01214
O15 0.00008 0.00150 -0.00098
O16 0.00008 -0.00162 0.00259
O17 -0.00277 -0.02645 -0.02354
O18 -0.00221 0.00185 -0.00088
O19 -0.00040 0.00068 -0.00103
O20 0.00043 -0.00190 0.00124
O21 0.00002 0.00166 0.00202
O22 0.00002 -0.00304 0.00059
O23 -0.00025 0.00165 -0.00005
O24 0.00156 0.00854 -0.00341
O25 -0.00212 -0.00205 0.00163
O26 -0.00061 0.00139 0.00072
O27 -0.00576 0.00931 -0.00008
O28 -0.00560 -0.32705 0.17815
O29 -0.00064 0.00180 0.00228
O30 -0.00282 0.00365 -0.00039
O31 0.00301 0.00830 0.00145
O32 -0.00022 -0.00303 0.00224
O33 -0.00120 0.00147 -0.00119
O34 -0.00061 0.00302 0.00166
O35 0.00727 0.00133 -0.00103
O36 0.00490 0.00984 -0.00143
Se1 -0.00075 -0.00006 0.00255
Se2 -0.00122 -0.00231 0.00458
Se3 0.00059 0.00163 -0.00222
Se4 0.00015 -0.00045 -0.00518
Se5 0.00011 -0.00467 0.00212
Se6 0.00094 -0.00189 -0.00140
Se7 0.03654 0.31135 -0.13199
Se8 0.00032 -0.00106 -0.00015
Se9 -0.00826 -0.00626 0.00139
Se10 0.00105 -0.00821 0.00314
Se11 0.00118 -0.00242 -0.00107
Se12 0.00100 0.00602 -0.00449
Sr1 0.00174 0.00581 0.00282
Sr2 0.00227 -0.00082 -0.01411
Sr3 0.00052 -0.00040 0.00107
Sr4 0.00010 0.00911 -0.00271
Ba1 -0.00201 -0.00048 0.00593
Ba2 0.00054 -0.00312 0.00252
Ba3 0.00344 -0.01049 -0.00250
Ba4 0.00473 0.00185 0.00622
Ba5 -0.00055 -0.00082 0.00351
Ba6 -0.00444 -0.00415 -0.00334
Pb1 -0.00053 0.00099 0.00010
Pb2 -0.00336 -0.00141 -0.00510

O28 moved by 0.00213 -0.01485 -0.00002
O1 -0.00283 0.00075 -0.00149
O2 -0.00082 0.00151 -0.00016
O3 -0.00236 0.00475 0.00199
O4 -0.00023 0.00067 -0.00074
O5 -0.00041 0.00114 0.00195
O6 -0.00103 -0.00122 0.00359
O7 0.00169 0.00170 0.00218
O8 -0.00076 -0.00076 -0.00109
O9 -0.00035 0.00123 0.00662
O10 0.00021 0.00119 0.00070
O11 0.00214 -0.00005 0.00203
O12 0.00022 -0.00121 0.00245
O13 -0.00149 0.00018 -0.00063
O14 0.02799 -0.02101 0.01282
O15 0.00015 -0.00107 -0.00071
O16 -0.00012 -0.00083 0.00005
O17 0.00411 0.02496 0.01624
O18 0.00180 -0.00178 0.00178
O19 -0.00052 -0.00027 0.00193
O20 0.00067 0.00186 -0.00199
O21 0.00018 -0.00182 0.00116
O22 -0.00052 0.00349 -0.00051
O23 0.00425 -0.00372 -0.00048
O24 -0.00162 -0.00810 0.00417
O25 -0.00111 0.00385 0.00034
O26 -0.00018 -0.00149 -0.00057
O27 0.00670 -0.00873 -0.00025
O28 0.00685 0.34054 -0.18987
O29 0.00068 -0.00110 -0.00373
O30 0.00290 -0.00337 0.00020
O31 -0.00344 -0.00835 -0.00340
O32 0.00116 0.00240 -0.00241
O33 0.00091 -0.00250 0.00139
O34 -0.00113 -0.00184 -0.00163
O35 -0.00509 -0.00191 -0.00092
O36 -0.00425 -0.01240 0.00298
Se1 -0.00078 0.00068 -0.00266
Se2 0.00173 -0.00325 -0.00621
Se3 0.00115 -0.00172 -0.00217
Se4 0.00281 -0.00031 0.00134
Se5 -0.00333 0.00500 -0.00283
Se6 -0.00242 0.00171 -0.00160
Se7 -0.03785 -0.32328 0.14931
Se8 0.00059 -0.00114 0.00098
Se9 0.00795 0.00967 0.00066
Se10 -0.00328 0.00737 -0.00299
Se11 0.00102 0.00140 0.00319
Se12 -0.00010 -0.00632 0.00181
Sr1 -0.00206 -0.00628 -0.00311
Sr2 -0.00285 0.00099 0.01482
Sr3 -0.00022 -0.00040 -0.00030
Sr4 0.00066 -0.00960 0.00426
Ba1 0.00319 0.00272 -0.00554
Ba2 -0.00132 0.00162 -0.00229
Ba3 -0.00176 0.01253 0.00182
Ba4 -0.00586 -0.00349 -0.00759
Ba5 0.00141 0.00177 -0.00235
Ba6 0.00298 0.00360 0.00204
Pb1 0.00169 0.00092 0.00063
Pb2 0.00228 -0.00090 0.00477

O28 moved by -0.00062 -0.00454 0.01428
O1 -0.00160 0.00525 0.00161
O2 -0.00229 0.00133 0.00132
O3 -0.00540 0.00011 0.00981
O4 -0.00049 0.00139 -0.00027
O5 -0.00050 0.00206 0.00322
O6 -0.00012 -0.00268 0.00448
O7 0.00246 0.00107 0.00341
O8 -0.00003 0.00118 0.00218
O9 0.00007 0.00035 0.01023
O10 0.00012 0.00030 0.00159
O11 0.00234 -0.00019 0.00349
O12 -0.00010 -0.00237 0.00338
O13 -0.00127 0.00107 0.00107
O14 0.02364 -0.01369 -0.00248
O15 0.00039 -0.00077 -0.00001
O16 -0.00086 -0.00052 0.00100
O17 -0.00484 -0.02260 0.03866
O18 0.00116 -0.00165 0.00164
O19 -0.00057 -0.00029 0.00267
O20 0.00192 0.00250 0.00085
O21 0.00022 -0.00096 0.00127
O22 -0.00073 0.00157 -0.00133
O23 0.00278 -0.00125 -0.00022
O24 -0.00133 -0.00528 0.00225
O25 -0.00154 0.00241 -0.00082
O26 -0.00043 -0.00067 -0.00024
O27 0.00260 -0.00181 -0.00321
O28 0.00599 0.28655 -0.23373
O29 0.00023 -0.00002 -0.00343
O30 0.00157 -0.00127 -0.00079
O31 -0.00151 -0.00250 -0.00688
O32 0.00128 0.00080 -0.00546
O33 0.00085 -0.00355 -0.00087
O34 -0.00030 0.00189 -0.00253
O35 -0.00333 -0.00330 -0.00242
O36 -0.00354 -0.01016 0.00156
Se1 -0.00075 0.00155 -0.00442
Se2 0.00102 0.00208 -0.01036
Se3 0.00253 -0.00188 -0.00368
Se4 0.00292 -0.00644 -0.00027
Se5 -0.00191 0.00281 -0.00281
Se6 -0.00181 0.00161 -0.00201
Se7 -0.03350 -0.23848 0.17776
Se8 0.00071 -0.00133 -0.00134
Se9 0.00558 0.00898 0.00735
Se10 -0.00310 0.00266 0.00166
Se11 0.00161 -0.00003 0.00255
Se12 0.00129 -0.00162 0.00502
Sr1 0.00114 -0.00211 0.00664
Sr2 0.00112 -0.00867 0.00247
Sr3 0.00028 -0.00122 -0.00201
Sr4 0.00787 -0.00694 0.00599
Ba1 0.00451 0.00515 -0.00766
Ba2 -0.00096 0.00063 -0.00298
Ba3 -0.00073 0.00839 0.00221
Ba4 -0.00805 -0.00082 -0.00794
Ba5 0.00125 0.00205 -0.00174
Ba6 0.00121 0.00158 0.00260
Pb1 0.00027 -0.00007 -0.00214
Pb2 0.00062 -0.00222 0.00407

O28 moved by 0.00062 0.00454 -0.01428
O1 -0.00112 -0.00559 -0.00017
O2 0.00270 -0.00184 -0.00252
O3 0.00406 0.00643 -0.01209
O4 0.00018 -0.00019 -0.00026
O5 -0.00007 0.00048 -0.00112
O6 0.00009 0.00005 -0.00341
O7 -0.00282 0.00009 -0.00254
O8 -0.00030 -0.00045 -0.00041
O9 -0.00134 0.00125 -0.00566
O10 0.00011 0.00108 -0.00256
O11 0.00160 -0.00178 -0.00465
O12 0.00035 0.00142 -0.00236
O13 -0.00081 0.00023 -0.00098
O14 -0.02423 0.01455 0.00248
O15 -0.00016 0.00121 -0.00169
O16 0.00083 -0.00192 0.00161
O17 0.00583 0.01938 -0.04451
O18 -0.00159 0.00173 -0.00077
O19 -0.00035 0.00068 -0.00184
O20 -0.00083 -0.00254 -0.00164
O21 -0.00003 0.00079 0.00190
O22 0.00024 -0.00113 0.00139
O23 0.00123 -0.00082 -0.00033
O24 0.00129 0.00580 -0.00155
O25 -0.00169 -0.00060 0.00280
O26 -0.00036 0.00057 0.00041
O27 -0.00151 0.00225 0.00291
O28 -0.00453 -0.27394 0.22843
O29 -0.00019 0.00071 0.00201
O30 -0.00147 0.00153 0.00062
O31 0.00100 0.00223 0.00499
O32 -0.00032 -0.00145 0.00537
O33 -0.00114 0.00257 0.00112
O34 -0.00144 -0.00075 0.00261
O35 0.00548 0.00274 0.00053
O36 0.00419 0.00757 0.00003
Se1 -0.00076 -0.00094 0.00435
Se2 -0.00050 -0.00776 0.00879
Se3 -0.00078 0.00177 -0.00068
Se4 0.00000 0.00584 -0.00352
Se5 -0.00132 -0.00248 0.00216
Se6 0.00034 -0.00180 -0.00097
Se7 0.03349 0.22869 -0.16671
Se8 0.00020 -0.00088 0.00220
Se9 -0.00590 -0.00556 -0.00550
Se10 0.00087 -0.00346 -0.00162
Se11 0.00058 -0.00097 -0.00046
Se12 -0.00043 0.00133 -0.00773
Sr1 -0.00209 0.00173 -0.00759
Sr2 -0.00172 0.00878 -0.00164
Sr3 0.00001 0.00045 0.00282
Sr4 -0.00722 0.00649 -0.00453
Ba1 -0.00328 -0.00287 0.00809
Ba2 0.00018 -0.00215 0.00321
Ba3 0.00242 -0.00641 -0.00292
Ba4 0.00687 -0.00081 0.00666
Ba5 -0.00038 -0.00113 0.00287
Ba6 -0.00270 -0.00213 -0.00397
Pb1 0.00090 0.00201 0.00291
Pb2 -0.00169 -0.00010 -0.00438

O29 moved by 0.01500 0.00002 0.00001
O1 0.00578 0.00039 0.00082
O2 0.00102 -0.00029 -0.00039
O3 -0.00078 0.00220 -0.00037
O4 -0.01135 -0.00496 -0.00745
O5 0.00073 0.00086 0.00005
O6 0.00035 -0.00119 0.00069
O7 -0.00064 0.00024 0.00040
O8 0.00104 0.00136 0.00298
O9 -0.00058 0.00087 0.00279
O10 -0.00064 0.00100 -0.00021
O11 0.00184 -0.00067 -0.00044
O12 -0.00006 -0.00069 0.00044
O13 -0.00172 0.00102 0.00175
O14 0.00532 -0.00351 -0.00435
O15 -0.00036 -0.00028 -0.00007
O16 0.00011 -0.00106 0.00120
O17 0.00186 -0.00161 -0.00486
O18 -0.00200 0.00006 -0.00036
O19 0.00021 0.00007 0.00014
O20 -0.00003 -0.00004 0.00005
O21 -0.00201 -0.00106 0.00490
O22 -0.00061 0.00086 0.00160
O23 0.00487 -0.00068 -0.00188
O24 0.00275 -0.00158 0.00318
O25 -0.00359 0.00154 0.00089
O26 -0.00288 -0.02140 -0.04017
O27 0.00126 0.00045 -0.00002
O28 0.00069 -0.00446 0.00245
O29 -0.08240 0.01206 0.02466
O30 0.00196 -0.00229 0.00007
O31 -0.00070 0.00094 -0.00113
O32 0.00245 0.00533 0.00351
O33 0.00066 -0.00048 -0.00048
O34 0.00387 0.00133 -0.00016
O35 0.00040 -0.00067 -0.00110
O36 -0.00050 0.00007 0.00064
Se1 -0.00024 0.00063 0.00007
Se2 0.00016 -0.00242 -0.00150
Se3 0.00061 0.00003 -0.00173
Se4 -0.00251 -0.00256 -0.00561
Se5 -0.00319 0.00282 -0.00083
Se6 0.00099 -0.00068 -0.00351
Se7 -0.00397 0.00626 0.00114
Se8 0.00271 -0.00160 -0.00081
Se9 0.00013 0.00072 0.00103
Se10 -0.00361 0.00007 0.00050
Se11 0.06096 0.01505 0.02694
Se12 0.00216 -0.00181 -0.00404
Sr1 -0.00150 -0.00043 0.00056
Sr2 -0.00103 -0.00026 0.00019
Sr3 0.00028 0.00041 -0.00032
Sr4 0.00662 -0.00289 0.00154
Ba1 -0.00012 0.00088 -0.00041
Ba2 -0.00253 -0.00247 -0.00071
Ba3 0.00957 0.00526 -0.00360
Ba4 0.00057 -0.00062 -0.00045
Ba5 0.00108 0.00324 0.00087
Ba6 0.00787 -0.00127 -0.00045
Pb1 -0.00187 -0.00126 0.00163
Pb2 0.00053 -0.00085 -0.00026

O29 moved by -0.01500 -0.00002 -0.00001
O1 -0.00858 -0.00071 0.00054
O2 -0.00059 -0.00024 -0.00079
O3 -0.00061 0.00436 -0.00177
O4 0.01096 0.00595 0.00722
O5 -0.00130 0.00168 0.00208
O6 -0.00038 -0.00144 0.00038
O7 0.00033 0.00090 0.00046
O8 -0.00132 -0.00068 -0.00131
O9 -0.00069 0.00072 0.00181
O10 0.00087 0.00037 -0.00074
O11 0.00208 -0.00128 -0.00070
O12 0.00030 -0.00031 0.00060
O13 -0.00037 0.00030 -0.00161
O14 -0.00610 0.00457 0.00462
O15 0.00057 0.00069 -0.00159
O16 -0.00014 -0.00139 0.00145
O17 -0.00059 -0.00051 -0.00250
O18 0.00158 0.00002 0.00127
O19 -0.00113 0.00033 0.00077
O20 0.00112 0.00002 -0.00077
O21 0.00218 0.00087 -0.00167
O22 0.00011 -0.00043 -0.00149
O23 -0.00086 -0.00141 0.00137
O24 -0.00275 0.00203 -0.00236
O25 0.00033 0.00028 0.00111
O26 0.00227 0.02086 0.03967
O27 -0.00020 0.00006 -0.00032
O28 -0.00136 -0.00343 0.00226
O29 0.08139 -0.01121 -0.02885
O30 -0.00186 0.00251 -0.00027
O31 0.00022 -0.00116 -0.00084
O32 -0.00159 -0.00591 -0.00360
O33 -0.00095 -0.00053 0.00067
O34 -0.00565 -0.00020 0.00017
O35 0.00171 0.00010 -0.00084
O36 0.00111 -0.00276 0.00095
Se1 -0.00125 0.00005 -0.00018
Se2 0.00035 -0.00321 -0.00010
Se3 0.00113 -0.00012 -0.00268
Se4 0.00536 0.00198 0.00198
Se5 -0.00002 -0.00244 0.00010
Se6 -0.00247 0.00051 0.00046
Se7 0.00533 0.00338 0.00032
Se8 -0.00177 -0.00063 0.00161
Se9 -0.00036 0.00277 0.00097
Se10 0.00136 -0.00086 -0.00038
Se11 -0.05870 -0.01518 -0.02260
Se12 -0.00122 0.00153 0.00126
Sr1 0.00133 -0.00015 -0.00066
Sr2 0.00046 0.00031 0.00045
Sr3 -0.00006 -0.00118 0.00104
Sr4 -0.00601 0.00249 0.00013
Ba1 0.00131 0.00136 0.00080
Ba2 0.00169 0.00096 0.00096
Ba3 -0.00809 -0.00354 0.00322
Ba4 -0.00170 -0.00100 -0.00093
Ba5 -0.00019 -0.00233 0.00029
Ba6 -0.00814 0.00057 -0.00050
Pb1 0.00313 0.00320 -0.00088
Pb2 -0.00158 -0.00148 -0.00008

O29 moved by -0.00213 0.01485 0.00002
O1 -0.00376 -0.00203 -0.00067
O2 -0.00021 0.00049 0.00048
O3 -0.00187 0.00525 -0.00385
O4 -0.00344 -0.02281 -0.03301
O5 -0.00071 0.00201 0.00317
O6 -0.00076 -0.00003 0.00039
O7 0.00100 0.00185 -0.00279
O8 0.00052 -0.00208 -0.00103
O9 -0.00061 0.00083 0.00171
O10 -0.00002 0.00184 0.00079
O11 0.00266 -0.00226 -0.00127
O12 0.00015 -0.00015 0.00032
O13 -0.00099 0.00077 0.00205
O14 -0.00823 0.00134 0.00541
O15 0.00047 0.00004 -0.00141
O16 0.00001 -0.00099 0.00200
O17 -0.00030 0.00018 -0.00138
O18 0.00011 -0.00090 -0.00001
O19 -0.00116 -0.00053 0.00104
O20 0.00051 0.00104 0.00153
O21 -0.00050 -0.00040 -0.00127
O22 0.00028 -0.00139 0.00184
O23 0.00289 -0.00032 -0.00110
O24 0.00030 -0.00052 -0.00005
O25 -0.00186 0.00308 0.00330
O26 -0.01718 0.00199 0.01774
O27 0.00068 0.00206 -0.00053
O28 -0.00147 -0.00257 0.00234
O29 0.02358 -0.12020 -0.09943
O30 -0.00102 0.00094 -0.00067
O31 -0.00070 0.00092 -0.00122
O32 0.00598 0.00387 0.00471
O33 -0.00024 0.00031 -0.00023
O34 -0.00097 -0.00221 0.00027
O35 -0.00227 0.00607 -0.00074
O36 0.00167 0.00523 -0.00012
Se1 -0.00134 0.00105 0.00256
Se2 0.00066 -0.00554 0.00073
Se3 0.00122 -0.00089 -0.00425
Se4 0.00256 0.00595 0.00120
Se5 -0.00241 0.00015 -0.00049
Se6 -0.00141 0.00107 -0.00046
Se7 0.00453 0.00347 -0.00026
Se8 0.00119 -0.00196 -0.00287
Se9 0.00314 -0.00366 0.00327
Se10 -0.00042 -0.00176 0.00064
Se11 0.00167 0.10690 0.11604
Se12 0.00061 -0.00088 -0.00605
Sr1 -0.00063 -0.00183 0.00117
Sr2 -0.00073 -0.00161 -0.00068
Sr3 0.00066 0.00096 0.00125
Sr4 -0.00109 0.00530 0.00122
Ba1 0.00062 0.00179 -0.00044
Ba2 -0.00291 -0.00284 -0.00058
Ba3 0.00500 0.01093 -0.00487
Ba4 -0.00050 -0.00126 -0.00311
Ba5 0.00158 -0.00488 0.00060
Ba6 -0.00718 0.00739 -0.00058
Pb1 0.00260 0.00513 -0.00151
Pb2 0.00003 -0.00368 -0.00083

O29 moved by 0.00213 -0.01485 -0.00002
O1 0.00102 0.00169 0.00208
O2 0.00064 -0.00102 -0.00165
O3 0.00043 0.00132 0.00167
O4 0.00327 0.02408 0.03235
O5 0.00014 0.00054 -0.00104
O6 0.00071 -0.00259 0.00068
O7 -0.00129 -0.00068 0.00360
O8 -0.00084 0.00280 0.00277
O9 -0.00067 0.00077 0.00287
O10 0.00025 -0.00047 -0.00174
O11 0.00129 0.00030 0.00013
O12 0.00010 -0.00082 0.00071
O13 -0.00110 0.00054 -0.00192
O14 0.00739 -0.00034 -0.00514
O15 -0.00026 0.00039 -0.00027
O16 -0.00003 -0.00146 0.00065
O17 0.00155 -0.00230 -0.00598
O18 -0.00054 0.00097 0.00090
O19 0.00025 0.00093 -0.00017
O20 0.00059 -0.00106 -0.00225
O21 0.00070 0.00025 0.00445
O22 -0.00076 0.00178 -0.00173
O23 0.00112 -0.00174 0.00056
O24 -0.00034 0.00102 0.00077
O25 -0.00136 -0.00125 -0.00127
O26 0.01642 -0.00197 -0.01797
O27 0.00038 -0.00152 0.00019
O28 0.00075 -0.00535 0.00239
O29 -0.02316 0.11816 0.10032
O30 0.00110 -0.00066 0.00048
O31 0.00020 -0.00110 -0.00071
O32 -0.00502 -0.00450 -0.00478
O33 -0.00005 -0.00130 0.00045
O34 -0.00076 0.00334 -0.00021
O35 0.00435 -0.00651 -0.00118
O36 -0.00112 -0.00800 0.00169
Se1 -0.00019 -0.00039 -0.00260
Se2 -0.00014 -0.00013 -0.00229
Se3 0.00052 0.00079 -0.00017
Se4 0.00038 -0.00653 -0.00498
Se5 -0.00081 0.00018 -0.00019
Se6 -0.00007 -0.00123 -0.00254
Se7 -0.00312 0.00620 0.00172
Se8 -0.00026 -0.00026 0.00368
Se9 -0.00332 0.00713 -0.00132
Se10 -0.00181 0.00092 -0.00053
Se11 0.00051 -0.10708 -0.11600
Se12 0.00029 0.00063 0.00324
Sr1 0.00045 0.00127 -0.00128
Sr2 0.00018 0.00165 0.00132
Sr3 -0.00040 -0.00174 -0.00049
Sr4 0.00131 -0.00413 0.00038
Ba1 0.00057 0.00046 0.00086
Ba2 0.00210 0.00131 0.00080
Ba3 -0.00348 -0.00897 0.00436
Ba4 -0.00063 -0.00035 0.00173
Ba5 -0.00072 0.00574 0.00057
Ba6 0.00578 -0.00779 -0.00067
Pb1 -0.00138 -0.00319 0.00224
Pb2 -0.00111 0.00131 0.00048

O29 moved by -0.00062 -0.00454 0.01428
O1 -0.00145 0.00029 -0.00166
O2 -0.00048 0.00037 0.00078
O3 0.00031 0.00160 -0.00159
O4 0.00026 -0.01263 0.04538
O5 -0.00104 0.00275 0.00394
O6 0.00056 -0.00135 0.00062
O7 -0.00080 -0.00058 -0.00060
O8 0.00146 -0.00006 -0.00211
O9 -0.00024 0.00026 0.00358
O10 0.00011 0.00193 0.00114
O11 0.00074 -0.00242 0.00010
O12 -0.00091 -0.00283 0.00213
O13 -0.00088 0.00225 0.00332
O14 -0.00966 0.00726 0.00327
O15 -0.00119 -0.00400 0.00560
O16 -0.00034 -0.00210 0.00323
O17 -0.00052 0.00077 -0.00050
O18 0.00038 -0.00010 0.00498
O19 -0.00120 -0.00013 0.00576
O20 0.00052 0.00129 0.00360
O21 0.00352 -0.00254 0.01228
O22 0.00122 0.00253 0.00221
O23 -0.00066 -0.00320 0.00454
O24 -0.00187 -0.00136 0.00384
O25 -0.00252 0.00192 0.00115
O26 -0.02488 0.01190 -0.00107
O27 0.00035 0.00028 -0.00050
O28 -0.00062 -0.00152 0.00050
O29 0.02540 -0.05168 -0.33558
O30 -0.00035 -0.00125 -0.00150
O31 0.00044 -0.00290 -0.00231
O32 0.00180 0.00260 -0.00183
O33 -0.00073 -0.00115 -0.00245
O34 -0.00113 0.00356 -0.00530
O35 0.00240 -0.00098 -0.00195
O36 0.00074 -0.00244 -0.00343
Se1 0.00169 0.00574 -0.00179
Se2 -0.00039 -0.00179 -0.00172
Se3 0.00165 -0.00025 -0.00549
Se4 0.00125 -0.00460 0.00500
Se5 0.00036 0.00122 -0.00568
Se6 -0.00053 0.00234 -0.01195
Se7 0.00530 0.00071 0.00113
Se8 0.00155 -0.00345 -0.00489
Se9 -0.00125 0.00331 0.00283
Se10 -0.00066 0.00065 0.00220
Se11 0.00691 0.06543 0.27168
Se12 0.00011 -0.00367 -0.00208
Sr1 0.00060 0.00010 0.00266
Sr2 -0.00066 -0.00001 -0.00195
Sr3 -0.00505 0.00184 -0.00786
Sr4 0.00095 -0.00919 0.01095
Ba1 0.00079 0.00102 -0.00284
Ba2 -0.00283 -0.00326 0.00127
Ba3 -0.00054 -0.00059 0.00295
Ba4 -0.00066 -0.00282 -0.00500
Ba5 0.00117 -0.00399 0.00299
Ba6 -0.00566 0.00008 0.00601
Pb1 0.00788 0.00397 -0.00609
Pb2 -0.00068 0.00084 -0.00192

O29 moved by 0.00062 0.00454 -0.01428
O1 -0.00120 -0.00060 0.00311
O2 0.00092 -0.00090 -0.00197
O3 -0.00173 0.00493 -0.00051
O4 -0.00054 0.01410 -0.04788
O5 0.00048 -0.00022 -0.00182
O6 -0.00059 -0.00129 0.00046
O7 0.00049 0.00174 0.00152
O8 -0.00177 0.00080 0.00392
O9 -0.00105 0.00135 0.00103
O10 0.00011 -0.00059 -0.00209
O11 0.00322 0.00048 -0.00123
O12 0.00118 0.00189 -0.00109
O13 -0.00121 -0.00097 -0.00322
O14 0.00884 -0.00619 -0.00311
O15 0.00143 0.00441 -0.00728
O16 0.00031 -0.00035 -0.00059
O17 0.00177 -0.00290 -0.00688
O18 -0.00081 0.00019 -0.00407
O19 0.00027 0.00054 -0.00488
O20 0.00058 -0.00132 -0.00435
O21 -0.00327 0.00232 -0.00901
O22 -0.00169 -0.00208 -0.00211
O23 0.00462 0.00111 -0.00505
O24 0.00180 0.00188 -0.00313
O25 -0.00071 -0.00012 0.00082
O26 0.02425 -0.01218 0.00135
O27 0.00071 0.00023 0.00015
O28 -0.00006 -0.00639 0.00420
O29 -0.02595 0.06180 0.35573
O30 0.00044 0.00152 0.00131
O31 -0.00092 0.00266 0.00033
O32 -0.00097 -0.00330 0.00164
O33 0.00044 0.00014 0.00266
O34 -0.00057 -0.00239 0.00534
O35 -0.00027 0.00038 0.00000
O36 -0.00015 -0.00026 0.00502
Se1 -0.00324 -0.00517 0.00165
Se2 0.00091 -0.00384 0.00010
Se3 0.00008 0.00016 0.00109
Se4 0.00158 0.00395 -0.00885
Se5 -0.00355 -0.00091 0.00499
Se6 -0.00094 -0.00253 0.00891
Se7 -0.00394 0.00896 0.00039
Se8 -0.00064 0.00127 0.00573
Se9 0.00100 0.00020 -0.00081
Se10 -0.00157 -0.00147 -0.00208
Se11 -0.00368 -0.07552 -0.29003
Se12 0.00079 0.00338 -0.00064
Sr1 -0.00079 -0.00064 -0.00279
Sr2 0.00011 0.00007 0.00261
Sr3 0.00541 -0.00263 0.00866
Sr4 -0.00041 0.00895 -0.00925
Ba1 0.00038 0.00122 0.00326
Ba2 0.00203 0.00174 -0.00107
Ba3 0.00171 0.00209 -0.00313
Ba4 -0.00047 0.00118 0.00365
Ba5 -0.00029 0.00491 -0.00186
Ba6 0.00420 -0.00064 -0.00728
Pb1 -0.00676 -0.00202 0.00681
Pb2 -0.00040 -0.00315 0.00162

O30 moved by 0.01500 0.00002 0.00001
O1 -0.00321 -0.00114 0.00078
O2 -0.00124 0.00030 -0.00074
O3 0.00028 0.00319 -0.00108
O4 0.00067 -0.00110 0.00031
O5 -0.00211 0.00129 0.00097
O6 0.00394 -0.00261 -0.00129
O7 -0.00210 0.00046 -0.00081
O8 -0.00038 0.00066 -0.00051
O9 0.00028 0.00040 0.00118
O10 0.00195 0.00105 -0.00115
O11 0.00116 -0.00155 -0.00152
O12 -0.00091 0.00075 0.00058
O13 0.00196 -0.00003 -0.00048
O14 0.00037 0.00030 0.00048
O15 0.00023 -0.00024 -0.00290
O16 -0.00339 -0.00030 0.00030
O17 0.00112 -0.00143 -0.00295
O18 0.00292 -0.00119 -0.00019
O19 -0.00119 0.00035 0.00144
O20 0.00669 0.00312 -0.00814
O21 0.00424 -0.00386 -0.00663
O22 -0.00186 -0.00275 -0.00016
O23 0.00076 0.00067 0.00291
O24 -0.00152 0.00128 0.00013
O25 -0.00584 0.00424 0.00225
O26 0.00331 -0.00378 0.00355
O27 -0.00991 -0.03198 0.01482
O28 0.00126 -0.00663 0.00318
O29 0.00194 -0.00045 -0.00131
O30 -0.38527 0.13148 0.01924
O31 0.00744 -0.00179 -0.00040
O32 -0.00074 -0.00395 0.00061
O33 -0.00288 -0.01788 -0.03161
O34 -0.00081 0.00571 -0.00168
O35 0.01195 0.00358 0.00049
O36 0.00677 -0.00104 0.00114
Se1 -0.00022 0.00014 0.00135
Se2 -0.00286 -0.00210 -0.00029
Se3 0.00216 -0.00159 -0.00172
Se4 0.00229 -0.00204 0.00017
Se5 0.00255 -0.00164 -0.00096
Se6 -0.00179 0.00194 0.00317
Se7 0.00050 0.00700 -0.00075
Se8 -0.00098 0.00139 0.00475
Se9 -0.01232 0.00447 0.00270
Se10 0.38325 -0.08287 -0.00367
Se11 -0.00346 0.00201 0.00082
Se12 0.00610 0.00499 -0.00247
Sr1 -0.00126 0.00890 0.00304
Sr2 -0.00534 0.00163 -0.00675
Sr3 -0.00135 -0.00012 0.00037
Sr4 -0.00008 -0.00035 0.00077
Ba1 0.00121 0.00160 0.00085
Ba2 -0.00484 -0.00509 0.00618
Ba3 -0.00604 -0.00331 -0.00276
Ba4 -0.00084 -0.00175 -0.00116
Ba5 0.00570 -0.00272 -0.00416
Ba6 0.00279 0.00789 -0.00041
Pb1 0.00289 0.00212 0.00052
Pb2 -0.00392 -0.01563 0.00961

O30 moved by -0.01500 -0.00002 -0.00001
O1 0.00050 0.00079 0.00066
O2 0.00167 -0.00084 -0.00045
O3 -0.00170 0.00335 -0.00106
O4 -0.00097 0.00230 -0.00085
O5 0.00154 0.00125 0.00115
O6 -0.00395 -0.00004 0.00235
O7 0.00179 0.00070 0.00168
O8 0.00005 0.00007 0.00230
O9 -0.00156 0.00119 0.00340
O10 -0.00172 0.00029 0.00021
O11 0.00279 -0.00041 0.00037
O12 0.00117 -0.00173 0.00044
O13 -0.00405 0.00134 0.00059
O14 -0.00113 0.00069 -0.00029
O15 0.00000 0.00068 0.00121
O16 0.00339 -0.00214 0.00237
O17 0.00014 -0.00071 -0.00444
O18 -0.00336 0.00128 0.00109
O19 0.00025 0.00003 -0.00065
O20 -0.00562 -0.00318 0.00742
O21 -0.00406 0.00376 0.00988
O22 0.00136 0.00310 0.00025
O23 0.00318 -0.00271 -0.00344
O24 0.00145 -0.00080 0.00054
O25 0.00260 -0.00246 -0.00026
O26 -0.00404 0.00369 -0.00340
O27 0.01064 0.03201 -0.01490
O28 -0.00195 -0.00132 0.00155
O29 -0.00187 0.00114 -0.00013
O30 0.35560 -0.11784 -0.01761
O31 -0.00783 0.00157 -0.00148
O32 0.00161 0.00323 -0.00074
O33 0.00243 0.01663 0.03127
O34 -0.00100 -0.00463 0.00179
O35 -0.00987 -0.00424 -0.00245
O36 -0.00616 -0.00168 0.00044
Se1 -0.00131 0.00049 -0.00143
Se2 0.00337 -0.00352 -0.00129
Se3 -0.00042 0.00151 -0.00268
Se4 0.00063 0.00147 -0.00400
Se5 -0.00566 0.00195 0.00039
Se6 0.00030 -0.00210 -0.00613
Se7 0.00090 0.00270 0.00223
Se8 0.00191 -0.00359 -0.00393
Se9 0.01200 -0.00089 -0.00073
Se10 -0.35487 0.06959 0.00221
Se11 0.00563 -0.00301 0.00130
Se12 -0.00515 -0.00517 -0.00029
Sr1 0.00108 -0.00940 -0.00316
Sr2 0.00478 -0.00157 0.00737
Sr3 0.00166 -0.00068 0.00044
Sr4 0.00065 -0.00007 0.00083
Ba1 -0.00004 0.00068 -0.00040
Ba2 0.00406 0.00354 -0.00592
Ba3 0.00776 0.00521 0.00202
Ba4 -0.00029 0.00015 -0.00019
Ba5 -0.00492 0.00358 0.00514
Ba6 -0.00438 -0.00831 -0.00093
Pb1 -0.00174 -0.00021 0.00024
Pb2 0.00268 0.01323 -0.00991

O30 moved by -0.00213 0.01485 0.00002
O1 -0.00031 0.00193 -0.00105
O2 0.00060 0.00027 -0.00074
O3 -0.00083 0.00474 -0.00125
O4 -0.00068 0.00260 -0.00148
O5 0.00004 0.00035 0.00065
O6 -0.00222 -0.00017 0.00180
O7 0.00053 0.00205 0.00213
O8 0.00005 -0.00027 -0.00067
O9 -0.00083 0.00169 0.00339
O10 0.00026 0.00051 -0.00066
O11 0.00143 0.00006 0.00005
O12 0.00025 -0.00003 0.00097
O13 -0.00092 -0.00076 -0.00067
O14 -0.00082 0.00186 0.00024
O15 -0.00012 -0.00197 -0.00028
O16 -0.00018 -0.00146 0.00002
O17 0.00077 0.00045 -0.00320
O18 -0.00175 0.00109 0.00164
O19 0.00008 0.00053 0.00188
O20 0.00195 0.00129 -0.00450
O21 -0.00383 -0.00013 0.00928
O22 -0.00030 0.00407 0.00139
O23 0.00404 -0.00342 -0.00084
O24 0.00171 -0.00096 0.00437
O25 -0.00250 0.00263 0.00107
O26 -0.00464 0.00096 -0.00460
O27 -0.03441 0.01771 -0.01173
O28 -0.00115 -0.00014 0.00185
O29 -0.00265 0.00092 -0.00204
O30 0.17235 -0.14128 -0.01224
O31 0.00002 -0.00163 0.00005
O32 0.00000 0.00669 0.00110
O33 -0.02048 0.00098 0.01583
O34 0.00312 0.00195 -0.00190
O35 0.00319 -0.00053 -0.00092
O36 -0.00154 -0.00434 0.00078
Se1 -0.00031 -0.00099 -0.00139
Se2 0.00170 -0.00432 -0.00129
Se3 0.00042 -0.00078 -0.00146
Se4 0.00071 -0.00263 0.00068
Se5 -0.00460 0.00487 -0.00374
Se6 -0.00002 -0.00015 -0.00651
Se7 0.00055 0.00098 0.00129
Se8 0.00087 0.00093 0.00323
Se9 0.00153 0.00520 -0.00001
Se10 -0.11924 0.09210 0.00215
Se11 0.00448 -0.00193 0.00309
Se12 0.00031 -0.00667 -0.00217
Sr1 0.00088 -0.00742 -0.00254
Sr2 0.00208 0.00007 0.00476
Sr3 0.00003 -0.00032 0.00045
Sr4 0.00057 -0.00308 0.00054
Ba1 0.00045 -0.00049 -0.00127
Ba2 0.00100 0.00313 -0.00118
Ba3 0.00149 0.00257 -0.00061
Ba4 -0.00026 -0.00234 -0.00114
Ba5 -0.00029 0.00803 0.00544
Ba6 -0.00024 0.00905 -0.00014
Pb1 0.00052 0.00090 0.00204
Pb2 -0.00285 0.00508 0.00009

O30 moved by 0.00213 -0.01485 -0.00002
O1 -0.00236 -0.00223 0.00244
O2 -0.00017 -0.00080 -0.00044
O3 -0.00058 0.00184 -0.00089
O4 0.00036 -0.00136 0.00092
O5 -0.00060 0.00217 0.00147
O6 0.00216 -0.00246 -0.00071
O7 -0.00082 -0.00086 -0.00126
O8 -0.00037 0.00099 0.00240
O9 -0.00045 -0.00007 0.00122
O10 -0.00003 0.00083 -0.00029
O11 0.00251 -0.00199 -0.00118
O12 0.00000 -0.00092 0.00008
O13 -0.00116 0.00205 0.00078
O14 0.00007 -0.00086 -0.00004
O15 0.00035 0.00238 -0.00141
O16 0.00014 -0.00098 0.00260
O17 0.00050 -0.00257 -0.00417
O18 0.00129 -0.00100 -0.00075
O19 -0.00100 -0.00014 -0.00104
O20 -0.00083 -0.00132 0.00370
O21 0.00394 -0.00003 -0.00599
O22 -0.00021 -0.00361 -0.00125
O23 -0.00002 0.00133 0.00027
O24 -0.00171 0.00142 -0.00356
O25 -0.00078 -0.00077 0.00093
O26 0.00379 -0.00106 0.00466
O27 0.03666 -0.01771 0.01173
O28 0.00047 -0.00775 0.00286
O29 0.00264 -0.00023 0.00058
O30 -0.17950 0.14098 0.01189
O31 -0.00054 0.00144 -0.00201
O32 0.00085 -0.00720 -0.00119
O33 0.02057 -0.00175 -0.01569
O34 -0.00478 -0.00082 0.00194
O35 -0.00109 0.00000 -0.00101
O36 0.00209 0.00159 0.00084
Se1 -0.00121 0.00158 0.00129
Se2 -0.00116 -0.00135 -0.00031
Se3 0.00131 0.00067 -0.00294
Se4 0.00218 0.00202 -0.00444
Se5 0.00138 -0.00444 0.00301
Se6 -0.00144 -0.00003 0.00347
Se7 0.00082 0.00865 0.00019
Se8 0.00005 -0.00310 -0.00237
Se9 -0.00173 -0.00172 0.00197
Se10 0.12299 -0.09368 -0.00238
Se11 -0.00225 0.00092 -0.00094
Se12 0.00065 0.00632 -0.00065
Sr1 -0.00106 0.00676 0.00243
Sr2 -0.00264 -0.00005 -0.00408
Sr3 0.00028 -0.00048 0.00037
Sr4 0.00002 0.00259 0.00106
Ba1 0.00073 0.00273 0.00167
Ba2 -0.00176 -0.00456 0.00137
Ba3 0.00025 -0.00051 -0.00009
Ba4 -0.00087 0.00071 -0.00022
Ba5 0.00113 -0.00695 -0.00426
Ba6 -0.00139 -0.00821 -0.00113
Pb1 0.00064 0.00101 -0.00123
Pb2 0.00167 -0.00748 -0.00026

O30 moved by -0.00062 -0.00454 0.01428
O1 -0.00106 -0.00054 0.00124
O2 0.00030 -0.00071 0.00066
O3 -0.00064 0.00348 -0.00112
O4 0.00040 -0.00083 0.00077
O5 -0.00097 0.00091 0.00547
O6 -0.00096 -0.00049 0.00146
O7 -0.00032 0.00241 0.00088
O8 0.00003 0.00015 0.00233
O9 -0.00059 0.00159 0.00383
O10 0.00136 -0.00286 0.00481
O11 0.00121 -0.00050 -0.00003
O12 -0.00040 0.00075 0.00216
O13 -0.00199 0.00095 0.00197
O14 -0.00012 0.00012 -0.00028
O15 -0.00004 0.00143 0.00095
O16 0.00114 -0.00352 0.00453
O17 0.00055 -0.00181 -0.00402
O18 -0.00113 0.00052 0.00091
O19 0.00074 0.00201 0.00431
O20 -0.00474 -0.00329 0.01082
O21 -0.00148 0.00270 0.00249
O22 0.00022 -0.00121 -0.00021
O23 0.00373 -0.00045 -0.00105
O24 0.00067 0.00231 -0.00060
O25 0.00085 -0.00278 0.00012
O26 0.00386 -0.00400 0.00246
O27 0.02550 -0.00937 -0.00314
O28 0.00015 -0.00511 0.00168
O29 0.00083 -0.00029 -0.00182
O30 -0.00338 0.02383 -0.07218
O31 -0.00297 0.00013 -0.00559
O32 0.00090 -0.00226 -0.00180
O33 -0.03152 0.01209 -0.00098
O34 -0.00385 -0.00188 0.00017
O35 0.00146 0.00031 -0.00452
O36 0.00199 0.00045 -0.00125
Se1 -0.00021 -0.00105 -0.00117
Se2 0.00065 -0.00376 -0.00163
Se3 0.00110 0.00169 -0.00716
Se4 0.00110 0.00156 -0.00375
Se5 -0.00651 -0.00264 0.00020
Se6 -0.00003 -0.00162 -0.00284
Se7 0.00053 0.00579 0.00111
Se8 0.00089 -0.00091 -0.00807
Se9 -0.00113 0.00043 0.00630
Se10 0.01141 -0.02253 0.05183
Se11 -0.00223 0.00172 0.00138
Se12 -0.00144 0.00279 -0.00070
Sr1 0.00017 -0.00177 0.00252
Sr2 -0.00063 0.00067 -0.00155
Sr3 -0.00023 -0.00071 -0.00140
Sr4 0.00019 0.00050 0.00241
Ba1 0.00082 0.00036 -0.00109
Ba2 0.00160 0.00045 -0.00260
Ba3 0.00101 0.00007 0.00166
Ba4 -0.00076 0.00033 -0.00190
Ba5 -0.00002 0.00116 0.00808
Ba6 -0.00116 -0.00111 0.00467
Pb1 0.00111 0.00214 -0.00330
Pb2 0.00398 0.00215 0.00154

O30 moved by 0.00062 0.00454 -0.01428
O1 -0.00165 0.00022 0.00019
O2 0.00015 0.00018 -0.00185
O3 -0.00079 0.00307 -0.00101
O4 -0.00072 0.00205 -0.00131
O5 0.00043 0.00162 -0.00338
O6 0.00088 -0.00213 -0.00037
O7 0.00003 -0.00124 0.00002
O8 -0.00035 0.00057 -0.00056
O9 -0.00069 0.00001 0.00077
O10 -0.00116 0.00422 -0.00577
O11 0.00274 -0.00144 -0.00110
O12 0.00067 -0.00173 -0.00114
O13 -0.00013 0.00037 -0.00186
O14 -0.00064 0.00088 0.00047
O15 0.00027 -0.00096 -0.00264
O16 -0.00114 0.00108 -0.00192
O17 0.00071 -0.00032 -0.00338
O18 0.00068 -0.00044 -0.00004
O19 -0.00162 -0.00157 -0.00340
O20 0.00574 0.00320 -0.01144
O21 0.00164 -0.00285 0.00070
O22 -0.00070 0.00164 0.00030
O23 0.00031 -0.00163 0.00045
O24 -0.00069 -0.00180 0.00129
O25 -0.00404 0.00457 0.00185
O26 -0.00471 0.00394 -0.00231
O27 -0.02401 0.00973 0.00254
O28 -0.00084 -0.00278 0.00303
O29 -0.00079 0.00098 0.00041
O30 0.00602 -0.02324 0.07245
O31 0.00235 -0.00031 0.00358
O32 -0.00001 0.00163 0.00168
O33 0.03164 -0.01343 0.00130
O34 0.00216 0.00303 -0.00010
O35 0.00066 -0.00088 0.00257
O36 -0.00146 -0.00319 0.00288
Se1 -0.00132 0.00167 0.00106
Se2 -0.00010 -0.00189 0.00003
Se3 0.00060 -0.00178 0.00278
Se4 0.00183 -0.00218 -0.00004
Se5 0.00319 0.00296 -0.00077
Se6 -0.00142 0.00142 -0.00013
Se7 0.00086 0.00386 0.00039
Se8 0.00004 -0.00134 0.00885
Se9 0.00097 0.00307 -0.00433
Se10 -0.01635 0.02235 -0.05179
Se11 0.00445 -0.00273 0.00070
Se12 0.00232 -0.00311 -0.00206
Sr1 -0.00034 0.00112 -0.00268
Sr2 0.00013 -0.00063 0.00229
Sr3 0.00052 -0.00009 0.00220
Sr4 0.00038 -0.00097 -0.00083
Ba1 0.00037 0.00187 0.00152
Ba2 -0.00236 -0.00189 0.00277
Ba3 0.00072 0.00197 -0.00233
Ba4 -0.00038 -0.00191 0.00057
Ba5 0.00052 -0.00048 -0.00768
Ba6 -0.00033 0.00055 -0.00601
Pb1 0.00006 -0.00023 0.00406
Pb2 -0.00529 -0.00469 -0.00152

O31 moved by 0.01500 0.00002 0.00001
O1 -0.00086 0.00002 0.00113
O2 0.00399 -0.00099 -0.00177
O3 -0.00165 0.00375 -0.00083
O4 -0.00038 0.00041 -0.00016
O5 -0.00022 0.00089 0.00280
O6 -0.00052 -0.00089 0.00302
O7 0.00083 0.00010 -0.00067
O8 0.00006 0.00051 0.00152
O9 -0.00108 0.00089 0.00291
O10 -0.00040 0.00006 0.00041
O11 0.00270 -0.00091 -0.00046
O12 0.00022 -0.00058 0.00054
O13 -0.00298 0.00087 -0.00072
O14 -0.00131 -0.00020 -0.00007
O15 -0.00040 0.00071 0.00005
O16 0.00575 -0.00598 0.00953
O17 0.00035 -0.00011 -0.00446
O18 -0.00205 0.00030 0.00003
O19 0.00094 -0.00010 -0.00079
O20 -0.00149 -0.00038 0.00402
O21 0.00061 0.00392 0.00398
O22 0.00053 -0.00034 0.00037
O23 0.00808 -0.00509 -0.00444
O24 0.00128 0.00019 0.00021
O25 0.00024 -0.00431 0.00009
O26 -0.00063 0.00011 0.00033
O27 0.00898 0.00074 0.00020
O28 -0.00072 -0.00071 0.00202
O29 -0.00044 -0.00018 -0.00019
O30 0.00763 0.00152 -0.00215
O31 -0.07914 0.00851 0.04117
O32 0.00147 -0.00053 -0.00113
O33 0.00109 0.00031 0.00210
O34 -0.00073 -0.00039 0.00082
O35 -0.00133 -0.02051 -0.04201
O36 -0.01053 -0.00706 -0.01019
Se1 -0.00087 0.00052 0.00042
Se2 0.00272 -0.00360 -0.00253
Se3 -0.00006 0.00592 -0.00527
Se4 0.00134 0.00007 -0.00275
Se5 -0.00707 0.00088 0.00017
Se6 0.00113 -0.00120 -0.00330
Se7 0.00110 0.00335 0.00172
Se8 0.00258 -0.00217 -0.00196
Se9 0.06338 0.01405 0.01609
Se10 -0.00724 -0.00097 -0.00347
Se11 0.00144 -0.00032 0.00049
Se12 -0.00362 0.00123 -0.00067
Sr1 -0.00269 -0.00237 -0.00106
Sr2 0.00760 0.00321 -0.00109
Sr3 0.00102 -0.00042 0.00072
Sr4 0.00128 0.00262 0.00119
Ba1 -0.00040 0.00115 0.00005
Ba2 -0.00054 0.00040 -0.00140
Ba3 0.00576 0.00122 0.00032
Ba4 0.00056 0.00012 -0.00074
Ba5 -0.00082 -0.00072 0.00110
Ba6 -0.00185 -0.00022 -0.00019
Pb1 -0.00011 0.00007 -0.00062
Pb2 -0.00252 0.00260 -0.00444

O31 moved by -0.01500 -0.00002 -0.00001
O1 -0.00183 -0.00034 0.00030
O2 -0.00354 0.00041 0.00061
O3 0.00023 0.00283 -0.00129
O4 0.00005 0.00078 -0.00037
O5 -0.00034 0.00164 -0.00062
O6 0.00048 -0.00173 -0.00189
O7 -0.00115 0.00107 0.00156
O8 -0.00038 0.00022 0.00025
O9 -0.00020 0.00073 0.00172
O10 0.00061 0.00126 -0.00132
O11 0.00124 -0.00102 -0.00067
O12 0.00003 -0.00039 0.00050
O13 0.00090 0.00042 0.00086
O14 0.00055 0.00118 0.00026
O15 0.00062 -0.00025 -0.00174
O16 -0.00569 0.00345 -0.00671
O17 0.00093 -0.00205 -0.00296
O18 0.00160 -0.00021 0.00085
O19 -0.00185 0.00052 0.00168
O20 0.00257 0.00033 -0.00473
O21 -0.00044 -0.00404 -0.00079
O22 -0.00103 0.00072 -0.00027
O23 -0.00409 0.00308 0.00395
O24 -0.00129 0.00034 0.00051
O25 -0.00350 0.00604 0.00187
O26 -0.00019 -0.00023 -0.00017
O27 -0.00803 -0.00023 -0.00063
O28 0.00007 -0.00715 0.00267
O29 0.00047 0.00085 -0.00124
O30 -0.00763 -0.00124 0.00190
O31 0.07811 -0.00835 -0.04570
O32 -0.00059 -0.00013 0.00100
O33 -0.00132 -0.00136 -0.00196
O34 -0.00098 0.00153 -0.00076
O35 0.00365 0.01944 0.03931
O36 0.01092 0.00408 0.01207
Se1 -0.00064 0.00010 -0.00053
Se2 -0.00217 -0.00207 0.00088
Se3 0.00180 -0.00591 0.00079
Se4 0.00157 -0.00068 -0.00105
Se5 0.00383 -0.00061 -0.00086
Se6 -0.00258 0.00099 0.00030
Se7 0.00029 0.00631 -0.00020
Se8 -0.00167 -0.00001 0.00273
Se9 -0.06356 -0.00978 -0.01189
Se10 0.00496 0.00014 0.00376
Se11 0.00078 -0.00062 0.00160
Se12 0.00452 -0.00143 -0.00209
Sr1 0.00244 0.00179 0.00095
Sr2 -0.00849 -0.00349 0.00222
Sr3 -0.00073 -0.00040 0.00005
Sr4 -0.00068 -0.00310 0.00041
Ba1 0.00157 0.00110 0.00036
Ba2 -0.00032 -0.00186 0.00154
Ba3 -0.00407 0.00079 -0.00094
Ba4 -0.00168 -0.00171 -0.00061
Ba5 0.00179 0.00167 0.00001
Ba6 0.00038 -0.00031 -0.00114
Pb1 0.00129 0.00183 0.00135
Pb2 0.00240 -0.00498 0.00433

O31 moved by -0.00213 0.01485 0.00002
O1 -0.00188 0.00110 0.00074
O2 0.00064 0.00045 -0.00138
O3 -0.00075 0.00432 0.00008
O4 -0.00014 0.00124 -0.00062
O5 -0.00054 0.00083 0.00053
O6 0.00023 -0.00118 0.00255
O7 -0.00084 0.00155 0.00247
O8 -0.00005 0.00052 0.00047
O9 -0.00064 0.00180 0.00391
O10 0.00041 0.00065 -0.00120
O11 0.00144 -0.00022 0.00018
O12 0.00005 -0.00028 0.00101
O13 -0.00035 -0.00028 -0.00012
O14 -0.00382 0.00681 0.00011
O15 0.00067 -0.00182 0.00047
O16 -0.00073 -0.00091 -0.00027
O17 0.00038 0.00004 -0.00436
O18 0.00036 0.00129 0.00264
O19 -0.00142 0.00108 0.00258
O20 -0.00052 -0.00101 -0.00528
O21 0.00510 0.00236 0.00579
O22 0.00001 0.00156 -0.00017
O23 -0.00449 -0.00019 0.00394
O24 -0.00168 0.00115 0.00103
O25 -0.00245 0.00085 0.00040
O26 -0.00007 -0.00068 -0.00035
O27 0.00065 -0.00216 0.00017
O28 0.00159 0.00413 0.00272
O29 0.00113 0.00158 -0.00330
O30 -0.00271 -0.00185 -0.00022
O31 0.01962 -0.10753 -0.08856
O32 0.00046 0.00037 -0.00021
O33 0.00070 -0.00291 -0.00132
O34 -0.00183 0.00241 -0.00236
O35 -0.01354 0.00227 0.01777
O36 -0.00194 -0.02126 -0.03036
Se1 -0.00040 -0.00057 -0.00187
Se2 0.00090 -0.00353 -0.00364
Se3 0.00017 -0.00071 -0.00142
Se4 0.00163 -0.00316 -0.00063
Se5 0.00205 -0.00042 -0.00157
Se6 -0.00114 0.00013 -0.00545
Se7 0.00437 -0.00104 0.00349
Se8 -0.00092 0.00037 0.00177
Se9 -0.00231 0.09402 0.10073
Se10 0.00053 0.00528 0.00249
Se11 0.00067 -0.00014 0.00316
Se12 0.00078 -0.00148 -0.00103
Sr1 -0.00231 -0.00178 -0.00090
Sr2 0.00388 0.00955 -0.00399
Sr3 0.00021 -0.00078 -0.00155
Sr4 0.00142 -0.00514 0.00067
Ba1 0.00014 -0.00038 -0.00060
Ba2 0.00016 0.00057 0.00118
Ba3 -0.00103 0.00472 -0.00086
Ba4 -0.00008 -0.00269 -0.00092
Ba5 0.00123 0.00312 -0.00069
Ba6 -0.00116 -0.00157 0.00017
Pb1 0.00068 0.00151 -0.00026
Pb2 -0.00253 0.00801 0.00224

O31 moved by 0.00213 -0.01485 -0.00002
O1 -0.00083 -0.00141 0.00068
O2 -0.00021 -0.00096 0.00019
O3 -0.00066 0.00226 -0.00220
O4 -0.00017 -0.00003 0.00007
O5 -0.00002 0.00169 0.00157
O6 -0.00027 -0.00144 -0.00144
O7 0.00052 -0.00037 -0.00157
O8 -0.00028 0.00020 0.00127
O9 -0.00064 -0.00018 0.00071
O10 -0.00019 0.00069 0.00026
O11 0.00250 -0.00171 -0.00131
O12 0.00021 -0.00068 0.00003
O13 -0.00173 0.00156 0.00023
O14 0.00304 -0.00570 0.00008
O15 -0.00043 0.00223 -0.00215
O16 0.00067 -0.00152 0.00286
O17 0.00087 -0.00215 -0.00299
O18 -0.00076 -0.00119 -0.00172
O19 0.00048 -0.00066 -0.00169
O20 0.00164 0.00097 0.00455
O21 -0.00484 -0.00250 -0.00257
O22 -0.00051 -0.00113 0.00026
O23 0.00843 -0.00188 -0.00442
O24 0.00161 -0.00066 -0.00029
O25 -0.00079 0.00100 0.00159
O26 -0.00072 0.00055 0.00050
O27 0.00042 0.00267 -0.00050
O28 -0.00233 -0.01216 0.00192
O29 -0.00107 -0.00089 0.00181
O30 0.00278 0.00209 0.00003
O31 -0.01982 0.10485 0.08800
O32 0.00041 -0.00100 0.00010
O33 -0.00098 0.00190 0.00152
O34 0.00008 -0.00126 0.00238
O35 0.01571 -0.00271 -0.02018
O36 0.00266 0.01853 0.03181
Se1 -0.00112 0.00117 0.00176
Se2 -0.00036 -0.00214 0.00201
Se3 0.00156 0.00058 -0.00296
Se4 0.00129 0.00252 -0.00312
Se5 -0.00525 0.00077 0.00087
Se6 -0.00035 -0.00030 0.00242
Se7 -0.00293 0.01068 -0.00206
Se8 0.00183 -0.00254 -0.00093
Se9 0.00210 -0.08942 -0.09967
Se10 -0.00275 -0.00605 -0.00238
Se11 0.00153 -0.00082 -0.00101
Se12 0.00017 0.00119 -0.00175
Sr1 0.00210 0.00117 0.00077
Sr2 -0.00458 -0.00948 0.00483
Sr3 0.00009 -0.00002 0.00232
Sr4 -0.00085 0.00461 0.00094
Ba1 0.00105 0.00261 0.00100
Ba2 -0.00098 -0.00203 -0.00098
Ba3 0.00243 -0.00159 0.00011
Ba4 -0.00106 0.00106 -0.00045
Ba5 -0.00032 -0.00216 0.00179
Ba6 -0.00031 0.00106 -0.00150
Pb1 0.00050 0.00042 0.00102
Pb2 0.00148 -0.01031 -0.00245

O31 moved by -0.00062 -0.00454 0.01428
O1 -0.00069 -0.00001 0.00102
O2 -0.00161 -0.00273 0.00384
O3 -0.00059 0.00481 0.00044
O4 -0.00094 -0.00093 0.00112
O5 -0.00006 0.00130 0.00531
O6 0.00047 0.00002 0.00426
O7 -0.00135 0.00214 0.00329
O8 0.00038 0.00000 0.00209
O9 -0.00041 0.00232 0.00604
O10 -0.00129 -0.00393 0.00585
O11 0.00091 0.00003 0.00054
O12 -0.00033 -0.00122 0.00223
O13 -0.00134 0.00073 0.00415
O14 0.00070 -0.00041 -0.00089
O15 0.00122 0.00133 0.00044
O16 -0.00092 -0.00322 0.00544
O17 0.00078 -0.00446 -0.00548
O18 -0.00104 0.00087 0.00049
O19 -0.00169 0.00180 0.00393
O20 0.00750 -0.00272 0.01495
O21 0.00116 0.00248 0.00048
O22 -0.00022 -0.00015 -0.00016
O23 -0.00654 0.00595 0.00237
O24 0.00020 0.00301 -0.00110
O25 -0.00194 -0.00172 -0.00110
O26 -0.00181 -0.00155 0.00104
O27 0.00015 0.00294 -0.00576
O28 -0.00003 -0.00422 -0.00286
O29 -0.00042 -0.00025 -0.00137
O30 0.00079 0.00169 -0.00410
O31 0.04166 -0.04259 -0.34969
O32 0.00006 -0.00084 -0.00232
O33 0.00156 -0.00136 -0.00301
O34 -0.00007 -0.00070 -0.00021
O35 -0.02577 0.01306 -0.00445
O36 -0.00395 -0.01881 0.04183
Se1 0.00039 -0.00003 -0.00304
Se2 0.00140 -0.00509 -0.00621
Se3 0.00241 0.00169 -0.00694
Se4 0.00074 0.00029 -0.00264
Se5 0.00247 -0.00452 -0.00042
Se6 -0.00078 -0.00239 -0.00259
Se7 0.00000 0.00703 0.00316
Se8 0.00183 0.00025 -0.01015
Se9 0.00183 0.06181 0.28598
Se10 -0.00196 -0.00457 0.00723
Se11 0.00293 0.00332 -0.00038
Se12 0.00004 0.00149 0.00045
Sr1 -0.00288 -0.00304 0.00110
Sr2 -0.00311 -0.00263 0.00573
Sr3 0.00003 -0.00277 -0.00321
Sr4 0.00125 -0.00534 0.00298
Ba1 0.00010 0.00133 -0.00216
Ba2 -0.00540 0.00195 -0.00794
Ba3 0.00110 -0.00667 0.00909
Ba4 -0.00086 0.00167 -0.00190
Ba5 0.00742 0.00236 -0.00514
Ba6 0.00007 0.00013 0.00155
Pb1 0.00089 0.00047 -0.00291
Pb2 -0.01446 0.00061 0.00969

O31 moved by 0.00062 0.00454 -0.01428
O1 -0.00202 -0.00031 0.00041
O2 0.00199 0.00218 -0.00500
O3 -0.00083 0.00173 -0.00257
O4 0.00064 0.00216 -0.00166
O5 -0.00051 0.00124 -0.00322
O6 -0.00052 -0.00267 -0.00320
O7 0.00105 -0.00098 -0.00241
O8 -0.00071 0.00073 -0.00032
O9 -0.00087 -0.00073 -0.00146
O10 0.00152 0.00526 -0.00680
O11 0.00304 -0.00197 -0.00168
O12 0.00059 0.00025 -0.00120
O13 -0.00074 0.00057 -0.00404
O14 -0.00144 0.00137 0.00107
O15 -0.00097 -0.00086 -0.00215
O16 0.00082 0.00084 -0.00288
O17 0.00049 0.00229 -0.00195
O18 0.00062 -0.00079 0.00037
O19 0.00076 -0.00139 -0.00308
O20 -0.00627 0.00257 -0.01549
O21 -0.00100 -0.00267 0.00262
O22 -0.00028 0.00055 0.00025
O23 0.01048 -0.00796 -0.00294
O24 -0.00022 -0.00250 0.00181
O25 -0.00130 0.00356 0.00310
O26 0.00103 0.00146 -0.00088
O27 0.00099 -0.00240 0.00542
O28 -0.00064 -0.00362 0.00756
O29 0.00046 0.00094 -0.00001
O30 -0.00063 -0.00141 0.00393
O31 -0.04314 0.05140 0.37097
O32 0.00081 0.00019 0.00221
O33 -0.00183 0.00037 0.00328
O34 -0.00167 0.00183 0.00031
O35 0.02814 -0.01381 0.00269
O36 0.00470 0.01645 -0.04201
Se1 -0.00192 0.00064 0.00295
Se2 -0.00088 -0.00052 0.00464
Se3 -0.00066 -0.00185 0.00258
Se4 0.00218 -0.00089 -0.00118
Se5 -0.00570 0.00485 -0.00022
Se6 -0.00071 0.00218 -0.00035
Se7 0.00137 0.00262 -0.00160
Se8 -0.00091 -0.00246 0.01099
Se9 -0.00069 -0.06689 -0.30681
Se10 -0.00038 0.00376 -0.00720
Se11 -0.00076 -0.00438 0.00244
Se12 0.00089 -0.00176 -0.00322
Sr1 0.00270 0.00246 -0.00125
Sr2 0.00175 0.00206 -0.00428
Sr3 0.00028 0.00196 0.00401
Sr4 -0.00067 0.00489 -0.00140
Ba1 0.00109 0.00093 0.00260
Ba2 0.00469 -0.00344 0.00818
Ba3 0.00056 0.00885 -0.00973
Ba4 -0.00028 -0.00325 0.00058
Ba5 -0.00663 -0.00139 0.00626
Ba6 -0.00155 -0.00063 -0.00292
Pb1 0.00028 0.00144 0.00369
Pb2 0.01341 -0.00306 -0.00984

O32 moved by 0.01500 0.00002 0.00001
O1 0.00336 -0.00420 -0.00358
O2 -0.00038 0.00004 0.00115
O3 0.00174 0.00182 0.00128
O4 -0.00019 0.00095 0.00096
O5 -0.00069 0.00127 0.00134
O6 0.00261 -0.00090 -0.00099
O7 -0.00169 -0.00063 0.00570
O8 0.00082 -0.00019 -0.00052
O9 -0.00030 0.00057 0.00230
O10 0.00033 0.00088 -0.00065
O11 -0.00004 -0.00074 -0.00138
O12 -0.00036 -0.00110 0.00130
O13 -0.00022 0.00058 0.00008
O14 0.00690 0.00086 -0.00008
O15 -0.00001 0.00023 -0.00123
O16 -0.00093 -0.00064 0.00150
O17 0.00131 0.00003 -0.00140
O18 -0.00003 0.00022 0.00055
O19 -0.00052 0.00028 0.00082
O20 0.00159 -0.00064 -0.00175
O21 -0.00006 -0.00122 0.00172
O22 -0.01049 -0.00420 -0.01238
O23 0.00226 -0.00088 -0.00012
O24 -0.00013 -0.00070 0.00104
O25 -0.00078 -0.02229 -0.04035
O26 -0.00233 0.00035 -0.00006
O27 -0.00018 0.00309 -0.00030
O28 0.00569 -0.00380 0.00354
O29 0.00205 0.00616 0.00267
O30 -0.00113 -0.00045 0.00015
O31 0.00078 0.00008 -0.00126
O32 -0.08227 0.00775 0.03933
O33 -0.00064 0.00060 -0.00023
O34 -0.00008 -0.00009 0.00008
O35 0.00316 -0.00221 -0.00103
O36 0.00099 -0.00132 0.00097
Se1 0.00129 -0.00066 -0.00228
Se2 -0.00130 -0.00076 -0.00130
Se3 0.00286 -0.00060 -0.00349
Se4 -0.00263 0.00116 -0.00133
Se5 -0.00152 0.00049 -0.00089
Se6 -0.00079 -0.00011 -0.00132
Se7 -0.00393 0.00451 -0.00410
Se8 0.00028 -0.00105 0.00126
Se9 -0.00267 0.00170 0.00122
Se10 -0.00028 -0.00183 0.00058
Se11 0.00275 -0.00177 -0.00149
Se12 0.06107 0.01338 0.01783
Sr1 0.01068 0.00425 -0.00334
Sr2 -0.00227 -0.00181 -0.00073
Sr3 -0.00062 -0.00057 0.00005
Sr4 0.00232 0.00011 -0.00125
Ba1 0.00130 0.00198 -0.00034
Ba2 -0.00121 -0.00099 0.00015
Ba3 -0.00063 0.00105 -0.00002
Ba4 -0.00270 -0.00224 0.00038
Ba5 0.00111 0.00105 0.00057
Ba6 0.00509 -0.00217 -0.00030
Pb1 0.00203 0.00106 0.00114
Pb2 -0.00038 0.00425 -0.00021

O32 moved by -0.01500 -0.00002 -0.00001
O1 -0.00604 0.00382 0.00494
O2 0.00081 -0.00059 -0.00238
O3 -0.00319 0.00479 -0.00350
O4 -0.00011 0.00025 -0.00152
O5 0.00012 0.00124 0.00074
O6 -0.00265 -0.00171 0.00204
O7 0.00140 0.00182 -0.00488
O8 -0.00115 0.00090 0.00225
O9 -0.00098 0.00103 0.00225
O10 -0.00009 0.00049 -0.00033
O11 0.00398 -0.00120 0.00021
O12 0.00063 0.00017 -0.00032
O13 -0.00186 0.00071 0.00001
O14 -0.00758 0.00013 0.00033
O15 0.00025 0.00023 -0.00049
O16 0.00090 -0.00183 0.00112
O17 -0.00009 -0.00211 -0.00591
O18 -0.00038 -0.00012 0.00033
O19 -0.00040 0.00013 0.00003
O20 -0.00049 0.00060 0.00098
O21 0.00025 0.00107 0.00146
O22 0.01018 0.00482 0.01225
O23 0.00174 -0.00119 -0.00043
O24 0.00008 0.00119 -0.00031
O25 -0.00272 0.02464 0.04306
O26 0.00156 -0.00046 0.00022
O27 0.00121 -0.00261 -0.00001
O28 -0.00625 -0.00411 0.00123
O29 -0.00200 -0.00554 -0.00413
O30 0.00123 0.00072 -0.00033
O31 -0.00127 -0.00027 -0.00067
O32 0.08401 -0.00867 -0.03652
O33 0.00034 -0.00158 0.00048
O34 -0.00167 0.00120 0.00000
O35 -0.00104 0.00169 -0.00088
O36 -0.00040 -0.00140 0.00064
Se1 -0.00282 0.00124 0.00225
Se2 0.00181 -0.00493 -0.00024
Se3 -0.00116 0.00053 -0.00085
Se4 0.00556 -0.00174 -0.00244
Se5 -0.00170 -0.00016 0.00022
Se6 -0.00071 -0.00012 -0.00165
Se7 0.00535 0.00513 0.00542
Se8 0.00063 -0.00115 -0.00040
Se9 0.00245 0.00176 0.00074
Se10 -0.00196 0.00101 -0.00050
Se11 -0.00058 0.00080 0.00360
Se12 -0.06015 -0.01455 -0.02308
Sr1 -0.01056 -0.00447 0.00276
Sr2 0.00177 0.00188 0.00139
Sr3 0.00092 -0.00023 0.00078
Sr4 -0.00297 -0.00047 0.00250
Ba1 -0.00005 0.00024 0.00083
Ba2 0.00043 -0.00050 0.00010
Ba3 0.00231 0.00096 -0.00071
Ba4 0.00148 0.00062 -0.00170
Ba5 -0.00025 -0.00012 0.00057
Ba6 -0.00660 0.00166 -0.00113
Pb1 -0.00085 0.00088 -0.00034
Pb2 -0.00072 -0.00656 -0.00012

O32 moved by -0.00213 0.01485 0.00002
O1 -0.00701 0.00072 0.00526
O2 0.00056 -0.00022 0.00143
O3 -0.00078 0.00241 -0.00121
O4 0.00021 -0.00114 0.00144
O5 -0.00025 0.00237 0.00277
O6 0.00086 -0.00092 -0.00027
O7 -0.00114 -0.00032 -0.00493
O8 -0.00079 0.00133 0.00295
O9 -0.00096 0.00029 0.00220
O10 0.00001 0.00082 0.00008
O11 0.00278 -0.00200 -0.00080
O12 0.00044 -0.00054 -0.00030
O13 -0.00157 0.00147 0.00096
O14 -0.00253 -0.00139 -0.00083
O15 0.00021 0.00062 -0.00071
O16 -0.00015 -0.00008 0.00267
O17 0.00171 -0.00370 -0.00536
O18 0.00001 -0.00059 0.00003
O19 -0.00047 0.00026 0.00032
O20 -0.00012 0.00100 0.00188
O21 0.00104 0.00184 -0.00084
O22 -0.00273 -0.02134 -0.03075
O23 0.00143 0.00029 -0.00024
O24 -0.00093 0.00218 -0.00208
O25 -0.01783 0.00518 0.02117
O26 -0.00025 0.00132 0.00243
O27 0.00258 0.00891 0.00007
O28 -0.00013 -0.00654 0.00259
O29 0.00525 0.00449 0.00368
O30 -0.00334 0.00659 -0.00026
O31 -0.00058 0.00053 -0.00127
O32 0.02043 -0.11285 -0.09573
O33 -0.00040 0.00054 -0.00069
O34 -0.00239 0.00175 0.00062
O35 -0.00034 0.00054 -0.00159
O36 0.00047 0.00037 0.00040
Se1 -0.00200 0.00194 0.00121
Se2 -0.00032 -0.00231 -0.00068
Se3 0.00148 -0.00073 -0.00534
Se4 0.00447 -0.00101 -0.00306
Se5 -0.00144 -0.00285 0.00072
Se6 -0.00098 0.00040 0.00008
Se7 0.00185 0.01081 0.00351
Se8 0.00080 -0.00206 -0.00173
Se9 0.00062 0.00040 0.00166
Se10 0.00269 -0.00624 0.00291
Se11 0.00084 -0.00093 -0.00334
Se12 -0.00054 0.09766 0.10672
Sr1 0.00380 0.00971 -0.00416
Sr2 -0.00263 -0.00156 -0.00069
Sr3 0.00024 0.00000 -0.00027
Sr4 -0.00359 0.00758 0.00139
Ba1 0.00091 0.00252 0.00108
Ba2 -0.00091 -0.00233 -0.00071
Ba3 0.00046 -0.00074 0.00073
Ba4 0.00050 0.00200 -0.00206
Ba5 0.00096 -0.00152 0.00051
Ba6 -0.00220 0.00278 -0.00082
Pb1 0.00045 0.00075 -0.00239
Pb2 0.00123 -0.00849 -0.00036

O32 moved by 0.00213 -0.01485 -0.00002
O1 0.00437 -0.00103 -0.00390
O2 -0.00012 -0.00033 -0.00264
O3 -0.00063 0.00416 -0.00091
O4 -0.00053 0.00238 -0.00199
O5 -0.00031 0.00015 -0.00070
O6 -0.00090 -0.00172 0.00134
O7 0.00083 0.00148 0.00579
O8 0.00047 -0.00061 -0.00122
O9 -0.00032 0.00132 0.00238
O10 0.00022 0.00053 -0.00105
O11 0.00116 0.00008 -0.00034
O12 -0.00017 -0.00041 0.00132
O13 -0.00051 -0.00018 -0.00087
O14 0.00181 0.00242 0.00103
O15 0.00002 -0.00018 -0.00099
O16 0.00012 -0.00239 -0.00005
O17 -0.00045 0.00158 -0.00201
O18 -0.00044 0.00069 0.00086
O19 -0.00045 0.00015 0.00055
O20 0.00122 -0.00105 -0.00265
O21 -0.00087 -0.00203 0.00406
O22 0.00209 0.02172 0.03098
O23 0.00258 -0.00237 -0.00030
O24 0.00091 -0.00169 0.00285
O25 0.01454 -0.00351 -0.01876
O26 -0.00057 -0.00144 -0.00232
O27 -0.00147 -0.00828 -0.00034
O28 -0.00056 -0.00137 0.00213
O29 -0.00529 -0.00382 -0.00514
O30 0.00345 -0.00645 0.00008
O31 0.00010 -0.00074 -0.00068
O32 -0.01988 0.11466 0.09386
O33 0.00012 -0.00156 0.00089
O34 0.00069 -0.00061 -0.00057
O35 0.00247 -0.00112 -0.00032
O36 0.00012 -0.00312 0.00122
Se1 0.00049 -0.00136 -0.00129
Se2 0.00085 -0.00333 -0.00090
Se3 0.00023 0.00065 0.00099
Se4 -0.00157 0.00038 -0.00071
Se5 -0.00178 0.00321 -0.00142
Se6 -0.00050 -0.00062 -0.00310
Se7 -0.00048 -0.00119 -0.00204
Se8 0.00011 -0.00014 0.00260
Se9 -0.00086 0.00313 0.00031
Se10 -0.00497 0.00544 -0.00277
Se11 0.00137 -0.00008 0.00547
Se12 0.00148 -0.09896 -0.10813
Sr1 -0.00380 -0.01026 0.00383
Sr2 0.00210 0.00165 0.00135
Sr3 0.00006 -0.00081 0.00108
Sr4 0.00411 -0.00811 0.00011
Ba1 0.00031 -0.00029 -0.00061
Ba2 0.00013 0.00085 0.00096
Ba3 0.00122 0.00273 -0.00145
Ba4 -0.00168 -0.00363 0.00076
Ba5 -0.00007 0.00248 0.00065
Ba6 0.00103 -0.00449 -0.00049
Pb1 0.00073 0.00117 0.00319
Pb2 -0.00230 0.00626 0.00001

O32 moved by -0.00062 -0.00454 0.01428
O1 -0.00984 0.00692 0.00430
O2 0.00063 0.00100 0.00274
O3 -0.00140 0.00193 0.00117
O4 0.00091 0.00268 0.00138
O5 -0.00011 0.00303 0.00473
O6 -0.00236 -0.00343 0.00488
O7 0.00526 -0.00344 0.01696
O8 -0.00112 0.00190 0.00373
O9 -0.00032 0.00087 0.00607
O10 -0.00024 0.00006 0.00121
O11 0.00109 -0.00015 0.00371
O12 -0.00141 -0.00526 0.00723
O13 -0.00188 0.00136 0.00127
O14 -0.00130 0.00087 -0.00243
O15 -0.00052 -0.00162 0.00134
O16 -0.00015 0.00040 0.00288
O17 0.00199 -0.00192 -0.00662
O18 -0.00127 -0.00136 0.00141
O19 -0.00038 -0.00025 0.00210
O20 -0.00029 0.00163 0.00234
O21 -0.00047 0.00039 0.00127
O22 -0.00486 -0.01551 0.04289
O23 0.00237 -0.00091 -0.00025
O24 0.00066 -0.00093 0.00008
O25 -0.02669 0.01535 -0.00110
O26 -0.00147 0.00095 0.00021
O27 0.00044 -0.00110 -0.00527
O28 -0.00253 -0.00118 -0.00264
O29 0.00164 0.00365 -0.00229
O30 0.00182 -0.00059 -0.00138
O31 -0.00124 -0.00060 -0.00326
O32 0.03840 -0.05678 -0.38064
O33 -0.00005 -0.00396 -0.00163
O34 -0.00083 0.00311 -0.00144
O35 0.00076 -0.00139 -0.00330
O36 0.00024 -0.00120 0.00030
Se1 0.00113 0.00180 -0.01181
Se2 0.00154 -0.00213 -0.00483
Se3 0.00180 -0.00230 -0.00752
Se4 0.00578 -0.00456 -0.00144
Se5 -0.00220 0.00047 -0.00141
Se6 0.00122 0.00394 -0.00372
Se7 0.00160 0.00083 0.00777
Se8 0.00126 -0.00145 -0.00261
Se9 0.00040 0.00259 0.00306
Se10 -0.00204 0.00221 0.00201
Se11 0.00092 -0.00385 0.00017
Se12 -0.00025 0.07585 0.31611
Sr1 -0.00056 -0.00161 0.00369
Sr2 -0.00263 -0.00252 0.00125
Sr3 0.00025 -0.00079 -0.00219
Sr4 -0.00792 -0.00016 0.00746
Ba1 -0.00417 0.00377 -0.00754
Ba2 -0.00071 -0.00067 -0.00211
Ba3 0.00163 0.00125 0.00202
Ba4 0.00600 0.00085 -0.00642
Ba5 -0.00014 0.00283 -0.00038
Ba6 0.00000 -0.00970 0.00863
Pb1 0.00039 -0.00184 -0.00457
Pb2 0.00118 -0.00932 0.00245

O32 moved by 0.00062 0.00454 -0.01428
O1 0.00720 -0.00730 -0.00286
O2 -0.00018 -0.00151 -0.00392
O3 0.00000 0.00461 -0.00327
O4 -0.00124 -0.00151 -0.00191
O5 -0.00045 -0.00049 -0.00262
O6 0.00237 0.00082 -0.00384
O7 -0.00568 0.00470 -0.01626
O8 0.00081 -0.00118 -0.00197
O9 -0.00094 0.00073 -0.00149
O10 0.00047 0.00131 -0.00217
O11 0.00286 -0.00180 -0.00486
O12 0.00166 0.00432 -0.00621
O13 -0.00021 -0.00006 -0.00116
O14 0.00050 0.00013 0.00261
O15 0.00073 0.00203 -0.00304
O16 0.00013 -0.00282 -0.00025
O17 -0.00075 -0.00023 -0.00083
O18 0.00083 0.00143 -0.00054
O19 -0.00054 0.00064 -0.00126
O20 0.00139 -0.00166 -0.00310
O21 0.00066 -0.00056 0.00186
O22 0.00420 0.01559 -0.04099
O23 0.00164 -0.00115 -0.00031
O24 -0.00070 0.00145 0.00061
O25 0.02323 -0.01336 0.00289
O26 0.00067 -0.00105 -0.00003
O27 0.00061 0.00154 0.00496
O28 0.00179 -0.00676 0.00739
O29 -0.00156 -0.00291 0.00095
O30 -0.00174 0.00090 0.00121
O31 0.00075 0.00040 0.00131
O32 -0.03645 0.04657 0.35721
O33 -0.00024 0.00300 0.00190
O34 -0.00092 -0.00199 0.00154
O35 0.00135 0.00082 0.00137
O36 0.00035 -0.00152 0.00132
Se1 -0.00266 -0.00117 0.01173
Se2 -0.00105 -0.00349 0.00324
Se3 -0.00008 0.00217 0.00312
Se4 -0.00285 0.00396 -0.00238
Se5 -0.00103 -0.00015 0.00076
Se6 -0.00267 -0.00407 0.00078
Se7 -0.00012 0.00885 -0.00622
Se8 -0.00034 -0.00075 0.00346
Se9 -0.00063 0.00092 -0.00111
Se10 -0.00018 -0.00303 -0.00198
Se11 0.00130 0.00289 0.00187
Se12 -0.00029 -0.06695 -0.29610
Sr1 0.00118 0.00168 -0.00458
Sr2 0.00207 0.00259 -0.00056
Sr3 0.00005 0.00000 0.00299
Sr4 0.00842 -0.00024 -0.00598
Ba1 0.00528 -0.00152 0.00797
Ba2 -0.00008 -0.00084 0.00233
Ba3 0.00005 0.00072 -0.00270
Ba4 -0.00706 -0.00249 0.00511
Ba5 0.00102 -0.00192 0.00150
Ba6 -0.00144 0.00898 -0.01007
Pb1 0.00077 0.00378 0.00533
Pb2 -0.00226 0.00697 -0.00276

O33 moved by 0.01500 0.00002 0.00001
O1 -0.00201 -0.00053 0.00059
O2 -0.00158 -0.00025 -0.00143
O3 0.00031 0.00275 -0.00096
O4 0.00058 0.00080 -0.00012
O5 -0.00237 0.00031 0.00432
O6 0.00572 -0.00539 -0.00397
O7 0.00188 0.00618 0.00398
O8 -0.00063 0.00143 0.00075
O9 0.00058 0.00025 0.00111
O10 0.00286 -0.00111 0.00225
O11 0.00002 -0.00034 -0.00067
O12 -0.00022 0.00016 0.00206
O13 0.00183 0.00102 -0.00159
O14 -0.00001 0.00062 0.00025
O15 0.00024 0.00039 -0.00098
O16 -0.00048 -0.00170 0.00206
O17 0.00069 -0.00099 -0.00321
O18 0.00059 0.00001 0.00064
O19 -0.00103 0.00017 0.00082
O20 0.00122 -0.00014 -0.00072
O21 0.00111 -0.00049 0.00057
O22 -0.00043 0.00002 -0.00004
O23 0.00133 -0.00068 0.00139
O24 -0.00077 0.00055 0.00062
O25 -0.00173 0.00122 0.00112
O26 0.00151 -0.00244 0.00025
O27 -0.01059 -0.00510 -0.00755
O28 -0.00043 -0.00504 0.00306
O29 0.00083 0.00037 -0.00128
O30 -0.00269 -0.02071 -0.03972
O31 0.00093 0.00094 0.00121
O32 -0.00004 -0.00065 -0.00008
O33 -0.08165 0.01086 0.02783
O34 -0.00168 0.00197 -0.00011
O35 0.00826 0.00026 -0.00081
O36 0.00506 -0.00061 0.00068
Se1 0.00091 -0.00136 -0.00270
Se2 -0.00439 -0.00137 -0.00038
Se3 0.00260 -0.00065 -0.00415
Se4 0.00171 -0.00133 -0.00188
Se5 0.00063 -0.00031 -0.00152
Se6 -0.00099 -0.00002 -0.00101
Se7 0.00060 0.00522 0.00004
Se8 -0.00113 0.00151 -0.00002
Se9 -0.00402 -0.00052 -0.00286
Se10 0.05870 0.01436 0.02405
Se11 -0.00139 -0.00004 0.00149
Se12 0.00095 0.00014 -0.00126
Sr1 0.00622 -0.00299 0.00062
Sr2 -0.00009 0.00081 -0.00032
Sr3 -0.00059 -0.00069 0.00028
Sr4 -0.00113 -0.00035 0.00140
Ba1 0.00172 0.00132 0.00046
Ba2 0.00860 0.00385 -0.00353
Ba3 -0.00124 -0.00071 -0.00119
Ba4 -0.00128 -0.00104 -0.00127
Ba5 0.00795 -0.00036 0.00043
Ba6 -0.00012 0.00254 -0.00040
Pb1 0.00163 0.00127 0.00030
Pb2 -0.00309 -0.00341 0.00110

O33 moved by -0.01500 -0.00002 -0.00001
O1 -0.00070 0.00022 0.00085
O2 0.00201 -0.00028 0.00021
O3 -0.00174 0.00378 -0.00116
O4 -0.00089 0.00041 -0.00042
O5 0.00182 0.00224 -0.00227
O6 -0.00574 0.00269 0.00498
O7 -0.00217 -0.00508 -0.00313
O8 0.00029 -0.00068 0.00103
O9 -0.00186 0.00133 0.00346
O10 -0.00266 0.00251 -0.00330
O11 0.00395 -0.00161 -0.00046
O12 0.00049 -0.00115 -0.00105
O13 -0.00391 0.00030 0.00166
O14 -0.00075 0.00037 -0.00006
O15 -0.00001 0.00006 -0.00073
O16 0.00046 -0.00072 0.00053
O17 0.00057 -0.00114 -0.00418
O18 -0.00101 0.00006 0.00023
O19 0.00012 0.00023 0.00000
O20 -0.00012 0.00011 -0.00009
O21 -0.00092 0.00032 0.00259
O22 -0.00006 0.00041 0.00012
O23 0.00268 -0.00141 -0.00198
O24 0.00074 -0.00007 0.00010
O25 -0.00149 0.00060 0.00087
O26 -0.00231 0.00238 -0.00008
O27 0.01173 0.00584 0.00690
O28 -0.00027 -0.00288 0.00167
O29 -0.00079 0.00033 -0.00012
O30 0.00260 0.02141 0.04020
O31 -0.00148 -0.00109 -0.00309
O32 0.00093 0.00002 -0.00002
O33 0.08242 -0.01202 -0.02484
O34 -0.00007 -0.00086 0.00021
O35 -0.00607 -0.00083 -0.00105
O36 -0.00444 -0.00212 0.00099
Se1 -0.00246 0.00200 0.00262
Se2 0.00493 -0.00424 -0.00119
Se3 -0.00087 0.00053 -0.00017
Se4 0.00121 0.00072 -0.00194
Se5 -0.00388 0.00067 0.00089
Se6 -0.00048 -0.00017 -0.00195
Se7 0.00079 0.00444 0.00145
Se8 0.00204 -0.00376 0.00092
Se9 0.00386 0.00398 0.00468
Se10 -0.06101 -0.01604 -0.02618
Se11 0.00360 -0.00098 0.00060
Se12 -0.00007 -0.00046 -0.00151
Sr1 -0.00644 0.00238 -0.00082
Sr2 -0.00040 -0.00079 0.00106
Sr3 0.00090 -0.00011 0.00054
Sr4 0.00170 -0.00007 0.00017
Ba1 -0.00054 0.00094 -0.00001
Ba2 -0.00918 -0.00507 0.00343
Ba3 0.00297 0.00272 0.00048
Ba4 0.00015 -0.00056 -0.00005
Ba5 -0.00829 0.00149 0.00031
Ba6 -0.00138 -0.00302 -0.00098
Pb1 -0.00048 0.00064 0.00048
Pb2 0.00193 0.00104 -0.00141

O33 moved by -0.00213 0.01485 0.00002
O1 -0.00465 0.00605 0.00093
O2 0.00054 -0.00120 -0.00106
O3 -0.00177 0.00468 -0.00110
O4 0.00000 0.00238 -0.00063
O5 -0.00088 0.00094 -0.00181
O6 -0.00780 -0.00047 0.00577
O7 0.00531 0.00476 0.00516
O8 -0.00061 0.00137 0.00061
O9 -0.00156 0.00202 0.00458
O10 0.00045 -0.00009 -0.00089
O11 0.00171 0.00118 0.00169
O12 0.00064 -0.00206 0.00229
O13 -0.00016 0.00136 -0.00078
O14 -0.00111 0.00178 -0.00005
O15 0.00013 0.00046 -0.00019
O16 0.00036 -0.00139 0.00073
O17 0.00066 -0.00104 -0.00427
O18 -0.00064 0.00079 0.00150
O19 -0.00050 0.00125 0.00230
O20 -0.00016 -0.00074 0.00023
O21 -0.00032 0.00065 0.00367
O22 -0.00022 0.00055 -0.00015
O23 0.00206 -0.00092 0.00170
O24 -0.00015 0.00140 0.00161
O25 -0.00094 -0.00036 0.00030
O26 -0.00145 0.00074 -0.00049
O27 -0.00293 -0.02314 -0.03294
O28 -0.00149 -0.00199 -0.00037
O29 -0.00007 0.00114 -0.00105
O30 -0.01672 0.00198 0.01795
O31 0.00041 -0.00253 -0.00287
O32 0.00157 0.00093 -0.00321
O33 0.02286 -0.11799 -0.10034
O34 0.00054 0.00720 -0.00084
O35 -0.00130 -0.00213 -0.00233
O36 0.00020 -0.00413 0.00105
Se1 -0.00059 -0.00045 -0.00468
Se2 0.00408 -0.00420 -0.00177
Se3 0.00020 0.00109 -0.00115
Se4 0.00466 -0.00568 0.00042
Se5 -0.00089 -0.00068 -0.00358
Se6 -0.00039 -0.00093 -0.00351
Se7 0.00109 0.00215 0.00225
Se8 -0.00034 -0.00112 0.00028
Se9 0.00097 0.00797 0.00405
Se10 -0.00040 0.10585 0.11675
Se11 0.00178 -0.00183 0.00163
Se12 -0.00012 0.00056 0.00117
Sr1 -0.00110 0.00359 0.00035
Sr2 0.00028 0.00136 0.00123
Sr3 -0.00031 -0.00202 -0.00059
Sr4 -0.00025 -0.00177 0.00200
Ba1 0.00066 0.00068 -0.00218
Ba2 0.00397 0.00924 -0.00464
Ba3 -0.00164 -0.00106 -0.00104
Ba4 -0.00054 -0.00014 -0.00132
Ba5 -0.00612 0.00800 0.00055
Ba6 0.00041 -0.00551 -0.00068
Pb1 0.00116 -0.00152 -0.00025
Pb2 0.00145 0.00297 -0.00201

O33 moved by 0.00213 -0.01485 -0.00002
O1 0.00198 -0.00650 0.00049
O2 -0.00011 0.00068 -0.00014
O3 0.00038 0.00188 -0.00104
O4 -0.00031 -0.00119 0.00009
O5 0.00032 0.00159 0.00392
O6 0.00786 -0.00217 -0.00476
O7 -0.00570 -0.00362 -0.00433
O8 0.00029 -0.00066 0.00112
O9 0.00029 -0.00043 -0.00002
O10 -0.00021 0.00145 -0.00006
O11 0.00221 -0.00314 -0.00287
O12 -0.00040 0.00111 -0.00128
O13 -0.00193 -0.00007 0.00089
O14 0.00037 -0.00079 0.00025
O15 0.00009 -0.00002 -0.00153
O16 -0.00038 -0.00104 0.00188
O17 0.00060 -0.00109 -0.00310
O18 0.00022 -0.00072 -0.00063
O19 -0.00042 -0.00086 -0.00147
O20 0.00126 0.00072 -0.00099
O21 0.00051 -0.00082 -0.00052
O22 -0.00027 -0.00014 0.00025
O23 0.00196 -0.00116 -0.00226
O24 0.00012 -0.00091 -0.00090
O25 -0.00231 0.00219 0.00170
O26 0.00067 -0.00086 0.00066
O27 0.00385 0.02359 0.03272
O28 0.00083 -0.00593 0.00514
O29 0.00012 -0.00047 -0.00038
O30 0.01678 -0.00183 -0.01774
O31 -0.00091 0.00233 0.00093
O32 -0.00072 -0.00158 0.00317
O33 -0.02353 0.11975 0.09828
O34 -0.00225 -0.00602 0.00095
O35 0.00344 0.00159 0.00040
O36 0.00039 0.00141 0.00056
Se1 -0.00091 0.00106 0.00462
Se2 -0.00359 -0.00145 0.00020
Se3 0.00154 -0.00121 -0.00323
Se4 -0.00179 0.00510 -0.00418
Se5 -0.00234 0.00103 0.00294
Se6 -0.00109 0.00075 0.00055
Se7 0.00030 0.00754 -0.00080
Se8 0.00126 -0.00108 0.00057
Se9 -0.00121 -0.00450 -0.00209
Se10 -0.00182 -0.10749 -0.11462
Se11 0.00040 0.00085 0.00047
Se12 0.00104 -0.00086 -0.00399
Sr1 0.00128 -0.00577 -0.00048
Sr2 -0.00080 -0.00133 -0.00053
Sr3 0.00060 0.00124 0.00141
Sr4 0.00083 0.00132 -0.00043
Ba1 0.00053 0.00157 0.00264
Ba2 -0.00459 -0.01070 0.00467
Ba3 0.00335 0.00309 0.00035
Ba4 -0.00059 -0.00148 -0.00002
Ba5 0.00692 -0.00717 0.00049
Ba6 -0.00189 0.00507 -0.00070
Pb1 0.00002 0.00347 0.00105
Pb2 -0.00256 -0.00533 0.00173

O33 moved by -0.00062 -0.00454 0.01428
O1 -0.00003 -0.00083 -0.00026
O2 0.00082 -0.00042 0.00394
O3 -0.00100 0.00572 -0.00288
O4 -0.00034 0.00063 -0.00059
O5 0.00307 -0.00114 0.01165
O6 -0.00922 0.00536 0.00371
O7 0.00125 0.00355 -0.00127
O8 0.00051 -0.00241 -0.00044
O9 -0.00177 0.00262 0.00550
O10 -0.00172 -0.00096 0.00302
O11 0.00106 0.00006 -0.00040
O12 0.00157 0.00181 0.00268
O13 -0.00365 -0.00150 0.00484
O14 0.00019 0.00048 0.00017
O15 -0.00021 -0.00065 0.00106
O16 -0.00134 -0.00541 0.00774
O17 0.00104 -0.00163 -0.00244
O18 -0.00092 0.00067 0.00182
O19 -0.00049 0.00151 0.00440
O20 -0.00018 -0.00035 0.00494
O21 -0.00067 0.00140 0.00447
O22 -0.00131 -0.00218 0.00166
O23 0.00216 0.00059 0.00300
O24 -0.00002 0.00152 0.00198
O25 -0.00287 -0.00054 0.00165
O26 -0.00079 -0.00145 -0.00133
O27 0.00107 -0.01334 0.04747
O28 0.00068 -0.00560 0.00179
O29 -0.00056 -0.00030 -0.00326
O30 -0.02465 0.01230 -0.00120
O31 0.00137 -0.00054 -0.00401
O32 -0.00021 -0.00149 -0.00114
O33 0.02548 -0.06154 -0.35681
O34 -0.00043 -0.00053 -0.00418
O35 0.00092 0.00017 -0.00336
O36 0.00000 0.00160 -0.00451
Se1 -0.00109 -0.00321 -0.00078
Se2 0.00487 -0.00692 -0.00048
Se3 0.00107 0.00239 -0.01261
Se4 0.00034 0.00125 -0.00008
Se5 -0.00051 -0.00221 -0.00564
Se6 0.00005 -0.00030 -0.00478
Se7 0.00004 0.00585 -0.00014
Se8 0.00240 -0.00002 -0.00491
Se9 -0.00027 -0.00251 0.00794
Se10 0.00396 0.07433 0.29137
Se11 0.00154 0.00056 0.00319
Se12 0.00296 0.00535 -0.00308
Sr1 0.00061 -0.00944 0.01002
Sr2 -0.00552 0.00224 -0.00797
Sr3 -0.00024 -0.00045 -0.00188
Sr4 0.00098 0.00014 0.00352
Ba1 0.00049 -0.00086 -0.00411
Ba2 -0.00132 -0.00189 0.00296
Ba3 -0.00158 -0.00150 0.00082
Ba4 -0.00035 -0.00090 -0.00373
Ba5 -0.00447 0.00084 0.00718
Ba6 -0.00002 -0.00469 0.00176
Pb1 0.00045 0.00293 -0.00139
Pb2 0.00677 0.00182 -0.00659

O33 moved by 0.00062 0.00454 -0.01428
O1 -0.00270 0.00055 0.00170
O2 -0.00038 -0.00012 -0.00515
O3 -0.00042 0.00083 0.00077
O4 0.00003 0.00059 0.00006
O5 -0.00370 0.00372 -0.00964
O6 0.00924 -0.00806 -0.00261
O7 -0.00151 -0.00234 0.00223
O8 -0.00085 0.00318 0.00223
O9 0.00050 -0.00102 -0.00091
O10 0.00199 0.00229 -0.00397
O11 0.00288 -0.00199 -0.00072
O12 -0.00134 -0.00282 -0.00165
O13 0.00161 0.00282 -0.00477
O14 -0.00095 0.00052 0.00001
O15 0.00044 0.00110 -0.00277
O16 0.00129 0.00299 -0.00513
O17 0.00023 -0.00052 -0.00497
O18 0.00049 -0.00059 -0.00094
O19 -0.00043 -0.00110 -0.00354
O20 0.00129 0.00032 -0.00572
O21 0.00086 -0.00157 -0.00130
O22 0.00080 0.00256 -0.00157
O23 0.00185 -0.00264 -0.00355
O24 -0.00001 -0.00101 -0.00126
O25 -0.00038 0.00236 0.00033
O26 0.00000 0.00133 0.00150
O27 -0.00003 0.01360 -0.04585
O28 -0.00136 -0.00229 0.00289
O29 0.00061 0.00100 0.00184
O30 0.02458 -0.01186 0.00090
O31 -0.00189 0.00032 0.00200
O32 0.00109 0.00084 0.00098
O33 -0.02521 0.05113 0.33538
O34 -0.00132 0.00164 0.00428
O35 0.00113 -0.00074 0.00140
O36 0.00054 -0.00436 0.00615
Se1 -0.00041 0.00385 0.00064
Se2 -0.00434 0.00128 -0.00114
Se3 0.00066 -0.00248 0.00827
Se4 0.00261 -0.00187 -0.00376
Se5 -0.00271 0.00251 0.00497
Se6 -0.00152 0.00011 0.00181
Se7 0.00135 0.00381 0.00165
Se8 -0.00151 -0.00217 0.00577
Se9 0.00013 0.00605 -0.00591
Se10 -0.00721 -0.06608 -0.27076
Se11 0.00064 -0.00156 -0.00110
Se12 -0.00200 -0.00557 0.00036
Sr1 -0.00076 0.00867 -0.01026
Sr2 0.00491 -0.00220 0.00863
Sr3 0.00053 -0.00037 0.00268
Sr4 -0.00040 -0.00061 -0.00192
Ba1 0.00069 0.00314 0.00454
Ba2 0.00106 0.00090 -0.00326
Ba3 0.00327 0.00352 -0.00150
Ba4 -0.00077 -0.00070 0.00239
Ba5 0.00533 0.00014 -0.00612
Ba6 -0.00147 0.00420 -0.00311
Pb1 0.00073 -0.00105 0.00214
Pb2 -0.00779 -0.00420 0.00633

O34 moved by 0.01500 0.00002 0.00001
O1 -0.01556 -0.03851 0.01282
O2 -0.00083 -0.00025 -0.00128
O3 -0.00065 0.00788 -0.00363
O4 0.00128 0.00117 -0.00057
O5 -0.00063 0.00172 0.00265
O6 -0.00138 -0.00145 0.00057
O7 0.00054 0.00086 0.00049
O8 -0.01089 -0.00351 -0.00524
O9 -0.00080 0.00068 0.00112
O10 0.00060 0.00087 -0.00075
O11 0.00304 -0.00145 0.00010
O12 0.00048 -0.00043 0.00062
O13 -0.00051 0.00041 -0.00056
O14 -0.00189 0.00191 0.00149
O15 0.00058 0.00007 -0.00102
O16 -0.00015 -0.00134 0.00136
O17 -0.00013 -0.00129 -0.00370
O18 0.00157 0.00045 0.00190
O19 -0.00104 0.00036 -0.00101
O20 0.00094 0.00000 -0.00113
O21 0.00292 0.00066 0.00000
O22 0.00023 -0.00081 -0.00117
O23 0.00025 -0.00115 -0.00010
O24 -0.00115 0.00168 -0.00248
O25 -0.00057 0.00072 0.00109
O26 0.00607 -0.00096 0.00188
O27 0.00034 0.00175 -0.00097
O28 -0.00178 -0.00390 0.00291
O29 0.00480 0.00093 -0.00065
O30 0.00014 0.00412 -0.00197
O31 -0.00012 -0.00106 -0.00044
O32 0.00124 -0.00175 -0.00043
O33 -0.00095 0.00079 0.00093
O34 -0.07128 -0.03418 0.01558
O35 0.00214 -0.00063 -0.00051
O36 0.00142 -0.00480 0.00122
Se1 -0.00186 0.00020 0.00002
Se2 0.00141 -0.00344 0.00084
Se3 0.00181 -0.00016 -0.00263
Se4 0.07941 0.07306 -0.02669
Se5 -0.00069 -0.00175 0.00158
Se6 -0.00232 0.00058 -0.00065
Se7 0.00460 0.00501 -0.00044
Se8 -0.00025 -0.00084 0.00118
Se9 0.00019 0.00405 -0.00042
Se10 0.00150 -0.00440 0.00126
Se11 -0.00395 -0.00025 0.00198
Se12 -0.00024 0.00086 -0.00068
Sr1 0.00101 0.00100 -0.00036
Sr2 0.00045 0.00018 0.00072
Sr3 -0.00042 -0.00061 0.00183
Sr4 -0.00255 -0.00198 -0.00057
Ba1 0.00120 0.00126 0.00100
Ba2 0.00498 -0.00010 -0.00064
Ba3 0.00898 -0.00017 0.00438
Ba4 -0.00122 -0.00130 -0.00054
Ba5 -0.00230 -0.00113 -0.00063
Ba6 -0.00625 0.00043 0.00252
Pb1 0.00050 0.00154 -0.00260
Pb2 -0.00226 -0.00164 0.00042

O34 moved by -0.01500 -0.00002 -0.00001
O1 0.01273 0.03859 -0.01154
O2 0.00127 -0.00028 0.00010
O3 -0.00077 -0.00140 0.00153
O4 -0.00161 0.00011 0.00000
O5 0.00009 0.00083 -0.00054
O6 0.00136 -0.00119 0.00050
O7 -0.00085 0.00030 0.00037
O8 0.01053 0.00420 0.00735
O9 -0.00048 0.00093 0.00349
O10 -0.00038 0.00048 -0.00021
O11 0.00093 -0.00051 -0.00122
O12 -0.00022 -0.00055 0.00041
O13 -0.00160 0.00090 0.00067
O14 0.00113 -0.00090 -0.00131
O15 -0.00035 0.00034 -0.00064
O16 0.00013 -0.00111 0.00129
O17 0.00139 -0.00085 -0.00368
O18 -0.00200 -0.00036 -0.00098
O19 0.00013 0.00005 0.00193
O20 0.00015 -0.00003 0.00039
O21 -0.00275 -0.00084 0.00323
O22 -0.00073 0.00125 0.00129
O23 0.00374 -0.00093 -0.00042
O24 0.00112 -0.00119 0.00324
O25 -0.00268 0.00109 0.00091
O26 -0.00686 0.00088 -0.00176
O27 0.00070 -0.00129 0.00064
O28 0.00109 -0.00402 0.00180
O29 -0.00472 -0.00021 -0.00084
O30 -0.00005 -0.00389 0.00180
O31 -0.00037 0.00084 -0.00152
O32 -0.00036 0.00113 0.00031
O33 0.00067 -0.00181 -0.00075
O34 0.07093 0.03637 -0.01689
O35 -0.00002 0.00006 -0.00143
O36 -0.00084 0.00204 0.00039
Se1 0.00031 0.00043 -0.00010
Se2 -0.00090 -0.00217 -0.00247
Se3 -0.00008 0.00006 -0.00177
Se4 -0.07764 -0.07500 0.02346
Se5 -0.00251 0.00209 -0.00231
Se6 0.00086 -0.00075 -0.00240
Se7 -0.00321 0.00465 0.00193
Se8 0.00118 -0.00138 -0.00034
Se9 -0.00042 -0.00053 0.00240
Se10 -0.00369 0.00364 -0.00111
Se11 0.00617 -0.00084 0.00021
Se12 0.00117 -0.00114 -0.00210
Sr1 -0.00122 -0.00150 0.00027
Sr2 -0.00101 -0.00012 -0.00008
Sr3 0.00077 -0.00016 -0.00109
Sr4 0.00317 0.00154 0.00219
Ba1 -0.00003 0.00099 -0.00059
Ba2 -0.00575 -0.00148 0.00085
Ba3 -0.00704 0.00205 -0.00470
Ba4 0.00010 -0.00031 -0.00082
Ba5 0.00318 0.00210 0.00180
Ba6 0.00436 -0.00085 -0.00369
Pb1 0.00056 0.00035 0.00333
Pb2 0.00120 -0.00069 -0.00077

O34 moved by -0.00213 0.01485 0.00002
O1 -0.02904 0.02627 -0.01269
O2 0.00158 0.00041 0.00122
O3 0.00116 0.01401 -0.00619
O4 0.00099 -0.00276 0.00028
O5 0.00076 -0.00079 0.00288
O6 -0.00324 0.00239 0.00040
O7 -0.00022 0.00229 0.00115
O8 -0.00414 -0.02011 -0.02334
O9 -0.00085 0.00123 0.00036
O10 -0.00114 0.00069 0.00044
O11 -0.00109 0.00143 -0.00265
O12 0.00007 0.00156 0.00011
O13 -0.00077 -0.00154 0.00019
O14 0.00083 -0.00090 0.00205
O15 -0.00094 0.00173 -0.00396
O16 -0.00001 -0.00197 0.00030
O17 0.00103 0.00024 -0.00182
O18 -0.00116 -0.00032 -0.00277
O19 -0.00063 0.00022 -0.00488
O20 0.00094 0.00031 -0.00162
O21 -0.00220 -0.00090 -0.00049
O22 -0.00019 0.00062 0.00025
O23 0.00335 -0.00129 -0.00308
O24 0.00158 -0.00029 -0.00267
O25 -0.00215 0.00248 0.00156
O26 -0.00097 -0.00284 0.00081
O27 0.00336 0.00893 -0.00246
O28 -0.00010 -0.00155 0.00444
O29 0.00010 -0.00241 0.00157
O30 0.00511 0.00168 -0.00147
O31 -0.00122 0.00174 -0.00186
O32 -0.00032 0.00095 0.00298
O33 0.00135 0.00608 0.00109
O34 -0.02748 -0.33462 0.15087
O35 -0.00094 0.00262 -0.00108
O36 -0.00322 0.00461 0.00023
Se1 0.00146 -0.00231 0.00008
Se2 0.00372 -0.00758 0.00279
Se3 0.00022 0.00044 -0.00255
Se4 0.05949 0.30841 -0.11085
Se5 -0.00330 0.00071 0.00550
Se6 -0.00041 -0.00154 0.00169
Se7 -0.00059 0.00477 -0.00265
Se8 0.00085 0.00064 0.00055
Se9 0.00131 -0.00532 0.00290
Se10 -0.00734 -0.00816 0.00134
Se11 0.00116 0.00568 -0.00134
Se12 0.00057 -0.00244 -0.00336
Sr1 0.00238 -0.01161 -0.00271
Sr2 0.00058 -0.00172 0.00191
Sr3 -0.00294 -0.00161 0.00584
Sr4 -0.00366 -0.00386 -0.00217
Ba1 0.00103 0.00029 0.00119
Ba2 0.00158 -0.00042 -0.01073
Ba3 0.00474 0.00640 0.00475
Ba4 -0.00130 -0.00126 -0.00058
Ba5 -0.00209 -0.00126 -0.00270
Ba6 -0.00424 0.01001 -0.00212
Pb1 0.00808 0.00446 0.01020
Pb2 -0.00148 -0.00295 0.00284

O34 moved by 0.00213 -0.01485 -0.00002
O1 0.02578 -0.02563 0.01362
O2 -0.00116 -0.00095 -0.00243
O3 -0.00254 -0.00741 0.00405
O4 -0.00129 0.00392 -0.00081
O5 -0.00133 0.00332 -0.00077
O6 0.00320 -0.00503 0.00067
O7 -0.00009 -0.00113 -0.00028
O8 0.00373 0.02031 0.02493
O9 -0.00042 0.00037 0.00420
O10 0.00138 0.00068 -0.00141
O11 0.00502 -0.00335 0.00147
O12 0.00019 -0.00251 0.00091
O13 -0.00130 0.00285 -0.00009
O14 -0.00158 0.00184 -0.00191
O15 0.00116 -0.00127 0.00224
O16 -0.00002 -0.00047 0.00233
O17 0.00023 -0.00240 -0.00560
O18 0.00073 0.00040 0.00364
O19 -0.00028 0.00020 0.00571
O20 0.00016 -0.00035 0.00086
O21 0.00237 0.00075 0.00362
O22 -0.00031 -0.00025 -0.00017
O23 0.00066 -0.00075 0.00253
O24 -0.00159 0.00084 0.00332
O25 -0.00109 -0.00068 0.00044
O26 0.00018 0.00274 -0.00063
O27 -0.00235 -0.00853 0.00216
O28 -0.00058 -0.00641 0.00031
O29 -0.00007 0.00308 -0.00294
O30 -0.00509 -0.00141 0.00131
O31 0.00072 -0.00193 -0.00007
O32 0.00119 -0.00163 -0.00307
O33 -0.00166 -0.00717 -0.00085
O34 0.02175 0.31385 -0.13694
O35 0.00306 -0.00320 -0.00085
O36 0.00387 -0.00738 0.00140
Se1 -0.00297 0.00292 -0.00016
Se2 -0.00321 0.00196 -0.00437
Se3 0.00153 -0.00053 -0.00183
Se4 -0.05190 -0.28722 0.09398
Se5 0.00008 -0.00045 -0.00614
Se6 -0.00106 0.00134 -0.00464
Se7 0.00194 0.00502 0.00417
Se8 0.00006 -0.00286 0.00029
Se9 -0.00154 0.00885 -0.00097
Se10 0.00518 0.00739 -0.00130
Se11 0.00102 -0.00663 0.00337
Se12 0.00036 0.00222 0.00057
Sr1 -0.00257 0.01102 0.00257
Sr2 -0.00114 0.00178 -0.00125
Sr3 0.00324 0.00081 -0.00502
Sr4 0.00423 0.00344 0.00371
Ba1 0.00014 0.00197 -0.00073
Ba2 -0.00229 -0.00128 0.01080
Ba3 -0.00297 -0.00450 -0.00535
Ba4 0.00018 -0.00033 -0.00073
Ba5 0.00298 0.00217 0.00384
Ba6 0.00257 -0.01053 0.00084
Pb1 -0.00689 -0.00249 -0.00939
Pb2 0.00043 0.00059 -0.00318

O34 moved by -0.00062 -0.00454 0.01428
O1 0.01962 -0.01571 -0.00093
O2 0.00021 0.00002 0.00067
O3 -0.00218 -0.00268 0.00076
O4 -0.00131 0.00199 -0.00195
O5 0.00073 0.00348 0.00305
O6 0.00101 -0.00128 0.00051
O7 -0.00003 -0.00034 -0.00041
O8 -0.00849 -0.02400 0.03963
O9 -0.00062 0.00043 0.00436
O10 -0.00070 0.00086 -0.00004
O11 0.00393 -0.00314 0.00074
O12 0.00026 -0.00154 0.00113
O13 -0.00308 0.00197 0.00177
O14 -0.00101 0.00430 -0.00069
O15 0.00086 -0.00263 0.00339
O16 -0.00004 -0.00210 0.00357
O17 0.00088 -0.00011 -0.00225
O18 0.00086 0.00041 0.00516
O19 0.00012 -0.00045 0.00906
O20 0.00006 0.00037 0.00243
O21 0.00336 -0.00022 0.00592
O22 -0.00050 0.00096 0.00075
O23 0.00105 -0.00211 0.00341
O24 -0.00307 -0.00287 0.00825
O25 -0.00163 0.00032 0.00090
O26 -0.00045 0.00090 -0.00234
O27 -0.00185 -0.00636 0.00088
O28 0.00008 -0.00307 -0.00036
O29 -0.00059 0.00135 -0.00669
O30 -0.00320 -0.00278 -0.00012
O31 0.00080 -0.00277 -0.00168
O32 0.00064 -0.00002 -0.00226
O33 -0.00069 -0.00351 -0.00481
O34 0.02657 0.23519 -0.18300
O35 0.00224 -0.00151 -0.00151
O36 0.00168 -0.00339 -0.00182
Se1 -0.00235 0.00226 -0.00019
Se2 -0.00040 -0.00054 -0.00327
Se3 0.00120 -0.00003 -0.00474
Se4 -0.04091 -0.18590 0.12576
Se5 0.00018 0.00376 -0.00955
Se6 -0.00112 0.00190 -0.00711
Se7 0.00115 0.00013 0.00240
Se8 0.00183 -0.00232 -0.00168
Se9 -0.00160 0.00459 0.00244
Se10 0.00291 0.00636 0.00440
Se11 0.00199 -0.00155 0.00761
Se12 0.00100 0.00021 -0.00057
Sr1 -0.00156 0.00645 0.00294
Sr2 -0.00070 0.00096 -0.00246
Sr3 0.00474 0.00301 -0.00676
Sr4 0.00227 0.00119 0.00397
Ba1 0.00049 0.00082 -0.00256
Ba2 -0.00092 -0.00611 0.00713
Ba3 -0.00032 -0.00121 0.00339
Ba4 -0.00066 -0.00158 -0.00274
Ba5 0.00133 0.00046 0.00384
Ba6 0.00501 -0.00561 0.00427
Pb1 -0.00920 0.00178 -0.00888
Pb2 0.00012 0.00095 -0.00312

O34 moved by 0.00062 0.00454 -0.01428
O1 -0.02238 0.01558 0.00254
O2 0.00023 -0.00055 -0.00184
O3 0.00076 0.00918 -0.00284
O4 0.00098 -0.00081 0.00143
O5 -0.00128 -0.00094 -0.00091
O6 -0.00103 -0.00135 0.00057
O7 -0.00027 0.00150 0.00128
O8 0.00860 0.02592 -0.03927
O9 -0.00065 0.00119 0.00026
O10 0.00092 0.00049 -0.00090
O11 0.00003 0.00119 -0.00187
O12 0.00000 0.00058 -0.00009
O13 0.00101 -0.00069 -0.00165
O14 0.00026 -0.00328 0.00087
O15 -0.00063 0.00305 -0.00507
O16 0.00001 -0.00037 -0.00091
O17 0.00039 -0.00202 -0.00513
O18 -0.00127 -0.00031 -0.00424
O19 -0.00106 0.00086 -0.00818
O20 0.00104 -0.00040 -0.00317
O21 -0.00311 0.00006 -0.00273
O22 0.00000 -0.00056 -0.00066
O23 0.00296 0.00003 -0.00394
O24 0.00299 0.00336 -0.00743
O25 -0.00161 0.00149 0.00109
O26 -0.00036 -0.00101 0.00250
O27 0.00287 0.00678 -0.00121
O28 -0.00076 -0.00485 0.00506
O29 0.00057 -0.00066 0.00522
O30 0.00324 0.00302 -0.00009
O31 -0.00129 0.00253 -0.00030
O32 0.00023 -0.00064 0.00213
O33 0.00039 0.00252 0.00496
O34 -0.03137 -0.25045 0.18965
O35 -0.00013 0.00095 -0.00044
O36 -0.00109 0.00070 0.00340
Se1 0.00082 -0.00164 0.00009
Se2 0.00091 -0.00509 0.00163
Se3 0.00054 -0.00005 0.00032
Se4 0.04607 0.20061 -0.13545
Se5 -0.00339 -0.00339 0.00883
Se6 -0.00037 -0.00208 0.00409
Se7 0.00024 0.00951 -0.00090
Se8 -0.00092 0.00013 0.00249
Se9 0.00135 -0.00110 -0.00042
Se10 -0.00510 -0.00711 -0.00421
Se11 0.00025 0.00058 -0.00553
Se12 -0.00007 -0.00046 -0.00220
Sr1 0.00137 -0.00697 -0.00304
Sr2 0.00014 -0.00089 0.00311
Sr3 -0.00448 -0.00383 0.00755
Sr4 -0.00167 -0.00161 -0.00235
Ba1 0.00069 0.00141 0.00297
Ba2 0.00021 0.00446 -0.00711
Ba3 0.00244 0.00307 -0.00354
Ba4 -0.00047 -0.00004 0.00138
Ba5 -0.00046 0.00046 -0.00269
Ba6 -0.00654 0.00507 -0.00550
Pb1 0.01043 0.00016 0.00956
Pb2 -0.00118 -0.00328 0.00280

O35 moved by 0.01500 0.00002 0.00001
O1 -0.00039 -0.00042 0.00118
O2 0.00264 -0.00074 -0.00020
O3 -0.00229 0.00453 -0.00099
O4 -0.00127 -0.00207 -0.00016
O5 0.00230 0.00235 -0.00006
O6 -0.00113 0.00033 0.00380
O7 0.00456 -0.00452 -0.00994
O8 0.00032 -0.00009 0.00145
O9 -0.00120 0.00112 0.00327
O10 -0.00164 0.00093 -0.00027
O11 0.00531 -0.00257 -0.00169
O12 0.00058 -0.00002 -0.00127
O13 -0.00247 0.00104 0.00022
O14 -0.00282 -0.00040 0.00024
O15 -0.00083 0.00204 0.00011
O16 0.00295 -0.00277 0.00336
O17 0.00064 -0.00101 -0.00545
O18 -0.00156 -0.00026 -0.00056
O19 0.00046 -0.00011 -0.00056
O20 -0.00342 -0.00125 0.00098
O21 -0.00210 0.00155 -0.00012
O22 0.00082 -0.00223 0.00089
O23 0.00550 -0.00224 -0.00186
O24 0.00120 0.00041 0.00004
O25 0.00510 -0.00374 0.00800
O26 -0.00226 0.00073 0.00055
O27 0.00538 0.00024 0.00004
O28 0.00142 0.00256 -0.00014
O29 -0.00063 -0.00305 -0.00043
O30 0.01098 0.00391 0.00200
O31 -0.00271 -0.01504 -0.03386
O32 0.00253 -0.00145 -0.00063
O33 0.00698 -0.00186 -0.00015
O34 0.00021 -0.00128 0.00072
O35 -0.34583 0.12929 0.01866
O36 -0.01360 -0.03087 0.01264
Se1 -0.00179 0.00193 0.00558
Se2 0.00425 -0.00444 -0.00138
Se3 -0.00030 0.00219 -0.00261
Se4 0.00118 0.00135 -0.00290
Se5 -0.00471 0.00040 0.00024
Se6 0.00020 -0.00123 -0.00058
Se7 0.00204 0.00280 0.00365
Se8 0.00177 -0.00197 -0.00108
Se9 0.33896 -0.08218 0.00962
Se10 -0.01261 0.00334 0.00184
Se11 0.00380 0.00330 0.00022
Se12 -0.00556 0.00281 -0.00139
Sr1 -0.00713 -0.00448 -0.00235
Sr2 -0.00443 -0.00367 0.00593
Sr3 0.00094 -0.00007 0.00073
Sr4 0.00506 0.00705 0.00123
Ba1 -0.00114 0.00118 0.00013
Ba2 -0.00442 0.00106 -0.00596
Ba3 -0.00022 0.00879 0.00285
Ba4 0.00147 0.00011 -0.00078
Ba5 0.00289 -0.00490 0.00281
Ba6 -0.00121 0.00008 -0.00026
Pb1 -0.00024 0.00117 -0.00043
Pb2 0.00752 -0.00767 -0.01490

O35 moved by -0.01500 -0.00002 -0.00001
O1 -0.00231 0.00010 0.00025
O2 -0.00220 0.00020 -0.00099
O3 0.00092 0.00206 -0.00107
O4 0.00096 0.00332 -0.00038
O5 -0.00286 0.00018 0.00216
O6 0.00117 -0.00299 -0.00275
O7 -0.00489 0.00563 0.01075
O8 -0.00065 0.00083 0.00031
O9 -0.00005 0.00052 0.00139
O10 0.00186 0.00040 -0.00069
O11 -0.00136 0.00063 0.00054
O12 -0.00033 -0.00094 0.00230
O13 0.00039 0.00026 -0.00010
O14 0.00208 0.00143 -0.00006
O15 0.00105 -0.00158 -0.00179
O16 -0.00299 0.00034 -0.00075
O17 0.00063 -0.00113 -0.00196
O18 0.00113 0.00035 0.00145
O19 -0.00138 0.00052 0.00144
O20 0.00451 0.00119 -0.00171
O21 0.00230 -0.00169 0.00330
O22 -0.00131 0.00263 -0.00080
O23 -0.00151 0.00019 0.00133
O24 -0.00123 0.00011 0.00069
O25 -0.00839 0.00548 -0.00594
O26 0.00147 -0.00083 -0.00040
O27 -0.00436 0.00027 -0.00033
O28 -0.00204 -0.01044 0.00483
O29 0.00067 0.00381 -0.00099
O30 -0.01085 -0.00355 -0.00216
O31 0.00229 0.01512 0.03252
O32 -0.00167 0.00079 0.00052
O33 -0.00735 0.00089 0.00032
O34 -0.00194 0.00245 -0.00067
O35 0.37570 -0.14394 -0.02143
O36 0.01462 0.02857 -0.01126
Se1 0.00029 -0.00134 -0.00571
Se2 -0.00385 -0.00119 -0.00032
Se3 0.00203 -0.00230 -0.00176
Se4 0.00173 -0.00201 -0.00088
Se5 0.00150 -0.00009 -0.00094
Se6 -0.00166 0.00103 -0.00242
Se7 -0.00066 0.00683 -0.00213
Se8 -0.00086 -0.00023 0.00190
Se9 -0.36785 0.09888 -0.00709
Se10 0.01047 -0.00422 -0.00176
Se11 -0.00162 -0.00436 0.00188
Se12 0.00649 -0.00305 -0.00141
Sr1 0.00692 0.00400 0.00227
Sr2 0.00388 0.00377 -0.00530
Sr3 -0.00063 -0.00076 0.00006
Sr4 -0.00437 -0.00761 0.00037
Ba1 0.00230 0.00107 0.00029
Ba2 0.00364 -0.00257 0.00625
Ba3 0.00191 -0.00688 -0.00356
Ba4 -0.00258 -0.00171 -0.00056
Ba5 -0.00186 0.00603 -0.00185
Ba6 -0.00027 -0.00062 -0.00109
Pb1 0.00141 0.00075 0.00120
Pb2 -0.00843 0.00542 0.01468

O35 moved by -0.00213 0.01485 0.00002
O1 -0.00175 0.00120 0.00104
O2 0.00018 -0.00177 -0.00129
O3 0.00180 0.00258 0.00441
O4 0.00001 0.00401 0.00064
O5 -0.00040 0.00183 -0.00039
O6 0.00203 -0.00362 0.00009
O7 -0.00477 0.00161 0.00916
O8 -0.00006 0.00170 0.00136
O9 -0.00026 0.00092 0.00395
O10 0.00028 0.00023 -0.00151
O11 -0.00001 0.00061 0.00075
O12 -0.00020 -0.00261 0.00150
O13 -0.00066 0.00112 0.00009
O14 0.00076 0.00307 -0.00157
O15 0.00028 0.00074 -0.00042
O16 0.00095 -0.00250 0.00303
O17 0.00077 -0.00183 -0.00545
O18 -0.00039 0.00095 0.00120
O19 -0.00066 0.00106 0.00161
O20 0.00035 -0.00126 0.00007
O21 0.00089 0.00049 0.00295
O22 -0.00077 0.00258 -0.00113
O23 -0.00002 0.00016 0.00081
O24 -0.00030 0.00172 0.00031
O25 -0.00878 0.00249 -0.00671
O26 -0.00108 0.00177 0.00019
O27 -0.00079 -0.00232 -0.00031
O28 0.00488 -0.00247 0.00059
O29 -0.00027 0.00700 0.00049
O30 0.00237 -0.00013 0.00049
O31 -0.01992 0.00162 0.01678
O32 -0.00177 0.00039 -0.00102
O33 -0.00060 -0.00209 0.00007
O34 -0.00137 0.00369 -0.00045
O35 0.19162 -0.16896 -0.00781
O36 -0.03657 0.02380 -0.01249
Se1 0.00028 0.00000 -0.00559
Se2 -0.00265 0.00241 -0.00513
Se3 0.00143 0.00232 -0.00149
Se4 0.00109 -0.00406 -0.00161
Se5 -0.00034 -0.00146 -0.00096
Se6 -0.00044 -0.00121 -0.00245
Se7 -0.00010 0.00212 0.00375
Se8 0.00003 -0.00177 0.00041
Se9 -0.13477 0.10576 0.00074
Se10 0.00008 0.00248 0.00023
Se11 0.00106 -0.00580 -0.00025
Se12 0.00407 -0.00190 -0.00010
Sr1 0.00075 0.00145 -0.00034
Sr2 0.00143 0.00393 -0.00116
Sr3 0.00004 -0.00198 -0.00100
Sr4 0.00066 0.00995 0.00193
Ba1 0.00061 0.00106 0.00025
Ba2 0.00245 -0.00078 0.00417
Ba3 0.00198 -0.00603 -0.00315
Ba4 -0.00087 -0.00060 0.00099
Ba5 0.00033 0.00921 -0.00267
Ba6 -0.00054 -0.00322 -0.00102
Pb1 0.00080 -0.00086 -0.00031
Pb2 -0.00317 0.01117 0.00372

O35 moved by 0.00213 -0.01485 -0.00002
O1 -0.00096 -0.00152 0.00038
O2 0.00024 0.00126 0.00010
O3 -0.00326 0.00401 -0.00663
O4 -0.00032 -0.00283 -0.00122
O5 -0.00017 0.00070 0.00249
O6 -0.00207 0.00100 0.00101
O7 0.00454 -0.00044 -0.00842
O8 -0.00027 -0.00099 0.00038
O9 -0.00101 0.00071 0.00065
O10 -0.00005 0.00113 0.00055
O11 0.00399 -0.00257 -0.00191
O12 0.00047 0.00167 -0.00049
O13 -0.00142 0.00017 0.00001
O14 -0.00156 -0.00210 0.00180
O15 -0.00005 -0.00032 -0.00130
O16 -0.00102 0.00011 -0.00047
O17 0.00049 -0.00029 -0.00191
O18 -0.00003 -0.00087 -0.00032
O19 -0.00026 -0.00067 -0.00078
O20 0.00076 0.00124 -0.00085
O21 -0.00070 -0.00069 0.00022
O22 0.00028 -0.00221 0.00124
O23 0.00404 -0.00224 -0.00137
O24 0.00026 -0.00124 0.00042
O25 0.00563 -0.00071 0.00886
O26 0.00032 -0.00190 -0.00004
O27 0.00188 0.00286 -0.00003
O28 -0.00564 -0.00544 0.00415
O29 0.00033 -0.00644 -0.00194
O30 -0.00227 0.00036 -0.00067
O31 0.01903 -0.00198 -0.01862
O32 0.00269 -0.00103 0.00094
O33 0.00034 0.00108 0.00016
O34 -0.00037 -0.00257 0.00052
O35 -0.18123 0.16878 0.00629
O36 0.03594 -0.02574 0.01365
Se1 -0.00182 0.00060 0.00556
Se2 0.00318 -0.00815 0.00359
Se3 0.00029 -0.00248 -0.00287
Se4 0.00185 0.00347 -0.00217
Se5 -0.00288 0.00182 0.00029
Se6 -0.00104 0.00106 -0.00053
Se7 0.00152 0.00755 -0.00229
Se8 0.00088 -0.00042 0.00046
Se9 0.12736 -0.10106 0.00147
Se10 -0.00232 -0.00329 -0.00012
Se11 0.00109 0.00486 0.00240
Se12 -0.00317 0.00165 -0.00271
Sr1 -0.00099 -0.00208 0.00020
Sr2 -0.00200 -0.00392 0.00185
Sr3 0.00026 0.00119 0.00184
Sr4 0.00018 -0.01232 -0.00056
Ba1 0.00056 0.00119 0.00017
Ba2 -0.00323 -0.00068 -0.00395
Ba3 -0.00029 0.00809 0.00242
Ba4 -0.00025 -0.00101 -0.00237
Ba5 0.00068 -0.00824 0.00362
Ba6 -0.00096 0.00275 -0.00035
Pb1 0.00036 0.00279 0.00111
Pb2 0.00218 -0.01364 -0.00395

O35 moved by -0.00062 -0.00454 0.01428
O1 -0.00087 -0.00018 0.00051
O2 0.00114 -0.00148 0.00121
O3 0.00051 0.00580 -0.00103
O4 -0.00026 -0.00007 -0.00024
O5 -0.00210 -0.00007 0.00726
O6 0.00250 -0.00091 0.00033
O7 -0.00318 0.00450 0.00323
O8 0.00016 0.00008 0.00103
O9 0.00089 0.00324 0.00642
O10 0.00025 -0.00237 0.00320
O11 0.00051 0.00012 0.00035
O12 -0.00050 -0.00009 0.00239
O13 -0.00138 0.00047 0.00136
O14 -0.00027 -0.00022 0.00007
O15 -0.00061 0.00212 0.00137
O16 0.00366 -0.00621 0.00848
O17 0.00066 -0.00149 -0.00290
O18 -0.00141 0.00054 0.00095
O19 -0.00028 0.00105 0.00220
O20 -0.00171 -0.00111 0.00422
O21 -0.00101 0.00326 0.00142
O22 0.00049 -0.00191 0.00100
O23 0.00171 -0.00011 0.00033
O24 0.00042 0.00100 0.00030
O25 0.00667 -0.00427 0.00484
O26 0.00003 -0.00235 0.00000
O27 0.00161 0.00189 -0.00258
O28 -0.00406 -0.00529 0.00144
O29 0.00004 -0.00122 -0.00203
O30 -0.00018 0.00013 -0.00386
O31 -0.03303 0.01352 -0.00481
O32 0.00087 -0.00107 -0.00225
O33 -0.00045 -0.00120 -0.00263
O34 -0.00037 -0.00028 -0.00040
O35 -0.00730 0.03553 -0.07244
O36 0.02394 -0.01723 -0.00087
Se1 0.00046 -0.00128 -0.00300
Se2 -0.00493 -0.00547 -0.00154
Se3 0.00155 0.00382 -0.00886
Se4 0.00101 0.00007 -0.00170
Se5 -0.00211 -0.00145 -0.00120
Se6 0.00027 -0.00230 -0.00292
Se7 0.00056 0.00667 -0.00031
Se8 0.00139 0.00094 -0.00522
Se9 0.02319 -0.02123 0.05571
Se10 -0.00217 -0.00092 0.00459
Se11 0.00066 0.00192 0.00173
Se12 -0.00375 0.00279 0.00066
Sr1 -0.00055 -0.00203 0.00192
Sr2 0.00061 0.00064 -0.00088
Sr3 0.00046 -0.00176 -0.00116
Sr4 0.00061 -0.00419 0.00681
Ba1 -0.00021 0.00137 -0.00216
Ba2 -0.00231 0.00061 -0.00329
Ba3 0.00078 0.00091 0.00293
Ba4 0.00017 0.00069 -0.00387
Ba5 0.00149 -0.00168 0.00621
Ba6 -0.00081 0.00066 0.00115
Pb1 0.00062 0.00065 -0.00173
Pb2 -0.00410 -0.00356 -0.00175

O35 moved by 0.00062 0.00454 -0.01428
O1 -0.00183 -0.00014 0.00092
O2 -0.00067 0.00094 -0.00240
O3 -0.00195 0.00074 -0.00107
O4 -0.00007 0.00126 -0.00029
O5 0.00158 0.00263 -0.00519
O6 -0.00258 -0.00171 0.00081
O7 0.00291 -0.00337 -0.00236
O8 -0.00048 0.00065 0.00074
O9 -0.00221 -0.00168 -0.00187
O10 -0.00004 0.00375 -0.00417
O11 0.00345 -0.00206 -0.00148
O12 0.00076 -0.00089 -0.00137
O13 -0.00072 0.00083 -0.00125
O14 -0.00049 0.00121 0.00011
O15 0.00082 -0.00165 -0.00305
O16 -0.00365 0.00373 -0.00581
O17 0.00060 -0.00064 -0.00450
O18 0.00097 -0.00046 -0.00008
O19 -0.00064 -0.00064 -0.00134
O20 0.00279 0.00108 -0.00499
O21 0.00117 -0.00339 0.00173
O22 -0.00099 0.00231 -0.00090
O23 0.00234 -0.00197 -0.00089
O24 -0.00044 -0.00049 0.00042
O25 -0.00979 0.00602 -0.00278
O26 -0.00085 0.00226 0.00017
O27 -0.00050 -0.00136 0.00222
O28 0.00333 -0.00262 0.00325
O29 -0.00001 0.00191 0.00061
O30 0.00029 0.00013 0.00367
O31 0.03213 -0.01336 0.00281
O32 0.00000 0.00041 0.00213
O33 0.00024 0.00018 0.00288
O34 -0.00136 0.00141 0.00048
O35 0.00704 -0.03655 0.07035
O36 -0.02381 0.01471 0.00274
Se1 -0.00200 0.00191 0.00290
Se2 0.00555 -0.00014 -0.00016
Se3 0.00017 -0.00387 0.00448
Se4 0.00190 -0.00068 -0.00211
Se5 -0.00115 0.00178 0.00053
Se6 -0.00173 0.00209 -0.00006
Se7 0.00083 0.00299 0.00182
Se8 -0.00045 -0.00315 0.00606
Se9 -0.02098 0.02406 -0.05353
Se10 -0.00014 0.00011 -0.00447
Se11 0.00156 -0.00288 0.00036
Se12 0.00468 -0.00306 -0.00342
Sr1 0.00031 0.00142 -0.00207
Sr2 -0.00120 -0.00063 0.00160
Sr3 -0.00016 0.00097 0.00197
Sr4 0.00000 0.00376 -0.00527
Ba1 0.00139 0.00088 0.00259
Ba2 0.00149 -0.00209 0.00345
Ba3 0.00089 0.00115 -0.00360
Ba4 -0.00130 -0.00229 0.00254
Ba5 -0.00016 0.00307 -0.00571
Ba6 -0.00066 -0.00116 -0.00250
Pb1 0.00055 0.00126 0.00248
Pb2 0.00323 0.00134 0.00192

O36 moved by 0.01500 0.00002 0.00001
O1 -0.00028 -0.00050 0.00117
O2 0.00200 0.00014 0.00084
O3 -0.00213 0.00333 -0.00053
O4 -0.00032 0.00216 -0.00109
O5 0.00255 0.00201 -0.00058
O6 -0.00153 0.00007 0.00195
O7 0.00064 -0.00086 0.00007
O8 -0.00004 -0.00058 0.00142
O9 -0.00140 0.00059 0.00228
O10 -0.00103 0.00212 -0.00335
O11 0.00303 -0.00116 -0.00048
O12 0.00061 -0.00152 -0.00073
O13 -0.00278 0.00054 0.00020
O14 -0.00176 0.00038 0.00012
O15 -0.00003 0.00010 -0.00082
O16 0.00045 -0.00135 0.00111
O17 0.00048 -0.00120 -0.00488
O18 -0.00126 0.00006 -0.00025
O19 -0.00007 0.00022 -0.00034
O20 -0.00004 0.00014 -0.00187
O21 -0.00027 0.00036 0.00319
O22 0.00010 0.00027 0.00015
O23 0.00256 -0.00129 -0.00089
O24 0.00047 0.00045 0.00009
O25 -0.00057 0.00045 0.00165
O26 -0.00029 0.00398 -0.00182
O27 0.00199 0.00076 -0.00044
O28 -0.00028 0.00072 -0.00024
O29 -0.00079 0.00165 0.00014
O30 0.00652 -0.00079 0.00173
O31 -0.01096 -0.00398 -0.00739
O32 0.00113 -0.00004 0.00001
O33 0.00459 0.00006 0.00025
O34 0.00026 -0.00283 0.00046
O35 -0.01298 -0.03911 0.01127
O36 -0.07143 -0.03700 0.01757
Se1 -0.00147 0.00131 0.00067
Se2 0.00415 -0.00265 -0.00196
Se3 -0.00073 0.00061 -0.00129
Se4 0.00176 0.00197 -0.00331
Se5 -0.00233 0.00044 0.00043
Se6 0.00021 -0.00021 -0.00192
Se7 0.00184 0.00420 0.00243
Se8 0.00136 -0.00302 0.00239
Se9 0.07892 0.07639 -0.02427
Se10 -0.00618 -0.00010 0.00088
Se11 0.00367 -0.00456 0.00223
Se12 -0.00062 -0.00026 -0.00133
Sr1 -0.00297 -0.00205 -0.00146
Sr2 -0.00089 -0.00021 0.00182
Sr3 0.00088 -0.00025 0.00081
Sr4 0.00142 0.00100 0.00046
Ba1 -0.00007 0.00063 0.00036
Ba2 0.00751 -0.00180 0.00449
Ba3 0.00622 0.00171 -0.00112
Ba4 0.00005 -0.00067 0.00014
Ba5 -0.00474 0.00109 0.00361
Ba6 -0.00349 -0.00188 -0.00191
Pb1 -0.00115 0.00048 0.00099
Pb2 -0.00051 -0.00056 -0.00311

O36 moved by -0.01500 -0.00002 -0.00001
O1 -0.00243 0.00019 0.00025
O2 -0.00156 -0.00068 -0.00206
O3 0.00071 0.00324 -0.00159
O4 0.00003 -0.00088 0.00053
O5 -0.00310 0.00053 0.00263
O6 0.00150 -0.00272 -0.00087
O7 -0.00095 0.00200 0.00081
O8 -0.00029 0.00132 0.00034
O9 0.00012 0.00102 0.00231
O10 0.00124 -0.00075 0.00235
O11 0.00093 -0.00079 -0.00066
O12 -0.00035 0.00053 0.00173
O13 0.00071 0.00076 -0.00012
O14 0.00099 0.00062 0.00007
O15 0.00025 0.00034 -0.00089
O16 -0.00048 -0.00108 0.00149
O17 0.00079 -0.00093 -0.00253
O18 0.00083 0.00003 0.00113
O19 -0.00085 0.00018 0.00118
O20 0.00112 -0.00017 0.00106
O21 0.00044 -0.00054 -0.00001
O22 -0.00060 0.00015 -0.00006
O23 0.00147 -0.00080 0.00034
O24 -0.00050 0.00006 0.00064
O25 -0.00269 0.00138 0.00033
O26 -0.00050 -0.00405 0.00197
O27 -0.00090 -0.00032 0.00013
O28 -0.00039 -0.00856 0.00493
O29 0.00082 -0.00095 -0.00154
O30 -0.00642 0.00104 -0.00188
O31 0.01050 0.00381 0.00509
O32 -0.00026 -0.00060 -0.00011
O33 -0.00491 -0.00110 0.00003
O34 -0.00199 0.00400 -0.00038
O35 0.01522 0.03814 -0.01305
O36 0.07063 0.03322 -0.01458
Se1 -0.00006 -0.00068 -0.00075
Se2 -0.00363 -0.00299 0.00036
Se3 0.00245 -0.00072 -0.00303
Se4 0.00116 -0.00261 -0.00048
Se5 -0.00090 -0.00010 -0.00110
Se6 -0.00168 0.00002 -0.00105
Se7 -0.00044 0.00543 -0.00091
Se8 -0.00046 0.00081 -0.00149
Se9 -0.07800 -0.07157 0.02568
Se10 0.00391 -0.00063 -0.00086
Se11 -0.00152 0.00350 -0.00016
Se12 0.00156 -0.00002 -0.00145
Sr1 0.00274 0.00147 0.00130
Sr2 0.00028 0.00023 -0.00109
Sr3 -0.00058 -0.00056 0.00002
Sr4 -0.00082 -0.00152 0.00110
Ba1 0.00124 0.00162 0.00008
Ba2 -0.00856 0.00041 -0.00465
Ba3 -0.00455 0.00037 0.00043
Ba4 -0.00117 -0.00094 -0.00146
Ba5 0.00602 -0.00024 -0.00266
Ba6 0.00200 0.00134 0.00053
Pb1 0.00232 0.00142 -0.00020
Pb2 -0.00044 -0.00176 0.00282

O36 moved by -0.00213 0.01485 0.00002
O1 -0.00335 0.00275 0.00059
O2 -0.00073 -0.00062 -0.00380
O3 -0.00047 0.00572 0.00095
O4 0.00274 0.00938 -0.00262
O5 -0.00255 0.00043 -0.00098
O6 0.00116 -0.00263 0.00256
O7 -0.00091 0.00189 0.00345
O8 -0.00113 0.00219 -0.00002
O9 -0.00024 0.00213 0.00419
O10 0.00169 0.00009 -0.00344
O11 0.00144 0.00062 -0.00001
O12 0.00019 -0.00003 0.00073
O13 0.00029 0.00037 -0.00274
O14 -0.00361 0.00424 -0.00005
O15 0.00012 -0.00055 -0.00187
O16 -0.00106 0.00027 -0.00177
O17 0.00042 -0.00064 -0.00558
O18 0.00117 0.00073 0.00228
O19 -0.00008 0.00054 -0.00080
O20 0.00037 -0.00001 -0.00567
O21 0.00115 -0.00213 0.00342
O22 -0.00031 0.00224 -0.00035
O23 0.00225 -0.00324 -0.00012
O24 -0.00129 0.00025 0.00129
O25 -0.00467 0.00329 -0.00105
O26 0.00474 0.00148 -0.00132
O27 0.00170 -0.00307 0.00036
O28 0.00151 0.00675 -0.00278
O29 0.00154 0.00702 0.00024
O30 -0.00055 -0.00266 0.00061
O31 -0.00417 -0.01999 -0.02510
O32 0.00038 0.00139 0.00066
O33 -0.00006 -0.00324 0.00234
O34 -0.00444 0.00658 -0.00056
O35 -0.02610 0.02527 -0.01382
O36 -0.02218 -0.31492 0.13759
Se1 -0.00066 -0.00204 -0.00201
Se2 -0.00095 -0.00304 -0.00421
Se3 0.00119 -0.00149 0.00095
Se4 0.00288 -0.00741 0.00006
Se5 -0.00121 0.00191 -0.00021
Se6 -0.00140 0.00039 -0.00187
Se7 0.00414 0.00007 0.00437
Se8 -0.00123 -0.00048 0.00622
Se9 0.05312 0.28877 -0.09466
Se10 -0.00105 0.00575 -0.00227
Se11 -0.00521 -0.00829 0.00241
Se12 0.00267 -0.00274 -0.00127
Sr1 -0.00403 -0.00394 -0.00298
Sr2 -0.00337 -0.00118 0.00575
Sr3 0.00101 -0.00215 0.00197
Sr4 0.00276 -0.01154 -0.00182
Ba1 -0.00015 0.00065 0.00027
Ba2 0.00341 0.00475 0.00511
Ba3 0.00272 0.00154 -0.01099
Ba4 -0.00012 -0.00165 0.00027
Ba5 -0.00283 0.01074 -0.00097
Ba6 -0.00328 -0.00196 -0.00395
Pb1 -0.00038 -0.00081 0.00340
Pb2 0.00695 0.00227 0.00960

O36 moved by 0.00213 -0.01485 -0.00002
O1 0.00064 -0.00306 0.00082
O2 0.00118 0.00010 0.00263
O3 -0.00095 0.00088 -0.00311
O4 -0.00301 -0.00804 0.00203
O5 0.00200 0.00209 0.00312
O6 -0.00121 0.00006 -0.00144
O7 0.00061 -0.00069 -0.00260
O8 0.00080 -0.00149 0.00176
O9 -0.00104 -0.00050 0.00044
O10 -0.00148 0.00121 0.00255
O11 0.00251 -0.00255 -0.00113
O12 0.00007 -0.00090 0.00030
O13 -0.00238 0.00091 0.00286
O14 0.00285 -0.00324 0.00025
O15 0.00011 0.00098 0.00018
O16 0.00103 -0.00273 0.00443
O17 0.00085 -0.00148 -0.00177
O18 -0.00158 -0.00064 -0.00137
O19 -0.00084 -0.00013 0.00167
O20 0.00072 -0.00003 0.00494
O21 -0.00095 0.00197 -0.00025
O22 -0.00019 -0.00184 0.00046
O23 0.00174 0.00116 -0.00042
O24 0.00124 0.00024 -0.00056
O25 0.00145 -0.00149 0.00308
O26 -0.00546 -0.00159 0.00146
O27 -0.00066 0.00364 -0.00071
O28 -0.00223 -0.01472 0.00751
O29 -0.00147 -0.00624 -0.00169
O30 0.00064 0.00292 -0.00083
O31 0.00376 0.02030 0.02331
O32 0.00051 -0.00203 -0.00077
O33 -0.00021 0.00225 -0.00218
O34 0.00265 -0.00541 0.00061
O35 0.02877 -0.02679 0.01237
O36 0.02674 0.33413 -0.14982
Se1 -0.00087 0.00262 0.00194
Se2 0.00151 -0.00272 0.00258
Se3 0.00054 0.00140 -0.00538
Se4 0.00004 0.00676 -0.00381
Se5 -0.00201 -0.00157 -0.00047
Se6 -0.00008 -0.00058 -0.00113
Se7 -0.00274 0.00957 -0.00289
Se8 0.00214 -0.00165 -0.00542
Se9 -0.05801 -0.30711 0.10971
Se10 -0.00118 -0.00662 0.00245
Se11 0.00733 0.00724 -0.00024
Se12 -0.00177 0.00249 -0.00152
Sr1 0.00386 0.00335 0.00290
Sr2 0.00282 0.00123 -0.00511
Sr3 -0.00071 0.00135 -0.00116
Sr4 -0.00219 0.01112 0.00344
Ba1 0.00132 0.00158 0.00012
Ba2 -0.00428 -0.00615 -0.00498
Ba3 -0.00110 0.00066 0.01046
Ba4 -0.00100 0.00003 -0.00165
Ba5 0.00389 -0.00980 0.00204
Ba6 0.00178 0.00147 0.00259
Pb1 0.00154 0.00273 -0.00262
Pb2 -0.00803 -0.00467 -0.00996

O36 moved by -0.00062 -0.00454 0.01428
O1 -0.00017 -0.00139 0.00019
O2 0.00129 0.00009 0.00410
O3 -0.00031 0.00418 -0.00371
O4 -0.00251 -0.00590 0.00078
O5 0.00292 0.00113 0.00536
O6 -0.00065 0.00244 -0.00025
O7 0.00005 0.00089 -0.00176
O8 0.00088 -0.00228 0.00020
O9 -0.00040 0.00174 0.00373
O10 -0.00290 -0.00244 0.00731
O11 0.00197 -0.00156 -0.00066
O12 -0.00012 0.00028 0.00122
O13 -0.00199 -0.00042 0.00372
O14 0.00064 0.00054 0.00007
O15 0.00009 -0.00063 0.00138
O16 0.00072 -0.00406 0.00553
O17 0.00064 -0.00145 -0.00167
O18 -0.00023 0.00032 0.00168
O19 -0.00095 0.00058 0.00322
O20 0.00115 -0.00068 0.00823
O21 0.00110 0.00212 0.00355
O22 -0.00012 -0.00085 0.00066
O23 -0.00004 0.00030 0.00143
O24 -0.00082 0.00044 0.00078
O25 0.00032 -0.00125 0.00229
O26 -0.00360 -0.00293 0.00007
O27 -0.00063 0.00167 -0.00187
O28 -0.00182 -0.00986 0.00414
O29 -0.00052 -0.00269 -0.00557
O30 0.00002 0.00109 -0.00251
O31 -0.00893 -0.02568 0.03912
O32 0.00056 -0.00124 -0.00090
O33 -0.00069 0.00051 -0.00584
O34 0.00052 -0.00149 -0.00255
O35 0.02206 -0.01598 -0.00287
O36 0.03058 0.24950 -0.18847
Se1 -0.00023 0.00065 0.00077
Se2 0.00074 -0.00745 0.00078
Se3 0.00049 0.00194 -0.00778
Se4 -0.00001 0.00254 -0.00048
Se5 -0.00024 -0.00107 -0.00241
Se6 -0.00041 -0.00008 -0.00400
Se7 0.00007 0.00708 -0.00170
Se8 0.00224 0.00245 -0.00874
Se9 -0.04457 -0.19905 0.13429
Se10 -0.00029 -0.00149 0.00665
Se11 0.00508 0.00620 0.00530
Se12 -0.00113 0.00182 -0.00153
Sr1 0.00187 0.00110 0.00308
Sr2 0.00435 0.00344 -0.00681
Sr3 -0.00027 0.00052 -0.00237
Sr4 -0.00117 0.00647 0.00377
Ba1 0.00050 0.00036 -0.00183
Ba2 -0.00198 -0.00282 0.00332
Ba3 0.00022 -0.00417 0.00691
Ba4 -0.00067 -0.00109 -0.00343
Ba5 0.00626 -0.00487 0.00537
Ba6 0.00016 -0.00025 0.00258
Pb1 0.00123 0.00306 -0.00257
Pb2 -0.01039 -0.00037 -0.00932

O36 moved by 0.00062 0.00454 -0.01428
O1 -0.00253 0.00107 0.00125
O2 -0.00087 -0.00064 -0.00533
O3 -0.00111 0.00238 0.00160
O4 0.00224 0.00722 -0.00134
O5 -0.00354 0.00140 -0.00327
O6 0.00061 -0.00511 0.00133
O7 -0.00036 0.00028 0.00264
O8 -0.00121 0.00304 0.00159
O9 -0.00088 -0.00014 0.00086
O10 0.00317 0.00380 -0.00836
O11 0.00198 -0.00038 -0.00048
O12 0.00038 -0.00124 -0.00019
O13 -0.00009 0.00173 -0.00363
O14 -0.00140 0.00046 0.00012
O15 0.00014 0.00109 -0.00310
O16 -0.00076 0.00163 -0.00292
O17 0.00062 -0.00070 -0.00574
O18 -0.00021 -0.00024 -0.00082
O19 0.00003 -0.00018 -0.00238
O20 -0.00003 0.00064 -0.00902
O21 -0.00092 -0.00229 -0.00041
O22 -0.00038 0.00126 -0.00057
O23 0.00404 -0.00235 -0.00199
O24 0.00079 0.00007 -0.00007
O25 -0.00357 0.00307 -0.00031
O26 0.00285 0.00285 0.00011
O27 0.00170 -0.00113 0.00151
O28 0.00113 0.00199 0.00053
O29 0.00056 0.00336 0.00420
O30 0.00009 -0.00081 0.00232
O31 0.00800 0.02429 -0.03968
O32 0.00032 0.00060 0.00079
O33 0.00046 -0.00151 0.00609
O34 -0.00225 0.00260 0.00266
O35 -0.01990 0.01522 0.00076
O36 -0.02695 -0.23586 0.18356
Se1 -0.00130 -0.00004 -0.00087
Se2 -0.00021 0.00184 -0.00239
Se3 0.00125 -0.00205 0.00343
Se4 0.00294 -0.00316 -0.00335
Se5 -0.00298 0.00138 0.00176
Se6 -0.00106 -0.00011 0.00104
Se7 0.00133 0.00258 0.00322
Se8 -0.00133 -0.00470 0.00963
Se9 0.04211 0.18725 -0.12643
Se10 -0.00200 0.00064 -0.00652
Se11 -0.00294 -0.00726 -0.00328
Se12 0.00205 -0.00209 -0.00124
Sr1 -0.00208 -0.00169 -0.00323
Sr2 -0.00486 -0.00337 0.00749
Sr3 0.00058 -0.00134 0.00319
Sr4 0.00176 -0.00695 -0.00220
Ba1 0.00069 0.00190 0.00227
Ba2 0.00075 0.00146 -0.00365
Ba3 0.00139 0.00632 -0.00742
Ba4 -0.00047 -0.00050 0.00210
Ba5 -0.00533 0.00584 -0.00436
Ba6 -0.00163 -0.00025 -0.00395
Pb1 -0.00007 -0.00116 0.00335
Pb2 0.00926 -0.00200 0.00909

Se1 moved by 0.01500 0.00002 0.00001
O1 -0.00741 0.00267 -0.00310
O2 0.00019 -0.00056 -0.00068
O3 -0.00619 0.00311 -0.00053
O4 0.00288 -0.00843 0.00349
O5 -0.00079 0.00975 0.00221
O6 -0.01239 -0.00186 -0.00073
O7 0.06082 0.00821 0.00545
O8 -0.00424 0.00010 0.00018
O9 -0.00494 0.00132 0.00228
O10 0.00047 0.00272 -0.00166
O11 0.35953 -0.06497 0.02115
O12 0.07579 0.06665 -0.02233
O13 -0.00111 0.00034 -0.00030
O14 -0.00183 0.00066 0.00041
O15 0.00456 -0.00205 0.00013
O16 0.00037 0.00120 0.00333
O17 -0.00083 -0.00187 -0.00217
O18 0.00385 -0.00229 -0.00544
O19 -0.00454 0.00255 0.00632
O20 0.00065 0.00036 -0.00051
O21 0.00196 0.00058 0.00245
O22 0.00067 -0.00098 0.00125
O23 -0.00086 -0.00016 0.00048
O24 -0.00069 -0.00008 0.00210
O25 -0.00075 0.00089 0.00168
O26 0.00521 0.00060 -0.00145
O27 0.00113 0.00014 0.00029
O28 -0.00172 -0.00413 0.00224
O29 0.00052 -0.00018 0.00173
O30 0.00061 0.00067 0.00069
O31 -0.00038 0.00024 0.00033
O32 0.00251 -0.00130 0.00173
O33 0.00157 -0.00010 -0.00006
O34 -0.00195 0.00267 -0.00103
O35 -0.00002 0.00063 0.00057
O36 -0.00043 -0.00136 0.00134
Se1 -0.53093 0.01050 -0.00681
Se2 0.01906 -0.00851 -0.00179
Se3 0.00019 -0.00395 -0.00450
Se4 0.00644 -0.00165 -0.00116
Se5 -0.00012 -0.00138 -0.00573
Se6 -0.01235 0.00319 0.00050
Se7 0.00170 0.00439 -0.00013
Se8 -0.00055 -0.00248 0.00119
Se9 0.00149 0.00103 -0.00070
Se10 -0.00181 -0.00108 -0.00071
Se11 -0.00358 0.00392 -0.00331
Se12 0.00001 0.00070 -0.00308
Sr1 0.00950 0.00609 0.02121
Sr2 0.00034 0.00003 -0.00004
Sr3 0.01108 0.00892 0.00532
Sr4 0.00452 0.00349 -0.00975
Ba1 0.01671 0.01285 -0.01463
Ba2 0.00159 -0.00204 0.00083
Ba3 0.00228 0.00120 -0.00036
Ba4 0.00084 -0.00611 0.00579
Ba5 -0.00131 -0.00852 -0.00036
Ba6 -0.00243 -0.00072 -0.00056
Pb1 0.00651 -0.03376 -0.00120
Pb2 -0.00144 -0.00185 -0.00183

Se1 moved by -0.01500 -0.00002 -0.00001
O1 0.00464 -0.00292 0.00449
O2 0.00031 0.00000 -0.00050
O3 0.00472 0.00348 -0.00164
O4 -0.00325 0.00974 -0.00413
O5 0.00025 -0.00712 -0.00008
O6 0.01223 -0.00087 0.00178
O7 -0.06053 -0.00772 -0.00607
O8 0.00388 0.00065 0.00156
O9 0.00352 0.00031 0.00230
O10 -0.00028 -0.00138 0.00071
O11 -0.32597 0.05138 -0.02195
O12 -0.07592 -0.06800 0.02359
O13 -0.00099 0.00097 0.00041
O14 0.00104 0.00033 -0.00022
O15 -0.00433 0.00241 -0.00186
O16 -0.00036 -0.00356 -0.00070
O17 0.00206 -0.00028 -0.00518
O18 -0.00435 0.00238 0.00636
O19 0.00362 -0.00209 -0.00539
O20 0.00044 -0.00038 -0.00024
O21 -0.00181 -0.00077 0.00067
O22 -0.00114 0.00137 -0.00116
O23 0.00485 -0.00189 -0.00101
O24 0.00066 0.00059 -0.00135
O25 -0.00249 0.00092 0.00032
O26 -0.00601 -0.00066 0.00159
O27 -0.00005 0.00038 -0.00063
O28 0.00101 -0.00378 0.00246
O29 -0.00049 0.00084 -0.00317
O30 -0.00049 -0.00039 -0.00086
O31 -0.00014 -0.00045 -0.00229
O32 -0.00159 0.00063 -0.00181
O33 -0.00179 -0.00090 0.00027
O34 0.00022 -0.00149 0.00107
O35 0.00206 -0.00118 -0.00250
O36 0.00099 -0.00136 0.00027
Se1 0.49945 0.00300 0.00760
Se2 -0.01862 0.00289 0.00023
Se3 0.00142 0.00373 0.00012
Se4 -0.00347 0.00097 -0.00259
Se5 -0.00310 0.00167 0.00498
Se6 0.01098 -0.00326 -0.00324
Se7 -0.00030 0.00525 0.00161
Se8 0.00149 0.00026 -0.00036
Se9 -0.00168 0.00247 0.00270
Se10 -0.00046 0.00024 0.00081
Se11 0.00578 -0.00493 0.00546
Se12 0.00091 -0.00096 0.00028
Sr1 -0.00962 -0.00654 -0.02075
Sr2 -0.00090 0.00002 0.00071
Sr3 -0.01081 -0.00987 -0.00460
Sr4 -0.00377 -0.00388 0.01132
Ba1 -0.01534 -0.01036 0.01458
Ba2 -0.00240 0.00058 -0.00061
Ba3 -0.00056 0.00078 -0.00034
Ba4 -0.00181 0.00451 -0.00709
Ba5 0.00229 0.00920 0.00141
Ba6 0.00092 0.00020 -0.00077
Pb1 -0.00531 0.03530 0.00191
Pb2 0.00038 -0.00049 0.00150

Se1 moved by -0.00213 0.01485 0.00002
O1 0.00243 -0.00195 0.00400
O2 -0.00083 -0.00272 0.00015
O3 0.00023 0.00956 -0.00064
O4 -0.00383 -0.00645 0.00326
O5 -0.00105 -0.00731 0.00035
O6 0.00415 0.00298 0.00086
O7 0.00523 0.09941 0.10748
O8 0.00172 -0.00076 0.00234
O9 -0.00236 0.00686 -0.00018
O10 0.00231 -0.00647 0.00073
O11 -0.12160 0.08511 -0.00760
O12 0.06191 0.30907 -0.10657
O13 0.00076 -0.00289 -0.00048
O14 0.00083 0.00213 0.00239
O15 -0.00022 0.00084 -0.00679
O16 -0.00090 -0.00654 0.00149
O17 0.00319 -0.00046 -0.00195
O18 -0.00269 0.00496 -0.00036
O19 0.00177 -0.00038 -0.00592
O20 0.00073 -0.00287 -0.00065
O21 -0.00042 -0.00127 -0.00109
O22 -0.00227 0.00024 0.00404
O23 0.00309 -0.00259 -0.00177
O24 0.00025 0.00194 -0.00050
O25 -0.00235 -0.00039 0.00229
O26 0.00380 -0.00593 0.00175
O27 0.00031 0.00061 -0.00053
O28 0.00031 -0.00425 0.00360
O29 0.00023 0.00115 0.00480
O30 -0.00022 -0.00125 -0.00205
O31 -0.00002 -0.00099 -0.00177
O32 -0.00079 0.00131 0.00170
O33 -0.00205 -0.00153 -0.00395
O34 -0.00082 -0.00236 0.00137
O35 0.00282 -0.00046 -0.00279
O36 0.00139 -0.00353 0.00042
Se1 0.07013 -0.52879 0.00892
Se2 -0.00689 -0.01273 -0.00083
Se3 0.00302 0.01155 -0.00465
Se4 -0.00066 0.00178 -0.00441
Se5 -0.00226 0.00139 0.00499
Se6 0.00263 -0.00580 0.00898
Se7 -0.00009 0.00458 -0.00173
Se8 -0.00023 0.00715 -0.00059
Se9 -0.00205 0.00268 0.00186
Se10 -0.00146 0.00023 0.00244
Se11 -0.00308 0.01260 -0.01031
Se12 0.00135 0.00180 -0.00445
Sr1 0.00059 -0.01084 -0.00776
Sr2 -0.00003 0.00170 0.00006
Sr3 0.00701 0.00267 0.00593
Sr4 -0.00035 -0.00656 -0.00204
Ba1 0.00929 -0.01205 0.00173
Ba2 0.00114 0.00367 0.00169
Ba3 0.00164 0.00158 -0.00084
Ba4 -0.01278 0.00145 -0.01631
Ba5 -0.00592 0.02601 0.01758
Ba6 -0.00148 -0.00019 -0.00329
Pb1 -0.01371 0.03107 0.00447
Pb2 -0.00088 0.00220 0.00109

Se1 moved by 0.00213 -0.01485 -0.00002
O1 -0.00511 0.00157 -0.00256
O2 0.00124 0.00221 -0.00132
O3 -0.00167 -0.00303 -0.00148
O4 0.00350 0.00764 -0.00383
O5 0.00046 0.00982 0.00182
O6 -0.00423 -0.00556 0.00021
O7 -0.00504 -0.09859 -0.10433
O8 -0.00205 0.00147 -0.00061
O9 0.00092 -0.00524 0.00471
O10 -0.00205 0.00781 -0.00167
O11 0.13241 -0.08803 0.00618
O12 -0.05634 -0.28764 0.09424
O13 -0.00284 0.00419 0.00061
O14 -0.00157 -0.00115 -0.00219
O15 0.00042 -0.00047 0.00513
O16 0.00087 0.00410 0.00116
O17 -0.00191 -0.00167 -0.00544
O18 0.00227 -0.00492 0.00124
O19 -0.00269 0.00072 0.00676
O20 0.00037 0.00284 -0.00007
O21 0.00059 0.00108 0.00425
O22 0.00175 0.00015 -0.00394
O23 0.00094 0.00051 0.00122
O24 -0.00028 -0.00145 0.00122
O25 -0.00091 0.00221 -0.00027
O26 -0.00468 0.00583 -0.00161
O27 0.00075 -0.00005 0.00020
O28 -0.00099 -0.00369 0.00115
O29 -0.00019 -0.00050 -0.00635
O30 0.00028 0.00152 0.00184
O31 -0.00048 0.00080 -0.00018
O32 0.00168 -0.00200 -0.00174
O33 0.00174 0.00057 0.00413
O34 -0.00090 0.00349 -0.00131
O35 -0.00073 -0.00005 0.00087
O36 -0.00078 0.00086 0.00116
Se1 -0.08410 0.50849 0.00227
Se2 0.00763 0.00698 -0.00083
Se3 -0.00128 -0.01168 0.00017
Se4 0.00353 -0.00234 0.00064
Se5 -0.00097 -0.00105 -0.00566
Se6 -0.00407 0.00577 -0.01200
Se7 0.00147 0.00512 0.00320
Se8 0.00115 -0.00934 0.00138
Se9 0.00183 0.00076 0.00012
Se10 -0.00076 -0.00110 -0.00232
Se11 0.00533 -0.01389 0.01272
Se12 -0.00041 -0.00207 0.00161
Sr1 -0.00095 0.01026 0.00744
Sr2 -0.00054 -0.00166 0.00057
Sr3 -0.00687 -0.00342 -0.00521
Sr4 0.00099 0.00627 0.00353
Ba1 -0.00813 0.01417 -0.00118
Ba2 -0.00192 -0.00521 -0.00145
Ba3 0.00003 0.00041 0.00016
Ba4 0.01160 -0.00311 0.01491
Ba5 0.00665 -0.02473 -0.01609
Ba6 0.00004 -0.00030 0.00199
Pb1 0.01517 -0.02917 -0.00375
Pb2 -0.00019 -0.00456 -0.00144

Se1 moved by -0.00062 -0.00454 0.01428
O1 -0.00198 0.00139 0.00251
O2 0.00189 0.00325 -0.00154
O3 0.00307 -0.00116 0.00456
O4 0.00228 0.00467 0.00491
O5 0.00007 0.00540 0.00365
O6 0.00216 -0.00240 0.00485
O7 0.01188 0.08027 0.32007
O8 0.00029 0.00117 0.00250
O9 -0.00331 0.00142 0.01037
O10 -0.00183 0.00441 0.00121
O11 0.01944 -0.02201 0.05205
O12 -0.04719 -0.19579 0.13178
O13 -0.00225 0.00195 0.00074
O14 0.00005 0.00132 -0.00477
O15 -0.00086 -0.00321 0.00182
O16 0.00108 0.00324 -0.00067
O17 -0.00075 -0.00101 -0.00870
O18 0.00006 -0.00447 0.00070
O19 -0.00075 -0.00099 0.00259
O20 0.00026 0.00217 -0.00107
O21 -0.00111 -0.00350 -0.00405
O22 0.00220 0.00561 -0.00818
O23 0.00226 -0.00113 -0.00068
O24 0.00044 -0.00062 -0.00110
O25 -0.00080 0.00117 -0.00362
O26 -0.00323 0.00081 0.00006
O27 0.00019 -0.00027 -0.00240
O28 -0.00043 -0.00135 -0.00160
O29 0.00003 0.00267 -0.00355
O30 0.00141 -0.00059 -0.00097
O31 0.00015 -0.00154 -0.00435
O32 -0.00153 0.00016 -0.01238
O33 -0.00224 -0.00506 -0.00099
O34 -0.00073 0.00141 -0.00038
O35 0.00600 -0.00491 -0.00471
O36 0.00070 -0.00251 0.00116
Se1 0.01297 0.14758 -0.54415
Se2 -0.00092 0.00089 -0.01633
Se3 -0.00206 -0.01194 0.00077
Se4 0.00118 -0.00215 -0.00231
Se5 -0.00291 0.00058 -0.00039
Se6 0.00056 0.01151 0.00589
Se7 0.00042 0.00326 0.00663
Se8 0.00162 -0.00427 0.00060
Se9 -0.00373 0.00495 0.00236
Se10 -0.00155 0.00145 0.00275
Se11 0.00233 -0.01120 0.00752
Se12 -0.00139 -0.00392 0.01011
Sr1 0.02390 0.00138 0.00986
Sr2 -0.00062 -0.00075 0.00315
Sr3 0.00053 0.00223 -0.00420
Sr4 -0.01480 -0.00911 0.02275
Ba1 -0.01965 0.00257 0.00807
Ba2 -0.00203 -0.00199 -0.00387
Ba3 0.00159 0.00123 0.00354
Ba4 0.01299 -0.00905 0.01838
Ba5 0.00118 0.01076 -0.01388
Ba6 -0.00007 -0.00186 0.00343
Pb1 0.00368 -0.00249 -0.00550
Pb2 -0.00018 0.00033 0.00498

Se1 moved by 0.00062 0.00454 -0.01428
O1 -0.00072 -0.00171 -0.00103
O2 -0.00142 -0.00379 0.00033
O3 -0.00446 0.00769 -0.00665
O4 -0.00263 -0.00356 -0.00534
O5 -0.00061 -0.00291 -0.00156
O6 -0.00216 -0.00023 -0.00377
O7 -0.01329 -0.06934 -0.29588
O8 -0.00058 -0.00044 -0.00072
O9 0.00209 0.00015 -0.00581
O10 0.00205 -0.00305 -0.00218
O11 -0.01692 0.02084 -0.05312
O12 0.04990 0.21137 -0.13693
O13 0.00016 -0.00064 -0.00063
O14 -0.00078 -0.00031 0.00495
O15 0.00108 0.00369 -0.00357
O16 -0.00109 -0.00565 0.00325
O17 0.00203 -0.00113 0.00130
O18 -0.00056 0.00454 0.00001
O19 -0.00014 0.00138 -0.00181
O20 0.00083 -0.00221 0.00030
O21 0.00130 0.00335 0.00722
O22 -0.00272 -0.00521 0.00828
O23 0.00177 -0.00094 0.00012
O24 -0.00047 0.00115 0.00180
O25 -0.00242 0.00061 0.00559
O26 0.00240 -0.00089 0.00012
O27 0.00087 0.00077 0.00205
O28 -0.00025 -0.00657 0.00631
O29 0.00002 -0.00192 0.00211
O30 -0.00131 0.00085 0.00079
O31 -0.00064 0.00133 0.00240
O32 0.00236 -0.00081 0.01213
O33 0.00194 0.00403 0.00123
O34 -0.00100 -0.00027 0.00046
O35 -0.00387 0.00430 0.00277
O36 -0.00012 -0.00024 0.00047
Se1 -0.01447 -0.17396 0.52680
Se2 0.00150 -0.00645 0.01479
Se3 0.00372 0.01179 -0.00510
Se4 0.00171 0.00154 -0.00151
Se5 -0.00033 -0.00026 -0.00023
Se6 -0.00205 -0.01179 -0.00884
Se7 0.00096 0.00641 -0.00514
Se8 -0.00068 0.00206 0.00026
Se9 0.00347 -0.00142 -0.00040
Se10 -0.00069 -0.00226 -0.00264
Se11 -0.00016 0.00993 -0.00535
Se12 0.00229 0.00371 -0.01280
Sr1 -0.02376 -0.00189 -0.01004
Sr2 0.00005 0.00081 -0.00247
Sr3 -0.00030 -0.00306 0.00497
Sr4 0.01513 0.00860 -0.02089
Ba1 0.02098 -0.00037 -0.00757
Ba2 0.00122 0.00050 0.00408
Ba3 0.00008 0.00075 -0.00424
Ba4 -0.01421 0.00756 -0.01981
Ba5 -0.00029 -0.00983 0.01492
Ba6 -0.00138 0.00132 -0.00479
Pb1 -0.00256 0.00474 0.00625
Pb2 -0.00088 -0.00267 -0.00527

Se2 moved by 0.01500 0.00002 0.00001
O1 -0.00003 -0.00080 0.00043
O2 -0.00481 0.00269 -0.00377
O3 0.06885 0.05086 -0.01764
O4 0.00002 0.00283 -0.00148
O5 -0.00290 0.00181 0.00142
O6 0.35734 -0.05833 0.00664
O7 -0.00473 0.00107 0.00128
O8 0.00023 0.00411 0.00136
O9 0.05925 0.00934 0.01213
O10 0.00268 -0.00529 0.00202
O11 -0.01017 -0.00147 -0.00173
O12 -0.00502 -0.00122 0.00119
O13 0.00184 0.00109 -0.00046
O14 0.00087 0.00020 0.00037
O15 -0.00061 0.00023 -0.00044
O16 -0.00107 0.00042 0.00048
O17 0.00217 -0.00144 -0.00394
O18 -0.00131 0.00054 0.00149
O19 0.00112 0.00014 0.00029
O20 0.00066 -0.00039 0.00143
O21 -0.00008 0.00024 0.00249
O22 -0.00186 0.00049 -0.00052
O23 0.00258 -0.00056 0.00043
O24 0.00086 -0.00020 0.00041
O25 -0.00304 0.00119 0.00114
O26 -0.00059 -0.00023 -0.00015
O27 0.00007 0.00004 0.00145
O28 0.00094 -0.00526 0.00281
O29 -0.00007 0.00073 -0.00129
O30 -0.00306 0.00112 0.00047
O31 0.00221 0.00089 0.00066
O32 -0.00110 -0.00113 0.00096
O33 -0.00480 0.00266 0.00570
O34 0.00026 0.00418 0.00057
O35 0.00514 -0.00263 -0.00705
O36 0.00418 -0.00201 0.00128
Se1 0.01812 -0.00435 -0.00199
Se2 -0.52222 0.00294 -0.00601
Se3 0.00556 -0.00198 -0.00206
Se4 -0.00192 -0.00498 -0.00244
Se5 -0.00221 -0.00024 -0.00093
Se6 0.00083 -0.00074 -0.00296
Se7 -0.00032 0.00596 0.00057
Se8 -0.00101 0.00114 -0.00183
Se9 -0.01308 0.00350 0.00143
Se10 0.00064 -0.00251 -0.00487
Se11 0.00088 -0.00196 0.00209
Se12 0.00145 -0.00076 -0.00182
Sr1 0.01604 0.01114 -0.01442
Sr2 -0.00139 -0.00047 0.00023
Sr3 -0.00123 -0.00766 -0.00154
Sr4 0.00250 -0.00521 0.00836
Ba1 0.01178 0.00714 0.02283
Ba2 0.00095 -0.02067 -0.00056
Ba3 0.00045 0.00007 -0.00103
Ba4 0.00256 0.00281 -0.00974
Ba5 0.01326 0.01161 0.00584
Ba6 -0.00039 -0.00025 -0.00031
Pb1 0.00196 0.00024 0.00040
Pb2 0.00077 -0.00073 0.00029

Se2 moved by -0.01500 -0.00002 -0.00001
O1 -0.00276 0.00051 0.00098
O2 0.00530 -0.00328 0.00262
O3 -0.07020 -0.04302 0.01476
O4 -0.00028 -0.00161 0.00093
O5 0.00234 0.00071 0.00069
O6 -0.38985 0.06736 -0.00460
O7 0.00457 0.00008 -0.00039
O8 -0.00060 -0.00346 0.00038
O9 -0.06112 -0.00703 -0.00622
O10 -0.00243 0.00663 -0.00294
O11 0.01423 -0.00036 0.00063
O12 0.00533 0.00022 -0.00012
O13 -0.00393 0.00016 0.00058
O14 -0.00163 0.00080 -0.00018
O15 0.00085 0.00021 -0.00125
O16 0.00105 -0.00290 0.00217
O17 -0.00094 -0.00068 -0.00344
O18 0.00096 -0.00046 -0.00060
O19 -0.00210 0.00027 0.00058
O20 0.00044 0.00037 -0.00220
O21 0.00028 -0.00040 0.00068
O22 0.00139 -0.00009 0.00063
O23 0.00140 -0.00152 -0.00099
O24 -0.00093 0.00070 0.00032
O25 -0.00017 0.00063 0.00085
O26 -0.00018 0.00011 0.00031
O27 0.00098 0.00048 -0.00183
O28 -0.00167 -0.00265 0.00193
O29 0.00012 -0.00005 -0.00015
O30 0.00318 -0.00087 -0.00068
O31 -0.00268 -0.00108 -0.00256
O32 0.00200 0.00050 -0.00111
O33 0.00453 -0.00373 -0.00558
O34 -0.00204 -0.00314 -0.00049
O35 -0.00297 0.00208 0.00510
O36 -0.00360 -0.00064 0.00038
Se1 -0.01956 0.00494 0.00187
Se2 0.55570 -0.02241 0.00293
Se3 -0.00387 0.00194 -0.00235
Se4 0.00499 0.00453 -0.00137
Se5 -0.00099 0.00058 0.00025
Se6 -0.00233 0.00056 -0.00005
Se7 0.00173 0.00370 0.00090
Se8 0.00195 -0.00332 0.00266
Se9 0.01280 -0.00010 0.00027
Se10 -0.00288 0.00172 0.00507
Se11 0.00129 0.00098 0.00002
Se12 -0.00054 0.00053 -0.00095
Sr1 -0.01645 -0.01193 0.01478
Sr2 0.00087 0.00053 0.00042
Sr3 0.00143 0.00707 0.00243
Sr4 -0.00208 0.00474 -0.00680
Ba1 -0.01065 -0.00497 -0.02296
Ba2 -0.00166 0.01938 0.00082
Ba3 0.00124 0.00193 0.00033
Ba4 -0.00384 -0.00448 0.00842
Ba5 -0.01233 -0.01046 -0.00461
Ba6 -0.00108 -0.00026 -0.00105
Pb1 -0.00075 0.00160 0.00037
Pb2 -0.00188 -0.00162 -0.00062

Se2 moved by -0.00213 0.01485 0.00002
O1 -0.00353 -0.00306 0.00163
O2 0.00372 -0.00172 0.00222
O3 0.04079 0.31239 -0.12700
O4 0.00291 -0.00712 0.00083
O5 0.00071 -0.00031 0.00188
O6 -0.13342 0.08858 -0.00100
O7 0.00035 0.00646 -0.00192
O8 -0.00167 -0.00620 0.00109
O9 0.00455 0.11383 0.11374
O10 -0.00424 -0.00681 0.00357
O11 0.00686 0.00286 0.00021
O12 0.00124 0.00536 0.00140
O13 0.00196 -0.00406 0.00105
O14 -0.00136 -0.00032 0.00159
O15 0.00054 -0.00144 -0.00125
O16 0.00016 -0.00319 0.00213
O17 -0.00026 0.00011 -0.00087
O18 0.00168 -0.00029 -0.00110
O19 -0.00186 -0.00033 -0.00295
O20 0.00028 0.00061 0.00377
O21 0.00030 -0.00102 0.00074
O22 0.00053 -0.00011 0.00095
O23 0.00216 -0.00230 -0.00158
O24 -0.00031 0.00049 0.00047
O25 -0.00067 0.00271 0.00241
O26 0.00175 -0.00356 0.00009
O27 0.00071 0.00165 -0.00144
O28 -0.00320 -0.00368 0.00729
O29 0.00043 -0.00236 -0.00041
O30 0.00118 -0.00139 -0.00156
O31 -0.00134 -0.00103 -0.00387
O32 0.00271 0.00059 0.00085
O33 0.00194 -0.00209 -0.00524
O34 -0.00164 -0.00479 0.00074
O35 -0.00114 0.00511 -0.00134
O36 -0.00008 -0.00137 -0.00414
Se1 -0.00919 -0.00963 0.00041
Se2 0.09463 -0.54102 0.01420
Se3 -0.00152 0.00170 -0.00362
Se4 0.00481 0.01464 -0.00789
Se5 -0.00209 0.00092 0.00170
Se6 -0.00295 0.00065 -0.00058
Se7 0.00195 0.00694 -0.00286
Se8 -0.00168 0.00911 -0.00764
Se9 0.00419 -0.00362 0.01111
Se10 -0.00197 0.00072 0.00476
Se11 -0.00026 0.00705 -0.00089
Se12 -0.00011 -0.00039 -0.00306
Sr1 0.00599 -0.01351 0.00390
Sr2 -0.00077 -0.00041 -0.00120
Sr3 -0.00463 0.01968 0.01653
Sr4 -0.01196 0.00194 -0.01456
Ba1 0.00061 -0.00780 -0.00904
Ba2 -0.00925 0.02191 0.00228
Ba3 0.00060 0.00398 0.00043
Ba4 -0.00122 -0.00639 -0.00344
Ba5 0.00948 0.00683 0.00572
Ba6 -0.00063 0.00145 -0.00148
Pb1 0.00256 0.00419 0.00258
Pb2 0.00065 -0.00118 -0.00035

Se2 moved by 0.00213 -0.01485 -0.00002
O1 0.00088 0.00272 -0.00021
O2 -0.00328 0.00123 -0.00341
O3 -0.04562 -0.32867 0.14083
O4 -0.00329 0.00838 -0.00139
O5 -0.00127 0.00285 0.00025
O6 0.12700 -0.09077 0.00255
O7 -0.00050 -0.00534 0.00287
O8 0.00138 0.00698 0.00062
O9 -0.00626 -0.11240 -0.11261
O10 0.00445 0.00820 -0.00452
O11 -0.00285 -0.00489 -0.00134
O12 -0.00098 -0.00631 -0.00038
O13 -0.00401 0.00535 -0.00092
O14 0.00061 0.00131 -0.00143
O15 -0.00033 0.00182 -0.00042
O16 -0.00019 0.00076 0.00051
O17 0.00152 -0.00222 -0.00657
O18 -0.00208 0.00033 0.00197
O19 0.00096 0.00071 0.00385
O20 0.00081 -0.00061 -0.00444
O21 -0.00012 0.00085 0.00241
O22 -0.00104 0.00053 -0.00089
O23 0.00188 0.00022 0.00106
O24 0.00027 -0.00003 0.00024
O25 -0.00258 -0.00088 -0.00043
O26 -0.00257 0.00347 0.00005
O27 0.00035 -0.00112 0.00112
O28 0.00254 -0.00423 -0.00260
O29 -0.00039 0.00304 -0.00105
O30 -0.00112 0.00166 0.00137
O31 0.00086 0.00085 0.00193
O32 -0.00185 -0.00125 -0.00096
O33 -0.00223 0.00115 0.00550
O34 -0.00007 0.00596 -0.00069
O35 0.00324 -0.00565 -0.00059
O36 0.00068 -0.00129 0.00571
Se1 0.00742 0.01038 -0.00046
Se2 -0.08410 0.55788 -0.02884
Se3 0.00328 -0.00184 -0.00078
Se4 -0.00195 -0.01529 0.00420
Se5 -0.00114 -0.00055 -0.00240
Se6 0.00146 -0.00079 -0.00241
Se7 -0.00057 0.00273 0.00440
Se8 0.00259 -0.01114 0.00829
Se9 -0.00445 0.00699 -0.00914
Se10 -0.00025 -0.00157 -0.00468
Se11 0.00245 -0.00810 0.00305
Se12 0.00104 0.00010 0.00030
Sr1 -0.00621 0.01308 -0.00413
Sr2 0.00019 0.00044 0.00184
Sr3 0.00505 -0.02078 -0.01611
Sr4 0.01265 -0.00236 0.01628
Ba1 0.00074 0.01006 0.00969
Ba2 0.00828 -0.02336 -0.00203
Ba3 0.00108 -0.00199 -0.00110
Ba4 0.00003 0.00464 0.00220
Ba5 -0.00845 -0.00595 -0.00452
Ba6 -0.00085 -0.00196 0.00016
Pb1 -0.00142 -0.00222 -0.00185
Pb2 -0.00170 -0.00117 0.00001

Se2 moved by -0.00062 -0.00454 0.01428
O1 0.00193 0.00405 0.00055
O2 -0.00132 0.00202 -0.00003
O3 -0.04020 -0.24631 0.17191
O4 -0.00344 0.00573 0.00183
O5 0.00002 0.00234 0.00292
O6 0.00816 -0.02365 0.05512
O7 -0.00446 0.00075 0.00851
O8 0.00118 0.00486 0.00401
O9 0.01390 0.07885 0.27413
O10 0.00247 0.00519 0.00267
O11 0.00363 -0.00195 0.00350
O12 0.00143 -0.00410 0.00581
O13 -0.00269 0.00064 0.00029
O14 -0.00071 0.00146 -0.00490
O15 0.00125 -0.00170 0.00027
O16 -0.00041 -0.00010 0.00039
O17 -0.00101 -0.00048 -0.01446
O18 0.00580 -0.00433 -0.00327
O19 -0.00313 -0.00445 -0.00026
O20 0.00065 0.00193 -0.00321
O21 0.00080 -0.00209 -0.00218
O22 0.00049 0.00290 -0.00428
O23 0.00279 -0.00204 -0.00150
O24 -0.00048 -0.00051 -0.00220
O25 -0.00125 0.00187 -0.00355
O26 -0.00245 0.00135 0.00048
O27 0.00115 -0.00001 -0.00131
O28 0.00247 0.00158 -0.00696
O29 -0.00077 0.00250 -0.00126
O30 0.00042 0.00012 -0.00063
O31 -0.00174 -0.00285 -0.00665
O32 -0.00064 -0.00050 -0.00446
O33 -0.00002 -0.00116 0.00137
O34 0.00083 0.00556 -0.00143
O35 0.00092 -0.00600 -0.00230
O36 -0.00102 -0.00474 0.00274
Se1 -0.00081 0.00362 -0.01569
Se2 0.01424 0.20000 -0.53522
Se3 0.00139 -0.00244 -0.00309
Se4 -0.00360 -0.01692 0.00206
Se5 -0.00186 0.00195 0.00188
Se6 -0.00500 0.00420 0.00003
Se7 0.00024 0.00054 0.01246
Se8 0.00113 -0.00772 0.00509
Se9 0.00055 0.01384 0.00890
Se10 -0.00243 0.00009 0.00058
Se11 0.00270 -0.00457 0.00182
Se12 -0.00028 -0.00250 0.00420
Sr1 -0.01870 0.00219 0.00496
Sr2 -0.00023 -0.00075 0.00388
Sr3 0.00004 0.01165 -0.01292
Sr4 0.01543 -0.00870 0.02087
Ba1 0.02417 0.00107 0.01125
Ba2 0.00186 -0.00451 -0.00500
Ba3 0.00093 0.00197 0.00428
Ba4 -0.01382 -0.01102 0.01940
Ba5 0.00078 0.00221 -0.00365
Ba6 -0.00112 -0.00110 0.00268
Pb1 -0.00109 0.00111 -0.00543
Pb2 0.00088 -0.00094 0.00500

Se2 moved by 0.00062 0.00454 -0.01428
O1 -0.00465 -0.00435 0.00088
O2 0.00175 -0.00255 -0.00120
O3 0.03737 0.23287 -0.16499
O4 0.00313 -0.00451 -0.00236
O5 -0.00061 0.00018 -0.00082
O6 -0.00645 0.02005 -0.05416
O7 0.00409 0.00044 -0.00759
O8 -0.00151 -0.00412 -0.00225
O9 -0.01428 -0.08726 -0.28981
O10 -0.00221 -0.00370 -0.00373
O11 0.00028 -0.00001 -0.00464
O12 -0.00118 0.00316 -0.00482
O13 0.00062 0.00066 -0.00020
O14 -0.00004 -0.00044 0.00510
O15 -0.00102 0.00215 -0.00198
O16 0.00037 -0.00235 0.00224
O17 0.00230 -0.00165 0.00712
O18 -0.00624 0.00444 0.00415
O19 0.00221 0.00487 0.00111
O20 0.00044 -0.00200 0.00244
O21 -0.00061 0.00192 0.00534
O22 -0.00100 -0.00249 0.00438
O23 0.00122 -0.00002 0.00095
O24 0.00045 0.00102 0.00292
O25 -0.00201 -0.00007 0.00555
O26 0.00166 -0.00147 -0.00032
O27 -0.00009 0.00051 0.00099
O28 -0.00312 -0.00946 0.01163
O29 0.00081 -0.00180 -0.00015
O30 -0.00036 0.00015 0.00045
O31 0.00124 0.00263 0.00471
O32 0.00150 -0.00015 0.00436
O33 -0.00031 0.00018 -0.00108
O34 -0.00259 -0.00444 0.00153
O35 0.00127 0.00542 0.00056
O36 0.00161 0.00197 -0.00109
Se1 -0.00078 -0.00305 0.01554
Se2 -0.01485 -0.17468 0.54499
Se3 0.00036 0.00234 -0.00128
Se4 0.00658 0.01633 -0.00588
Se5 -0.00136 -0.00163 -0.00256
Se6 0.00355 -0.00440 -0.00301
Se7 0.00115 0.00906 -0.01099
Se8 -0.00021 0.00566 -0.00428
Se9 -0.00078 -0.01023 -0.00696
Se10 0.00020 -0.00091 -0.00052
Se11 -0.00053 0.00357 0.00028
Se12 0.00121 0.00224 -0.00699
Sr1 0.01835 -0.00268 -0.00518
Sr2 -0.00034 0.00082 -0.00320
Sr3 0.00025 -0.01248 0.01374
Sr4 -0.01470 0.00810 -0.01914
Ba1 -0.02324 0.00114 -0.01076
Ba2 -0.00263 0.00282 0.00524
Ba3 0.00075 0.00001 -0.00499
Ba4 0.01285 0.00946 -0.02091
Ba5 0.00010 -0.00130 0.00479
Ba6 -0.00035 0.00058 -0.00404
Pb1 0.00227 0.00083 0.00620
Pb2 -0.00194 -0.00139 -0.00533

Se3 moved by 0.01500 0.00002 0.00001
O1 -0.00040 0.00028 0.00195
O2 0.37918 -0.07211 0.00892
O3 -0.00172 0.00485 -0.00175
O4 -0.00094 0.00036 0.00023
O5 0.05983 0.00972 0.00798
O6 -0.00484 0.00150 -0.00261
O7 -0.00020 0.00033 0.00241
O8 0.00172 0.00022 0.00087
O9 -0.00324 0.00127 0.00256
O10 -0.00511 0.00027 -0.00022
O11 0.00417 0.00097 -0.00106
O12 0.00261 -0.00627 0.00280
O13 -0.01293 -0.00036 -0.00137
O14 -0.00335 0.00152 0.00066
O15 0.00026 0.00191 -0.00208
O16 0.07370 0.05587 -0.02019
O17 -0.00384 0.00218 0.00214
O18 -0.00041 -0.00016 0.00017
O19 0.00022 0.00404 0.00008
O20 -0.00317 0.00073 -0.00094
O21 -0.00006 0.00023 0.00103
O22 0.00362 -0.00073 0.00018
O23 0.00339 -0.00148 -0.00075
O24 0.00085 0.00361 0.00087
O25 0.00206 -0.00046 -0.00408
O26 -0.00147 0.00051 0.00093
O27 0.00169 -0.00109 0.00061
O28 -0.00065 -0.00429 0.00399
O29 -0.00025 0.00066 0.00020
O30 0.00133 -0.00014 0.00015
O31 -0.00120 -0.00095 0.00034
O32 0.00243 0.00058 0.00128
O33 0.00161 -0.00093 0.00027
O34 0.00010 0.00004 0.00025
O35 -0.00012 0.00013 -0.00017
O36 -0.00131 -0.00125 0.00036
Se1 -0.00138 0.00238 -0.00245
Se2 0.00500 -0.00459 -0.00059
Se3 -0.54842 0.01060 -0.00379
Se4 0.00061 -0.00052 -0.00260
Se5 -0.00424 -0.00448 -0.00025
Se6 -0.00108 -0.00131 -0.00044
Se7 0.00228 0.00282 -0.00435
Se8 0.01794 -0.00523 0.00027
Se9 0.00060 0.00125 0.00022
Se10 -0.00224 0.00088 -0.00042
Se11 0.00267 -0.00089 -0.00033
Se12 -0.01111 0.00163 0.00020
Sr1 -0.00146 -0.00092 -0.00037
Sr2 0.01618 0.01276 -0.01536
Sr3 0.00127 -0.00088 0.00048
Sr4 0.00140 -0.00013 0.00074
Ba1 0.00169 -0.01976 -0.00046
Ba2 0.01062 0.00557 0.02379
Ba3 0.00116 0.00110 -0.00005
Ba4 0.01247 0.00962 0.00461
Ba5 0.00432 0.00417 -0.00889
Ba6 -0.00112 -0.00099 -0.00150
Pb1 -0.00095 -0.00800 -0.00060
Pb2 0.00023 -0.00663 0.00613

Se3 moved by -0.01500 -0.00002 -0.00001
O1 -0.00227 -0.00059 -0.00050
O2 -0.34730 0.05976 -0.01064
O3 0.00030 0.00175 -0.00040
O4 0.00060 0.00084 -0.00078
O5 -0.05980 -0.00782 -0.00731
O6 0.00475 -0.00408 0.00365
O7 -0.00012 0.00083 -0.00153
O8 -0.00199 0.00050 0.00088
O9 0.00195 0.00035 0.00203
O10 0.00528 0.00113 -0.00077
O11 -0.00023 -0.00281 -0.00008
O12 -0.00237 0.00535 -0.00182
O13 0.01073 0.00157 0.00145
O14 0.00257 -0.00051 -0.00045
O15 -0.00008 -0.00149 0.00038
O16 -0.07402 -0.05928 0.02343
O17 0.00508 -0.00423 -0.00942
O18 -0.00003 0.00026 0.00072
O19 -0.00110 -0.00357 0.00078
O20 0.00413 -0.00075 0.00022
O21 0.00024 -0.00039 0.00215
O22 -0.00412 0.00107 -0.00013
O23 0.00070 -0.00062 0.00021
O24 -0.00083 -0.00301 -0.00015
O25 -0.00536 0.00227 0.00609
O26 0.00061 -0.00062 -0.00078
O27 -0.00059 0.00161 -0.00095
O28 -0.00003 -0.00363 0.00076
O29 0.00027 0.00003 -0.00163
O30 -0.00124 0.00039 -0.00032
O31 0.00065 0.00073 -0.00226
O32 -0.00158 -0.00125 -0.00144
O33 -0.00186 -0.00007 -0.00004
O34 -0.00180 0.00109 -0.00018
O35 0.00220 -0.00069 -0.00177
O36 0.00186 -0.00146 0.00123
Se1 -0.00014 -0.00181 0.00238
Se2 -0.00443 -0.00110 -0.00098
Se3 0.51834 0.00292 0.00071
Se4 0.00228 -0.00009 -0.00119
Se5 0.00087 0.00465 -0.00039
Se6 -0.00037 0.00111 -0.00256
Se7 -0.00089 0.00681 0.00574
Se8 -0.01706 0.00302 0.00055
Se9 -0.00081 0.00223 0.00175
Se10 0.00000 -0.00169 0.00052
Se11 -0.00044 -0.00010 0.00246
Se12 0.01211 -0.00179 -0.00273
Sr1 0.00125 0.00035 0.00025
Sr2 -0.01648 -0.01245 0.01550
Sr3 -0.00099 0.00013 0.00033
Sr4 -0.00080 -0.00032 0.00085
Ba1 -0.00059 0.02179 0.00086
Ba2 -0.01134 -0.00697 -0.02298
Ba3 0.00052 0.00089 -0.00065
Ba4 -0.01366 -0.01144 -0.00605
Ba5 -0.00331 -0.00319 0.01001
Ba6 -0.00035 0.00048 0.00014
Pb1 0.00220 0.00963 0.00130
Pb2 -0.00111 0.00432 -0.00644

Se3 moved by -0.00213 0.01485 0.00002
O1 -0.00263 -0.00151 -0.00222
O2 -0.12773 0.08870 -0.00357
O3 -0.00047 0.00125 0.00022
O4 0.00053 -0.00131 -0.00024
O5 0.00531 0.10558 0.11929
O6 0.00352 -0.00296 0.00368
O7 -0.00014 0.00111 0.00444
O8 -0.00151 0.00046 -0.00153
O9 0.00042 -0.00044 0.00346
O10 0.00129 0.00625 0.00037
O11 0.00642 -0.00814 0.00068
O12 -0.00411 -0.00886 0.00504
O13 0.00313 0.00469 0.00058
O14 0.00087 -0.00092 -0.00162
O15 0.00173 -0.00470 -0.00059
O16 0.06113 0.31400 -0.13058
O17 0.00279 -0.00277 -0.00978
O18 0.00146 -0.00301 0.00009
O19 -0.00084 -0.00559 0.00030
O20 -0.00006 0.00506 -0.00371
O21 0.00017 -0.00324 0.00056
O22 -0.00089 0.00076 -0.00538
O23 0.00063 -0.00379 0.00080
O24 -0.00051 -0.00476 0.00073
O25 -0.00505 0.00640 0.00002
O26 0.00174 0.00011 -0.00146
O27 -0.00150 0.00097 0.00375
O28 0.00002 -0.00219 0.00079
O29 0.00014 -0.00053 -0.00131
O30 -0.00167 -0.00077 0.00132
O31 0.00573 0.00021 0.00099
O32 -0.00041 -0.00123 -0.00286
O33 -0.00098 0.00061 0.00294
O34 -0.00111 0.00114 0.00017
O35 0.00344 0.00236 0.00388
O36 0.00118 -0.00273 0.00256
Se1 -0.00449 0.01100 -0.00858
Se2 -0.00237 -0.00106 -0.00292
Se3 0.07492 -0.53522 0.01965
Se4 0.00201 -0.00044 -0.00028
Se5 0.00051 0.01416 -0.00535
Se6 -0.00189 0.00592 -0.00192
Se7 -0.00018 0.00576 0.00609
Se8 -0.00659 -0.01016 0.00098
Se9 -0.00192 0.00242 -0.00233
Se10 0.00004 0.00098 -0.00329
Se11 -0.00107 0.00058 0.00162
Se12 0.00530 -0.00566 0.00896
Sr1 -0.00067 -0.00060 -0.00160
Sr2 0.00605 -0.01375 0.00512
Sr3 0.00148 0.00230 0.00179
Sr4 0.00111 -0.00065 0.00077
Ba1 -0.00839 0.02577 0.00239
Ba2 -0.00128 -0.00986 -0.01030
Ba3 0.00083 0.00328 -0.00077
Ba4 0.00792 0.00520 0.00448
Ba5 0.00048 -0.00407 -0.00315
Ba6 -0.00102 0.00254 0.00039
Pb1 -0.00363 0.02221 0.01600
Pb2 -0.01921 -0.00087 -0.01957

Se3 moved by 0.00213 -0.01485 -0.00002
O1 -0.00012 0.00119 0.00361
O2 0.13482 -0.08990 0.00196
O3 -0.00094 0.00529 -0.00236
O4 -0.00083 0.00257 -0.00032
O5 -0.00543 -0.10320 -0.11409
O6 -0.00355 0.00028 -0.00260
O7 -0.00016 0.00002 -0.00365
O8 0.00116 0.00031 0.00327
O9 -0.00169 0.00202 0.00110
O10 -0.00106 -0.00492 -0.00132
O11 -0.00250 0.00619 -0.00184
O12 0.00439 0.00788 -0.00403
O13 -0.00527 -0.00333 -0.00048
O14 -0.00160 0.00190 0.00181
O15 -0.00147 0.00513 -0.00110
O16 -0.05663 -0.29513 0.11808
O17 -0.00152 0.00058 0.00235
O18 -0.00188 0.00309 0.00081
O19 -0.00009 0.00598 0.00059
O20 0.00100 -0.00506 0.00288
O21 0.00003 0.00308 0.00264
O22 0.00038 -0.00042 0.00551
O23 0.00333 0.00174 -0.00133
O24 0.00047 0.00524 0.00002
O25 0.00183 -0.00462 0.00197
O26 -0.00255 -0.00016 0.00162
O27 0.00255 -0.00047 -0.00407
O28 -0.00070 -0.00573 0.00392
O29 -0.00009 0.00123 -0.00010
O30 0.00176 0.00105 -0.00147
O31 -0.00622 -0.00041 -0.00295
O32 0.00127 0.00056 0.00273
O33 0.00070 -0.00164 -0.00267
O34 -0.00062 0.00005 -0.00008
O35 -0.00132 -0.00295 -0.00580
O36 -0.00059 -0.00001 -0.00091
Se1 0.00296 -0.01057 0.00870
Se2 0.00285 -0.00454 0.00134
Se3 -0.08466 0.51477 -0.01146
Se4 0.00093 -0.00023 -0.00349
Se5 -0.00369 -0.01380 0.00459
Se6 0.00042 -0.00609 -0.00110
Se7 0.00156 0.00392 -0.00459
Se8 0.00771 0.00785 -0.00017
Se9 0.00169 0.00112 0.00430
Se10 -0.00227 -0.00181 0.00334
Se11 0.00327 -0.00162 0.00048
Se12 -0.00435 0.00554 -0.01176
Sr1 0.00051 0.00006 0.00151
Sr2 -0.00655 0.01367 -0.00436
Sr3 -0.00117 -0.00313 -0.00097
Sr4 -0.00055 0.00019 0.00083
Ba1 0.00977 -0.02358 -0.00199
Ba2 0.00032 0.00835 0.01030
Ba3 0.00086 -0.00129 0.00003
Ba4 -0.00921 -0.00675 -0.00588
Ba5 0.00045 0.00515 0.00418
Ba6 -0.00046 -0.00307 -0.00177
Pb1 0.00471 -0.02008 -0.01492
Pb2 0.01805 -0.00152 0.01918

Se3 moved by -0.00062 -0.00454 0.01428
O1 -0.00018 -0.00058 -0.00015
O2 0.01285 -0.02125 0.05326
O3 -0.00073 0.00386 -0.00188
O4 0.00063 0.00005 -0.00018
O5 0.01044 0.08444 0.30188
O6 -0.00150 0.00053 0.00086
O7 0.00000 0.00200 -0.00272
O8 -0.00162 -0.00369 -0.00086
O9 -0.00033 0.00164 0.00413
O10 0.00150 -0.00291 0.00482
O11 0.00163 -0.00405 -0.00100
O12 0.00281 0.00335 0.00408
O13 0.00071 -0.00026 0.00428
O14 -0.00019 0.00034 -0.00030
O15 -0.00093 0.00253 0.00296
O16 -0.05071 -0.21714 0.15447
O17 0.00082 -0.00194 -0.00222
O18 -0.00123 0.00097 0.00119
O19 -0.00176 0.00413 0.00630
O20 -0.00219 0.00070 0.00788
O21 -0.00052 0.00296 0.00277
O22 -0.00158 -0.00339 0.00237
O23 0.00415 0.00350 -0.00090
O24 0.00160 0.00514 -0.00058
O25 -0.00128 -0.00332 0.00103
O26 0.00347 -0.00432 -0.00202
O27 0.00245 0.00530 -0.00851
O28 0.00001 -0.00442 0.00122
O29 0.00046 -0.00130 -0.00448
O30 0.00092 0.00120 -0.00525
O31 -0.00487 0.00020 -0.00647
O32 -0.00072 -0.00334 -0.00572
O33 -0.00194 -0.00007 -0.01109
O34 -0.00128 0.00004 -0.00269
O35 0.00004 -0.00050 -0.00901
O36 0.00099 0.00221 -0.00425
Se1 -0.00177 -0.00589 0.00482
Se2 0.00079 -0.00455 -0.00150
Se3 0.02014 0.15995 -0.55067
Se4 0.00086 0.00150 0.00101
Se5 -0.00570 -0.01717 0.00165
Se6 0.00067 -0.00208 -0.00337
Se7 -0.00056 0.00539 0.00126
Se8 -0.00008 0.00184 -0.01446
Se9 0.00026 -0.00136 0.00819
Se10 -0.00173 -0.00382 0.01142
Se11 -0.00215 0.00195 0.00311
Se12 0.00176 0.01174 0.00606
Sr1 0.00034 -0.00103 0.00437
Sr2 -0.01986 0.00200 0.00548
Sr3 -0.00111 -0.00102 -0.00353
Sr4 0.00108 0.00084 0.00477
Ba1 0.00312 -0.00240 -0.00551
Ba2 0.02408 -0.00020 0.01192
Ba3 0.00057 -0.00049 0.00268
Ba4 -0.00021 0.00122 -0.00524
Ba5 -0.01357 -0.00915 0.02145
Ba6 -0.00073 0.00070 0.00360
Pb1 0.00130 0.01860 -0.01513
Pb2 0.02059 -0.00919 0.02437

Se3 moved by 0.00062 0.00454 -0.01428
O1 -0.00251 0.00026 0.00160
O2 -0.01411 0.02173 -0.05439
O3 -0.00069 0.00270 -0.00025
O4 -0.00095 0.00115 -0.00035
O5 -0.01213 -0.07185 -0.27812
O6 0.00147 -0.00317 0.00026
O7 -0.00031 -0.00080 0.00361
O8 0.00130 0.00440 0.00263
O9 -0.00092 -0.00003 0.00047
O10 -0.00126 0.00424 -0.00575
O11 0.00229 0.00216 -0.00013
O12 -0.00258 -0.00440 -0.00296
O13 -0.00276 0.00157 -0.00417
O14 -0.00054 0.00066 0.00050
O15 0.00114 -0.00208 -0.00468
O16 0.05312 0.23413 -0.16079
O17 0.00047 -0.00021 -0.00523
O18 0.00079 -0.00087 -0.00031
O19 0.00085 -0.00372 -0.00545
O20 0.00332 -0.00075 -0.00866
O21 0.00070 -0.00316 0.00038
O22 0.00109 0.00384 -0.00231
O23 -0.00012 -0.00560 0.00034
O24 -0.00160 -0.00460 0.00128
O25 -0.00201 0.00512 0.00080
O26 -0.00427 0.00418 0.00219
O27 -0.00142 -0.00480 0.00821
O28 -0.00069 -0.00347 0.00348
O29 -0.00042 0.00199 0.00306
O30 -0.00083 -0.00097 0.00505
O31 0.00439 -0.00041 0.00452
O32 0.00160 0.00270 0.00560
O33 0.00162 -0.00093 0.01124
O34 -0.00046 0.00108 0.00277
O35 0.00209 -0.00004 0.00707
O36 -0.00040 -0.00495 0.00586
Se1 0.00026 0.00634 -0.00487
Se2 -0.00029 -0.00109 -0.00011
Se3 -0.01816 -0.19044 0.53354
Se4 0.00205 -0.00209 -0.00480
Se5 0.00239 0.01747 -0.00229
Se6 -0.00212 0.00188 0.00041
Se7 0.00194 0.00427 0.00026
Se8 0.00103 -0.00399 0.01535
Se9 -0.00049 0.00486 -0.00622
Se10 -0.00051 0.00306 -0.01129
Se11 0.00432 -0.00293 -0.00102
Se12 -0.00086 -0.01211 -0.00881
Sr1 -0.00050 0.00043 -0.00451
Sr2 0.01952 -0.00202 -0.00474
Sr3 0.00140 0.00021 0.00433
Sr4 -0.00051 -0.00130 -0.00318
Ba1 -0.00195 0.00483 0.00592
Ba2 -0.02458 -0.00124 -0.01174
Ba3 0.00111 0.00249 -0.00338
Ba4 -0.00093 -0.00281 0.00389
Ba5 0.01426 0.01004 -0.02012
Ba6 -0.00073 -0.00121 -0.00495
Pb1 -0.00010 -0.01679 0.01580
Pb2 -0.02181 0.00700 -0.02483

Se4 moved by 0.01500 0.00002 0.00001
O1 0.33650 -0.07552 0.01379
O2 0.00103 -0.00004 0.00010
O3 0.00278 -0.00450 0.00272
O4 -0.00511 0.00084 0.00011
O5 0.00142 0.00036 0.00138
O6 0.00407 -0.00101 0.00024
O7 -0.00272 0.00096 0.00098
O8 0.06295 0.00757 0.00784
O9 -0.00024 0.00091 0.00509
O10 -0.00065 0.00019 0.00026
O11 -0.00432 0.00138 -0.00408
O12 -0.00092 0.00102 -0.00007
O13 -0.00212 0.00122 0.00121
O14 0.00393 -0.00164 -0.00635
O15 -0.00237 0.00135 -0.00231
O16 0.00069 -0.00226 0.00087
O17 0.00277 -0.00023 -0.00267
O18 -0.00184 0.00080 0.00066
O19 0.00251 0.00023 0.00131
O20 0.00022 0.00022 0.00066
O21 -0.00132 -0.00089 0.00268
O22 -0.00090 0.00019 0.00152
O23 0.00310 -0.00135 0.00006
O24 0.00086 -0.00077 0.00145
O25 -0.00439 0.00179 0.00143
O26 -0.01252 -0.00013 -0.00156
O27 0.00111 0.00219 0.00016
O28 0.00421 -0.00462 0.00388
O29 -0.00385 0.00088 -0.00088
O30 0.00084 -0.00048 -0.00063
O31 -0.00035 0.00004 -0.00169
O32 -0.00365 0.00211 0.00503
O33 0.00009 0.00275 -0.00002
O34 0.07784 0.06845 -0.02089
O35 0.00079 -0.00071 -0.00158
O36 0.00061 0.00011 -0.00025
Se1 0.00417 -0.00107 -0.00056
Se2 -0.00320 0.00013 -0.00541
Se3 0.00004 0.00038 -0.00271
Se4 -0.51572 0.00555 -0.01366
Se5 -0.00233 0.00108 -0.00073
Se6 -0.00003 -0.00182 -0.00160
Se7 -0.01223 0.00726 0.00164
Se8 0.00223 -0.00130 -0.00122
Se9 -0.00060 0.00094 0.00218
Se10 -0.00222 -0.00289 0.00027
Se11 0.02062 -0.00686 0.00062
Se12 0.00204 -0.00183 -0.00560
Sr1 0.00220 -0.01961 -0.00116
Sr2 -0.00081 -0.00054 -0.00031
Sr3 0.00354 0.00225 -0.00937
Sr4 0.01125 0.00893 0.00592
Ba1 -0.00090 0.00051 -0.00018
Ba2 -0.00240 -0.00751 -0.00126
Ba3 0.00176 -0.00415 0.00605
Ba4 0.00070 -0.00061 -0.00070
Ba5 0.00186 -0.00015 0.00066
Ba6 0.01597 0.01136 -0.01545
Pb1 0.01281 0.00954 0.03184
Pb2 0.00017 -0.00102 0.00029

Se4 moved by -0.01500 -0.00002 -0.00001
O1 -0.36956 0.08810 -0.01239
O2 -0.00062 -0.00050 -0.00131
O3 -0.00417 0.01096 -0.00474
O4 0.00483 0.00035 -0.00062
O5 -0.00204 0.00217 0.00072
O6 -0.00410 -0.00168 0.00084
O7 0.00242 0.00019 -0.00011
O8 -0.06388 -0.00621 -0.00468
O9 -0.00103 0.00071 -0.00050
O10 0.00090 0.00116 -0.00121
O11 0.00834 -0.00336 0.00300
O12 0.00118 -0.00202 0.00112
O13 0.00011 0.00008 -0.00110
O14 -0.00461 0.00263 0.00651
O15 0.00262 -0.00092 0.00063
O16 -0.00074 -0.00018 0.00176
O17 -0.00147 -0.00188 -0.00467
O18 0.00144 -0.00072 0.00022
O19 -0.00350 0.00018 -0.00046
O20 0.00089 -0.00025 -0.00142
O21 0.00155 0.00075 0.00046
O22 0.00040 0.00021 -0.00146
O23 0.00090 -0.00071 -0.00060
O24 -0.00093 0.00128 -0.00072
O25 0.00117 0.00001 0.00055
O26 0.01178 0.00008 0.00176
O27 -0.00008 -0.00175 -0.00049
O28 -0.00491 -0.00323 0.00086
O29 0.00403 -0.00022 -0.00053
O30 -0.00082 0.00077 0.00045
O31 -0.00013 -0.00026 -0.00027
O32 0.00455 -0.00281 -0.00523
O33 -0.00040 -0.00382 0.00024
O34 -0.07922 -0.06704 0.02076
O35 0.00134 0.00014 -0.00036
O36 0.00001 -0.00283 0.00187
Se1 -0.00574 0.00174 0.00045
Se2 0.00372 -0.00574 0.00376
Se3 0.00171 -0.00047 -0.00167
Se4 0.54926 -0.01999 0.00889
Se5 -0.00088 -0.00077 0.00005
Se6 -0.00145 0.00167 -0.00139
Se7 0.01355 0.00228 -0.00040
Se8 -0.00135 -0.00090 0.00204
Se9 0.00035 0.00258 -0.00020
Se10 0.00009 0.00219 -0.00019
Se11 -0.01829 0.00582 0.00148
Se12 -0.00112 0.00161 0.00290
Sr1 -0.00236 0.01930 0.00108
Sr2 0.00025 0.00060 0.00097
Sr3 -0.00340 -0.00310 0.01019
Sr4 -0.01063 -0.00922 -0.00424
Ba1 0.00211 0.00175 0.00058
Ba2 0.00151 0.00626 0.00158
Ba3 -0.00023 0.00612 -0.00680
Ba4 -0.00186 -0.00099 -0.00065
Ba5 -0.00096 0.00106 0.00048
Ba6 -0.01764 -0.01211 0.01455
Pb1 -0.01163 -0.00775 -0.03178
Pb2 -0.00124 -0.00132 -0.00061

Se4 moved by -0.00213 0.01485 0.00002
O1 -0.14470 0.10261 0.00029
O2 -0.00028 -0.00153 -0.00256
O3 -0.00557 -0.00420 0.00303
O4 -0.00025 0.00707 0.00034
O5 -0.00239 0.00199 -0.00297
O6 0.00481 -0.00745 0.00201
O7 0.00018 -0.00083 0.00081
O8 0.00209 0.09328 0.09674
O9 -0.00047 0.00151 0.00796
O10 0.00130 -0.00127 -0.00091
O11 0.00628 -0.00166 0.00276
O12 0.00015 -0.00285 0.00146
O13 0.00109 0.00065 -0.00151
O14 -0.00286 0.00518 -0.00066
O15 0.00176 -0.00118 0.00146
O16 -0.00045 -0.00026 0.00177
O17 0.00005 -0.00196 -0.00646
O18 0.00124 0.00138 0.00288
O19 -0.00255 0.00118 0.00285
O20 0.00062 -0.00097 -0.00080
O21 0.00275 0.00025 0.00376
O22 0.00004 0.00147 -0.00045
O23 0.00066 -0.00166 0.00133
O24 -0.00209 0.00034 0.00449
O25 -0.00044 -0.00089 -0.00025
O26 0.00399 0.00377 0.00029
O27 -0.00032 -0.00525 0.00082
O28 -0.00094 -0.00389 -0.00430
O29 -0.00160 0.00619 -0.00331
O30 -0.00179 -0.00236 0.00102
O31 0.00014 -0.00292 -0.00115
O32 0.00245 -0.00114 -0.00529
O33 -0.00118 -0.00650 -0.00008
O34 0.05829 0.28795 -0.09021
O35 0.00275 -0.00375 -0.00155
O36 0.00250 -0.00833 0.00187
Se1 -0.00274 0.00235 -0.00136
Se2 -0.00399 0.01123 -0.01327
Se3 0.00076 -0.00022 -0.00031
Se4 0.09671 -0.50958 0.00131
Se5 -0.00002 0.00189 -0.00447
Se6 -0.00132 0.00071 -0.00454
Se7 0.00430 -0.00075 0.01177
Se8 -0.00196 -0.00047 0.00117
Se9 -0.00087 0.00994 -0.00010
Se10 0.00137 0.01086 -0.00358
Se11 -0.00627 -0.01045 0.00124
Se12 -0.00047 0.00096 0.00276
Sr1 -0.01069 0.02179 0.00355
Sr2 -0.00069 0.00269 0.00110
Sr3 -0.00034 -0.00624 -0.00221
Sr4 0.00799 0.00279 0.00628
Ba1 -0.00041 0.00119 -0.00227
Ba2 -0.00674 0.02394 0.01777
Ba3 -0.01167 0.00305 -0.01643
Ba4 0.00042 -0.00024 -0.00121
Ba5 0.00235 0.00442 0.00260
Ba6 0.00812 -0.01291 0.00043
Pb1 0.00109 -0.01205 -0.01452
Pb2 -0.00020 0.00109 -0.00117

Se4 moved by 0.00213 -0.01485 -0.00002
O1 0.13424 -0.10171 0.00139
O2 0.00075 0.00099 0.00140
O3 0.00413 0.01077 -0.00512
O4 -0.00007 -0.00582 -0.00089
O5 0.00186 0.00050 0.00512
O6 -0.00476 0.00478 -0.00090
O7 -0.00050 0.00202 0.00009
O8 -0.00296 -0.09216 -0.09688
O9 -0.00080 0.00013 -0.00323
O10 -0.00111 0.00256 -0.00002
O11 -0.00234 -0.00019 -0.00390
O12 0.00010 0.00191 -0.00043
O13 -0.00314 0.00059 0.00161
O14 0.00209 -0.00413 0.00084
O15 -0.00157 0.00166 -0.00323
O16 0.00042 -0.00223 0.00085
O17 0.00123 -0.00016 -0.00093
O18 -0.00169 -0.00127 -0.00201
O19 0.00163 -0.00072 -0.00208
O20 0.00048 0.00093 0.00003
O21 -0.00257 -0.00043 -0.00060
O22 -0.00054 -0.00105 0.00055
O23 0.00336 -0.00042 -0.00191
O24 0.00207 0.00018 -0.00378
O25 -0.00282 0.00271 0.00224
O26 -0.00474 -0.00393 -0.00011
O27 0.00138 0.00575 -0.00118
O28 0.00027 -0.00396 0.00893
O29 0.00180 -0.00551 0.00195
O30 0.00192 0.00260 -0.00123
O31 -0.00064 0.00270 -0.00084
O32 -0.00158 0.00053 0.00521
O33 0.00091 0.00551 0.00024
O34 -0.06556 -0.30946 0.10332
O35 -0.00066 0.00318 -0.00041
O36 -0.00195 0.00561 -0.00027
Se1 0.00127 -0.00179 0.00126
Se2 0.00446 -0.01655 0.01132
Se3 0.00095 0.00017 -0.00409
Se4 -0.08025 0.52980 -0.01648
Se5 -0.00321 -0.00155 0.00387
Se6 -0.00015 -0.00096 0.00158
Se7 -0.00293 0.01024 -0.01023
Se8 0.00287 -0.00166 -0.00033
Se9 0.00064 -0.00644 0.00213
Se10 -0.00362 -0.01165 0.00377
Se11 0.00824 0.00956 0.00091
Se12 0.00140 -0.00124 -0.00555
Sr1 0.01026 -0.02226 -0.00363
Sr2 0.00012 -0.00262 -0.00040
Sr3 0.00058 0.00529 0.00311
Sr4 -0.00725 -0.00329 -0.00460
Ba1 0.00155 0.00103 0.00265
Ba2 0.00609 -0.02577 -0.01790
Ba3 0.01341 -0.00102 0.01579
Ba4 -0.00153 -0.00136 -0.00015
Ba5 -0.00148 -0.00344 -0.00148
Ba6 -0.00959 0.01250 -0.00189
Pb1 0.00038 0.01394 0.01558
Pb2 -0.00086 -0.00342 0.00089

Se4 moved by -0.00062 -0.00454 0.01428
O1 0.02041 -0.02433 0.05496
O2 0.00136 -0.00092 -0.00129
O3 0.00204 0.00692 0.00397
O4 0.00222 -0.00407 0.00630
O5 -0.00174 -0.00264 0.00007
O6 -0.00254 -0.00013 0.00053
O7 0.00018 0.00166 0.00258
O8 0.00691 0.06533 0.28762
O9 -0.00065 0.00309 -0.00048
O10 0.00028 -0.00078 -0.00009
O11 0.00086 0.00188 0.00081
O12 0.00018 0.00075 -0.00007
O13 0.00408 -0.00394 -0.00276
O14 0.00000 -0.00367 0.00086
O15 -0.00077 0.00412 -0.00744
O16 -0.00038 -0.00145 -0.00097
O17 -0.00051 -0.00437 -0.00935
O18 -0.00049 0.00138 -0.00457
O19 -0.00257 0.00011 -0.01122
O20 0.00140 -0.00153 -0.00465
O21 -0.00125 0.00016 -0.00422
O22 0.00030 -0.00026 -0.00160
O23 0.00272 -0.00041 -0.00496
O24 0.00240 0.00563 -0.00781
O25 -0.00122 0.00066 0.00058
O26 0.00096 -0.00193 0.00531
O27 0.00185 0.00430 -0.00168
O28 -0.00133 -0.00718 0.00484
O29 -0.00278 0.00097 0.00766
O30 0.00251 0.00369 -0.00128
O31 -0.00116 0.00183 -0.00129
O32 0.00068 -0.00132 0.00130
O33 0.00017 0.00326 0.00271
O34 -0.05154 -0.20646 0.13137
O35 -0.00041 0.00094 -0.00053
O36 -0.00176 0.00230 0.00248
Se1 0.00012 -0.00254 -0.00070
Se2 0.00135 -0.01308 0.00540
Se3 0.00029 0.00142 0.00060
Se4 0.00928 0.17779 -0.51756
Se5 -0.00326 -0.00349 0.01099
Se6 -0.00133 -0.00348 0.00556
Se7 0.00130 0.01619 0.00839
Se8 -0.00287 0.00288 0.00233
Se9 0.00129 -0.00157 0.00089
Se10 -0.00403 -0.01164 0.00270
Se11 0.00127 0.00394 -0.01500
Se12 -0.00100 0.00029 -0.00082
Sr1 0.00234 -0.00377 -0.00563
Sr2 -0.00016 0.00158 0.00427
Sr3 -0.01342 -0.00825 0.02081
Sr4 0.00105 0.00279 -0.00401
Ba1 0.00102 -0.00071 0.00456
Ba2 0.00082 0.00857 -0.01464
Ba3 0.01494 -0.00745 0.01946
Ba4 0.00029 -0.00075 0.00341
Ba5 -0.00139 -0.00086 -0.00344
Ba6 -0.02131 0.00093 0.00708
Pb1 0.03409 -0.00030 0.01381
Pb2 -0.00112 -0.00210 0.00384

Se4 moved by 0.00062 0.00454 -0.01428
O1 -0.02163 0.02301 -0.05363
O2 -0.00092 0.00039 0.00010
O3 -0.00343 -0.00024 -0.00621
O4 -0.00255 0.00532 -0.00689
O5 0.00119 0.00517 0.00202
O6 0.00252 -0.00253 0.00053
O7 -0.00051 -0.00050 -0.00173
O8 -0.00611 -0.07385 -0.30914
O9 -0.00063 -0.00154 0.00508
O10 -0.00005 0.00215 -0.00088
O11 0.00307 -0.00382 -0.00200
O12 0.00007 -0.00171 0.00109
O13 -0.00618 0.00528 0.00288
O14 -0.00068 0.00469 -0.00048
O15 0.00098 -0.00368 0.00574
O16 0.00036 -0.00099 0.00359
O17 0.00177 0.00222 0.00198
O18 0.00003 -0.00130 0.00546
O19 0.00171 0.00031 0.01216
O20 -0.00031 0.00150 0.00389
O21 0.00142 -0.00032 0.00741
O22 -0.00080 0.00064 0.00171
O23 0.00128 -0.00164 0.00443
O24 -0.00241 -0.00512 0.00852
O25 -0.00204 0.00116 0.00141
O26 -0.00179 0.00183 -0.00517
O27 -0.00081 -0.00383 0.00136
O28 0.00065 -0.00077 -0.00006
O29 0.00276 -0.00025 -0.00907
O30 -0.00245 -0.00342 0.00111
O31 0.00067 -0.00203 -0.00066
O32 0.00016 0.00069 -0.00135
O33 -0.00047 -0.00427 -0.00249
O34 0.04734 0.19159 -0.12566
O35 0.00252 -0.00151 -0.00140
O36 0.00235 -0.00503 -0.00086
Se1 -0.00162 0.00315 0.00063
Se2 -0.00080 0.00769 -0.00704
Se3 0.00144 -0.00152 -0.00499
Se4 -0.00637 -0.15242 0.53150
Se5 0.00005 0.00377 -0.01171
Se6 -0.00012 0.00330 -0.00856
Se7 0.00010 -0.00643 -0.00694
Se8 0.00382 -0.00511 -0.00148
Se9 -0.00153 0.00508 0.00108
Se10 0.00186 0.01088 -0.00263
Se11 0.00086 -0.00501 0.01707
Se12 0.00194 -0.00054 -0.00201
Sr1 -0.00250 0.00303 0.00553
Sr2 -0.00041 -0.00154 -0.00363
Sr3 0.01393 0.00751 -0.02027
Sr4 -0.00041 -0.00321 0.00563
Ba1 0.00014 0.00298 -0.00412
Ba2 -0.00163 -0.01005 0.01496
Ba3 -0.01317 0.00932 -0.02008
Ba4 -0.00141 -0.00084 -0.00476
Ba5 0.00228 0.00181 0.00459
Ba6 0.01970 -0.00140 -0.00851
Pb1 -0.03331 0.00218 -0.01290
Pb2 0.00006 -0.00026 -0.00417

Se5 moved by 0.01500 0.00002 0.00001
O1 -0.00003 -0.00041 0.00166
O2 0.00388 0.00025 -0.00092
O3 -0.00019 0.00321 -0.00080
O4 -0.00155 0.00065 -0.00077
O5 0.00000 0.00151 0.00316
O6 0.00048 -0.00084 0.00122
O7 -0.00034 0.00091 0.00137
O8 0.00197 -0.00073 0.00206
O9 0.00100 0.00079 0.00197
O10 -0.00089 0.00259 -0.00105
O11 0.00111 -0.00044 0.00022
O12 -0.00055 -0.00054 0.00104
O13 -0.00766 0.00419 -0.00366
O14 0.00049 -0.00041 -0.00027
O15 -0.00459 -0.00021 -0.00010
O16 0.00307 -0.00699 0.00379
O17 0.00083 0.00245 -0.00354
O18 -0.01239 -0.00126 -0.00090
O19 0.05913 0.00960 0.01218
O20 -0.00234 0.00044 0.00119
O21 -0.00415 0.00001 0.00188
O22 0.00006 0.00133 -0.00080
O23 0.38629 -0.08650 0.01553
O24 0.07722 0.06314 -0.01976
O25 -0.00121 -0.00013 0.00068
O26 -0.00186 0.00015 0.00052
O27 0.00445 0.00014 0.00198
O28 0.00029 -0.00210 0.00265
O29 -0.00158 -0.00070 0.00096
O30 0.00412 -0.00230 -0.00577
O31 -0.00572 0.00282 0.00404
O32 0.00052 -0.00014 -0.00060
O33 0.00209 0.00054 0.00168
O34 0.00006 -0.00101 0.00145
O35 -0.00206 0.00056 -0.00133
O36 -0.00042 -0.00106 0.00233
Se1 0.00075 -0.00013 -0.00146
Se2 -0.00036 -0.00340 -0.00127
Se3 -0.00170 0.00170 -0.00598
Se4 0.00073 0.00121 -0.00319
Se5 -0.55725 0.02233 -0.00933
Se6 0.01677 -0.00482 -0.00277
Se7 -0.00085 0.00243 0.00062
Se8 0.00556 -0.00337 -0.00031
Se9 0.00167 -0.00044 -0.00317
Se10 -0.01392 0.00209 0.00019
Se11 0.00205 -0.00131 0.00010
Se12 -0.00054 -0.00099 -0.00050
Sr1 -0.00038 -0.00125 -0.00090
Sr2 0.00236 -0.02128 -0.00075
Sr3 0.01160 0.00576 0.02341
Sr4 0.00062 0.00007 0.00091
Ba1 -0.00101 -0.00621 -0.00109
Ba2 -0.00171 -0.00129 -0.00003
Ba3 0.01833 0.01358 -0.01690
Ba4 0.00063 -0.00123 -0.00052
Ba5 0.00139 0.00052 0.00059
Ba6 0.00058 -0.00499 0.00542
Pb1 0.00459 0.00376 -0.01069
Pb2 0.01053 0.00767 0.00433

Se5 moved by -0.01500 -0.00002 -0.00001
O1 -0.00267 0.00008 -0.00024
O2 -0.00345 -0.00072 -0.00029
O3 -0.00121 0.00336 -0.00132
O4 0.00120 0.00057 0.00020
O5 -0.00057 0.00100 -0.00106
O6 -0.00049 -0.00179 -0.00012
O7 0.00002 0.00026 -0.00050
O8 -0.00226 0.00143 -0.00028
O9 -0.00222 0.00081 0.00261
O10 0.00111 -0.00118 0.00007
O11 0.00276 -0.00148 -0.00135
O12 0.00079 -0.00042 -0.00003
O13 0.00548 -0.00281 0.00370
O14 -0.00118 0.00138 0.00047
O15 0.00475 0.00069 -0.00167
O16 -0.00310 0.00465 -0.00126
O17 0.00046 -0.00451 -0.00384
O18 0.01183 0.00125 0.00176
O19 -0.05966 -0.00984 -0.01255
O20 0.00342 -0.00046 -0.00195
O21 0.00420 -0.00015 0.00127
O22 -0.00060 -0.00092 0.00089
O23 -0.35081 0.07155 -0.01634
O24 -0.07753 -0.06304 0.02074
O25 -0.00206 0.00198 0.00132
O26 0.00101 -0.00027 -0.00035
O27 -0.00336 0.00031 -0.00234
O28 -0.00093 -0.00574 0.00206
O29 0.00158 0.00137 -0.00235
O30 -0.00410 0.00255 0.00560
O31 0.00520 -0.00297 -0.00589
O32 0.00034 -0.00050 0.00051
O33 -0.00240 -0.00155 -0.00149
O34 -0.00176 0.00213 -0.00138
O35 0.00416 -0.00110 -0.00057
O36 0.00101 -0.00166 -0.00068
Se1 -0.00223 0.00074 0.00139
Se2 0.00085 -0.00226 -0.00033
Se3 0.00341 -0.00185 0.00165
Se4 0.00218 -0.00181 -0.00061
Se5 0.52221 -0.00808 0.00989
Se6 -0.01829 0.00463 -0.00020
Se7 0.00213 0.00712 0.00089
Se8 -0.00457 0.00109 0.00117
Se9 -0.00190 0.00390 0.00505
Se10 0.01173 -0.00280 0.00014
Se11 0.00018 0.00029 0.00199
Se12 0.00150 0.00070 -0.00229
Sr1 0.00020 0.00068 0.00077
Sr2 -0.00296 0.02104 0.00136
Sr3 -0.01120 -0.00644 -0.02200
Sr4 -0.00005 -0.00052 0.00068
Ba1 0.00229 0.00821 0.00143
Ba2 0.00089 -0.00021 0.00028
Ba3 -0.01643 -0.01134 0.01571
Ba4 -0.00179 -0.00035 -0.00083
Ba5 -0.00049 0.00042 0.00055
Ba6 -0.00190 0.00448 -0.00673
Pb1 -0.00315 -0.00172 0.01138
Pb2 -0.01160 -0.01017 -0.00473

Se5 moved by -0.00213 0.01485 0.00002
O1 -0.00240 -0.00092 0.00242
O2 0.00476 -0.00652 0.00116
O3 -0.00094 0.00335 -0.00132
O4 0.00104 -0.00019 0.00099
O5 -0.00031 0.00310 0.00713
O6 -0.00021 -0.00266 -0.00148
O7 -0.00007 -0.00041 -0.00036
O8 -0.00153 0.00180 0.00251
O9 -0.00236 0.00022 -0.00150
O10 0.00030 -0.00194 0.00067
O11 0.00349 -0.00039 -0.00197
O12 0.00118 -0.00246 0.00005
O13 0.00388 -0.00146 0.00371
O14 -0.00190 -0.00159 0.00095
O15 0.00150 0.00550 -0.00007
O16 -0.00592 -0.00854 0.00564
O17 -0.00031 -0.00716 -0.00395
O18 0.00372 0.00419 0.00078
O19 0.00967 0.09491 0.09584
O20 0.00123 -0.00142 0.00048
O21 -0.00100 0.00558 -0.00070
O22 0.00209 -0.00679 0.00119
O23 -0.13692 0.09828 -0.00556
O24 0.06051 0.30795 -0.10522
O25 0.00058 -0.00294 0.00050
O26 0.00226 0.00228 0.00112
O27 -0.00020 -0.00021 -0.00640
O28 -0.00123 -0.00916 0.00346
O29 0.00286 0.00086 0.00038
O30 -0.00231 0.00485 -0.00088
O31 0.00128 -0.00102 -0.00668
O32 0.00075 -0.00333 -0.00057
O33 -0.00095 -0.00158 -0.00289
O34 -0.00291 0.00109 0.00356
O35 0.00176 -0.00201 -0.00308
O36 0.00066 0.00037 -0.00011
Se1 -0.00248 0.00134 0.00086
Se2 -0.00006 -0.00209 0.00134
Se3 -0.00327 0.01289 -0.01543
Se4 0.00248 0.00133 -0.00487
Se5 0.08377 -0.52792 0.01585
Se6 -0.00718 -0.00909 -0.00154
Se7 0.00313 0.01555 -0.00282
Se8 -0.00249 0.00098 -0.00143
Se9 -0.00058 0.00264 0.00591
Se10 0.00284 -0.00531 0.01042
Se11 -0.00063 -0.00010 -0.00088
Se12 -0.00075 0.00804 -0.00234
Sr1 -0.00063 0.00268 0.00094
Sr2 -0.01113 0.02408 0.00356
Sr3 -0.00090 -0.01056 -0.00888
Sr4 0.00067 0.00171 0.00048
Ba1 -0.00586 0.02659 0.01797
Ba2 -0.00123 -0.00091 -0.00229
Ba3 0.00852 -0.01281 0.00219
Ba4 0.00141 0.00320 0.00106
Ba5 0.00140 0.00055 0.00040
Ba6 -0.01291 0.00157 -0.01601
Pb1 -0.00308 -0.00821 0.00014
Pb2 0.00690 0.00222 0.00555

Se5 moved by 0.00213 -0.01485 -0.00002
O1 -0.00032 0.00061 -0.00097
O2 -0.00439 0.00602 -0.00239
O3 -0.00048 0.00325 -0.00080
O4 -0.00135 0.00139 -0.00150
O5 -0.00026 -0.00063 -0.00517
O6 0.00015 0.00003 0.00253
O7 -0.00023 0.00159 0.00124
O8 0.00122 -0.00112 -0.00068
O9 0.00106 0.00143 0.00606
O10 -0.00007 0.00328 -0.00164
O11 0.00042 -0.00151 0.00084
O12 -0.00089 0.00156 0.00095
O13 -0.00597 0.00271 -0.00360
O14 0.00112 0.00261 -0.00074
O15 -0.00127 -0.00508 -0.00162
O16 0.00593 0.00608 -0.00306
O17 0.00155 0.00502 -0.00338
O18 -0.00419 -0.00405 0.00010
O19 -0.01016 -0.09481 -0.09281
O20 -0.00012 0.00137 -0.00126
O21 0.00102 -0.00574 0.00381
O22 -0.00255 0.00719 -0.00107
O23 0.14852 -0.10137 0.00463
O24 -0.05538 -0.28497 0.09286
O25 -0.00381 0.00476 0.00151
O26 -0.00306 -0.00242 -0.00093
O27 0.00125 0.00067 0.00613
O28 0.00055 0.00126 0.00127
O29 -0.00280 -0.00015 -0.00181
O30 0.00241 -0.00463 0.00069
O31 -0.00175 0.00077 0.00471
O32 0.00012 0.00269 0.00050
O33 0.00065 0.00056 0.00310
O34 0.00115 0.00003 -0.00348
O35 0.00038 0.00144 0.00117
O36 -0.00008 -0.00311 0.00171
Se1 0.00098 -0.00079 -0.00093
Se2 0.00059 -0.00360 -0.00291
Se3 0.00505 -0.01330 0.01142
Se4 0.00044 -0.00195 0.00102
Se5 -0.10005 0.50718 -0.00530
Se6 0.00591 0.00882 -0.00150
Se7 -0.00173 -0.00591 0.00421
Se8 0.00338 -0.00313 0.00229
Se9 0.00034 0.00088 -0.00393
Se10 -0.00506 0.00464 -0.01034
Se11 0.00282 -0.00087 0.00297
Se12 0.00167 -0.00830 -0.00049
Sr1 0.00045 -0.00326 -0.00110
Sr2 0.01082 -0.02412 -0.00295
Sr3 0.00103 0.00975 0.00951
Sr4 -0.00010 -0.00217 0.00108
Ba1 0.00691 -0.02399 -0.01718
Ba2 0.00048 -0.00055 0.00256
Ba3 -0.00687 0.01468 -0.00277
Ba4 -0.00254 -0.00485 -0.00240
Ba5 -0.00054 0.00039 0.00076
Ba6 0.01138 -0.00214 0.01460
Pb1 0.00439 0.01036 0.00045
Pb2 -0.00814 -0.00449 -0.00597

Se5 moved by -0.00062 -0.00454 0.01428
O1 -0.00259 -0.00014 -0.00569
O2 -0.00239 0.00050 -0.00038
O3 -0.00107 0.00264 -0.00299
O4 0.00105 0.00234 -0.00409
O5 -0.00070 0.00414 -0.00063
O6 0.00111 -0.00213 -0.00001
O7 0.00063 -0.00110 -0.00303
O8 -0.00215 0.00100 -0.01011
O9 -0.00234 -0.00327 0.00172
O10 0.00030 0.00161 -0.00054
O11 0.00797 -0.00642 -0.00311
O12 0.00050 -0.00208 0.00138
O13 -0.00217 0.00215 0.00149
O14 0.00159 0.00370 -0.00105
O15 0.00187 -0.00437 0.00490
O16 0.00273 0.00090 0.00646
O17 0.00095 0.00254 -0.00136
O18 0.00185 -0.00103 0.00470
O19 0.02469 0.07679 0.28390
O20 0.00058 0.00076 0.00269
O21 -0.00272 0.00009 0.00912
O22 -0.00224 0.00399 0.00156
O23 0.01784 -0.02421 0.05287
O24 -0.04716 -0.18941 0.12532
O25 -0.00277 0.00210 0.00150
O26 0.00303 0.00252 -0.00752
O27 -0.00037 -0.00290 0.00150
O28 0.00093 0.00003 0.00035
O29 -0.00114 0.00008 -0.00662
O30 -0.00026 -0.00446 -0.00006
O31 0.00027 -0.00119 -0.00012
O32 -0.00020 0.00153 -0.00066
O33 -0.00123 -0.00355 -0.00552
O34 0.00152 0.00641 -0.00840
O35 0.00169 -0.00035 -0.00129
O36 0.00097 -0.00168 -0.00103
Se1 -0.00548 0.00442 0.00089
Se2 -0.00016 -0.00110 0.00140
Se3 0.00241 -0.00908 0.00271
Se4 0.00084 -0.00500 0.00919
Se5 0.00721 0.15337 -0.50615
Se6 -0.00030 0.00363 -0.01607
Se7 -0.00208 -0.00624 0.00395
Se8 0.00022 -0.00342 -0.00136
Se9 -0.00169 0.00216 0.00184
Se10 -0.00085 0.00992 0.00764
Se11 -0.00106 -0.00107 0.00751
Se12 0.00166 -0.00340 -0.00124
Sr1 0.00017 0.00162 0.00419
Sr2 0.00244 -0.00270 -0.00501
Sr3 0.02215 0.00127 0.00754
Sr4 -0.00015 -0.00064 0.00409
Ba1 0.00191 0.01000 -0.01514
Ba2 0.00026 -0.00271 0.00403
Ba3 -0.01973 0.00191 0.00846
Ba4 -0.00239 -0.00222 -0.00477
Ba5 0.00120 0.00015 0.00454
Ba6 0.01331 -0.00857 0.02018
Pb1 -0.02028 -0.01216 0.03207
Pb2 -0.00022 0.00231 -0.00577

Se5 moved by 0.00062 0.00454 -0.01428
O1 -0.00013 -0.00021 0.00708
O2 0.00282 -0.00103 -0.00080
O3 -0.00035 0.00390 0.00085
O4 -0.00135 -0.00113 0.00355
O5 0.00014 -0.00157 0.00275
O6 -0.00115 -0.00051 0.00108
O7 -0.00093 0.00227 0.00391
O8 0.00181 -0.00027 0.01177
O9 0.00104 0.00485 0.00288
O10 -0.00008 -0.00026 -0.00042
O11 -0.00401 0.00444 0.00197
O12 -0.00025 0.00110 -0.00033
O13 0.00009 -0.00086 -0.00133
O14 -0.00231 -0.00270 0.00123
O15 -0.00165 0.00478 -0.00655
O16 -0.00278 -0.00351 -0.00372
O17 0.00033 -0.00467 -0.00603
O18 -0.00224 0.00113 -0.00381
O19 -0.02598 -0.06750 -0.26178
O20 0.00054 -0.00079 -0.00345
O21 0.00296 -0.00028 -0.00597
O22 0.00173 -0.00358 -0.00147
O23 -0.01556 0.02316 -0.05330
O24 0.04943 0.20596 -0.13033
O25 -0.00048 -0.00027 0.00049
O26 -0.00378 -0.00260 0.00766
O27 0.00142 0.00346 -0.00190
O28 -0.00159 -0.00791 0.00434
O29 0.00120 0.00061 0.00517
O30 0.00028 0.00471 -0.00031
O31 -0.00072 0.00096 -0.00190
O32 0.00107 -0.00219 0.00053
O33 0.00094 0.00256 0.00573
O34 -0.00327 -0.00528 0.00848
O35 0.00045 -0.00022 -0.00064
O36 -0.00038 -0.00103 0.00263
Se1 0.00393 -0.00378 -0.00098
Se2 0.00067 -0.00453 -0.00298
Se3 -0.00071 0.00877 -0.00706
Se4 0.00208 0.00442 -0.01292
Se5 -0.01067 -0.17876 0.48974
Se6 -0.00111 -0.00377 0.01314
Se7 0.00341 0.01585 -0.00243
Se8 0.00068 0.00123 0.00218
Se9 0.00145 0.00134 0.00017
Se10 -0.00140 -0.01083 -0.00749
Se11 0.00322 0.00009 -0.00539
Se12 -0.00072 0.00313 -0.00153
Sr1 -0.00035 -0.00216 -0.00430
Sr2 -0.00302 0.00294 0.00565
Sr3 -0.02155 -0.00203 -0.00682
Sr4 0.00072 0.00020 -0.00249
Ba1 -0.00071 -0.00777 0.01547
Ba2 -0.00103 0.00119 -0.00381
Ba3 0.02156 0.00003 -0.00907
Ba4 0.00124 0.00060 0.00341
Ba5 -0.00034 0.00078 -0.00340
Ba6 -0.01488 0.00818 -0.02161
Pb1 0.02119 0.01404 -0.03097
Pb2 -0.00091 -0.00468 0.00543

Se6 moved by 0.01500 0.00002 0.00001
O1 -0.00250 0.00025 0.00151
O2 0.00004 -0.00048 -0.00087
O3 -0.00102 0.00297 0.00054
O4 0.00097 -0.00075 0.00050
O5 -0.00043 0.00157 0.00049
O6 -0.00297 -0.00032 0.00110
O7 0.00188 0.00152 0.00184
O8 -0.00108 -0.00047 0.00216
O9 -0.00511 0.00396 0.00800
O10 0.00094 0.00395 0.00003
O11 0.00573 -0.00235 -0.00570
O12 0.00400 -0.00132 0.00072
O13 0.00027 0.00023 -0.00043
O14 -0.00515 0.00327 -0.00302
O15 0.07392 0.05803 -0.02275
O16 0.00018 0.00049 0.00009
O17 -0.00194 -0.00061 -0.00342
O18 0.34775 -0.06008 0.01012
O19 -0.00404 0.00092 -0.00018
O20 0.00119 0.00376 -0.00072
O21 0.05965 0.00913 0.01025
O22 0.00226 -0.00562 0.00237
O23 -0.00978 -0.00195 -0.00166
O24 -0.00517 -0.00020 0.00065
O25 0.00058 0.00274 0.00052
O26 0.00089 -0.00031 0.00031
O27 -0.00022 0.00002 0.00034
O28 -0.00134 -0.00243 0.00169
O29 0.00173 -0.00008 -0.00057
O30 -0.00096 0.00069 0.00077
O31 0.00158 -0.00023 -0.00097
O32 0.00040 -0.00057 0.00190
O33 -0.00039 -0.00018 0.00102
O34 -0.00244 0.00067 -0.00039
O35 0.00196 0.00015 0.00025
O36 0.00123 -0.00189 0.00102
Se1 -0.01246 0.00197 0.00126
Se2 0.00184 -0.00480 -0.00579
Se3 0.00050 -0.00125 -0.00113
Se4 0.00216 -0.00078 -0.00265
Se5 0.01594 -0.00394 -0.00044
Se6 -0.51849 -0.00282 -0.00456
Se7 0.00538 0.00311 0.00092
Se8 -0.00205 -0.00560 0.00047
Se9 -0.00092 0.00153 0.00028
Se10 0.00042 -0.00081 -0.00136
Se11 -0.00002 0.00078 0.00059
Se12 -0.00016 0.00197 -0.00381
Sr1 0.00099 -0.00018 -0.00012
Sr2 0.00086 -0.00050 0.00040
Sr3 0.01631 0.01201 -0.01472
Sr4 -0.00104 -0.00085 0.00048
Ba1 0.01368 0.01177 0.00559
Ba2 -0.00007 -0.00064 0.00041
Ba3 0.01182 0.00721 0.02274
Ba4 0.00063 -0.02145 -0.00129
Ba5 0.00006 -0.00027 -0.00024
Ba6 0.00299 0.00339 -0.01012
Pb1 0.00118 -0.00454 0.00668
Pb2 -0.00217 -0.00983 -0.00109

Se6 moved by -0.01500 -0.00002 -0.00001
O1 -0.00018 -0.00057 -0.00008
O2 0.00041 -0.00006 -0.00032
O3 -0.00040 0.00360 -0.00270
O4 -0.00132 0.00196 -0.00104
O5 -0.00012 0.00095 0.00161
O6 0.00295 -0.00234 -0.00004
O7 -0.00216 -0.00033 -0.00092
O8 0.00079 0.00121 -0.00043
O9 0.00386 -0.00243 -0.00352
O10 -0.00077 -0.00269 -0.00097
O11 -0.00172 0.00041 0.00454
O12 -0.00374 0.00043 0.00036
O13 -0.00243 0.00110 0.00052
O14 0.00445 -0.00233 0.00326
O15 -0.07342 -0.05661 0.02044
O16 -0.00017 -0.00291 0.00254
O17 0.00322 -0.00155 -0.00396
O18 -0.37966 0.07199 -0.00865
O19 0.00326 -0.00053 0.00101
O20 -0.00013 -0.00387 -0.00003
O21 -0.06005 -0.00866 -0.00565
O22 -0.00273 0.00598 -0.00223
O23 0.01390 -0.00003 0.00114
O24 0.00520 0.00066 0.00011
O25 -0.00381 -0.00103 0.00148
O26 -0.00168 0.00022 -0.00016
O27 0.00131 0.00050 -0.00067
O28 0.00067 -0.00553 0.00305
O29 -0.00173 0.00077 -0.00086
O30 0.00112 -0.00043 -0.00095
O31 -0.00213 0.00004 -0.00097
O32 0.00048 -0.00007 -0.00203
O33 0.00012 -0.00081 -0.00080
O34 0.00073 0.00046 0.00048
O35 0.00011 -0.00072 -0.00221
O36 -0.00067 -0.00083 0.00059
Se1 0.01086 -0.00145 -0.00159
Se2 -0.00133 -0.00081 0.00430
Se3 0.00121 0.00117 -0.00325
Se4 0.00074 0.00019 -0.00113
Se5 -0.01912 0.00428 -0.00020
Se6 0.54887 -0.01100 0.00021
Se7 -0.00405 0.00661 0.00054
Se8 0.00311 0.00356 0.00033
Se9 0.00073 0.00197 0.00170
Se10 -0.00269 -0.00002 0.00144
Se11 0.00222 -0.00178 0.00152
Se12 0.00107 -0.00219 0.00101
Sr1 -0.00120 -0.00038 0.00000
Sr2 -0.00140 0.00050 0.00026
Sr3 -0.01627 -0.01307 0.01605
Sr4 0.00165 0.00041 0.00110
Ba1 -0.01243 -0.00931 -0.00507
Ba2 -0.00071 -0.00085 -0.00019
Ba3 -0.01020 -0.00531 -0.02402
Ba4 -0.00167 0.02006 -0.00002
Ba5 0.00081 0.00121 0.00139
Ba6 -0.00462 -0.00395 0.00878
Pb1 -0.00020 0.00642 -0.00593
Pb2 0.00101 0.00777 0.00084

Se6 moved by -0.00213 0.01485 0.00002
O1 0.00105 0.00252 0.00558
O2 0.00189 -0.00332 -0.00096
O3 -0.00035 0.00506 -0.00262
O4 -0.00219 0.00132 0.00364
O5 -0.00021 -0.00189 0.00000
O6 0.00121 -0.00271 -0.00118
O7 -0.00100 -0.00031 -0.00237
O8 0.00579 0.00067 0.00282
O9 0.00152 -0.00085 -0.00375
O10 -0.00038 -0.00431 -0.00013
O11 -0.00147 0.00457 -0.00154
O12 -0.00050 0.00011 -0.00495
O13 -0.00238 -0.00212 0.00111
O14 0.00318 -0.00110 0.00325
O15 0.05650 0.29461 -0.11760
O16 0.00157 -0.00613 0.00157
O17 0.00167 -0.00229 -0.00251
O18 -0.13493 0.08972 -0.00194
O19 -0.00089 0.00525 -0.00282
O20 0.00017 -0.00579 -0.00053
O21 0.00534 0.10417 0.11633
O22 -0.00451 -0.00818 0.00460
O23 0.00626 0.00295 0.00027
O24 0.00113 0.00586 0.00121
O25 0.00287 -0.00627 0.00227
O26 -0.00211 -0.00097 0.00146
O27 0.00119 -0.00171 -0.00011
O28 -0.00011 -0.00596 0.00367
O29 -0.00082 0.00148 0.00207
O30 0.00221 0.00025 -0.00163
O31 -0.00159 -0.00004 -0.00337
O32 0.00044 0.00024 0.00403
O33 -0.00003 -0.00139 -0.00050
O34 0.00001 -0.00078 0.00175
O35 -0.00017 -0.00164 -0.00387
O36 0.00004 -0.00084 0.00093
Se1 0.00407 -0.00533 0.01033
Se2 -0.00061 -0.00192 0.00455
Se3 -0.00028 0.00595 -0.00259
Se4 -0.00037 0.00033 -0.00519
Se5 -0.00887 -0.00883 0.00026
Se6 0.08507 -0.51525 0.00795
Se7 -0.00190 0.00655 -0.00140
Se8 0.00256 0.01286 -0.00452
Se9 0.00042 0.00167 0.00260
Se10 -0.00330 0.00071 0.00062
Se11 0.00225 0.00091 -0.00223
Se12 -0.00327 0.01075 -0.01014
Sr1 0.00075 -0.00070 -0.00009
Sr2 0.00105 0.00275 0.00170
Sr3 0.00634 -0.01404 0.00512
Sr4 -0.00032 -0.00057 -0.00076
Ba1 0.00925 0.00709 0.00542
Ba2 -0.00041 0.00154 -0.00027
Ba3 0.00012 -0.00809 -0.01054
Ba4 -0.00973 0.02384 0.00152
Ba5 0.00015 0.00329 0.00166
Ba6 -0.00074 -0.00492 -0.00431
Pb1 -0.01798 0.00127 -0.01906
Pb2 -0.00466 0.01995 0.01521

Se6 moved by 0.00213 -0.01485 -0.00002
O1 -0.00377 -0.00282 -0.00417
O2 -0.00146 0.00279 -0.00024
O3 -0.00107 0.00150 0.00050
O4 0.00188 -0.00009 -0.00420
O5 -0.00036 0.00442 0.00208
O6 -0.00127 0.00009 0.00225
O7 0.00071 0.00150 0.00326
O8 -0.00612 0.00004 -0.00106
O9 -0.00280 0.00251 0.00838
O10 0.00062 0.00568 -0.00085
O11 0.00541 -0.00647 0.00040
O12 0.00077 -0.00102 0.00594
O13 0.00034 0.00340 -0.00102
O14 -0.00393 0.00214 -0.00306
O15 -0.06078 -0.31556 0.13105
O16 -0.00163 0.00369 0.00105
O17 -0.00041 0.00017 -0.00485
O18 0.12785 -0.08898 0.00325
O19 0.00012 -0.00487 0.00376
O20 0.00093 0.00578 -0.00026
O21 -0.00560 -0.10418 -0.11622
O22 0.00399 0.00860 -0.00448
O23 -0.00218 -0.00507 -0.00081
O24 -0.00116 -0.00533 -0.00049
O25 -0.00608 0.00809 -0.00025
O26 0.00132 0.00086 -0.00133
O27 -0.00014 0.00218 -0.00020
O28 -0.00058 -0.00194 0.00106
O29 0.00086 -0.00077 -0.00355
O30 -0.00210 -0.00004 0.00145
O31 0.00111 -0.00020 0.00144
O32 0.00043 -0.00085 -0.00405
O33 -0.00026 0.00037 0.00071
O34 -0.00176 0.00194 -0.00171
O35 0.00232 0.00107 0.00197
O36 0.00054 -0.00193 0.00067
Se1 -0.00562 0.00581 -0.01040
Se2 0.00114 -0.00374 -0.00616
Se3 0.00202 -0.00606 -0.00176
Se4 0.00329 -0.00098 0.00141
Se5 0.00544 0.00926 -0.00091
Se6 -0.07509 0.53550 -0.02356
Se7 0.00332 0.00307 0.00287
Se8 -0.00168 -0.01510 0.00545
Se9 -0.00066 0.00188 -0.00064
Se10 0.00105 -0.00150 -0.00052
Se11 -0.00006 -0.00190 0.00439
Se12 0.00420 -0.01083 0.00716
Sr1 -0.00092 0.00015 -0.00005
Sr2 -0.00162 -0.00266 -0.00105
Sr3 -0.00610 0.01337 -0.00440
Sr4 0.00086 0.00009 0.00232
Ba1 -0.00791 -0.00490 -0.00494
Ba2 -0.00038 -0.00302 0.00053
Ba3 0.00173 0.01010 0.01007
Ba4 0.00841 -0.02539 -0.00283
Ba5 0.00072 -0.00234 -0.00050
Ba6 -0.00079 0.00427 0.00306
Pb1 0.01925 0.00069 0.01990
Pb2 0.00368 -0.02250 -0.01584

Se6 moved by -0.00062 -0.00454 0.01428
O1 -0.00243 -0.00041 -0.00735
O2 -0.00078 0.00064 0.00016
O3 -0.00035 0.00277 -0.00219
O4 0.00181 0.00568 -0.00865
O5 -0.00089 0.00433 0.00226
O6 0.00015 -0.00148 0.00014
O7 -0.00131 -0.00243 -0.00521
O8 -0.00477 0.00067 -0.00458
O9 -0.00049 -0.00003 0.00384
O10 0.00170 0.00551 -0.00140
O11 0.00239 -0.00519 -0.00036
O12 -0.00120 -0.00412 0.00285
O13 0.00108 0.00520 -0.00057
O14 -0.00187 0.00236 0.00038
O15 -0.05272 -0.23521 0.16104
O16 -0.00104 0.00107 0.00514
O17 0.00092 -0.00023 -0.00188
O18 0.01368 -0.02186 0.05419
O19 -0.00324 0.00094 0.00870
O20 -0.00077 0.00391 0.00549
O21 0.01220 0.07276 0.28038
O22 0.00245 0.00412 0.00353
O23 0.00369 -0.00196 0.00394
O24 0.00135 -0.00332 0.00564
O25 -0.00194 -0.00221 0.00055
O26 0.00046 0.00105 -0.00507
O27 0.00131 -0.00029 -0.00009
O28 -0.00037 -0.00339 0.00152
O29 -0.00174 0.00077 -0.01183
O30 0.00392 -0.00411 -0.00219
O31 -0.00171 -0.00414 -0.00272
O32 0.00060 0.00106 -0.00322
O33 0.00030 -0.00214 -0.00366
O34 -0.00017 0.00415 -0.00502
O35 0.00223 -0.00070 -0.00183
O36 -0.00012 -0.00188 -0.00192
Se1 0.00052 0.01225 0.00738
Se2 -0.00099 -0.00224 -0.00035
Se3 0.00225 -0.00202 -0.00410
Se4 0.00186 -0.00343 0.00529
Se5 -0.00215 0.00307 -0.01525
Se6 0.01809 0.19055 -0.53657
Se7 0.00125 0.00310 0.00007
Se8 -0.00355 -0.01839 0.00241
Se9 -0.00071 0.00354 0.00388
Se10 -0.00434 0.00201 0.00212
Se11 0.00048 -0.00397 0.01239
Se12 -0.00055 -0.00616 0.00342
Sr1 0.00071 0.00079 0.00392
Sr2 -0.00152 -0.00059 -0.00359
Sr3 -0.01953 0.00167 0.00548
Sr4 0.00070 -0.00094 0.00523
Ba1 0.00095 0.00313 -0.00434
Ba2 -0.00066 -0.00224 0.00314
Ba3 0.02505 0.00147 0.01146
Ba4 0.00198 -0.00448 -0.00636
Ba5 0.00043 0.00142 0.00484
Ba6 -0.01459 -0.00984 0.02003
Pb1 0.02182 -0.00719 0.02514
Pb2 0.00017 0.01657 -0.01568

Se6 moved by 0.00062 0.00454 -0.01428
O1 -0.00029 0.00007 0.00878
O2 0.00122 -0.00119 -0.00134
O3 -0.00107 0.00376 0.00007
O4 -0.00210 -0.00444 0.00808
O5 0.00033 -0.00177 -0.00013
O6 -0.00021 -0.00115 0.00094
O7 0.00100 0.00358 0.00609
O8 0.00442 0.00006 0.00634
O9 -0.00081 0.00165 0.00081
O10 -0.00150 -0.00419 0.00047
O11 0.00162 0.00326 -0.00062
O12 0.00145 0.00311 -0.00178
O13 -0.00319 -0.00388 0.00068
O14 0.00111 -0.00136 -0.00023
O15 0.05054 0.21622 -0.15383
O16 0.00102 -0.00352 -0.00249
O17 0.00032 -0.00191 -0.00552
O18 -0.01240 0.02094 -0.05337
O19 0.00228 -0.00051 -0.00781
O20 0.00185 -0.00395 -0.00624
O21 -0.01091 -0.08296 -0.29886
O22 -0.00292 -0.00362 -0.00353
O23 0.00029 -0.00012 -0.00449
O24 -0.00140 0.00384 -0.00495
O25 -0.00126 0.00398 0.00143
O26 -0.00125 -0.00113 0.00524
O27 -0.00025 0.00082 -0.00026
O28 -0.00032 -0.00453 0.00319
O29 0.00181 -0.00009 0.01047
O30 -0.00382 0.00441 0.00199
O31 0.00120 0.00395 0.00076
O32 0.00028 -0.00175 0.00309
O33 -0.00059 0.00114 0.00387
O34 -0.00157 -0.00300 0.00509
O35 -0.00013 0.00014 -0.00012
O36 0.00071 -0.00082 0.00354
Se1 -0.00202 -0.01153 -0.00750
Se2 0.00152 -0.00339 -0.00129
Se3 -0.00054 0.00194 -0.00032
Se4 0.00107 0.00282 -0.00908
Se5 -0.00111 -0.00280 0.01452
Se6 -0.01982 -0.16037 0.54637
Se7 0.00016 0.00657 0.00143
Se8 0.00455 0.01621 -0.00160
Se9 0.00049 -0.00006 -0.00190
Se10 0.00212 -0.00285 -0.00201
Se11 0.00172 0.00292 -0.01031
Se12 0.00145 0.00606 -0.00623
Sr1 -0.00089 -0.00134 -0.00404
Sr2 0.00098 0.00065 0.00425
Sr3 0.01961 -0.00239 -0.00476
Sr4 -0.00014 0.00052 -0.00363
Ba1 0.00024 -0.00090 0.00477
Ba2 -0.00012 0.00073 -0.00292
Ba3 -0.02365 0.00046 -0.01212
Ba4 -0.00309 0.00268 0.00504
Ba5 0.00043 -0.00049 -0.00370
Ba6 0.01329 0.00937 -0.02158
Pb1 -0.02049 0.00896 -0.02423
Pb2 -0.00126 -0.01881 0.01546

Se7 moved by 0.01500 0.00002 0.00001
O1 0.00266 -0.00249 -0.00532
O2 -0.00097 0.00024 0.00044
O3 0.00060 0.00199 -0.00063
O4 -0.00061 0.00038 0.00138
O5 -0.00048 0.00159 0.00196
O6 0.00123 -0.00162 0.00082
O7 -0.00171 -0.00023 0.00148
O8 0.00224 0.00133 0.00243
O9 0.00095 0.00042 0.00205
O10 0.00102 0.00022 -0.00043
O11 0.00052 -0.00069 -0.00041
O12 -0.00151 -0.00019 -0.00007
O13 -0.00044 0.00114 0.00077
O14 0.38909 -0.06854 0.00637
O15 -0.00095 0.00191 -0.00171
O16 -0.00076 -0.00121 0.00171
O17 0.06108 0.00657 0.00426
O18 -0.00530 0.00305 -0.00278
O19 -0.00035 -0.00019 0.00225
O20 0.00220 -0.00007 -0.00051
O21 -0.00254 0.00047 0.00194
O22 -0.00547 -0.00049 0.00070
O23 0.00490 -0.00054 -0.00081
O24 0.00253 -0.00571 0.00283
O25 -0.01386 0.00029 -0.00020
O26 -0.00352 0.00095 0.00066
O27 0.00066 0.00248 -0.00137
O28 0.06962 0.04327 -0.01432
O29 -0.00465 0.00357 0.00499
O30 -0.00016 -0.00003 -0.00032
O31 0.00017 0.00368 -0.00048
O32 -0.00428 0.00020 0.00079
O33 -0.00024 -0.00011 -0.00045
O34 0.00304 -0.00018 0.00043
O35 0.00245 -0.00092 -0.00124
O36 0.00145 0.00232 0.00135
Se1 0.00024 -0.00035 -0.00049
Se2 -0.00077 -0.00170 -0.00095
Se3 0.00247 -0.00070 -0.00363
Se4 -0.01140 0.00155 -0.00110
Se5 -0.00311 0.00240 -0.00258
Se6 0.00400 -0.00208 -0.00133
Se7 -0.55481 0.02394 -0.00269
Se8 -0.00016 -0.00151 -0.00018
Se9 -0.00358 -0.00305 0.00043
Se10 -0.00132 -0.00189 0.00109
Se11 0.00285 -0.00262 -0.00397
Se12 0.01919 -0.00479 -0.00334
Sr1 0.00225 -0.00526 0.00749
Sr2 -0.00154 -0.00745 -0.00163
Sr3 -0.00100 -0.00090 0.00032
Sr4 0.01667 0.01147 -0.01413
Ba1 0.00386 0.00480 -0.00887
Ba2 -0.00080 -0.00166 -0.00057
Ba3 0.00210 -0.01915 -0.00107
Ba4 0.01062 0.00533 0.02249
Ba5 0.00078 0.00048 0.00093
Ba6 0.01207 0.01069 0.00449
Pb1 0.00195 0.00140 0.00085
Pb2 0.00081 -0.00181 -0.00013

Se7 moved by -0.01500 -0.00002 -0.00001
O1 -0.00543 0.00216 0.00676
O2 0.00133 -0.00077 -0.00164
O3 -0.00197 0.00457 -0.00152
O4 0.00031 0.00083 -0.00190
O5 -0.00010 0.00094 0.00015
O6 -0.00126 -0.00102 0.00026
O7 0.00138 0.00138 -0.00058
O8 -0.00260 -0.00062 -0.00072
O9 -0.00219 0.00117 0.00254
O10 -0.00077 0.00113 -0.00053
O11 0.00340 -0.00125 -0.00072
O12 0.00174 -0.00077 0.00108
O13 -0.00162 0.00017 -0.00065
O14 -0.35742 0.05783 -0.00700
O15 0.00117 -0.00144 -0.00001
O16 0.00071 -0.00124 0.00091
O17 -0.05922 -0.00942 -0.01296
O18 0.00482 -0.00291 0.00362
O19 -0.00058 0.00058 -0.00138
O20 -0.00105 0.00003 -0.00025
O21 0.00272 -0.00062 0.00123
O22 0.00492 0.00094 -0.00064
O23 -0.00089 -0.00148 0.00025
O24 -0.00259 0.00623 -0.00214
O25 0.01052 0.00140 0.00215
O26 0.00271 -0.00104 -0.00048
O27 0.00035 -0.00198 0.00104
O28 -0.07040 -0.05245 0.01979
O29 0.00467 -0.00281 -0.00632
O30 0.00024 0.00031 0.00014
O31 -0.00063 -0.00380 -0.00146
O32 0.00501 -0.00083 -0.00093
O33 -0.00006 -0.00088 0.00068
O34 -0.00477 0.00125 -0.00041
O35 -0.00025 0.00033 -0.00068
O36 -0.00081 -0.00494 0.00026
Se1 -0.00175 0.00094 0.00039
Se2 0.00128 -0.00394 -0.00063
Se3 -0.00070 0.00060 -0.00073
Se4 0.01438 -0.00206 -0.00241
Se5 -0.00013 -0.00210 0.00192
Se6 -0.00543 0.00185 -0.00164
Se7 0.52329 -0.00042 0.00552
Se8 0.00105 -0.00070 0.00102
Se9 0.00319 0.00639 0.00156
Se10 -0.00090 0.00104 -0.00099
Se11 -0.00066 0.00159 0.00598
Se12 -0.01835 0.00455 0.00059
Sr1 -0.00228 0.00471 -0.00759
Sr2 0.00108 0.00729 0.00221
Sr3 0.00126 0.00010 0.00050
Sr4 -0.01586 -0.01169 0.01523
Ba1 -0.00253 -0.00249 0.00927
Ba2 0.00001 0.00016 0.00080
Ba3 -0.00049 0.02094 0.00034
Ba4 -0.01169 -0.00686 -0.02328
Ba5 0.00008 0.00046 0.00021
Ba6 -0.01361 -0.01142 -0.00594
Pb1 -0.00074 0.00052 -0.00007
Pb2 -0.00191 -0.00046 -0.00019

Se7 moved by -0.00213 0.01485 0.00002
O1 -0.00353 0.00523 0.00036
O2 0.00211 -0.00058 -0.00213
O3 -0.00357 0.00357 0.00387
O4 0.00003 0.00199 -0.00156
O5 -0.00007 0.00034 0.00022
O6 -0.00102 -0.00214 0.00206
O7 0.00213 0.00150 0.00136
O8 -0.00125 -0.00057 -0.00200
O9 -0.00154 0.00195 0.00515
O10 -0.00018 0.00095 -0.00036
O11 0.00293 0.00081 0.00084
O12 0.00092 -0.00082 0.00145
O13 -0.00091 -0.00060 -0.00126
O14 -0.12783 0.09017 -0.00235
O15 0.00030 -0.00177 -0.00004
O16 0.00043 -0.00283 0.00090
O17 0.00613 0.11318 0.11237
O18 0.00328 -0.00145 0.00326
O19 -0.00072 0.00081 0.00450
O20 -0.00086 -0.00052 -0.00377
O21 0.00110 -0.00167 0.00240
O22 0.00091 0.00599 0.00094
O23 0.00495 -0.00571 0.00070
O24 -0.00436 -0.00724 0.00441
O25 0.00316 0.00482 0.00176
O26 0.00077 -0.00159 -0.00139
O27 0.00364 -0.00751 0.00095
O28 0.04555 0.32559 -0.14026
O29 0.00212 -0.00129 -0.00613
O30 0.00222 -0.00338 -0.00007
O31 -0.00178 -0.00672 -0.00072
O32 0.00069 0.00559 -0.00250
O33 0.00026 -0.00319 0.00045
O34 -0.00124 0.00055 -0.00490
O35 -0.00115 -0.00318 -0.00005
O36 -0.00048 -0.00673 0.00152
Se1 -0.00134 0.00008 -0.00174
Se2 0.00153 -0.00071 -0.00445
Se3 -0.00134 0.00066 -0.00129
Se4 0.00577 -0.00564 0.00826
Se5 -0.00372 0.01016 -0.00820
Se6 -0.00315 0.00170 -0.00292
Se7 0.08450 -0.55460 0.02886
Se8 -0.00001 -0.00038 0.00247
Se9 0.00324 0.01674 -0.00510
Se10 -0.00248 0.00718 -0.00194
Se11 0.00023 0.00064 0.00579
Se12 -0.00767 -0.01011 -0.00102
Sr1 -0.01249 0.00190 -0.01543
Sr2 -0.00516 0.02021 0.01667
Sr3 -0.00031 -0.00083 -0.00112
Sr4 0.00655 -0.01359 0.00486
Ba1 -0.00005 -0.00438 -0.00259
Ba2 -0.00062 0.00223 0.00087
Ba3 -0.00785 0.02369 0.00179
Ba4 -0.00065 -0.00977 -0.01016
Ba5 0.00054 0.00217 -0.00026
Ba6 0.00814 0.00615 0.00441
Pb1 0.00174 0.00094 0.00020
Pb2 0.00147 0.00201 0.00206

Se7 moved by 0.00213 -0.01485 -0.00002
O1 0.00083 -0.00557 0.00106
O2 -0.00170 0.00010 0.00095
O3 0.00212 0.00297 -0.00598
O4 -0.00034 -0.00079 0.00100
O5 -0.00050 0.00220 0.00190
O6 0.00098 -0.00049 -0.00095
O7 -0.00243 -0.00032 -0.00050
O8 0.00091 0.00128 0.00374
O9 0.00026 -0.00037 -0.00050
O10 0.00041 0.00045 -0.00058
O11 0.00104 -0.00278 -0.00196
O12 -0.00065 -0.00016 -0.00039
O13 -0.00120 0.00191 0.00135
O14 0.13350 -0.08964 0.00210
O15 -0.00007 0.00220 -0.00167
O16 -0.00044 0.00044 0.00171
O17 -0.00444 -0.11511 -0.11618
O18 -0.00371 0.00149 -0.00238
O19 -0.00019 -0.00043 -0.00373
O20 0.00194 0.00052 0.00297
O21 -0.00091 0.00149 0.00075
O22 -0.00140 -0.00560 -0.00084
O23 -0.00097 0.00364 -0.00127
O24 0.00435 0.00771 -0.00370
O25 -0.00646 -0.00292 0.00023
O26 -0.00153 0.00147 0.00155
O27 -0.00252 0.00798 -0.00127
O28 -0.04272 -0.31102 0.12902
O29 -0.00207 0.00192 0.00466
O30 -0.00210 0.00363 -0.00010
O31 0.00125 0.00647 -0.00119
O32 0.00001 -0.00619 0.00231
O33 -0.00054 0.00220 -0.00019
O34 -0.00050 0.00053 0.00501
O35 0.00321 0.00264 -0.00187
O36 0.00105 0.00398 0.00012
Se1 -0.00019 0.00057 0.00164
Se2 -0.00100 -0.00493 0.00279
Se3 0.00308 -0.00080 -0.00310
Se4 -0.00282 0.00516 -0.01205
Se5 0.00051 -0.01001 0.00772
Se6 0.00165 -0.00184 -0.00006
Se7 -0.09326 0.54211 -0.01449
Se8 0.00093 -0.00187 -0.00160
Se9 -0.00340 -0.01320 0.00698
Se10 0.00023 -0.00795 0.00198
Se11 0.00195 -0.00162 -0.00367
Se12 0.00883 0.00971 -0.00180
Sr1 0.01219 -0.00249 0.01518
Sr2 0.00448 -0.01987 -0.01563
Sr3 0.00063 0.00005 0.00195
Sr4 -0.00593 0.01301 -0.00317
Ba1 0.00129 0.00677 0.00291
Ba2 -0.00016 -0.00373 -0.00068
Ba3 0.00971 -0.02175 -0.00251
Ba4 -0.00065 0.00815 0.00859
Ba5 0.00033 -0.00124 0.00136
Ba6 -0.00977 -0.00661 -0.00581
Pb1 -0.00058 0.00097 0.00060
Pb2 -0.00250 -0.00441 -0.00235

Se7 moved by -0.00062 -0.00454 0.01428
O1 -0.00161 -0.00591 -0.00085
O2 0.00621 -0.00463 -0.00433
O3 0.00204 0.00876 -0.01031
O4 0.00046 0.00035 -0.00142
O5 0.00042 -0.00074 -0.00271
O6 -0.00031 -0.00038 -0.00446
O7 -0.00123 0.00042 -0.00400
O8 -0.00166 -0.00241 -0.00484
O9 -0.00232 0.00140 -0.00854
O10 -0.00035 -0.00007 -0.00304
O11 0.00236 0.00000 -0.00511
O12 0.00087 0.00222 -0.00382
O13 -0.00027 -0.00036 -0.00120
O14 0.00737 -0.02115 0.05485
O15 -0.00028 0.00135 -0.00178
O16 0.00114 -0.00313 0.00243
O17 0.01370 0.08749 0.28719
O18 -0.00174 0.00232 0.00102
O19 -0.00035 0.00216 -0.00243
O20 -0.00214 -0.00468 -0.00110
O21 0.00042 0.00099 0.00344
O22 0.00107 -0.00339 0.00535
O23 0.00036 -0.00107 -0.00003
O24 0.00232 0.00463 0.00358
O25 0.00014 -0.00006 0.00509
O26 0.00000 -0.00007 -0.00045
O27 -0.00274 0.00536 0.00196
O28 -0.03951 -0.23361 0.16773
O29 0.00018 -0.00034 0.00052
O30 -0.00202 0.00155 0.00032
O31 0.00109 0.00439 0.00222
O32 -0.00379 -0.00017 0.00802
O33 -0.00094 0.00166 -0.00043
O34 -0.00221 -0.00279 0.00200
O35 0.00436 0.00395 -0.00112
O36 0.00203 0.00370 -0.00067
Se1 -0.00150 -0.00206 0.00557
Se2 -0.00020 -0.00706 0.01093
Se3 -0.00342 0.00424 -0.00065
Se4 0.00219 0.01184 0.00608
Se5 -0.00097 -0.00659 0.00440
Se6 -0.00023 -0.00249 -0.00239
Se7 0.01627 0.17652 -0.54550
Se8 0.00021 0.00067 0.00267
Se9 -0.00525 -0.01501 0.00488
Se10 0.00051 -0.00447 0.00079
Se11 -0.00023 0.00000 0.00161
Se12 0.00036 0.00316 -0.01698
Sr1 0.01502 -0.00865 0.01982
Sr2 -0.00038 0.01217 -0.01280
Sr3 0.00020 -0.00118 0.00397
Sr4 -0.01836 0.00220 0.00589
Ba1 -0.01272 -0.00907 0.02037
Ba2 -0.00030 0.00023 0.00475
Ba3 0.00309 -0.00268 -0.00549
Ba4 0.02320 -0.00080 0.01040
Ba5 0.00005 -0.00038 0.00393
Ba6 -0.00041 0.00148 -0.00493
Pb1 0.00201 0.00119 0.00558
Pb2 -0.00223 -0.00102 -0.00598

Se7 moved by 0.00062 0.00454 -0.01428
O1 -0.00118 0.00561 0.00209
O2 -0.00577 0.00407 0.00314
O3 -0.00350 -0.00224 0.00823
O4 -0.00077 0.00088 0.00086
O5 -0.00098 0.00327 0.00483
O6 0.00028 -0.00228 0.00553
O7 0.00094 0.00075 0.00486
O8 0.00134 0.00314 0.00659
O9 0.00101 0.00020 0.01308
O10 0.00057 0.00141 0.00208
O11 0.00161 -0.00193 0.00397
O12 -0.00060 -0.00319 0.00484
O13 -0.00181 0.00166 0.00131
O14 -0.00985 0.02311 -0.05457
O15 0.00051 -0.00092 0.00009
O16 -0.00117 0.00068 0.00022
O17 -0.01338 -0.07958 -0.27450
O18 0.00132 -0.00224 -0.00010
O19 -0.00057 -0.00172 0.00329
O20 0.00322 0.00463 0.00035
O21 -0.00021 -0.00115 -0.00026
O22 -0.00156 0.00378 -0.00522
O23 0.00363 -0.00099 -0.00051
O24 -0.00238 -0.00427 -0.00276
O25 -0.00335 0.00190 -0.00310
O26 -0.00076 -0.00004 0.00061
O27 0.00380 -0.00485 -0.00230
O28 0.04034 0.24582 -0.17230
O29 -0.00011 0.00100 -0.00202
O30 0.00210 -0.00127 -0.00051
O31 -0.00158 -0.00460 -0.00418
O32 0.00472 -0.00050 -0.00817
O33 0.00065 -0.00267 0.00064
O34 0.00047 0.00398 -0.00197
O35 -0.00224 -0.00453 -0.00082
O36 -0.00142 -0.00640 0.00226
Se1 -0.00003 0.00267 -0.00565
Se2 0.00072 0.00148 -0.01252
Se3 0.00513 -0.00432 -0.00375
Se4 0.00073 -0.01256 -0.00983
Se5 -0.00226 0.00677 -0.00505
Se6 -0.00126 0.00231 -0.00061
Se7 -0.01384 -0.19798 0.53608
Se8 0.00071 -0.00286 -0.00183
Se9 0.00496 0.01849 -0.00287
Se10 -0.00274 0.00365 -0.00068
Se11 0.00241 -0.00100 0.00054
Se12 0.00062 -0.00337 0.01427
Sr1 -0.01535 0.00823 -0.02009
Sr2 -0.00017 -0.01209 0.01345
Sr3 0.00011 0.00036 -0.00318
Sr4 0.01911 -0.00273 -0.00420
Ba1 0.01374 0.01128 -0.01978
Ba2 -0.00048 -0.00171 -0.00452
Ba3 -0.00143 0.00487 0.00478
Ba4 -0.02408 -0.00076 -0.01181
Ba5 0.00082 0.00133 -0.00278
Ba6 -0.00108 -0.00197 0.00358
Pb1 -0.00084 0.00072 -0.00481
Pb2 0.00115 -0.00135 0.00566

Se8 moved by 0.01500 0.00002 0.00001
O1 -0.00446 0.00066 0.00031
O2 -0.01182 -0.00147 -0.00191
O3 -0.00012 0.00509 -0.00074
O4 0.00377 0.00053 0.00187
O5 -0.00438 0.00134 0.00139
O6 0.00077 -0.00219 0.00017
O7 -0.00006 0.00076 -0.00012
O8 -0.00560 0.00324 0.00581
O9 -0.00046 0.00423 0.00242
O10 0.07773 0.06409 -0.02090
O11 0.00241 -0.00205 -0.00089
O12 0.00048 0.00064 -0.00033
O13 0.35161 -0.07198 0.01635
O14 0.00010 0.00097 0.00076
O15 0.00319 -0.00566 0.00173
O16 -0.00467 -0.00170 0.00214
O17 0.00222 -0.00108 -0.00400
O18 0.00346 0.00050 0.00013
O19 -0.00333 0.00064 0.00199
O20 0.05971 0.00994 0.01243
O21 0.00038 0.00018 0.00370
O22 -0.00091 0.00013 0.00059
O23 -0.00452 0.00243 -0.00391
O24 -0.00102 0.00211 -0.00019
O25 -0.00241 0.00142 0.00177
O26 0.00374 -0.00246 -0.00560
O27 -0.00083 0.00030 -0.00066
O28 0.00015 -0.00403 0.00262
O29 0.00227 0.00140 0.00088
O30 -0.00137 0.00035 0.00034
O31 0.00185 -0.00117 0.00019
O32 0.00027 0.00000 0.00088
O33 -0.00171 -0.00153 0.00175
O34 -0.00158 0.00086 0.00152
O35 0.00237 -0.00052 -0.00002
O36 0.00118 -0.00292 0.00222
Se1 -0.00180 -0.00051 0.00086
Se2 -0.00116 -0.00512 -0.00092
Se3 0.01839 -0.00478 -0.00353
Se4 0.00325 -0.00246 -0.00597
Se5 0.00342 -0.00204 -0.00109
Se6 -0.00331 0.00172 -0.00534
Se7 0.00010 0.00428 0.00028
Se8 -0.52331 0.00708 -0.00986
Se9 -0.00083 0.00325 -0.00030
Se10 -0.00020 -0.00121 -0.00089
Se11 -0.01175 0.00189 0.00100
Se12 0.00193 -0.00055 -0.00282
Sr1 0.00025 0.00002 0.00005
Sr2 0.01112 0.00607 0.02276
Sr3 0.00283 -0.02139 -0.00065
Sr4 -0.00001 -0.00118 -0.00004
Ba1 0.00181 0.00067 0.00037
Ba2 0.01689 0.01160 -0.01596
Ba3 -0.00045 0.00046 -0.00051
Ba4 -0.00226 -0.00788 -0.00187
Ba5 0.00159 -0.00427 0.00661
Ba6 0.00019 -0.00020 -0.00066
Pb1 0.01165 0.00997 0.00497
Pb2 0.00321 0.00151 -0.01116

Se8 moved by -0.01500 -0.00002 -0.00001
O1 0.00177 -0.00101 0.00108
O2 0.01239 0.00104 0.00075
O3 -0.00134 0.00139 -0.00138
O4 -0.00410 0.00074 -0.00240
O5 0.00396 0.00116 0.00073
O6 -0.00088 -0.00043 0.00090
O7 -0.00023 0.00040 0.00098
O8 0.00529 -0.00257 -0.00416
O9 -0.00084 -0.00270 0.00217
O10 -0.07723 -0.06234 0.01970
O11 0.00157 0.00006 -0.00025
O12 -0.00018 -0.00160 0.00136
O13 -0.38516 0.08616 -0.01600
O14 -0.00088 0.00002 -0.00058
O15 -0.00297 0.00600 -0.00332
O16 0.00470 -0.00079 0.00056
O17 -0.00102 -0.00105 -0.00338
O18 -0.00389 -0.00048 0.00077
O19 0.00243 -0.00026 -0.00113
O20 -0.05901 -0.00933 -0.01195
O21 -0.00019 -0.00032 -0.00053
O22 0.00044 0.00027 -0.00048
O23 0.00862 -0.00458 0.00344
O24 0.00099 -0.00166 0.00094
O25 -0.00075 0.00038 0.00022
O26 -0.00447 0.00237 0.00574
O27 0.00192 0.00021 0.00034
O28 -0.00085 -0.00390 0.00209
O29 -0.00220 -0.00070 -0.00227
O30 0.00151 -0.00007 -0.00054
O31 -0.00239 0.00099 -0.00217
O32 0.00063 -0.00064 -0.00099
O33 0.00146 0.00055 -0.00156
O34 -0.00015 0.00027 -0.00149
O35 -0.00026 -0.00003 -0.00191
O36 -0.00063 0.00021 -0.00061
Se1 0.00023 0.00116 -0.00093
Se2 0.00179 -0.00040 -0.00069
Se3 -0.01661 0.00468 -0.00088
Se4 -0.00033 0.00188 0.00227
Se5 -0.00671 0.00243 0.00039
Se6 0.00186 -0.00186 0.00229
Se7 0.00131 0.00540 0.00121
Se8 0.55603 -0.02321 0.00950
Se9 0.00061 0.00024 0.00229
Se10 -0.00207 0.00041 0.00101
Se11 0.01389 -0.00300 0.00088
Se12 -0.00105 0.00030 0.00002
Sr1 -0.00043 -0.00058 -0.00017
Sr2 -0.01178 -0.00613 -0.02271
Sr3 -0.00250 0.02088 0.00151
Sr4 0.00058 0.00073 0.00164
Ba1 -0.00061 0.00154 0.00006
Ba2 -0.01788 -0.01334 0.01668
Ba3 0.00217 0.00154 -0.00021
Ba4 0.00103 0.00653 0.00062
Ba5 -0.00088 0.00520 -0.00552
Ba6 -0.00170 -0.00031 -0.00069
Pb1 -0.01048 -0.00790 -0.00413
Pb2 -0.00455 -0.00398 0.01092

Se8 moved by -0.00213 0.01485 0.00002
O1 -0.00068 -0.00189 -0.00143
O2 0.00418 0.00382 -0.00025
O3 -0.00158 -0.00198 -0.00001
O4 -0.00088 0.00022 -0.00661
O5 -0.00123 0.00692 -0.00117
O6 -0.00151 -0.00344 0.00137
O7 0.00016 -0.00243 -0.00011
O8 0.00135 -0.00050 -0.00481
O9 -0.00157 -0.00528 0.00200
O10 0.05554 0.28577 -0.09291
O11 0.00417 -0.00483 -0.00109
O12 0.00243 -0.00747 0.00163
O13 -0.14756 0.10108 -0.00495
O14 -0.00055 -0.00086 -0.00189
O15 -0.00582 -0.00706 0.00352
O16 0.00140 0.00406 0.00207
O17 -0.00105 -0.00168 -0.00743
O18 0.00439 -0.00622 0.00223
O19 0.00021 -0.00118 0.00132
O20 0.01019 0.09505 0.09294
O21 0.00007 0.00181 0.00781
O22 0.00078 -0.00184 -0.00039
O23 0.00692 -0.00309 0.00337
O24 0.00017 -0.00235 0.00152
O25 -0.00007 0.00144 -0.00041
O26 -0.00278 0.00473 -0.00071
O27 0.00172 -0.00054 0.00107
O28 -0.00057 -0.00395 0.00208
O29 -0.00077 -0.00071 -0.00371
O30 0.00272 0.00249 0.00091
O31 -0.00163 0.00138 0.00058
O32 0.00052 -0.00133 -0.00086
O33 0.00268 -0.00001 0.00121
O34 -0.00050 0.00233 -0.00087
O35 0.00001 -0.00105 0.00072
O36 -0.00172 -0.00082 0.00432
Se1 -0.00198 0.00847 -0.00094
Se2 0.00266 0.00797 -0.00428
Se3 -0.00579 -0.00892 -0.00219
Se4 0.00101 0.00056 0.00302
Se5 -0.00452 0.00219 -0.00221
Se6 -0.00493 0.01315 -0.01509
Se7 0.00037 0.00562 0.00284
Se8 0.09884 -0.50804 0.00538
Se9 0.00090 0.00339 -0.00194
Se10 -0.00284 -0.00003 -0.00187
Se11 0.00504 -0.00561 0.01150
Se12 -0.00128 0.00097 -0.00050
Sr1 0.00029 0.00167 -0.00035
Sr2 -0.00118 -0.01014 -0.00879
Sr3 -0.01093 0.02371 0.00371
Sr4 -0.00026 0.00275 0.00183
Ba1 0.00256 0.00517 0.00194
Ba2 0.00735 -0.01442 0.00251
Ba3 -0.00003 0.00080 -0.00281
Ba4 -0.00687 0.02423 0.01670
Ba5 -0.01169 0.00237 -0.01469
Ba6 0.00024 -0.00017 -0.00087
Pb1 0.00821 0.00429 0.00621
Pb2 -0.00434 -0.01061 -0.00021

Se8 moved by 0.00213 -0.01485 -0.00002
O1 -0.00205 0.00157 0.00284
O2 -0.00369 -0.00441 -0.00093
O3 0.00016 0.00853 -0.00214
O4 0.00058 0.00105 0.00599
O5 0.00083 -0.00440 0.00334
O6 0.00150 0.00077 -0.00031
O7 -0.00047 0.00359 0.00095
O8 -0.00170 0.00128 0.00659
O9 0.00031 0.00689 0.00253
O10 -0.06049 -0.30688 0.10503
O11 -0.00023 0.00288 -0.00007
O12 -0.00221 0.00652 -0.00063
O13 0.13787 -0.09875 0.00544
O14 -0.00017 0.00184 0.00211
O15 0.00600 0.00752 -0.00517
O16 -0.00143 -0.00648 0.00055
O17 0.00233 -0.00050 0.00008
O18 -0.00475 0.00628 -0.00130
O19 -0.00114 0.00161 -0.00043
O20 -0.00952 -0.09479 -0.09588
O21 0.00012 -0.00192 -0.00449
O22 -0.00130 0.00218 0.00052
O23 -0.00291 0.00108 -0.00392
O24 -0.00020 0.00287 -0.00079
O25 -0.00313 0.00033 0.00239
O26 0.00198 -0.00480 0.00087
O27 -0.00066 0.00107 -0.00144
O28 -0.00012 -0.00401 0.00263
O29 0.00082 0.00142 0.00229
O30 -0.00262 -0.00219 -0.00112
O31 0.00112 -0.00154 -0.00261
O32 0.00036 0.00067 0.00074
O33 -0.00298 -0.00101 -0.00099
O34 -0.00124 -0.00117 0.00095
O35 0.00211 0.00048 -0.00268
O36 0.00233 -0.00189 -0.00272
Se1 0.00045 -0.00786 0.00090
Se2 -0.00216 -0.01358 0.00277
Se3 0.00731 0.00891 -0.00215
Se4 0.00192 -0.00119 -0.00681
Se5 0.00133 -0.00192 0.00151
Se6 0.00341 -0.01302 0.01172
Se7 0.00101 0.00409 -0.00137
Se8 -0.08485 0.52689 -0.01575
Se9 -0.00114 0.00011 0.00397
Se10 0.00060 -0.00082 0.00199
Se11 -0.00287 0.00445 -0.00937
Se12 0.00218 -0.00116 -0.00229
Sr1 -0.00047 -0.00222 0.00025
Sr2 0.00080 0.01020 0.00963
Sr3 0.01098 -0.02442 -0.00285
Sr4 0.00083 -0.00318 -0.00021
Ba1 -0.00138 -0.00288 -0.00152
Ba2 -0.00811 0.01305 -0.00241
Ba3 0.00168 0.00116 0.00205
Ba4 0.00587 -0.02619 -0.01840
Ba5 0.01262 -0.00138 0.01590
Ba6 -0.00170 -0.00034 -0.00051
Pb1 -0.00686 -0.00245 -0.00534
Pb2 0.00314 0.00803 0.00007

Se8 moved by -0.00062 -0.00454 0.01428
O1 -0.00075 -0.00022 0.00039
O2 0.00227 -0.00135 0.00367
O3 0.00053 0.00725 -0.00301
O4 -0.00107 -0.00259 0.00149
O5 -0.00316 0.00147 0.00862
O6 0.00192 0.00187 -0.00059
O7 -0.00079 0.00245 -0.00015
O8 0.00031 -0.00071 0.00180
O9 -0.00034 0.00441 0.00465
O10 -0.04939 -0.20498 0.13016
O11 0.00083 0.00020 -0.00006
O12 -0.00185 0.00330 0.00204
O13 0.01679 -0.02362 0.05310
O14 0.00075 -0.00030 -0.00045
O15 0.00289 0.00252 0.00420
O16 0.00174 -0.00578 0.00701
O17 -0.00105 -0.00512 -0.00432
O18 -0.00282 0.00081 0.00065
O19 -0.00045 0.00097 0.00350
O20 0.02594 0.06773 0.26176
O21 -0.00034 0.00275 -0.00012
O22 0.00013 -0.00137 0.00089
O23 0.00087 0.00048 0.00111
O24 0.00017 0.00119 0.00030
O25 0.00436 -0.00450 -0.00155
O26 -0.00064 -0.00463 0.00029
O27 0.00169 0.00198 -0.00397
O28 -0.00069 -0.00455 0.00045
O29 -0.00107 -0.00274 -0.00634
O30 0.00347 0.00268 -0.00767
O31 -0.00223 0.00053 -0.01188
O32 0.00122 -0.00201 -0.00352
O33 -0.00132 -0.00076 -0.00579
O34 -0.00019 0.00023 -0.00179
O35 -0.00015 -0.00024 -0.00733
O36 0.00269 0.00448 -0.00763
Se1 0.00042 -0.00295 0.00009
Se2 -0.00246 -0.01386 0.00233
Se3 0.00123 0.00361 -0.01684
Se4 -0.00010 0.00011 -0.00107
Se5 -0.00184 -0.00217 -0.00210
Se6 0.00085 -0.00892 0.00340
Se7 0.00027 0.00652 0.00295
Se8 0.00947 0.17779 -0.48966
Se9 -0.00074 -0.00297 0.01201
Se10 -0.00325 -0.00097 0.00649
Se11 0.00142 0.00997 0.00861
Se12 -0.00423 0.00396 -0.00045
Sr1 -0.00051 -0.00071 0.00321
Sr2 0.02143 0.00165 0.00754
Sr3 0.00288 -0.00333 -0.00491
Sr4 0.00054 0.00166 0.00503
Ba1 -0.00123 -0.00028 -0.00387
Ba2 -0.02114 0.00021 0.00883
Ba3 0.00149 -0.00094 0.00358
Ba4 0.00075 0.00812 -0.01590
Ba5 0.01458 -0.00798 0.02148
Ba6 0.00004 -0.00057 0.00330
Pb1 0.00096 0.00447 -0.00522
Pb2 -0.02111 -0.01428 0.03122

Se8 moved by 0.00062 0.00454 -0.01428
O1 -0.00198 -0.00010 0.00103
O2 -0.00188 0.00080 -0.00486
O3 -0.00197 -0.00073 0.00090
O4 0.00076 0.00376 -0.00197
O5 0.00255 0.00108 -0.00648
O6 -0.00198 -0.00451 0.00168
O7 0.00049 -0.00127 0.00104
O8 -0.00068 0.00145 0.00002
O9 -0.00095 -0.00281 -0.00006
O10 0.04731 0.19028 -0.12538
O11 0.00313 -0.00216 -0.00108
O12 0.00212 -0.00427 -0.00100
O13 -0.01716 0.02391 -0.05311
O14 -0.00151 0.00130 0.00064
O15 -0.00264 -0.00192 -0.00600
O16 -0.00177 0.00336 -0.00442
O17 0.00233 0.00301 -0.00308
O18 0.00240 -0.00073 0.00022
O19 -0.00050 -0.00057 -0.00264
O20 -0.02446 -0.07664 -0.28376
O21 0.00052 -0.00296 0.00328
O22 -0.00063 0.00179 -0.00081
O23 0.00313 -0.00254 -0.00171
O24 -0.00021 -0.00068 0.00042
O25 -0.00760 0.00635 0.00354
O26 -0.00008 0.00454 0.00006
O27 -0.00063 -0.00146 0.00363
O28 0.00001 -0.00335 0.00428
O29 0.00111 0.00341 0.00493
O30 -0.00342 -0.00244 0.00750
O31 0.00175 -0.00074 0.01002
O32 -0.00035 0.00136 0.00341
O33 0.00102 -0.00024 0.00602
O34 -0.00154 0.00089 0.00187
O35 0.00227 -0.00030 0.00543
O36 -0.00209 -0.00721 0.00924
Se1 -0.00197 0.00357 -0.00019
Se2 0.00303 0.00827 -0.00396
Se3 0.00045 -0.00375 0.01240
Se4 0.00304 -0.00072 -0.00276
Se5 -0.00136 0.00248 0.00144
Se6 -0.00229 0.00895 -0.00642
Se7 0.00112 0.00314 -0.00148
Se8 -0.00831 -0.15427 0.50621
Se9 0.00051 0.00644 -0.01010
Se10 0.00103 0.00013 -0.00640
Se11 0.00078 -0.01088 -0.00656
Se12 0.00519 -0.00424 -0.00232
Sr1 0.00033 0.00014 -0.00335
Sr2 -0.02228 -0.00164 -0.00680
Sr3 -0.00256 0.00233 0.00574
Sr4 0.00003 -0.00213 -0.00345
Ba1 0.00242 0.00254 0.00431
Ba2 0.02021 -0.00165 -0.00869
Ba3 0.00018 0.00296 -0.00428
Ba4 -0.00190 -0.00971 0.01465
Ba5 -0.01362 0.00880 -0.02027
Ba6 -0.00151 0.00006 -0.00466
Pb1 0.00027 -0.00253 0.00601
Pb2 0.02031 0.01197 -0.03187

Se9 moved by 0.01500 0.00002 0.00001
O1 -0.00164 -0.00058 0.00010
O2 -0.00142 0.00049 -0.00038
O3 0.00379 0.00260 0.00049
O4 0.00046 0.00262 0.00003
O5 -0.00173 0.00044 0.00219
O6 0.00423 -0.00347 -0.00594
O7 -0.00427 0.00307 0.00560
O8 -0.00028 0.00052 0.00017
O9 0.00149 0.00161 0.00330
O10 0.00103 -0.00036 0.00060
O11 -0.00082 -0.00007 -0.00012
O12 -0.00052 -0.00048 0.00202
O13 0.00006 0.00033 0.00038
O14 0.00368 0.00084 -0.00018
O15 0.00084 -0.00084 -0.00130
O16 -0.00250 -0.00010 -0.00013
O17 0.00102 -0.00096 -0.00092
O18 0.00062 0.00028 0.00116
O19 -0.00080 0.00044 0.00147
O20 0.00358 0.00001 0.00051
O21 0.00185 -0.00098 0.00193
O22 -0.00130 0.00174 -0.00055
O23 0.00087 -0.00046 0.00089
O24 -0.00080 -0.00023 0.00110
O25 -0.00798 0.00328 -0.00257
O26 0.00047 -0.00070 -0.00046
O27 -0.00445 0.00054 0.00015
O28 0.00314 -0.01161 0.00605
O29 0.00028 0.00367 -0.00084
O30 -0.01214 0.00001 -0.00177
O31 0.06352 0.00661 0.00496
O32 -0.00213 0.00007 0.00050
O33 -0.00416 0.00005 -0.00011
O34 -0.00058 0.00204 -0.00103
O35 0.36964 -0.08860 0.01172
O36 0.07858 0.06610 -0.01981
Se1 0.00083 -0.00144 -0.00434
Se2 -0.01265 -0.00025 0.00028
Se3 0.00158 -0.00178 -0.00231
Se4 0.00099 -0.00114 -0.00070
Se5 0.00019 -0.00004 -0.00196
Se6 -0.00157 0.00033 -0.00203
Se7 -0.00269 0.00770 -0.00384
Se8 -0.00027 -0.00017 0.00003
Se9 -0.54822 0.02152 -0.00982
Se10 0.01832 -0.00677 -0.00032
Se11 -0.00013 -0.00310 0.00129
Se12 0.00544 -0.00155 -0.00189
Sr1 0.01082 0.00870 0.00497
Sr2 0.00324 0.00270 -0.00943
Sr3 -0.00037 -0.00098 -0.00024
Sr4 0.00255 -0.01982 -0.00032
Ba1 0.00188 0.00132 0.00019
Ba2 0.00068 -0.00588 0.00657
Ba3 -0.00106 -0.00598 -0.00183
Ba4 -0.00207 -0.00142 -0.00105
Ba5 0.01735 0.01232 -0.01464
Ba6 0.00066 -0.00085 -0.00059
Pb1 0.00129 0.00110 0.00083
Pb2 0.01161 0.00754 0.03195

Se9 moved by -0.01500 -0.00002 -0.00001
O1 -0.00109 0.00027 0.00133
O2 0.00183 -0.00102 -0.00081
O3 -0.00519 0.00389 -0.00264
O4 -0.00073 -0.00132 -0.00059
O5 0.00114 0.00208 -0.00005
O6 -0.00434 0.00083 0.00704
O7 0.00395 -0.00184 -0.00463
O8 -0.00006 0.00021 0.00160
O9 -0.00280 -0.00003 0.00125
O10 -0.00077 0.00171 -0.00156
O11 0.00474 -0.00185 -0.00100
O12 0.00078 -0.00047 -0.00096
O13 -0.00214 0.00096 -0.00027
O14 -0.00445 0.00021 0.00036
O15 -0.00059 0.00127 -0.00040
O16 0.00246 -0.00233 0.00274
O17 0.00024 -0.00119 -0.00647
O18 -0.00102 -0.00018 -0.00026
O19 -0.00014 -0.00004 -0.00061
O20 -0.00241 -0.00004 -0.00126
O21 -0.00160 0.00082 0.00126
O22 0.00080 -0.00129 0.00063
O23 0.00308 -0.00160 -0.00143
O24 0.00074 0.00073 -0.00038
O25 0.00468 -0.00144 0.00451
O26 -0.00119 0.00057 0.00062
O27 0.00547 0.00000 -0.00052
O28 -0.00385 0.00379 -0.00144
O29 -0.00020 -0.00291 -0.00059
O30 0.01218 0.00019 0.00154
O31 -0.06343 -0.00745 -0.00832
O32 0.00300 -0.00069 -0.00061
O33 0.00373 -0.00103 0.00032
O34 -0.00119 -0.00091 0.00109
O35 -0.33715 0.07514 -0.01368
O36 -0.07835 -0.06910 0.02162
Se1 -0.00235 0.00201 0.00417
Se2 0.01323 -0.00527 -0.00162
Se3 0.00016 0.00166 -0.00208
Se4 0.00195 0.00051 -0.00309
Se5 -0.00338 0.00037 0.00131
Se6 0.00008 -0.00053 -0.00097
Se7 0.00408 0.00193 0.00537
Se8 0.00118 -0.00202 0.00082
Se9 0.51735 -0.00419 0.01283
Se10 -0.02070 0.00599 0.00044
Se11 0.00221 0.00198 0.00084
Se12 -0.00447 0.00123 -0.00087
Sr1 -0.01105 -0.00943 -0.00518
Sr2 -0.00364 -0.00260 0.01008
Sr3 0.00067 0.00018 0.00104
Sr4 -0.00200 0.01912 0.00187
Ba1 -0.00067 0.00093 0.00024
Ba2 -0.00131 0.00440 -0.00630
Ba3 0.00286 0.00773 0.00103
Ba4 0.00091 -0.00020 -0.00028
Ba5 -0.01629 -0.01115 0.01532
Ba6 -0.00216 0.00037 -0.00077
Pb1 -0.00012 0.00081 -0.00006
Pb2 -0.01268 -0.00976 -0.03156

Se9 moved by -0.00213 0.01485 0.00002
O1 0.00036 -0.00362 0.00015
O2 0.00170 0.00105 0.00187
O3 -0.00131 0.00324 -0.00757
O4 -0.00102 -0.00488 0.00075
O5 0.00238 0.00162 0.00322
O6 -0.00245 0.00329 -0.00020
O7 0.00186 -0.00028 -0.00482
O8 0.00023 -0.00245 0.00073
O9 -0.00125 -0.00011 -0.00046
O10 -0.00198 0.00074 0.00367
O11 0.00318 -0.00277 -0.00181
O12 0.00042 0.00077 0.00001
O13 -0.00239 0.00003 0.00169
O14 0.00439 -0.00562 0.00155
O15 -0.00032 0.00123 -0.00037
O16 0.00166 -0.00265 0.00368
O17 0.00079 -0.00038 0.00185
O18 -0.00074 -0.00121 -0.00155
O19 -0.00039 -0.00074 0.00002
O20 -0.00153 0.00090 0.00213
O21 -0.00205 0.00068 -0.00249
O22 -0.00022 -0.00218 0.00099
O23 0.00410 -0.00097 -0.00183
O24 0.00119 -0.00164 -0.00009
O25 0.00271 0.00013 0.00433
O26 -0.00227 -0.00252 0.00122
O27 0.00038 0.00672 0.00047
O28 -0.00523 -0.01148 0.00644
O29 -0.00103 -0.00567 -0.00085
O30 0.00440 0.00401 0.00010
O31 0.00266 0.09212 0.09631
O32 0.00078 -0.00176 0.00029
O33 -0.00190 0.00535 -0.00255
O34 0.00138 -0.00640 0.00111
O35 -0.13472 0.10129 -0.00151
O36 0.06494 0.30882 -0.10234
Se1 -0.00171 0.00142 0.00412
Se2 0.00389 -0.00815 0.01003
Se3 0.00027 0.00080 -0.00526
Se4 0.00070 0.00788 -0.00302
Se5 -0.00401 0.00073 0.00041
Se6 -0.00083 -0.00032 0.00041
Se7 -0.00349 0.01857 -0.01150
Se8 0.00205 0.00062 -0.00379
Se9 0.08173 -0.52828 0.01572
Se10 -0.00826 -0.01053 0.00021
Se11 0.00362 0.01074 -0.00266
Se12 -0.00158 0.00197 -0.00269
Sr1 0.00744 0.00276 0.00533
Sr2 -0.00071 -0.00563 -0.00238
Sr3 -0.00025 0.00225 0.00114
Sr4 -0.01008 0.02177 0.00437
Ba1 0.00156 0.00168 -0.00031
Ba2 -0.01297 0.00128 -0.01605
Ba3 -0.00564 0.02603 0.01768
Ba4 -0.00152 -0.00071 -0.00312
Ba5 0.00926 -0.01230 0.00179
Ba6 0.00118 0.00365 0.00137
Pb1 0.00092 0.00321 -0.00067
Pb2 -0.00029 -0.01413 -0.01529

Se9 moved by 0.00213 -0.01485 -0.00002
O1 -0.00304 0.00331 0.00130
O2 -0.00123 -0.00162 -0.00304
O3 -0.00012 0.00325 0.00552
O4 0.00071 0.00610 -0.00128
O5 -0.00293 0.00093 -0.00110
O6 0.00242 -0.00597 0.00128
O7 -0.00217 0.00140 0.00567
O8 -0.00055 0.00319 0.00106
O9 -0.00004 0.00170 0.00505
O10 0.00219 0.00059 -0.00460
O11 0.00079 0.00082 0.00068
O12 -0.00016 -0.00174 0.00101
O13 0.00029 0.00128 -0.00155
O14 -0.00523 0.00665 -0.00140
O15 0.00055 -0.00075 -0.00131
O16 -0.00165 0.00016 -0.00097
O17 0.00048 -0.00180 -0.00937
O18 0.00027 0.00130 0.00241
O19 -0.00053 0.00116 0.00085
O20 0.00263 -0.00099 -0.00279
O21 0.00221 -0.00080 0.00562
O22 -0.00027 0.00256 -0.00090
O23 -0.00012 -0.00104 0.00129
O24 -0.00120 0.00221 0.00079
O25 -0.00593 0.00160 -0.00234
O26 0.00145 0.00244 -0.00104
O27 0.00068 -0.00624 -0.00081
O28 0.00457 0.00354 -0.00177
O29 0.00105 0.00634 -0.00052
O30 -0.00435 -0.00369 -0.00031
O31 -0.00261 -0.09272 -0.09640
O32 0.00011 0.00109 -0.00042
O33 0.00145 -0.00634 0.00271
O34 -0.00308 0.00753 -0.00102
O35 0.14459 -0.10307 -0.00070
O36 -0.05883 -0.28886 0.09093
Se1 0.00017 -0.00079 -0.00420
Se2 -0.00335 0.00267 -0.01168
Se3 0.00145 -0.00084 0.00084
Se4 0.00221 -0.00850 -0.00082
Se5 0.00080 -0.00048 -0.00109
Se6 -0.00063 0.00008 -0.00339
Se7 0.00492 -0.00923 0.01334
Se8 -0.00112 -0.00283 0.00455
Se9 -0.09549 0.51091 -0.00234
Se10 0.00624 0.00960 -0.00016
Se11 -0.00142 -0.01177 0.00468
Se12 0.00244 -0.00217 -0.00007
Sr1 -0.00780 -0.00327 -0.00555
Sr2 0.00021 0.00583 0.00295
Sr3 0.00056 -0.00307 -0.00037
Sr4 0.01090 -0.02232 -0.00282
Ba1 -0.00040 0.00056 0.00076
Ba2 0.01213 -0.00282 0.01622
Ba3 0.00719 -0.02371 -0.01802
Ba4 0.00044 -0.00087 0.00182
Ba5 -0.00839 0.01313 -0.00055
Ba6 -0.00266 -0.00421 -0.00271
Pb1 0.00024 -0.00130 0.00139
Pb2 -0.00108 0.01182 0.01468

Se9 moved by -0.00062 -0.00454 0.01428
O1 -0.00281 0.00108 0.00114
O2 -0.00005 0.00109 -0.00562
O3 -0.00168 0.00006 0.00129
O4 0.00119 0.00468 -0.00182
O5 -0.00160 0.00150 -0.00476
O6 0.00031 -0.00551 0.00114
O7 0.00012 -0.00043 0.00172
O8 -0.00108 0.00230 0.00057
O9 -0.00176 -0.00244 -0.00337
O10 0.00251 0.00605 -0.00864
O11 0.00239 -0.00122 -0.00099
O12 0.00068 -0.00092 -0.00115
O13 -0.00033 0.00125 -0.00465
O14 -0.00290 0.00169 0.00010
O15 -0.00026 -0.00003 -0.00313
O16 -0.00088 0.00269 -0.00529
O17 0.00064 0.00131 -0.00646
O18 0.00093 -0.00062 -0.00025
O19 0.00040 -0.00131 -0.00384
O20 -0.00161 -0.00013 -0.01211
O21 -0.00138 -0.00400 0.00063
O22 -0.00019 0.00143 -0.00053
O23 0.00715 -0.00567 -0.00308
O24 0.00014 -0.00123 0.00077
O25 -0.00272 0.00376 0.00244
O26 0.00210 0.00351 -0.00112
O27 0.00296 -0.00446 0.00647
O28 0.00238 -0.00051 0.00751
O29 0.00035 0.00411 0.00187
O30 0.00139 -0.00176 0.00515
O31 0.00598 0.07378 0.30889
O32 0.00079 0.00076 0.00211
O33 -0.00287 0.00009 0.00847
O34 -0.00293 0.00424 0.00169
O35 0.02088 -0.02335 0.05334
O36 -0.04781 -0.19219 0.12630
Se1 -0.00224 0.00072 0.00057
Se2 0.00078 0.00838 0.00689
Se3 0.00024 -0.00345 0.00488
Se4 0.00287 -0.00366 -0.00199
Se5 -0.00496 0.00418 0.00156
Se6 -0.00131 0.00139 0.00130
Se7 0.00172 -0.00568 0.00693
Se8 -0.00121 -0.00471 0.01180
Se9 0.00765 0.15398 -0.53198
Se10 -0.00086 0.00413 -0.01595
Se11 -0.00189 -0.01178 0.00376
Se12 0.00133 -0.00297 -0.00207
Sr1 0.00058 0.00271 -0.00489
Sr2 -0.01405 -0.00785 0.02098
Sr3 0.00028 0.00116 0.00436
Sr4 0.00271 -0.00351 -0.00479
Ba1 0.00144 0.00116 0.00429
Ba2 0.01362 -0.00908 0.01987
Ba3 0.00207 0.01028 -0.01521
Ba4 -0.00012 -0.00267 0.00366
Ba5 -0.01998 0.00161 0.00841
Ba6 -0.00258 -0.00160 -0.00469
Pb1 -0.00001 0.00005 0.00440
Pb2 0.03344 -0.00238 0.01312

Se9 moved by 0.00062 0.00454 -0.01428
O1 0.00010 -0.00138 0.00028
O2 0.00051 -0.00161 0.00443
O3 0.00025 0.00654 -0.00347
O4 -0.00149 -0.00343 0.00125
O5 0.00105 0.00103 0.00686
O6 -0.00043 0.00285 -0.00025
O7 -0.00040 0.00158 -0.00091
O8 0.00075 -0.00158 0.00118
O9 0.00049 0.00406 0.00796
O10 -0.00231 -0.00471 0.00769
O11 0.00158 -0.00072 -0.00016
O12 -0.00042 -0.00002 0.00216
O13 -0.00175 0.00003 0.00474
O14 0.00213 -0.00068 0.00011
O15 0.00048 0.00046 0.00144
O16 0.00087 -0.00513 0.00792
O17 0.00063 -0.00339 -0.00093
O18 -0.00136 0.00070 0.00113
O19 -0.00131 0.00172 0.00470
O20 0.00265 0.00007 0.01127
O21 0.00155 0.00384 0.00255
O22 -0.00030 -0.00103 0.00063
O23 -0.00312 0.00356 0.00253
O24 -0.00018 0.00172 -0.00003
O25 -0.00050 -0.00195 -0.00039
O26 -0.00286 -0.00361 0.00127
O27 -0.00188 0.00495 -0.00677
O28 -0.00309 -0.00753 -0.00268
O29 -0.00030 -0.00342 -0.00330
O30 -0.00126 0.00202 -0.00532
O31 -0.00757 -0.06477 -0.28753
O32 0.00011 -0.00140 -0.00220
O33 0.00264 -0.00112 -0.00827
O34 0.00118 -0.00310 -0.00163
O35 -0.02027 0.02378 -0.05518
O36 0.05085 0.20545 -0.13030
Se1 0.00070 -0.00012 -0.00062
Se2 -0.00027 -0.01412 -0.00845
Se3 0.00147 0.00336 -0.00926
Se4 0.00006 0.00303 -0.00179
Se5 0.00171 -0.00383 -0.00224
Se6 -0.00015 -0.00157 -0.00428
Se7 -0.00036 0.01509 -0.00540
Se8 0.00211 0.00256 -0.01090
Se9 -0.00788 -0.17641 0.51617
Se10 -0.00133 -0.00488 0.01610
Se11 0.00401 0.01072 -0.00162
Se12 -0.00044 0.00272 -0.00073
Sr1 -0.00084 -0.00330 0.00474
Sr2 0.01328 0.00785 -0.02006
Sr3 0.00002 -0.00195 -0.00354
Sr4 -0.00215 0.00324 0.00636
Ba1 -0.00027 0.00107 -0.00386
Ba2 -0.01449 0.00771 -0.01972
Ba3 -0.00036 -0.00830 0.01441
Ba4 -0.00099 0.00104 -0.00501
Ba5 0.02098 -0.00071 -0.00719
Ba6 0.00108 0.00107 0.00333
Pb1 0.00117 0.00188 -0.00362
Pb2 -0.03412 0.00006 -0.01358

Se10 moved by 0.01500 0.00002 0.00001
O1 0.00135 0.00018 0.00049
O2 0.00141 -0.00057 -0.00031
O3 -0.00140 0.00326 -0.00056
O4 -0.00109 0.00195 -0.00081
O5 0.00135 0.00094 0.00093
O6 -0.00124 -0.00085 0.00174
O7 0.00147 0.00055 0.00029
O8 0.00016 -0.00002 0.00270
O9 -0.00090 0.00113 0.00321
O10 -0.00147 0.00049 -0.00022
O11 0.00252 -0.00045 0.00013
O12 0.00103 -0.00083 0.00068
O13 -0.00302 0.00132 0.00051
O14 -0.00067 0.00029 -0.00021
O15 -0.00021 0.00050 0.00072
O16 0.00162 -0.00202 0.00144
O17 0.00042 -0.00083 -0.00441
O18 -0.00287 0.00081 0.00066
O19 0.00188 0.00107 0.00151
O20 -0.00322 -0.00205 0.00446
O21 -0.00377 0.00199 0.00617
O22 0.00116 0.00384 0.00053
O23 0.00612 -0.00349 -0.00641
O24 0.00367 -0.00052 0.00111
O25 0.00087 -0.00096 0.00032
O26 -0.00492 0.00267 -0.00273
O27 0.06764 0.04647 -0.01300
O28 -0.00020 -0.00175 0.00098
O29 -0.00246 0.00068 -0.00024
O30 0.35301 -0.06344 0.00905
O31 -0.00629 0.00068 -0.00181
O32 0.00125 0.00362 0.00027
O33 0.05945 0.00934 0.01258
O34 0.00174 -0.00541 0.00249
O35 -0.01044 -0.00068 -0.00268
O36 -0.00472 -0.00203 0.00130
Se1 -0.00142 -0.00013 -0.00066
Se2 0.00200 -0.00343 -0.00231
Se3 -0.00025 0.00095 -0.00256
Se4 0.00031 0.00207 -0.00430
Se5 -0.01445 0.00227 -0.00003
Se6 0.00082 -0.00204 -0.00541
Se7 0.00048 0.00345 0.00200
Se8 0.00139 -0.00269 -0.00227
Se9 0.01945 -0.00280 0.00063
Se10 -0.51958 0.00995 -0.01282
Se11 0.00540 -0.00205 0.00093
Se12 -0.00417 -0.00496 -0.00187
Sr1 -0.00170 -0.00803 -0.00240
Sr2 0.00258 -0.00486 0.00823
Sr3 0.00117 -0.00036 0.00067
Sr4 0.00142 -0.00076 0.00082
Ba1 0.00028 0.00030 -0.00044
Ba2 0.00308 0.00312 -0.00947
Ba3 0.01389 0.01256 0.00517
Ba4 -0.00036 -0.00019 -0.00028
Ba5 0.01185 0.00603 0.02271
Ba6 0.00105 -0.01929 -0.00154
Pb1 -0.00098 0.00022 0.00004
Pb2 0.01853 0.01478 -0.01576

Se10 moved by -0.01500 -0.00002 -0.00001
O1 -0.00406 -0.00055 0.00094
O2 -0.00098 0.00005 -0.00088
O3 0.00000 0.00331 -0.00156
O4 0.00078 -0.00077 0.00028
O5 -0.00195 0.00160 0.00117
O6 0.00127 -0.00180 -0.00066
O7 -0.00183 0.00062 0.00058
O8 -0.00048 0.00075 -0.00096
O9 -0.00037 0.00047 0.00138
O10 0.00172 0.00086 -0.00072
O11 0.00141 -0.00151 -0.00129
O12 -0.00080 -0.00013 0.00035
O13 0.00097 -0.00003 -0.00040
O14 -0.00007 0.00069 0.00040
O15 0.00043 -0.00007 -0.00245
O16 -0.00170 -0.00041 0.00119
O17 0.00086 -0.00131 -0.00298
O18 0.00245 -0.00074 0.00021
O19 -0.00278 -0.00065 -0.00060
O20 0.00437 0.00204 -0.00529
O21 0.00397 -0.00219 -0.00307
O22 -0.00172 -0.00354 -0.00042
O23 -0.00204 0.00143 0.00586
O24 -0.00371 0.00108 -0.00035
O25 -0.00421 0.00282 0.00167
O26 0.00418 -0.00283 0.00293
O27 -0.06654 -0.04468 0.01195
O28 -0.00043 -0.00615 0.00373
O29 0.00251 -0.00001 -0.00119
O30 -0.38507 0.07575 -0.00823
O31 0.00591 -0.00090 -0.00012
O32 -0.00041 -0.00435 -0.00038
O33 -0.06028 -0.00962 -0.01099
O34 -0.00346 0.00651 -0.00238
O35 0.01262 0.00019 0.00074
O36 0.00537 -0.00073 0.00035
Se1 -0.00008 0.00076 0.00058
Se2 -0.00151 -0.00221 0.00069
Se3 0.00199 -0.00106 -0.00183
Se4 0.00263 -0.00266 0.00050
Se5 0.01119 -0.00204 -0.00089
Se6 -0.00229 0.00189 0.00249
Se7 0.00089 0.00624 -0.00051
Se8 -0.00049 0.00052 0.00315
Se9 -0.01956 0.00628 0.00133
Se10 0.54999 -0.02499 0.01135
Se11 -0.00326 0.00110 0.00116
Se12 0.00527 0.00487 -0.00094
Sr1 0.00142 0.00770 0.00238
Sr2 -0.00330 0.00491 -0.00761
Sr3 -0.00090 -0.00043 0.00014
Sr4 -0.00083 0.00027 0.00077
Ba1 0.00090 0.00195 0.00087
Ba2 -0.00402 -0.00467 0.00973
Ba3 -0.01214 -0.01035 -0.00577
Ba4 -0.00076 -0.00143 -0.00107
Ba5 -0.01105 -0.00517 -0.02213
Ba6 -0.00247 0.01899 0.00023
Pb1 0.00219 0.00172 0.00071
Pb2 -0.01976 -0.01739 0.01589

Se10 moved by -0.00213 0.01485 0.00002
O1 0.00209 -0.00501 0.00191
O2 -0.00098 -0.00091 0.00083
O3 -0.00019 0.00140 -0.00120
O4 -0.00002 -0.00132 0.00056
O5 -0.00132 0.00245 0.00340
O6 0.00208 -0.00158 -0.00119
O7 -0.00166 -0.00003 -0.00329
O8 -0.00007 0.00079 0.00478
O9 -0.00044 -0.00014 0.00148
O10 0.00095 0.00061 -0.00007
O11 0.00219 -0.00239 -0.00206
O12 -0.00010 -0.00010 0.00047
O13 0.00062 0.00190 0.00130
O14 0.00183 -0.00283 0.00007
O15 0.00039 0.00079 -0.00160
O16 -0.00354 -0.00072 0.00516
O17 0.00116 -0.00367 -0.00331
O18 0.00065 -0.00132 -0.00084
O19 -0.00129 -0.00090 -0.00234
O20 0.00445 0.00153 -0.00203
O21 0.00152 0.00014 -0.00270
O22 -0.00135 -0.00497 0.00078
O23 -0.00020 0.00415 -0.00059
O24 -0.00039 0.00004 -0.00457
O25 -0.00485 0.00070 0.00298
O26 0.00274 -0.00149 0.00256
O27 0.03610 0.31192 -0.11698
O28 0.00274 -0.01158 0.00353
O29 0.00083 -0.00097 -0.00005
O30 -0.13105 0.09239 -0.00151
O31 0.00012 0.00535 -0.00339
O32 -0.00106 -0.00691 0.00061
O33 0.00603 0.10697 0.10539
O34 -0.00522 -0.00692 0.00388
O35 0.00645 0.00317 0.00000
O36 0.00126 0.00496 0.00163
Se1 -0.00133 0.00096 0.00212
Se2 -0.00210 -0.00186 0.00011
Se3 0.00229 0.00140 -0.00512
Se4 -0.00090 0.01035 -0.01001
Se5 0.00261 -0.00483 0.00904
Se6 -0.00135 0.00122 0.00191
Se7 -0.00073 0.01236 -0.00135
Se8 -0.00047 -0.00061 0.00028
Se9 -0.00929 -0.00851 0.00195
Se10 0.09729 -0.53929 0.01072
Se11 -0.00107 0.00109 -0.00022
Se12 0.00551 0.01445 -0.00767
Sr1 -0.00498 0.02218 0.01749
Sr2 -0.01206 0.00171 -0.01589
Sr3 0.00094 -0.00008 0.00040
Sr4 0.00165 0.00276 0.00242
Ba1 0.00026 0.00398 0.00098
Ba2 -0.00099 -0.00635 -0.00254
Ba3 0.01042 0.00728 0.00511
Ba4 -0.00039 0.00039 -0.00149
Ba5 0.00031 -0.00841 -0.00830
Ba6 -0.00970 0.02176 0.00172
Pb1 -0.00040 0.00093 -0.00122
Pb2 0.00397 -0.01840 0.00597

Se10 moved by 0.00213 -0.01485 -0.00002
O1 -0.00476 0.00468 -0.00045
O2 0.00143 0.00036 -0.00205
O3 -0.00125 0.00510 -0.00091
O4 -0.00029 0.00254 -0.00110
O5 0.00076 0.00012 -0.00134
O6 -0.00210 -0.00110 0.00226
O7 0.00138 0.00117 0.00420
O8 -0.00026 -0.00004 -0.00293
O9 -0.00083 0.00173 0.00309
O10 -0.00074 0.00076 -0.00091
O11 0.00178 0.00044 0.00094
O12 0.00035 -0.00091 0.00054
O13 -0.00272 -0.00058 -0.00121
O14 -0.00261 0.00384 0.00011
O15 -0.00016 -0.00034 -0.00008
O16 0.00355 -0.00171 -0.00253
O17 0.00010 0.00153 -0.00411
O18 -0.00111 0.00141 0.00172
O19 0.00038 0.00133 0.00322
O20 -0.00340 -0.00160 0.00134
O21 -0.00134 -0.00025 0.00591
O22 0.00087 0.00539 -0.00071
O23 0.00420 -0.00620 0.00005
O24 0.00037 0.00051 0.00524
O25 0.00167 0.00105 -0.00100
O26 -0.00353 0.00143 -0.00240
O27 -0.03792 -0.33571 0.13227
O28 -0.00349 0.00372 0.00116
O29 -0.00079 0.00168 -0.00135
O30 0.12438 -0.09152 0.00189
O31 -0.00049 -0.00560 0.00151
O32 0.00197 0.00630 -0.00078
O33 -0.00675 -0.10802 -0.10808
O34 0.00346 0.00809 -0.00380
O35 -0.00430 -0.00379 -0.00193
O36 -0.00068 -0.00767 -0.00002
Se1 -0.00020 -0.00030 -0.00223
Se2 0.00260 -0.00373 -0.00170
Se3 -0.00057 -0.00148 0.00078
Se4 0.00381 -0.01078 0.00602
Se5 -0.00587 0.00503 -0.00971
Se6 -0.00011 -0.00143 -0.00491
Se7 0.00213 -0.00274 0.00289
Se8 0.00140 -0.00163 0.00054
Se9 0.00885 0.01214 0.00004
Se10 -0.08975 0.56220 -0.02384
Se11 0.00328 -0.00212 0.00230
Se12 -0.00466 -0.01473 0.00500
Sr1 0.00493 -0.02311 -0.01805
Sr2 0.01162 -0.00164 0.01670
Sr3 -0.00063 -0.00072 0.00039
Sr4 -0.00108 -0.00318 -0.00085
Ba1 0.00092 -0.00173 -0.00052
Ba2 0.00015 0.00472 0.00287
Ba3 -0.00857 -0.00534 -0.00574
Ba4 -0.00074 -0.00198 0.00018
Ba5 0.00072 0.00935 0.00964
Ba6 0.00804 -0.02222 -0.00304
Pb1 0.00154 0.00097 0.00194
Pb2 -0.00496 0.01626 -0.00650

Se10 moved by -0.00062 -0.00454 0.01428
O1 -0.00342 -0.00009 0.00058
O2 0.00006 0.00055 -0.00556
O3 -0.00008 0.00189 -0.00016
O4 -0.00003 0.00103 -0.00062
O5 -0.00193 0.00207 -0.00962
O6 0.00584 -0.00548 -0.00276
O7 -0.00224 -0.00380 -0.00082
O8 -0.00075 0.00220 -0.00127
O9 0.00005 -0.00105 -0.00149
O10 0.00087 0.00338 -0.00500
O11 0.00307 -0.00210 -0.00161
O12 -0.00032 -0.00119 -0.00214
O13 -0.00048 0.00169 -0.00464
O14 -0.00199 0.00192 0.00034
O15 0.00036 0.00034 -0.00266
O16 0.00333 0.00374 -0.00674
O17 -0.00012 0.00102 -0.00430
O18 -0.00004 -0.00007 -0.00021
O19 -0.00088 -0.00233 -0.00567
O20 -0.00024 0.00015 -0.00565
O21 0.00030 -0.00165 0.00216
O22 0.00137 0.00497 -0.00159
O23 0.00287 -0.00633 -0.00069
O24 -0.00099 -0.00280 0.00191
O25 0.00120 0.00325 -0.00020
O26 -0.00121 0.00207 0.00049
O27 -0.03131 -0.24201 0.16012
O28 -0.00337 0.00084 0.00451
O29 0.00039 0.00133 0.00140
O30 0.00577 -0.02084 0.05184
O31 -0.00330 0.00001 0.00751
O32 0.00134 0.00416 0.00262
O33 0.01672 0.07549 0.27461
O34 0.00137 0.00486 0.00341
O35 0.00209 -0.00090 0.00363
O36 0.00125 -0.00539 0.00644
Se1 -0.00126 0.00233 0.00271
Se2 -0.00390 0.00080 0.00062
Se3 0.00008 -0.00386 0.00903
Se4 0.00250 -0.00717 0.00230
Se5 -0.00181 0.01151 0.00748
Se6 -0.00200 0.00002 -0.00010
Se7 0.00213 0.00090 0.00150
Se8 -0.00023 -0.00312 0.00645
Se9 0.00062 0.00541 -0.01531
Se10 0.00377 0.19655 -0.52032
Se11 0.00130 -0.00208 -0.00023
Se12 -0.00485 -0.01580 0.00314
Sr1 -0.00027 0.01158 -0.01502
Sr2 0.01329 -0.00794 0.02066
Sr3 0.00098 0.00020 0.00394
Sr4 -0.00086 -0.00076 -0.00341
Ba1 0.00071 0.00216 0.00484
Ba2 -0.01436 -0.01129 0.02032
Ba3 0.00125 0.00325 -0.00442
Ba4 -0.00089 -0.00171 0.00282
Ba5 0.02439 0.00028 0.01103
Ba6 0.00147 -0.00376 -0.00563
Pb1 0.00063 -0.00027 0.00503
Pb2 -0.01827 0.00177 0.00437

Se10 moved by 0.00062 0.00454 -0.01428
O1 0.00072 -0.00023 0.00083
O2 0.00038 -0.00106 0.00438
O3 -0.00134 0.00467 -0.00198
O4 -0.00028 0.00019 0.00007
O5 0.00139 0.00046 0.01179
O6 -0.00590 0.00287 0.00384
O7 0.00195 0.00499 0.00168
O8 0.00042 -0.00150 0.00302
O9 -0.00133 0.00266 0.00607
O10 -0.00065 -0.00203 0.00405
O11 0.00088 0.00015 0.00047
O12 0.00059 0.00024 0.00317
O13 -0.00163 -0.00041 0.00476
O14 0.00124 -0.00094 -0.00014
O15 -0.00014 0.00009 0.00098
O16 -0.00331 -0.00617 0.00935
O17 0.00138 -0.00314 -0.00307
O18 -0.00042 0.00016 0.00109
O19 -0.00004 0.00273 0.00654
O20 0.00130 -0.00020 0.00493
O21 -0.00015 0.00150 0.00107
O22 -0.00188 -0.00459 0.00171
O23 0.00122 0.00426 0.00034
O24 0.00096 0.00326 -0.00114
O25 -0.00446 -0.00145 0.00220
O26 0.00040 -0.00217 -0.00037
O27 0.03151 0.22365 -0.15282
O28 0.00270 -0.00876 0.00022
O29 -0.00037 -0.00065 -0.00284
O30 -0.00395 0.02013 -0.05223
O31 0.00275 -0.00020 -0.00943
O32 -0.00047 -0.00480 -0.00272
O33 -0.01635 -0.08628 -0.29528
O34 -0.00308 -0.00359 -0.00344
O35 0.00000 0.00033 -0.00555
O36 -0.00067 0.00268 -0.00485
Se1 -0.00026 -0.00173 -0.00279
Se2 0.00444 -0.00646 -0.00221
Se3 0.00166 0.00372 -0.01344
Se4 0.00042 0.00670 -0.00612
Se5 -0.00141 -0.01110 -0.00820
Se6 0.00055 -0.00021 -0.00293
Se7 -0.00076 0.00877 -0.00003
Se8 0.00117 0.00091 -0.00563
Se9 -0.00091 -0.00196 0.01721
Se10 -0.00754 -0.16777 0.53392
Se11 0.00092 0.00108 0.00235
Se12 0.00582 0.01558 -0.00595
Sr1 0.00009 -0.01219 0.01492
Sr2 -0.01370 0.00785 -0.01984
Sr3 -0.00068 -0.00099 -0.00314
Sr4 0.00145 0.00032 0.00500
Ba1 0.00047 0.00008 -0.00443
Ba2 0.01375 0.00985 -0.02027
Ba3 0.00044 -0.00128 0.00372
Ba4 -0.00024 0.00009 -0.00417
Ba5 -0.02379 0.00061 -0.00983
Ba6 -0.00292 0.00306 0.00429
Pb1 0.00053 0.00221 -0.00425
Pb2 0.01716 -0.00400 -0.00486

Se11 moved by 0.01500 0.00002 0.00001
O1 -0.01292 -0.00062 -0.00099
O2 -0.00245 0.00052 -0.00036
O3 -0.00061 0.00546 -0.00244
O4 0.06711 0.04613 -0.01277
O5 -0.00415 0.00336 0.00572
O6 -0.00032 -0.00151 0.00024
O7 0.00069 0.00460 0.00076
O8 -0.00629 0.00118 0.00007
O9 -0.00087 0.00104 0.00158
O10 0.00382 -0.00018 0.00021
O11 0.00456 -0.00287 -0.00125
O12 0.00158 0.00324 0.00100
O13 0.00300 -0.00180 -0.00606
O14 -0.00167 0.00098 0.00128
O15 0.00180 -0.00059 -0.00071
O16 -0.00033 -0.00094 0.00291
O17 0.00036 -0.00074 -0.00278
O18 0.00099 -0.00027 0.00073
O19 -0.00427 -0.00185 0.00533
O20 0.00286 0.00083 0.00064
O21 0.00177 -0.00042 0.00148
O22 0.00068 -0.00015 0.00022
O23 -0.00001 -0.00036 0.00019
O24 -0.00163 0.00007 0.00060
O25 -0.00105 0.00144 0.00171
O26 0.38442 -0.07580 0.00880
O27 -0.00041 0.00164 -0.00072
O28 -0.00106 -0.00399 0.00286
O29 0.06013 0.00933 0.01004
O30 -0.00452 0.00291 -0.00294
O31 0.00008 -0.00049 0.00086
O32 0.00212 -0.00035 -0.00020
O33 -0.00265 -0.00015 0.00058
O34 -0.00595 -0.00006 0.00050
O35 0.00377 0.00011 -0.00121
O36 0.00288 -0.00732 0.00323
Se1 -0.00552 -0.00469 -0.00049
Se2 0.00007 -0.00422 0.00044
Se3 0.00243 -0.00203 -0.00618
Se4 0.02085 -0.00485 -0.00227
Se5 -0.00066 -0.00146 -0.00307
Se6 -0.00186 0.00092 -0.00187
Se7 0.00246 0.00422 -0.00075
Se8 -0.01234 0.00111 0.00103
Se9 -0.00129 0.00412 -0.00141
Se10 0.00323 -0.00201 -0.00006
Se11 -0.54983 0.02376 -0.01013
Se12 -0.00023 -0.00058 -0.00201
Sr1 0.00103 -0.00077 -0.00003
Sr2 0.00077 0.00005 0.00060
Sr3 0.00315 -0.00530 0.00831
Sr4 -0.00120 -0.00822 -0.00161
Ba1 0.00078 0.00175 0.00061
Ba2 0.01261 0.01061 0.00552
Ba3 0.00447 0.00492 -0.00996
Ba4 -0.00088 -0.00162 -0.00133
Ba5 0.00216 -0.01880 -0.00035
Ba6 0.01073 0.00540 0.02205
Pb1 0.01975 0.01722 -0.01569
Pb2 -0.00215 -0.00193 -0.00048

Se11 moved by -0.01500 -0.00002 -0.00001
O1 0.01014 0.00023 0.00243
O2 0.00287 -0.00103 -0.00081
O3 -0.00086 0.00108 0.00031
O4 -0.06748 -0.04618 0.01294
O5 0.00357 -0.00079 -0.00354
O6 0.00027 -0.00111 0.00084
O7 -0.00096 -0.00335 0.00011
O8 0.00585 -0.00043 0.00167
O9 -0.00042 0.00057 0.00302
O10 -0.00358 0.00147 -0.00121
O11 -0.00051 0.00088 0.00011
O12 -0.00127 -0.00410 0.00002
O13 -0.00515 0.00309 0.00618
O14 0.00084 0.00002 -0.00110
O15 -0.00152 0.00101 -0.00098
O16 0.00031 -0.00150 -0.00025
O17 0.00089 -0.00140 -0.00461
O18 -0.00141 0.00035 0.00015
O19 0.00330 0.00223 -0.00439
O20 -0.00178 -0.00088 -0.00145
O21 -0.00154 0.00024 0.00170
O22 -0.00115 0.00055 -0.00012
O23 0.00398 -0.00170 -0.00074
O24 0.00157 0.00043 0.00011
O25 -0.00216 0.00039 0.00030
O26 -0.35309 0.06365 -0.00958
O27 0.00147 -0.00109 0.00037
O28 0.00036 -0.00394 0.00185
O29 -0.05955 -0.00937 -0.01284
O30 0.00457 -0.00259 0.00272
O31 -0.00057 0.00028 -0.00280
O32 -0.00119 -0.00030 0.00009
O33 0.00235 -0.00083 -0.00036
O34 0.00416 0.00124 -0.00047
O35 -0.00166 -0.00063 -0.00073
O36 -0.00231 0.00463 -0.00165
Se1 0.00382 0.00513 0.00044
Se2 0.00047 -0.00144 -0.00204
Se3 -0.00069 0.00190 0.00172
Se4 -0.01805 0.00426 -0.00150
Se5 -0.00254 0.00175 0.00235
Se6 0.00038 -0.00109 -0.00112
Se7 -0.00104 0.00544 0.00225
Se8 0.01329 -0.00321 0.00006
Se9 0.00104 -0.00065 0.00340
Se10 -0.00543 0.00114 0.00017
Se11 0.51942 -0.01053 0.01374
Se12 0.00112 0.00031 -0.00078
Sr1 -0.00123 0.00025 -0.00010
Sr2 -0.00131 -0.00001 0.00006
Sr3 -0.00269 0.00451 -0.00747
Sr4 0.00188 0.00754 0.00310
Ba1 0.00039 0.00051 -0.00017
Ba2 -0.01346 -0.01231 -0.00540
Ba3 -0.00263 -0.00287 0.00923
Ba4 -0.00025 0.00001 -0.00002
Ba5 -0.00134 0.01953 0.00145
Ba6 -0.01213 -0.00583 -0.02284
Pb1 -0.01841 -0.01503 0.01601
Pb2 0.00104 -0.00043 0.00017

Se11 moved by -0.00213 0.01485 0.00002
O1 0.00397 0.00335 0.00166
O2 0.00111 -0.00164 -0.00188
O3 0.00245 -0.00445 0.00015
O4 0.03884 0.33607 -0.13308
O5 0.00116 0.00145 -0.00328
O6 0.00222 -0.00466 0.00051
O7 -0.00168 -0.00604 0.00116
O8 -0.00001 0.00586 -0.00165
O9 -0.00011 -0.00178 0.00273
O10 -0.00028 0.00044 -0.00537
O11 -0.00130 -0.00113 0.00143
O12 -0.00098 -0.00565 0.00126
O13 -0.00324 0.00583 -0.00026
O14 0.00169 0.00027 -0.00161
O15 -0.00344 0.00071 0.00300
O16 0.00025 -0.00065 0.00055
O17 0.00083 -0.00200 -0.00449
O18 -0.00142 -0.00058 0.00189
O19 0.00347 0.00177 -0.00123
O20 -0.00028 -0.00113 -0.00315
O21 -0.00095 0.00107 0.00398
O22 -0.00047 0.00063 0.00002
O23 0.00366 0.00020 0.00097
O24 0.00083 0.00016 0.00081
O25 -0.00142 -0.00050 -0.00050
O26 -0.12490 0.09169 -0.00212
O27 0.00067 -0.00168 0.00065
O28 0.00022 -0.00578 0.00219
O29 0.00654 0.10820 0.10792
O30 0.00317 -0.00135 0.00239
O31 -0.00015 0.00030 0.00284
O32 -0.00109 -0.00091 -0.00381
O33 0.00068 -0.00183 0.00075
O34 0.00014 0.00685 0.00085
O35 0.00445 -0.00512 0.00019
O36 -0.00404 -0.00886 0.00464
Se1 0.00431 0.01488 -0.00641
Se2 -0.00118 0.00477 -0.00296
Se3 0.00024 0.00128 0.00122
Se4 -0.00746 -0.01063 -0.00096
Se5 -0.00254 0.00068 -0.00049
Se6 0.00070 0.00134 -0.00447
Se7 -0.00164 0.00573 0.00165
Se8 0.00472 -0.00602 0.00981
Se9 -0.00246 0.01221 -0.00691
Se10 -0.00331 0.00121 -0.00120
Se11 0.08934 -0.56299 0.02514
Se12 -0.00010 0.00048 0.00079
Sr1 0.00128 0.00268 0.00158
Sr2 0.00050 0.00033 0.00034
Sr3 -0.01177 0.00132 -0.01590
Sr4 -0.00477 0.02254 0.01870
Ba1 0.00076 0.00231 -0.00064
Ba2 0.00901 0.00557 0.00550
Ba3 0.00029 -0.00449 -0.00308
Ba4 -0.00089 0.00204 0.00006
Ba5 -0.00836 0.02250 0.00294
Ba6 -0.00101 -0.00916 -0.00976
Pb1 0.00522 -0.01649 0.00667
Pb2 -0.00149 -0.00119 -0.00173

Se11 moved by 0.00213 -0.01485 -0.00002
O1 -0.00672 -0.00361 -0.00024
O2 -0.00065 0.00110 0.00069
O3 -0.00380 0.01095 -0.00225
O4 -0.03621 -0.31065 0.11691
O5 -0.00171 0.00103 0.00535
O6 -0.00224 0.00202 0.00058
O7 0.00134 0.00716 -0.00023
O8 -0.00045 -0.00509 0.00332
O9 -0.00115 0.00339 0.00190
O10 0.00049 0.00086 0.00446
O11 0.00519 -0.00076 -0.00255
O12 0.00122 0.00468 -0.00021
O13 0.00116 -0.00455 0.00036
O14 -0.00247 0.00077 0.00181
O15 0.00363 -0.00028 -0.00469
O16 -0.00029 -0.00181 0.00206
O17 0.00044 -0.00012 -0.00288
O18 0.00098 0.00068 -0.00098
O19 -0.00434 -0.00132 0.00203
O20 0.00137 0.00108 0.00238
O21 0.00114 -0.00126 -0.00076
O22 -0.00002 -0.00018 0.00009
O23 0.00036 -0.00229 -0.00151
O24 -0.00086 0.00033 -0.00006
O25 -0.00184 0.00232 0.00247
O26 0.13088 -0.09241 0.00174
O27 0.00040 0.00219 -0.00100
O28 -0.00088 -0.00208 0.00250
O29 -0.00607 -0.10745 -0.10641
O30 -0.00308 0.00157 -0.00258
O31 -0.00035 -0.00053 -0.00488
O32 0.00193 0.00029 0.00366
O33 -0.00096 0.00081 -0.00056
O34 -0.00187 -0.00573 -0.00078
O35 -0.00237 0.00456 -0.00216
O36 0.00465 0.00611 -0.00303
Se1 -0.00575 -0.01425 0.00622
Se2 0.00169 -0.01036 0.00130
Se3 0.00148 -0.00135 -0.00560
Se4 0.01059 0.00989 -0.00285
Se5 -0.00069 -0.00031 -0.00017
Se6 -0.00216 -0.00154 0.00144
Se7 0.00304 0.00389 -0.00017
Se8 -0.00376 0.00395 -0.00898
Se9 0.00225 -0.00890 0.00909
Se10 0.00104 -0.00200 0.00132
Se11 -0.09701 0.53836 -0.00986
Se12 0.00103 -0.00079 -0.00354
Sr1 -0.00145 -0.00328 -0.00168
Sr2 -0.00107 -0.00029 0.00034
Sr3 0.01195 -0.00214 0.01656
Sr4 0.00521 -0.02262 -0.01668
Ba1 0.00042 -0.00008 0.00103
Ba2 -0.00996 -0.00702 -0.00534
Ba3 0.00145 0.00661 0.00228
Ba4 -0.00024 -0.00366 -0.00144
Ba5 0.00941 -0.02161 -0.00183
Ba6 -0.00063 0.00865 0.00820
Pb1 -0.00413 0.01819 -0.00569
Pb2 0.00045 -0.00113 0.00145

Se11 moved by -0.00062 -0.00454 0.01428
O1 -0.00025 -0.00077 0.00533
O2 0.00042 -0.00038 -0.00125
O3 -0.00376 0.00814 0.00106
O4 -0.03160 -0.22307 0.15290
O5 -0.00004 -0.00033 0.00158
O6 -0.00166 0.00014 0.00078
O7 0.00074 0.00507 0.00312
O8 -0.00313 0.00047 0.00936
O9 -0.00138 0.00286 0.00166
O10 -0.00087 -0.00234 0.00106
O11 0.00481 0.00140 -0.00177
O12 0.00176 0.00432 -0.00114
O13 -0.00027 -0.00466 -0.00056
O14 0.00549 -0.00368 -0.00323
O15 0.00340 0.00516 -0.00888
O16 0.00023 -0.00109 -0.00051
O17 0.00133 -0.00294 -0.00746
O18 -0.00036 0.00083 -0.00452
O19 -0.00121 0.00039 -0.00492
O20 0.00012 -0.00256 -0.00651
O21 -0.00158 0.00072 -0.00916
O22 -0.00070 -0.00051 -0.00261
O23 0.00261 0.00002 -0.00497
O24 0.00074 0.00296 -0.00417
O25 -0.00053 -0.00022 -0.00005
O26 0.00424 -0.02020 0.05225
O27 0.00066 0.00068 -0.00051
O28 0.00029 -0.00534 0.00329
O29 0.01591 0.08631 0.29441
O30 -0.00075 0.00225 0.00034
O31 -0.00084 0.00175 -0.00313
O32 -0.00167 -0.00473 -0.00131
O33 0.00025 0.00049 0.00223
O34 0.00010 -0.00345 0.00569
O35 -0.00101 -0.00022 -0.00109
O36 0.00252 0.00280 0.00428
Se1 -0.00609 -0.01542 0.00449
Se2 0.00171 -0.00677 0.00001
Se3 -0.00042 0.00007 -0.00076
Se4 0.00220 0.00336 -0.01813
Se5 -0.00232 -0.00184 0.00574
Se6 -0.00152 -0.00385 0.00976
Se7 -0.00350 0.00848 0.00214
Se8 0.00029 0.01023 0.00831
Se9 0.00092 -0.00525 0.00524
Se10 -0.00094 -0.00199 -0.00124
Se11 0.00774 0.16706 -0.53317
Se12 -0.00004 0.00190 0.00137
Sr1 -0.00126 -0.00082 -0.00428
Sr2 0.00056 0.00062 0.00388
Sr3 0.01361 -0.00826 0.02052
Sr4 0.00013 0.01168 -0.01413
Ba1 0.00027 0.00023 0.00371
Ba2 0.00001 0.00153 -0.00398
Ba3 -0.01326 -0.00957 0.02001
Ba4 -0.00045 0.00025 0.00398
Ba5 0.00263 -0.00290 -0.00441
Ba6 0.02348 -0.00038 0.00978
Pb1 -0.01729 0.00380 0.00509
Pb2 -0.00048 -0.00243 0.00449

Se11 moved by 0.00062 0.00454 -0.01428
O1 -0.00243 0.00046 -0.00391
O2 0.00005 -0.00016 0.00006
O3 0.00234 -0.00159 -0.00319
O4 0.03220 0.24322 -0.16117
O5 -0.00049 0.00284 0.00046
O6 0.00161 -0.00276 0.00029
O7 -0.00104 -0.00391 -0.00225
O8 0.00287 0.00024 -0.00763
O9 0.00010 -0.00127 0.00293
O10 0.00109 0.00373 -0.00206
O11 -0.00084 -0.00333 0.00063
O12 -0.00149 -0.00526 0.00215
O13 -0.00189 0.00596 0.00048
O14 -0.00623 0.00465 0.00341
O15 -0.00322 -0.00474 0.00720
O16 -0.00026 -0.00134 0.00313
O17 -0.00006 0.00081 0.00008
O18 -0.00007 -0.00077 0.00540
O19 0.00033 0.00003 0.00574
O20 0.00097 0.00253 0.00575
O21 0.00175 -0.00088 0.01227
O22 0.00020 0.00090 0.00270
O23 0.00142 -0.00208 0.00442
O24 -0.00076 -0.00246 0.00489
O25 -0.00271 0.00204 0.00205
O26 -0.00676 0.02107 -0.05190
O27 0.00041 -0.00017 0.00017
O28 -0.00097 -0.00258 0.00144
O29 -0.01656 -0.07583 -0.27500
O30 0.00085 -0.00199 -0.00049
O31 0.00034 -0.00192 0.00119
O32 0.00253 0.00406 0.00121
O33 -0.00051 -0.00149 -0.00201
O34 -0.00183 0.00457 -0.00559
O35 0.00311 -0.00034 -0.00083
O36 -0.00196 -0.00566 -0.00257
Se1 0.00453 0.01600 -0.00454
Se2 -0.00118 0.00112 -0.00159
Se3 0.00213 -0.00017 -0.00359
Se4 0.00078 -0.00392 0.01442
Se5 -0.00092 0.00217 -0.00639
Se6 0.00005 0.00371 -0.01272
Se7 0.00486 0.00120 -0.00067
Se8 0.00062 -0.01252 -0.00743
Se9 -0.00115 0.00861 -0.00323
Se10 -0.00132 0.00117 0.00133
Se11 -0.00405 -0.19774 0.52192
Se12 0.00096 -0.00215 -0.00415
Sr1 0.00107 0.00025 0.00415
Sr2 -0.00112 -0.00058 -0.00322
Sr3 -0.01346 0.00761 -0.01987
Sr4 0.00045 -0.01208 0.01569
Ba1 0.00091 0.00203 -0.00328
Ba2 -0.00080 -0.00299 0.00420
Ba3 0.01477 0.01150 -0.02053
Ba4 -0.00068 -0.00184 -0.00531
Ba5 -0.00178 0.00402 0.00553
Ba6 -0.02469 -0.00009 -0.01120
Pb1 0.01850 -0.00199 -0.00416
Pb2 -0.00058 0.00006 -0.00482

Se12 moved by 0.01500 0.00002 0.00001
O1 -0.00235 0.00074 0.00224
O2 0.00434 -0.00259 -0.00648
O3 -0.00205 0.00310 -0.00117
O4 0.00043 0.00049 0.00019
O5 0.00161 0.00195 0.00195
O6 -0.00145 -0.00116 0.00087
O7 0.00188 -0.00037 0.00219
O8 -0.00028 0.00071 0.00219
O9 -0.00208 0.00001 0.00380
O10 -0.00056 0.00034 0.00123
O11 0.00284 -0.00098 0.00011
O12 0.00102 -0.00165 0.00172
O13 -0.00389 0.00150 0.00079
O14 -0.01261 0.00004 -0.00115
O15 0.00045 0.00258 0.00119
O16 0.00444 -0.00343 0.00229
O17 -0.00352 -0.00056 -0.00362
O18 -0.00031 -0.00022 0.00035
O19 -0.00035 0.00056 0.00029
O20 -0.00352 0.00228 0.00546
O21 -0.00044 0.00831 0.00271
O22 0.07584 0.06777 -0.02308
O23 0.00195 -0.00136 -0.00063
O24 0.00038 0.00229 -0.00082
O25 0.32622 -0.05138 0.02267
O26 0.00014 0.00047 0.00085
O27 0.00360 -0.00892 0.00369
O28 -0.00578 -0.00420 0.00298
O29 0.00167 0.00074 -0.00087
O30 0.00568 0.00074 -0.00161
O31 -0.00430 -0.00038 -0.00168
O32 0.06076 0.00786 0.00618
O33 0.00037 -0.00100 0.00258
O34 -0.00156 0.00057 0.00057
O35 -0.00494 0.00248 -0.00475
O36 -0.00080 0.00070 -0.00023
Se1 -0.00121 0.00113 -0.00172
Se2 0.00125 -0.00325 -0.00167
Se3 -0.01080 0.00310 -0.00041
Se4 0.00302 -0.00102 -0.00360
Se5 -0.00264 -0.00119 0.00044
Se6 -0.00129 -0.00388 -0.00380
Se7 0.01950 -0.00084 -0.00040
Se8 0.00195 -0.00261 -0.00490
Se9 0.00482 0.00046 0.00169
Se10 -0.00585 0.00408 -0.00437
Se11 0.00043 -0.00115 0.00029
Se12 -0.49959 -0.00282 -0.00896
Sr1 0.00398 0.00338 -0.01060
Sr2 0.01065 0.00947 0.00533
Sr3 0.00077 -0.00039 0.00003
Sr4 0.00981 0.00604 0.02147
Ba1 0.00184 -0.00420 0.00664
Ba2 0.00102 -0.00053 0.00010
Ba3 0.00285 -0.00033 0.00037
Ba4 0.01540 0.01071 -0.01508
Ba5 -0.00123 0.00001 0.00067
Ba6 -0.00259 -0.00900 -0.00151
Pb1 -0.00033 0.00029 -0.00128
Pb2 0.00538 -0.03550 -0.00172

Se12 moved by -0.01500 -0.00002 -0.00001
O1 -0.00028 -0.00107 -0.00081
O2 -0.00384 0.00206 0.00526
O3 0.00065 0.00345 -0.00093
O4 -0.00076 0.00072 -0.00074
O5 -0.00214 0.00061 0.00021
O6 0.00144 -0.00148 0.00021
O7 -0.00223 0.00156 -0.00135
O8 -0.00003 0.00002 -0.00043
O9 0.00084 0.00161 0.00077
O10 0.00079 0.00101 -0.00222
O11 0.00110 -0.00096 -0.00125
O12 -0.00079 0.00070 -0.00070
O13 0.00182 -0.00022 -0.00070
O14 0.01197 0.00105 0.00138
O15 -0.00027 -0.00222 -0.00289
O16 -0.00447 0.00107 0.00038
O17 0.00493 -0.00160 -0.00375
O18 -0.00019 0.00033 0.00053
O19 -0.00056 -0.00017 0.00056
O20 0.00462 -0.00237 -0.00629
O21 0.00060 -0.00858 0.00044
O22 -0.07594 -0.06698 0.02295
O23 0.00208 -0.00073 0.00008
O24 -0.00037 -0.00179 0.00155
O25 -0.35906 0.06484 -0.02106
O26 -0.00096 -0.00059 -0.00070
O27 -0.00248 0.00934 -0.00394
O28 0.00514 -0.00375 0.00178
O29 -0.00169 -0.00006 -0.00055
O30 -0.00558 -0.00052 0.00144
O31 0.00383 0.00017 -0.00026
O32 -0.06048 -0.00783 -0.00480
O33 -0.00065 0.00003 -0.00235
O34 -0.00015 0.00057 -0.00049
O35 0.00710 -0.00311 0.00285
O36 0.00138 -0.00347 0.00187
Se1 -0.00031 -0.00052 0.00165
Se2 -0.00075 -0.00237 0.00008
Se3 0.01243 -0.00331 -0.00423
Se4 -0.00014 0.00041 -0.00021
Se5 -0.00060 0.00153 -0.00110
Se6 -0.00007 0.00382 0.00081
Se7 -0.01803 0.01048 0.00185
Se8 -0.00103 0.00044 0.00582
Se9 -0.00509 0.00310 0.00025
Se10 0.00360 -0.00488 0.00443
Se11 0.00178 0.00017 0.00182
Se12 0.53046 -0.01032 0.00534
Sr1 -0.00434 -0.00401 0.01050
Sr2 -0.01118 -0.00926 -0.00458
Sr3 -0.00047 -0.00041 0.00078
Sr4 -0.00930 -0.00660 -0.02046
Ba1 -0.00082 0.00644 -0.00626
Ba2 -0.00183 -0.00095 0.00012
Ba3 -0.00114 0.00228 -0.00107
Ba4 -0.01672 -0.01255 0.01422
Ba5 0.00214 0.00094 0.00045
Ba6 0.00100 0.00874 0.00025
Pb1 0.00150 0.00163 0.00206
Pb2 -0.00648 0.03353 0.00147

Se12 moved by -0.00213 0.01485 0.00002
O1 0.00043 -0.00039 -0.00112
O2 -0.00228 0.00470 -0.00140
O3 -0.00007 0.00300 0.00015
O4 -0.00038 0.00090 -0.00065
O5 -0.00077 0.00011 -0.00160
O6 0.00117 0.00032 0.00281
O7 -0.00139 0.00226 0.00212
O8 0.00007 -0.00054 0.00008
O9 0.00192 0.00140 0.00405
O10 0.00038 0.00238 -0.00134
O11 0.00126 -0.00228 0.00070
O12 -0.00187 -0.00042 0.00450
O13 0.00002 -0.00090 -0.00144
O14 0.00381 0.00473 0.00043
O15 -0.00077 -0.00512 -0.00071
O16 -0.00032 -0.00051 -0.00467
O17 -0.00098 0.00501 -0.00611
O18 -0.00123 -0.00244 0.00117
O19 -0.00028 -0.00265 0.00013
O20 0.00277 -0.00053 -0.00671
O21 -0.00065 -0.00865 0.00083
O22 0.05621 0.28724 -0.09368
O23 0.00381 -0.00458 -0.00083
O24 0.00215 -0.00689 0.00155
O25 -0.13195 0.08794 -0.00588
O26 -0.00064 -0.00145 -0.00186
O27 -0.00311 -0.00676 0.00337
O28 0.00072 0.00229 0.00273
O29 -0.00186 -0.00073 -0.00472
O30 0.00432 -0.00574 0.00159
O31 0.00165 -0.00120 0.00052
O32 0.00526 0.09903 0.10492
O33 0.00008 0.00034 0.00574
O34 0.00022 -0.00165 -0.00033
O35 0.00480 -0.00200 0.00230
O36 0.00033 -0.00428 0.00215
Se1 0.00011 0.00224 -0.00304
Se2 -0.00051 -0.00311 -0.00325
Se3 0.00419 -0.00594 0.00833
Se4 -0.00048 0.00068 -0.00102
Se5 -0.00231 0.00840 -0.00130
Se6 0.00139 0.01155 -0.00386
Se7 -0.00669 -0.00488 0.00074
Se8 -0.00018 0.00011 0.00574
Se9 -0.00217 0.00378 -0.00155
Se10 -0.00535 0.01300 -0.01158
Se11 0.00074 0.00019 0.00342
Se12 0.08377 -0.50833 -0.00369
Sr1 -0.00080 -0.00680 -0.00279
Sr2 0.00671 0.00305 0.00596
Sr3 0.00040 0.00129 0.00016
Sr4 0.00113 -0.01075 -0.00672
Ba1 -0.01159 0.00343 -0.01537
Ba2 0.00041 -0.00015 -0.00040
Ba3 0.00236 0.00546 0.00122
Ba4 0.00817 -0.01386 0.00072
Ba5 -0.00034 0.00051 -0.00210
Ba6 -0.00695 0.02491 0.01595
Pb1 0.00024 0.00434 0.00166
Pb2 -0.01511 0.02894 0.00399

Se12 moved by 0.00213 -0.01485 -0.00002
O1 -0.00311 0.00002 0.00253
O2 0.00271 -0.00519 0.00021
O3 -0.00136 0.00358 -0.00231
O4 0.00006 0.00027 0.00010
O5 0.00022 0.00244 0.00372
O6 -0.00122 -0.00294 -0.00175
O7 0.00108 -0.00105 -0.00132
O8 -0.00039 0.00125 0.00167
O9 -0.00322 0.00019 0.00055
O10 -0.00015 -0.00101 0.00039
O11 0.00270 0.00032 -0.00186
O12 0.00214 -0.00052 -0.00348
O13 -0.00213 0.00220 0.00155
O14 -0.00452 -0.00379 -0.00023
O15 0.00099 0.00555 -0.00101
O16 0.00031 -0.00186 0.00726
O17 0.00242 -0.00716 -0.00122
O18 0.00082 0.00250 -0.00030
O19 -0.00064 0.00305 0.00070
O20 -0.00168 0.00056 0.00598
O21 0.00086 0.00851 0.00228
O22 -0.06202 -0.30920 0.10713
O23 0.00019 0.00250 0.00026
O24 -0.00222 0.00741 -0.00085
O25 0.12185 -0.08514 0.00814
O26 -0.00013 0.00133 0.00204
O27 0.00419 0.00730 -0.00369
O28 -0.00138 -0.01018 0.00198
O29 0.00192 0.00138 0.00333
O30 -0.00414 0.00599 -0.00175
O31 -0.00214 0.00102 -0.00245
O32 -0.00487 -0.09934 -0.10733
O33 -0.00036 -0.00130 -0.00541
O34 -0.00197 0.00273 0.00042
O35 -0.00271 0.00150 -0.00425
O36 0.00025 0.00158 -0.00053
Se1 -0.00165 -0.00162 0.00302
Se2 0.00104 -0.00257 0.00167
Se3 -0.00249 0.00569 -0.01269
Se4 0.00339 -0.00124 -0.00277
Se5 -0.00092 -0.00808 0.00067
Se6 -0.00287 -0.01171 0.00096
Se7 0.00786 0.01466 0.00080
Se8 0.00110 -0.00232 -0.00491
Se9 0.00199 -0.00033 0.00350
Se10 0.00306 -0.01353 0.01138
Se11 0.00144 -0.00114 -0.00133
Se12 -0.07041 0.52896 -0.01033
Sr1 0.00055 0.00608 0.00277
Sr2 -0.00712 -0.00305 -0.00520
Sr3 -0.00010 -0.00208 0.00067
Sr4 -0.00038 0.01033 0.00850
Ba1 0.01283 -0.00113 0.01585
Ba2 -0.00118 -0.00133 0.00060
Ba3 -0.00068 -0.00343 -0.00193
Ba4 -0.00928 0.01238 -0.00219
Ba5 0.00118 0.00040 0.00319
Ba6 0.00561 -0.02577 -0.01766
Pb1 0.00093 -0.00241 -0.00086
Pb2 0.01375 -0.03127 -0.00426

Se12 moved by -0.00062 -0.00454 0.01428
O1 0.00355 -0.00474 -0.00303
O2 0.00055 -0.00477 -0.00019
O3 -0.00082 0.00587 -0.00500
O4 -0.00049 0.00011 -0.00249
O5 -0.00149 -0.00217 -0.00458
O6 0.00042 -0.00051 -0.00431
O7 -0.00209 0.00107 -0.01175
O8 0.00023 -0.00107 -0.00249
O9 -0.00206 0.00087 -0.00272
O10 0.00056 -0.00022 -0.00192
O11 0.00278 -0.00068 -0.00516
O12 0.00259 0.00493 -0.00771
O13 -0.00081 0.00056 -0.00034
O14 0.00181 -0.00058 0.00442
O15 0.00118 0.00466 -0.00278
O16 -0.00100 -0.00468 0.00406
O17 -0.00212 -0.00040 0.00439
O18 0.00142 0.00357 -0.00048
O19 -0.00074 0.00240 -0.00025
O20 0.00023 -0.00120 0.00187
O21 0.00042 0.00411 0.00421
O22 -0.05007 -0.21169 0.13751
O23 0.00080 0.00026 0.00041
O24 -0.00195 0.00399 0.00207
O25 0.01755 -0.02095 0.05357
O26 0.00095 -0.00077 -0.00080
O27 0.00300 0.00443 0.00491
O28 0.00337 -0.00835 0.00790
O29 -0.00205 -0.00418 -0.00184
O30 -0.00275 0.00098 -0.00013
O31 0.00017 0.00070 0.00062
O32 0.01342 0.06975 0.29609
O33 -0.00014 0.00176 -0.00272
O34 -0.00046 -0.00055 0.00037
O35 0.00042 0.00127 0.00076
O36 0.00043 -0.00051 0.00038
Se1 -0.00259 -0.00353 0.01137
Se2 0.00000 -0.00438 0.00507
Se3 0.00222 0.01166 0.00514
Se4 -0.00213 0.00286 -0.00051
Se5 -0.00047 -0.00300 -0.00017
Se6 -0.00359 -0.01194 0.00139
Se7 -0.00057 0.00839 -0.01485
Se8 -0.00082 -0.00067 0.00031
Se9 -0.00037 -0.00010 0.00060
Se10 0.00014 -0.01087 0.00647
Se11 0.00067 0.00134 0.00376
Se12 0.01422 0.17414 -0.52812
Sr1 -0.01492 -0.00911 0.02165
Sr2 0.00017 0.00268 -0.00423
Sr3 -0.00018 -0.00119 0.00320
Sr4 0.02389 0.00138 0.01075
Ba1 0.01427 -0.00725 0.01935
Ba2 0.00036 -0.00050 0.00400
Ba3 -0.00077 -0.00025 -0.00432
Ba4 -0.02100 0.00068 0.00711
Ba5 0.00108 -0.00110 0.00469
Ba6 -0.00001 0.01003 -0.01501
Pb1 0.00093 0.00245 0.00550
Pb2 0.00260 -0.00499 -0.00602

Se12 moved by 0.00062 0.00454 -0.01428
O1 -0.00628 0.00446 0.00446
O2 -0.00004 0.00425 -0.00083
O3 -0.00060 0.00069 0.00287
O4 0.00018 0.00112 0.00195
O5 0.00092 0.00469 0.00670
O6 -0.00048 -0.00214 0.00540
O7 0.00182 0.00010 0.01277
O8 -0.00056 0.00180 0.00424
O9 0.00076 0.00073 0.00732
O10 -0.00034 0.00155 0.00098
O11 0.00115 -0.00124 0.00404
O12 -0.00232 -0.00588 0.00874
O13 -0.00130 0.00075 0.00046
O14 -0.00260 0.00157 -0.00423
O15 -0.00098 -0.00426 0.00112
O16 0.00098 0.00219 -0.00138
O17 0.00332 -0.00170 -0.01175
O18 -0.00188 -0.00348 0.00138
O19 -0.00018 -0.00198 0.00113
O20 0.00084 0.00118 -0.00254
O21 -0.00025 -0.00423 -0.00102
O22 0.04712 0.19555 -0.13123
O23 0.00322 -0.00234 -0.00096
O24 0.00193 -0.00349 -0.00133
O25 -0.01937 0.02199 -0.05164
O26 -0.00175 0.00067 0.00095
O27 -0.00191 -0.00381 -0.00537
O28 -0.00408 0.00047 -0.00323
O29 0.00211 0.00490 0.00040
O30 0.00288 -0.00074 -0.00008
O31 -0.00071 -0.00091 -0.00260
O32 -0.01142 -0.08018 -0.31948
O33 -0.00015 -0.00282 0.00295
O34 -0.00127 0.00170 -0.00032
O35 0.00168 -0.00183 -0.00276
O36 0.00015 -0.00221 0.00122
Se1 0.00108 0.00410 -0.01154
Se2 0.00053 -0.00126 -0.00667
Se3 -0.00046 -0.01166 -0.00956
Se4 0.00507 -0.00350 -0.00327
Se5 -0.00277 0.00333 -0.00052
Se6 0.00219 0.01181 -0.00444
Se7 0.00190 0.00121 0.01629
Se8 0.00175 -0.00152 0.00047
Se9 0.00017 0.00360 0.00140
Se10 -0.00236 0.01032 -0.00643
Se11 0.00152 -0.00235 -0.00166
Se12 -0.01333 -0.14739 0.54255
Sr1 0.01497 0.00861 -0.02204
Sr2 -0.00066 -0.00260 0.00493
Sr3 0.00048 0.00038 -0.00241
Sr4 -0.02364 -0.00189 -0.00911
Ba1 -0.01300 0.00938 -0.01884
Ba2 -0.00114 -0.00098 -0.00378
Ba3 0.00248 0.00224 0.00363
Ba4 0.01972 -0.00224 -0.00853
Ba5 -0.00023 0.00207 -0.00354
Ba6 -0.00149 -0.01054 0.01375
Pb1 0.00023 -0.00055 -0.00475
Pb2 -0.00362 0.00231 0.00572

Sr1 moved by 0.01500 0.00002 0.00001
O1 0.00339 0.00078 0.00155
O2 0.00203 -0.00038 -0.00001
O3 -0.01335 0.00127 0.00566
O4 -0.00264 -0.00164 -0.00041
O5 0.00054 0.00129 0.00078
O6 0.00255 -0.00112 -0.00020
O7 0.00212 -0.00286 -0.00919
O8 0.00082 0.00164 0.00232
O9 -0.00247 0.00216 0.00964
O10 -0.00120 -0.00046 -0.00024
O11 0.00788 -0.00299 -0.00235
O12 0.00005 0.00454 -0.00540
O13 -0.00138 0.00070 0.00010
O14 -0.00516 0.00309 -0.00118
O15 -0.00018 -0.00071 -0.00109
O16 0.00024 -0.00059 0.00117
O17 0.00097 -0.00079 -0.00978
O18 -0.00175 -0.00007 -0.00028
O19 0.00062 0.00046 0.00030
O20 -0.00030 -0.00017 -0.00019
O21 -0.00067 -0.00051 0.00096
O22 -0.00097 -0.00321 0.00412
O23 0.00253 -0.00099 -0.00010
O24 0.00077 0.00140 0.00016
O25 -0.00642 0.00269 0.00293
O26 -0.00077 0.00017 0.00004
O27 0.00535 0.00320 0.00209
O28 0.01101 -0.00053 0.00601
O29 -0.00139 -0.00040 -0.00029
O30 -0.00115 0.00094 0.00038
O31 -0.00281 -0.00270 -0.00487
O32 0.01085 0.00487 0.00144
O33 0.00618 -0.00077 0.00102
O34 0.00026 0.00321 -0.00060
O35 -0.00596 -0.00043 -0.00178
O36 -0.00257 -0.00578 0.00137
Se1 0.00879 0.00236 0.02586
Se2 0.01657 0.00579 -0.01697
Se3 -0.00049 -0.00084 -0.00206
Se4 0.00365 -0.01054 -0.00251
Se5 -0.00190 -0.00042 -0.00026
Se6 0.00036 0.00090 -0.00029
Se7 0.00296 -0.00731 0.01294
Se8 0.00080 -0.00066 0.00013
Se9 0.01087 0.01109 0.00518
Se10 -0.00264 -0.00566 -0.00188
Se11 0.00222 0.00104 0.00037
Se12 0.00464 -0.00022 -0.01691
Sr1 -0.06929 -0.00227 -0.00749
Sr2 -0.00296 0.00146 0.00186
Sr3 0.00267 -0.00194 -0.00122
Sr4 0.01628 0.00112 -0.00012
Ba1 -0.00575 0.00005 -0.00096
Ba2 -0.00263 0.00166 -0.00042
Ba3 0.00137 0.00076 0.00035
Ba4 0.00421 -0.00050 -0.00005
Ba5 0.00650 -0.00550 0.00113
Ba6 -0.00311 0.00195 -0.00053
Pb1 -0.00316 0.00484 -0.00037
Pb2 0.00298 -0.00249 0.00012

Sr1 moved by -0.01500 -0.00002 -0.00001
O1 -0.00605 -0.00109 -0.00012
O2 -0.00159 -0.00015 -0.00119
O3 0.01201 0.00521 -0.00771
O4 0.00233 0.00289 -0.00013
O5 -0.00111 0.00123 0.00132
O6 -0.00232 -0.00135 0.00101
O7 -0.00370 0.00418 0.00983
O8 -0.00112 -0.00091 -0.00059
O9 0.00121 -0.00058 -0.00501
O10 0.00143 0.00181 -0.00071
O11 -0.00409 0.00103 0.00110
O12 0.00017 -0.00552 0.00649
O13 -0.00069 0.00059 0.00000
O14 0.00443 -0.00210 0.00137
O15 0.00039 0.00115 -0.00062
O16 -0.00028 -0.00186 0.00146
O17 0.00029 -0.00135 0.00241
O18 0.00131 0.00016 0.00117
O19 -0.00154 -0.00005 0.00056
O20 0.00139 0.00013 -0.00056
O21 0.00085 0.00035 0.00222
O22 0.00047 0.00361 -0.00400
O23 0.00148 -0.00107 -0.00044
O24 -0.00080 -0.00089 0.00057
O25 0.00316 -0.00087 -0.00095
O26 -0.00004 -0.00028 0.00011
O27 -0.00433 -0.00262 -0.00235
O28 -0.01115 -0.00756 -0.00059
O29 0.00144 0.00110 -0.00115
O30 0.00117 -0.00066 -0.00056
O31 0.00231 0.00248 0.00287
O32 -0.01039 -0.00587 -0.00109
O33 -0.00647 -0.00020 -0.00078
O34 -0.00196 -0.00209 0.00068
O35 0.00810 -0.00017 -0.00017
O36 0.00315 0.00302 0.00026
Se1 -0.01034 -0.00184 -0.02638
Se2 -0.01594 -0.01120 0.01510
Se3 0.00222 0.00075 -0.00232
Se4 -0.00089 0.00991 -0.00127
Se5 -0.00132 0.00075 -0.00042
Se6 -0.00182 -0.00109 -0.00270
Se7 -0.00158 0.01701 -0.01143
Se8 0.00012 -0.00153 0.00071
Se9 -0.01101 -0.00745 -0.00316
Se10 0.00048 0.00472 0.00192
Se11 -0.00003 -0.00206 0.00175
Se12 -0.00369 -0.00007 0.01415
Sr1 0.07002 0.00184 0.00712
Sr2 0.00238 -0.00141 -0.00121
Sr3 -0.00238 0.00112 0.00201
Sr4 -0.01578 -0.00165 0.00178
Ba1 0.00692 0.00219 0.00142
Ba2 0.00181 -0.00316 0.00066
Ba3 0.00030 0.00123 -0.00106
Ba4 -0.00535 -0.00110 -0.00131
Ba5 -0.00562 0.00652 0.00000
Ba6 0.00166 -0.00246 -0.00084
Pb1 0.00437 -0.00289 0.00119
Pb2 -0.00401 0.00016 -0.00042

Sr1 moved by -0.00213 0.01485 0.00002
O1 0.00534 0.01080 0.00055
O2 0.00052 0.00001 0.00053
O3 0.00411 0.01323 -0.00577
O4 -0.00061 -0.00004 -0.00091
O5 0.00018 -0.00090 0.00243
O6 -0.00668 0.00627 -0.00051
O7 -0.00034 0.00899 0.00431
O8 0.00255 -0.00427 -0.00589
O9 -0.00210 0.00357 0.00415
O10 -0.00003 -0.00036 0.00069
O11 -0.00331 0.00681 0.00077
O12 0.00093 0.00260 0.00238
O13 -0.00095 -0.00067 -0.00019
O14 0.00179 0.00019 0.00132
O15 -0.00086 0.00073 -0.00269
O16 0.00013 -0.00143 0.00007
O17 0.00128 0.00040 0.00031
O18 -0.00031 0.00023 0.00052
O19 -0.00008 -0.00002 -0.00249
O20 0.00084 0.00067 -0.00139
O21 -0.00010 -0.00143 0.00104
O22 -0.00049 -0.00063 0.00287
O23 0.00270 -0.00260 -0.00196
O24 0.00005 -0.00168 0.00075
O25 -0.00541 0.00475 0.00243
O26 -0.00046 -0.00295 -0.00006
O27 0.00124 -0.00050 -0.00953
O28 -0.00219 0.00153 0.00186
O29 0.00008 -0.00113 -0.00090
O30 0.00932 -0.00579 -0.00312
O31 -0.00194 -0.00150 -0.00394
O32 0.00313 0.00945 0.00175
O33 -0.00388 0.00467 -0.00824
O34 0.00023 -0.01095 0.00362
O35 -0.00216 0.00092 -0.00246
O36 -0.00104 -0.00462 0.00086
Se1 0.00423 -0.00967 -0.00475
Se2 0.00933 -0.01571 0.00085
Se3 0.00043 -0.00037 -0.00314
Se4 -0.01805 0.02026 -0.00010
Se5 -0.00253 0.00308 0.00248
Se6 -0.00079 -0.00063 -0.00067
Se7 -0.00453 0.00813 -0.00949
Se8 0.00071 0.00082 0.00066
Se9 0.00732 0.00473 0.00530
Se10 -0.00877 0.02203 0.01934
Se11 0.00042 0.00220 0.00149
Se12 0.00355 -0.00604 -0.01015
Sr1 0.00783 -0.08479 0.01259
Sr2 0.00141 -0.00288 0.00322
Sr3 -0.00090 -0.00124 0.00283
Sr4 -0.00061 -0.00470 0.00167
Ba1 0.00029 -0.00031 -0.00300
Ba2 0.00203 0.00874 -0.00422
Ba3 0.00094 0.00547 -0.00097
Ba4 -0.00092 -0.00094 -0.00306
Ba5 -0.00653 0.00541 -0.00399
Ba6 0.00166 0.00941 -0.00517
Pb1 0.00447 0.00603 0.01071
Pb2 -0.00248 -0.00340 0.00444

Sr1 moved by 0.00213 -0.01485 -0.00002
O1 -0.00779 -0.01321 0.00066
O2 -0.00009 -0.00052 -0.00171
O3 -0.00545 -0.00674 0.00361
O4 0.00029 0.00121 0.00038
O5 -0.00073 0.00343 -0.00030
O6 0.00676 -0.00875 0.00143
O7 -0.00004 -0.00779 -0.00351
O8 -0.00288 0.00503 0.00772
O9 0.00082 -0.00198 0.00042
O10 0.00026 0.00174 -0.00164
O11 0.00718 -0.00882 -0.00207
O12 -0.00066 -0.00349 -0.00137
O13 -0.00115 0.00196 0.00031
O14 -0.00252 0.00075 -0.00113
O15 0.00109 -0.00031 0.00100
O16 -0.00016 -0.00101 0.00257
O17 -0.00002 -0.00256 -0.00767
O18 -0.00012 -0.00017 0.00036
O19 -0.00085 0.00040 0.00334
O20 0.00026 -0.00069 0.00064
O21 0.00029 0.00126 0.00211
O22 -0.00001 0.00100 -0.00274
O23 0.00131 0.00053 0.00140
O24 -0.00009 0.00217 -0.00004
O25 0.00214 -0.00290 -0.00042
O26 -0.00031 0.00285 0.00023
O27 -0.00021 0.00121 0.00919
O28 0.00159 -0.00948 0.00298
O29 -0.00005 0.00180 -0.00054
O30 -0.00916 0.00602 0.00290
O31 0.00145 0.00130 0.00199
O32 -0.00245 -0.01022 -0.00160
O33 0.00324 -0.00403 0.00833
O34 -0.00195 0.01210 -0.00355
O35 0.00425 -0.00146 0.00052
O36 0.00163 0.00193 0.00074
Se1 -0.00564 0.01024 0.00483
Se2 -0.00889 0.01001 -0.00236
Se3 0.00130 0.00025 -0.00127
Se4 0.02116 -0.02119 -0.00375
Se5 -0.00069 -0.00275 -0.00315
Se6 -0.00068 0.00048 -0.00230
Se7 0.00595 0.00171 0.01096
Se8 0.00022 -0.00303 0.00017
Se9 -0.00752 -0.00126 -0.00329
Se10 0.00644 -0.02250 -0.01887
Se11 0.00176 -0.00318 0.00061
Se12 -0.00259 0.00576 0.00724
Sr1 -0.00805 0.08451 -0.01273
Sr2 -0.00195 0.00290 -0.00256
Sr3 0.00121 0.00049 -0.00203
Sr4 0.00121 0.00430 -0.00009
Ba1 0.00088 0.00255 0.00347
Ba2 -0.00276 -0.01021 0.00438
Ba3 0.00077 -0.00346 0.00030
Ba4 -0.00020 -0.00068 0.00172
Ba5 0.00731 -0.00448 0.00508
Ba6 -0.00319 -0.00996 0.00390
Pb1 -0.00336 -0.00410 -0.01007
Pb2 0.00139 0.00102 -0.00474

Sr1 moved by -0.00062 -0.00454 0.01428
O1 -0.00332 -0.00266 0.00712
O2 -0.00005 0.00095 -0.00359
O3 0.00384 -0.00227 0.00427
O4 -0.00061 -0.00255 0.00180
O5 -0.00039 0.00056 -0.00115
O6 0.00631 -0.00472 0.00783
O7 -0.00218 -0.00135 0.00674
O8 -0.00070 0.00159 0.00499
O9 0.00119 -0.00172 -0.00481
O10 0.00075 0.00328 -0.00239
O11 -0.00349 -0.00355 0.00348
O12 -0.00228 0.00349 -0.00409
O13 -0.00114 0.00052 -0.00104
O14 -0.00651 0.00397 -0.00191
O15 0.00036 0.00008 -0.00236
O16 0.00045 -0.00043 -0.00101
O17 -0.00024 -0.00103 -0.01229
O18 -0.00001 0.00003 -0.00161
O19 -0.00038 -0.00172 -0.00314
O20 0.00034 -0.00078 -0.00344
O21 0.00021 -0.00097 -0.00094
O22 0.00140 0.00641 -0.00681
O23 0.00242 -0.00189 -0.00138
O24 0.00028 0.00231 -0.00209
O25 0.00529 -0.00222 -0.00200
O26 -0.00037 0.00056 0.00167
O27 0.00088 -0.01421 0.00183
O28 0.00518 -0.00239 0.01118
O29 0.00070 0.00212 0.00246
O30 0.00026 -0.00009 0.00290
O31 -0.00047 -0.00039 0.00111
O32 -0.00462 -0.00838 0.00238
O33 0.00108 -0.00124 0.01291
O34 -0.00159 0.00126 0.00116
O35 0.00045 -0.00121 0.00128
O36 -0.00036 -0.00299 0.00288
Se1 0.01678 -0.00133 0.00866
Se2 -0.01771 0.00223 0.00515
Se3 0.00081 -0.00141 0.00203
Se4 0.00613 -0.00242 -0.00697
Se5 -0.00211 0.00018 0.00328
Se6 -0.00087 -0.00005 0.00212
Se7 0.00939 -0.00886 0.01882
Se8 0.00046 -0.00200 0.00357
Se9 0.00148 0.00596 -0.00342
Se10 -0.00093 0.00996 -0.01544
Se11 0.00124 0.00013 -0.00274
Se12 -0.01100 -0.00250 0.02278
Sr1 -0.00359 0.03732 -0.07943
Sr2 0.00081 0.00370 0.00596
Sr3 0.00014 0.00329 0.00209
Sr4 -0.00167 0.00176 -0.00847
Ba1 0.00029 -0.00162 0.01503
Ba2 -0.00085 -0.00791 0.00026
Ba3 0.00138 -0.00103 0.00021
Ba4 -0.00027 -0.00311 0.00712
Ba5 0.00260 -0.00463 -0.00231
Ba6 -0.00166 -0.00770 -0.00080
Pb1 -0.00134 0.00912 -0.00064
Pb2 -0.00224 0.00256 0.00122

Sr1 moved by 0.00062 0.00454 -0.01428
O1 0.00065 0.00230 -0.00570
O2 0.00050 -0.00151 0.00240
O3 -0.00520 0.00888 -0.00650
O4 0.00029 0.00376 -0.00235
O5 -0.00017 0.00196 0.00324
O6 -0.00585 0.00266 -0.00759
O7 0.00174 0.00250 -0.00601
O8 0.00038 -0.00088 -0.00328
O9 -0.00249 0.00333 0.00940
O10 -0.00052 -0.00193 0.00142
O11 0.00724 0.00137 -0.00536
O12 0.00260 -0.00439 0.00509
O13 -0.00094 0.00077 0.00114
O14 0.00572 -0.00299 0.00210
O15 -0.00014 0.00037 0.00065
O16 -0.00048 -0.00203 0.00365
O17 0.00147 -0.00112 0.00491
O18 -0.00042 0.00007 0.00250
O19 -0.00054 0.00215 0.00400
O20 0.00075 0.00073 0.00268
O21 -0.00002 0.00081 0.00412
O22 -0.00187 -0.00599 0.00693
O23 0.00158 -0.00018 0.00084
O24 -0.00031 -0.00178 0.00282
O25 -0.00847 0.00403 0.00399
O26 -0.00042 -0.00066 -0.00151
O27 0.00015 0.01475 -0.00195
O28 -0.00511 -0.00570 -0.00563
O29 -0.00065 -0.00142 -0.00387
O30 -0.00020 0.00037 -0.00307
O31 -0.00002 0.00020 -0.00302
O32 0.00470 0.00708 -0.00170
O33 -0.00137 0.00038 -0.01265
O34 -0.00013 -0.00016 -0.00107
O35 0.00169 0.00065 -0.00319
O36 0.00096 0.00029 -0.00127
Se1 -0.01855 0.00186 -0.00865
Se2 0.01844 -0.00793 -0.00670
Se3 0.00090 0.00134 -0.00640
Se4 -0.00332 0.00190 0.00319
Se5 -0.00111 0.00013 -0.00396
Se6 -0.00060 -0.00015 -0.00510
Se7 -0.00781 0.01847 -0.01720
Se8 0.00046 -0.00020 -0.00273
Se9 -0.00178 -0.00250 0.00534
Se10 -0.00127 -0.01088 0.01540
Se11 0.00095 -0.00112 0.00484
Se12 0.01170 0.00216 -0.02537
Sr1 0.00324 -0.03729 0.07900
Sr2 -0.00136 -0.00360 -0.00528
Sr3 0.00016 -0.00410 -0.00127
Sr4 0.00225 -0.00219 0.01000
Ba1 0.00090 0.00387 -0.01473
Ba2 0.00006 0.00647 0.00000
Ba3 0.00030 0.00299 -0.00093
Ba4 -0.00085 0.00150 -0.00845
Ba5 -0.00171 0.00555 0.00349
Ba6 0.00018 0.00713 -0.00059
Pb1 0.00252 -0.00720 0.00148
Pb2 0.00116 -0.00488 -0.00157

Sr2 moved by 0.01500 0.00002 0.00001
O1 -0.00057 -0.00017 0.00106
O2 0.00276 -0.00016 -0.00068
O3 -0.00041 0.00370 -0.00079
O4 -0.00073 -0.00018 -0.00071
O5 -0.00202 0.00279 0.00854
O6 0.00167 -0.00138 0.00121
O7 -0.00092 0.00056 0.00050
O8 0.00071 0.00055 0.00084
O9 0.00007 0.00125 0.00225
O10 -0.00029 0.00583 -0.00575
O11 0.00150 -0.00050 -0.00055
O12 -0.00122 -0.00151 0.00070
O13 0.00327 0.00018 -0.00182
O14 -0.00152 0.00135 0.00039
O15 -0.00236 -0.00214 -0.00099
O16 -0.01163 -0.00298 0.00618
O17 0.00670 -0.00129 -0.00296
O18 -0.00039 0.00024 0.00042
O19 -0.00017 0.00124 0.00183
O20 0.00257 -0.00427 -0.00620
O21 -0.00102 -0.00063 0.00194
O22 -0.00301 -0.00393 0.00059
O23 0.00650 -0.00004 0.00004
O24 0.00102 0.00279 -0.00033
O25 -0.00865 0.00169 0.00068
O26 -0.00190 -0.00039 -0.00049
O27 0.00889 0.00418 0.00201
O28 0.00361 -0.00085 0.00498
O29 -0.00072 -0.00022 -0.00134
O30 -0.00504 0.00180 -0.00018
O31 0.00800 0.00551 -0.00169
O32 -0.00158 -0.00299 -0.00345
O33 0.00002 0.00008 -0.00518
O34 -0.00014 0.00154 -0.00007
O35 -0.00309 0.00085 0.00017
O36 -0.00029 -0.00457 0.00459
Se1 -0.00014 0.00065 -0.00025
Se2 -0.00087 -0.00347 -0.00099
Se3 0.01713 0.00855 -0.01923
Se4 0.00093 -0.00079 -0.00193
Se5 0.00113 -0.01051 -0.00077
Se6 0.00039 0.00143 -0.00228
Se7 -0.00065 -0.00013 -0.00098
Se8 0.01193 -0.00046 0.02428
Se9 0.00333 0.00181 -0.01321
Se10 0.00184 -0.01199 0.01068
Se11 0.00213 0.00045 0.00228
Se12 0.01134 0.00836 0.00222
Sr1 -0.00275 0.00103 0.00139
Sr2 -0.06915 -0.00250 -0.00405
Sr3 -0.00241 0.00230 0.00031
Sr4 0.00280 -0.00094 0.00068
Ba1 -0.00159 0.00349 -0.00016
Ba2 -0.00669 -0.00196 -0.00104
Ba3 -0.00143 0.00299 -0.00015
Ba4 0.00528 -0.00657 -0.00012
Ba5 0.00493 0.00065 0.00099
Ba6 -0.00029 -0.00017 -0.00003
Pb1 0.00326 -0.00091 -0.00163
Pb2 0.01993 0.00073 -0.00178

Sr2 moved by -0.01500 -0.00002 -0.00001
O1 -0.00215 -0.00016 0.00035
O2 -0.00257 -0.00052 -0.00029
O3 -0.00100 0.00287 -0.00134
O4 0.00043 0.00139 0.00017
O5 0.00144 -0.00025 -0.00647
O6 -0.00171 -0.00126 -0.00013
O7 0.00062 0.00060 0.00037
O8 -0.00105 0.00017 0.00091
O9 -0.00134 0.00037 0.00235
O10 0.00055 -0.00445 0.00474
O11 0.00244 -0.00145 -0.00059
O12 0.00148 0.00056 0.00033
O13 -0.00518 0.00114 0.00205
O14 0.00082 -0.00037 -0.00020
O15 0.00258 0.00255 -0.00072
O16 0.01130 0.00063 -0.00352
O17 -0.00544 -0.00089 -0.00445
O18 -0.00002 -0.00015 0.00046
O19 -0.00079 -0.00083 -0.00092
O20 -0.00023 0.00405 0.00567
O21 0.00121 0.00045 0.00123
O22 0.00251 0.00436 -0.00051
O23 -0.00255 -0.00205 -0.00060
O24 -0.00109 -0.00227 0.00104
O25 0.00538 0.00014 0.00132
O26 0.00111 0.00028 0.00064
O27 -0.00826 -0.00353 -0.00294
O28 -0.00424 -0.00712 -0.00032
O29 0.00077 0.00091 -0.00010
O30 0.00510 -0.00153 0.00001
O31 -0.00808 -0.00537 -0.00075
O32 0.00246 0.00236 0.00338
O33 -0.00030 -0.00107 0.00539
O34 -0.00160 -0.00040 0.00013
O35 0.00523 -0.00142 -0.00209
O36 0.00087 0.00185 -0.00299
Se1 -0.00138 -0.00004 0.00017
Se2 0.00138 -0.00218 -0.00060
Se3 -0.01554 -0.00888 0.01514
Se4 0.00199 0.00017 -0.00185
Se5 -0.00417 0.01084 0.00008
Se6 -0.00187 -0.00159 -0.00071
Se7 0.00197 0.00990 0.00253
Se8 -0.01097 -0.00166 -0.02302
Se9 -0.00357 0.00173 0.01516
Se10 -0.00405 0.01112 -0.01059
Se11 0.00005 -0.00144 -0.00017
Se12 -0.01050 -0.00875 -0.00504
Sr1 0.00259 -0.00159 -0.00150
Sr2 0.06776 0.00247 0.00478
Sr3 0.00268 -0.00313 0.00047
Sr4 -0.00225 0.00047 0.00091
Ba1 0.00281 -0.00122 0.00057
Ba2 0.00591 0.00047 0.00123
Ba3 0.00308 -0.00101 -0.00053
Ba4 -0.00641 0.00488 -0.00122
Ba5 -0.00405 0.00029 0.00016
Ba6 -0.00117 -0.00035 -0.00132
Pb1 -0.00207 0.00286 0.00241
Pb2 -0.02092 -0.00300 0.00136

Sr2 moved by -0.00213 0.01485 0.00002
O1 -0.00113 -0.00169 -0.00122
O2 -0.00703 0.00759 -0.00170
O3 -0.00046 0.00323 -0.00196
O4 -0.00038 0.00049 -0.00123
O5 -0.00179 0.00411 0.00294
O6 0.00027 -0.00116 0.00160
O7 -0.00021 0.00096 0.00011
O8 -0.00030 -0.00004 -0.00170
O9 -0.00040 -0.00101 0.00337
O10 0.00095 0.00384 0.00117
O11 0.00228 -0.00226 -0.00074
O12 0.00005 -0.00153 0.00174
O13 -0.00612 0.00896 0.00114
O14 0.00802 -0.00526 -0.00257
O15 -0.00081 -0.00038 -0.00159
O16 0.00371 0.00977 -0.00304
O17 -0.00244 0.00144 -0.01173
O18 -0.00057 -0.00295 0.00028
O19 0.00320 -0.00474 -0.00782
O20 0.00093 0.00822 0.00247
O21 0.00009 -0.00096 0.00157
O22 -0.00164 -0.00288 0.00011
O23 0.01056 0.01381 0.00215
O24 0.00120 -0.01170 0.00399
O25 -0.00519 0.00308 0.00012
O26 0.00009 0.00013 -0.00011
O27 -0.00054 0.00591 -0.00015
O28 0.00070 -0.00515 -0.00720
O29 -0.00016 -0.00124 -0.00120
O30 0.00233 0.00022 0.00075
O31 0.00200 0.00916 -0.00014
O32 -0.00110 -0.00182 -0.00290
O33 0.00063 0.00089 0.00364
O34 -0.00082 -0.00129 0.00048
O35 -0.00202 0.00294 0.00044
O36 0.00016 -0.00213 0.00338
Se1 -0.00085 0.00195 -0.00028
Se2 -0.00008 -0.00322 -0.00174
Se3 0.01106 -0.01316 -0.00095
Se4 0.00096 0.00233 0.00052
Se5 -0.02307 0.02295 0.00260
Se6 -0.00139 0.00232 -0.00121
Se7 -0.00641 0.02438 0.01914
Se8 0.00484 -0.01046 -0.00398
Se9 0.00201 -0.00359 -0.00665
Se10 -0.00638 0.00211 -0.00953
Se11 0.00098 -0.00033 0.00159
Se12 0.00817 0.00305 0.00261
Sr1 0.00171 -0.00313 0.00275
Sr2 0.00712 -0.08460 0.01294
Sr3 0.00321 0.00435 0.00791
Sr4 -0.00158 -0.00119 0.00423
Ba1 0.00280 0.01090 -0.00383
Ba2 -0.00065 -0.00221 -0.00318
Ba3 0.00374 0.01075 -0.00540
Ba4 -0.00725 0.00387 -0.00501
Ba5 0.00010 0.00046 -0.00161
Ba6 -0.00081 0.00398 -0.00147
Pb1 -0.00108 -0.00047 0.00431
Pb2 -0.00122 -0.00762 0.00173

Sr2 moved by 0.00213 -0.01485 -0.00002
O1 -0.00158 0.00137 0.00266
O2 0.00734 -0.00831 0.00070
O3 -0.00096 0.00332 -0.00018
O4 0.00007 0.00073 0.00069
O5 0.00123 -0.00157 -0.00080
O6 -0.00030 -0.00149 -0.00054
O7 -0.00009 0.00020 0.00074
O8 -0.00003 0.00078 0.00347
O9 -0.00089 0.00260 0.00119
O10 -0.00074 -0.00256 -0.00212
O11 0.00168 0.00032 -0.00041
O12 0.00021 0.00055 -0.00072
O13 0.00413 -0.00761 -0.00089
O14 -0.00884 0.00628 0.00279
O15 0.00103 0.00086 -0.00012
O16 -0.00387 -0.01215 0.00573
O17 0.00406 -0.00512 0.00442
O18 0.00011 0.00304 0.00059
O19 -0.00410 0.00510 0.00860
O20 0.00025 -0.00829 -0.00319
O21 0.00010 0.00081 0.00161
O22 0.00113 0.00325 0.00000
O23 -0.00679 -0.01364 -0.00246
O24 -0.00126 0.01219 -0.00327
O25 0.00197 -0.00129 0.00188
O26 -0.00089 -0.00021 0.00028
O27 0.00154 -0.00535 -0.00029
O28 -0.00137 -0.00289 0.01198
O29 0.00019 0.00194 -0.00020
O30 -0.00225 0.00010 -0.00094
O31 -0.00232 -0.00926 -0.00205
O32 0.00198 0.00116 0.00279
O33 -0.00090 -0.00187 -0.00345
O34 -0.00092 0.00244 -0.00039
O35 0.00415 -0.00353 -0.00239
O36 0.00043 -0.00057 -0.00180
Se1 -0.00068 -0.00132 0.00020
Se2 0.00059 -0.00240 0.00018
Se3 -0.00925 0.01315 -0.00354
Se4 0.00196 -0.00295 -0.00433
Se5 0.01964 -0.02228 -0.00321
Se6 -0.00007 -0.00253 -0.00177
Se7 0.00788 -0.01503 -0.01798
Se8 -0.00406 0.00832 0.00468
Se9 -0.00227 0.00711 0.00876
Se10 0.00411 -0.00311 0.00965
Se11 0.00121 -0.00069 0.00048
Se12 -0.00727 -0.00328 -0.00543
Sr1 -0.00190 0.00261 -0.00287
Sr2 -0.00757 0.08404 -0.01238
Sr3 -0.00286 -0.00513 -0.00701
Sr4 0.00218 0.00076 -0.00266
Ba1 -0.00167 -0.00868 0.00433
Ba2 -0.00012 0.00073 0.00336
Ba3 -0.00199 -0.00873 0.00462
Ba4 0.00622 -0.00547 0.00372
Ba5 0.00077 0.00048 0.00275
Ba6 -0.00069 -0.00451 0.00008
Pb1 0.00222 0.00233 -0.00353
Pb2 0.00010 0.00523 -0.00203

Sr2 moved by -0.00062 -0.00454 0.01428
O1 -0.00117 -0.00101 -0.00070
O2 0.00678 -0.00486 0.00767
O3 -0.00040 0.00398 -0.00296
O4 -0.00019 0.00056 -0.00174
O5 0.00169 -0.00168 -0.00585
O6 -0.00037 -0.00015 -0.00227
O7 -0.00042 -0.00023 -0.00230
O8 0.00013 -0.00135 -0.00251
O9 -0.00086 0.00092 0.00063
O10 -0.00275 0.00474 -0.00444
O11 0.00211 -0.00167 -0.00158
O12 0.00084 0.00189 -0.00114
O13 -0.00895 0.00023 0.00423
O14 -0.00025 0.00034 0.00280
O15 -0.00075 -0.00240 0.00134
O16 0.00523 -0.00763 0.00842
O17 0.00153 -0.00150 0.00804
O18 0.00012 0.00072 0.00179
O19 -0.00152 0.00158 0.00497
O20 -0.00217 -0.00204 0.00899
O21 0.00069 0.00133 0.00419
O22 -0.00084 -0.00146 0.00210
O23 -0.00061 -0.00397 0.00577
O24 -0.00076 0.00140 0.00125
O25 -0.00212 -0.00030 0.00290
O26 -0.00046 -0.00004 -0.00160
O27 0.00368 0.00284 0.00640
O28 0.00021 -0.01760 0.00274
O29 0.00002 -0.00010 -0.00311
O30 -0.00693 0.00327 -0.00151
O31 -0.00278 -0.00754 0.00189
O32 0.00007 -0.00078 0.00158
O33 -0.00103 -0.00020 -0.00862
O34 -0.00057 0.00262 -0.00236
O35 0.00767 -0.00205 -0.00273
O36 0.00175 0.00457 -0.00569
Se1 -0.00115 -0.00052 0.00274
Se2 0.00037 -0.00413 0.00258
Se3 -0.01845 0.00571 0.00410
Se4 0.00104 -0.00044 0.00149
Se5 0.00374 -0.00290 -0.00562
Se6 -0.00056 0.00037 -0.00501
Se7 0.00113 0.01456 -0.01306
Se8 0.01990 -0.00401 0.00597
Se9 -0.01025 -0.00049 0.02333
Se10 0.00769 -0.01481 0.01795
Se11 0.00130 -0.00059 0.00435
Se12 0.00192 0.00425 -0.00536
Sr1 0.00103 0.00344 0.00558
Sr2 -0.00078 0.03740 -0.07610
Sr3 -0.00065 0.00508 -0.00031
Sr4 -0.00089 0.00224 0.00204
Ba1 0.00036 -0.00628 0.00016
Ba2 -0.00099 -0.00364 0.01531
Ba3 -0.00033 -0.00627 0.00001
Ba4 0.00145 -0.00554 -0.00352
Ba5 0.00083 -0.00167 0.00786
Ba6 -0.00015 -0.00218 0.00006
Pb1 0.00083 0.00537 0.00154
Pb2 -0.00407 0.00265 -0.01273

Sr2 moved by 0.00062 0.00454 -0.01428
O1 -0.00153 0.00069 0.00212
O2 -0.00682 0.00371 -0.00801
O3 -0.00102 0.00259 0.00083
O4 -0.00012 0.00065 0.00120
O5 -0.00223 0.00420 0.00796
O6 0.00032 -0.00247 0.00335
O7 0.00011 0.00140 0.00318
O8 -0.00046 0.00206 0.00426
O9 -0.00042 0.00070 0.00399
O10 0.00291 -0.00343 0.00350
O11 0.00183 -0.00027 0.00045
O12 -0.00058 -0.00285 0.00218
O13 0.00707 0.00128 -0.00341
O14 -0.00048 0.00065 -0.00262
O15 0.00098 0.00284 -0.00303
O16 -0.00537 0.00514 -0.00568
O17 -0.00026 -0.00074 -0.01547
O18 -0.00054 -0.00063 -0.00091
O19 0.00058 -0.00115 -0.00407
O20 0.00340 0.00203 -0.00964
O21 -0.00051 -0.00150 -0.00103
O22 0.00033 0.00184 -0.00200
O23 0.00457 0.00194 -0.00631
O24 0.00071 -0.00086 -0.00055
O25 -0.00115 0.00213 -0.00092
O26 -0.00033 -0.00007 0.00176
O27 -0.00332 -0.00217 -0.00761
O28 -0.00088 0.00973 0.00185
O29 0.00002 0.00078 0.00167
O30 0.00707 -0.00300 0.00132
O31 0.00307 0.00796 -0.00464
O32 0.00080 0.00011 -0.00173
O33 0.00077 -0.00078 0.00883
O34 -0.00117 -0.00151 0.00242
O35 -0.00562 0.00149 0.00078
O36 -0.00120 -0.00731 0.00728
Se1 -0.00037 0.00113 -0.00283
Se2 0.00016 -0.00154 -0.00418
Se3 0.01994 -0.00575 -0.00853
Se4 0.00187 -0.00017 -0.00528
Se5 -0.00685 0.00312 0.00493
Se6 -0.00091 -0.00056 0.00202
Se7 0.00022 -0.00482 0.01469
Se8 -0.01875 0.00189 -0.00523
Se9 0.01024 0.00407 -0.02154
Se10 -0.01012 0.01405 -0.01800
Se11 0.00089 -0.00039 -0.00225
Se12 -0.00094 -0.00446 0.00263
Sr1 -0.00123 -0.00405 -0.00573
Sr2 0.00039 -0.03788 0.07703
Sr3 0.00094 -0.00588 0.00107
Sr4 0.00146 -0.00271 -0.00043
Ba1 0.00082 0.00848 0.00023
Ba2 0.00019 0.00215 -0.01495
Ba3 0.00202 0.00832 -0.00067
Ba4 -0.00259 0.00395 0.00213
Ba5 0.00004 0.00261 -0.00674
Ba6 -0.00132 0.00169 -0.00139
Pb1 0.00034 -0.00343 -0.00080
Pb2 0.00300 -0.00504 0.01251

Sr3 moved by 0.01500 0.00002 0.00001
O1 -0.00553 0.00098 0.00183
O2 0.00002 -0.00007 -0.00061
O3 0.00330 0.00644 0.00159
O4 0.00865 0.00439 0.00252
O5 -0.00140 0.00074 0.00141
O6 -0.00122 -0.00044 0.00085
O7 -0.00217 -0.00210 -0.00300
O8 0.00768 0.00564 0.00065
O9 0.00544 0.00068 0.00306
O10 0.00118 0.00320 -0.00115
O11 -0.00503 -0.00021 -0.00089
O12 -0.00263 -0.00465 0.00107
O13 0.00351 0.00169 0.00039
O14 0.00131 0.00044 0.00076
O15 -0.01131 -0.00156 0.00403
O16 -0.00248 -0.00355 0.00119
O17 0.00133 -0.00063 -0.00374
O18 0.00254 0.00031 0.00012
O19 0.00044 -0.00389 -0.00560
O20 0.00088 0.00101 0.00097
O21 -0.00162 0.00143 0.00908
O22 -0.00159 -0.00083 0.00023
O23 0.00615 -0.00155 -0.00233
O24 -0.00046 0.00537 -0.00485
O25 -0.00208 0.00139 0.00101
O26 -0.00546 0.00163 -0.00004
O27 -0.00005 -0.00052 -0.00061
O28 -0.00005 -0.00354 0.00264
O29 0.00019 0.00091 -0.00602
O30 -0.00146 -0.00020 -0.00066
O31 0.00063 0.00009 -0.00101
O32 -0.00033 -0.00035 0.00001
O33 -0.00089 -0.00107 -0.00051
O34 -0.00146 -0.00264 0.00383
O35 0.00185 -0.00028 -0.00060
O36 0.00103 -0.00039 0.00071
Se1 0.01023 0.00895 0.00363
Se2 -0.00104 -0.00792 -0.00259
Se3 0.00200 0.00145 -0.00298
Se4 0.00494 -0.00029 -0.01607
Se5 0.00978 0.00074 0.02310
Se6 0.01563 0.00865 -0.01874
Se7 -0.00043 0.00420 0.00054
Se8 0.00302 -0.01176 0.00000
Se9 -0.00064 0.00127 0.00095
Se10 -0.00008 0.00053 0.00127
Se11 0.00401 -0.01206 0.01172
Se12 0.00108 0.00022 -0.00160
Sr1 0.00244 -0.00098 -0.00017
Sr2 -0.00281 0.00275 0.00026
Sr3 -0.06792 -0.00290 -0.00408
Sr4 -0.00240 0.00109 0.00223
Ba1 0.00644 -0.00456 0.00077
Ba2 -0.00263 0.00125 0.00029
Ba3 -0.00545 -0.00022 -0.00146
Ba4 -0.00278 0.00153 -0.00103
Ba5 0.00087 0.00056 0.00121
Ba6 0.00375 -0.00008 -0.00026
Pb1 0.02096 0.00278 -0.00114
Pb2 0.00212 -0.00308 -0.00219

Sr3 moved by -0.01500 -0.00002 -0.00001
O1 0.00280 -0.00129 -0.00042
O2 0.00039 -0.00047 -0.00058
O3 -0.00477 0.00017 -0.00365
O4 -0.00853 -0.00331 -0.00247
O5 0.00084 0.00181 0.00070
O6 0.00112 -0.00218 0.00023
O7 0.00187 0.00325 0.00383
O8 -0.00843 -0.00526 0.00159
O9 -0.00671 0.00097 0.00155
O10 -0.00092 -0.00186 0.00021
O11 0.00901 -0.00176 -0.00026
O12 0.00289 0.00366 -0.00003
O13 -0.00553 -0.00037 -0.00027
O14 -0.00207 0.00056 -0.00057
O15 0.01182 0.00190 -0.00575
O16 0.00246 0.00114 0.00145
O17 -0.00007 -0.00151 -0.00365
O18 -0.00272 -0.00008 0.00054
O19 -0.00262 0.00448 0.00623
O20 0.00026 -0.00105 -0.00177
O21 0.00182 -0.00161 -0.00587
O22 0.00110 0.00122 -0.00013
O23 -0.00231 -0.00053 0.00166
O24 0.00039 -0.00490 0.00563
O25 -0.00115 0.00043 0.00098
O26 0.00470 -0.00174 0.00018
O27 0.00110 0.00104 0.00026
O28 -0.00064 -0.00438 0.00208
O29 -0.00015 -0.00023 0.00460
O30 0.00155 0.00047 0.00048
O31 -0.00112 -0.00029 -0.00094
O32 0.00121 -0.00030 -0.00012
O33 0.00060 0.00007 0.00073
O34 -0.00028 0.00378 -0.00375
O35 0.00027 -0.00028 -0.00132
O36 -0.00044 -0.00234 0.00091
Se1 -0.01167 -0.00822 -0.00366
Se2 0.00163 0.00217 0.00094
Se3 -0.00026 -0.00157 -0.00140
Se4 -0.00201 -0.00036 0.01231
Se5 -0.01304 -0.00050 -0.02420
Se6 -0.01696 -0.00861 0.01546
Se7 0.00183 0.00548 0.00095
Se8 -0.00228 0.00955 0.00085
Se9 0.00041 0.00223 0.00102
Se10 -0.00214 -0.00136 -0.00118
Se11 -0.00184 0.01111 -0.00961
Se12 -0.00016 -0.00047 -0.00118
Sr1 -0.00260 0.00043 0.00005
Sr2 0.00228 -0.00268 0.00043
Sr3 0.06907 0.00218 0.00481
Sr4 0.00295 -0.00154 -0.00066
Ba1 -0.00526 0.00689 -0.00035
Ba2 0.00188 -0.00274 -0.00008
Ba3 0.00713 0.00220 0.00079
Ba4 0.00162 -0.00316 -0.00030
Ba5 -0.00002 0.00038 -0.00008
Ba6 -0.00523 -0.00043 -0.00111
Pb1 -0.01987 -0.00094 0.00201
Pb2 -0.00320 0.00070 0.00185

Sr3 moved by -0.00213 0.01485 0.00002
O1 -0.00446 0.00310 0.00213
O2 -0.00010 -0.00327 -0.00075
O3 0.00026 0.00219 -0.01067
O4 -0.00118 0.00620 -0.00016
O5 -0.00029 0.00036 0.00102
O6 0.00846 -0.00709 -0.00218
O7 -0.00170 -0.00090 -0.00241
O8 0.00193 0.00957 0.00195
O9 -0.00401 0.00461 -0.00579
O10 0.00135 -0.01126 0.00316
O11 -0.00162 0.00123 -0.00145
O12 -0.00126 -0.00353 0.00056
O13 0.00776 0.01310 0.00223
O14 -0.00010 0.00068 0.00118
O15 0.00403 0.01109 -0.00529
O16 -0.00094 -0.00187 0.00059
O17 0.00088 -0.00286 -0.00259
O18 -0.00732 0.00807 -0.00084
O19 -0.00018 0.00848 0.00322
O20 0.00419 -0.00491 -0.00854
O21 -0.00142 0.00275 0.00345
O22 -0.00033 -0.00083 0.00129
O23 -0.00320 0.00720 0.00061
O24 0.00083 0.00349 0.00200
O25 -0.00133 -0.00038 0.00084
O26 0.00192 -0.00004 0.00093
O27 0.00030 0.00013 -0.00113
O28 -0.00009 -0.00397 0.00148
O29 0.00077 0.00171 0.00287
O30 0.00054 0.00029 -0.00029
O31 -0.00038 -0.00052 -0.00356
O32 0.00038 0.00007 -0.00036
O33 -0.00032 -0.00210 -0.00041
O34 -0.00101 -0.00023 0.00266
O35 0.00129 -0.00182 -0.00292
O36 0.00034 -0.00324 0.00124
Se1 0.00699 0.00345 0.00400
Se2 -0.00692 0.01723 0.01792
Se3 0.00020 0.00239 -0.00191
Se4 0.00364 -0.00570 -0.00971
Se5 0.00292 -0.00925 -0.00458
Se6 0.00933 -0.01328 -0.00015
Se7 0.00036 0.00440 -0.00023
Se8 -0.02077 0.02131 0.00327
Se9 -0.00062 0.00440 0.00342
Se10 -0.00123 -0.00021 0.00062
Se11 -0.00415 0.00226 -0.00858
Se12 0.00039 0.00150 -0.00164
Sr1 -0.00198 -0.00128 0.00340
Sr2 0.00274 0.00476 0.00774
Sr3 0.00740 -0.08410 0.01320
Sr4 0.00211 -0.00312 0.00362
Ba1 -0.00621 0.00578 -0.00419
Ba2 0.00243 0.00898 -0.00484
Ba3 0.00057 -0.00048 -0.00359
Ba4 0.00171 0.00898 -0.00481
Ba5 0.00039 0.00474 -0.00018
Ba6 -0.00108 -0.00027 -0.00287
Pb1 -0.00006 -0.00544 0.00226
Pb2 -0.00216 -0.00255 0.00375

Sr3 moved by 0.00213 -0.01485 -0.00002
O1 0.00174 -0.00340 -0.00069
O2 0.00056 0.00274 -0.00044
O3 -0.00169 0.00450 0.00849
O4 0.00093 -0.00502 -0.00029
O5 -0.00028 0.00215 0.00107
O6 -0.00843 0.00443 0.00323
O7 0.00140 0.00208 0.00329
O8 -0.00243 -0.00894 0.00004
O9 0.00238 -0.00147 0.01030
O10 -0.00110 0.01263 -0.00411
O11 0.00555 -0.00315 0.00031
O12 0.00152 0.00260 0.00046
O13 -0.00961 -0.01403 -0.00237
O14 -0.00067 0.00033 -0.00097
O15 -0.00368 -0.01072 0.00353
O16 0.00091 -0.00061 0.00205
O17 0.00039 0.00074 -0.00476
O18 0.00702 -0.00780 0.00153
O19 -0.00082 -0.00804 -0.00241
O20 -0.00311 0.00492 0.00786
O21 0.00160 -0.00292 -0.00030
O22 -0.00017 0.00125 -0.00118
O23 0.00711 -0.00931 -0.00130
O24 -0.00085 -0.00292 -0.00129
O25 -0.00192 0.00220 0.00117
O26 -0.00270 -0.00012 -0.00077
O27 0.00076 0.00038 0.00079
O28 -0.00059 -0.00394 0.00325
O29 -0.00074 -0.00105 -0.00427
O30 -0.00044 -0.00004 0.00010
O31 -0.00012 0.00030 0.00160
O32 0.00050 -0.00070 0.00026
O33 0.00004 0.00109 0.00060
O34 -0.00073 0.00134 -0.00256
O35 0.00082 0.00125 0.00097
O36 0.00024 0.00050 0.00036
Se1 -0.00849 -0.00288 -0.00405
Se2 0.00736 -0.02256 -0.01919
Se3 0.00152 -0.00247 -0.00248
Se4 -0.00068 0.00506 0.00579
Se5 -0.00601 0.00951 0.00405
Se6 -0.01088 0.01301 -0.00274
Se7 0.00103 0.00524 0.00168
Se8 0.02189 -0.02385 -0.00250
Se9 0.00039 -0.00089 -0.00143
Se10 -0.00100 -0.00059 -0.00049
Se11 0.00637 -0.00308 0.01067
Se12 0.00055 -0.00177 -0.00115
Sr1 0.00177 0.00069 -0.00351
Sr2 -0.00334 -0.00472 -0.00717
Sr3 -0.00720 0.08392 -0.01231
Sr4 -0.00152 0.00264 -0.00204
Ba1 0.00730 -0.00354 0.00456
Ba2 -0.00328 -0.01050 0.00515
Ba3 0.00110 0.00245 0.00293
Ba4 -0.00279 -0.01057 0.00339
Ba5 0.00050 -0.00378 0.00135
Ba6 -0.00040 -0.00025 0.00152
Pb1 0.00128 0.00741 -0.00152
Pb2 0.00112 0.00025 -0.00409

Sr3 moved by -0.00062 -0.00454 0.01428
O1 0.00533 -0.00193 -0.00101
O2 0.00055 0.00041 0.00076
O3 -0.00019 -0.01051 -0.00044
O4 0.00371 0.00300 0.00718
O5 0.00032 0.00269 0.00367
O6 0.00012 -0.00151 0.00327
O7 -0.00051 0.00015 0.00212
O8 -0.00350 -0.00773 0.00454
O9 0.00026 0.00053 0.01417
O10 -0.00061 0.00177 0.00044
O11 0.00150 -0.00219 0.00135
O12 -0.00044 -0.00212 0.00256
O13 -0.00359 -0.00229 0.00610
O14 -0.00073 0.00166 -0.00272
O15 0.00550 -0.00615 0.00610
O16 -0.00088 -0.00385 0.00350
O17 0.00042 -0.00097 -0.00539
O18 0.00682 -0.00393 0.00784
O19 -0.00331 -0.00185 0.00968
O20 -0.00049 0.00134 0.00411
O21 0.00204 -0.00302 -0.00533
O22 0.00046 0.00257 -0.00161
O23 -0.00615 -0.00172 0.00304
O24 -0.00281 0.00437 -0.00361
O25 -0.00148 0.00020 -0.00002
O26 -0.00741 0.00308 -0.00135
O27 0.00050 0.00021 -0.00164
O28 -0.00002 -0.00327 0.00044
O29 -0.00089 0.00062 -0.00941
O30 -0.00001 0.00015 -0.00178
O31 0.00004 -0.00179 -0.00435
O32 0.00018 -0.00114 -0.00279
O33 -0.00015 -0.00094 -0.00228
O34 0.00063 0.00652 -0.00644
O35 0.00123 -0.00113 -0.00237
O36 0.00059 0.00070 -0.00158
Se1 0.00063 0.00463 -0.00406
Se2 0.00067 0.00693 -0.01491
Se3 0.00105 0.00042 -0.00572
Se4 -0.00893 -0.00262 0.02066
Se5 0.01757 -0.00282 0.00532
Se6 -0.01975 0.00563 0.00485
Se7 0.00080 0.00354 0.00415
Se8 0.00566 -0.00403 -0.00484
Se9 -0.00052 0.00161 0.00437
Se10 -0.00092 -0.00052 0.00335
Se11 0.01007 -0.01492 0.01907
Se12 0.00007 -0.00096 0.00140
Sr1 -0.00127 0.00221 0.00117
Sr2 -0.00107 0.00552 -0.00033
Sr3 -0.00053 0.03750 -0.07617
Sr4 0.00143 0.00354 0.00647
Ba1 0.00262 -0.00364 -0.00259
Ba2 -0.00156 -0.00805 0.00042
Ba3 0.00026 -0.00190 0.01468
Ba4 -0.00079 -0.00815 -0.00068
Ba5 0.00102 -0.00148 0.00128
Ba6 -0.00035 -0.00239 0.00663
Pb1 -0.00291 0.00482 -0.01230
Pb2 -0.00029 0.00322 0.00103

Sr3 moved by 0.00062 0.00454 -0.01428
O1 -0.00798 0.00161 0.00245
O2 -0.00012 -0.00094 -0.00195
O3 -0.00124 0.01703 -0.00154
O4 -0.00332 -0.00194 -0.00686
O5 -0.00088 -0.00015 -0.00155
O6 -0.00018 -0.00111 -0.00218
O7 0.00022 0.00103 -0.00121
O8 0.00239 0.00782 -0.00199
O9 -0.00154 0.00118 -0.00954
O10 0.00086 -0.00045 -0.00138
O11 0.00248 0.00024 -0.00248
O12 0.00072 0.00118 -0.00154
O13 0.00156 0.00355 -0.00599
O14 -0.00001 -0.00068 0.00290
O15 -0.00517 0.00664 -0.00790
O16 0.00085 0.00141 -0.00087
O17 0.00085 -0.00117 -0.00202
O18 -0.00677 0.00463 -0.00780
O19 0.00225 0.00224 -0.00892
O20 0.00161 -0.00139 -0.00491
O21 -0.00187 0.00287 0.00850
O22 -0.00096 -0.00217 0.00170
O23 0.00996 -0.00056 -0.00429
O24 0.00284 -0.00381 0.00432
O25 -0.00176 0.00161 0.00201
O26 0.00656 -0.00319 0.00151
O27 0.00056 0.00031 0.00129
O28 -0.00066 -0.00466 0.00428
O29 0.00089 0.00005 0.00798
O30 0.00010 0.00013 0.00159
O31 -0.00054 0.00161 0.00241
O32 0.00070 0.00048 0.00268
O33 -0.00014 -0.00005 0.00250
O34 -0.00233 -0.00537 0.00654
O35 0.00087 0.00057 0.00044
O36 -0.00001 -0.00340 0.00320
Se1 -0.00222 -0.00406 0.00393
Se2 -0.00012 -0.01265 0.01316
Se3 0.00069 -0.00052 0.00132
Se4 0.01164 0.00193 -0.02427
Se5 -0.02102 0.00306 -0.00590
Se6 0.01851 -0.00588 -0.00780
Se7 0.00057 0.00616 -0.00266
Se8 -0.00486 0.00193 0.00569
Se9 0.00030 0.00188 -0.00240
Se10 -0.00132 -0.00032 -0.00324
Se11 -0.00769 0.01386 -0.01681
Se12 0.00085 0.00070 -0.00417
Sr1 0.00109 -0.00275 -0.00131
Sr2 0.00052 -0.00546 0.00104
Sr3 0.00066 -0.03777 0.07669
Sr4 -0.00084 -0.00394 -0.00486
Ba1 -0.00143 0.00588 0.00306
Ba2 0.00078 0.00650 -0.00023
Ba3 0.00143 0.00389 -0.01552
Ba4 -0.00034 0.00659 -0.00063
Ba5 -0.00015 0.00239 -0.00016
Ba6 -0.00113 0.00188 -0.00797
Pb1 0.00408 -0.00286 0.01297
Pb2 -0.00078 -0.00558 -0.00133

Sr4 moved by 0.01500 0.00002 0.00001
O1 -0.00840 -0.00027 -0.00011
O2 -0.00131 -0.00038 -0.00132
O3 0.01003 0.00688 0.00188
O4 0.00466 0.00353 0.00195
O5 -0.00104 0.00083 0.00042
O6 -0.00479 0.00125 -0.00070
O7 0.01065 0.00610 0.00151
O8 -0.00271 -0.00222 -0.00297
O9 -0.00032 0.00111 -0.00377
O10 0.00090 0.00182 -0.00068
O11 -0.00280 0.00081 0.00138
O12 -0.00058 -0.00389 0.00457
O13 -0.00051 0.00069 0.00022
O14 0.00194 0.00043 -0.00027
O15 0.00037 0.00085 -0.00099
O16 -0.00030 -0.00216 0.00108
O17 -0.00123 0.00034 0.00367
O18 0.00160 -0.00007 0.00104
O19 -0.00131 0.00006 0.00062
O20 0.00162 0.00024 -0.00051
O21 0.00092 -0.00005 0.00132
O22 -0.00029 0.00524 -0.00592
O23 0.00166 -0.00098 -0.00022
O24 -0.00134 -0.00089 0.00060
O25 0.00443 -0.00107 -0.00064
O26 -0.00154 0.00074 0.00054
O27 -0.00197 -0.00201 -0.00031
O28 -0.01302 -0.00601 0.00903
O29 0.00634 0.00003 0.00016
O30 -0.00031 0.00035 -0.00013
O31 0.00071 0.00118 0.00049
O32 0.00373 -0.00389 -0.00950
O33 -0.00156 -0.00126 0.00054
O34 -0.00372 -0.00382 0.00058
O35 0.00576 0.00065 -0.00014
O36 0.00139 0.00129 0.00016
Se1 0.00338 0.00025 -0.01561
Se2 0.00256 -0.01496 0.01126
Se3 0.00196 0.00095 -0.00099
Se4 0.01235 0.00889 0.00227
Se5 -0.00127 0.00060 -0.00063
Se6 -0.00209 -0.00089 -0.00136
Se7 0.01690 0.01336 -0.01533
Se8 0.00016 -0.00169 0.00050
Se9 0.00223 -0.00849 0.00037
Se10 0.00000 0.00115 -0.00063
Se11 -0.00048 -0.00565 -0.00080
Se12 0.01003 0.00201 0.02488
Sr1 0.01597 0.00113 -0.00102
Sr2 0.00225 -0.00150 -0.00127
Sr3 -0.00251 0.00104 0.00195
Sr4 -0.06948 -0.00235 -0.00638
Ba1 0.00537 0.00142 0.00083
Ba2 0.00015 -0.00097 0.00082
Ba3 -0.00137 0.00342 -0.00089
Ba4 -0.00691 -0.00188 -0.00189
Ba5 -0.00196 0.00268 0.00074
Ba6 0.00533 -0.00629 -0.00010
Pb1 0.00407 -0.00038 0.00065
Pb2 -0.00431 0.00268 -0.00095

Sr4 moved by -0.01500 -0.00002 -0.00001
O1 0.00566 -0.00002 0.00155
O2 0.00176 -0.00016 0.00011
O3 -0.01198 -0.00015 -0.00470
O4 -0.00492 -0.00238 -0.00257
O5 0.00048 0.00170 0.00168
O6 0.00473 -0.00387 0.00178
O7 -0.01053 -0.00459 -0.00111
O8 0.00239 0.00297 0.00477
O9 -0.00095 0.00049 0.00835
O10 -0.00067 -0.00047 -0.00028
O11 0.00677 -0.00276 -0.00251
O12 0.00084 0.00294 -0.00356
O13 -0.00158 0.00061 -0.00012
O14 -0.00296 0.00040 0.00072
O15 -0.00014 -0.00041 -0.00070
O16 0.00028 -0.00030 0.00156
O17 0.00248 -0.00245 -0.01110
O18 -0.00202 0.00015 -0.00015
O19 0.00039 0.00035 0.00024
O20 -0.00053 -0.00028 -0.00025
O21 -0.00072 -0.00011 0.00186
O22 -0.00018 -0.00481 0.00595
O23 0.00234 -0.00109 -0.00032
O24 0.00130 0.00140 0.00012
O25 -0.00752 0.00290 0.00274
O26 0.00081 -0.00087 -0.00039
O27 0.00302 0.00249 -0.00003
O28 0.01224 -0.00183 -0.00438
O29 -0.00629 0.00062 -0.00162
O30 0.00043 -0.00009 -0.00005
O31 -0.00124 -0.00138 -0.00241
O32 -0.00159 0.00309 0.00962
O33 0.00127 0.00024 -0.00031
O34 0.00199 0.00499 -0.00052
O35 -0.00369 -0.00123 -0.00179
O36 -0.00084 -0.00400 0.00144
Se1 -0.00493 0.00040 0.01550
Se2 -0.00204 0.00929 -0.01288
Se3 -0.00024 -0.00103 -0.00340
Se4 -0.00952 -0.00965 -0.00611
Se5 -0.00195 -0.00028 -0.00004
Se6 0.00061 0.00069 -0.00163
Se7 -0.01563 -0.00392 0.01709
Se8 0.00075 -0.00051 0.00035
Se9 -0.00230 0.01200 0.00159
Se10 -0.00225 -0.00194 0.00072
Se11 0.00260 0.00478 0.00297
Se12 -0.00908 -0.00217 -0.02723
Sr1 -0.01609 -0.00162 0.00082
Sr2 -0.00280 0.00157 0.00195
Sr3 0.00283 -0.00184 -0.00113
Sr4 0.06916 0.00177 0.00821
Ba1 -0.00419 0.00082 -0.00039
Ba2 -0.00092 -0.00052 -0.00059
Ba3 0.00309 -0.00142 0.00017
Ba4 0.00579 0.00027 0.00052
Ba5 0.00280 -0.00175 0.00042
Ba6 -0.00681 0.00569 -0.00125
Pb1 -0.00293 0.00228 0.00011
Pb2 0.00321 -0.00506 0.00059

Sr4 moved by -0.00213 0.01485 0.00002
O1 -0.00456 0.00101 -0.00078
O2 0.00012 -0.00006 -0.00051
O3 -0.00260 0.00883 -0.00167
O4 0.00063 -0.00037 -0.00968
O5 -0.00047 -0.00007 0.00053
O6 0.00209 -0.00155 0.00175
O7 0.00271 0.01045 0.00200
O8 -0.00184 -0.00105 -0.00209
O9 0.00003 0.00228 0.00624
O10 0.00018 -0.00124 -0.00009
O11 -0.00179 0.00284 0.00085
O12 -0.00011 -0.00128 0.00329
O13 -0.00036 -0.00091 -0.00162
O14 -0.00722 0.00791 -0.00075
O15 0.00025 0.00000 -0.00211
O16 -0.00099 -0.00069 -0.00052
O17 -0.00083 0.00172 -0.00185
O18 0.00010 0.00030 0.00155
O19 -0.00017 0.00088 -0.00059
O20 0.00093 -0.00021 -0.00329
O21 0.00054 -0.00225 0.00294
O22 0.00054 0.00321 0.00193
O23 0.00211 -0.00235 -0.00052
O24 -0.00016 -0.00080 0.00152
O25 -0.00680 0.00877 0.00253
O26 0.00880 -0.00595 -0.00290
O27 0.00010 -0.00034 -0.00083
O28 0.00435 0.00615 -0.00231
O29 -0.00337 0.00391 -0.00894
O30 -0.00004 -0.00276 -0.00024
O31 0.00246 -0.00476 -0.00782
O32 0.00037 0.00804 0.00390
O33 -0.00008 -0.00195 -0.00006
O34 -0.00220 -0.00273 0.00010
O35 0.00750 0.01281 -0.00092
O36 0.00138 -0.01290 0.00438
Se1 0.00228 -0.00556 -0.00866
Se2 -0.00499 0.00025 -0.01096
Se3 0.00080 -0.00061 -0.00139
Se4 0.00887 0.00273 0.00238
Se5 -0.00137 0.00209 -0.00008
Se6 -0.00117 -0.00039 -0.00241
Se7 0.00989 -0.00802 0.00236
Se8 -0.00045 0.00181 0.00324
Se9 -0.01983 0.02265 0.00288
Se10 -0.00178 0.00226 0.00049
Se11 -0.00648 0.02152 0.01995
Se12 0.00534 -0.01005 -0.00625
Sr1 -0.00101 -0.00480 0.00081
Sr2 -0.00134 -0.00086 0.00277
Sr3 0.00182 -0.00328 0.00329
Sr4 0.00819 -0.08503 0.01334
Ba1 0.00023 0.00099 -0.00216
Ba2 -0.00032 0.00370 -0.00054
Ba3 0.00320 0.01045 -0.00461
Ba4 -0.00085 -0.00223 -0.00393
Ba5 0.00289 0.01017 -0.00401
Ba6 -0.00759 0.00467 -0.00518
Pb1 -0.00135 -0.00123 0.00497
Pb2 0.00340 0.00388 0.01027

Sr4 moved by 0.00213 -0.01485 -0.00002
O1 0.00187 -0.00135 0.00221
O2 0.00031 -0.00046 -0.00067
O3 0.00110 -0.00223 -0.00058
O4 -0.00092 0.00140 0.00913
O5 -0.00009 0.00261 0.00160
O6 -0.00215 -0.00103 -0.00068
O7 -0.00282 -0.00916 -0.00139
O8 0.00151 0.00176 0.00384
O9 -0.00130 -0.00066 -0.00168
O10 0.00004 0.00261 -0.00086
O11 0.00576 -0.00481 -0.00200
O12 0.00037 0.00035 -0.00230
O13 -0.00173 0.00221 0.00174
O14 0.00635 -0.00707 0.00110
O15 -0.00003 0.00043 0.00041
O16 0.00095 -0.00173 0.00315
O17 0.00210 -0.00385 -0.00551
O18 -0.00052 -0.00023 -0.00068
O19 -0.00075 -0.00049 0.00144
O20 0.00017 0.00020 0.00254
O21 -0.00036 0.00208 0.00021
O22 -0.00105 -0.00288 -0.00181
O23 0.00191 0.00028 -0.00003
O24 0.00013 0.00128 -0.00080
O25 0.00365 -0.00688 -0.00037
O26 -0.00966 0.00588 0.00309
O27 0.00096 0.00090 0.00047
O28 -0.00512 -0.01400 0.00707
O29 0.00376 -0.00487 0.00764
O30 0.00012 0.00302 0.00005
O31 -0.00295 0.00452 0.00581
O32 0.00057 -0.00872 -0.00395
O33 -0.00020 0.00096 0.00029
O34 0.00046 0.00383 -0.00002
O35 -0.00565 -0.01128 -0.00080
O36 -0.00082 0.01016 -0.00278
Se1 -0.00384 0.00619 0.00871
Se2 0.00548 -0.00607 0.00939
Se3 0.00092 0.00049 -0.00302
Se4 -0.00598 -0.00331 -0.00620
Se5 -0.00186 -0.00175 -0.00059
Se6 -0.00031 0.00023 -0.00055
Se7 -0.00842 0.01775 -0.00097
Se8 0.00137 -0.00402 -0.00241
Se9 0.01942 -0.01883 -0.00084
Se10 -0.00044 -0.00310 -0.00037
Se11 0.00876 -0.02287 -0.01821
Se12 -0.00453 0.00984 0.00330
Sr1 0.00079 0.00419 -0.00093
Sr2 0.00077 0.00086 -0.00210
Sr3 -0.00154 0.00252 -0.00247
Sr4 -0.00758 0.08430 -0.01173
Ba1 0.00095 0.00127 0.00259
Ba2 -0.00049 -0.00521 0.00074
Ba3 -0.00157 -0.00849 0.00398
Ba4 -0.00027 0.00064 0.00254
Ba5 -0.00197 -0.00920 0.00507
Ba6 0.00621 -0.00518 0.00388
Pb1 0.00254 0.00319 -0.00422
Pb2 -0.00440 -0.00624 -0.01047

Sr4 moved by -0.00062 -0.00454 0.01428
O1 -0.00198 -0.00108 0.00294
O2 0.00042 -0.00029 -0.00265
O3 0.00403 0.00507 0.00693
O4 0.00025 -0.01387 0.00144
O5 -0.00016 0.00038 -0.00148
O6 -0.00614 0.00219 -0.00143
O7 -0.00436 -0.00677 0.00204
O8 -0.00040 0.00006 0.00293
O9 -0.00149 0.00089 -0.00637
O10 0.00041 0.00272 -0.00293
O11 0.00882 -0.00409 -0.00357
O12 0.00175 0.00571 -0.00636
O13 -0.00062 -0.00021 -0.00106
O14 0.00557 -0.00339 0.00811
O15 0.00057 0.00102 -0.00318
O16 0.00023 -0.00137 -0.00019
O17 0.00249 -0.00363 -0.01076
O18 -0.00049 0.00127 -0.00255
O19 -0.00067 -0.00055 -0.00263
O20 0.00063 -0.00196 -0.00395
O21 -0.00002 -0.00078 -0.00060
O22 -0.00272 0.00411 -0.00454
O23 0.00191 -0.00116 -0.00136
O24 0.00062 0.00286 -0.00155
O25 -0.00687 -0.00141 0.00584
O26 -0.00017 -0.00027 0.00305
O27 0.00008 -0.00289 0.00191
O28 0.00414 -0.00955 0.00790
O29 0.00124 -0.00055 0.01201
O30 0.00007 0.00074 0.00149
O31 -0.00079 0.00113 0.00318
O32 -0.00149 -0.00223 0.00638
O33 0.00053 0.00126 0.00327
O34 -0.00154 -0.00109 0.00211
O35 -0.00097 -0.00277 0.00544
O36 -0.00045 -0.00062 0.00191
Se1 -0.01199 -0.00199 0.02391
Se2 0.00879 -0.01654 0.01716
Se3 0.00073 0.00001 0.00141
Se4 0.00313 0.00394 -0.00626
Se5 -0.00161 -0.00074 0.00281
Se6 -0.00078 -0.00148 0.00270
Se7 -0.01758 0.00992 0.00661
Se8 -0.00004 -0.00107 0.00403
Se9 0.00470 -0.00045 -0.00410
Se10 -0.00098 0.00021 -0.00372
Se11 0.00128 0.00992 -0.01425
Se12 0.01823 -0.00170 0.00720
Sr1 -0.00208 0.00170 -0.00926
Sr2 -0.00028 0.00372 0.00199
Sr3 0.00122 0.00325 0.00603
Sr4 -0.00305 0.03667 -0.07820
Ba1 0.00090 -0.00118 0.00798
Ba2 0.00015 -0.00274 0.00069
Ba3 0.00039 -0.00623 -0.00024
Ba4 -0.00089 -0.00355 0.01430
Ba5 -0.00049 -0.00691 0.00048
Ba6 0.00141 -0.00533 -0.00359
Pb1 -0.00111 0.00467 0.00179
Pb2 -0.00247 0.00697 -0.00124

Sr4 moved by 0.00062 0.00454 -0.01428
O1 -0.00076 0.00076 -0.00154
O2 0.00002 -0.00025 0.00146
O3 -0.00621 0.00166 -0.00990
O4 -0.00053 0.01506 -0.00220
O5 -0.00040 0.00215 0.00358
O6 0.00614 -0.00481 0.00251
O7 0.00485 0.00859 -0.00196
O8 0.00005 0.00065 -0.00122
O9 0.00024 0.00073 0.01095
O10 -0.00019 -0.00139 0.00197
O11 -0.00492 0.00215 0.00242
O12 -0.00152 -0.00668 0.00735
O13 -0.00146 0.00150 0.00116
O14 -0.00681 0.00382 -0.00708
O15 -0.00035 -0.00057 0.00148
O16 -0.00026 -0.00108 0.00283
O17 -0.00120 0.00148 0.00338
O18 0.00005 -0.00117 0.00344
O19 -0.00025 0.00097 0.00349
O20 0.00046 0.00191 0.00319
O21 0.00020 0.00063 0.00379
O22 0.00216 -0.00376 0.00465
O23 0.00210 -0.00091 0.00082
O24 -0.00065 -0.00235 0.00228
O25 0.00383 0.00346 -0.00310
O26 -0.00059 0.00015 -0.00292
O27 0.00098 0.00341 -0.00224
O28 -0.00489 0.00157 -0.00308
O29 -0.00119 0.00109 -0.01348
O30 0.00002 -0.00047 -0.00167
O31 0.00028 -0.00132 -0.00510
O32 0.00249 0.00160 -0.00635
O33 -0.00083 -0.00226 -0.00306
O34 -0.00021 0.00220 -0.00204
O35 0.00304 0.00224 -0.00737
O36 0.00102 -0.00206 -0.00032
Se1 0.01068 0.00269 -0.02418
Se2 -0.00847 0.01096 -0.01889
Se3 0.00100 -0.00008 -0.00581
Se4 -0.00014 -0.00451 0.00253
Se5 -0.00161 0.00106 -0.00350
Se6 -0.00067 0.00126 -0.00571
Se7 0.01876 -0.00019 -0.00517
Se8 0.00095 -0.00111 -0.00319
Se9 -0.00482 0.00386 0.00607
Se10 -0.00125 -0.00104 0.00383
Se11 0.00087 -0.01082 0.01650
Se12 -0.01706 0.00152 -0.01007
Sr1 0.00189 -0.00228 0.00921
Sr2 -0.00027 -0.00366 -0.00135
Sr3 -0.00094 -0.00410 -0.00525
Sr4 0.00379 -0.03772 0.08010
Ba1 0.00028 0.00342 -0.00757
Ba2 -0.00093 0.00128 -0.00044
Ba3 0.00130 0.00817 -0.00050
Ba4 -0.00025 0.00195 -0.01552
Ba5 0.00136 0.00791 0.00069
Ba6 -0.00289 0.00483 0.00219
Pb1 0.00229 -0.00278 -0.00099
Pb2 0.00139 -0.00932 0.00086

Ba1 moved by 0.01500 0.00002 0.00001
O1 0.00068 -0.00019 0.00156
O2 0.00375 0.00043 -0.00055
O3 -0.00170 0.00856 -0.00731
O4 -0.00156 -0.00062 0.00006
O5 0.00054 0.00208 0.00215
O6 0.00470 -0.00178 0.00032
O7 -0.00224 0.00139 0.00742
O8 0.00096 0.00102 0.00083
O9 0.00757 -0.00451 -0.00372
O10 -0.00259 -0.00234 -0.00053
O11 0.00496 -0.00189 -0.00151
O12 -0.00493 -0.00465 0.00501
O13 -0.00135 0.00073 0.00006
O14 -0.00429 0.00140 0.00178
O15 -0.00239 -0.00390 -0.00003
O16 0.00116 0.00166 0.00036
O17 0.00864 0.00360 -0.00230
O18 -0.00743 0.00008 0.00024
O19 0.00554 -0.00109 0.00042
O20 -0.00078 -0.00068 0.00025
O21 -0.00210 -0.00277 -0.00186
O22 0.00748 0.00504 0.00057
O23 0.00070 0.00012 -0.00003
O24 0.00541 0.00284 0.00051
O25 -0.00586 0.00343 0.00018
O26 -0.00069 0.00021 -0.00005
O27 0.00139 0.00138 -0.00043
O28 -0.00036 -0.00659 0.00560
O29 -0.00070 0.00027 -0.00056
O30 0.00067 0.00007 0.00015
O31 -0.00123 -0.00071 -0.00174
O32 0.00112 0.00009 -0.00486
O33 0.00099 -0.00028 0.00012
O34 -0.00025 0.00111 0.00012
O35 -0.00066 -0.00050 -0.00196
O36 -0.00036 -0.00220 0.00041
Se1 0.01517 0.01130 -0.01699
Se2 0.01150 -0.00127 0.02531
Se3 0.00209 -0.00904 -0.00235
Se4 -0.00005 -0.00152 -0.00188
Se5 -0.00329 -0.00641 -0.00113
Se6 0.01225 0.01034 0.00275
Se7 0.00388 0.00464 -0.01309
Se8 0.00166 0.00109 -0.00077
Se9 0.00115 0.00292 0.00232
Se10 -0.00143 -0.00078 0.00006
Se11 0.00130 -0.00030 0.00080
Se12 0.00181 -0.01229 0.00911
Sr1 -0.00642 -0.00149 -0.00105
Sr2 -0.00249 0.00197 0.00062
Sr3 0.00600 -0.00643 0.00088
Sr4 0.00507 0.00009 0.00144
Ba1 -0.07973 0.00034 -0.00523
Ba2 -0.00318 0.00211 0.00015
Ba3 0.00373 0.00002 -0.00066
Ba4 0.01902 0.00074 -0.00184
Ba5 0.00339 -0.00115 -0.00129
Ba6 -0.00363 0.00122 0.00116
Pb1 -0.00320 0.00448 0.00034
Pb2 0.00063 -0.00140 0.00061

Ba1 moved by -0.01500 -0.00002 -0.00001
O1 -0.00338 -0.00013 -0.00013
O2 -0.00340 -0.00098 -0.00064
O3 0.00030 -0.00198 0.00512
O4 0.00125 0.00185 -0.00061
O5 -0.00114 0.00046 -0.00001
O6 -0.00457 -0.00085 0.00088
O7 0.00194 -0.00020 -0.00659
O8 -0.00128 -0.00029 0.00094
O9 -0.00759 0.00585 0.00864
O10 0.00281 0.00365 -0.00044
O11 -0.00119 -0.00014 0.00051
O12 0.00470 0.00382 -0.00382
O13 -0.00071 0.00056 0.00005
O14 0.00357 -0.00041 -0.00157
O15 0.00261 0.00435 -0.00167
O16 -0.00123 -0.00409 0.00225
O17 -0.00710 -0.00547 -0.00543
O18 0.00693 0.00004 0.00066
O19 -0.00648 0.00147 0.00044
O20 0.00188 0.00063 -0.00100
O21 0.00228 0.00262 0.00505
O22 -0.00838 -0.00455 -0.00092
O23 0.00337 -0.00221 -0.00051
O24 -0.00540 -0.00247 0.00011
O25 0.00260 -0.00161 0.00182
O26 -0.00012 -0.00032 0.00021
O27 -0.00033 -0.00086 0.00009
O28 -0.00032 -0.00132 -0.00090
O29 0.00074 0.00042 -0.00087
O30 -0.00058 0.00019 -0.00034
O31 0.00074 0.00050 -0.00022
O32 -0.00024 -0.00073 0.00475
O33 -0.00128 -0.00073 0.00009
O34 -0.00148 0.00004 -0.00006
O35 0.00278 -0.00007 0.00001
O36 0.00095 -0.00053 0.00120
Se1 -0.01688 -0.01090 0.01721
Se2 -0.01094 -0.00427 -0.02643
Se3 -0.00017 0.00893 -0.00205
Se4 0.00296 0.00089 -0.00191
Se5 0.00001 0.00688 0.00048
Se6 -0.01387 -0.01075 -0.00583
Se7 -0.00253 0.00506 0.01455
Se8 -0.00075 -0.00326 0.00159
Se9 -0.00139 0.00059 -0.00033
Se10 -0.00081 -0.00004 0.00005
Se11 0.00090 -0.00070 0.00132
Se12 -0.00086 0.01204 -0.01192
Sr1 0.00625 0.00093 0.00090
Sr2 0.00190 -0.00193 0.00006
Sr3 -0.00570 0.00554 -0.00007
Sr4 -0.00449 -0.00055 0.00016
Ba1 0.08053 0.00207 0.00532
Ba2 0.00236 -0.00363 0.00004
Ba3 -0.00207 0.00195 -0.00005
Ba4 -0.02009 -0.00224 0.00039
Ba5 -0.00251 0.00212 0.00245
Ba6 0.00218 -0.00173 -0.00249
Pb1 0.00441 -0.00254 0.00039
Pb2 -0.00168 -0.00094 -0.00093

Ba1 moved by -0.00213 0.01485 0.00002
O1 -0.00073 0.00016 0.00227
O2 0.00985 0.01478 0.00118
O3 -0.00059 0.00517 0.00070
O4 -0.00051 -0.00021 0.00085
O5 0.00280 -0.00517 -0.00620
O6 -0.00433 0.00575 0.00289
O7 -0.00126 0.00308 0.00196
O8 0.00057 -0.00148 0.00289
O9 -0.00260 0.00899 0.00587
O10 -0.00117 -0.00103 -0.00109
O11 -0.00373 0.00540 -0.00236
O12 0.00163 0.01058 -0.00245
O13 -0.00092 -0.00258 0.00007
O14 -0.00370 0.00361 0.00172
O15 -0.00108 -0.00310 -0.00050
O16 0.00098 -0.01347 0.00562
O17 0.00302 0.00843 -0.00121
O18 -0.00275 0.00101 -0.00046
O19 -0.00527 0.00440 -0.00522
O20 0.00034 -0.00160 -0.00017
O21 -0.00116 -0.00249 -0.00137
O22 -0.00234 0.00453 -0.00036
O23 0.00994 -0.00738 -0.00249
O24 -0.00021 0.00030 -0.00442
O25 0.00101 -0.00016 0.00216
O26 -0.00128 -0.00175 0.00068
O27 0.00046 -0.00207 0.00054
O28 -0.00049 -0.00519 0.00552
O29 -0.00011 0.00098 -0.00066
O30 0.00041 -0.00140 -0.00138
O31 -0.00008 -0.00151 -0.00112
O32 0.00121 0.00116 0.00388
O33 -0.00011 -0.00094 -0.00210
O34 -0.00082 -0.00033 -0.00055
O35 0.00135 -0.00030 -0.00058
O36 -0.00010 -0.00177 -0.00013
Se1 0.00848 -0.01268 0.00073
Se2 0.00462 -0.01107 -0.00687
Se3 -0.02002 0.02314 0.00009
Se4 0.00106 -0.00013 -0.00382
Se5 -0.00849 0.02517 0.01619
Se6 0.00780 0.00591 0.00280
Se7 0.00384 -0.00018 -0.00925
Se8 -0.00014 0.00255 0.00036
Se9 -0.00010 0.00216 0.00103
Se10 -0.00189 0.00237 0.00196
Se11 0.00167 0.00077 0.00059
Se12 -0.00500 0.00303 -0.01125
Sr1 -0.00024 -0.00168 -0.00334
Sr2 0.00239 0.00989 -0.00410
Sr3 -0.00630 0.00431 -0.00361
Sr4 -0.00010 -0.00036 -0.00170
Ba1 0.01122 -0.09206 0.00700
Ba2 0.00277 0.00524 0.00867
Ba3 -0.00132 0.00011 0.00349
Ba4 -0.00190 -0.00590 0.00013
Ba5 -0.00096 -0.00017 0.00321
Ba6 0.00110 -0.00326 0.00236
Pb1 0.00450 0.01423 -0.00698
Pb2 -0.00120 0.00422 -0.00170

Ba1 moved by 0.00213 -0.01485 -0.00002
O1 -0.00197 -0.00051 -0.00087
O2 -0.00948 -0.01338 -0.00222
O3 -0.00083 0.00130 -0.00279
O4 0.00019 0.00140 -0.00140
O5 -0.00335 0.00765 0.00823
O6 0.00440 -0.00836 -0.00169
O7 0.00097 -0.00191 -0.00105
O8 -0.00091 0.00220 -0.00118
O9 0.00143 -0.00742 -0.00121
O10 0.00139 0.00242 0.00011
O11 0.00757 -0.00754 0.00140
O12 -0.00155 -0.01151 0.00357
O13 -0.00119 0.00387 0.00003
O14 0.00296 -0.00264 -0.00154
O15 0.00129 0.00347 -0.00117
O16 -0.00102 0.01099 -0.00298
O17 -0.00157 -0.01039 -0.00643
O18 0.00231 -0.00095 0.00134
O19 0.00467 -0.00534 0.00624
O20 0.00076 0.00158 -0.00057
O21 0.00134 0.00230 0.00452
O22 0.00175 -0.00409 0.00032
O23 -0.00599 0.00533 0.00198
O24 0.00024 -0.00010 0.00500
O25 -0.00426 0.00203 -0.00016
O26 0.00051 0.00165 -0.00054
O27 0.00061 0.00260 -0.00086
O28 -0.00020 -0.00270 -0.00083
O29 0.00016 -0.00031 -0.00078
O30 -0.00032 0.00167 0.00121
O31 -0.00041 0.00131 -0.00080
O32 -0.00032 -0.00178 -0.00400
O33 -0.00018 -0.00003 0.00233
O34 -0.00092 0.00146 0.00060
O35 0.00076 -0.00025 -0.00134
O36 0.00068 -0.00094 0.00175
Se1 -0.00994 0.01341 -0.00092
Se2 -0.00425 0.00550 0.00512
Se3 0.02150 -0.02286 -0.00442
Se4 0.00186 -0.00045 0.00007
Se5 0.00540 -0.02525 -0.01728
Se6 -0.00935 -0.00608 -0.00584
Se7 -0.00248 0.00986 0.01083
Se8 0.00107 -0.00477 0.00049
Se9 -0.00013 0.00131 0.00091
Se10 -0.00034 -0.00320 -0.00188
Se11 0.00050 -0.00174 0.00152
Se12 0.00589 -0.00347 0.00848
Sr1 0.00007 0.00114 0.00316
Sr2 -0.00288 -0.00981 0.00468
Sr3 0.00671 -0.00509 0.00447
Sr4 0.00067 -0.00008 0.00328
Ba1 -0.01001 0.09414 -0.00635
Ba2 -0.00350 -0.00671 -0.00832
Ba3 0.00303 0.00190 -0.00420
Ba4 0.00072 0.00422 -0.00145
Ba5 0.00180 0.00105 -0.00207
Ba6 -0.00259 0.00279 -0.00369
Pb1 -0.00342 -0.01235 0.00787
Pb2 0.00010 -0.00658 0.00134

Ba1 moved by -0.00062 -0.00454 0.01428
O1 -0.00183 0.00136 -0.00253
O2 -0.00310 -0.00355 0.00477
O3 -0.00293 0.00855 -0.00638
O4 0.00045 0.00391 -0.00212
O5 -0.00117 0.00396 0.00593
O6 -0.00582 -0.00081 0.00874
O7 0.00137 -0.00145 -0.00672
O8 -0.00054 0.00064 -0.00105
O9 -0.00048 -0.00117 0.00857
O10 -0.00039 -0.00175 0.00192
O11 0.00500 -0.00396 0.00875
O12 0.00268 -0.00439 0.00589
O13 -0.00095 0.00136 0.00145
O14 0.00577 -0.00124 -0.00271
O15 -0.00032 -0.00138 0.00151
O16 -0.00086 0.00031 0.00227
O17 -0.00279 -0.00820 -0.00410
O18 -0.00071 -0.00073 0.00267
O19 0.00098 -0.00169 0.01190
O20 0.00114 0.00164 0.00232
O21 -0.00024 0.00028 0.00393
O22 0.00340 0.00391 0.00506
O23 0.00229 -0.00154 0.00236
O24 -0.00133 -0.01030 0.00624
O25 -0.00757 0.00489 -0.00072
O26 -0.00057 -0.00007 -0.00152
O27 0.00071 0.00323 -0.00275
O28 0.00096 0.00234 -0.00490
O29 -0.00045 -0.00054 -0.00404
O30 0.00049 -0.00072 -0.00142
O31 -0.00036 -0.00042 -0.00351
O32 -0.00039 -0.00006 -0.00840
O33 -0.00002 -0.00267 -0.00426
O34 -0.00018 0.00184 -0.00220
O35 0.00104 -0.00024 -0.00337
O36 0.00060 -0.00108 -0.00089
Se1 -0.01899 0.00279 0.00817
Se2 0.01990 -0.00630 0.00889
Se3 0.00655 -0.00434 -0.00797
Se4 0.00136 -0.00269 0.00225
Se5 -0.00058 0.00983 -0.01539
Se6 0.00065 0.00293 -0.00567
Se7 -0.00909 0.00253 0.02336
Se8 0.00069 -0.00071 -0.00300
Se9 -0.00025 0.00101 0.00477
Se10 -0.00149 -0.00060 0.00428
Se11 0.00127 -0.00165 0.00448
Se12 0.00808 -0.01420 0.01554
Sr1 -0.00065 -0.00304 0.01487
Sr2 -0.00124 -0.00710 0.00035
Sr3 0.00217 -0.00545 -0.00254
Sr4 0.00058 -0.00242 0.00859
Ba1 -0.00080 0.03528 -0.08293
Ba2 -0.00093 0.00517 -0.00053
Ba3 -0.00061 0.00371 0.00108
Ba4 -0.00285 0.00122 -0.01008
Ba5 0.00034 0.00446 0.00252
Ba6 0.00078 0.00396 0.00675
Pb1 0.00066 -0.01046 0.00086
Pb2 0.00056 -0.00424 0.00067

Ba1 moved by 0.00062 0.00454 -0.01428
O1 -0.00089 -0.00165 0.00396
O2 0.00348 0.00313 -0.00595
O3 0.00146 -0.00203 0.00428
O4 -0.00076 -0.00269 0.00159
O5 0.00059 -0.00140 -0.00378
O6 0.00601 -0.00160 -0.00684
O7 -0.00165 0.00261 0.00761
O8 0.00021 0.00010 0.00283
O9 -0.00062 0.00279 -0.00383
O10 0.00063 0.00311 -0.00287
O11 -0.00145 0.00147 -0.00911
O12 -0.00258 0.00336 -0.00472
O13 -0.00113 -0.00007 -0.00134
O14 -0.00659 0.00224 0.00289
O15 0.00053 0.00178 -0.00319
O16 0.00081 -0.00272 0.00033
O17 0.00466 0.00664 -0.00387
O18 0.00024 0.00081 -0.00179
O19 -0.00188 0.00194 -0.01106
O20 -0.00004 -0.00168 -0.00309
O21 0.00041 -0.00048 -0.00081
O22 -0.00446 -0.00338 -0.00558
O23 0.00175 -0.00055 -0.00292
O24 0.00138 0.01061 -0.00580
O25 0.00438 -0.00308 0.00272
O26 -0.00023 -0.00004 0.00169
O27 0.00035 -0.00274 0.00241
O28 -0.00168 -0.01029 0.00960
O29 0.00050 0.00124 0.00262
O30 -0.00038 0.00098 0.00123
O31 -0.00014 0.00020 0.00154
O32 0.00130 -0.00057 0.00829
O33 -0.00027 0.00165 0.00447
O34 -0.00156 -0.00069 0.00227
O35 0.00108 -0.00034 0.00143
O36 -0.00002 -0.00166 0.00251
Se1 0.01719 -0.00209 -0.00828
Se2 -0.01910 0.00069 -0.01056
Se3 -0.00469 0.00413 0.00358
Se4 0.00158 0.00205 -0.00605
Se5 -0.00268 -0.00939 0.01479
Se6 -0.00204 -0.00304 0.00274
Se7 0.01068 0.00723 -0.02205
Se8 0.00023 -0.00149 0.00385
Se9 0.00002 0.00251 -0.00279
Se10 -0.00076 -0.00021 -0.00417
Se11 0.00092 0.00065 -0.00239
Se12 -0.00733 0.01402 -0.01845
Sr1 0.00046 0.00248 -0.01487
Sr2 0.00068 0.00720 0.00035
Sr3 -0.00189 0.00466 0.00330
Sr4 0.00000 0.00197 -0.00702
Ba1 0.00200 -0.03335 0.08318
Ba2 0.00013 -0.00667 0.00070
Ba3 0.00229 -0.00175 -0.00175
Ba4 0.00172 -0.00286 0.00882
Ba5 0.00053 -0.00351 -0.00141
Ba6 -0.00228 -0.00454 -0.00814
Pb1 0.00051 0.01229 -0.00014
Pb2 -0.00163 0.00193 -0.00096

Ba2 moved by 0.01500 0.00002 0.00001
O1 -0.00244 0.00083 0.00091
O2 0.00476 -0.00022 -0.00031
O3 0.00041 0.00605 -0.00177
O4 -0.00265 -0.00369 0.00042
O5 0.00905 -0.00232 -0.00481
O6 0.00387 -0.00012 0.00064
O7 -0.00162 0.00000 0.00101
O8 0.00476 -0.00067 0.00105
O9 0.00012 0.00203 0.00346
O10 -0.00516 -0.00312 0.00416
O11 0.00120 0.00025 -0.00053
O12 -0.00264 -0.00306 0.00030
O13 0.00083 0.00113 -0.00055
O14 0.00032 0.00042 0.00031
O15 -0.00164 -0.00115 -0.00084
O16 -0.00082 0.00447 -0.00524
O17 0.00176 -0.00083 -0.00370
O18 -0.00061 0.00023 0.00047
O19 0.00019 0.00054 0.00012
O20 -0.00194 0.00077 0.00793
O21 -0.00047 -0.00009 0.00167
O22 -0.00095 -0.00065 -0.00037
O23 0.00400 -0.00113 0.00039
O24 0.00052 0.00072 0.00038
O25 -0.00331 0.00102 0.00035
O26 -0.00727 -0.00043 -0.00020
O27 0.00036 -0.00259 0.00336
O28 0.00053 -0.00289 0.00214
O29 -0.00208 -0.00249 -0.00427
O30 -0.00442 0.00089 0.00202
O31 -0.00035 0.00046 -0.00610
O32 -0.00039 -0.00097 -0.00063
O33 0.00859 0.00496 0.00122
O34 0.00447 0.00335 0.00059
O35 -0.00297 0.00202 -0.00241
O36 0.00852 0.00364 0.00155
Se1 0.00123 0.00213 -0.00108
Se2 0.00146 -0.01146 -0.00113
Se3 0.01183 0.00063 0.02384
Se4 -0.00047 -0.00710 -0.00284
Se5 -0.00291 -0.00088 -0.00005
Se6 -0.00042 -0.00006 -0.00175
Se7 0.00029 0.00454 0.00073
Se8 0.01794 0.00932 -0.01740
Se9 0.00088 -0.01080 0.01181
Se10 0.00245 -0.00049 -0.01456
Se11 0.01420 0.01108 0.00574
Se12 0.00189 0.00088 -0.00022
Sr1 -0.00230 0.00183 0.00001
Sr2 -0.00659 -0.00115 -0.00092
Sr3 -0.00212 0.00217 -0.00011
Sr4 0.00081 -0.00006 0.00144
Ba1 -0.00216 0.00392 0.00044
Ba2 -0.08347 -0.00546 -0.00587
Ba3 -0.00211 0.00230 0.00155
Ba4 0.00233 -0.00260 -0.00264
Ba5 0.01993 0.00149 -0.00015
Ba6 0.00221 -0.00113 -0.00090
Pb1 0.00665 -0.00608 0.00099
Pb2 0.00591 -0.00038 0.00031

Ba2 moved by -0.01500 -0.00002 -0.00001
O1 -0.00033 -0.00113 0.00050
O2 -0.00449 -0.00031 -0.00101
O3 -0.00179 0.00050 -0.00035
O4 0.00235 0.00490 -0.00096
O5 -0.01099 0.00508 0.00655
O6 -0.00382 -0.00254 0.00044
O7 0.00131 0.00119 -0.00014
O8 -0.00508 0.00145 0.00072
O9 -0.00136 -0.00043 0.00110
O10 0.00584 0.00435 -0.00527
O11 0.00273 -0.00221 -0.00062
O12 0.00291 0.00214 0.00074
O13 -0.00272 0.00027 0.00051
O14 -0.00107 0.00058 -0.00011
O15 0.00187 0.00158 -0.00085
O16 0.00077 -0.00693 0.00793
O17 -0.00049 -0.00130 -0.00368
O18 0.00019 -0.00014 0.00042
O19 -0.00112 -0.00014 0.00074
O20 0.00304 -0.00082 -0.00865
O21 0.00066 -0.00007 0.00151
O22 0.00044 0.00105 0.00047
O23 0.00001 -0.00094 -0.00094
O24 -0.00056 -0.00023 0.00035
O25 0.00006 0.00080 0.00165
O26 0.00655 0.00028 0.00035
O27 0.00070 0.00310 -0.00368
O28 -0.00121 -0.00502 0.00259
O29 0.00213 0.00317 0.00282
O30 0.00448 -0.00062 -0.00222
O31 -0.00014 -0.00067 0.00415
O32 0.00125 0.00032 0.00052
O33 -0.00919 -0.00626 -0.00062
O34 -0.00625 -0.00208 -0.00041
O35 0.00510 -0.00258 0.00047
O36 -0.00754 -0.00645 0.00051
Se1 -0.00275 -0.00154 0.00100
Se2 -0.00113 0.00582 -0.00045
Se3 -0.01014 -0.00082 -0.02871
Se4 0.00345 0.00634 -0.00098
Se5 -0.00031 0.00122 -0.00063
Se6 -0.00106 -0.00013 -0.00124
Se7 0.00110 0.00512 0.00074
Se8 -0.01684 -0.01130 0.01793
Se9 -0.00113 0.01431 -0.00982
Se10 -0.00466 -0.00037 0.01469
Se11 -0.01187 -0.01184 -0.00353
Se12 -0.00096 -0.00115 -0.00257
Sr1 0.00215 -0.00239 -0.00016
Sr2 0.00602 0.00120 0.00160
Sr3 0.00239 -0.00298 0.00093
Sr4 -0.00025 -0.00040 0.00015
Ba1 0.00338 -0.00164 0.00002
Ba2 0.08326 0.00387 0.00642
Ba3 0.00377 -0.00031 -0.00228
Ba4 -0.00347 0.00096 0.00128
Ba5 -0.01912 -0.00066 0.00139
Ba6 -0.00366 0.00063 -0.00045
Pb1 -0.00546 0.00810 -0.00022
Pb2 -0.00698 -0.00196 -0.00065

Ba2 moved by -0.00213 0.01485 0.00002
O1 0.00661 -0.00626 -0.00098
O2 -0.00399 0.00691 0.00212
O3 0.00051 -0.00844 0.00313
O4 -0.00149 -0.00293 -0.00022
O5 -0.00311 0.00830 0.00404
O6 0.00947 0.00727 0.00175
O7 0.00009 -0.00107 0.00008
O8 -0.00080 0.00446 -0.00628
O9 0.00210 -0.00448 -0.00420
O10 0.00170 0.01200 -0.00361
O11 0.00283 -0.00526 -0.00069
O12 -0.00094 -0.00234 -0.00003
O13 -0.00735 0.00896 -0.00171
O14 0.00028 -0.00092 -0.00145
O15 0.00045 -0.00139 0.00138
O16 0.00041 0.00093 0.00316
O17 0.00068 -0.00161 -0.00594
O18 0.00022 -0.00146 0.00018
O19 -0.00027 -0.00182 0.00285
O20 -0.00087 0.00240 0.00187
O21 -0.00004 0.00040 0.00158
O22 -0.00061 -0.00013 -0.00092
O23 0.00236 -0.00085 0.00116
O24 0.00005 -0.00054 -0.00022
O25 -0.00137 0.00077 0.00119
O26 -0.00363 0.00095 -0.00076
O27 0.00036 -0.00111 0.00300
O28 -0.00043 -0.00648 0.00308
O29 -0.00137 -0.00156 -0.00361
O30 -0.00360 0.00327 0.00166
O31 0.00087 0.00126 0.00306
O32 0.00031 -0.00186 -0.00043
O33 0.00289 0.00922 0.00223
O34 -0.00097 0.00084 -0.00526
O35 0.00342 -0.00042 0.00078
O36 -0.00190 0.00321 0.00021
Se1 -0.00235 0.00431 0.00010
Se2 -0.01967 0.01803 0.00083
Se3 0.00562 -0.00841 -0.00763
Se4 -0.00518 0.02472 0.01539
Se5 -0.00196 0.00004 -0.00253
Se6 -0.00067 0.00220 -0.00227
Se7 -0.00016 0.00772 0.00264
Se8 0.01030 -0.01458 0.00070
Se9 -0.00531 0.00493 -0.00906
Se10 0.00225 -0.00538 -0.01030
Se11 0.01063 0.00579 0.00578
Se12 0.00047 0.00036 -0.00108
Sr1 0.00257 0.00922 -0.00429
Sr2 -0.00059 -0.00146 -0.00303
Sr3 0.00247 0.00927 -0.00386
Sr4 0.00000 0.00418 0.00003
Ba1 0.00379 0.00711 0.00843
Ba2 0.00688 -0.08537 0.00766
Ba3 0.00256 -0.00209 0.00280
Ba4 -0.00192 -0.00156 0.00207
Ba5 -0.00091 -0.00446 0.00132
Ba6 -0.00270 -0.00123 0.00312
Pb1 -0.00789 0.00740 -0.00551
Pb2 -0.00112 -0.00100 -0.00352

Ba2 moved by 0.00213 -0.01485 -0.00002
O1 -0.00925 0.00591 0.00238
O2 0.00431 -0.00745 -0.00345
O3 -0.00192 0.01502 -0.00526
O4 0.00118 0.00421 -0.00035
O5 0.00246 -0.00575 -0.00199
O6 -0.00945 -0.01153 -0.00079
O7 -0.00041 0.00222 0.00078
O8 0.00025 -0.00250 0.00789
O9 -0.00340 0.00613 0.00886
O10 -0.00131 -0.01067 0.00257
O11 0.00114 0.00332 -0.00044
O12 0.00121 0.00134 0.00107
O13 0.00538 -0.00748 0.00164
O14 -0.00104 0.00191 0.00162
O15 -0.00022 0.00184 -0.00306
O16 -0.00043 -0.00329 -0.00056
O17 0.00059 -0.00055 -0.00146
O18 -0.00066 0.00154 0.00072
O19 -0.00064 0.00223 -0.00195
O20 0.00196 -0.00243 -0.00267
O21 0.00022 -0.00055 0.00161
O22 0.00012 0.00052 0.00102
O23 0.00164 -0.00120 -0.00169
O24 -0.00008 0.00106 0.00096
O25 -0.00187 0.00103 0.00079
O26 0.00285 -0.00103 0.00092
O27 0.00070 0.00161 -0.00332
O28 -0.00025 -0.00145 0.00162
O29 0.00142 0.00227 0.00220
O30 0.00368 -0.00298 -0.00184
O31 -0.00138 -0.00149 -0.00501
O32 0.00056 0.00120 0.00029
O33 -0.00338 -0.01038 -0.00174
O34 -0.00082 0.00057 0.00545
O35 -0.00130 -0.00019 -0.00272
O36 0.00257 -0.00596 0.00153
Se1 0.00082 -0.00368 -0.00019
Se2 0.02040 -0.02401 -0.00248
Se3 -0.00375 0.00824 0.00340
Se4 0.00798 -0.02494 -0.01877
Se5 -0.00126 0.00025 0.00182
Se6 -0.00078 -0.00239 -0.00073
Se7 0.00154 0.00195 -0.00113
Se8 -0.00945 0.01227 0.00025
Se9 0.00513 -0.00125 0.01103
Se10 -0.00446 0.00454 0.01030
Se11 -0.00834 -0.00680 -0.00362
Se12 0.00046 -0.00059 -0.00167
Sr1 -0.00281 -0.00981 0.00425
Sr2 0.00002 0.00149 0.00375
Sr3 -0.00211 -0.01004 0.00458
Sr4 0.00061 -0.00462 0.00160
Ba1 -0.00266 -0.00487 -0.00812
Ba2 -0.00772 0.08385 -0.00770
Ba3 -0.00086 0.00404 -0.00352
Ba4 0.00081 0.00000 -0.00342
Ba5 0.00182 0.00546 -0.00020
Ba6 0.00120 0.00070 -0.00446
Pb1 0.00894 -0.00550 0.00621
Pb2 0.00006 -0.00136 0.00322

Ba2 moved by -0.00062 -0.00454 0.01428
O1 -0.00066 -0.00061 0.00391
O2 -0.00604 0.00082 0.00785
O3 -0.00132 0.00452 -0.00040
O4 -0.00054 -0.00083 0.00190
O5 0.00021 0.00013 0.00722
O6 -0.00313 -0.00385 0.00603
O7 0.00023 0.00223 0.00323
O8 0.00015 -0.00092 0.01234
O9 -0.00131 0.00244 0.00672
O10 0.00334 -0.00365 0.00451
O11 0.00154 0.00071 0.00082
O12 -0.00052 -0.00275 0.00275
O13 0.00457 -0.00448 0.00828
O14 -0.00013 -0.00031 -0.00110
O15 0.00110 0.00317 -0.00284
O16 -0.00297 0.00464 -0.00466
O17 0.00079 -0.00321 -0.00794
O18 -0.00075 -0.00005 -0.00082
O19 -0.00066 0.00039 -0.00126
O20 0.00321 -0.00174 -0.00960
O21 -0.00042 -0.00066 -0.00129
O22 0.00001 0.00048 -0.00162
O23 0.00150 0.00054 -0.00358
O24 0.00063 0.00137 -0.00177
O25 -0.00162 0.00123 -0.00093
O26 -0.00106 -0.00091 0.00208
O27 0.00193 0.00663 -0.00714
O28 -0.00015 -0.00091 -0.00018
O29 -0.00016 0.00040 0.00139
O30 0.00734 -0.00129 -0.00336
O31 -0.00200 0.00027 -0.00963
O32 0.00057 -0.00060 -0.00236
O33 -0.00550 -0.00924 0.00112
O34 -0.00205 -0.01009 0.00553
O35 -0.00516 0.00263 -0.00402
O36 0.00492 0.00222 0.00671
Se1 0.00024 0.00054 -0.00344
Se2 0.00556 -0.00648 -0.00579
Se3 0.02063 -0.00433 0.00797
Se4 0.00229 0.00959 -0.01655
Se5 -0.00156 -0.00205 0.00348
Se6 -0.00049 -0.00115 0.00170
Se7 0.00034 0.00462 0.00498
Se8 -0.01944 0.00222 0.01000
Se9 0.00762 -0.01283 0.01862
Se10 -0.01170 -0.00287 0.02318
Se11 0.00224 0.00253 -0.00277
Se12 0.00033 -0.00086 0.00216
Sr1 -0.00123 -0.00761 -0.00002
Sr2 -0.00073 -0.00274 0.01544
Sr3 -0.00017 -0.00831 0.00058
Sr4 0.00101 -0.00212 0.00140
Ba1 -0.00011 0.00724 -0.00032
Ba2 -0.00132 0.03237 -0.08653
Ba3 0.00239 0.00516 0.00701
Ba4 -0.00068 0.00323 0.00123
Ba5 -0.00176 0.00245 -0.00864
Ba6 -0.00220 0.00246 0.00064
Pb1 0.00282 -0.00510 -0.00247
Pb2 0.00004 -0.00470 0.01029

Ba2 moved by 0.00062 0.00454 -0.01428
O1 -0.00209 0.00030 -0.00248
O2 0.00624 -0.00163 -0.00989
O3 -0.00008 0.00201 -0.00170
O4 0.00025 0.00207 -0.00246
O5 -0.00095 0.00238 -0.00525
O6 0.00315 0.00109 -0.00495
O7 -0.00053 -0.00106 -0.00234
O8 -0.00051 0.00180 -0.01056
O9 0.00004 -0.00086 -0.00217
O10 -0.00297 0.00507 -0.00561
O11 0.00241 -0.00265 -0.00196
O12 0.00077 0.00178 -0.00173
O13 -0.00625 0.00635 -0.00895
O14 -0.00064 0.00132 0.00130
O15 -0.00088 -0.00273 0.00112
O16 0.00300 -0.00703 0.00726
O17 0.00047 0.00110 0.00056
O18 0.00032 0.00013 0.00170
O19 -0.00025 0.00000 0.00208
O20 -0.00214 0.00172 0.00883
O21 0.00061 0.00048 0.00446
O22 -0.00051 -0.00006 0.00171
O23 0.00254 -0.00264 0.00303
O24 -0.00066 -0.00089 0.00249
O25 -0.00162 0.00060 0.00293
O26 0.00032 0.00080 -0.00191
O27 -0.00083 -0.00607 0.00682
O28 -0.00054 -0.00697 0.00490
O29 0.00022 0.00031 -0.00276
O30 -0.00718 0.00155 0.00319
O31 0.00147 -0.00049 0.00768
O32 0.00030 -0.00004 0.00227
O33 0.00455 0.00763 -0.00029
O34 0.00022 0.01139 -0.00519
O35 0.00723 -0.00320 0.00209
O36 -0.00376 -0.00507 -0.00444
Se1 -0.00176 0.00007 0.00334
Se2 -0.00515 0.00093 0.00421
Se3 -0.01920 0.00418 -0.01227
Se4 0.00067 -0.01032 0.01267
Se5 -0.00169 0.00242 -0.00413
Se6 -0.00098 0.00096 -0.00468
Se7 0.00106 0.00503 -0.00351
Se8 0.02065 -0.00450 -0.00913
Se9 -0.00767 0.01625 -0.01651
Se10 0.00926 0.00196 -0.02290
Se11 -0.00014 -0.00361 0.00482
Se12 0.00060 0.00058 -0.00494
Sr1 0.00105 0.00699 -0.00015
Sr2 0.00018 0.00279 -0.01492
Sr3 0.00047 0.00758 0.00027
Sr4 -0.00043 0.00164 0.00017
Ba1 0.00130 -0.00499 0.00080
Ba2 0.00056 -0.03342 0.08692
Ba3 -0.00068 -0.00310 -0.00767
Ba4 -0.00045 -0.00485 -0.00255
Ba5 0.00263 -0.00148 0.00969
Ba6 0.00072 -0.00295 -0.00203
Pb1 -0.00163 0.00698 0.00330
Pb2 -0.00111 0.00235 -0.01059

Ba3 moved by 0.01500 0.00002 0.00001
O1 -0.00541 0.00214 -0.00074
O2 -0.00019 -0.00008 -0.00057
O3 0.00016 0.00434 -0.00129
O4 -0.00034 -0.00223 0.00324
O5 -0.00085 0.00126 0.00113
O6 0.00067 -0.00140 0.00075
O7 -0.00097 -0.00006 -0.00014
O8 -0.00026 0.00093 -0.00425
O9 0.00049 0.00103 0.00229
O10 0.00066 0.00116 -0.00047
O11 0.00030 -0.00087 -0.00122
O12 -0.00056 -0.00133 0.00009
O13 0.00096 0.00056 0.00071
O14 0.00342 0.00170 0.00020
O15 -0.00069 0.00594 -0.00746
O16 -0.00177 -0.00258 0.00132
O17 0.00135 0.00016 -0.00250
O18 0.00448 0.00008 0.00081
O19 -0.00295 0.00100 0.00869
O20 0.00121 0.00033 -0.00069
O21 0.01092 -0.00391 -0.00388
O22 -0.00302 -0.00242 -0.00018
O23 0.00369 -0.00062 -0.00077
O24 -0.00581 -0.00339 0.00518
O25 -0.00238 0.00215 0.00105
O26 -0.00482 0.00070 0.00220
O27 -0.00195 -0.00403 0.00051
O28 0.00075 -0.00118 0.00163
O29 0.00900 0.00605 0.00007
O30 -0.00689 -0.00021 -0.00035
O31 0.00467 -0.00116 -0.00081
O32 -0.00103 -0.00093 0.00053
O33 -0.00225 -0.00332 -0.00342
O34 0.00695 0.00566 0.00031
O35 0.00003 0.00069 -0.00075
O36 0.00569 0.00127 0.00123
Se1 0.00065 0.00132 0.00114
Se2 -0.00014 -0.00311 -0.00080
Se3 0.00119 -0.00002 -0.00245
Se4 0.00247 -0.01285 0.00892
Se5 0.01568 0.01032 -0.01783
Se6 0.01030 0.00068 0.02504
Se7 0.00207 -0.00383 0.00041
Se8 -0.00085 -0.00216 0.00071
Se9 -0.00211 -0.00490 0.00006
Se10 0.01183 0.01093 0.00464
Se11 0.00464 -0.00055 -0.01354
Se12 0.00245 0.00172 -0.00244
Sr1 0.00045 -0.00011 0.00058
Sr2 -0.00252 0.00261 -0.00020
Sr3 -0.00614 -0.00157 -0.00086
Sr4 -0.00196 0.00187 0.00089
Ba1 0.00350 -0.00064 -0.00173
Ba2 -0.00332 0.00056 0.00204
Ba3 -0.08282 -0.00354 -0.00669
Ba4 -0.00335 0.00195 -0.00049
Ba5 0.00335 -0.00042 0.00034
Ba6 0.01881 0.00088 -0.00151
Pb1 0.00703 0.00175 0.00089
Pb2 0.00551 -0.00834 0.00044

Ba3 moved by -0.01500 -0.00002 -0.00001
O1 0.00268 -0.00246 0.00217
O2 0.00062 -0.00045 -0.00062
O3 -0.00158 0.00222 -0.00084
O4 0.00003 0.00344 -0.00380
O5 0.00029 0.00128 0.00097
O6 -0.00071 -0.00125 0.00032
O7 0.00067 0.00123 0.00101
O8 -0.00007 -0.00020 0.00600
O9 -0.00177 0.00056 0.00230
O10 -0.00043 0.00020 -0.00050
O11 0.00366 -0.00108 0.00008
O12 0.00082 0.00036 0.00093
O13 -0.00304 0.00074 -0.00061
O14 -0.00425 -0.00069 0.00000
O15 0.00094 -0.00548 0.00571
O16 0.00174 0.00015 0.00131
O17 -0.00012 -0.00229 -0.00485
O18 -0.00474 0.00001 0.00020
O19 0.00203 -0.00058 -0.00787
O20 -0.00010 -0.00035 -0.00006
O21 -0.00935 0.00352 0.00742
O22 0.00252 0.00278 0.00027
O23 0.00012 -0.00154 0.00038
O24 0.00533 0.00402 -0.00431
O25 -0.00084 -0.00032 0.00095
O26 0.00406 -0.00081 -0.00202
O27 0.00300 0.00456 -0.00085
O28 -0.00148 -0.00673 0.00307
O29 -0.00865 -0.00506 -0.00187
O30 0.00692 0.00052 0.00018
O31 -0.00516 0.00091 -0.00115
O32 0.00190 0.00026 -0.00063
O33 0.00196 0.00233 0.00366
O34 -0.00907 -0.00444 -0.00069
O35 0.00214 -0.00128 -0.00118
O36 -0.00506 -0.00412 0.00027
Se1 -0.00219 -0.00070 -0.00122
Se2 0.00066 -0.00253 -0.00078
Se3 0.00055 -0.00008 -0.00193
Se4 0.00047 0.01224 -0.01272
Se5 -0.01909 -0.01022 0.01746
Se6 -0.01173 -0.00076 -0.02754
Se7 -0.00050 0.01348 0.00106
Se8 0.00176 -0.00005 0.00013
Se9 0.00182 0.00854 0.00195
Se10 -0.01421 -0.01200 -0.00464
Se11 -0.00249 -0.00041 0.01563
Se12 -0.00153 -0.00195 -0.00036
Sr1 -0.00062 -0.00045 -0.00070
Sr2 0.00199 -0.00255 0.00084
Sr3 0.00645 0.00078 0.00164
Sr4 0.00250 -0.00233 0.00072
Ba1 -0.00231 0.00292 0.00218
Ba2 0.00256 -0.00205 -0.00178
Ba3 0.08391 0.00564 0.00565
Ba4 0.00219 -0.00359 -0.00090
Ba5 -0.00251 0.00134 0.00080
Ba6 -0.02023 -0.00129 0.00005
Pb1 -0.00586 0.00016 -0.00011
Pb2 -0.00660 0.00589 -0.00077

Ba3 moved by -0.00213 0.01485 0.00002
O1 0.00102 -0.00024 0.00248
O2 0.00067 -0.00177 -0.00087
O3 -0.00080 0.00078 -0.00032
O4 -0.00033 -0.00074 0.00288
O5 -0.00041 0.00173 0.00104
O6 0.00065 -0.00274 -0.00100
O7 -0.00028 -0.00094 0.00009
O8 0.00096 0.00176 0.00491
O9 -0.00059 0.00029 0.00006
O10 0.00018 -0.00013 -0.00107
O11 0.00222 -0.00110 -0.00036
O12 -0.00024 -0.00080 -0.00046
O13 -0.00067 0.00081 0.00147
O14 0.00903 0.01103 0.00147
O15 0.00053 0.00229 0.00104
O16 0.00031 -0.00285 0.00353
O17 0.00341 -0.00645 -0.01027
O18 -0.00432 0.00722 0.00326
O19 -0.00187 0.00262 0.00272
O20 0.00072 -0.00205 0.00200
O21 -0.00266 0.00693 0.00463
O22 -0.00133 -0.00162 -0.00051
O23 -0.00441 0.00711 -0.00188
O24 0.00144 0.01159 -0.00270
O25 -0.00079 -0.00339 0.00086
O26 -0.00402 0.00307 0.00182
O27 -0.00081 -0.00335 -0.00010
O28 0.00085 -0.01569 0.00662
O29 0.00321 0.01021 0.00118
O30 -0.00320 0.00110 -0.00093
O31 -0.00062 0.00263 -0.00796
O32 0.00070 -0.00196 -0.00040
O33 -0.00154 -0.00243 -0.00281
O34 -0.00314 0.00517 -0.00069
O35 0.00894 -0.00635 -0.00265
O36 0.00022 -0.00135 -0.00457
Se1 -0.00076 0.00076 0.00024
Se2 -0.00061 0.00007 0.00108
Se3 0.00092 0.00225 -0.00296
Se4 -0.00378 0.00269 -0.01193
Se5 0.00829 -0.01321 -0.00016
Se6 0.00387 -0.00837 -0.00710
Se7 -0.01947 0.02611 0.00233
Se8 0.00011 -0.00119 -0.00173
Se9 -0.00660 0.02640 0.01786
Se10 0.00832 0.00590 0.00473
Se11 0.00444 -0.00547 -0.00918
Se12 -0.00111 0.00386 -0.00124
Sr1 -0.00042 0.00412 -0.00086
Sr2 0.00198 0.00967 -0.00387
Sr3 -0.00015 -0.00186 -0.00301
Sr4 0.00302 0.00931 -0.00352
Ba1 -0.00079 0.00032 0.00296
Ba2 0.00131 -0.00379 0.00329
Ba3 0.00825 -0.08387 0.00742
Ba4 0.00270 0.00520 0.00768
Ba5 -0.00150 -0.00049 0.00435
Ba6 -0.00213 -0.00525 0.00010
Pb1 -0.00001 0.00114 -0.00300
Pb2 -0.00890 0.00529 -0.00599

Ba3 moved by 0.00213 -0.01485 -0.00002
O1 -0.00373 -0.00003 -0.00105
O2 -0.00021 0.00124 -0.00033
O3 -0.00062 0.00578 -0.00179
O4 0.00001 0.00197 -0.00345
O5 -0.00015 0.00079 0.00106
O6 -0.00069 0.00010 0.00209
O7 -0.00003 0.00212 0.00081
O8 -0.00127 -0.00101 -0.00316
O9 -0.00069 0.00133 0.00455
O10 0.00004 0.00147 0.00010
O11 0.00172 -0.00083 -0.00077
O12 0.00050 -0.00015 0.00149
O13 -0.00140 0.00046 -0.00138
O14 -0.00984 -0.00839 -0.00117
O15 -0.00031 -0.00193 -0.00270
O16 -0.00035 0.00039 -0.00091
O17 -0.00213 0.00427 0.00281
O18 0.00400 -0.00712 -0.00224
O19 0.00095 -0.00221 -0.00183
O20 0.00036 0.00201 -0.00280
O21 0.00294 -0.00711 -0.00139
O22 0.00083 0.00206 0.00059
O23 0.00830 -0.00936 0.00151
O24 -0.00164 -0.01106 0.00352
O25 -0.00247 0.00520 0.00112
O26 0.00324 -0.00320 -0.00166
O27 0.00187 0.00380 -0.00022
O28 -0.00154 0.00775 -0.00190
O29 -0.00296 -0.00935 -0.00287
O30 0.00329 -0.00087 0.00074
O31 0.00035 -0.00406 0.00616
O32 0.00019 0.00133 0.00030
O33 0.00125 0.00140 0.00301
O34 0.00132 -0.00400 0.00063
O35 -0.00689 0.00582 0.00074
O36 0.00042 -0.00164 0.00606
Se1 -0.00077 -0.00018 -0.00035
Se2 0.00113 -0.00572 -0.00270
Se3 0.00080 -0.00234 -0.00141
Se4 0.00665 -0.00348 0.00815
Se5 -0.01144 0.01365 -0.00062
Se6 -0.00548 0.00826 0.00395
Se7 0.02064 -0.01611 -0.00079
Se8 0.00081 -0.00098 0.00261
Se9 0.00650 -0.02330 -0.01629
Se10 -0.01066 -0.00672 -0.00469
Se11 -0.00227 0.00449 0.01138
Se12 0.00205 -0.00414 -0.00153
Sr1 0.00021 -0.00469 0.00070
Sr2 -0.00260 -0.00965 0.00461
Sr3 0.00046 0.00108 0.00376
Sr4 -0.00238 -0.00973 0.00503
Ba1 0.00195 0.00187 -0.00253
Ba2 -0.00212 0.00234 -0.00304
Ba3 -0.00651 0.08586 -0.00785
Ba4 -0.00377 -0.00679 -0.00891
Ba5 0.00239 0.00145 -0.00323
Ba6 0.00061 0.00467 -0.00143
Pb1 0.00117 0.00079 0.00375
Pb2 0.00796 -0.00762 0.00574

Ba3 moved by -0.00062 -0.00454 0.01428
O1 -0.00753 0.00275 -0.00236
O2 -0.00032 -0.00035 -0.00185
O3 -0.00052 0.00628 -0.00361
O4 0.00122 0.00693 -0.00727
O5 -0.00079 0.00070 -0.00181
O6 0.00025 -0.00213 -0.00067
O7 -0.00002 0.00030 -0.00189
O8 -0.00186 0.00075 -0.00775
O9 -0.00049 -0.00135 -0.00196
O10 0.00076 0.00182 -0.00261
O11 0.00198 -0.00066 -0.00250
O12 0.00039 -0.00023 -0.00115
O13 -0.00158 0.00226 -0.00325
O14 -0.00352 -0.00199 0.00557
O15 -0.00290 0.00604 -0.00678
O16 0.00098 0.00173 -0.00065
O17 -0.00006 0.00063 0.00077
O18 -0.00626 0.00137 0.00964
O19 0.00222 -0.00153 -0.00878
O20 0.00034 0.00018 -0.00203
O21 0.00079 -0.00120 0.00790
O22 -0.00089 -0.00206 0.00229
O23 0.00718 -0.00678 0.00879
O24 0.00309 -0.00416 0.00548
O25 -0.00205 0.00258 0.00239
O26 0.00681 -0.00148 -0.00319
O27 0.00013 -0.00121 0.00201
O28 -0.00097 -0.00271 0.00300
O29 -0.00459 -0.00773 -0.00038
O30 -0.00068 -0.00072 0.00189
O31 0.00009 -0.00150 0.01047
O32 0.00081 0.00132 0.00272
O33 -0.00034 -0.00047 0.00215
O34 0.00317 0.00427 0.00527
O35 0.00180 -0.00076 0.00221
O36 -0.00082 -0.01215 0.00608
Se1 -0.00090 -0.00039 0.00350
Se2 -0.00010 -0.00303 0.00344
Se3 0.00111 -0.00110 0.00099
Se4 0.00901 -0.01479 0.01558
Se5 -0.02179 0.00359 0.00921
Se6 0.01932 -0.00432 0.00855
Se7 0.00610 0.00105 -0.00425
Se8 0.00055 -0.00336 0.00422
Se9 0.00066 0.01178 -0.01358
Se10 0.00012 0.00269 -0.00371
Se11 -0.00928 -0.00283 0.02398
Se12 0.00146 0.00011 -0.00477
Sr1 0.00063 -0.00214 0.00057
Sr2 -0.00060 -0.00797 0.00047
Sr3 -0.00030 -0.00316 0.01562
Sr4 -0.00085 -0.00749 0.00089
Ba1 0.00047 0.00518 0.00209
Ba2 0.00114 0.00334 0.00743
Ba3 -0.00016 0.03370 -0.08699
Ba4 -0.00128 0.00530 -0.00128
Ba5 -0.00103 0.00316 0.00192
Ba6 -0.00293 0.00168 -0.00980
Pb1 0.00114 -0.00255 0.01082
Pb2 0.00169 -0.00721 -0.00307

Ba3 moved by 0.00062 0.00454 -0.01428
O1 0.00487 -0.00307 0.00379
O2 0.00075 -0.00017 0.00067
O3 -0.00090 0.00025 0.00148
O4 -0.00157 -0.00575 0.00671
O5 0.00023 0.00185 0.00393
O6 -0.00027 -0.00051 0.00173
O7 -0.00028 0.00086 0.00274
O8 0.00156 0.00000 0.00951
O9 -0.00079 0.00293 0.00654
O10 -0.00054 -0.00045 0.00165
O11 0.00197 -0.00130 0.00136
O12 -0.00013 -0.00075 0.00218
O13 -0.00053 -0.00093 0.00336
O14 0.00271 0.00311 -0.00538
O15 0.00307 -0.00564 0.00511
O16 -0.00100 -0.00418 0.00330
O17 0.00131 -0.00274 -0.00811
O18 0.00607 -0.00102 -0.00791
O19 -0.00312 0.00193 0.00965
O20 0.00075 -0.00020 0.00131
O21 -0.00042 0.00106 -0.00458
O22 0.00040 0.00247 -0.00219
O23 -0.00357 0.00414 -0.00856
O24 -0.00327 0.00460 -0.00461
O25 -0.00118 -0.00077 -0.00039
O26 -0.00767 0.00137 0.00334
O27 0.00091 0.00169 -0.00233
O28 0.00027 -0.00518 0.00169
O29 0.00530 0.00902 -0.00166
O30 0.00072 0.00098 -0.00209
O31 -0.00056 0.00114 -0.01244
O32 0.00006 -0.00197 -0.00284
O33 0.00004 -0.00056 -0.00199
O34 -0.00548 -0.00301 -0.00585
O35 0.00035 0.00018 -0.00416
O36 0.00149 0.00926 -0.00474
Se1 -0.00063 0.00103 -0.00359
Se2 0.00061 -0.00259 -0.00502
Se3 0.00063 0.00101 -0.00539
Se4 -0.00627 0.01425 -0.01951
Se5 0.01828 -0.00317 -0.00992
Se6 -0.02049 0.00419 -0.01162
Se7 -0.00460 0.00852 0.00573
Se8 0.00040 0.00112 -0.00340
Se9 -0.00093 -0.00816 0.01565
Se10 -0.00227 -0.00344 0.00386
Se11 0.01168 0.00193 -0.02205
Se12 -0.00054 -0.00037 0.00200
Sr1 -0.00081 0.00161 -0.00067
Sr2 0.00004 0.00796 0.00015
Sr3 0.00059 0.00236 -0.01467
Sr4 0.00142 0.00710 0.00074
Ba1 0.00071 -0.00291 -0.00169
Ba2 -0.00195 -0.00490 -0.00725
Ba3 0.00182 -0.03214 0.08612
Ba4 0.00014 -0.00690 -0.00013
Ba5 0.00190 -0.00224 -0.00075
Ba6 0.00145 -0.00223 0.00853
Pb1 0.00003 0.00447 -0.01007
Pb2 -0.00278 0.00489 0.00269

Ba4 moved by 0.01500 0.00002 0.00001
O1 -0.00309 -0.00037 -0.00026
O2 -0.00693 -0.00026 -0.00082
O3 -0.00071 0.00060 0.00220
O4 0.00071 0.00172 -0.00053
O5 -0.00247 -0.00144 -0.00242
O6 -0.00399 -0.00041 0.00222
O7 0.00053 0.00099 -0.00435
O8 -0.00115 -0.00024 0.00013
O9 0.00725 0.00535 0.00389
O10 0.00548 0.00342 -0.00020
O11 -0.00223 0.00154 -0.00139
O12 0.00825 0.00426 0.00147
O13 -0.00240 0.00182 0.00029
O14 0.00419 0.00006 -0.00014
O15 0.00132 0.00308 -0.00179
O16 -0.00252 -0.00535 0.00214
O17 0.00731 -0.00608 -0.01010
O18 0.00341 0.00077 0.00048
O19 -0.00180 -0.00045 0.00104
O20 0.00657 -0.00130 -0.00040
O21 0.00095 0.00073 0.00265
O22 -0.00475 -0.00412 0.00435
O23 0.00167 -0.00095 -0.00028
O24 -0.00271 -0.00271 0.00032
O25 0.00154 0.00007 -0.00007
O26 0.00024 -0.00011 0.00033
O27 -0.00087 -0.00099 0.00017
O28 -0.00130 0.00126 -0.00383
O29 0.00116 0.00057 -0.00070
O30 -0.00023 0.00040 -0.00022
O31 0.00087 0.00055 -0.00103
O32 -0.00165 0.00047 0.00698
O33 -0.00086 -0.00058 0.00027
O34 -0.00153 -0.00027 -0.00036
O35 0.00308 -0.00031 -0.00012
O36 0.00090 -0.00083 0.00090
Se1 0.00055 -0.01184 0.01046
Se2 0.00348 -0.00300 -0.01470
Se3 0.01401 0.01060 0.00215
Se4 0.00275 0.00086 -0.00058
Se5 -0.00040 0.00232 -0.00150
Se6 0.00031 -0.00905 -0.00163
Se7 0.01183 0.00634 0.02632
Se8 -0.00116 -0.00780 -0.00038
Se9 -0.00160 0.00055 0.00100
Se10 -0.00093 -0.00020 -0.00022
Se11 0.00078 -0.00087 0.00105
Se12 0.01661 0.01110 -0.01868
Sr1 0.00469 0.00004 0.00055
Sr2 0.00557 -0.00589 0.00080
Sr3 -0.00203 0.00157 0.00067
Sr4 -0.00607 -0.00143 -0.00019
Ba1 0.02012 0.00254 -0.00081
Ba2 0.00252 -0.00170 -0.00018
Ba3 -0.00191 0.00389 -0.00027
Ba4 -0.08045 -0.00203 -0.00550
Ba5 -0.00248 0.00194 0.00238
Ba6 0.00221 -0.00191 -0.00256
Pb1 0.00173 0.00073 0.00115
Pb2 -0.00437 0.00233 -0.00016

Ba4 moved by -0.01500 -0.00002 -0.00001
O1 0.00037 0.00006 0.00170
O2 0.00744 -0.00032 -0.00038
O3 -0.00071 0.00595 -0.00431
O4 -0.00101 -0.00051 -0.00001
O5 0.00191 0.00396 0.00450
O6 0.00392 -0.00222 -0.00117
O7 -0.00083 0.00017 0.00523
O8 0.00082 0.00097 0.00164
O9 -0.00881 -0.00402 0.00106
O10 -0.00529 -0.00194 -0.00065
O11 0.00620 -0.00349 0.00024
O12 -0.00759 -0.00531 0.00000
O13 0.00026 -0.00050 -0.00018
O14 -0.00511 0.00093 0.00021
O15 -0.00106 -0.00266 0.00011
O16 0.00250 0.00289 0.00050
O17 -0.00728 0.00420 0.00239
O18 -0.00376 -0.00067 0.00040
O19 0.00087 0.00087 -0.00019
O20 -0.00544 0.00130 -0.00036
O21 -0.00072 -0.00090 0.00049
O22 0.00475 0.00440 -0.00442
O23 0.00231 -0.00112 -0.00027
O24 0.00268 0.00326 0.00041
O25 -0.00460 0.00183 0.00192
O26 -0.00102 0.00001 -0.00016
O27 0.00194 0.00149 -0.00050
O28 0.00060 -0.00919 0.00861
O29 -0.00111 0.00012 -0.00073
O30 0.00033 -0.00013 0.00003
O31 -0.00137 -0.00076 -0.00093
O32 0.00253 -0.00113 -0.00706
O33 0.00057 -0.00042 -0.00005
O34 -0.00021 0.00141 0.00043
O35 -0.00097 -0.00026 -0.00182
O36 -0.00032 -0.00190 0.00072
Se1 -0.00210 0.01245 -0.01051
Se2 -0.00293 -0.00267 0.01312
Se3 -0.01213 -0.01047 -0.00644
Se4 0.00019 -0.00148 -0.00322
Se5 -0.00281 -0.00202 0.00084
Se6 -0.00197 0.00888 -0.00134
Se7 -0.01048 0.00323 -0.02530
Se8 0.00214 0.00546 0.00120
Se9 0.00138 0.00296 0.00098
Se10 -0.00132 -0.00062 0.00031
Se11 0.00141 -0.00013 0.00105
Se12 -0.01551 -0.01114 0.01559
Sr1 -0.00487 -0.00060 -0.00069
Sr2 -0.00612 0.00603 -0.00015
Sr3 0.00236 -0.00236 0.00011
Sr4 0.00663 0.00098 0.00180
Ba1 -0.01899 -0.00040 0.00134
Ba2 -0.00328 0.00023 0.00041
Ba3 0.00363 -0.00187 -0.00039
Ba4 0.07967 0.00027 0.00448
Ba5 0.00333 -0.00100 -0.00127
Ba6 -0.00369 0.00137 0.00119
Pb1 -0.00057 0.00119 -0.00039
Pb2 0.00325 -0.00470 -0.00012

Ba4 moved by -0.00213 0.01485 0.00002
O1 -0.00105 -0.00020 0.00108
O2 -0.00231 0.00073 -0.00149
O3 -0.00085 0.00201 0.00211
O4 -0.00023 -0.00174 0.00041
O5 -0.00153 -0.00111 -0.00187
O6 -0.00337 0.00180 0.00220
O7 0.00061 0.00204 0.00438
O8 0.00000 -0.00105 0.00069
O9 0.00170 0.01021 0.00489
O10 -0.00012 0.00100 -0.00517
O11 0.00460 -0.00210 0.00059
O12 -0.00187 0.00382 0.00024
O13 0.00694 -0.00571 -0.00219
O14 -0.00478 0.00757 0.00239
O15 0.00113 -0.01200 0.00343
O16 -0.00119 -0.00447 0.00164
O17 -0.00137 0.00718 -0.00014
O18 0.00949 0.01297 0.00203
O19 -0.00067 -0.00139 0.00063
O20 -0.00459 0.00559 -0.00619
O21 0.00315 -0.00646 -0.00558
O22 0.00138 0.01125 -0.00299
O23 0.00216 -0.00426 -0.00025
O24 -0.00129 -0.00150 -0.00023
O25 -0.00722 0.00748 -0.00098
O26 -0.00004 -0.00159 -0.00122
O27 0.00019 -0.00052 0.00096
O28 -0.00023 -0.00198 0.00406
O29 0.00005 -0.00013 -0.00293
O30 -0.00087 -0.00157 0.00053
O31 0.00050 -0.00194 0.00109
O32 -0.00069 0.00217 0.00143
O33 -0.00028 0.00015 0.00018
O34 -0.00126 0.00015 -0.00090
O35 0.00167 0.00007 0.00061
O36 0.00034 -0.00225 0.00024
Se1 -0.00618 0.00363 -0.00990
Se2 0.00343 -0.00779 -0.01092
Se3 0.00947 0.00592 0.00214
Se4 0.00147 0.00013 -0.00182
Se5 -0.00223 0.00383 -0.00041
Se6 -0.02135 0.02266 0.00075
Se7 0.00525 -0.00352 -0.00516
Se8 -0.00654 0.02423 0.01736
Se9 -0.00051 0.00189 -0.00098
Se10 -0.00052 0.00082 -0.00041
Se11 0.00033 0.00229 0.00299
Se12 0.00966 -0.01323 -0.00051
Sr1 -0.00047 -0.00042 -0.00254
Sr2 -0.00683 0.00472 -0.00373
Sr3 0.00274 0.00941 -0.00394
Sr4 0.00012 -0.00165 -0.00243
Ba1 -0.00068 -0.00390 0.00099
Ba2 -0.00258 -0.00165 0.00396
Ba3 0.00394 0.00697 0.00807
Ba4 0.00975 -0.09370 0.00603
Ba5 0.00228 -0.00258 0.00357
Ba6 -0.00210 -0.00083 0.00196
Pb1 -0.00004 0.00635 -0.00112
Pb2 0.00347 0.01216 -0.00765

Ba4 moved by 0.00213 -0.01485 -0.00002
O1 -0.00165 -0.00014 0.00033
O2 0.00275 -0.00124 0.00031
O3 -0.00057 0.00453 -0.00422
O4 -0.00008 0.00294 -0.00098
O5 0.00097 0.00367 0.00401
O6 0.00332 -0.00442 -0.00111
O7 -0.00093 -0.00089 -0.00350
O8 -0.00033 0.00177 0.00103
O9 -0.00317 -0.00878 -0.00004
O10 0.00028 0.00065 0.00435
O11 -0.00064 0.00010 -0.00173
O12 0.00222 -0.00482 0.00092
O13 -0.00897 0.00698 0.00227
O14 0.00392 -0.00660 -0.00233
O15 -0.00090 0.01247 -0.00513
O16 0.00118 0.00209 0.00097
O17 0.00253 -0.00928 -0.00731
O18 -0.00985 -0.01481 -0.00130
O19 -0.00025 0.00179 0.00022
O20 0.00537 -0.00427 0.00528
O21 -0.00298 0.00635 0.00883
O22 -0.00170 -0.01087 0.00299
O23 0.00188 0.00219 -0.00029
O24 0.00126 0.00196 0.00097
O25 0.00408 -0.00547 0.00279
O26 -0.00076 0.00148 0.00136
O27 0.00087 0.00107 -0.00129
O28 -0.00044 -0.00585 0.00062
O29 -0.00001 0.00079 0.00149
O30 0.00094 0.00183 -0.00069
O31 -0.00099 0.00174 -0.00300
O32 0.00155 -0.00282 -0.00157
O33 -0.00001 -0.00114 0.00005
O34 -0.00047 0.00097 0.00097
O35 0.00044 -0.00061 -0.00253
O36 0.00025 -0.00046 0.00139
Se1 0.00469 -0.00284 0.00980
Se2 -0.00289 0.00213 0.00923
Se3 -0.00766 -0.00603 -0.00649
Se4 0.00145 -0.00072 -0.00194
Se5 -0.00100 -0.00349 -0.00027
Se6 0.02012 -0.02322 -0.00380
Se7 -0.00372 0.01312 0.00680
Se8 0.00734 -0.02603 -0.01611
Se9 0.00028 0.00157 0.00292
Se10 -0.00169 -0.00167 0.00051
Se11 0.00186 -0.00328 -0.00086
Se12 -0.00880 0.01286 -0.00215
Sr1 0.00029 -0.00015 0.00243
Sr2 0.00617 -0.00469 0.00433
Sr3 -0.00251 -0.01024 0.00483
Sr4 0.00044 0.00118 0.00407
Ba1 0.00191 0.00622 -0.00058
Ba2 0.00177 0.00014 -0.00372
Ba3 -0.00231 -0.00499 -0.00889
Ba4 -0.01090 0.09225 -0.00759
Ba5 -0.00139 0.00348 -0.00245
Ba6 0.00065 0.00038 -0.00332
Pb1 0.00124 -0.00443 0.00193
Pb2 -0.00445 -0.01447 0.00721

Ba4 moved by -0.00062 -0.00454 0.01428
O1 -0.00138 -0.00010 -0.00169
O2 -0.00022 -0.00105 0.00164
O3 0.00060 0.00965 -0.00829
O4 0.00002 0.00361 -0.00285
O5 -0.00060 0.00166 0.00345
O6 0.00623 -0.00305 -0.00229
O7 -0.00102 0.00084 -0.00792
O8 -0.00027 0.00006 -0.00164
O9 -0.00490 -0.00709 0.00267
O10 -0.00127 -0.00973 0.00561
O11 -0.00402 0.00303 -0.00229
O12 0.00432 0.00311 0.00611
O13 -0.00079 0.00017 0.00270
O14 -0.00634 0.00083 0.00763
O15 -0.00071 0.00172 0.00014
O16 -0.00044 -0.00278 0.00366
O17 0.00054 -0.00304 0.00240
O18 -0.00349 -0.00332 0.00582
O19 0.00014 0.00187 0.00314
O20 0.00196 -0.00176 0.01110
O21 -0.00078 0.00258 0.00643
O22 0.00245 -0.00364 0.00530
O23 0.00209 -0.00032 0.00112
O24 -0.00053 -0.00218 0.00276
O25 0.00181 -0.00154 0.00955
O26 0.00003 -0.00091 -0.00124
O27 0.00113 0.00355 -0.00203
O28 -0.00250 0.00135 -0.00304
O29 0.00015 -0.00182 -0.00508
O30 -0.00011 0.00012 -0.00170
O31 -0.00063 0.00017 -0.00293
O32 0.00194 -0.00235 -0.00722
O33 -0.00062 -0.00140 -0.00323
O34 -0.00055 0.00087 -0.00167
O35 0.00060 0.00121 -0.00423
O36 0.00099 -0.00010 -0.00143
Se1 0.00702 -0.01385 0.01702
Se2 -0.00973 -0.00531 0.02207
Se3 0.00217 0.00290 -0.00643
Se4 0.00132 -0.00107 0.00190
Se5 -0.00138 0.00055 -0.00377
Se6 0.00484 -0.00428 -0.00726
Se7 0.02004 0.00132 0.01060
Se8 0.00153 0.00845 -0.01469
Se9 -0.00024 -0.00061 0.00514
Se10 -0.00094 -0.00156 0.00349
Se11 0.00073 -0.00070 0.00528
Se12 -0.01754 0.00226 0.00686
Sr1 0.00021 -0.00249 0.00776
Sr2 0.00175 -0.00503 -0.00257
Sr3 -0.00081 -0.00759 0.00039
Sr4 -0.00027 -0.00298 0.01563
Ba1 -0.00173 0.00318 -0.00928
Ba2 -0.00184 0.00200 0.00152
Ba3 0.00031 0.00693 -0.00094
Ba4 -0.00162 0.03383 -0.08405
Ba5 0.00197 0.00476 0.00804
Ba6 -0.00083 0.00373 0.00130
Pb1 0.00168 -0.00215 0.00120
Pb2 -0.00046 -0.01251 0.00036

Ba4 moved by 0.00062 0.00454 -0.01428
O1 -0.00133 -0.00020 0.00312
O2 0.00070 0.00052 -0.00282
O3 -0.00198 -0.00306 0.00618
O4 -0.00033 -0.00236 0.00231
O5 0.00005 0.00090 -0.00128
O6 -0.00621 0.00041 0.00338
O7 0.00069 0.00032 0.00879
O8 -0.00005 0.00068 0.00341
O9 0.00301 0.00811 0.00252
O10 0.00140 0.01127 -0.00629
O11 0.00792 -0.00497 0.00115
O12 -0.00350 -0.00419 -0.00446
O13 -0.00133 0.00115 -0.00258
O14 0.00536 -0.00008 -0.00827
O15 0.00096 -0.00132 -0.00181
O16 0.00042 0.00038 -0.00105
O17 0.00054 0.00089 -0.00993
O18 0.00312 0.00330 -0.00494
O19 -0.00105 -0.00146 -0.00227
O20 -0.00088 0.00188 -0.01184
O21 0.00098 -0.00278 -0.00330
O22 -0.00279 0.00411 -0.00535
O23 0.00192 -0.00175 -0.00167
O24 0.00049 0.00267 -0.00204
O25 -0.00465 0.00390 -0.00834
O26 -0.00084 0.00080 0.00141
O27 -0.00008 -0.00304 0.00168
O28 0.00187 -0.00923 0.00773
O29 -0.00011 0.00252 0.00366
O30 0.00021 0.00014 0.00150
O31 0.00014 -0.00038 0.00095
O32 -0.00109 0.00172 0.00710
O33 0.00033 0.00039 0.00345
O34 -0.00118 0.00028 0.00174
O35 0.00152 -0.00180 0.00228
O36 -0.00040 -0.00264 0.00304
Se1 -0.00837 0.01438 -0.01697
Se2 0.01005 -0.00042 -0.02349
Se3 -0.00052 -0.00308 0.00199
Se4 0.00160 0.00043 -0.00569
Se5 -0.00184 -0.00023 0.00309
Se6 -0.00643 0.00420 0.00428
Se7 -0.01893 0.00831 -0.00904
Se8 -0.00058 -0.01077 0.01545
Se9 -0.00001 0.00414 -0.00315
Se10 -0.00130 0.00074 -0.00338
Se11 0.00147 -0.00032 -0.00318
Se12 0.01875 -0.00261 -0.00960
Sr1 -0.00040 0.00193 -0.00787
Sr2 -0.00230 0.00507 0.00328
Sr3 0.00111 0.00674 0.00037
Sr4 0.00086 0.00253 -0.01417
Ba1 0.00292 -0.00090 0.00963
Ba2 0.00106 -0.00346 -0.00132
Ba3 0.00138 -0.00494 0.00030
Ba4 0.00048 -0.03511 0.08288
Ba5 -0.00108 -0.00375 -0.00686
Ba6 -0.00064 -0.00425 -0.00263
Pb1 -0.00051 0.00403 -0.00046
Pb2 -0.00061 0.01025 -0.00062

Ba5 moved by 0.01500 0.00002 0.00001
O1 -0.00181 -0.00001 0.00066
O2 -0.00374 0.00051 0.00111
O3 -0.00300 -0.00081 -0.00043
O4 0.00096 0.00347 -0.00105
O5 0.00850 0.00586 0.00182
O6 -0.00720 -0.00145 0.00036
O7 0.00568 -0.00022 0.00119
O8 -0.00128 -0.00024 0.00150
O9 -0.00273 -0.00205 -0.00125
O10 0.00801 0.00564 -0.00025
O11 0.00072 -0.00021 -0.00028
O12 0.00530 0.00216 0.00134
O13 -0.00503 0.00295 -0.00087
O14 -0.00076 0.00063 0.00010
O15 0.00096 0.00137 -0.00087
O16 -0.00001 -0.00450 0.00530
O17 -0.00007 -0.00110 -0.00350
O18 0.00042 -0.00003 0.00065
O19 -0.00112 -0.00024 -0.00027
O20 0.00157 0.00060 -0.00617
O21 0.00098 0.00023 0.00171
O22 0.00037 0.00081 0.00009
O23 0.00055 -0.00126 -0.00103
O24 -0.00058 -0.00048 -0.00004
O25 0.00042 0.00062 0.00162
O26 0.00315 0.00104 0.00015
O27 -0.00041 0.00563 -0.00653
O28 -0.00194 -0.00517 0.00275
O29 0.00064 0.00159 0.00048
O30 0.00544 0.00019 -0.00005
O31 -0.00156 0.00050 0.00651
O32 0.00112 0.00030 -0.00043
O33 0.00865 -0.00604 -0.00623
O34 -0.00361 -0.00241 -0.00009
O35 0.00333 -0.00016 0.00013
O36 -0.00532 -0.00546 0.00541
Se1 -0.00260 -0.00619 -0.00141
Se2 0.01299 0.00796 0.00354
Se3 0.00467 0.00054 -0.01647
Se4 0.00286 0.00185 -0.00309
Se5 -0.00068 0.00128 0.00087
Se6 -0.00111 -0.00043 -0.00161
Se7 0.00105 0.00499 0.00041
Se8 0.00171 -0.01322 0.01142
Se9 0.01661 0.01297 -0.01603
Se10 0.01036 0.00103 0.02654
Se11 0.00292 -0.00920 0.00066
Se12 -0.00123 -0.00115 -0.00110
Sr1 0.00597 -0.00645 0.00052
Sr2 0.00421 0.00032 0.00105
Sr3 0.00060 -0.00039 0.00104
Sr4 -0.00207 0.00190 0.00037
Ba1 0.00353 0.00015 -0.00007
Ba2 0.01916 0.00073 -0.00095
Ba3 0.00378 -0.00053 -0.00223
Ba4 -0.00346 0.00063 0.00129
Ba5 -0.08186 -0.00154 -0.00666
Ba6 -0.00353 0.00243 -0.00054
Pb1 -0.00165 0.00315 0.00076
Pb2 -0.00887 -0.00314 -0.00188

Ba5 moved by -0.01500 -0.00002 -0.00001
O1 -0.00087 -0.00031 0.00077
O2 0.00420 -0.00105 -0.00228
O3 0.00157 0.00738 -0.00171
O4 -0.00131 -0.00225 0.00049
O5 -0.00875 -0.00305 -0.00009
O6 0.00709 -0.00115 0.00073
O7 -0.00600 0.00135 -0.00034
O8 0.00096 0.00095 0.00026
O9 0.00145 0.00366 0.00586
O10 -0.00817 -0.00420 -0.00115
O11 0.00329 -0.00176 -0.00086
O12 -0.00499 -0.00323 -0.00042
O13 0.00292 -0.00165 0.00099
O14 0.00000 0.00036 0.00009
O15 -0.00074 -0.00094 -0.00083
O16 -0.00002 0.00206 -0.00269
O17 0.00134 -0.00103 -0.00389
O18 -0.00086 0.00011 0.00023
O19 0.00021 0.00064 0.00111
O20 -0.00047 -0.00063 0.00541
O21 -0.00080 -0.00040 0.00146
O22 -0.00087 -0.00040 0.00001
O23 0.00346 -0.00082 0.00047
O24 0.00056 0.00098 0.00077
O25 -0.00366 0.00120 0.00038
O26 -0.00402 -0.00113 0.00000
O27 0.00148 -0.00510 0.00613
O28 0.00126 -0.00273 0.00196
O29 -0.00063 -0.00090 -0.00188
O30 -0.00517 0.00008 0.00001
O31 0.00106 -0.00068 -0.00850
O32 -0.00024 -0.00094 0.00033
O33 -0.00762 0.00478 0.00677
O34 0.00187 0.00350 0.00015
O35 -0.00141 -0.00049 -0.00192
O36 0.00543 0.00286 -0.00363
Se1 0.00101 0.00694 0.00137
Se2 -0.01261 -0.01383 -0.00523
Se3 -0.00297 -0.00060 0.01205
Se4 0.00005 -0.00243 -0.00072
Se5 -0.00256 -0.00094 -0.00154
Se6 -0.00035 0.00025 -0.00137
Se7 0.00035 0.00467 0.00108
Se8 -0.00077 0.01102 -0.01061
Se9 -0.01702 -0.00969 0.01830
Se10 -0.01254 -0.00176 -0.02596
Se11 -0.00055 0.00820 0.00143
Se12 0.00214 0.00088 -0.00168
Sr1 -0.00615 0.00579 -0.00063
Sr2 -0.00477 -0.00028 -0.00038
Sr3 -0.00029 -0.00040 -0.00023
Sr4 0.00268 -0.00234 0.00120
Ba1 -0.00237 0.00209 0.00049
Ba2 -0.01989 -0.00211 0.00107
Ba3 -0.00208 0.00255 0.00155
Ba4 0.00235 -0.00224 -0.00260
Ba5 0.08219 0.00259 0.00752
Ba6 0.00203 -0.00297 -0.00085
Pb1 0.00278 -0.00124 0.00003
Pb2 0.00782 0.00080 0.00153

Ba5 moved by -0.00213 0.01485 0.00002
O1 -0.00095 -0.00312 0.00075
O2 -0.00272 0.00260 0.00088
O3 -0.00224 -0.00034 -0.00063
O4 0.00086 -0.01096 0.00354
O5 0.00309 0.00910 0.00229
O6 -0.00286 -0.00053 -0.00024
O7 -0.00274 0.00340 -0.00830
O8 0.00004 -0.00086 0.00078
O9 -0.00202 -0.00121 -0.00058
O10 -0.00224 0.00514 -0.00109
O11 0.01152 -0.00923 -0.00312
O12 0.00059 -0.00104 -0.00539
O13 0.00085 0.00051 0.00125
O14 -0.00019 -0.00073 -0.00021
O15 0.00016 -0.00201 0.00001
O16 0.00010 -0.00253 0.00439
O17 0.00057 -0.00065 -0.00394
O18 0.00036 -0.00138 -0.00108
O19 -0.00134 -0.00164 0.00148
O20 0.00097 0.00130 0.00380
O21 0.00004 -0.00032 -0.00074
O22 -0.00022 -0.00047 -0.00065
O23 0.00217 -0.00098 0.00010
O24 -0.00033 -0.00010 -0.00039
O25 -0.00138 0.00116 0.00223
O26 0.00703 0.01062 0.00277
O27 0.00075 0.00208 0.00174
O28 -0.00043 -0.00514 0.00351
O29 0.00271 -0.00477 -0.00698
O30 -0.00379 0.00717 0.00293
O31 -0.00124 0.00228 0.00065
O32 0.00092 -0.00234 0.00186
O33 -0.00217 0.00771 0.00377
O34 -0.00208 -0.00094 -0.00064
O35 -0.00475 0.00755 -0.00119
O36 0.00162 0.00961 -0.00203
Se1 -0.00926 0.02515 0.01791
Se2 0.00932 0.00359 0.00338
Se3 0.00395 -0.00420 -0.01121
Se4 0.00066 0.00323 -0.00192
Se5 -0.00169 0.00008 -0.00082
Se6 -0.00142 0.00266 0.00034
Se7 0.00065 0.00653 0.00045
Se8 -0.00442 0.00172 -0.00967
Se9 0.00915 -0.01085 0.00158
Se10 0.00276 -0.00867 -0.00623
Se11 -0.01826 0.02024 0.00284
Se12 0.00024 0.00002 -0.00308
Sr1 -0.00685 0.00469 -0.00437
Sr2 -0.00074 0.00000 -0.00198
Sr3 0.00015 0.00387 -0.00035
Sr4 0.00277 0.00946 -0.00354
Ba1 -0.00144 0.00043 0.00405
Ba2 -0.00212 -0.00579 0.00082
Ba3 -0.00046 0.00009 0.00235
Ba4 0.00130 -0.00381 0.00266
Ba5 0.01015 -0.08377 0.00748
Ba6 0.00236 0.00544 0.00774
Pb1 0.00353 0.01355 -0.00501
Pb2 -0.00102 -0.00263 -0.00494

Ba5 moved by 0.00213 -0.01485 -0.00002
O1 -0.00178 0.00279 0.00067
O2 0.00317 -0.00315 -0.00208
O3 0.00082 0.00684 -0.00148
O4 -0.00118 0.01215 -0.00409
O5 -0.00347 -0.00643 -0.00044
O6 0.00282 -0.00213 0.00131
O7 0.00271 -0.00351 0.00934
O8 -0.00037 0.00160 0.00099
O9 0.00074 0.00279 0.00515
O10 0.00238 -0.00376 0.00000
O11 -0.00763 0.00732 0.00201
O12 -0.00028 -0.00018 0.00632
O13 -0.00295 0.00084 -0.00114
O14 -0.00055 0.00173 0.00039
O15 0.00007 0.00246 -0.00168
O16 -0.00013 0.00011 -0.00178
O17 0.00069 -0.00150 -0.00346
O18 -0.00079 0.00147 0.00199
O19 0.00040 0.00205 -0.00057
O20 0.00014 -0.00131 -0.00456
O21 0.00015 0.00018 0.00393
O22 -0.00028 0.00086 0.00074
O23 0.00184 -0.00107 -0.00064
O24 0.00029 0.00062 0.00112
O25 -0.00184 0.00063 -0.00025
O26 -0.00794 -0.00906 -0.00247
O27 0.00030 -0.00165 -0.00205
O28 -0.00026 -0.00280 0.00121
O29 -0.00265 0.00540 0.00548
O30 0.00398 -0.00690 -0.00299
O31 0.00075 -0.00248 -0.00257
O32 -0.00006 0.00168 -0.00201
O33 0.00198 -0.00873 -0.00348
O34 0.00034 0.00212 0.00070
O35 0.00676 -0.00830 -0.00057
O36 -0.00121 -0.01230 0.00373
Se1 0.00786 -0.02493 -0.01842
Se2 -0.00889 -0.00923 -0.00503
Se3 -0.00225 0.00413 0.00692
Se4 0.00227 -0.00386 -0.00186
Se5 -0.00153 0.00021 0.00011
Se6 -0.00005 -0.00285 -0.00335
Se7 0.00073 0.00316 0.00104
Se8 0.00529 -0.00410 0.01051
Se9 -0.00931 0.01446 0.00029
Se10 -0.00514 0.00792 0.00619
Se11 0.02023 -0.02090 -0.00068
Se12 0.00068 -0.00024 0.00034
Sr1 0.00678 -0.00523 0.00431
Sr2 0.00018 0.00006 0.00263
Sr3 0.00012 -0.00467 0.00113
Sr4 -0.00226 -0.00994 0.00522
Ba1 0.00265 0.00184 -0.00364
Ba2 0.00129 0.00423 -0.00057
Ba3 0.00212 0.00184 -0.00304
Ba4 -0.00244 0.00224 -0.00399
Ba5 -0.00922 0.08477 -0.00613
Ba6 -0.00377 -0.00594 -0.00898
Pb1 -0.00229 -0.01162 0.00569
Pb2 -0.00003 0.00030 0.00456

Ba5 moved by -0.00062 -0.00454 0.01428
O1 -0.00104 0.00046 0.00247
O2 0.00582 -0.00161 -0.00343
O3 -0.00094 0.00198 0.00111
O4 -0.00077 0.00170 0.00047
O5 -0.00500 -0.00513 0.00160
O6 -0.00066 -0.00192 0.00261
O7 0.00058 -0.00060 0.01239
O8 0.00031 0.00165 0.00338
O9 -0.00086 0.00091 0.00432
O10 0.00427 0.00462 0.00432
O11 0.00151 -0.00023 0.00205
O12 -0.00086 -0.01110 0.00538
O13 -0.00620 0.00372 -0.00193
O14 -0.00089 0.00049 -0.00111
O15 0.00055 0.00245 -0.00359
O16 0.00059 0.00572 -0.00662
O17 0.00017 -0.00179 -0.00672
O18 0.00009 -0.00083 -0.00075
O19 -0.00005 -0.00013 -0.00264
O20 0.00121 0.00089 -0.01108
O21 0.00025 -0.00202 -0.00221
O22 0.00035 0.00147 -0.00214
O23 0.00219 -0.00105 -0.00244
O24 0.00021 0.00039 -0.00137
O25 -0.00241 0.00281 -0.00187
O26 -0.00277 -0.00257 0.00479
O27 -0.00150 0.00522 -0.00497
O28 0.00030 -0.00061 0.00061
O29 -0.00059 0.00185 0.00357
O30 -0.00352 0.00213 0.00840
O31 0.00071 -0.00199 -0.00813
O32 0.00023 0.00018 -0.00156
O33 -0.00007 -0.00251 0.00629
O34 -0.00142 -0.00203 0.00241
O35 0.00465 -0.00571 0.00458
O36 0.00323 -0.00541 0.00604
Se1 0.00112 0.00935 -0.01475
Se2 0.00140 -0.00002 -0.00464
Se3 -0.00931 -0.00362 0.02057
Se4 0.00167 0.00041 -0.00516
Se5 -0.00165 -0.00007 0.00362
Se6 -0.00128 0.00003 0.00249
Se7 0.00102 0.00357 0.00399
Se8 0.00753 -0.01482 0.01922
Se9 -0.01877 0.00377 0.00912
Se10 0.01821 -0.00356 0.00927
Se11 0.00603 -0.00391 -0.00377
Se12 0.00079 -0.00263 0.00241
Sr1 0.00202 -0.00555 -0.00305
Sr2 -0.00013 -0.00204 0.00763
Sr3 0.00072 -0.00234 0.00113
Sr4 -0.00012 -0.00774 0.00067
Ba1 -0.00082 0.00369 0.00169
Ba2 -0.00226 0.00129 -0.00897
Ba3 0.00076 0.00501 0.00145
Ba4 0.00083 0.00310 0.00665
Ba5 -0.00229 0.03185 -0.08208
Ba6 -0.00130 0.00582 -0.00132
Pb1 -0.00073 -0.00730 0.00099
Pb2 -0.00113 -0.00570 0.01860

Ba5 moved by 0.00062 0.00454 -0.01428
O1 -0.00167 -0.00079 -0.00105
O2 -0.00545 0.00108 0.00223
O3 -0.00050 0.00455 -0.00322
O4 0.00044 -0.00046 -0.00104
O5 0.00510 0.00823 -0.00012
O6 0.00058 -0.00072 -0.00155
O7 -0.00087 0.00161 -0.01155
O8 -0.00065 -0.00093 -0.00164
O9 -0.00043 0.00067 0.00022
O10 -0.00462 -0.00315 -0.00594
O11 0.00248 -0.00175 -0.00320
O12 0.00120 0.00999 -0.00461
O13 0.00417 -0.00242 0.00203
O14 0.00014 0.00051 0.00131
O15 -0.00033 -0.00204 0.00188
O16 -0.00067 -0.00820 0.00923
O17 0.00110 -0.00033 -0.00065
O18 -0.00051 0.00091 0.00162
O19 -0.00087 0.00053 0.00349
O20 -0.00007 -0.00090 0.01032
O21 -0.00006 0.00183 0.00537
O22 -0.00085 -0.00105 0.00224
O23 0.00183 -0.00103 0.00189
O24 -0.00025 0.00010 0.00210
O25 -0.00084 -0.00097 0.00387
O26 0.00191 0.00258 -0.00463
O27 0.00251 -0.00474 0.00466
O28 -0.00098 -0.00731 0.00412
O29 0.00061 -0.00115 -0.00495
O30 0.00388 -0.00160 -0.00773
O31 -0.00118 0.00178 0.00619
O32 0.00064 -0.00081 0.00148
O33 -0.00005 0.00154 -0.00593
O34 -0.00031 0.00317 -0.00234
O35 -0.00290 0.00461 -0.00582
O36 -0.00280 0.00262 -0.00429
Se1 -0.00270 -0.00862 0.01477
Se2 -0.00080 -0.00553 0.00310
Se3 0.01125 0.00361 -0.02513
Se4 0.00125 -0.00102 0.00138
Se5 -0.00157 0.00042 -0.00430
Se6 -0.00020 -0.00020 -0.00547
Se7 0.00037 0.00609 -0.00252
Se8 -0.00679 0.01271 -0.01851
Se9 0.01827 -0.00018 -0.00718
Se10 -0.02015 0.00277 -0.00925
Se11 -0.00373 0.00282 0.00587
Se12 0.00016 0.00234 -0.00521
Sr1 -0.00221 0.00500 0.00287
Sr2 -0.00043 0.00209 -0.00699
Sr3 -0.00042 0.00157 -0.00030
Sr4 0.00070 0.00723 0.00088
Ba1 0.00201 -0.00147 -0.00123
Ba2 0.00148 -0.00281 0.00928
Ba3 0.00092 -0.00301 -0.00217
Ba4 -0.00198 -0.00478 -0.00803
Ba5 0.00308 -0.03133 0.08318
Ba6 -0.00019 -0.00634 -0.00009
Pb1 0.00189 0.00929 -0.00017
Pb2 0.00005 0.00335 -0.01879

Ba6 moved by 0.01500 0.00002 0.00001
O1 0.00111 0.00000 0.00173
O2 0.00087 -0.00034 -0.00038
O3 -0.00230 0.00206 -0.00066
O4 -0.00107 0.00595 -0.00658
O5 0.00062 0.00159 0.00118
O6 -0.00040 -0.00118 0.00054
O7 0.00052 0.00119 0.00006
O8 -0.00148 0.00095 0.00840
O9 -0.00134 0.00076 0.00250
O10 -0.00046 -0.00005 -0.00089
O11 0.00401 -0.00126 0.00005
O12 0.00075 0.00011 0.00056
O13 -0.00251 0.00044 -0.00069
O14 -0.00750 0.00034 -0.00011
O15 0.00013 -0.00307 0.00316
O16 0.00084 -0.00006 0.00130
O17 -0.00146 -0.00394 -0.00726
O18 -0.00420 0.00083 0.00213
O19 0.00055 0.00082 -0.00536
O20 -0.00012 -0.00046 -0.00106
O21 0.00861 0.00426 0.00269
O22 0.00486 0.00297 0.00100
O23 -0.00196 0.00127 -0.00120
O24 0.00828 0.00512 0.00104
O25 -0.00293 0.00169 0.00128
O26 0.00483 0.00002 0.00004
O27 0.00168 0.00312 -0.00093
O28 -0.00265 -0.00805 0.00302
O29 0.00739 -0.00491 -0.00740
O30 0.00368 0.00123 -0.00001
O31 -0.00137 -0.00069 -0.00037
O32 0.00628 -0.00109 0.00071
O33 0.00051 0.00074 0.00128
O34 -0.00593 -0.00369 0.00445
O35 0.00057 -0.00014 -0.00102
O36 -0.00245 -0.00429 0.00070
Se1 -0.00244 -0.00070 0.00025
Se2 0.00060 -0.00265 -0.00114
Se3 0.00048 -0.00039 -0.00232
Se4 0.01836 0.01116 -0.01923
Se5 -0.00038 -0.01195 0.01069
Se6 0.00309 0.00047 -0.01577
Se7 0.01360 0.01584 0.00516
Se8 0.00141 0.00000 0.00162
Se9 0.00130 0.00388 -0.00019
Se10 0.00054 -0.00910 -0.00032
Se11 0.01250 0.00086 0.02706
Se12 -0.00130 -0.00675 -0.00279
Sr1 -0.00249 0.00183 -0.00046
Sr2 0.00016 0.00003 0.00096
Sr3 0.00464 -0.00010 0.00110
Sr4 0.00635 -0.00628 0.00137
Ba1 -0.00233 0.00257 0.00215
Ba2 0.00254 -0.00230 -0.00179
Ba3 0.02034 0.00235 -0.00130
Ba4 0.00240 -0.00176 -0.00094
Ba5 -0.00233 0.00319 0.00075
Ba6 -0.08250 -0.00247 -0.00764
Pb1 -0.00778 -0.00101 -0.00132
Pb2 -0.00273 0.00104 0.00020

Ba6 moved by -0.01500 -0.00002 -0.00001
O1 -0.00363 -0.00024 -0.00045
O2 -0.00042 -0.00019 -0.00080
O3 0.00089 0.00448 -0.00146
O4 0.00074 -0.00476 0.00610
O5 -0.00117 0.00095 0.00093
O6 0.00037 -0.00145 0.00054
O7 -0.00084 -0.00003 0.00081
O8 0.00116 -0.00024 -0.00661
O9 0.00007 0.00084 0.00210
O10 0.00068 0.00141 -0.00007
O11 -0.00006 -0.00068 -0.00119
O12 -0.00049 -0.00109 0.00048
O13 0.00041 0.00087 0.00081
O14 0.00682 0.00062 0.00028
O15 0.00010 0.00350 -0.00483
O16 -0.00086 -0.00238 0.00134
O17 0.00272 0.00180 -0.00015
O18 0.00374 -0.00074 -0.00127
O19 -0.00147 -0.00042 0.00622
O20 0.00121 0.00042 0.00032
O21 -0.00874 -0.00471 0.00086
O22 -0.00541 -0.00245 -0.00080
O23 0.00599 -0.00334 0.00064
O24 -0.00793 -0.00471 0.00013
O25 -0.00037 0.00015 0.00071
O26 -0.00579 -0.00012 -0.00002
O27 -0.00058 -0.00260 0.00060
O28 0.00198 0.00012 0.00171
O29 -0.00865 0.00586 0.00566
O30 -0.00351 -0.00099 -0.00017
O31 0.00086 0.00050 -0.00160
O32 -0.00540 0.00048 -0.00081
O33 -0.00076 -0.00175 -0.00109
O34 0.00467 0.00470 -0.00454
O35 0.00152 -0.00042 -0.00092
O36 0.00304 0.00162 0.00093
Se1 0.00092 0.00133 -0.00033
Se2 -0.00009 -0.00298 -0.00047
Se3 0.00125 0.00029 -0.00208
Se4 -0.01526 -0.01156 0.01514
Se5 -0.00287 0.01227 -0.01134
Se6 -0.00453 -0.00069 0.01281
Se7 -0.01208 -0.00595 -0.00358
Se8 -0.00048 -0.00222 -0.00079
Se9 -0.00152 -0.00041 0.00218
Se10 -0.00295 0.00828 0.00044
Se11 -0.01036 -0.00195 -0.02544
Se12 0.00229 0.00636 -0.00003
Sr1 0.00227 -0.00240 0.00036
Sr2 -0.00073 0.00001 -0.00031
Sr3 -0.00434 -0.00069 -0.00031
Sr4 -0.00578 0.00592 0.00022
Ba1 0.00348 -0.00032 -0.00175
Ba2 -0.00333 0.00078 0.00200
Ba3 -0.01871 -0.00047 0.00070
Ba4 -0.00350 0.00017 -0.00040
Ba5 0.00323 -0.00222 0.00043
Ba6 0.08156 0.00185 0.00657
Pb1 0.00893 0.00292 0.00211
Pb2 0.00170 -0.00338 -0.00054

Ba6 moved by -0.00213 0.01485 0.00002
O1 -0.00708 0.00782 0.00035
O2 0.00079 -0.00169 -0.00213
O3 -0.00079 0.00214 0.00009
O4 0.00007 0.00252 0.00160
O5 -0.00034 0.00100 -0.00129
O6 0.00015 -0.00254 0.00025
O7 0.00035 -0.00142 0.00240
O8 -0.00117 0.00275 0.00245
O9 -0.00070 0.00123 0.00206
O10 -0.00019 0.00031 -0.00124
O11 0.00219 -0.00069 0.00068
O12 0.00016 -0.00113 -0.00018
O13 -0.00087 0.00069 0.00042
O14 -0.00322 0.00132 -0.00068
O15 0.00023 -0.00112 0.00225
O16 0.00003 -0.00347 0.00214
O17 -0.00075 -0.00306 -0.00653
O18 -0.00317 0.00292 0.00193
O19 -0.00004 0.00150 0.00460
O20 -0.00031 -0.00187 0.00062
O21 0.00331 0.00763 0.00305
O22 0.00017 -0.00011 -0.00579
O23 0.00390 -0.00123 0.00091
O24 -0.00229 0.00470 -0.00013
O25 0.00799 -0.00738 -0.00158
O26 -0.00432 0.00700 0.00302
O27 0.00157 -0.01128 0.00362
O28 -0.00187 -0.00750 0.00279
O29 -0.00209 0.00858 0.00289
O30 0.00760 0.00893 0.00242
O31 -0.00005 -0.00133 -0.00109
O32 -0.00243 0.00380 -0.00896
O33 0.00252 -0.00554 -0.00607
O34 0.00059 0.01151 -0.00287
O35 0.00148 -0.00323 -0.00093
O36 -0.00091 -0.00291 0.00015
Se1 -0.00097 0.00042 -0.00177
Se2 0.00022 -0.00115 -0.00108
Se3 0.00019 0.00270 -0.00034
Se4 0.01065 -0.01301 -0.00118
Se5 -0.00644 0.00315 -0.01042
Se6 0.00238 -0.00426 -0.01062
Se7 0.00986 0.01123 0.00494
Se8 0.00038 -0.00115 -0.00002
Se9 -0.00092 0.00530 0.00095
Se10 -0.02023 0.01993 0.00182
Se11 0.00514 -0.00884 -0.00507
Se12 -0.00817 0.02508 0.01695
Sr1 0.00246 0.00943 -0.00448
Sr2 -0.00024 0.00429 -0.00040
Sr3 -0.00031 -0.00043 -0.00189
Sr4 -0.00656 0.00471 -0.00357
Ba1 0.00248 -0.00192 0.00353
Ba2 -0.00167 -0.00159 0.00280
Ba3 -0.00083 -0.00398 0.00033
Ba4 -0.00263 -0.00152 0.00319
Ba5 0.00346 0.00616 0.00886
Ba6 0.00882 -0.08428 0.00601
Pb1 0.00007 -0.00052 -0.00433
Pb2 0.00234 0.01139 -0.00546

Ba6 moved by 0.00213 -0.01485 -0.00002
O1 0.00447 -0.00796 0.00090
O2 -0.00036 0.00115 0.00093
O3 -0.00063 0.00444 -0.00221
O4 -0.00037 -0.00122 -0.00218
O5 -0.00022 0.00150 0.00338
O6 -0.00021 -0.00009 0.00084
O7 -0.00063 0.00259 -0.00148
O8 0.00083 -0.00202 -0.00073
O9 -0.00058 0.00038 0.00255
O10 0.00042 0.00103 0.00027
O11 0.00174 -0.00123 -0.00180
O12 0.00010 0.00019 0.00122
O13 -0.00120 0.00059 -0.00032
O14 0.00247 -0.00030 0.00088
O15 -0.00001 0.00153 -0.00392
O16 -0.00006 0.00101 0.00047
O17 0.00201 0.00096 -0.00083
O18 0.00272 -0.00281 -0.00104
O19 -0.00089 -0.00111 -0.00374
O20 0.00142 0.00183 -0.00143
O21 -0.00332 -0.00794 0.00038
O22 -0.00072 0.00078 0.00598
O23 0.00012 -0.00089 -0.00146
O24 0.00234 -0.00422 0.00098
O25 -0.01116 0.00916 0.00354
O26 0.00342 -0.00710 -0.00299
O27 -0.00050 0.01182 -0.00396
O28 0.00119 -0.00036 0.00191
O29 0.00203 -0.00787 -0.00439
O30 -0.00739 -0.01031 -0.00274
O31 -0.00045 0.00111 -0.00087
O32 0.00303 -0.00317 0.00868
O33 -0.00283 0.00459 0.00637
O34 -0.00216 -0.01041 0.00285
O35 0.00065 0.00267 -0.00100
O36 0.00150 0.00015 0.00148
Se1 -0.00055 0.00016 0.00165
Se2 0.00031 -0.00451 -0.00052
Se3 0.00154 -0.00279 -0.00402
Se4 -0.00780 0.01229 -0.00250
Se5 0.00326 -0.00264 0.00974
Se6 -0.00382 0.00405 0.00753
Se7 -0.00837 -0.00157 -0.00341
Se8 0.00054 -0.00101 0.00090
Se9 0.00069 -0.00179 0.00101
Se10 0.01821 -0.02108 -0.00177
Se11 -0.00281 0.00778 0.00732
Se12 0.00897 -0.02494 -0.01932
Sr1 -0.00257 -0.00996 0.00427
Sr2 -0.00029 -0.00423 0.00109
Sr3 0.00061 -0.00037 0.00270
Sr4 0.00702 -0.00517 0.00509
Ba1 -0.00128 0.00413 -0.00312
Ba2 0.00091 0.00015 -0.00258
Ba3 0.00256 0.00604 -0.00105
Ba4 0.00147 -0.00011 -0.00452
Ba5 -0.00265 -0.00523 -0.00784
Ba6 -0.01036 0.08369 -0.00757
Pb1 0.00108 0.00242 0.00516
Pb2 -0.00348 -0.01375 0.00523

Ba6 moved by -0.00062 -0.00454 0.01428
O1 0.00265 -0.00499 0.00548
O2 0.00051 -0.00113 -0.00178
O3 -0.00008 0.00662 -0.00283
O4 -0.00213 0.00561 -0.00513
O5 -0.00012 -0.00065 -0.00274
O6 -0.00053 -0.00133 -0.00068
O7 -0.00036 0.00107 -0.00110
O8 0.00078 -0.00152 -0.00627
O9 -0.00111 0.00007 -0.00075
O10 0.00035 0.00083 -0.00222
O11 0.00120 0.00091 -0.00345
O12 0.00073 0.00077 -0.00168
O13 -0.00087 0.00065 -0.00211
O14 -0.00095 -0.00011 0.00218
O15 0.00075 0.00721 -0.00876
O16 0.00043 0.00105 -0.00141
O17 0.00042 -0.00092 -0.00161
O18 0.00545 -0.00130 -0.00239
O19 0.00015 0.00108 -0.01027
O20 0.00097 -0.00034 -0.00344
O21 -0.00534 -0.00708 0.00280
O22 -0.00131 -0.01030 0.00514
O23 -0.00321 0.00204 -0.00225
O24 0.00472 0.00408 0.00582
O25 -0.00213 0.00169 0.00363
O26 -0.00420 0.00173 0.00782
O27 -0.00007 0.00133 0.00059
O28 -0.00056 -0.00522 0.00454
O29 -0.00010 -0.00169 0.00531
O30 -0.00228 -0.00245 0.00463
O31 0.00024 0.00119 0.00154
O32 0.00115 -0.00136 0.01193
O33 -0.00073 0.00098 0.00435
O34 0.00220 -0.00340 0.00515
O35 0.00136 0.00034 0.00079
O36 -0.00027 -0.00396 0.00318
Se1 -0.00047 -0.00216 0.00378
Se2 0.00059 -0.00409 0.00246
Se3 0.00032 0.00005 0.00179
Se4 -0.01694 0.00161 0.00626
Se5 0.00565 -0.01365 0.01861
Se6 -0.01111 -0.00377 0.02145
Se7 0.00174 0.00754 -0.00318
Se8 0.00042 -0.00136 0.00439
Se9 0.00010 0.00247 -0.00229
Se10 0.00371 -0.00372 -0.00477
Se11 0.02015 -0.00368 0.01041
Se12 0.00241 0.00879 -0.01619
Sr1 -0.00050 -0.00773 -0.00014
Sr2 0.00029 -0.00195 0.00103
Sr3 0.00031 -0.00247 0.00772
Sr4 0.00241 -0.00551 -0.00213
Ba1 0.00201 0.00511 0.00758
Ba2 -0.00047 0.00326 0.00194
Ba3 -0.00104 0.00306 -0.00952
Ba4 -0.00198 0.00179 0.00077
Ba5 -0.00012 0.00656 -0.00001
Ba6 -0.00336 0.03146 -0.08344
Pb1 0.00001 -0.00357 0.01904
Pb2 -0.00185 -0.00952 0.00040

Ba6 moved by 0.00062 0.00454 -0.01428
O1 -0.00499 0.00520 -0.00475
O2 -0.00009 0.00060 0.00060
O3 -0.00135 -0.00006 0.00068
O4 0.00187 -0.00436 0.00455
O5 -0.00044 0.00321 0.00485
O6 0.00049 -0.00132 0.00174
O7 0.00006 0.00008 0.00194
O8 -0.00113 0.00225 0.00801
O9 -0.00017 0.00152 0.00534
O10 -0.00012 0.00054 0.00126
O11 0.00276 -0.00288 0.00230
O12 -0.00047 -0.00175 0.00270
O13 -0.00122 0.00067 0.00222
O14 0.00024 0.00111 -0.00198
O15 -0.00048 -0.00674 0.00709
O16 -0.00046 -0.00346 0.00405
O17 0.00086 -0.00118 -0.00572
O18 -0.00582 0.00138 0.00328
O19 -0.00111 -0.00070 0.01113
O20 0.00013 0.00032 0.00270
O21 0.00486 0.00635 0.00099
O22 0.00072 0.01084 -0.00478
O23 0.00717 -0.00411 0.00170
O24 -0.00418 -0.00369 -0.00443
O25 -0.00115 0.00016 -0.00162
O26 0.00314 -0.00210 -0.00852
O27 0.00115 -0.00084 -0.00091
O28 -0.00010 -0.00266 0.00016
O29 -0.00003 0.00235 -0.00689
O30 0.00243 0.00260 -0.00481
O31 -0.00073 -0.00139 -0.00348
O32 -0.00029 0.00086 -0.01201
O33 0.00046 -0.00200 -0.00418
O34 -0.00378 0.00460 -0.00522
O35 0.00075 -0.00090 -0.00272
O36 0.00085 0.00123 -0.00157
Se1 -0.00109 0.00281 -0.00384
Se2 -0.00008 -0.00155 -0.00404
Se3 0.00141 -0.00017 -0.00618
Se4 0.02013 -0.00231 -0.01001
Se5 -0.00869 0.01389 -0.01915
Se6 0.00944 0.00351 -0.02427
Se7 -0.00043 0.00204 0.00461
Se8 0.00050 -0.00087 -0.00355
Se9 -0.00033 0.00104 0.00425
Se10 -0.00606 0.00299 0.00488
Se11 -0.01825 0.00265 -0.00822
Se12 -0.00143 -0.00916 0.01331
Sr1 0.00032 0.00723 0.00006
Sr2 -0.00085 0.00197 -0.00040
Sr3 -0.00001 0.00168 -0.00690
Sr4 -0.00182 0.00503 0.00377
Ba1 -0.00080 -0.00279 -0.00711
Ba2 -0.00031 -0.00476 -0.00169
Ba3 0.00272 -0.00104 0.00873
Ba4 0.00085 -0.00337 -0.00214
Ba5 0.00100 -0.00562 0.00121
Ba6 0.00198 -0.03154 0.08212
Pb1 0.00117 0.00549 -0.01840
Pb2 0.00079 0.00710 -0.00077

Pb1 moved by 0.01500 0.00002 0.00001
O1 0.00675 -0.00166 -0.00313
O2 -0.00029 0.00042 -0.00048
O3 -0.00400 -0.00006 -0.00106
O4 -0.01413 -0.00180 0.00612
O5 0.00551 0.00149 0.00126
O6 0.00009 -0.00106 0.00053
O7 -0.00001 0.00239 0.00284
O8 -0.00228 -0.00203 -0.01459
O9 -0.00258 -0.00036 0.00277
O10 -0.00292 -0.00333 -0.00014
O11 0.00672 0.00406 0.00017
O12 0.00099 0.00359 -0.00091
O13 -0.00883 0.00081 -0.00013
O14 -0.00238 0.00021 -0.00107
O15 0.00463 0.00988 -0.00893
O16 0.00442 0.00192 0.00323
O17 -0.00027 -0.00187 -0.00485
O18 -0.00656 0.00401 -0.00130
O19 0.01305 0.00829 0.00715
O20 -0.00143 -0.00239 -0.00394
O21 0.00094 0.00023 -0.00643
O22 0.00086 0.00141 -0.00024
O23 -0.00418 0.00111 0.00247
O24 -0.00064 -0.00455 0.00643
O25 -0.00076 0.00026 0.00109
O26 -0.00375 -0.00288 0.00402
O27 0.00123 0.00093 0.00006
O28 -0.00085 -0.00516 0.00162
O29 -0.00250 0.00200 0.00734
O30 0.00236 0.00040 0.00065
O31 -0.00095 -0.00011 -0.00070
O32 0.00187 -0.00027 -0.00017
O33 0.00092 0.00023 0.00024
O34 -0.00088 0.00816 -0.00791
O35 0.00022 -0.00018 -0.00094
O36 -0.00144 -0.00257 0.00102
Se1 0.00528 -0.01338 -0.00088
Se2 0.00161 -0.00060 -0.00181
Se3 -0.00075 -0.00441 -0.00286
Se4 0.01366 0.00184 0.03506
Se5 0.00226 -0.00302 -0.02295
Se6 -0.00002 -0.01880 0.01479
Se7 0.00202 0.00620 0.00274
Se8 0.01150 0.00803 0.00417
Se9 0.00060 0.00219 0.00054
Se10 -0.00271 -0.00163 -0.00035
Se11 0.02014 0.00679 -0.01436
Se12 -0.00045 -0.00060 -0.00120
Sr1 -0.00388 0.00312 -0.00118
Sr2 0.00237 -0.00126 0.00030
Sr3 0.02060 0.00190 -0.00173
Sr4 0.00380 -0.00166 -0.00128
Ba1 -0.00324 0.00458 0.00123
Ba2 0.00565 -0.00843 0.00029
Ba3 0.00728 0.00131 0.00063
Ba4 0.00060 -0.00129 0.00037
Ba5 -0.00176 0.00310 -0.00009
Ba6 -0.00908 -0.00196 -0.00221
Pb1 -0.06025 -0.00471 -0.00358
Pb2 -0.00419 0.00114 0.00228

Pb1 moved by -0.01500 -0.00002 -0.00001
O1 -0.00908 0.00136 0.00482
O2 0.00079 -0.00097 -0.00071
O3 0.00258 0.00656 -0.00108
O4 0.01389 0.00313 -0.00681
O5 -0.00603 0.00093 0.00079
O6 -0.00010 -0.00157 0.00055
O7 -0.00036 -0.00120 -0.00190
O8 0.00307 0.00259 0.01634
O9 0.00130 0.00195 0.00183
O10 0.00315 0.00473 -0.00083
O11 -0.00298 -0.00588 -0.00131
O12 -0.00080 -0.00450 0.00189
O13 0.00671 0.00054 0.00026
O14 0.00164 0.00077 0.00125
O15 -0.00485 -0.00941 0.00689
O16 -0.00440 -0.00440 -0.00068
O17 0.00154 -0.00026 -0.00254
O18 0.00611 -0.00393 0.00219
O19 -0.01342 -0.00747 -0.00683
O20 0.00254 0.00239 0.00323
O21 -0.00076 -0.00040 0.00962
O22 -0.00136 -0.00101 0.00032
O23 0.00823 -0.00320 -0.00301
O24 0.00061 0.00506 -0.00574
O25 -0.00249 0.00156 0.00090
O26 0.00264 0.00270 -0.00370
O27 -0.00016 -0.00040 -0.00040
O28 0.00018 -0.00277 0.00310
O29 0.00252 -0.00130 -0.00885
O30 -0.00227 -0.00014 -0.00083
O31 0.00045 -0.00009 -0.00126
O32 -0.00101 -0.00039 0.00007
O33 -0.00119 -0.00121 -0.00001
O34 -0.00081 -0.00700 0.00790
O35 0.00187 -0.00038 -0.00099
O36 0.00202 -0.00013 0.00058
Se1 -0.00649 0.01402 0.00078
Se2 -0.00110 -0.00501 0.00020
Se3 0.00241 0.00440 -0.00142
Se4 -0.01079 -0.00225 -0.03811
Se5 -0.00550 0.00339 0.02228
Se6 -0.00143 0.01867 -0.01782
Se7 -0.00066 0.00348 -0.00125
Se8 -0.01064 -0.01037 -0.00338
Se9 -0.00082 0.00130 0.00144
Se10 0.00047 0.00079 0.00045
Se11 -0.01804 -0.00813 0.01680
Se12 0.00138 0.00034 -0.00157
Sr1 0.00365 -0.00374 0.00100
Sr2 -0.00296 0.00130 0.00035
Sr3 -0.02023 -0.00259 0.00241
Sr4 -0.00321 0.00126 0.00290
Ba1 0.00437 -0.00235 -0.00077
Ba2 -0.00646 0.00683 -0.00006
Ba3 -0.00560 0.00067 -0.00132
Ba4 -0.00170 -0.00033 -0.00171
Ba5 0.00268 -0.00217 0.00120
Ba6 0.00763 0.00146 0.00082
Pb1 0.06009 0.00626 0.00429
Pb2 0.00316 -0.00349 -0.00259

Pb1 moved by -0.00213 0.01485 0.00002
O1 -0.00888 0.01164 0.00232
O2 0.00987 -0.00735 -0.00394
O3 -0.00122 0.00338 -0.00235
O4 0.00368 0.01302 -0.00519
O5 -0.00110 -0.01073 -0.01152
O6 -0.00082 -0.00526 0.00002
O7 0.00520 -0.00629 -0.01029
O8 0.00407 0.01031 0.00832
O9 -0.00047 -0.00097 0.00187
O10 -0.00122 -0.00319 -0.00061
O11 0.02166 0.00873 0.00205
O12 0.00292 -0.01692 0.00641
O13 -0.00337 0.00190 -0.00138
O14 -0.00031 0.00068 0.00062
O15 0.00036 0.00599 0.00085
O16 0.00100 -0.00187 -0.01006
O17 0.00040 -0.00289 -0.00366
O18 0.00212 0.00009 0.00209
O19 0.00245 0.01338 0.00689
O20 -0.00065 -0.00167 -0.00421
O21 0.00089 0.00218 0.00670
O22 -0.00017 -0.00225 0.00097
O23 -0.00269 0.00351 0.00194
O24 -0.00017 -0.00123 0.00469
O25 -0.00110 -0.00033 -0.00056
O26 -0.01425 0.00444 0.00389
O27 0.00070 -0.00022 -0.00112
O28 -0.00090 -0.00383 0.00134
O29 -0.00183 0.00395 0.00237
O30 0.00087 0.00019 0.00110
O31 -0.00102 0.00031 -0.00144
O32 0.00032 -0.00052 -0.00302
O33 0.00001 -0.00307 0.00137
O34 -0.00029 0.00301 0.00317
O35 0.00139 -0.00209 -0.00186
O36 0.00007 -0.00303 0.00236
Se1 -0.03601 0.02768 0.00287
Se2 -0.00060 -0.00004 0.00045
Se3 -0.00762 0.02030 0.02195
Se4 0.00824 -0.01232 -0.01184
Se5 0.00053 -0.00823 -0.01329
Se6 -0.00627 0.00194 -0.01254
Se7 0.00094 0.00467 0.00072
Se8 0.00771 0.00227 0.00536
Se9 -0.00008 0.00397 0.00084
Se10 -0.00164 -0.00035 -0.00123
Se11 0.01438 -0.01655 0.00215
Se12 -0.00008 0.00321 0.00115
Sr1 0.00429 0.00484 0.01059
Sr2 -0.00251 -0.00144 0.00428
Sr3 -0.00093 -0.00691 0.00280
Sr4 -0.00154 -0.00244 0.00415
Ba1 0.00464 0.01443 -0.00728
Ba2 -0.00821 0.00579 -0.00473
Ba3 0.00071 0.00125 -0.00400
Ba4 -0.00098 0.00461 -0.00236
Ba5 0.00287 0.01298 -0.00372
Ba6 -0.00148 -0.00175 -0.00582
Pb1 0.00381 -0.06583 0.00506
Pb2 0.00226 -0.00505 0.00432

Pb1 moved by 0.00213 -0.01485 -0.00002
O1 0.00634 -0.01187 -0.00062
O2 -0.00955 0.00686 0.00281
O3 -0.00020 0.00323 0.00020
O4 -0.00409 -0.01174 0.00469
O5 0.00068 0.01274 0.01389
O6 0.00074 0.00262 0.00104
O7 -0.00547 0.00740 0.01106
O8 -0.00422 -0.00969 -0.00646
O9 -0.00080 0.00260 0.00274
O10 0.00145 0.00451 -0.00033
O11 -0.01782 -0.00839 -0.00292
O12 -0.00268 0.01595 -0.00537
O13 0.00131 -0.00064 0.00149
O14 -0.00044 0.00034 -0.00041
O15 -0.00026 -0.00541 -0.00274
O16 -0.00102 -0.00075 0.01279
O17 0.00086 0.00078 -0.00367
O18 -0.00258 0.00008 -0.00120
O19 -0.00312 -0.01279 -0.00640
O20 0.00175 0.00162 0.00346
O21 -0.00068 -0.00232 -0.00356
O22 -0.00032 0.00267 -0.00085
O23 0.00675 -0.00562 -0.00250
O24 0.00013 0.00179 -0.00403
O25 -0.00214 0.00214 0.00257
O26 0.01346 -0.00474 -0.00364
O27 0.00035 0.00073 0.00078
O28 0.00021 -0.00406 0.00338
O29 0.00188 -0.00326 -0.00379
O30 -0.00077 0.00005 -0.00131
O31 0.00053 -0.00053 -0.00053
O32 0.00055 -0.00010 0.00292
O33 -0.00031 0.00205 -0.00120
O34 -0.00146 -0.00198 -0.00306
O35 0.00074 0.00153 -0.00009
O36 0.00051 0.00029 -0.00076
Se1 0.03411 -0.02665 -0.00288
Se2 0.00114 -0.00563 -0.00203
Se3 0.00947 -0.02072 -0.02689
Se4 -0.00552 0.01181 0.00782
Se5 -0.00381 0.00863 0.01286
Se6 0.00475 -0.00238 0.00961
Se7 0.00044 0.00496 0.00071
Se8 -0.00683 -0.00440 -0.00456
Se9 -0.00016 -0.00046 0.00115
Se10 -0.00061 -0.00043 0.00138
Se11 -0.01213 0.01566 -0.00014
Se12 0.00100 -0.00348 -0.00395
Sr1 -0.00441 -0.00542 -0.01059
Sr2 0.00199 0.00153 -0.00365
Sr3 0.00117 0.00605 -0.00198
Sr4 0.00208 0.00193 -0.00255
Ba1 -0.00337 -0.01217 0.00758
Ba2 0.00755 -0.00725 0.00504
Ba3 0.00097 0.00076 0.00330
Ba4 -0.00019 -0.00624 0.00097
Ba5 -0.00208 -0.01207 0.00496
Ba6 0.00003 0.00126 0.00441
Pb1 -0.00257 0.06583 -0.00431
Pb2 -0.00336 0.00277 -0.00464

Pb1 moved by -0.00062 -0.00454 0.01428
O1 -0.01374 -0.00178 -0.00079
O2 -0.00031 0.00030 0.00287
O3 -0.00171 -0.00141 0.00193
O4 0.00413 -0.00646 0.00555
O5 -0.00008 0.00663 0.01582
O6 0.00047 -0.00037 0.00245
O7 -0.00185 0.00235 0.00609
O8 -0.00532 -0.00083 0.01019
O9 0.00042 0.00337 0.00662
O10 -0.00052 -0.00075 0.00199
O11 -0.00392 -0.00119 0.00742
O12 -0.00108 0.00147 0.00123
O13 -0.00156 -0.00062 0.00319
O14 -0.00043 0.00054 -0.00257
O15 -0.00148 0.00573 -0.00267
O16 -0.00111 -0.01537 0.00315
O17 0.00065 -0.00170 -0.00714
O18 -0.00702 0.00460 -0.00212
O19 -0.00334 -0.00905 -0.00727
O20 0.00037 -0.00012 0.00212
O21 -0.00040 -0.00043 -0.00909
O22 0.00016 0.00276 -0.00300
O23 0.01117 -0.00508 -0.00498
O24 0.00161 0.00937 -0.01048
O25 -0.00048 -0.00104 -0.00026
O26 0.01338 0.00018 0.00122
O27 0.00094 0.00100 -0.00249
O28 -0.00049 -0.00420 0.00010
O29 0.00202 -0.00253 -0.00926
O30 -0.00027 0.00170 -0.00369
O31 -0.00089 -0.00097 -0.00444
O32 0.00106 -0.00285 -0.00488
O33 -0.00037 -0.00041 -0.00225
O34 -0.00392 0.00817 -0.00671
O35 0.00025 -0.00052 -0.00308
O36 0.00107 0.00223 -0.00167
Se1 0.00807 -0.00315 -0.00561
Se2 0.00042 -0.00173 -0.00622
Se3 0.00267 0.00886 -0.02032
Se4 0.02884 -0.00693 0.00939
Se5 -0.01301 0.00137 0.03596
Se6 0.00681 -0.01701 0.01969
Se7 0.00094 0.00463 0.00574
Se8 0.00166 0.00330 -0.00484
Se9 0.00024 0.00010 0.00480
Se10 -0.00113 -0.00190 0.00460
Se11 -0.01983 0.00764 0.00716
Se12 -0.00089 -0.00012 0.00319
Sr1 -0.00186 0.00775 -0.00119
Sr2 -0.00174 0.00407 0.00133
Sr3 -0.00276 0.00299 -0.01229
Sr4 0.00079 0.00503 0.00275
Ba1 -0.00033 -0.01034 0.00066
Ba2 0.00207 -0.00763 -0.00306
Ba3 0.00081 -0.00230 0.01013
Ba4 0.00020 -0.00377 0.00019
Ba5 0.00023 -0.00871 0.00090
Ba6 -0.00144 -0.00448 0.01821
Pb1 0.00061 0.02515 -0.06052
Pb2 0.00120 0.00445 0.00624

Pb1 moved by 0.00062 0.00454 -0.01428
O1 0.01111 0.00162 0.00292
O2 0.00078 -0.00084 -0.00409
O3 0.00029 0.00797 -0.00405
O4 -0.00453 0.00758 -0.00596
O5 -0.00047 -0.00428 -0.01370
O6 -0.00050 -0.00226 -0.00138
O7 0.00152 -0.00115 -0.00515
O8 0.00523 0.00155 -0.00813
O9 -0.00171 -0.00178 -0.00205
O10 0.00073 0.00207 -0.00294
O11 0.00773 -0.00064 -0.00859
O12 0.00130 -0.00236 -0.00024
O13 -0.00056 0.00192 -0.00310
O14 -0.00032 0.00044 0.00276
O15 0.00139 -0.00519 0.00054
O16 0.00111 0.01297 -0.00069
O17 0.00061 -0.00044 -0.00026
O18 0.00664 -0.00452 0.00300
O19 0.00323 0.01014 0.00729
O20 0.00072 0.00007 -0.00294
O21 0.00062 0.00030 0.01226
O22 -0.00066 -0.00239 0.00309
O23 -0.00723 0.00302 0.00443
O24 -0.00168 -0.00890 0.01117
O25 -0.00275 0.00286 0.00225
O26 -0.01422 -0.00058 -0.00060
O27 0.00011 -0.00047 0.00215
O28 -0.00019 -0.00372 0.00463
O29 -0.00194 0.00320 0.00783
O30 0.00035 -0.00140 0.00351
O31 0.00039 0.00077 0.00249
O32 -0.00018 0.00218 0.00476
O33 0.00008 -0.00058 0.00250
O34 0.00210 -0.00708 0.00681
O35 0.00186 -0.00004 0.00116
O36 -0.00048 -0.00495 0.00330
Se1 -0.00938 0.00363 0.00551
Se2 0.00009 -0.00391 0.00464
Se3 -0.00099 -0.00886 0.01614
Se4 -0.02548 0.00635 -0.01332
Se5 0.01004 -0.00095 -0.03695
Se6 -0.00847 0.01692 -0.02285
Se7 0.00045 0.00505 -0.00427
Se8 -0.00067 -0.00546 0.00575
Se9 -0.00046 0.00339 -0.00284
Se10 -0.00108 0.00105 -0.00452
Se11 0.02173 -0.00848 -0.00512
Se12 0.00181 -0.00012 -0.00596
Sr1 0.00166 -0.00830 0.00100
Sr2 0.00119 -0.00405 -0.00064
Sr3 0.00305 -0.00382 0.01319
Sr4 -0.00022 -0.00546 -0.00119
Ba1 0.00150 0.01267 -0.00017
Ba2 -0.00289 0.00616 0.00323
Ba3 0.00088 0.00429 -0.01085
Ba4 -0.00132 0.00219 -0.00150
Ba5 0.00065 0.00958 0.00018
Ba6 -0.00004 0.00396 -0.01942
Pb1 -0.00025 -0.02409 0.06154
Pb2 -0.00229 -0.00686 -0.00656

Pb2 moved by 0.01500 0.00002 0.00001
O1 -0.00217 -0.00006 0.00074
O2 -0.00612 0.00372 -0.00236
O3 -0.00122 0.00210 -0.00179
O4 0.00054 0.00127 -0.00004
O5 0.00058 0.00157 -0.00698
O6 -0.00203 -0.00160 -0.00063
O7 0.00129 0.00065 0.00031
O8 -0.00087 0.00035 0.00116
O9 -0.00155 -0.00001 0.00115
O10 -0.00052 -0.00413 0.00562
O11 0.00284 -0.00161 -0.00047
O12 0.00124 0.00074 0.00023
O13 -0.00726 0.00281 0.00278
O14 -0.00029 0.00076 0.00009
O15 0.00453 0.00339 0.00113
O16 0.00487 0.00845 -0.00649
O17 -0.00132 -0.00221 -0.00322
O18 -0.00078 0.00074 0.00057
O19 -0.00245 -0.00220 -0.00318
O20 0.01353 0.00767 0.00683
O21 0.00587 0.00023 0.00184
O22 0.00067 0.00423 -0.00134
O23 -0.00575 -0.00092 -0.00047
O24 -0.00305 -0.00380 0.00071
O25 0.00331 0.00585 0.00174
O26 0.00192 0.00021 0.00082
O27 -0.01346 -0.00215 0.00630
O28 -0.00361 -0.00725 0.00238
O29 0.00107 0.00106 -0.00059
O30 -0.00311 -0.00259 0.00368
O31 -0.00326 -0.00237 -0.01645
O32 0.00064 0.00146 0.00229
O33 -0.00265 0.00115 0.00821
O34 -0.00260 -0.00066 0.00026
O35 0.00883 -0.00183 -0.00510
O36 0.00023 0.00621 -0.00707
Se1 -0.00168 -0.00017 0.00014
Se2 0.00159 -0.00145 0.00118
Se3 0.00153 -0.01883 0.01417
Se4 0.00216 0.00014 -0.00234
Se5 0.00948 0.00943 0.00346
Se6 -0.00230 -0.00454 -0.00226
Se7 0.00206 0.00702 -0.00027
Se8 0.00436 -0.00432 -0.02217
Se9 0.01206 0.00372 0.03729
Se10 0.01808 0.00702 -0.01557
Se11 -0.00050 -0.00170 0.00066
Se12 0.00621 -0.01383 -0.00222
Sr1 0.00340 -0.00175 -0.00216
Sr2 0.02011 0.00223 -0.00171
Sr3 0.00282 -0.00167 0.00038
Sr4 -0.00345 0.00322 -0.00027
Ba1 0.00173 0.00064 0.00125
Ba2 0.00605 -0.00042 0.00109
Ba3 0.00691 -0.00660 -0.00018
Ba4 -0.00435 0.00267 0.00031
Ba5 -0.00792 -0.00124 -0.00093
Ba6 -0.00297 0.00238 -0.00132
Pb1 -0.00311 0.00327 0.00280
Pb2 -0.06021 -0.00646 -0.00398

Pb2 moved by -0.01500 -0.00002 -0.00001
O1 -0.00052 -0.00026 0.00068
O2 0.00658 -0.00425 0.00116
O3 -0.00021 0.00447 -0.00035
O4 -0.00086 -0.00007 -0.00050
O5 -0.00114 0.00097 0.00908
O6 0.00197 -0.00103 0.00172
O7 -0.00158 0.00053 0.00055
O8 0.00054 0.00037 0.00060
O9 0.00026 0.00161 0.00345
O10 0.00075 0.00548 -0.00654
O11 0.00112 -0.00033 -0.00066
O12 -0.00098 -0.00169 0.00080
O13 0.00514 -0.00149 -0.00268
O14 -0.00050 0.00023 0.00010
O15 -0.00436 -0.00291 -0.00275
O16 -0.00446 -0.01093 0.00947
O17 0.00258 0.00010 -0.00417
O18 0.00029 -0.00065 0.00033
O19 0.00152 0.00257 0.00399
O20 -0.01298 -0.00812 -0.00705
O21 -0.00571 -0.00028 0.00140
O22 -0.00110 -0.00388 0.00147
O23 0.00980 -0.00120 -0.00010
O24 0.00301 0.00425 0.00002
O25 -0.00634 -0.00416 0.00026
O26 -0.00271 -0.00032 -0.00066
O27 0.01445 0.00255 -0.00649
O28 0.00293 -0.00061 0.00235
O29 -0.00104 -0.00039 -0.00085
O30 0.00352 0.00292 -0.00402
O31 0.00163 0.00233 0.01451
O32 0.00030 -0.00213 -0.00247
O33 0.00238 -0.00216 -0.00791
O34 0.00087 0.00177 -0.00018
O35 -0.00709 0.00124 0.00290
O36 0.00031 -0.00895 0.00876
Se1 0.00015 0.00078 -0.00023
Se2 -0.00105 -0.00420 -0.00278
Se3 0.00018 0.01868 -0.01852
Se4 0.00075 -0.00074 -0.00145
Se5 -0.01265 -0.00896 -0.00408
Se6 0.00089 0.00426 -0.00084
Se7 -0.00066 0.00261 0.00177
Se8 -0.00343 0.00208 0.02301
Se9 -0.01224 -0.00043 -0.03606
Se10 -0.02023 -0.00749 0.01534
Se11 0.00269 0.00072 0.00145
Se12 -0.00560 0.01355 -0.00055
Sr1 -0.00360 0.00115 0.00201
Sr2 -0.02074 -0.00228 0.00250
Sr3 -0.00249 0.00089 0.00044
Sr4 0.00407 -0.00362 0.00192
Ba1 -0.00058 0.00161 -0.00083
Ba2 -0.00683 -0.00106 -0.00088
Ba3 -0.00520 0.00870 -0.00052
Ba4 0.00327 -0.00425 -0.00169
Ba5 0.00877 0.00216 0.00210
Ba6 0.00145 -0.00289 -0.00001
Pb1 0.00424 -0.00134 -0.00204
Pb2 0.06049 0.00448 0.00372

Pb2 moved by -0.00213 0.01485 0.00002
O1 -0.00105 -0.00197 -0.00018
O2 0.00260 -0.00032 0.00105
O3 -0.00126 0.00336 -0.00210
O4 0.00002 0.00015 -0.00121
O5 0.00048 0.00351 0.00621
O6 0.00004 -0.00116 0.00105
O7 -0.00026 0.00036 -0.00254
O8 -0.00094 0.00079 0.00044
O9 -0.00087 -0.00105 0.00229
O10 -0.00004 -0.00087 0.00393
O11 0.00250 -0.00221 -0.00215
O12 0.00020 -0.00296 0.00141
O13 -0.00579 0.00525 0.00228
O14 -0.00113 -0.00346 -0.00041
O15 0.00108 -0.00027 -0.01235
O16 0.00039 0.00436 0.00325
O17 0.00080 -0.00288 -0.00415
O18 0.00956 -0.00709 -0.00297
O19 -0.00167 -0.00143 -0.00340
O20 0.00320 0.01299 0.00647
O21 -0.00089 -0.01156 -0.01123
O22 0.00255 -0.01622 0.00594
O23 -0.00034 0.00026 -0.00170
O24 -0.00135 -0.00357 0.00021
O25 0.01819 0.00826 0.00336
O26 0.00042 0.00003 0.00130
O27 0.00448 0.01255 -0.00513
O28 -0.00088 -0.00392 0.00110
O29 0.00019 -0.00221 0.00060
O30 -0.01377 0.00485 0.00359
O31 0.00375 0.00998 0.00633
O32 0.00576 -0.00715 -0.01067
O33 -0.00200 0.00310 0.00320
O34 -0.00109 -0.00108 0.00160
O35 -0.00667 0.01137 0.00027
O36 0.00089 0.00119 0.00391
Se1 -0.00131 0.00367 0.00253
Se2 0.00052 -0.00294 -0.00078
Se3 -0.00461 0.00228 -0.01332
Se4 0.00151 0.00190 -0.00206
Se5 0.00566 0.00345 0.00463
Se6 -0.00932 0.02066 0.02322
Se7 -0.00019 0.00765 0.00200
Se8 0.00266 -0.00959 -0.01281
Se9 0.00687 -0.01035 -0.00872
Se10 0.01206 -0.01654 0.00122
Se11 0.00058 -0.00048 -0.00028
Se12 -0.03440 0.02682 0.00140
Sr1 -0.00188 -0.00244 0.00328
Sr2 -0.00130 -0.00643 0.00273
Sr3 -0.00212 -0.00190 0.00439
Sr4 0.00460 0.00490 0.01131
Ba1 0.00021 0.00657 -0.00142
Ba2 -0.00051 -0.00051 -0.00355
Ba3 -0.00713 0.00751 -0.00529
Ba4 0.00340 0.01251 -0.00805
Ba5 -0.00034 -0.00104 -0.00451
Ba6 0.00179 0.01227 -0.00509
Pb1 0.00342 -0.00298 0.00489
Pb2 0.00266 -0.06597 0.00464

Pb2 moved by 0.00213 -0.01485 -0.00002
O1 -0.00168 0.00165 0.00162
O2 -0.00214 -0.00030 -0.00224
O3 -0.00016 0.00317 -0.00004
O4 -0.00033 0.00108 0.00068
O5 -0.00107 -0.00099 -0.00407
O6 -0.00008 -0.00150 0.00001
O7 -0.00004 0.00078 0.00340
O8 0.00061 -0.00005 0.00133
O9 -0.00040 0.00263 0.00225
O10 0.00027 0.00217 -0.00482
O11 0.00145 0.00027 0.00099
O12 0.00005 0.00197 -0.00041
O13 0.00366 -0.00390 -0.00215
O14 0.00041 0.00445 0.00062
O15 -0.00087 0.00088 0.01055
O16 -0.00030 -0.00694 -0.00043
O17 0.00045 0.00072 -0.00325
O18 -0.00988 0.00713 0.00380
O19 0.00075 0.00185 0.00426
O20 -0.00236 -0.01321 -0.00686
O21 0.00093 0.01191 0.01415
O22 -0.00304 0.01663 -0.00586
O23 0.00432 -0.00229 0.00116
O24 0.00132 0.00411 0.00050
O25 -0.02132 -0.00871 -0.00163
O26 -0.00122 -0.00011 -0.00112
O27 -0.00331 -0.01209 0.00474
O28 0.00019 -0.00406 0.00364
O29 -0.00013 0.00291 -0.00197
O30 0.01386 -0.00439 -0.00387
O31 -0.00442 -0.01008 -0.00839
O32 -0.00492 0.00655 0.01066
O33 0.00170 -0.00409 -0.00300
O34 -0.00065 0.00224 -0.00152
O35 0.00861 -0.01202 -0.00248
O36 -0.00029 -0.00380 -0.00233
Se1 -0.00021 -0.00304 -0.00258
Se2 0.00001 -0.00266 -0.00077
Se3 0.00640 -0.00212 0.00887
Se4 0.00142 -0.00252 -0.00174
Se5 -0.00885 -0.00319 -0.00527
Se6 0.00773 -0.02053 -0.02565
Se7 0.00155 0.00205 -0.00053
Se8 -0.00169 0.00732 0.01341
Se9 -0.00690 0.01375 0.01092
Se10 -0.01435 0.01561 -0.00101
Se11 0.00162 -0.00055 0.00233
Se12 0.03570 -0.02749 -0.00426
Sr1 0.00173 0.00194 -0.00342
Sr2 0.00080 0.00654 -0.00208
Sr3 0.00238 0.00107 -0.00355
Sr4 -0.00410 -0.00534 -0.00984
Ba1 0.00101 -0.00430 0.00189
Ba2 -0.00026 -0.00100 0.00377
Ba3 0.00869 -0.00555 0.00450
Ba4 -0.00462 -0.01413 0.00682
Ba5 0.00118 0.00196 0.00570
Ba6 -0.00319 -0.01276 0.00363
Pb1 -0.00222 0.00484 -0.00413
Pb2 -0.00380 0.06553 -0.00494

Pb2 moved by -0.00062 -0.00454 0.01428
O1 -0.00216 -0.00041 -0.00142
O2 -0.00662 0.00428 -0.00316
O3 -0.00086 0.00304 -0.00331
O4 0.00027 0.00134 -0.00261
O5 -0.00080 0.00088 -0.00957
O6 -0.00006 -0.00127 -0.00212
O7 0.00046 -0.00192 -0.00438
O8 -0.00079 -0.00051 -0.00259
O9 -0.00062 0.00020 -0.00114
O10 0.00179 0.00983 -0.01130
O11 0.00310 -0.00292 -0.00182
O12 0.00054 0.00210 -0.00253
O13 0.00820 -0.00341 -0.00464
O14 0.00010 0.00145 0.00202
O15 -0.00103 -0.01404 0.00118
O16 -0.00131 0.00416 -0.00005
O17 0.00169 0.00152 0.00066
O18 -0.00077 0.00060 0.00394
O19 -0.00062 0.00012 0.00299
O20 -0.00319 -0.01000 -0.00722
O21 0.00029 0.00549 0.01638
O22 -0.00142 0.00206 0.00081
O23 0.00152 -0.00231 0.00288
O24 -0.00063 -0.00114 0.00282
O25 -0.00736 0.00059 0.00901
O26 -0.00072 0.00149 -0.00352
O27 0.00485 -0.00674 0.00549
O28 -0.00135 -0.00866 0.00533
O29 -0.00020 0.00042 -0.00311
O30 0.01387 0.00060 0.00062
O31 -0.00560 -0.00132 0.00805
O32 -0.00124 0.00141 0.00551
O33 0.00182 -0.00335 -0.00845
O34 -0.00009 0.00416 -0.00246
O35 -0.01141 -0.00212 -0.00331
O36 -0.00268 0.00627 -0.00595
Se1 -0.00211 0.00030 0.00452
Se2 0.00050 -0.00302 0.00419
Se3 0.00858 -0.01698 0.01910
Se4 0.00181 -0.00195 0.00193
Se5 -0.00049 0.00451 -0.00566
Se6 0.00110 0.00877 -0.01991
Se7 0.00087 0.00592 -0.00471
Se8 -0.01120 0.00003 0.03707
Se9 0.02678 -0.00486 0.01242
Se10 -0.02172 0.00764 0.00623
Se11 0.00106 -0.00197 0.00564
Se12 0.00904 -0.00344 -0.00692
Sr1 0.00042 0.00495 0.00193
Sr2 -0.00318 0.00344 -0.01245
Sr3 -0.00132 0.00367 0.00138
Sr4 -0.00146 0.00778 -0.00026
Ba1 0.00135 -0.00187 0.00103
Ba2 -0.00045 -0.00404 0.01061
Ba3 0.00334 -0.00592 -0.00347
Ba4 -0.00147 -0.01236 -0.00030
Ba5 -0.00025 -0.00375 0.01929
Ba6 -0.00096 -0.00936 -0.00028
Pb1 0.00235 0.00662 0.00678
Pb2 0.00040 0.02396 -0.06121

Pb2 moved by 0.00062 0.00454 -0.01428
O1 -0.00054 0.00008 0.00283
O2 0.00700 -0.00481 0.00197
O3 -0.00056 0.00352 0.00117
O4 -0.00058 -0.00014 0.00206
O5 0.00021 0.00162 0.01168
O6 0.00001 -0.00135 0.00320
O7 -0.00077 0.00311 0.00525
O8 0.00047 0.00123 0.00434
O9 -0.00065 0.00141 0.00575
O10 -0.00153 -0.00844 0.01038
O11 0.00084 0.00097 0.00069
O12 -0.00028 -0.00303 0.00356
O13 -0.01022 0.00469 0.00475
O14 -0.00087 -0.00046 -0.00183
O15 0.00122 0.01443 -0.00270
O16 0.00160 -0.00671 0.00312
O17 -0.00042 -0.00364 -0.00802
O18 0.00031 -0.00051 -0.00303
O19 -0.00029 0.00030 -0.00207
O20 0.00347 0.00928 0.00731
O21 -0.00012 -0.00547 -0.01322
O22 0.00096 -0.00173 -0.00067
O23 0.00252 0.00023 -0.00340
O24 0.00061 0.00167 -0.00210
O25 0.00426 0.00111 -0.00698
O26 -0.00006 -0.00163 0.00367
O27 -0.00371 0.00735 -0.00596
O28 0.00067 0.00074 -0.00062
O29 0.00025 0.00025 0.00165
O30 -0.01372 -0.00003 -0.00127
O31 0.00486 0.00112 -0.01031
O32 0.00214 -0.00209 -0.00569
O33 -0.00214 0.00238 0.00867
O34 -0.00165 -0.00303 0.00251
O35 0.01345 0.00141 0.00068
O36 0.00334 -0.00895 0.00754
Se1 0.00058 0.00030 -0.00462
Se2 0.00002 -0.00263 -0.00578
Se3 -0.00666 0.01679 -0.02332
Se4 0.00110 0.00135 -0.00571
Se5 -0.00280 -0.00423 0.00492
Se6 -0.00252 -0.00904 0.01672
Se7 0.00052 0.00375 0.00618
Se8 0.01187 -0.00233 -0.03592
Se9 -0.02745 0.00832 -0.01030
Se10 0.01977 -0.00862 -0.00606
Se11 0.00110 0.00100 -0.00351
Se12 -0.00833 0.00332 0.00416
Sr1 -0.00059 -0.00553 -0.00202
Sr2 0.00263 -0.00336 0.01301
Sr3 0.00162 -0.00444 -0.00060
Sr4 0.00205 -0.00824 0.00192
Ba1 -0.00017 0.00409 -0.00064
Ba2 -0.00034 0.00255 -0.01036
Ba3 -0.00163 0.00788 0.00282
Ba4 0.00035 0.01067 -0.00111
Ba5 0.00113 0.00469 -0.01829
Ba6 -0.00053 0.00892 -0.00102
Pb1 -0.00116 -0.00464 -0.00601
Pb2 -0.00065 -0.02546 0.06063
```

### The modes' shifts

Each relaxed mode's eigenvector was applied to the two cells' dynamical matrices, which gives its frequency in each to first order and keeps the modes paired. The bulk modulus from the two cells is 1.3515/0.02400 = 56.3 GPa. For the highest mode the slope is (814.06 − 811.18)/1.3515 = 2.13 cm⁻¹ per GPa, and its Grüneisen parameter, the modulus times the slope over the frequency, is 56.3 × 2.13/812.7 = 0.15. An error bar is half the difference between the slopes from squeezing and from stretching, so it holds both the noise and the curvature.

| cm⁻¹ | Symmetry | Squeezed | Stretched | Slope (cm⁻¹ per GPa) | Grüneisen parameter | Kinetic energy and motion |
| --- | --- | --- | --- | --- | --- | --- |
| 19.62 | A | 27.25 | 8.91 | 13.57 ± 2.67 | 38.95 | O 57%, Se 21% |
| 41.16 | A | 43.43 | 39.02 | 3.27 ± 0.01 | 4.47 | Pb 54%, O 17% |
| 45.18 | A | 48.07 | 42.46 | 4.15 ± 0.01 | 5.18 | O 30%, Sr 22%, Pb 18% |
| 49.92 | A | 52.00 | 47.89 | 3.04 ± 0.06 | 3.43 | Pb 84% |
| 56.07 | A | 57.54 | 54.66 | 2.13 ± 0.02 | 2.14 | Pb 70% |
| 56.74 | A | 58.93 | 54.59 | 3.22 ± 0.07 | 3.19 | Pb 58% |
| 59.88 | A | 61.34 | 58.49 | 2.11 ± 0.01 | 1.98 | Pb 34%, Ba 26%, Se 15% |
| 62.85 | A | 64.50 | 61.32 | 2.36 ± 0.02 | 2.11 | Ba 41%, Se 26%, O 23% |
| 64.92 | A | 66.28 | 63.62 | 1.96 ± 0.02 | 1.70 | Pb 46%, Ba 22%, Se 15% |
| 66.52 | A | 68.66 | 64.44 | 3.12 ± 0.04 | 2.65 | Se 24%, O 24%, Sr 19% |
| 68.74 | A | 70.18 | 67.36 | 2.09 ± 0.02 | 1.71 | Ba 51%, Se 21% |
| 71.42 | A | 73.77 | 69.20 | 3.38 ± 0.01 | 2.66 | Sr 30%, O 22%, Ba 21% |
| 72.88 | A | 74.78 | 71.05 | 2.76 ± 0.03 | 2.13 | Se 31%, O 22%, Pb 21% |
| 73.21 | A | 74.43 | 72.06 | 1.76 ± 0.01 | 1.35 | Ba 35%, Se 34%, O 23% |
| 74.35 | A | 75.90 | 72.88 | 2.23 ± 0.01 | 1.69 | Ba 52%, Se 18% |
| 75.01 | A | 76.12 | 73.98 | 1.58 ± 0.02 | 1.19 | Ba 40%, Se 36%, O 17% |
| 76.84 | A | 78.52 | 75.24 | 2.43 ± 0.02 | 1.78 | Ba 63%, Se 18% |
| 77.57 | A | 78.50 | 76.70 | 1.33 ± 0.01 | 0.97 | Ba 42%, Se 33%, O 18% |
| 79.78 | A | 80.93 | 78.68 | 1.67 ± 0.01 | 1.18 | Ba 37%, Se 29%, O 18% |
| 82.04 | A | 83.49 | 80.63 | 2.12 ± 0.02 | 1.45 | Ba 42%, Sr 22%, Se 19% |
| 83.16 | A | 84.47 | 81.90 | 1.90 ± 0.02 | 1.29 | Se 40%, O 25%, Ba 17% |
| 84.07 | A | 85.95 | 82.26 | 2.72 ± 0.03 | 1.82 | Sr 32%, Se 23%, Ba 22% |
| 85.43 | A | 87.13 | 83.79 | 2.47 ± 0.03 | 1.63 | Sr 30%, Se 25%, Ba 21% |
| 87.15 | A | 88.41 | 85.91 | 1.85 ± 0.04 | 1.19 | Ba 39%, Se 33%, O 16% |
| 87.63 | A | 89.35 | 85.99 | 2.49 ± 0.02 | 1.60 | Sr 33%, Ba 24%, Se 23% |
| 89.75 | A | 91.11 | 88.45 | 1.97 ± 0.02 | 1.23 | Ba 38%, Se 26%, Sr 18% |
| 92.50 | A | 93.83 | 91.22 | 1.93 ± 0.02 | 1.17 | Ba 35%, Se 24%, Sr 24% |
| 94.06 | A | 95.59 | 92.57 | 2.24 ± 0.04 | 1.34 | Se 43%, Ba 26%, O 24%; shifts SeO₃ groups |
| 95.67 | A | 97.43 | 93.97 | 2.57 ± 0.03 | 1.51 | Ba 39%, Se 29%, O 17% |
| 96.62 | A | 98.26 | 95.03 | 2.39 ± 0.04 | 1.39 | Se 53%, O 27%; shifts SeO₃ groups |
| 97.84 | A | 99.55 | 96.17 | 2.50 ± 0.04 | 1.44 | Se 32%, Sr 24%, O 20% |
| 102.57 | A | 104.26 | 100.94 | 2.46 ± 0.04 | 1.35 | Sr 33%, Se 31%, Ba 17% |
| 103.55 | A | 107.02 | 100.18 | 5.07 ± 0.08 | 2.76 | Se 32%, O 32%, Ba 27% |
| 104.78 | A | 107.32 | 102.31 | 3.71 ± 0.05 | 1.99 | Se 42%, O 28%, Ba 23%; shifts SeO₃ groups |
| 105.31 | A | 108.41 | 102.31 | 4.51 ± 0.06 | 2.41 | O 36%, Se 34%, Ba 23% |
| 105.65 | A | 107.66 | 103.70 | 2.93 ± 0.04 | 1.56 | Se 38%, Ba 23%, O 22% |
| 111.45 | A | 114.02 | 108.94 | 3.76 ± 0.07 | 1.90 | Ba 34%, Se 30%, Sr 20% |
| 111.74 | A | 114.96 | 108.64 | 4.68 ± 0.05 | 2.36 | Se 34%, O 33%, Ba 21% |
| 111.93 | A | 114.64 | 109.33 | 3.92 ± 0.04 | 1.97 | Ba 36%, Sr 24%, O 21% |
| 113.26 | A | 116.28 | 110.33 | 4.40 ± 0.07 | 2.19 | Ba 35%, Se 32%, O 21% |
| 113.38 | A | 116.50 | 110.37 | 4.53 ± 0.06 | 2.25 | O 29%, Se 28%, Ba 23% |
| 114.45 | A | 116.88 | 112.08 | 3.55 ± 0.06 | 1.75 | Se 50%, O 25%; shifts SeO₃ groups |
| 115.20 | A | 117.57 | 112.90 | 3.45 ± 0.05 | 1.69 | Se 38%, O 25%, Ba 23% |
| 115.87 | A | 119.17 | 112.65 | 4.82 ± 0.08 | 2.34 | Ba 37%, Se 28%, O 22% |
| 117.99 | A | 121.45 | 114.59 | 5.08 ± 0.11 | 2.43 | Ba 40%, Se 31%, O 25% |
| 120.64 | A | 123.80 | 117.55 | 4.62 ± 0.07 | 2.16 | Se 44%, O 26%, Ba 26%; shifts SeO₃ groups |
| 122.55 | A | 125.84 | 119.34 | 4.81 ± 0.08 | 2.21 | Ba 30%, Se 27%, O 26% |
| 122.70 | A | 125.63 | 119.84 | 4.28 ± 0.08 | 1.96 | Se 34%, Ba 29%, O 20% |
| 124.94 | A | 128.05 | 121.89 | 4.56 ± 0.10 | 2.05 | Se 42%, O 25%, Ba 22%; shifts SeO₃ groups |
| 128.53 | A | 132.18 | 124.97 | 5.33 ± 0.09 | 2.34 | Se 40%, O 34%, Ba 19% |
| 130.33 | A | 133.64 | 127.11 | 4.83 ± 0.09 | 2.09 | Se 38%, O 30%, Ba 20%; shifts SeO₃ groups |
| 133.03 | A | 136.06 | 130.07 | 4.44 ± 0.08 | 1.88 | Ba 36%, Se 31%, O 23% |
| 133.85 | A | 136.81 | 130.95 | 4.34 ± 0.08 | 1.82 | Se 39%, O 25%, Ba 19% |
| 134.53 | A | 137.76 | 131.36 | 4.73 ± 0.10 | 1.98 | Se 57%, O 30%; shifts SeO₃ groups |
| 135.69 | A | 139.18 | 132.26 | 5.13 ± 0.10 | 2.13 | Se 44%, O 30%; shifts SeO₃ groups |
| 136.03 | A | 138.95 | 133.18 | 4.27 ± 0.08 | 1.77 | Se 43%, O 26%, Ba 21%; shifts SeO₃ groups |
| 138.38 | A | 141.13 | 135.72 | 4.00 ± 0.07 | 1.63 | Se 55%, O 34%; shifts SeO₃ groups |
| 138.57 | A | 141.20 | 136.01 | 3.84 ± 0.07 | 1.56 | Se 57%, O 26%; shifts SeO₃ groups |
| 139.87 | A | 143.78 | 136.04 | 5.73 ± 0.10 | 2.31 | O 56%, Se 34% |
| 142.28 | A | 145.26 | 139.37 | 4.36 ± 0.08 | 1.72 | Se 49%, O 29%; shifts SeO₃ groups |
| 142.77 | A | 146.34 | 139.28 | 5.22 ± 0.10 | 2.06 | Se 41%, O 27%, Ba 21%; shifts SeO₃ groups |
| 143.88 | A | 146.62 | 141.21 | 4.01 ± 0.07 | 1.57 | Se 38%, O 32% |
| 144.73 | A | 147.71 | 141.81 | 4.37 ± 0.09 | 1.70 | Se 42%, O 30%, Ba 23%; shifts SeO₃ groups |
| 145.55 | A | 148.87 | 142.32 | 4.85 ± 0.07 | 1.88 | Sr 34%, Se 25%, O 23% |
| 147.51 | A | 150.74 | 144.34 | 4.74 ± 0.09 | 1.81 | Se 37%, O 29%, Sr 19% |
| 149.26 | A | 152.32 | 146.28 | 4.47 ± 0.08 | 1.69 | Se 35%, Sr 33%, O 25% |
| 151.16 | A | 154.40 | 148.00 | 4.73 ± 0.07 | 1.76 | Sr 36%, O 32%, Se 24% |
| 151.61 | A | 154.00 | 149.28 | 3.50 ± 0.06 | 1.30 | Se 60%, O 27%; shifts SeO₃ groups |
| 152.09 | A | 155.77 | 148.46 | 5.41 ± 0.12 | 2.00 | Se 33%, Sr 33%, O 22% |
| 155.44 | A | 159.93 | 151.04 | 6.58 ± 0.12 | 2.38 | O 65%, Se 16%; turns SeO₃ groups |
| 157.62 | A | 161.60 | 153.75 | 5.81 ± 0.09 | 2.08 | O 49%, Se 23%, Sr 23% |
| 160.92 | A | 164.30 | 157.65 | 4.92 ± 0.07 | 1.72 | O 53%, Sr 24%, Se 19% |
| 161.83 | A | 165.85 | 157.93 | 5.86 ± 0.09 | 2.04 | O 75%; turns SeO₃ groups |
| 164.64 | A | 167.64 | 161.73 | 4.37 ± 0.07 | 1.50 | Sr 43%, O 28%, Se 19% |
| 166.64 | A | 170.99 | 162.39 | 6.37 ± 0.12 | 2.15 | O 82%; turns SeO₃ groups |
| 169.68 | A | 173.39 | 166.09 | 5.40 ± 0.07 | 1.79 | O 55%, Sr 22%, Se 18%; turns SeO₃ groups |
| 173.49 | A | 177.76 | 169.36 | 6.21 ± 0.09 | 2.02 | O 77%; turns SeO₃ groups |
| 177.48 | A | 182.17 | 172.91 | 6.85 ± 0.11 | 2.17 | O 86%; turns SeO₃ groups |
| 178.31 | A | 182.96 | 173.79 | 6.78 ± 0.11 | 2.14 | O 83%; turns SeO₃ groups |
| 179.20 | A | 183.54 | 174.98 | 6.33 ± 0.10 | 1.99 | O 85%; turns SeO₃ groups |
| 181.15 | A | 185.58 | 176.84 | 6.46 ± 0.11 | 2.01 | O 85%; turns SeO₃ groups |
| 185.22 | A | 190.02 | 180.55 | 7.01 ± 0.11 | 2.13 | O 83%; turns SeO₃ groups |
| 186.37 | A | 190.92 | 181.94 | 6.64 ± 0.11 | 2.01 | O 81%; turns SeO₃ groups |
| 187.96 | A | 192.83 | 183.21 | 7.12 ± 0.13 | 2.13 | O 90%; turns SeO₃ groups |
| 189.14 | A | 193.58 | 184.83 | 6.48 ± 0.09 | 1.93 | O 77%, Se 16%; turns SeO₃ groups |
| 190.93 | A | 195.19 | 186.77 | 6.23 ± 0.11 | 1.84 | O 87%; turns SeO₃ groups |
| 191.58 | A | 196.52 | 186.76 | 7.22 ± 0.12 | 2.12 | O 86%; turns SeO₃ groups |
| 191.61 | A | 196.50 | 186.85 | 7.14 ± 0.12 | 2.10 | O 86%; turns SeO₃ groups |
| 194.23 | A | 198.72 | 189.85 | 6.56 ± 0.11 | 1.90 | O 89%; turns SeO₃ groups |
| 195.36 | A | 200.25 | 190.59 | 7.15 ± 0.13 | 2.06 | O 92%; turns SeO₃ groups |
| 196.63 | A | 201.17 | 192.21 | 6.63 ± 0.11 | 1.90 | O 94%; turns SeO₃ groups |
| 199.97 | A | 204.58 | 195.45 | 6.75 ± 0.13 | 1.90 | O 91%; turns SeO₃ groups |
| 204.97 | A | 209.57 | 200.46 | 6.74 ± 0.13 | 1.85 | O 88%; turns SeO₃ groups |
| 205.50 | A | 210.07 | 201.07 | 6.66 ± 0.09 | 1.82 | O 92%; turns SeO₃ groups |
| 209.03 | A | 213.69 | 204.48 | 6.81 ± 0.13 | 1.83 | O 93%; turns SeO₃ groups |
| 209.72 | A | 213.98 | 205.60 | 6.20 ± 0.08 | 1.67 | O 95%; turns SeO₃ groups |
| 212.82 | A | 217.22 | 208.54 | 6.42 ± 0.10 | 1.70 | O 92%; turns SeO₃ groups |
| 213.93 | A | 218.37 | 209.61 | 6.48 ± 0.10 | 1.71 | O 93%; turns SeO₃ groups |
| 214.48 | A | 218.55 | 210.52 | 5.94 ± 0.09 | 1.56 | O 89%; turns SeO₃ groups |
| 218.43 | A | 222.98 | 214.01 | 6.64 ± 0.11 | 1.71 | O 92%; turns SeO₃ groups |
| 220.43 | A | 224.71 | 216.27 | 6.25 ± 0.09 | 1.60 | O 93%; turns SeO₃ groups |
| 223.67 | A | 228.09 | 219.37 | 6.45 ± 0.11 | 1.62 | O 95%; turns SeO₃ groups |
| 225.83 | A | 230.51 | 221.27 | 6.84 ± 0.11 | 1.70 | O 92%; turns SeO₃ groups |
| 226.62 | A | 231.11 | 222.24 | 6.56 ± 0.11 | 1.63 | O 95%; turns SeO₃ groups |
| 227.14 | A | 231.60 | 222.79 | 6.52 ± 0.10 | 1.62 | O 94%; turns SeO₃ groups |
| 349.82 | A | 351.97 | 347.74 | 3.13 ± 0.04 | 0.50 | O 90%; bends SeO₃ groups |
| 354.16 | A | 356.27 | 352.12 | 3.07 ± 0.04 | 0.49 | O 90%; bends SeO₃ groups |
| 358.18 | A | 360.53 | 355.92 | 3.41 ± 0.04 | 0.54 | O 89%; bends SeO₃ groups |
| 358.78 | A | 361.17 | 356.48 | 3.47 ± 0.04 | 0.55 | O 90%; bends SeO₃ groups |
| 365.38 | A | 367.89 | 362.95 | 3.65 ± 0.05 | 0.56 | O 90%; bends SeO₃ groups |
| 368.58 | A | 371.08 | 366.17 | 3.63 ± 0.05 | 0.55 | O 91%; bends SeO₃ groups |
| 369.04 | A | 371.51 | 366.64 | 3.60 ± 0.05 | 0.55 | O 91%; bends SeO₃ groups |
| 374.01 | A | 376.64 | 371.48 | 3.81 ± 0.05 | 0.57 | O 91%; bends SeO₃ groups |
| 375.76 | A | 378.31 | 373.28 | 3.72 ± 0.06 | 0.56 | O 92%; bends SeO₃ groups |
| 376.66 | A | 378.96 | 374.43 | 3.35 ± 0.05 | 0.50 | O 90%; bends SeO₃ groups |
| 377.92 | A | 380.18 | 375.72 | 3.30 ± 0.05 | 0.49 | O 90%; bends SeO₃ groups |
| 380.22 | A | 382.84 | 377.67 | 3.82 ± 0.06 | 0.57 | O 91%; bends SeO₃ groups |
| 383.07 | A | 385.57 | 380.64 | 3.65 ± 0.06 | 0.54 | O 91%; bends SeO₃ groups |
| 383.39 | A | 385.84 | 381.02 | 3.56 ± 0.05 | 0.52 | O 91%; bends SeO₃ groups |
| 384.83 | A | 387.18 | 382.54 | 3.43 ± 0.05 | 0.50 | O 91%; bends SeO₃ groups |
| 386.02 | A | 388.48 | 383.63 | 3.59 ± 0.06 | 0.52 | O 91%; bends SeO₃ groups |
| 387.86 | A | 390.30 | 385.50 | 3.55 ± 0.06 | 0.52 | O 91%; bends SeO₃ groups |
| 389.63 | A | 392.20 | 387.12 | 3.75 ± 0.06 | 0.54 | O 90%; bends SeO₃ groups |
| 394.28 | A | 396.82 | 391.82 | 3.70 ± 0.06 | 0.53 | O 93%; bends SeO₃ groups |
| 395.47 | A | 398.06 | 392.95 | 3.78 ± 0.06 | 0.54 | O 92%; bends SeO₃ groups |
| 396.90 | A | 399.26 | 394.60 | 3.45 ± 0.05 | 0.49 | O 90%; bends SeO₃ groups |
| 404.00 | A | 406.77 | 401.31 | 4.04 ± 0.07 | 0.56 | O 94%; bends SeO₃ groups |
| 405.05 | A | 407.83 | 402.34 | 4.06 ± 0.06 | 0.56 | O 93%; bends SeO₃ groups |
| 407.41 | A | 410.39 | 404.51 | 4.35 ± 0.07 | 0.60 | O 92%; bends SeO₃ groups |
| 431.85 | A | 433.26 | 430.47 | 2.06 ± 0.04 | 0.27 | O 74%, Se 26%; bends SeO₃ groups |
| 440.00 | A | 441.59 | 438.44 | 2.33 ± 0.04 | 0.30 | O 78%, Se 22%; bends SeO₃ groups |
| 441.82 | A | 443.45 | 440.23 | 2.38 ± 0.04 | 0.30 | O 78%, Se 21%; bends SeO₃ groups |
| 442.69 | A | 444.54 | 440.88 | 2.71 ± 0.05 | 0.34 | O 79%, Se 21%; bends SeO₃ groups |
| 444.57 | A | 446.30 | 442.89 | 2.52 ± 0.05 | 0.32 | O 78%, Se 22%; bends SeO₃ groups |
| 445.57 | A | 447.40 | 443.79 | 2.68 ± 0.05 | 0.34 | O 79%, Se 21%; bends SeO₃ groups |
| 447.48 | A | 449.26 | 445.74 | 2.60 ± 0.05 | 0.33 | O 79%, Se 21%; bends SeO₃ groups |
| 450.02 | A | 452.04 | 448.05 | 2.96 ± 0.05 | 0.37 | O 80%, Se 20%; bends SeO₃ groups |
| 453.45 | A | 455.38 | 451.57 | 2.82 ± 0.06 | 0.35 | O 81%, Se 19%; bends SeO₃ groups |
| 456.79 | A | 458.71 | 454.90 | 2.81 ± 0.06 | 0.35 | O 81%, Se 19%; bends SeO₃ groups |
| 458.09 | A | 460.03 | 456.19 | 2.84 ± 0.06 | 0.35 | O 81%, Se 18%; bends SeO₃ groups |
| 471.93 | A | 474.16 | 469.75 | 3.27 ± 0.06 | 0.39 | O 84%, Se 15%; bends SeO₃ groups |
| 693.71 | A | 697.10 | 690.31 | 5.03 ± 0.16 | 0.41 | O 80%, Se 20%; stretches Se–O out of phase |
| 698.67 | A | 701.25 | 696.07 | 3.84 ± 0.13 | 0.31 | O 81%, Se 19%; stretches Se–O out of phase |
| 709.01 | A | 710.71 | 707.29 | 2.53 ± 0.10 | 0.20 | O 81%, Se 19%; stretches Se–O out of phase |
| 716.30 | A | 718.20 | 714.36 | 2.84 ± 0.12 | 0.22 | O 81%, Se 19%; stretches Se–O out of phase |
| 716.35 | A | 718.48 | 714.19 | 3.18 ± 0.12 | 0.25 | O 81%, Se 18%; stretches Se–O out of phase |
| 717.29 | A | 720.13 | 714.42 | 4.23 ± 0.15 | 0.33 | O 81%, Se 19%; stretches Se–O out of phase |
| 721.16 | A | 724.44 | 717.85 | 4.87 ± 0.17 | 0.38 | O 81%, Se 19%; stretches Se–O out of phase |
| 724.71 | A | 726.62 | 722.75 | 2.87 ± 0.11 | 0.22 | O 81%, Se 19%; stretches Se–O out of phase |
| 726.21 | A | 729.30 | 723.08 | 4.60 ± 0.16 | 0.36 | O 81%, Se 19%; stretches Se–O out of phase |
| 729.13 | A | 730.05 | 728.12 | 1.43 ± 0.10 | 0.11 | O 82%, Se 18%; stretches Se–O out of phase |
| 729.64 | A | 731.70 | 727.51 | 3.10 ± 0.15 | 0.24 | O 81%, Se 19%; stretches Se–O out of phase |
| 733.34 | A | 736.12 | 730.52 | 4.14 ± 0.16 | 0.32 | O 81%, Se 19%; stretches Se–O out of phase |
| 734.93 | A | 737.52 | 732.28 | 3.88 ± 0.16 | 0.30 | O 81%, Se 19%; stretches Se–O out of phase |
| 737.63 | A | 740.47 | 734.74 | 4.24 ± 0.15 | 0.32 | O 82%, Se 18%; stretches Se–O out of phase |
| 739.35 | A | 741.76 | 736.89 | 3.60 ± 0.14 | 0.27 | O 82%, Se 18%; stretches Se–O out of phase |
| 742.30 | A | 744.54 | 740.01 | 3.35 ± 0.14 | 0.25 | O 82%, Se 18%; stretches Se–O out of phase |
| 747.11 | A | 749.86 | 744.32 | 4.10 ± 0.16 | 0.31 | O 82%, Se 18%; stretches Se–O out of phase |
| 751.54 | A | 754.61 | 748.44 | 4.57 ± 0.16 | 0.34 | O 82%, Se 18%; stretches Se–O out of phase |
| 753.22 | A | 756.47 | 749.95 | 4.83 ± 0.16 | 0.36 | O 82%, Se 18%; stretches Se–O out of phase |
| 757.70 | A | 760.66 | 754.72 | 4.40 ± 0.15 | 0.33 | O 82%, Se 18%; stretches Se–O out of phase |
| 758.01 | A | 760.97 | 755.01 | 4.41 ± 0.16 | 0.33 | O 82%, Se 18%; stretches Se–O out of phase |
| 767.43 | A | 769.31 | 765.49 | 2.83 ± 0.13 | 0.21 | O 83%, Se 16%; stretches Se–O |
| 772.69 | A | 774.71 | 770.61 | 3.04 ± 0.13 | 0.22 | O 83%, Se 17%; stretches Se–O out of phase |
| 781.24 | A | 784.14 | 778.32 | 4.31 ± 0.15 | 0.31 | O 83%, Se 17%; stretches Se–O |
| 792.33 | A | 795.08 | 789.57 | 4.08 ± 0.14 | 0.29 | O 89%; stretches Se–O symmetrically |
| 797.53 | A | 799.82 | 795.20 | 3.42 ± 0.13 | 0.24 | O 88%; stretches Se–O symmetrically |
| 797.58 | A | 799.87 | 795.26 | 3.41 ± 0.12 | 0.24 | O 88%; stretches Se–O symmetrically |
| 800.53 | A | 803.44 | 797.60 | 4.32 ± 0.14 | 0.30 | O 87%; stretches Se–O |
| 801.77 | A | 804.04 | 799.47 | 3.38 ± 0.14 | 0.24 | O 89%; stretches Se–O symmetrically |
| 802.93 | A | 805.72 | 800.12 | 4.14 ± 0.14 | 0.29 | O 87%; stretches Se–O |
| 804.97 | A | 807.19 | 802.67 | 3.34 ± 0.16 | 0.23 | O 89%; stretches Se–O symmetrically |
| 806.45 | A | 808.75 | 804.08 | 3.45 ± 0.16 | 0.24 | O 88%; stretches Se–O symmetrically |
| 809.13 | A | 811.39 | 806.82 | 3.38 ± 0.15 | 0.24 | O 88%; stretches Se–O |
| 809.31 | A | 811.28 | 807.27 | 2.97 ± 0.15 | 0.21 | O 89%; stretches Se–O symmetrically |
| 812.52 | A | 814.43 | 810.48 | 2.92 ± 0.18 | 0.20 | O 89%; stretches Se–O symmetrically |
| 812.69 | A | 814.06 | 811.18 | 2.13 ± 0.17 | 0.15 | O 88%; stretches Se–O |

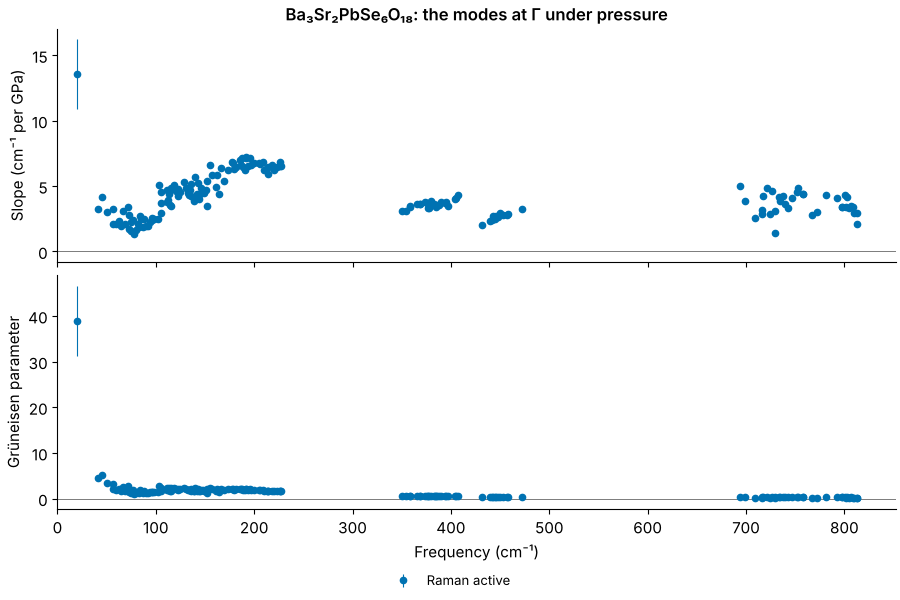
The slope with pressure (top) and the Grüneisen parameter (bottom) of each mode at Γ of ordering F1-1 (P1). An error bar is half the difference between the slopes from squeezing and from stretching.

The error bars are numerical, and rounded up. They leave out the functional's own error, which is usually the larger, and all effects of temperature.

```
Our DFT code, r²SCAN+rVV10, the forces in the squeezed cell: 60 atoms (P1 at rest), 3×3×2 k-points, 500 eV, 5 s (median of 361 runs) on one NVIDIA GB200 GPU
Our DFT code, r²SCAN+rVV10, the forces in the stretched cell: 60 atoms (P1 at rest), 3×3×2 k-points, 500 eV, 5 s (median of 361 runs) on one NVIDIA GB200 GPU
```
